# Simulated properties of Li4MgN2O8, polymorph F1 (part 2 of 3)

The nominal charges in Li4MgN2O8 are Li +1, Mg +2, N +5 and O -2. A structure search gave the polymorphs and their orderings their names. “The learned potential” is the interatomic potential of that search. Our DFT code, like VASP, is a plane-wave DFT code. These logs supplement a report on the compound, whose other calculations supply the inputs that aren't derived here.

F1-1, one ordering of polymorph F1, as relaxed in r²SCAN+rVV10 with no U, in fractional coordinates:
P-1; a 6.153, b 8.280, c 11.294, α 84.5, β 82.1, γ 89.9
Li 2i 0.164 0.652 0.816
Li 2i 0.322 0.851 0.184
Li 2i 0.882 0.881 0.962
Li 2i 0.599 0.749 0.501
Li 2i 0.176 0.149 0.825
Li 2i 0.101 0.750 0.500
Li 2i 0.388 0.382 0.961
Li 2i 0.662 0.648 0.826
Mg 2i 0.383 0.881 0.958
Mg 2i 0.111 0.620 0.043
N 2i 0.377 0.549 0.335
N 2i 0.794 0.949 0.664
N 2i 0.295 0.953 0.664
N 2i 0.123 0.450 0.664
O 2i 0.371 0.628 0.424
O 2i 0.601 0.877 0.074
O 2i 0.331 0.870 0.577
O 2i 0.388 0.647 0.927
O 2i 0.194 0.892 0.763
O 2i 0.643 0.903 0.344
O 2i 0.068 0.595 0.656
O 2i 0.322 0.613 0.238
O 2i 0.168 0.133 0.423
O 2i 0.105 0.854 0.073
O 2i 0.693 0.888 0.762
O 2i 0.146 0.906 0.345
O 2i 0.108 0.377 0.073
O 2i 0.435 0.405 0.341
O 2i 0.871 0.631 0.424
O 2i 0.174 0.388 0.763
Li has 4 to 6 O at 1.90–2.32 Å (uncounted ones from 2.30); Mg has 4 O at 2.00 Å; N has 3 O at 1.24–1.26 Å.
By those neighbours, the Li polyhedra share corners and edges with one another and form a three-dimensional network; the Mg polyhedra share edges with one another and form chains; no two N share an anion. All the bonds between cations and anions together form a three-dimensional network.

F1-4, an ordering of polymorph F1, as relaxed in r²SCAN+rVV10 with no U, in fractional coordinates:
P1; a 6.158, b 8.286, c 11.293, α 95.5, β 98.1, γ 90.0
Li 0.829 0.362 0.826
Li 0.672 0.148 0.184
Li 0.405 0.251 0.499
Li 0.812 0.840 0.816
Li 0.173 0.146 0.184
Li 0.906 0.251 0.500
Li 0.878 0.405 0.038
Li 0.315 0.842 0.825
Li 0.156 0.651 0.175
Li 0.604 0.618 0.962
Li 0.109 0.749 0.501
Li 0.327 0.359 0.818
Li 0.656 0.652 0.175
Li 0.104 0.617 0.962
Li 0.609 0.750 0.501
Li 0.372 0.856 0.034
Mg 0.109 0.120 0.958
Mg 0.874 0.871 0.040
Mg 0.609 0.120 0.958
Mg 0.381 0.390 0.045
N 0.628 0.452 0.335
N 0.209 0.051 0.667
N 0.800 0.951 0.337
N 0.709 0.054 0.666
N 0.299 0.950 0.337
N 0.881 0.547 0.664
N 0.129 0.450 0.335
N 0.380 0.548 0.663
O 0.635 0.370 0.423
O 0.389 0.150 0.073
O 0.674 0.131 0.576
O 0.600 0.357 0.929
O 0.798 0.121 0.765
O 0.362 0.095 0.344
O 0.942 0.404 0.655
O 0.674 0.389 0.236
O 0.841 0.869 0.425
O 0.889 0.116 0.073
O 0.174 0.129 0.577
O 0.596 0.877 0.925
O 0.299 0.119 0.766
O 0.863 0.096 0.345
O 0.658 0.907 0.658
O 0.692 0.892 0.240
O 0.341 0.869 0.425
O 0.882 0.645 0.073
O 0.379 0.632 0.577
O 0.092 0.876 0.924
O 0.320 0.605 0.760
O 0.577 0.597 0.344
O 0.158 0.904 0.659
O 0.192 0.890 0.240
O 0.134 0.370 0.424
O 0.383 0.627 0.074
O 0.878 0.631 0.578
O 0.103 0.356 0.929
O 0.819 0.604 0.760
O 0.077 0.595 0.342
O 0.439 0.404 0.654
O 0.177 0.385 0.237
Li has 3 to 6 O at 1.90–2.27 Å (uncounted ones from 2.35); Mg has 4 O at 1.95–2.04 Å; N has 3 O at 1.24–1.26 Å.
By those neighbours, the Li polyhedra share corners and edges with one another and form a three-dimensional network; the Mg polyhedra share corners and edges with one another and form chains; no two N share an anion. All the bonds between cations and anions together form a three-dimensional network.

A calculation below may use another cell or other axes, or relax the structure again.

## Permittivity and Born charges: polymorph F1 of Li4MgN2O8

Polymorph F1 of Li4MgN2O8 has several orderings, and each that is calculated stands for those nearest to it. At 300 K, ordering F1-1 (P-1) stands for 88% and ordering F1-4 (P1) stands for 11% of the polymorph. Orderings that stand for the other 1% weren't taken further.

### Ordering F1-1 (P-1)

#### The electrons' response

A steady field polarises the electrons while the nuclei stay where they are. Density-functional perturbation theory gives that response, local fields included, here in r²SCAN in our DFT code, starting from a mesh of 4×3×3 k-points. The cell is the one that was relaxed for the vibrations, in r²SCAN+rVV10, and the axes are its Cartesian ones. The gap in this run is 1.92 eV.

It returned the following, as our script lays it out, with the sites numbered from 0 in the order Li1, Li2, Li3, Li4, Li5, Li6, Li7, Li8, Li9, Li10, Li11, Li12, Li13, Li14, Li15, Li16, N1, N2, N3, N4, N5, N6, N7, N8, O1, O2, O3, O4, O5, O6, O7, O8, O9, O10, O11, O12, O13, O14, O15, O16, O17, O18, O19, O20, O21, O22, O23, O24, O25, O26, O27, O28, O29, O30, O31, O32, Mg1, Mg2, Mg3, Mg4.

```
  ε∞ (high-frequency dielectric tensor):
        2.352561     0.005963     0.000967
        0.005963     3.001360    -0.008088
        0.000967    -0.008088     3.100462
  Born effective charges Z* (e; rows j = field, columns β = displacement):
    site 0:
          0.944912     0.155371    -0.017417
          0.079590     0.999229     0.170325
         -0.024301    -0.014808     0.962470
    site 1:
          0.936871    -0.088528     0.022662
          0.010128     0.997731     0.166535
          0.014360    -0.012668     0.969646
    site 2:
          0.999483    -0.049771    -0.040484
         -0.056691     1.127130    -0.010812
          0.016629    -0.002105     0.971272
    site 3:
          1.089658    -0.003486     0.007407
          0.002128     1.408997    -0.158743
         -0.006984     0.300038     1.471696
    site 4:
          0.999483    -0.049771    -0.040484
         -0.056691     1.127130    -0.010812
          0.016629    -0.002105     0.971272
    site 5:
          0.998520    -0.157511     0.014473
         -0.082560     1.001625     0.160437
          0.016503    -0.016226     0.964466
    site 6:
          0.998520    -0.157511     0.014473
         -0.082560     1.001625     0.160437
          0.016503    -0.016226     0.964466
    site 7:
          1.092399     0.006487    -0.007927
         -0.002264     1.411406    -0.156201
          0.006292     0.301123     1.471038
    site 8:
          0.936871    -0.088528     0.022662
          0.010128     0.997731     0.166535
          0.014360    -0.012668     0.969646
    site 9:
          0.944912     0.155371    -0.017417
          0.079590     0.999229     0.170325
         -0.024301    -0.014808     0.962470
    site 10:
          0.997507    -0.025702     0.040060
         -0.060363     1.129603    -0.014048
         -0.007090    -0.005667     0.973026
    site 11:
          1.092399     0.006487    -0.007927
         -0.002264     1.411406    -0.156201
          0.006292     0.301123     1.471038
    site 12:
          0.997507    -0.025702     0.040060
         -0.060363     1.129603    -0.014048
         -0.007090    -0.005667     0.973026
    site 13:
          0.993097     0.081766    -0.018149
         -0.007073     0.999062     0.158545
         -0.006136    -0.015836     0.969163
    site 14:
          0.993097     0.081766    -0.018149
         -0.007073     0.999062     0.158545
         -0.006136    -0.015836     0.969163
    site 15:
          1.089658    -0.003486     0.007407
          0.002128     1.408997    -0.158743
         -0.006984     0.300038     1.471696
    site 16:
          0.710318    -0.491261     0.690585
         -0.611958     2.485649     0.303876
          0.851164     0.187116     2.671349
    site 17:
          0.683366     0.455329    -0.675447
          0.584771     2.480754     0.307151
         -0.834005     0.175857     2.687928
    site 18:
          0.683366     0.455329    -0.675447
          0.584771     2.480754     0.307151
         -0.834005     0.175857     2.687928
    site 19:
          0.642682     0.439761    -0.585633
          0.619626     2.462799     0.298325
         -0.907585     0.197293     2.708383
    site 20:
          0.642682     0.439761    -0.585633
          0.619626     2.462799     0.298325
         -0.907585     0.197293     2.708383
    site 21:
          0.617994    -0.381171     0.585466
         -0.560612     2.468544     0.301782
          0.907020     0.181159     2.709089
    site 22:
          0.617994    -0.381171     0.585466
         -0.560612     2.468544     0.301782
          0.907020     0.181159     2.709089
    site 23:
          0.710318    -0.491261     0.690585
         -0.611958     2.485649     0.303876
          0.851164     0.187116     2.671349
    site 24:
         -0.548360    -0.034520    -0.214643
          0.008808    -1.243144    -0.640302
         -0.219650    -0.827677    -1.711458
    site 25:
         -1.852639     0.064361    -0.090042
         -0.049922    -1.882832    -0.053740
         -0.047425     0.054326    -1.749495
    site 26:
         -0.525403    -0.006464     0.136690
         -0.025620    -1.234382    -0.628591
          0.238376    -0.873976    -1.728738
    site 27:
         -1.854514    -0.079897     0.109414
          0.005305    -1.901141    -0.053281
          0.039282    -0.008197    -1.761044
    site 28:
         -0.650531    -0.167396     0.365782
         -0.247435    -0.829243     0.260168
          0.453591     0.263185    -1.604583
    site 29:
         -0.506524    -0.254158     0.115572
         -0.429059    -1.708423     0.067452
          0.175099     0.247002    -0.784286
    site 30:
         -0.487819     0.217326    -0.120944
          0.397835    -1.712929     0.070699
         -0.165027     0.247136    -0.784956
    site 31:
         -0.694267     0.184329    -0.487596
          0.254206    -0.856692     0.286523
         -0.577164     0.283466    -1.570477
    site 32:
         -0.547436     0.040536     0.213572
         -0.007896    -1.248462    -0.651159
          0.211091    -0.829011    -1.714189
    site 33:
         -1.857188     0.054086     0.059381
         -0.047187    -1.894953    -0.054948
          0.115795    -0.017266    -1.754430
    site 34:
         -0.547436     0.040536     0.213572
         -0.007896    -1.248462    -0.651159
          0.211091    -0.829011    -1.714189
    site 35:
         -1.852639     0.064361    -0.090042
         -0.049922    -1.882832    -0.053740
         -0.047425     0.054326    -1.749495
    site 36:
         -0.677505    -0.174876     0.476927
         -0.240713    -0.848486     0.272569
          0.567837     0.283003    -1.577730
    site 37:
         -0.522758    -0.284290     0.135651
         -0.411973    -1.709814     0.053148
          0.141119     0.209590    -0.785105
    site 38:
         -0.506524    -0.254158     0.115572
         -0.429059    -1.708423     0.067452
          0.175099     0.247002    -0.784286
    site 39:
         -0.677505    -0.174876     0.476927
         -0.240713    -0.848486     0.272569
          0.567837     0.283003    -1.577730
    site 40:
         -0.525403    -0.006464     0.136690
         -0.025620    -1.234382    -0.628591
          0.238376    -0.873976    -1.728738
    site 41:
         -1.854111    -0.093674    -0.080691
         -0.007066    -1.882422    -0.053226
         -0.100241     0.052654    -1.748473
    site 42:
         -0.548360    -0.034520    -0.214643
          0.008808    -1.243144    -0.640302
         -0.219650    -0.827677    -1.711458
    site 43:
         -1.857188     0.054086     0.059381
         -0.047187    -1.894953    -0.054948
          0.115795    -0.017266    -1.754430
    site 44:
         -0.694267     0.184329    -0.487596
          0.254206    -0.856692     0.286523
         -0.577164     0.283466    -1.570477
    site 45:
         -0.535304     0.308150    -0.131282
          0.426906    -1.705070     0.048075
         -0.145205     0.201302    -0.781144
    site 46:
         -0.522758    -0.284290     0.135651
         -0.411973    -1.709814     0.053148
          0.141119     0.209590    -0.785105
    site 47:
         -0.650531    -0.167396     0.365782
         -0.247435    -0.829243     0.260168
          0.453591     0.263185    -1.604583
    site 48:
         -0.527799    -0.012222    -0.147494
          0.009609    -1.246229    -0.643097
         -0.246689    -0.867545    -1.720028
    site 49:
         -1.854514    -0.079897     0.109414
          0.005305    -1.901141    -0.053281
          0.039282    -0.008197    -1.761044
    site 50:
         -0.527799    -0.012222    -0.147494
          0.009609    -1.246229    -0.643097
         -0.246689    -0.867545    -1.720028
    site 51:
         -1.854111    -0.093674    -0.080691
         -0.007066    -1.882422    -0.053226
         -0.100241     0.052654    -1.748473
    site 52:
         -0.638976     0.153052    -0.357869
          0.235691    -0.828217     0.252497
         -0.448164     0.272651    -1.614954
    site 53:
         -0.487819     0.217326    -0.120944
          0.397835    -1.712929     0.070699
         -0.165027     0.247136    -0.784956
    site 54:
         -0.535304     0.308150    -0.131282
          0.426906    -1.705070     0.048075
         -0.145205     0.201302    -0.781144
    site 55:
         -0.638976     0.153052    -0.357869
          0.235691    -0.828217     0.252497
         -0.448164     0.272651    -1.614954
    site 56:
          1.785320     0.042372    -0.081857
          0.105807     1.878177    -0.029850
          0.014358     0.019310     1.927215
    site 57:
          1.789009     0.102000     0.083832
          0.107981     1.881735    -0.030111
         -0.032848     0.014771     1.934350
    site 58:
          1.789009     0.102000     0.083832
          0.107981     1.881735    -0.030111
         -0.032848     0.014771     1.934350
    site 59:
          1.785320     0.042372    -0.081857
          0.105807     1.878177    -0.029850
          0.014358     0.019310     1.927215
  Z* charge neutrality: 0.02437264 e pre-enforcement
  ε∞ is read to err by 0.000036, Z* by 0.000196 e
```

This build chooses its own k-points for the field. Its relative estimates, times the values, put the error of ε∞ at 3.6e-05 and that of the charges at 0.000196 e.

The principal values of the electronic permittivity ε∞ are 2.353, 3.001 and 3.101, with a mean of 2.818. Their square roots, 1.534, 1.732 and 1.761, are the refractive indices well below the gap and above the vibrations.

#### Born charges

A Born charge Z*(αβ) is the dipole along α that appears for each Å that the atom moves along β, which is also the force along β in a field along α. The charges have to sum to zero over the cell. Our DFT code's raw ones missed that by 0.024 e, which it took off itself. The printed tensors come to the following in e, for one atom of each site:

| Site | Atoms | Mean | Principal values of the symmetric part |
| --- | --- | --- | --- |
| Li1 | 2 | 0.969 | 0.82 0.98 1.11 |
| Li2 | 2 | 0.968 | 0.88 0.96 1.06 |
| Li3 | 2 | 1.033 | 0.96 0.99 1.15 |
| Li4 | 2 | 1.323 | 1.09 1.36 1.52 |
| Li6 | 2 | 0.988 | 0.85 0.99 1.13 |
| Li8 | 2 | 1.325 | 1.09 1.36 1.52 |
| Li11 | 2 | 1.033 | 0.96 0.99 1.14 |
| Li14 | 2 | 0.987 | 0.90 1.00 1.06 |
| N1 | 2 | 1.956 | 0.28 2.64 2.95 |
| N2 | 2 | 1.951 | 0.28 2.62 2.95 |
| N4 | 2 | 1.938 | 0.25 2.60 2.96 |
| N6 | 2 | 1.932 | 0.26 2.57 2.97 |
| O1 | 2 | -1.168 | -2.27 -0.76 -0.47 |
| O2 | 2 | -1.828 | -1.89 -1.88 -1.72 |
| O3 | 2 | -1.163 | -2.28 -0.75 -0.45 |
| O4 | 2 | -1.839 | -1.92 -1.88 -1.71 |
| O5 | 2 | -1.028 | -1.86 -0.77 -0.46 |
| O6 | 2 | -1.000 | -1.83 -0.78 -0.39 |
| O7 | 2 | -0.995 | -1.82 -0.78 -0.39 |
| O8 | 2 | -1.040 | -1.94 -0.76 -0.43 |
| O9 | 2 | -1.170 | -2.28 -0.76 -0.47 |
| O10 | 2 | -1.836 | -1.92 -1.88 -1.70 |
| O13 | 2 | -1.035 | -1.92 -0.76 -0.42 |
| O14 | 2 | -1.006 | -1.83 -0.79 -0.40 |
| O18 | 2 | -1.828 | -1.94 -1.85 -1.69 |
| O22 | 2 | -1.007 | -1.83 -0.78 -0.40 |
| O25 | 2 | -1.165 | -2.29 -0.75 -0.46 |
| O29 | 2 | -1.027 | -1.86 -0.76 -0.46 |
| Mg1 | 2 | 1.864 | 1.74 1.90 1.95 |
| Mg2 | 2 | 1.868 | 1.72 1.93 1.95 |

The mean Born charges are +1.08 on Li (nominally +1), +1.94 on N (nominally +5), -1.26 on O (nominally -2) and +1.87 on Mg (nominally +2). A Born charge differs from the ion's own charge because electrons shift along the bonds as their lengths change. The nominal charges are only those assumed for the formula, and needn't be the ions' own.

#### The lattice's part

In a slow field the ions move too, along the modes that were calculated for the vibrations at Γ. A mode with the mass-weighted eigenvector e has the dipole p(α) = Σ Z*(αβ) e(β)/√m, summed over the atoms, and adds 4π(e²/4πε₀) p(α) p(β)/(V ω²) to the permittivity, where e²/4πε₀ = 14.400 eV Å.

For the mode that adds most, at 153 cm⁻¹ (Au), |p|² is 0.46836 e²/amu, ω² is 0.08585 eV/Å²/amu and V is 566.61 Å³. So it adds 4π × 14.400 × 0.46836/(566.61 × 0.08585) = 1.742 to the trace, or 0.581 to the mean. All the real modes that carry a dipole follow.

| cm⁻¹ | Symmetry | Dipole p (e/√amu) | Δε xx | yy | zz | yz | xz | xy | Mean |
| --- | --- | --- | --- | --- | --- | --- | --- | --- | --- |
| 50.5 | Au | -0.1313 0.0048 0.0010 | 0.587 | 0.001 | 0.000 | 0.000 | -0.005 | -0.021 | 0.196 |
| 102.7 | Au | 0.0225 0.1619 -0.0236 | 0.004 | 0.216 | 0.005 | -0.031 | -0.004 | 0.030 | 0.075 |
| 105.9 | Au | -0.1332 0.1153 -0.0161 | 0.137 | 0.103 | 0.002 | -0.014 | 0.017 | -0.119 | 0.081 |
| 109.0 | Au | -0.0174 -0.0763 0.0055 | 0.002 | 0.043 | 0.000 | -0.003 | -0.001 | 0.010 | 0.015 |
| 116.6 | Au | -0.0051 0.2774 -0.3288 | 0.000 | 0.491 | 0.690 | -0.582 | 0.011 | -0.009 | 0.394 |
| 127.7 | Au | 0.0317 -0.0552 0.0367 | 0.005 | 0.016 | 0.007 | -0.011 | 0.006 | -0.009 | 0.010 |
| 132.9 | Au | -0.2228 0.0206 0.0343 | 0.244 | 0.002 | 0.006 | 0.003 | -0.038 | -0.023 | 0.084 |
| 138.5 | Au | -0.0433 -0.2284 -0.4282 | 0.009 | 0.236 | 0.830 | 0.443 | 0.084 | 0.045 | 0.358 |
| 139.9 | Au | 0.2678 -0.0450 -0.0505 | 0.318 | 0.009 | 0.011 | 0.010 | -0.060 | -0.053 | 0.113 |
| 145.9 | Au | -0.0097 -0.0394 0.0082 | 0.000 | 0.006 | 0.000 | -0.001 | 0.000 | 0.002 | 0.002 |
| 152.8 | Au | -0.0113 -0.6843 -0.0023 | 0.000 | 1.742 | 0.000 | 0.006 | 0.000 | 0.029 | 0.581 |
| 153.9 | Au | 0.1558 0.1155 -0.0131 | 0.089 | 0.049 | 0.001 | -0.006 | -0.007 | 0.066 | 0.046 |
| 160.0 | Au | 0.0304 -0.3657 0.0040 | 0.003 | 0.454 | 0.000 | -0.005 | 0.000 | -0.038 | 0.152 |
| 172.2 | Au | 0.0045 -0.2963 0.0985 | 0.000 | 0.257 | 0.028 | -0.086 | 0.001 | -0.004 | 0.095 |
| 172.5 | Au | -0.0072 -0.2152 0.0674 | 0.000 | 0.135 | 0.013 | -0.042 | -0.001 | 0.005 | 0.049 |
| 177.5 | Au | -0.0220 -0.0055 0.0415 | 0.001 | 0.000 | 0.005 | -0.001 | -0.003 | 0.000 | 0.002 |
| 178.9 | Au | 0.0133 0.0277 0.0231 | 0.000 | 0.002 | 0.001 | 0.002 | 0.001 | 0.001 | 0.001 |
| 182.2 | Au | 0.0224 -0.1004 -0.0331 | 0.001 | 0.026 | 0.003 | 0.009 | -0.002 | -0.006 | 0.010 |
| 185.1 | Au | 0.0005 0.1578 0.1774 | 0.000 | 0.063 | 0.080 | 0.071 | 0.000 | 0.000 | 0.048 |
| 189.6 | Au | 0.1007 0.0280 0.0233 | 0.024 | 0.002 | 0.001 | 0.002 | 0.006 | 0.007 | 0.009 |
| 201.5 | Au | -0.0086 -0.2819 0.0948 | 0.000 | 0.170 | 0.019 | -0.057 | -0.002 | 0.005 | 0.063 |
| 203.3 | Au | 0.0237 -0.0154 -0.0409 | 0.001 | 0.000 | 0.004 | 0.001 | -0.002 | -0.001 | 0.002 |
| 208.3 | Au | -0.0033 0.0387 -0.0124 | 0.000 | 0.003 | 0.000 | -0.001 | 0.000 | 0.000 | 0.001 |
| 212.6 | Au | -0.0052 0.0156 -0.0116 | 0.000 | 0.000 | 0.000 | 0.000 | 0.000 | 0.000 | 0.000 |
| 221.5 | Au | 0.0237 0.0108 0.0102 | 0.001 | 0.000 | 0.000 | 0.000 | 0.000 | 0.000 | 0.000 |
| 228.9 | Au | -0.0742 -0.0069 -0.0246 | 0.009 | 0.000 | 0.001 | 0.000 | 0.003 | 0.001 | 0.003 |
| 246.4 | Au | -0.0213 0.0543 0.0025 | 0.001 | 0.004 | 0.000 | 0.000 | 0.000 | -0.002 | 0.002 |
| 257.8 | Au | -0.0040 -0.0578 0.0395 | 0.000 | 0.004 | 0.002 | -0.003 | 0.000 | 0.000 | 0.002 |
| 261.5 | Au | 0.0688 0.0171 -0.0364 | 0.006 | 0.000 | 0.002 | -0.001 | -0.003 | 0.001 | 0.003 |
| 293.5 | Au | 0.0122 0.0522 0.0116 | 0.000 | 0.003 | 0.000 | 0.001 | 0.000 | 0.001 | 0.001 |
| 301.1 | Au | 0.0336 -0.5752 -0.0675 | 0.001 | 0.317 | 0.004 | 0.037 | -0.002 | -0.019 | 0.107 |
| 303.8 | Au | -0.0227 -1.0723 -0.1219 | 0.000 | 1.082 | 0.014 | 0.123 | 0.003 | 0.023 | 0.365 |
| 309.4 | Au | 0.0607 0.0575 0.0246 | 0.003 | 0.003 | 0.001 | 0.001 | 0.001 | 0.003 | 0.002 |
| 317.7 | Au | 0.0148 0.0711 -0.1483 | 0.000 | 0.004 | 0.019 | -0.009 | -0.002 | 0.001 | 0.008 |
| 333.8 | Au | 0.8050 -0.0051 -0.0059 | 0.505 | 0.000 | 0.000 | 0.000 | -0.004 | -0.003 | 0.168 |
| 334.7 | Au | 0.0349 0.1219 -0.0507 | 0.001 | 0.012 | 0.002 | -0.005 | -0.001 | 0.003 | 0.005 |
| 343.7 | Au | 0.1439 0.0181 0.1221 | 0.015 | 0.000 | 0.011 | 0.002 | 0.013 | 0.002 | 0.009 |
| 357.7 | Au | 0.0149 -0.2632 0.1947 | 0.000 | 0.047 | 0.026 | -0.035 | 0.002 | -0.003 | 0.024 |
| 362.3 | Au | 0.3227 0.0865 -0.0725 | 0.069 | 0.005 | 0.003 | -0.004 | -0.015 | 0.018 | 0.026 |
| 366.2 | Au | -0.0330 -0.1551 -1.0863 | 0.001 | 0.016 | 0.764 | 0.109 | 0.023 | 0.003 | 0.260 |
| 371.9 | Au | 0.1454 0.4152 -0.1476 | 0.013 | 0.108 | 0.014 | -0.038 | -0.013 | 0.038 | 0.045 |
| 377.1 | Au | -0.1337 0.0619 0.1296 | 0.011 | 0.002 | 0.010 | 0.005 | -0.011 | -0.005 | 0.008 |
| 385.5 | Au | 0.0055 0.0530 0.1567 | 0.000 | 0.002 | 0.014 | 0.005 | 0.001 | 0.000 | 0.005 |
| 392.6 | Au | 0.3258 -0.5960 0.4727 | 0.060 | 0.200 | 0.126 | -0.159 | 0.087 | -0.109 | 0.129 |
| 402.6 | Au | -0.1026 0.3506 1.5561 | 0.006 | 0.066 | 1.298 | 0.292 | -0.086 | -0.019 | 0.456 |
| 406.2 | Au | -0.0812 0.0593 0.1722 | 0.003 | 0.002 | 0.016 | 0.005 | -0.007 | -0.003 | 0.007 |
| 413.1 | Au | 0.1597 -0.1389 0.1078 | 0.013 | 0.010 | 0.006 | -0.008 | 0.009 | -0.011 | 0.010 |
| 431.7 | Au | -0.3148 0.2221 0.0035 | 0.046 | 0.023 | 0.000 | 0.000 | -0.001 | -0.033 | 0.023 |
| 440.3 | Au | 0.5705 -0.3092 0.0151 | 0.146 | 0.043 | 0.000 | -0.002 | 0.004 | -0.079 | 0.063 |
| 455.2 | Au | 0.4684 1.4880 0.0290 | 0.092 | 0.928 | 0.000 | 0.018 | 0.006 | 0.292 | 0.340 |
| 465.0 | Au | 0.1992 0.4572 -0.0035 | 0.016 | 0.084 | 0.000 | -0.001 | 0.000 | 0.037 | 0.033 |
| 479.8 | Au | 0.0982 -0.0132 -0.0052 | 0.004 | 0.000 | 0.000 | 0.000 | 0.000 | 0.000 | 0.001 |
| 485.7 | Au | 0.4219 -0.0981 0.0063 | 0.066 | 0.004 | 0.000 | 0.000 | 0.001 | -0.015 | 0.023 |
| 497.6 | Au | 1.3272 -0.1710 -0.0040 | 0.618 | 0.010 | 0.000 | 0.000 | -0.002 | -0.080 | 0.209 |
| 507.1 | Au | -0.0437 -0.0666 -0.0841 | 0.001 | 0.001 | 0.002 | 0.002 | 0.001 | 0.001 | 0.002 |
| 513.4 | Au | -0.8637 0.2164 -0.0089 | 0.246 | 0.015 | 0.000 | -0.001 | 0.003 | -0.062 | 0.087 |
| 516.0 | Au | -0.1921 0.0761 -0.0223 | 0.012 | 0.002 | 0.000 | -0.001 | 0.001 | -0.005 | 0.005 |
| 525.8 | Au | -0.1021 0.0978 0.4653 | 0.003 | 0.003 | 0.068 | 0.014 | -0.015 | -0.003 | 0.025 |
| 536.4 | Au | 0.0241 0.1847 0.1570 | 0.000 | 0.010 | 0.007 | 0.009 | 0.001 | 0.001 | 0.006 |
| 561.5 | Au | -0.3375 -0.3817 -0.0194 | 0.031 | 0.040 | 0.000 | 0.002 | 0.002 | 0.035 | 0.024 |
| 577.1 | Au | -0.0677 0.0306 -0.1604 | 0.001 | 0.000 | 0.007 | -0.001 | 0.003 | -0.001 | 0.003 |
| 592.9 | Au | -0.0108 0.0018 -1.3089 | 0.000 | 0.000 | 0.423 | -0.001 | 0.003 | 0.000 | 0.141 |
| 606.3 | Au | -0.0561 0.0063 0.0747 | 0.001 | 0.000 | 0.001 | 0.000 | -0.001 | 0.000 | 0.001 |
| 705.2 | Au | 0.0614 0.0056 0.0051 | 0.001 | 0.000 | 0.000 | 0.000 | 0.000 | 0.000 | 0.000 |
| 708.3 | Au | 0.0326 -0.0111 -0.0109 | 0.000 | 0.000 | 0.000 | 0.000 | 0.000 | 0.000 | 0.000 |
| 712.7 | Au | 0.0013 0.0138 0.0047 | 0.000 | 0.000 | 0.000 | 0.000 | 0.000 | 0.000 | 0.000 |
| 716.1 | Au | -0.0003 -0.0380 0.0154 | 0.000 | 0.000 | 0.000 | 0.000 | 0.000 | 0.000 | 0.000 |
| 760.3 | Au | 0.0035 -0.0015 0.0070 | 0.000 | 0.000 | 0.000 | 0.000 | 0.000 | 0.000 | 0.000 |
| 761.8 | Au | 0.0031 -0.0034 0.0105 | 0.000 | 0.000 | 0.000 | 0.000 | 0.000 | 0.000 | 0.000 |
| 762.1 | Au | -0.0019 0.0048 -0.0123 | 0.000 | 0.000 | 0.000 | 0.000 | 0.000 | 0.000 | 0.000 |
| 766.1 | Au | -0.0198 0.0003 -0.0011 | 0.000 | 0.000 | 0.000 | 0.000 | 0.000 | 0.000 | 0.000 |
| 805.3 | Au | -0.0341 0.0028 0.0349 | 0.000 | 0.000 | 0.000 | 0.000 | 0.000 | 0.000 | 0.000 |
| 807.6 | Au | -0.5256 -0.0013 -0.0011 | 0.037 | 0.000 | 0.000 | 0.000 | 0.000 | 0.000 | 0.012 |
| 824.6 | Au | 0.0122 -0.0053 0.0248 | 0.000 | 0.000 | 0.000 | 0.000 | 0.000 | 0.000 | 0.000 |
| 825.4 | Au | -0.0038 -0.0024 0.0031 | 0.000 | 0.000 | 0.000 | 0.000 | 0.000 | 0.000 | 0.000 |
| 1091.4 | Au | -0.0503 -0.0449 -0.0355 | 0.000 | 0.000 | 0.000 | 0.000 | 0.000 | 0.000 | 0.000 |
| 1093.2 | Au | 0.0097 -0.0748 -0.0842 | 0.000 | 0.000 | 0.001 | 0.000 | 0.000 | 0.000 | 0.000 |
| 1095.5 | Au | -0.0559 0.0591 0.0440 | 0.000 | 0.000 | 0.000 | 0.000 | 0.000 | 0.000 | 0.000 |
| 1096.9 | Au | -0.0166 -0.0985 -0.1062 | 0.000 | 0.001 | 0.001 | 0.001 | 0.000 | 0.000 | 0.001 |
| 1384.5 | Au | 0.0466 0.0263 -0.2729 | 0.000 | 0.000 | 0.003 | 0.000 | -0.001 | 0.000 | 0.001 |
| 1390.0 | Au | -0.0538 -0.1543 0.4507 | 0.000 | 0.001 | 0.009 | -0.003 | -0.001 | 0.000 | 0.003 |
| 1407.2 | Au | -0.1987 0.9286 -2.1832 | 0.002 | 0.038 | 0.209 | -0.089 | 0.019 | -0.008 | 0.083 |
| 1410.5 | Au | 0.7940 0.2551 -0.4535 | 0.028 | 0.003 | 0.009 | -0.005 | -0.016 | 0.009 | 0.013 |
| 1420.7 | Au | 0.2479 -0.0950 -0.2631 | 0.003 | 0.000 | 0.003 | 0.001 | -0.003 | -0.001 | 0.002 |
| 1428.3 | Au | 0.1433 0.0885 0.2696 | 0.001 | 0.000 | 0.003 | 0.001 | 0.002 | 0.001 | 0.001 |
| 1450.1 | Au | 0.0006 2.2279 1.2344 | 0.000 | 0.205 | 0.063 | 0.114 | 0.000 | 0.000 | 0.089 |
| 1542.5 | Au | 0.3214 -0.0066 -0.0010 | 0.004 | 0.000 | 0.000 | 0.000 | 0.000 | 0.000 | 0.001 |

With ε∞, the static permittivity is:

```
 5.858  -0.066   0.006
-0.066  10.329   0.077
 0.006   0.077   7.951
```

Its principal values are 5.86, 7.95 and 10.33, with a mean of 8.05, of which the lattice gives 65%. It is the value at fixed cell shape, harmonic and at 0 K.

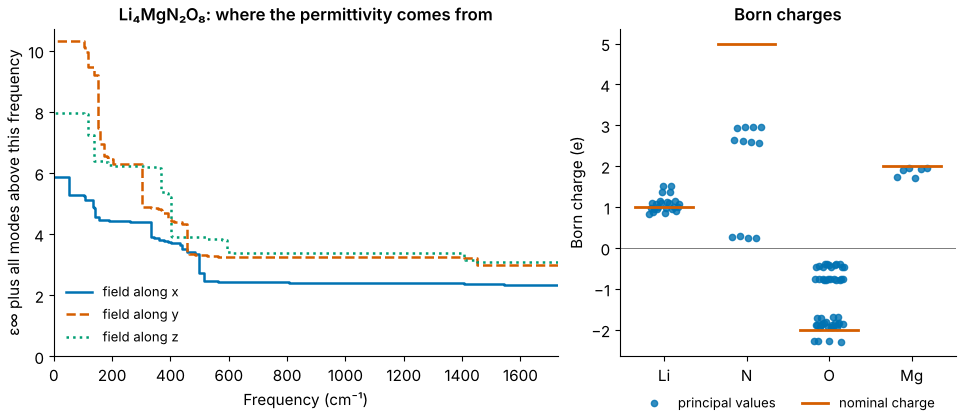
Left: the diagonal entries of the permittivity of ordering F1-1 (P-1), as ε∞ plus what each real polar mode adds, summed from the highest mode down, so that they reach the static values at zero frequency. Right: the three principal values of the Born charge of each site, by element.

#### Longitudinal modes

A long longitudinal wave of polarisation carries its own field, which stiffens it. For a wave along the unit vector q, the dynamical matrix gains 4π(e²/4πε₀) (q·p)(q·p)′/(V q·ε∞·q) between any two polar modes. The table has the polar modes' frequencies in cm⁻¹, in order, without that field and for waves along each axis. A row needn't be one mode throughout, since the field mixes them.

| No field | q along x | q along y | q along z |
| --- | --- | --- | --- |
| 50.5 | 53.1 | 50.5 | 50.5 |
| 102.7 | 102.7 | 103.3 | 102.7 |
| 105.9 | 107.1 | 106.3 | 105.9 |
| 109.0 | 109.1 | 109.2 | 109.0 |
| 116.6 | 116.6 | 118.8 | 120.5 |
| 127.7 | 127.7 | 127.8 | 127.8 |
| 132.9 | 134.6 | 132.9 | 132.9 |
| 138.5 | 138.6 | 139.3 | 139.9 |
| 139.9 | 145.3 | 140.0 | 145.9 |
| 145.9 | 146.0 | 145.9 | 148.0 |
| 152.8 | 152.8 | 153.9 | 152.8 |
| 153.9 | 156.3 | 158.0 | 153.9 |
| 160.0 | 160.2 | 167.3 | 160.0 |
| 172.2 | 172.2 | 172.4 | 172.4 |
| 172.5 | 172.6 | 177.5 | 173.0 |
| 177.5 | 177.5 | 178.8 | 177.5 |
| 178.9 | 178.9 | 180.6 | 178.9 |
| 182.2 | 182.2 | 183.3 | 182.2 |
| 185.1 | 185.1 | 188.8 | 186.5 |
| 189.6 | 190.1 | 189.9 | 189.6 |
| 201.5 | 201.5 | 203.3 | 201.8 |
| 203.3 | 203.4 | 206.4 | 203.4 |
| 208.3 | 208.3 | 208.6 | 208.3 |
| 212.6 | 212.6 | 212.6 | 212.6 |
| 221.5 | 221.6 | 221.5 | 221.5 |
| 228.9 | 229.1 | 228.9 | 228.9 |
| 246.4 | 246.4 | 246.5 | 246.4 |
| 257.8 | 257.8 | 257.9 | 257.8 |
| 261.5 | 261.7 | 261.5 | 261.6 |
| 293.5 | 293.5 | 293.5 | 293.5 |
| 301.1 | 301.2 | 301.7 | 301.2 |
| 303.8 | 303.8 | 309.3 | 304.0 |
| 309.4 | 309.4 | 317.6 | 309.4 |
| 317.7 | 317.7 | 331.7 | 318.0 |
| 333.8 | 334.7 | 333.8 | 333.8 |
| 334.7 | 342.9 | 336.8 | 334.7 |
| 343.7 | 348.1 | 343.7 | 343.8 |
| 357.7 | 357.7 | 359.1 | 357.8 |
| 362.3 | 365.4 | 362.5 | 362.3 |
| 366.2 | 366.3 | 366.6 | 371.6 |
| 371.9 | 372.6 | 375.4 | 375.1 |
| 377.1 | 377.7 | 377.3 | 377.6 |
| 385.5 | 385.5 | 385.5 | 385.7 |
| 392.6 | 395.0 | 397.9 | 393.4 |
| 402.6 | 402.8 | 405.8 | 406.1 |
| 406.2 | 406.3 | 407.0 | 413.0 |
| 413.1 | 413.5 | 413.6 | 431.7 |
| 431.7 | 432.7 | 432.2 | 440.3 |
| 440.3 | 444.7 | 440.9 | 455.1 |
| 455.2 | 458.6 | 464.2 | 465.0 |
| 465.0 | 465.7 | 479.8 | 474.9 |
| 479.8 | 479.9 | 485.5 | 479.8 |
| 485.7 | 486.6 | 497.0 | 485.7 |
| 497.6 | 507.0 | 506.9 | 497.6 |
| 507.1 | 508.6 | 511.7 | 507.3 |
| 513.4 | 515.9 | 515.9 | 513.4 |
| 516.0 | 525.7 | 525.2 | 516.0 |
| 525.8 | 536.4 | 533.9 | 531.3 |
| 536.4 | 558.1 | 549.0 | 537.6 |
| 561.5 | 577.0 | 577.0 | 561.5 |
| 577.1 | 592.9 | 588.9 | 577.4 |
| 592.9 | 605.8 | 592.9 | 606.2 |
| 606.3 | 627.2 | 606.3 | 653.8 |
| 705.2 | 705.4 | 705.2 | 705.2 |
| 708.3 | 708.3 | 708.3 | 708.3 |
| 712.7 | 712.7 | 712.7 | 712.7 |
| 716.1 | 716.1 | 716.2 | 716.1 |
| 760.3 | 760.3 | 760.3 | 760.3 |
| 761.8 | 761.8 | 761.8 | 761.8 |
| 762.1 | 762.1 | 762.1 | 762.1 |
| 766.1 | 766.1 | 766.1 | 766.1 |
| 805.3 | 805.3 | 805.3 | 805.4 |
| 807.6 | 817.5 | 807.6 | 807.6 |
| 824.6 | 824.6 | 824.6 | 824.6 |
| 825.4 | 825.4 | 825.4 | 825.4 |
| 1091.4 | 1091.5 | 1091.5 | 1091.5 |
| 1093.2 | 1093.2 | 1093.3 | 1093.3 |
| 1095.5 | 1095.5 | 1095.5 | 1095.5 |
| 1096.9 | 1096.9 | 1097.0 | 1097.0 |
| 1384.5 | 1384.5 | 1384.5 | 1384.7 |
| 1390.0 | 1390.1 | 1390.1 | 1390.5 |
| 1407.2 | 1407.3 | 1409.9 | 1410.3 |
| 1410.5 | 1417.7 | 1412.1 | 1420.5 |
| 1420.7 | 1423.4 | 1420.8 | 1427.6 |
| 1428.3 | 1429.1 | 1428.4 | 1435.7 |
| 1450.1 | 1450.1 | 1509.2 | 1495.3 |
| 1542.5 | 1544.0 | 1542.5 | 1542.5 |

The Lyddane–Sachs–Teller relation checks the bookkeeping: the product of the squared frequencies with the field, over that without it, has to equal ε(0)/ε∞ along q. Along x the product is 2.490, and 5.858/2.353 = 2.490. Along y the product is 3.441, and 10.329/3.001 = 3.441. Along z the product is 2.565, and 7.951/3.100 = 2.565.

Over all directions the highest polar vibration reaches 1544 cm⁻¹, against 1543 without the field.

#### Error bars

The response was calculated again on the same structure in HSE06, from a mesh of 3×2×2, to see how much rests on the functional. That run printed:

```
  ε∞ (high-frequency dielectric tensor):
        2.285977     0.005873     0.000730
        0.005873     2.828191     0.023847
        0.000730     0.023847     2.882264
  Born effective charges Z* (e; rows j = field, columns β = displacement):
    site 0:
         0.95556    0.15625   -0.01621
         0.07859    1.00974    0.16586
        -0.01307   -0.01819    1.01933
    site 1:
         0.94705   -0.09006    0.02149
         0.00524    1.00763    0.16440
         0.00793   -0.01603    1.02406
    site 2:
         1.01075   -0.05658   -0.03625
        -0.05409    1.13703   -0.00953
         0.01454    0.00103    0.98261
    site 3:
         1.09600   -0.00283    0.00661
         0.00011    1.43291   -0.15164
        -0.00455    0.28496    1.41866
    site 4:
         1.01075   -0.05658   -0.03625
        -0.05409    1.13703   -0.00953
         0.01454    0.00103    0.98261
    site 5:
         1.01116   -0.15861    0.01420
        -0.08172    1.00932    0.15518
         0.00723   -0.01896    1.01880
    site 6:
         1.01116   -0.15861    0.01420
        -0.08172    1.00932    0.15518
         0.00723   -0.01896    1.01880
    site 7:
         1.09960    0.00587   -0.00727
        -0.00031    1.43599   -0.14944
         0.00382    0.28569    1.41821
    site 8:
         0.94705   -0.09006    0.02149
         0.00524    1.00763    0.16440
         0.00793   -0.01603    1.02406
    site 9:
         0.95556    0.15625   -0.01621
         0.07859    1.00974    0.16586
        -0.01307   -0.01819    1.01933
    site 10:
         1.00664   -0.02370    0.03580
        -0.05500    1.13814   -0.01166
        -0.00989   -0.00134    0.98234
    site 11:
         1.09960    0.00587   -0.00727
        -0.00031    1.43599   -0.14944
         0.00382    0.28569    1.41821
    site 12:
         1.00664   -0.02370    0.03580
        -0.05500    1.13814   -0.01166
        -0.00989   -0.00134    0.98234
    site 13:
         1.00532    0.08286   -0.01762
        -0.00163    1.00643    0.15462
        -0.00177   -0.01898    1.02335
    site 14:
         1.00532    0.08286   -0.01762
        -0.00163    1.00643    0.15462
        -0.00177   -0.01898    1.02335
    site 15:
         1.09600   -0.00283    0.00661
         0.00011    1.43291   -0.15164
        -0.00455    0.28496    1.41866
    site 16:
         0.78720   -0.48501    0.69666
        -0.61649    2.55820    0.28988
         0.82085    0.18096    2.71768
    site 17:
         0.76161    0.44876   -0.68281
         0.59021    2.55421    0.29278
        -0.80689    0.17101    2.73454
    site 18:
         0.76161    0.44876   -0.68281
         0.59021    2.55421    0.29278
        -0.80689    0.17101    2.73454
    site 19:
         0.72060    0.43502   -0.59047
         0.62118    2.53941    0.28358
        -0.85898    0.18949    2.75871
    site 20:
         0.72060    0.43502   -0.59047
         0.62118    2.53941    0.28358
        -0.85898    0.18949    2.75871
    site 21:
         0.69628   -0.37622    0.59135
        -0.56597    2.54513    0.28736
         0.86233    0.17656    2.76148
    site 22:
         0.69628   -0.37622    0.59135
        -0.56597    2.54513    0.28736
         0.86233    0.17656    2.76148
    site 23:
         0.78720   -0.48501    0.69666
        -0.61649    2.55820    0.28988
         0.82085    0.18096    2.71768
    site 24:
        -0.57793   -0.05497   -0.21448
         0.00471   -1.26603   -0.66343
        -0.20364   -0.78950   -1.66203
    site 25:
        -1.87617    0.07160   -0.09520
        -0.04193   -1.87684   -0.05538
        -0.05213    0.04066   -1.77283
    site 26:
        -0.55533    0.01965    0.14536
        -0.01736   -1.26574   -0.65986
         0.21314   -0.82250   -1.67035
    site 27:
        -1.87881   -0.08416    0.11403
         0.00017   -1.90054   -0.06232
         0.04380   -0.00670   -1.78049
    site 28:
        -0.67004   -0.16058    0.36475
        -0.24122   -0.88337    0.30619
         0.44715    0.30391   -1.71684
    site 29:
        -0.53279   -0.27458    0.10905
        -0.41859   -1.74012    0.07170
         0.15097    0.18114   -0.79912
    site 30:
        -0.51529    0.23828   -0.11526
         0.38933   -1.74986    0.07358
        -0.14566    0.18285   -0.80065
    site 31:
        -0.71513    0.18161   -0.49965
         0.24774   -0.90442    0.32173
        -0.57799    0.31943   -1.66941
    site 32:
        -0.57673    0.06140    0.21445
        -0.00395   -1.26944   -0.67114
         0.19587   -0.79096   -1.66350
    site 33:
        -1.88028    0.05903    0.05331
        -0.03667   -1.89651   -0.06244
         0.10137   -0.01144   -1.77594
    site 34:
        -0.57673    0.06140    0.21445
        -0.00395   -1.26944   -0.67114
         0.19587   -0.79096   -1.66350
    site 35:
        -1.87617    0.07160   -0.09520
        -0.04193   -1.87684   -0.05538
        -0.05213    0.04066   -1.77283
    site 36:
        -0.69856   -0.17043    0.48800
        -0.23508   -0.89523    0.30627
         0.57092    0.31643   -1.68057
    site 37:
        -0.54805   -0.29795    0.12881
        -0.40426   -1.75229    0.05444
         0.12984    0.15570   -0.79829
    site 38:
        -0.53279   -0.27458    0.10905
        -0.41859   -1.74012    0.07170
         0.15097    0.18114   -0.79912
    site 39:
        -0.69856   -0.17043    0.48800
        -0.23508   -0.89523    0.30627
         0.57092    0.31643   -1.68057
    site 40:
        -0.55533    0.01965    0.14536
        -0.01736   -1.26574   -0.65986
         0.21314   -0.82250   -1.67035
    site 41:
        -1.87808   -0.10058   -0.07441
        -0.01048   -1.87731   -0.05470
        -0.08925    0.03940   -1.77174
    site 42:
        -0.57793   -0.05497   -0.21448
         0.00471   -1.26603   -0.66343
        -0.20364   -0.78950   -1.66203
    site 43:
        -1.88028    0.05903    0.05331
        -0.03667   -1.89651   -0.06244
         0.10137   -0.01144   -1.77594
    site 44:
        -0.71513    0.18161   -0.49965
         0.24774   -0.90442    0.32173
        -0.57799    0.31943   -1.66941
    site 45:
        -0.55885    0.32095   -0.12344
         0.41888   -1.74508    0.05069
        -0.13142    0.14839   -0.79454
    site 46:
        -0.54805   -0.29795    0.12881
        -0.40426   -1.75229    0.05444
         0.12984    0.15570   -0.79829
    site 47:
        -0.67004   -0.16058    0.36475
        -0.24122   -0.88337    0.30619
         0.44715    0.30391   -1.71684
    site 48:
        -0.55727   -0.03857   -0.15739
         0.00310   -1.27298   -0.66936
        -0.22140   -0.81934   -1.66392
    site 49:
        -1.87881   -0.08416    0.11403
         0.00017   -1.90054   -0.06232
         0.04380   -0.00670   -1.78049
    site 50:
        -0.55727   -0.03857   -0.15739
         0.00310   -1.27298   -0.66936
        -0.22140   -0.81934   -1.66392
    site 51:
        -1.87808   -0.10058   -0.07441
        -0.01048   -1.87731   -0.05470
        -0.08925    0.03940   -1.77174
    site 52:
        -0.65871    0.14554   -0.35577
         0.22951   -0.87943    0.29394
        -0.44360    0.30761   -1.72779
    site 53:
        -0.51529    0.23828   -0.11526
         0.38933   -1.74986    0.07358
        -0.14566    0.18285   -0.80065
    site 54:
        -0.55885    0.32095   -0.12344
         0.41888   -1.74508    0.05069
        -0.13142    0.14839   -0.79454
    site 55:
        -0.65871    0.14554   -0.35577
         0.22951   -0.87943    0.29394
        -0.44360    0.30761   -1.72779
    site 56:
         1.78637    0.03637   -0.07426
         0.09703    1.89958   -0.02608
         0.02179    0.01468    1.94163
    site 57:
         1.79388    0.11168    0.07663
         0.09894    1.90148   -0.02523
        -0.03134    0.01402    1.94659
    site 58:
         1.79388    0.11168    0.07663
         0.09894    1.90148   -0.02523
        -0.03134    0.01402    1.94659
    site 59:
         1.78637    0.03637   -0.07426
         0.09703    1.89958   -0.02608
         0.02179    0.01468    1.94163
  Z* charge neutrality: 1.902e-4 e pre-enforcement
```

Its mean ε∞ is 2.6655, and its Born charges differ from the first run's by at most 0.113 e.

The mean of ε∞ is 2.82 ± 0.01. None of the tests changes it in these digits. With the field's response in HSE06 instead it is 2.67, which the error bar leaves out.

The mean static permittivity is 8.05 ± 0.07. Worked out again, it changes by 0.061 with every frequency raised by 0.31%, as the tests moved the first frozen mode, with its noise added in quadrature; by 0.001 with the Born charges raised by the program's estimate of their error. In quadrature those give 0.061. With the field's response in HSE06 instead it is 7.98, which the error bar leaves out.

The error bars are numerical, and rounded up. They leave out the functional's own error, which is usually the larger, and all effects of temperature.

### Ordering F1-4 (P1)

#### The electrons' response

A steady field polarises the electrons while the nuclei stay where they are. Density-functional perturbation theory gives that response, local fields included, here in r²SCAN in our DFT code, starting from a mesh of 4×3×3 k-points. The cell is the one that was relaxed for the vibrations, in r²SCAN+rVV10, and the axes are its Cartesian ones. The gap in this run is 1.71 eV.

It returned the following, as our script lays it out, with the sites numbered from 0 in the order Li1, Li2, Li3, Li4, Li5, Li6, Li7, Li8, Li9, Li10, Li11, Li12, Li13, Li14, Li15, Li16, N1, N2, N3, N4, N5, N6, N7, N8, O1, O2, O3, O4, O5, O6, O7, O8, O9, O10, O11, O12, O13, O14, O15, O16, O17, O18, O19, O20, O21, O22, O23, O24, O25, O26, O27, O28, O29, O30, O31, O32, Mg1, Mg2, Mg3, Mg4.

```
  ε∞ (high-frequency dielectric tensor):
        2.356735    -0.011993    -0.012649
       -0.011993     3.003803     0.010901
       -0.012649     0.010901     3.105925
  Born effective charges Z* (e; rows j = field, columns β = displacement):
    site 0:
          1.004978     0.117431     0.015971
          0.030732     0.994025    -0.206695
          0.004347    -0.024208     0.972150
    site 1:
          0.987296    -0.166695    -0.021145
         -0.072605     1.020423    -0.175725
         -0.015359     0.005359     1.023883
    site 2:
          1.083573     0.003588    -0.001278
         -0.005679     1.409502     0.162496
         -0.000005    -0.343126     1.474976
    site 3:
          0.931394    -0.122209    -0.016834
         -0.040637     1.010663    -0.111830
         -0.023842     0.069485     0.945584
    site 4:
          0.979446    -0.079921    -0.022433
          0.006163     1.017927    -0.174438
         -0.003044     0.001001     1.028215
    site 5:
          1.098776    -0.000537    -0.010013
          0.006187     1.411510     0.166742
          0.000891    -0.340643     1.480674
    site 6:
          1.001608     0.018027    -0.043958
         -0.002291     1.109899     0.093060
          0.007835     0.086103     0.982204
    site 7:
          0.986963    -0.119281    -0.015712
         -0.045342     1.014357    -0.117594
         -0.018366     0.065822     0.946099
    site 8:
          0.949145     0.088665     0.018975
         -0.011375     0.985241    -0.150385
          0.018086     0.026777     0.929026
    site 9:
          0.942707     0.043679    -0.042447
          0.061302     1.157956     0.009298
          0.019760     0.020714     0.999140
    site 10:
          1.085479    -0.003018    -0.010165
         -0.001575     1.407030     0.151929
          0.006600    -0.261894     1.464419
    site 11:
          0.955235     0.119376     0.021124
          0.029619     0.991852    -0.230818
          0.011536    -0.033225     0.973032
    site 12:
          0.954215     0.150677     0.011784
          0.090637     0.986787    -0.153906
          0.025618     0.026696     0.923209
    site 13:
          0.942022    -0.023146    -0.041238
         -0.063665     1.159877     0.010548
          0.011194     0.022434     0.999130
    site 14:
          1.097858     0.002907    -0.003148
          0.000410     1.411108     0.155194
         -0.003387    -0.259430     1.468789
    site 15:
          0.994914    -0.007053     0.034783
         -0.000513     1.114589    -0.067199
         -0.015026    -0.079090     0.953198
    site 16:
          0.572370    -0.390380    -0.548085
         -0.554646     2.476538    -0.291464
         -0.835802    -0.161051     2.736643
    site 17:
          0.492217     0.412388     0.534398
          0.543284     2.475584    -0.265986
          0.755572    -0.088790     2.854364
    site 18:
          0.695351     0.434581     0.629350
          0.628871     2.452664    -0.301359
          0.988230    -0.228868     2.683354
    site 19:
          0.478681     0.384910     0.528157
          0.521029     2.463724    -0.273545
          0.743850    -0.085220     2.859514
    site 20:
          0.756310     0.488576     0.711443
          0.634316     2.474315    -0.303515
          0.918672    -0.218583     2.654164
    site 21:
          0.811238    -0.488110    -0.717495
         -0.636764     2.500261    -0.332616
         -0.941111    -0.263617     2.525271
    site 22:
          0.639676    -0.450743    -0.658522
         -0.554367     2.495846    -0.296016
         -0.776178    -0.149308     2.708452
    site 23:
          0.779244    -0.430754    -0.710482
         -0.586204     2.504921    -0.329313
         -0.932253    -0.243419     2.535543
    site 24:
         -0.522623    -0.002913     0.133864
          0.020079    -1.259766     0.657557
          0.224571     0.863215    -1.737115
    site 25:
         -1.908720     0.065084     0.034238
         -0.024399    -1.801469     0.037146
         -0.033717     0.016806    -1.790394
    site 26:
         -0.495983     0.008448    -0.150968
         -0.029562    -1.186675     0.620933
         -0.188407     0.878727    -1.830096
    site 27:
         -1.872111    -0.064339     0.073240
          0.032654    -1.903898     0.015032
          0.119481    -0.044818    -1.754402
    site 28:
         -0.622852    -0.153982    -0.366295
         -0.218333    -0.831090    -0.262538
         -0.443554    -0.303544    -1.686893
    site 29:
         -0.558988    -0.306783    -0.128523
         -0.447307    -1.752090    -0.040582
         -0.166857    -0.205486    -0.801197
    site 30:
         -0.574954     0.318458     0.128711
          0.466917    -1.698229    -0.053978
          0.173939    -0.176382    -0.768271
    site 31:
         -0.618909     0.154867     0.336005
          0.225275    -0.864067    -0.293552
          0.404953    -0.309589    -1.627564
    site 32:
         -0.539632     0.005748    -0.153419
         -0.012690    -1.210930     0.603365
         -0.267968     0.879772    -1.722703
    site 33:
         -1.906200     0.077339     0.008693
         -0.017925    -1.776213     0.061604
         -0.020434    -0.017786    -1.772256
    site 34:
         -0.489564     0.001545    -0.147301
         -0.035136    -1.179125     0.607413
         -0.193532     0.878853    -1.832812
    site 35:
         -1.868026     0.083110    -0.075247
         -0.002447    -1.873140     0.087993
         -0.099427     0.007510    -1.706514
    site 36:
         -0.635008    -0.162647    -0.371609
         -0.227785    -0.842111    -0.274757
         -0.449482    -0.301202    -1.684806
    site 37:
         -0.530505    -0.251149    -0.115887
         -0.443692    -1.754101    -0.056210
         -0.192322    -0.241255    -0.802406
    site 38:
         -0.437709    -0.209362    -0.117721
         -0.349253    -1.729827    -0.069935
         -0.127764    -0.290263    -0.790444
    site 39:
         -0.665078    -0.168374    -0.391838
         -0.259806    -0.799271    -0.225649
         -0.501204    -0.226957    -1.573721
    site 40:
         -0.555902     0.035610    -0.213647
         -0.006452    -1.224583     0.618981
         -0.238873     0.838220    -1.704829
    site 41:
         -1.819394    -0.066390    -0.017971
          0.027120    -1.980733     0.069578
          0.041231     0.000664    -1.737882
    site 42:
         -0.569503    -0.047172     0.204328
         -0.018317    -1.305979     0.665078
          0.252722     0.814201    -1.611990
    site 43:
         -1.866006     0.073171     0.097088
         -0.029150    -1.875410     0.089846
          0.049975     0.003689    -1.711134
    site 44:
         -0.687291     0.166169     0.453174
          0.245822    -0.839112    -0.253087
          0.534977    -0.252548    -1.485714
    site 45:
         -0.469973     0.220525     0.118687
          0.380645    -1.672417    -0.077780
          0.148157    -0.242820    -0.771034
    site 46:
         -0.446668    -0.230386    -0.112741
         -0.361743    -1.732670    -0.063890
         -0.136437    -0.287482    -0.788528
    site 47:
         -0.704736    -0.183329    -0.500883
         -0.260329    -0.818491    -0.248977
         -0.606901    -0.240936    -1.541209
    site 48:
         -0.542342    -0.044084     0.216803
          0.007480    -1.263696     0.664706
          0.201849     0.823603    -1.730234
    site 49:
         -1.819557    -0.077424    -0.001297
          0.024730    -1.978415     0.045080
          0.031316    -0.082083    -1.734959
    site 50:
         -0.572500    -0.029929     0.195864
         -0.007880    -1.300674     0.658360
          0.248371     0.817572    -1.610651
    site 51:
         -1.869147    -0.067332    -0.101611
          0.026229    -1.909514     0.012440
         -0.040712    -0.052677    -1.758494
    site 52:
         -0.702570     0.179209     0.463843
          0.256249    -0.838714    -0.259166
          0.543099    -0.248690    -1.480033
    site 53:
         -0.496934     0.283273     0.135164
          0.384701    -1.669067    -0.059121
          0.122652    -0.204766    -0.769749
    site 54:
         -0.551584     0.283511     0.133844
          0.438666    -1.705344    -0.054726
          0.169098    -0.181329    -0.772859
    site 55:
         -0.661031     0.175635     0.464685
          0.235714    -0.892194    -0.318971
          0.537505    -0.327010    -1.596881
    site 56:
          1.890573     0.050289     0.071164
          0.097753     1.833987     0.035458
         -0.008965    -0.046371     1.855965
    site 57:
          1.776312    -0.022486     0.073773
         -0.000100     1.867375    -0.092939
         -0.025712    -0.131323     1.884357
    site 58:
          1.897204    -0.113063     0.073053
         -0.097091     1.835456     0.032410
         -0.027222    -0.045751     1.858232
    site 59:
          1.797214     0.036195    -0.092292
          0.002477     1.885600     0.156016
          0.017778     0.094318     1.968188
  Z* charge neutrality: 0.02222526 e pre-enforcement
  ε∞ is read to err by 0.000038, Z* by 0.000346 e
```

This build chooses its own k-points for the field. Its relative estimates, times the values, put the error of ε∞ at 3.8e-05 and that of the charges at 0.000346 e.

The principal values of the electronic permittivity ε∞ are 2.356, 3.003 and 3.107, with a mean of 2.822. Their square roots, 1.535, 1.733 and 1.763, are the refractive indices well below the gap and above the vibrations.

#### Born charges

A Born charge Z*(αβ) is the dipole along α that appears for each Å that the atom moves along β, which is also the force along β in a field along α. The charges have to sum to zero over the cell. Our DFT code's raw ones missed that by 0.022 e, which it took off itself. The printed tensors come to the following in e, for one atom of each site:

| Site | Atoms | Mean | Principal values of the symmetric part |
| --- | --- | --- | --- |
| Li1 | 1 | 0.990 | 0.85 1.00 1.12 |
| Li2 | 1 | 1.011 | 0.85 1.03 1.15 |
| Li3 | 1 | 1.323 | 1.08 1.35 1.54 |
| Li4 | 1 | 0.963 | 0.87 0.96 1.06 |
| Li5 | 1 | 1.009 | 0.92 1.00 1.11 |
| Li6 | 1 | 1.330 | 1.10 1.35 1.54 |
| Li7 | 1 | 1.031 | 0.93 1.01 1.16 |
| Li8 | 1 | 0.982 | 0.90 0.96 1.08 |
| Li9 | 1 | 0.954 | 0.87 0.96 1.03 |
| Li10 | 1 | 1.033 | 0.93 1.00 1.17 |
| Li11 | 1 | 1.319 | 1.09 1.37 1.50 |
| Li12 | 1 | 0.973 | 0.82 0.97 1.13 |
| Li13 | 1 | 0.955 | 0.82 0.95 1.10 |
| Li14 | 1 | 1.034 | 0.93 1.00 1.17 |
| Li15 | 1 | 1.326 | 1.10 1.38 1.50 |
| Li16 | 1 | 1.021 | 0.92 1.00 1.14 |
| N1 | 1 | 1.929 | 0.25 2.58 2.96 |
| N2 | 1 | 1.941 | 0.21 2.58 3.03 |
| N3 | 1 | 1.944 | 0.25 2.60 2.98 |
| N4 | 1 | 1.934 | 0.22 2.56 3.03 |
| N5 | 1 | 1.962 | 0.28 2.64 2.96 |
| N6 | 1 | 1.946 | 0.29 2.66 2.88 |
| N7 | 1 | 1.948 | 0.28 2.62 2.94 |
| N8 | 1 | 1.940 | 0.30 2.63 2.89 |
| O1 | 1 | -1.173 | -2.31 -0.75 -0.46 |
| O2 | 1 | -1.834 | -1.91 -1.82 -1.77 |
| O3 | 1 | -1.171 | -2.33 -0.73 -0.44 |
| O4 | 1 | -1.843 | -1.93 -1.90 -1.70 |
| O5 | 1 | -1.047 | -1.92 -0.76 -0.46 |
| O6 | 1 | -1.037 | -1.88 -0.81 -0.42 |
| O7 | 1 | -1.014 | -1.84 -0.78 -0.42 |
| O8 | 1 | -1.037 | -1.87 -0.77 -0.47 |
| O9 | 1 | -1.158 | -2.27 -0.75 -0.45 |
| O10 | 1 | -1.818 | -1.91 -1.79 -1.75 |
| O11 | 1 | -1.167 | -2.33 -0.74 -0.44 |
| O12 | 1 | -1.816 | -1.95 -1.83 -1.66 |
| O13 | 1 | -1.054 | -1.93 -0.77 -0.47 |
| O14 | 1 | -1.029 | -1.88 -0.80 -0.41 |
| O15 | 1 | -0.986 | -1.83 -0.77 -0.36 |
| O16 | 1 | -1.013 | -1.84 -0.76 -0.44 |
| O17 | 1 | -1.162 | -2.25 -0.76 -0.47 |
| O18 | 1 | -1.846 | -1.99 -1.82 -1.73 |
| O19 | 1 | -1.162 | -2.24 -0.77 -0.48 |
| O20 | 1 | -1.818 | -1.90 -1.89 -1.67 |
| O21 | 1 | -1.004 | -1.82 -0.75 -0.43 |
| O22 | 1 | -0.971 | -1.78 -0.76 -0.38 |
| O23 | 1 | -0.989 | -1.84 -0.77 -0.36 |
| O24 | 1 | -1.021 | -1.91 -0.75 -0.41 |
| O25 | 1 | -1.179 | -2.30 -0.77 -0.48 |
| O26 | 1 | -1.844 | -1.98 -1.82 -1.73 |
| O27 | 1 | -1.161 | -2.23 -0.77 -0.48 |
| O28 | 1 | -1.846 | -1.93 -1.88 -1.72 |
| O29 | 1 | -1.007 | -1.83 -0.75 -0.43 |
| O30 | 1 | -0.979 | -1.78 -0.77 -0.39 |
| O31 | 1 | -1.010 | -1.83 -0.79 -0.41 |
| O32 | 1 | -1.050 | -1.95 -0.77 -0.43 |
| Mg1 | 1 | 1.860 | 1.78 1.86 1.95 |
| Mg2 | 1 | 1.843 | 1.76 1.78 1.99 |
| Mg3 | 1 | 1.864 | 1.76 1.85 1.98 |
| Mg4 | 1 | 1.884 | 1.76 1.83 2.06 |

The mean Born charges are +1.08 on Li (nominally +1), +1.94 on N (nominally +5), -1.26 on O (nominally -2) and +1.86 on Mg (nominally +2). A Born charge differs from the ion's own charge because electrons shift along the bonds as their lengths change. The nominal charges are only those assumed for the formula, and needn't be the ions' own.

#### The lattice's part

In a slow field the ions move too, along the modes that were calculated for the vibrations at Γ. A mode with the mass-weighted eigenvector e has the dipole p(α) = Σ Z*(αβ) e(β)/√m, summed over the atoms, and adds 4π(e²/4πε₀) p(α) p(β)/(V ω²) to the permittivity, where e²/4πε₀ = 14.400 eV Å.

For the mode that adds most, at 392 cm⁻¹ (A), |p|² is 1.28201 e²/amu, ω² is 0.56442 eV/Å²/amu and V is 567.08 Å³. So it adds 4π × 14.400 × 1.28201/(567.08 × 0.56442) = 0.725 to the trace, or 0.242 to the mean. All the real modes that carry a dipole follow.

| cm⁻¹ | Symmetry | Dipole p (e/√amu) | Δε xx | yy | zz | yz | xz | xy | Mean |
| --- | --- | --- | --- | --- | --- | --- | --- | --- | --- |
| 51.8 | A | -0.1313 -0.0369 -0.0040 | 0.557 | 0.044 | 0.001 | 0.005 | 0.017 | 0.157 | 0.200 |
| 93.5 | A | -0.0013 0.0356 -0.0190 | 0.000 | 0.013 | 0.004 | -0.007 | 0.000 | 0.000 | 0.005 |
| 103.3 | A | 0.0668 -0.0411 -0.0461 | 0.036 | 0.014 | 0.017 | 0.015 | -0.025 | -0.022 | 0.022 |
| 104.3 | A | -0.0209 0.0260 0.0124 | 0.003 | 0.005 | 0.001 | 0.003 | -0.002 | -0.004 | 0.003 |
| 107.5 | A | -0.0982 0.0960 0.1027 | 0.072 | 0.069 | 0.079 | 0.074 | -0.076 | -0.071 | 0.074 |
| 108.5 | A | -0.0045 0.0970 0.0056 | 0.000 | 0.069 | 0.000 | 0.004 | 0.000 | -0.003 | 0.023 |
| 110.8 | A | 0.0334 0.0213 -0.0009 | 0.008 | 0.003 | 0.000 | 0.000 | 0.000 | 0.005 | 0.004 |
| 113.4 | A | -0.0705 -0.1348 -0.1521 | 0.034 | 0.123 | 0.156 | 0.138 | 0.072 | 0.064 | 0.104 |
| 116.1 | A | -0.0860 0.0360 0.0667 | 0.048 | 0.008 | 0.029 | 0.015 | -0.037 | -0.020 | 0.028 |
| 121.2 | A | 0.0060 0.0746 0.1765 | 0.000 | 0.033 | 0.184 | 0.078 | 0.006 | 0.003 | 0.072 |
| 121.5 | A | 0.0132 -0.0650 -0.2687 | 0.001 | 0.025 | 0.424 | 0.103 | -0.021 | -0.005 | 0.150 |
| 125.8 | A | -0.0359 0.0046 -0.0098 | 0.007 | 0.000 | 0.001 | 0.000 | 0.002 | -0.001 | 0.003 |
| 130.0 | A | 0.0267 0.0135 0.0110 | 0.004 | 0.001 | 0.001 | 0.001 | 0.001 | 0.002 | 0.002 |
| 132.0 | A | -0.1026 0.0816 0.1465 | 0.052 | 0.033 | 0.107 | 0.060 | -0.075 | -0.042 | 0.064 |
| 134.5 | A | -0.2787 -0.0820 0.0426 | 0.373 | 0.032 | 0.009 | -0.017 | -0.057 | 0.110 | 0.138 |
| 135.4 | A | -0.0289 0.0164 0.0824 | 0.004 | 0.001 | 0.032 | 0.006 | -0.011 | -0.002 | 0.012 |
| 139.2 | A | 0.0829 -0.1402 0.3552 | 0.031 | 0.088 | 0.565 | -0.223 | 0.132 | -0.052 | 0.228 |
| 143.9 | A | -0.0446 0.0244 -0.0184 | 0.008 | 0.002 | 0.001 | -0.002 | 0.003 | -0.005 | 0.004 |
| 145.3 | A | 0.1945 0.0896 -0.0442 | 0.156 | 0.033 | 0.008 | -0.016 | -0.035 | 0.072 | 0.066 |
| 148.3 | A | -0.0665 0.0174 -0.0089 | 0.017 | 0.001 | 0.000 | -0.001 | 0.002 | -0.005 | 0.006 |
| 150.1 | A | -0.0101 0.0958 -0.0436 | 0.000 | 0.035 | 0.007 | -0.016 | 0.002 | -0.004 | 0.014 |
| 156.2 | A | 0.0594 -0.0196 0.0143 | 0.013 | 0.001 | 0.001 | -0.001 | 0.003 | -0.004 | 0.005 |
| 158.4 | A | 0.0517 -0.0604 0.0123 | 0.009 | 0.013 | 0.001 | -0.003 | 0.002 | -0.011 | 0.007 |
| 158.7 | A | 0.0260 0.0808 -0.0394 | 0.002 | 0.022 | 0.005 | -0.011 | -0.004 | 0.007 | 0.010 |
| 162.7 | A | 0.0003 0.0318 0.0233 | 0.000 | 0.003 | 0.002 | 0.002 | 0.000 | 0.000 | 0.002 |
| 169.3 | A | -0.0211 0.0960 -0.0198 | 0.001 | 0.028 | 0.001 | -0.006 | 0.001 | -0.006 | 0.010 |
| 171.8 | A | -0.0134 0.0751 -0.0431 | 0.001 | 0.017 | 0.005 | -0.010 | 0.002 | -0.003 | 0.008 |
| 172.8 | A | 0.0459 -0.0463 0.0916 | 0.006 | 0.006 | 0.024 | -0.012 | 0.012 | -0.006 | 0.012 |
| 174.1 | A | -0.0108 0.0216 -0.0113 | 0.000 | 0.001 | 0.000 | -0.001 | 0.000 | -0.001 | 0.001 |
| 177.8 | A | 0.0220 0.0142 0.0282 | 0.001 | 0.001 | 0.002 | 0.001 | 0.002 | 0.001 | 0.001 |
| 178.5 | A | -0.0305 -0.0032 0.0652 | 0.003 | 0.000 | 0.012 | -0.001 | -0.005 | 0.000 | 0.005 |
| 179.6 | A | 0.0136 0.0928 0.0397 | 0.000 | 0.023 | 0.004 | 0.010 | 0.001 | 0.003 | 0.009 |
| 180.5 | A | 0.0321 0.0844 0.0571 | 0.003 | 0.019 | 0.009 | 0.013 | 0.005 | 0.007 | 0.010 |
| 183.4 | A | -0.0103 -0.0466 0.0546 | 0.000 | 0.006 | 0.008 | -0.007 | -0.001 | 0.001 | 0.005 |
| 184.4 | A | 0.0233 0.1046 -0.0151 | 0.001 | 0.028 | 0.001 | -0.004 | -0.001 | 0.006 | 0.010 |
| 186.0 | A | 0.0029 0.0731 -0.0164 | 0.000 | 0.013 | 0.001 | -0.003 | 0.000 | 0.001 | 0.005 |
| 189.3 | A | -0.0036 0.1735 0.0387 | 0.000 | 0.073 | 0.004 | 0.016 | 0.000 | -0.002 | 0.026 |
| 193.8 | A | 0.0314 0.0873 -0.1261 | 0.002 | 0.018 | 0.037 | -0.025 | -0.009 | 0.006 | 0.019 |
| 195.1 | A | -0.0605 -0.1677 -0.0675 | 0.008 | 0.064 | 0.010 | 0.026 | 0.009 | 0.023 | 0.028 |
| 199.9 | A | 0.0192 -0.1684 0.0405 | 0.001 | 0.062 | 0.004 | -0.015 | 0.002 | -0.007 | 0.022 |
| 201.3 | A | -0.0199 0.1025 -0.0046 | 0.001 | 0.023 | 0.000 | -0.001 | 0.000 | -0.004 | 0.008 |
| 203.9 | A | 0.0239 -0.1395 0.0028 | 0.001 | 0.041 | 0.000 | -0.001 | 0.000 | -0.007 | 0.014 |
| 205.8 | A | -0.0099 -0.2051 -0.0254 | 0.000 | 0.086 | 0.001 | 0.011 | 0.001 | 0.004 | 0.029 |
| 208.8 | A | 0.0636 -0.1686 -0.0498 | 0.008 | 0.057 | 0.005 | 0.017 | -0.006 | -0.021 | 0.023 |
| 209.5 | A | 0.0588 0.3643 -0.0083 | 0.007 | 0.262 | 0.000 | -0.006 | -0.001 | 0.042 | 0.090 |
| 211.2 | A | -0.0245 0.4764 -0.0104 | 0.001 | 0.442 | 0.000 | -0.010 | 0.000 | -0.023 | 0.148 |
| 214.9 | A | 0.0412 -0.3141 -0.0549 | 0.003 | 0.185 | 0.006 | 0.032 | -0.004 | -0.024 | 0.065 |
| 218.5 | A | -0.0025 -0.0753 0.0287 | 0.000 | 0.010 | 0.002 | -0.004 | 0.000 | 0.000 | 0.004 |
| 220.6 | A | -0.0419 0.1547 0.0032 | 0.003 | 0.043 | 0.000 | 0.001 | 0.000 | -0.012 | 0.015 |
| 223.1 | A | 0.0569 0.0373 0.0302 | 0.006 | 0.002 | 0.002 | 0.002 | 0.003 | 0.004 | 0.003 |
| 226.2 | A | -0.0146 -0.0289 -0.0420 | 0.000 | 0.001 | 0.003 | 0.002 | 0.001 | 0.001 | 0.002 |
| 230.1 | A | -0.0145 -0.0198 -0.0207 | 0.000 | 0.001 | 0.001 | 0.001 | 0.000 | 0.000 | 0.001 |
| 246.6 | A | 0.0272 -0.0476 0.0067 | 0.001 | 0.003 | 0.000 | 0.000 | 0.000 | -0.002 | 0.001 |
| 256.5 | A | 0.0287 0.0076 0.0428 | 0.001 | 0.000 | 0.002 | 0.000 | 0.002 | 0.000 | 0.001 |
| 257.2 | A | 0.0022 -0.0463 -0.0209 | 0.000 | 0.003 | 0.001 | 0.001 | 0.000 | 0.000 | 0.001 |
| 262.1 | A | 0.0033 -0.0083 -0.1428 | 0.000 | 0.000 | 0.026 | 0.001 | -0.001 | 0.000 | 0.009 |
| 264.3 | A | -0.0404 0.1855 0.0106 | 0.002 | 0.043 | 0.000 | 0.002 | -0.001 | -0.009 | 0.015 |
| 268.1 | A | -0.0270 -0.0184 -0.0804 | 0.001 | 0.000 | 0.008 | 0.002 | 0.003 | 0.001 | 0.003 |
| 276.9 | A | -0.0485 -0.1087 -0.0345 | 0.003 | 0.013 | 0.001 | 0.004 | 0.002 | 0.006 | 0.006 |
| 280.1 | A | -0.1681 0.0514 -0.0030 | 0.031 | 0.003 | 0.000 | 0.000 | 0.001 | -0.010 | 0.011 |
| 286.4 | A | -0.0538 0.0536 -0.1560 | 0.003 | 0.003 | 0.026 | -0.009 | 0.009 | -0.003 | 0.011 |
| 293.9 | A | -0.0378 -0.0633 0.0286 | 0.001 | 0.004 | 0.001 | -0.002 | -0.001 | 0.002 | 0.002 |
| 296.1 | A | 0.0419 0.8430 -0.0352 | 0.002 | 0.703 | 0.001 | -0.029 | -0.001 | 0.035 | 0.235 |
| 302.8 | A | 0.0604 0.7623 -0.0973 | 0.003 | 0.550 | 0.009 | -0.070 | -0.006 | 0.044 | 0.187 |
| 309.1 | A | 0.0855 -0.0014 -0.0178 | 0.007 | 0.000 | 0.000 | 0.000 | -0.001 | 0.000 | 0.002 |
| 311.0 | A | 0.0564 -0.0494 0.0286 | 0.003 | 0.002 | 0.001 | -0.001 | 0.001 | -0.003 | 0.002 |
| 313.1 | A | 0.1739 -0.1301 0.0036 | 0.027 | 0.015 | 0.000 | 0.000 | 0.001 | -0.020 | 0.014 |
| 315.8 | A | -0.0801 -0.0795 -0.0191 | 0.006 | 0.006 | 0.000 | 0.001 | 0.001 | 0.006 | 0.004 |
| 323.2 | A | 0.0813 -0.1677 0.0628 | 0.005 | 0.023 | 0.003 | -0.009 | 0.004 | -0.011 | 0.011 |
| 328.6 | A | 0.4994 0.0272 -0.0086 | 0.200 | 0.001 | 0.000 | 0.000 | -0.003 | 0.011 | 0.067 |
| 331.1 | A | 0.1151 0.2241 -0.0935 | 0.010 | 0.040 | 0.007 | -0.017 | -0.009 | 0.020 | 0.019 |
| 332.7 | A | 0.0478 0.0446 0.0438 | 0.002 | 0.002 | 0.002 | 0.002 | 0.002 | 0.002 | 0.002 |
| 334.6 | A | 0.1931 -0.1113 -0.0929 | 0.029 | 0.010 | 0.007 | 0.008 | -0.014 | -0.017 | 0.015 |
| 338.0 | A | 0.5391 -0.0837 -0.0477 | 0.221 | 0.005 | 0.002 | 0.003 | -0.020 | -0.034 | 0.076 |
| 342.1 | A | -0.1619 0.0366 -0.1200 | 0.019 | 0.001 | 0.011 | -0.003 | 0.014 | -0.004 | 0.010 |
| 343.7 | A | 0.0472 -0.1120 -0.1663 | 0.002 | 0.009 | 0.020 | 0.014 | -0.006 | -0.004 | 0.010 |
| 351.3 | A | -0.0321 0.0926 -0.2025 | 0.001 | 0.006 | 0.029 | -0.013 | 0.005 | -0.002 | 0.012 |
| 351.7 | A | 0.1276 -0.0551 -0.0201 | 0.011 | 0.002 | 0.000 | 0.001 | -0.002 | -0.005 | 0.005 |
| 354.5 | A | -0.0013 -0.2579 0.3567 | 0.000 | 0.046 | 0.088 | -0.064 | 0.000 | 0.000 | 0.045 |
| 359.3 | A | 0.1183 -0.0140 0.0047 | 0.009 | 0.000 | 0.000 | 0.000 | 0.000 | -0.001 | 0.003 |
| 361.6 | A | -0.0520 0.3166 0.1842 | 0.002 | 0.067 | 0.023 | 0.039 | -0.006 | -0.011 | 0.030 |
| 371.7 | A | 0.2038 0.0619 -0.0631 | 0.026 | 0.002 | 0.003 | -0.002 | -0.008 | 0.008 | 0.010 |
| 375.8 | A | 0.0462 0.0253 -0.2114 | 0.001 | 0.000 | 0.027 | -0.003 | -0.006 | 0.001 | 0.010 |
| 377.7 | A | -0.1642 0.1321 -0.0072 | 0.016 | 0.011 | 0.000 | -0.001 | 0.001 | -0.013 | 0.009 |
| 381.7 | A | 0.0911 0.2635 -0.3054 | 0.005 | 0.041 | 0.056 | -0.048 | -0.017 | 0.014 | 0.034 |
| 382.0 | A | 0.1700 0.2258 0.5171 | 0.017 | 0.030 | 0.159 | 0.069 | 0.052 | 0.023 | 0.069 |
| 384.8 | A | -0.1380 0.2805 0.0956 | 0.011 | 0.046 | 0.005 | 0.016 | -0.008 | -0.023 | 0.021 |
| 388.9 | A | -0.1244 -0.1958 -0.0280 | 0.009 | 0.022 | 0.000 | 0.003 | 0.002 | 0.014 | 0.010 |
| 391.8 | A | 0.0964 -0.2209 -1.1063 | 0.005 | 0.028 | 0.692 | 0.138 | -0.060 | -0.012 | 0.242 |
| 394.1 | A | 0.0450 0.0775 0.6776 | 0.001 | 0.003 | 0.257 | 0.029 | 0.017 | 0.002 | 0.087 |
| 395.2 | A | -0.1211 0.1192 -0.6491 | 0.008 | 0.008 | 0.234 | -0.043 | 0.044 | -0.008 | 0.083 |
| 400.0 | A | 0.0552 0.4915 -0.9697 | 0.002 | 0.131 | 0.510 | -0.258 | -0.029 | 0.015 | 0.214 |
| 401.1 | A | 0.1008 -0.5109 0.3953 | 0.005 | 0.141 | 0.084 | -0.109 | 0.021 | -0.028 | 0.077 |
| 407.7 | A | 0.0288 0.2093 0.0996 | 0.000 | 0.023 | 0.005 | 0.011 | 0.001 | 0.003 | 0.009 |
| 411.2 | A | -0.0431 -0.2905 0.1796 | 0.001 | 0.043 | 0.017 | -0.027 | -0.004 | 0.006 | 0.020 |
| 416.1 | A | 0.0790 0.3253 0.1858 | 0.003 | 0.053 | 0.017 | 0.030 | 0.007 | 0.013 | 0.024 |
| 418.5 | A | 0.1118 0.4129 -0.0065 | 0.006 | 0.084 | 0.000 | -0.001 | 0.000 | 0.023 | 0.030 |
| 428.8 | A | -0.2408 0.1343 -0.0303 | 0.027 | 0.009 | 0.000 | -0.002 | 0.003 | -0.015 | 0.012 |
| 432.4 | A | 0.3923 -0.0206 -0.0111 | 0.071 | 0.000 | 0.000 | 0.000 | -0.002 | -0.004 | 0.024 |
| 438.6 | A | -0.1868 -0.0052 -0.1695 | 0.016 | 0.000 | 0.013 | 0.000 | 0.014 | 0.000 | 0.010 |
| 443.7 | A | -0.0028 -0.3818 -0.0570 | 0.000 | 0.064 | 0.001 | 0.010 | 0.000 | 0.000 | 0.022 |
| 445.2 | A | -0.0112 -0.0782 0.0513 | 0.000 | 0.003 | 0.001 | -0.002 | 0.000 | 0.000 | 0.001 |
| 461.1 | A | -0.2237 0.2820 -0.0099 | 0.020 | 0.032 | 0.000 | -0.001 | 0.001 | -0.026 | 0.018 |
| 468.1 | A | -0.2223 -0.8960 -0.0014 | 0.020 | 0.318 | 0.000 | 0.000 | 0.000 | 0.079 | 0.113 |
| 473.8 | A | -0.1132 0.3162 0.0067 | 0.005 | 0.039 | 0.000 | 0.001 | 0.000 | -0.014 | 0.015 |
| 476.1 | A | -0.2858 0.2642 -0.0002 | 0.031 | 0.027 | 0.000 | 0.000 | 0.000 | -0.029 | 0.019 |
| 480.9 | A | -1.2187 0.1494 -0.0187 | 0.557 | 0.008 | 0.000 | -0.001 | 0.009 | -0.068 | 0.189 |
| 484.5 | A | -0.6543 0.2542 -0.0225 | 0.158 | 0.024 | 0.000 | -0.002 | 0.005 | -0.062 | 0.061 |
| 488.3 | A | -0.4395 -0.7997 0.0035 | 0.070 | 0.233 | 0.000 | -0.001 | -0.001 | 0.128 | 0.101 |
| 495.9 | A | 0.7291 -0.1431 -0.0601 | 0.188 | 0.007 | 0.001 | 0.003 | -0.015 | -0.037 | 0.065 |
| 501.8 | A | -0.1810 -0.0675 -0.0519 | 0.011 | 0.002 | 0.001 | 0.001 | 0.003 | 0.004 | 0.005 |
| 505.4 | A | 0.1761 0.4394 -0.0464 | 0.011 | 0.066 | 0.001 | -0.007 | -0.003 | 0.026 | 0.026 |
| 508.0 | A | -0.2029 -0.0070 0.0153 | 0.014 | 0.000 | 0.000 | 0.000 | -0.001 | 0.000 | 0.005 |
| 511.4 | A | -0.1194 -0.0126 0.0856 | 0.005 | 0.000 | 0.002 | 0.000 | -0.003 | 0.000 | 0.002 |
| 513.4 | A | 0.1381 -0.1169 -0.0440 | 0.006 | 0.005 | 0.001 | 0.002 | -0.002 | -0.005 | 0.004 |
| 519.9 | A | 0.4925 -0.0637 -0.0522 | 0.078 | 0.001 | 0.001 | 0.001 | -0.008 | -0.010 | 0.027 |
| 526.5 | A | 0.0733 -0.0249 0.0006 | 0.002 | 0.000 | 0.000 | 0.000 | 0.000 | -0.001 | 0.001 |
| 530.2 | A | 0.1912 -0.0053 0.1376 | 0.011 | 0.000 | 0.006 | 0.000 | 0.008 | 0.000 | 0.006 |
| 531.3 | A | 0.0091 0.0274 0.3857 | 0.000 | 0.000 | 0.046 | 0.003 | 0.001 | 0.000 | 0.015 |
| 538.6 | A | 0.0128 0.1138 -0.1495 | 0.000 | 0.004 | 0.007 | -0.005 | -0.001 | 0.000 | 0.004 |
| 541.4 | A | 0.0686 0.2109 -0.1349 | 0.001 | 0.013 | 0.005 | -0.008 | -0.003 | 0.004 | 0.007 |
| 553.9 | A | 0.2281 0.0883 -0.0417 | 0.015 | 0.002 | 0.000 | -0.001 | -0.003 | 0.006 | 0.006 |
| 559.9 | A | -0.0819 0.3107 -0.1905 | 0.002 | 0.027 | 0.010 | -0.016 | 0.004 | -0.007 | 0.013 |
| 571.2 | A | -0.0631 -0.0108 -0.1101 | 0.001 | 0.000 | 0.003 | 0.000 | 0.002 | 0.000 | 0.001 |
| 581.4 | A | 0.0082 0.0558 1.1064 | 0.000 | 0.001 | 0.314 | 0.016 | 0.002 | 0.000 | 0.105 |
| 588.0 | A | 0.0261 0.1756 0.1172 | 0.000 | 0.008 | 0.003 | 0.005 | 0.001 | 0.001 | 0.004 |
| 602.1 | A | 0.0337 0.1011 -0.4808 | 0.000 | 0.002 | 0.055 | -0.012 | -0.004 | 0.001 | 0.019 |
| 606.9 | A | 0.0240 -0.0081 -0.4230 | 0.000 | 0.000 | 0.042 | 0.001 | -0.002 | 0.000 | 0.014 |
| 616.5 | A | 0.0260 -0.2162 -0.0517 | 0.000 | 0.011 | 0.001 | 0.003 | 0.000 | -0.001 | 0.004 |
| 705.6 | A | -0.0646 0.0004 -0.0024 | 0.001 | 0.000 | 0.000 | 0.000 | 0.000 | 0.000 | 0.000 |
| 707.9 | A | 0.0251 -0.0070 0.0046 | 0.000 | 0.000 | 0.000 | 0.000 | 0.000 | 0.000 | 0.000 |
| 708.7 | A | -0.0033 -0.0016 0.0097 | 0.000 | 0.000 | 0.000 | 0.000 | 0.000 | 0.000 | 0.000 |
| 710.5 | A | 0.0052 0.0092 0.0061 | 0.000 | 0.000 | 0.000 | 0.000 | 0.000 | 0.000 | 0.000 |
| 713.2 | A | -0.0025 -0.0118 0.0017 | 0.000 | 0.000 | 0.000 | 0.000 | 0.000 | 0.000 | 0.000 |
| 715.0 | A | 0.0007 -0.0095 -0.0021 | 0.000 | 0.000 | 0.000 | 0.000 | 0.000 | 0.000 | 0.000 |
| 716.2 | A | -0.0021 0.0410 0.0146 | 0.000 | 0.000 | 0.000 | 0.000 | 0.000 | 0.000 | 0.000 |
| 718.9 | A | 0.0006 -0.0033 0.0047 | 0.000 | 0.000 | 0.000 | 0.000 | 0.000 | 0.000 | 0.000 |
| 757.5 | A | 0.0015 0.0053 0.0034 | 0.000 | 0.000 | 0.000 | 0.000 | 0.000 | 0.000 | 0.000 |
| 758.6 | A | 0.0078 0.0054 -0.0037 | 0.000 | 0.000 | 0.000 | 0.000 | 0.000 | 0.000 | 0.000 |
| 760.9 | A | 0.0057 -0.0003 0.0100 | 0.000 | 0.000 | 0.000 | 0.000 | 0.000 | 0.000 | 0.000 |
| 761.2 | A | 0.0061 0.0006 -0.0032 | 0.000 | 0.000 | 0.000 | 0.000 | 0.000 | 0.000 | 0.000 |
| 762.0 | A | -0.0032 -0.0013 -0.0102 | 0.000 | 0.000 | 0.000 | 0.000 | 0.000 | 0.000 | 0.000 |
| 763.3 | A | 0.0071 -0.0006 0.0023 | 0.000 | 0.000 | 0.000 | 0.000 | 0.000 | 0.000 | 0.000 |
| 765.2 | A | -0.0031 -0.0051 -0.0132 | 0.000 | 0.000 | 0.000 | 0.000 | 0.000 | 0.000 | 0.000 |
| 767.4 | A | -0.0165 -0.0040 -0.0217 | 0.000 | 0.000 | 0.000 | 0.000 | 0.000 | 0.000 | 0.000 |
| 802.7 | A | -0.1932 -0.0016 -0.0295 | 0.005 | 0.000 | 0.000 | 0.000 | 0.001 | 0.000 | 0.002 |
| 806.0 | A | 0.0253 0.0036 -0.0194 | 0.000 | 0.000 | 0.000 | 0.000 | 0.000 | 0.000 | 0.000 |
| 807.6 | A | 0.3549 0.0045 -0.0042 | 0.017 | 0.000 | 0.000 | 0.000 | 0.000 | 0.000 | 0.006 |
| 809.7 | A | -0.3257 -0.0075 -0.0001 | 0.014 | 0.000 | 0.000 | 0.000 | 0.000 | 0.000 | 0.005 |
| 821.8 | A | 0.0047 0.0009 0.0001 | 0.000 | 0.000 | 0.000 | 0.000 | 0.000 | 0.000 | 0.000 |
| 823.7 | A | 0.0055 -0.0031 -0.0137 | 0.000 | 0.000 | 0.000 | 0.000 | 0.000 | 0.000 | 0.000 |
| 825.8 | A | 0.0025 0.0009 0.0094 | 0.000 | 0.000 | 0.000 | 0.000 | 0.000 | 0.000 | 0.000 |
| 826.3 | A | 0.0005 -0.0016 -0.0036 | 0.000 | 0.000 | 0.000 | 0.000 | 0.000 | 0.000 | 0.000 |
| 1087.0 | A | 0.0232 0.0325 -0.0190 | 0.000 | 0.000 | 0.000 | 0.000 | 0.000 | 0.000 | 0.000 |
| 1089.3 | A | -0.0402 -0.0590 0.0541 | 0.000 | 0.000 | 0.000 | 0.000 | 0.000 | 0.000 | 0.000 |
| 1092.2 | A | -0.0375 0.0089 0.0426 | 0.000 | 0.000 | 0.000 | 0.000 | 0.000 | 0.000 | 0.000 |
| 1092.9 | A | 0.0221 -0.0512 0.0390 | 0.000 | 0.000 | 0.000 | 0.000 | 0.000 | 0.000 | 0.000 |
| 1095.5 | A | 0.0289 -0.0295 -0.0262 | 0.000 | 0.000 | 0.000 | 0.000 | 0.000 | 0.000 | 0.000 |
| 1096.6 | A | -0.0100 0.0968 -0.1035 | 0.000 | 0.001 | 0.001 | -0.001 | 0.000 | 0.000 | 0.000 |
| 1098.0 | A | 0.0152 -0.0519 0.0444 | 0.000 | 0.000 | 0.000 | 0.000 | 0.000 | 0.000 | 0.000 |
| 1099.1 | A | -0.0252 0.0626 -0.0538 | 0.000 | 0.000 | 0.000 | 0.000 | 0.000 | 0.000 | 0.000 |
| 1367.1 | A | 0.0183 -0.0069 0.0660 | 0.000 | 0.000 | 0.000 | 0.000 | 0.000 | 0.000 | 0.000 |
| 1379.6 | A | -0.0106 -0.0331 -0.1517 | 0.000 | 0.000 | 0.001 | 0.000 | 0.000 | 0.000 | 0.000 |
| 1391.6 | A | -0.0261 -0.1097 -0.3069 | 0.000 | 0.001 | 0.004 | 0.002 | 0.000 | 0.000 | 0.002 |
| 1398.4 | A | 0.1452 0.1977 0.4056 | 0.001 | 0.002 | 0.007 | 0.004 | 0.003 | 0.001 | 0.003 |
| 1403.7 | A | 0.3626 0.8282 1.8966 | 0.006 | 0.030 | 0.158 | 0.069 | 0.030 | 0.013 | 0.065 |
| 1408.5 | A | 0.1666 0.1905 0.0195 | 0.001 | 0.002 | 0.000 | 0.000 | 0.000 | 0.001 | 0.001 |
| 1410.5 | A | -0.4050 0.0773 0.5699 | 0.007 | 0.000 | 0.014 | 0.002 | -0.010 | -0.001 | 0.007 |
| 1413.0 | A | 0.6021 -0.3539 -1.0769 | 0.016 | 0.005 | 0.050 | 0.017 | -0.028 | -0.009 | 0.024 |
| 1419.9 | A | 0.1321 0.0271 0.0587 | 0.001 | 0.000 | 0.000 | 0.000 | 0.000 | 0.000 | 0.000 |
| 1430.0 | A | -0.0875 0.0234 0.1271 | 0.000 | 0.000 | 0.001 | 0.000 | 0.000 | 0.000 | 0.000 |
| 1433.1 | A | 0.0134 -0.3606 0.1427 | 0.000 | 0.005 | 0.001 | -0.002 | 0.000 | 0.000 | 0.002 |
| 1435.5 | A | -0.0437 -0.4684 0.0067 | 0.000 | 0.009 | 0.000 | 0.000 | 0.000 | 0.001 | 0.003 |
| 1450.6 | A | 0.0652 -2.1569 1.2273 | 0.000 | 0.192 | 0.062 | -0.109 | 0.003 | -0.006 | 0.085 |
| 1487.9 | A | 0.1051 -0.0979 0.0312 | 0.000 | 0.000 | 0.000 | 0.000 | 0.000 | 0.000 | 0.000 |
| 1493.9 | A | -0.0681 -0.1348 -0.0334 | 0.000 | 0.001 | 0.000 | 0.000 | 0.000 | 0.000 | 0.000 |
| 1542.6 | A | 0.3128 -0.0692 -0.0597 | 0.004 | 0.000 | 0.000 | 0.000 | -0.001 | -0.001 | 0.001 |

With ε∞, the static permittivity is:

```
 5.969   0.143  -0.108
 0.143   8.570  -0.121
-0.108  -0.121   8.033
```

Its principal values are 5.96, 8.01 and 8.61, with a mean of 7.52, of which the lattice gives 62%. It is the value at fixed cell shape, harmonic and at 0 K.

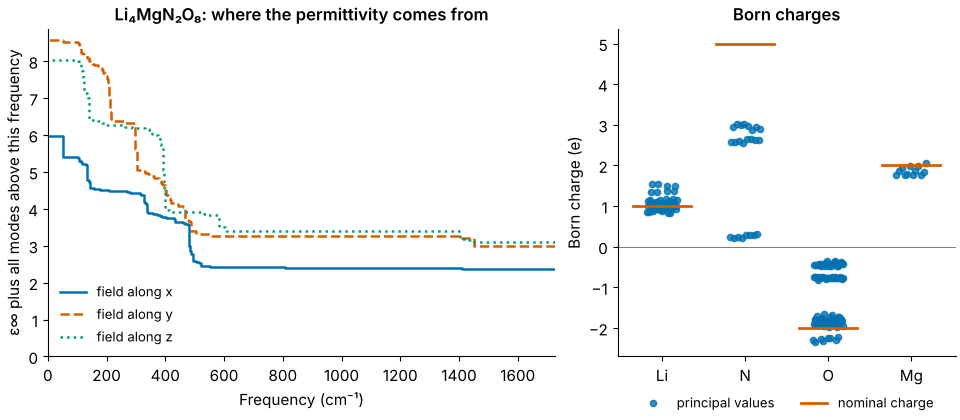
Left: the diagonal entries of the permittivity of ordering F1-4 (P1), as ε∞ plus what each real polar mode adds, summed from the highest mode down, so that they reach the static values at zero frequency. Right: the three principal values of the Born charge of each site, by element.

#### Longitudinal modes

A long longitudinal wave of polarisation carries its own field, which stiffens it. For a wave along the unit vector q, the dynamical matrix gains 4π(e²/4πε₀) (q·p)(q·p)′/(V q·ε∞·q) between any two polar modes. The table has the polar modes' frequencies in cm⁻¹, in order, without that field and for waves along each axis. A row needn't be one mode throughout, since the field mixes them.

| No field | q along x | q along y | q along z |
| --- | --- | --- | --- |
| 51.8 | 54.3 | 52.0 | 51.8 |
| 93.5 | 93.5 | 93.6 | 93.6 |
| 103.3 | 103.5 | 103.4 | 103.4 |
| 104.3 | 104.4 | 104.4 | 104.3 |
| 107.5 | 108.0 | 107.7 | 107.8 |
| 108.5 | 108.5 | 108.9 | 108.5 |
| 110.8 | 110.9 | 110.8 | 110.8 |
| 113.4 | 113.6 | 114.1 | 114.0 |
| 116.1 | 116.6 | 116.2 | 116.2 |
| 121.2 | 121.2 | 121.3 | 121.3 |
| 121.5 | 121.6 | 121.8 | 125.1 |
| 125.8 | 125.9 | 125.8 | 125.8 |
| 130.0 | 130.0 | 130.0 | 130.0 |
| 132.0 | 132.2 | 132.2 | 132.7 |
| 134.5 | 135.4 | 134.7 | 134.5 |
| 135.4 | 137.9 | 135.4 | 135.6 |
| 139.2 | 140.1 | 139.8 | 143.9 |
| 143.9 | 144.0 | 143.9 | 145.0 |
| 145.3 | 147.7 | 145.6 | 147.3 |
| 148.3 | 150.0 | 148.3 | 148.3 |
| 150.1 | 150.4 | 150.4 | 150.5 |
| 156.2 | 156.5 | 156.2 | 156.2 |
| 158.4 | 158.6 | 158.5 | 158.4 |
| 158.7 | 158.9 | 158.9 | 158.8 |
| 162.7 | 162.7 | 162.7 | 162.7 |
| 169.3 | 169.3 | 169.5 | 169.3 |
| 171.8 | 171.9 | 172.0 | 171.9 |
| 172.8 | 172.9 | 172.8 | 173.2 |
| 174.1 | 174.1 | 174.1 | 174.1 |
| 177.8 | 177.9 | 177.8 | 177.9 |
| 178.5 | 178.6 | 178.5 | 178.7 |
| 179.6 | 179.6 | 179.8 | 179.7 |
| 180.5 | 180.5 | 180.6 | 180.6 |
| 183.4 | 183.4 | 183.4 | 183.5 |
| 184.4 | 184.4 | 184.6 | 184.4 |
| 186.0 | 186.0 | 186.1 | 186.0 |
| 189.3 | 189.3 | 189.8 | 189.3 |
| 193.8 | 193.8 | 193.8 | 194.3 |
| 195.1 | 195.2 | 195.5 | 195.3 |
| 199.9 | 199.9 | 200.2 | 200.0 |
| 201.3 | 201.3 | 201.4 | 201.3 |
| 203.9 | 203.9 | 204.0 | 203.9 |
| 205.8 | 205.8 | 206.2 | 205.8 |
| 208.8 | 209.0 | 208.9 | 208.9 |
| 209.5 | 209.7 | 210.1 | 209.5 |
| 211.2 | 211.2 | 213.8 | 211.2 |
| 214.9 | 214.9 | 218.3 | 215.0 |
| 218.5 | 218.5 | 219.8 | 218.5 |
| 220.6 | 220.6 | 223.0 | 220.6 |
| 223.1 | 223.2 | 226.0 | 223.1 |
| 226.2 | 226.3 | 227.1 | 226.3 |
| 230.1 | 230.1 | 230.2 | 230.1 |
| 246.6 | 246.6 | 246.7 | 246.6 |
| 256.5 | 256.5 | 256.5 | 256.6 |
| 257.2 | 257.2 | 257.2 | 257.2 |
| 262.1 | 262.1 | 262.1 | 262.6 |
| 264.3 | 264.4 | 264.9 | 264.3 |
| 268.1 | 268.1 | 268.1 | 268.2 |
| 276.9 | 277.0 | 277.0 | 276.9 |
| 280.1 | 280.8 | 280.2 | 280.1 |
| 286.4 | 286.5 | 286.4 | 286.9 |
| 293.9 | 294.0 | 294.0 | 294.0 |
| 296.1 | 296.2 | 299.5 | 296.2 |
| 302.8 | 302.9 | 309.1 | 303.0 |
| 309.1 | 309.2 | 310.9 | 309.1 |
| 311.0 | 311.0 | 312.8 | 311.0 |
| 313.1 | 313.5 | 315.6 | 313.1 |
| 315.8 | 315.9 | 321.2 | 315.8 |
| 323.2 | 323.3 | 326.2 | 323.3 |
| 328.6 | 330.7 | 328.7 | 328.6 |
| 331.1 | 331.7 | 332.6 | 331.2 |
| 332.7 | 332.7 | 333.5 | 332.7 |
| 334.6 | 335.0 | 335.9 | 334.7 |
| 338.0 | 341.6 | 338.6 | 338.0 |
| 342.1 | 343.7 | 342.1 | 342.2 |
| 343.7 | 348.3 | 344.2 | 344.0 |
| 351.3 | 351.3 | 351.4 | 351.5 |
| 351.7 | 353.0 | 351.8 | 351.7 |
| 354.5 | 354.5 | 355.9 | 355.6 |
| 359.3 | 359.8 | 359.3 | 359.3 |
| 361.6 | 361.7 | 364.1 | 361.9 |
| 371.7 | 372.7 | 371.7 | 371.7 |
| 375.8 | 375.8 | 375.8 | 375.9 |
| 377.7 | 378.3 | 377.9 | 377.7 |
| 381.7 | 381.7 | 381.8 | 381.7 |
| 382.0 | 382.8 | 382.9 | 383.1 |
| 384.8 | 385.4 | 386.1 | 384.8 |
| 388.9 | 389.4 | 389.5 | 388.9 |
| 391.8 | 392.0 | 392.4 | 393.2 |
| 394.1 | 394.1 | 394.1 | 394.7 |
| 395.2 | 395.6 | 395.4 | 397.8 |
| 400.0 | 400.1 | 400.5 | 401.0 |
| 401.1 | 401.3 | 406.2 | 407.7 |
| 407.7 | 407.7 | 409.0 | 411.0 |
| 411.2 | 411.2 | 413.0 | 415.8 |
| 416.1 | 416.2 | 417.1 | 418.5 |
| 418.5 | 418.6 | 426.7 | 428.8 |
| 428.8 | 429.3 | 430.3 | 432.4 |
| 432.4 | 434.7 | 432.5 | 438.0 |
| 438.6 | 439.3 | 438.6 | 443.6 |
| 443.7 | 443.7 | 445.1 | 445.1 |
| 445.2 | 445.2 | 446.7 | 461.1 |
| 461.1 | 461.4 | 461.6 | 468.1 |
| 468.1 | 468.3 | 472.8 | 473.8 |
| 473.8 | 473.8 | 475.4 | 475.3 |
| 476.1 | 476.3 | 479.6 | 476.1 |
| 480.9 | 483.5 | 481.5 | 480.9 |
| 484.5 | 487.6 | 484.9 | 484.5 |
| 488.3 | 493.0 | 495.7 | 488.3 |
| 495.9 | 501.6 | 501.7 | 496.0 |
| 501.8 | 505.1 | 502.9 | 502.0 |
| 505.4 | 507.6 | 508.0 | 505.5 |
| 508.0 | 511.2 | 511.4 | 508.0 |
| 511.4 | 513.2 | 513.2 | 511.7 |
| 513.4 | 517.1 | 519.9 | 513.5 |
| 519.9 | 526.5 | 526.5 | 520.0 |
| 526.5 | 529.7 | 530.2 | 526.5 |
| 530.2 | 531.3 | 531.3 | 530.3 |
| 531.3 | 538.6 | 537.1 | 534.7 |
| 538.6 | 541.3 | 539.7 | 539.3 |
| 541.4 | 552.4 | 552.0 | 542.1 |
| 553.9 | 559.8 | 555.1 | 554.0 |
| 559.9 | 571.0 | 571.2 | 560.4 |
| 571.2 | 581.4 | 579.2 | 571.3 |
| 581.4 | 587.9 | 582.5 | 587.9 |
| 588.0 | 601.9 | 594.5 | 597.0 |
| 602.1 | 606.8 | 603.7 | 605.2 |
| 606.9 | 616.0 | 606.9 | 616.4 |
| 616.5 | 621.5 | 621.6 | 649.6 |
| 705.6 | 705.8 | 705.6 | 705.6 |
| 707.9 | 708.0 | 707.9 | 707.9 |
| 708.7 | 708.7 | 708.7 | 708.7 |
| 710.5 | 710.5 | 710.5 | 710.5 |
| 713.2 | 713.2 | 713.2 | 713.2 |
| 715.0 | 715.0 | 715.0 | 715.0 |
| 716.2 | 716.2 | 716.3 | 716.3 |
| 718.9 | 718.9 | 718.9 | 718.9 |
| 757.5 | 757.5 | 757.5 | 757.5 |
| 758.6 | 758.6 | 758.6 | 758.6 |
| 760.9 | 760.9 | 760.9 | 760.9 |
| 761.2 | 761.2 | 761.2 | 761.2 |
| 762.0 | 762.0 | 762.0 | 762.0 |
| 763.3 | 763.3 | 763.3 | 763.3 |
| 765.2 | 765.2 | 765.2 | 765.2 |
| 767.4 | 767.4 | 767.4 | 767.4 |
| 802.7 | 803.2 | 802.7 | 802.7 |
| 806.0 | 806.0 | 806.0 | 806.0 |
| 807.6 | 808.7 | 807.6 | 807.6 |
| 809.7 | 817.7 | 809.7 | 809.7 |
| 821.8 | 821.8 | 821.8 | 821.8 |
| 823.7 | 823.7 | 823.7 | 823.7 |
| 825.8 | 825.8 | 825.8 | 825.8 |
| 826.3 | 826.3 | 826.3 | 826.3 |
| 1087.0 | 1087.0 | 1087.0 | 1087.0 |
| 1089.3 | 1089.3 | 1089.3 | 1089.3 |
| 1092.2 | 1092.2 | 1092.2 | 1092.2 |
| 1092.9 | 1092.9 | 1092.9 | 1092.9 |
| 1095.5 | 1095.5 | 1095.5 | 1095.5 |
| 1096.6 | 1096.6 | 1096.7 | 1096.7 |
| 1098.0 | 1098.0 | 1098.0 | 1098.0 |
| 1099.1 | 1099.1 | 1099.1 | 1099.1 |
| 1367.1 | 1367.1 | 1367.1 | 1367.1 |
| 1379.6 | 1379.6 | 1379.6 | 1379.6 |
| 1391.6 | 1391.6 | 1391.6 | 1391.8 |
| 1398.4 | 1398.5 | 1398.5 | 1398.6 |
| 1403.7 | 1404.6 | 1406.6 | 1408.5 |
| 1408.5 | 1408.6 | 1408.8 | 1409.2 |
| 1410.5 | 1411.2 | 1410.5 | 1411.4 |
| 1413.0 | 1419.1 | 1413.8 | 1419.9 |
| 1419.9 | 1422.2 | 1419.9 | 1429.8 |
| 1430.0 | 1430.3 | 1430.0 | 1432.6 |
| 1433.1 | 1433.1 | 1433.4 | 1435.5 |
| 1435.5 | 1435.5 | 1436.1 | 1435.9 |
| 1450.6 | 1450.7 | 1487.7 | 1487.8 |
| 1487.9 | 1488.1 | 1493.4 | 1493.4 |
| 1493.9 | 1494.0 | 1509.7 | 1495.3 |
| 1542.6 | 1544.0 | 1542.8 | 1542.7 |

The Lyddane–Sachs–Teller relation checks the bookkeeping: the product of the squared frequencies with the field, over that without it, has to equal ε(0)/ε∞ along q. Along x the product is 2.533, and 5.969/2.357 = 2.533. Along y the product is 2.853, and 8.570/3.004 = 2.853. Along z the product is 2.586, and 8.033/3.106 = 2.586.

Over all directions the highest polar vibration reaches 1544 cm⁻¹, against 1543 without the field.

#### Error bars

The mean of ε∞ is 2.82 ± 0.01. None of the tests changes it in these digits.

The mean static permittivity is 7.52 ± 0.03. Worked out again, it changes by 0.027 with every frequency raised by 0.06%, as the tests moved the first frozen mode, with its noise added in quadrature; by 0.001 with the Born charges raised by the program's estimate of their error. In quadrature those give 0.027.

The error bars are numerical, and rounded up. They leave out the functional's own error, which is usually the larger, and all effects of temperature.

Weighted over these orderings, which stand for 99% of the polymorph, the mean of ε∞ is 2.82 ± 0.01, with a spread among them of 0.00, and that of the static permittivity is 8.0 ± 0.1, with a spread among them of 0.2.


```
Our DFT code, r²SCAN, ε∞ and the Born charges: 60 atoms (P-1 at rest), 4×3×3 k-points, 500 eV, 6 s on one NVIDIA H100 GPU
Our DFT code, HSE06, ε∞ and the Born charges: 60 atoms (P-1 at rest), 3×2×2 k-points, 500 eV, 97 s on one NVIDIA H100 GPU
Our DFT code, r²SCAN, ε∞ and the Born charges: 60 atoms (P1 at rest), 4×3×3 k-points, 500 eV, 7 s on one NVIDIA H100 GPU
```

### Limits

The static value is harmonic, at 0 K and fixed cell shape, and leaves out any conduction by ions or electrons. The gap in r²SCAN is 1.92 eV. Such functionals usually make gaps too narrow, which makes ε∞ too high.

## Infrared spectrum and reflectivity: polymorph F1 of Li4MgN2O8

Polymorph F1 of Li4MgN2O8 has several orderings, and each that is calculated stands for those nearest to it. At 300 K, ordering F1-1 (P-1) stands for 88% and ordering F1-4 (P1) stands for 11% of the polymorph. Orderings that stand for the other 1% weren't taken further.

### Ordering F1-1 (P-1)

#### The lines

A vibration absorbs infrared light if it moves charge. Its dipole p is the sum over the atoms of the Born charge times the mass-weighted eigenvector over the root of the mass. The modes are from r²SCAN+rVV10 and the Born charges from r²SCAN, both in our DFT code. A line's strength, averaged over directions, is 974.88 |p|² in km/mol of cells, with p in e/√amu. For the strongest, at 1450 cm⁻¹ (Au), that is 974.88 × 6.48728 = 6324.3 km/mol, or 1581.1 for each of the cell's 4 formula units.

| cm⁻¹ | µm | Symmetry | Strength (km/mol per formula unit) | Share of all (%) | Share along x, y, z (%) | Kinetic energy and motion |
| --- | --- | --- | --- | --- | --- | --- |
| 50.5 | 198.0 | Au | 4.21 | 0.1 | 100 0 0 | O 59%, Li 18%, Mg 17% |
| 102.7 | 97.4 | Au | 6.64 | 0.1 | 2 96 2 | O 68%; shifts NO₃ groups |
| 105.9 | 94.4 | Au | 7.63 | 0.1 | 57 42 1 | O 60%, Mg 17% |
| 109.0 | 91.7 | Au | 1.50 | 0.0 | 5 95 0 | O 79%, N 18%; shifts NO₃ groups |
| 116.6 | 85.7 | Au | 45.1 | 0.6 | 0 42 58 | O 67%, Mg 15% |
| 127.7 | 78.3 | Au | 1.32 | 0.0 | 19 56 25 | O 80%, N 16%; shifts NO₃ groups |
| 132.9 | 75.3 | Au | 12.5 | 0.2 | 97 1 2 | O 78% |
| 138.5 | 72.2 | Au | 57.9 | 0.8 | 1 22 77 | O 58%, Mg 19%, Li 17% |
| 139.9 | 71.5 | Au | 18.6 | 0.2 | 94 3 3 | O 83%; turns NO₃ groups |
| 145.9 | 68.5 | Au | 0.419 | 0.0 | 6 91 4 | O 84%; shifts NO₃ groups |
| 152.8 | 65.4 | Au | 114 | 1.5 | 0 100 0 | O 47%, Li 45% |
| 153.9 | 65.0 | Au | 9.21 | 0.1 | 64 35 0 | O 82% |
| 160.0 | 62.5 | Au | 32.8 | 0.4 | 1 99 0 | O 76%, Li 17% |
| 172.2 | 58.1 | Au | 23.8 | 0.3 | 0 90 10 | O 75% |
| 172.5 | 58.0 | Au | 12.4 | 0.2 | 0 91 9 | O 81% |
| 177.5 | 56.4 | Au | 0.545 | 0.0 | 22 1 77 | O 84%; turns NO₃ groups |
| 178.9 | 55.9 | Au | 0.360 | 0.0 | 12 52 36 | O 86% |
| 182.2 | 54.9 | Au | 2.85 | 0.0 | 4 86 9 | O 86% |
| 185.1 | 54.0 | Au | 13.7 | 0.2 | 0 44 56 | O 88%; turns NO₃ groups |
| 189.6 | 52.8 | Au | 2.79 | 0.0 | 88 7 5 | O 76%; turns NO₃ groups |
| 201.5 | 49.6 | Au | 21.6 | 0.3 | 0 90 10 | O 82%; turns NO₃ groups |
| 203.3 | 49.2 | Au | 0.602 | 0.0 | 23 10 68 | O 48%, Mg 32%, Li 18% |
| 208.3 | 48.0 | Au | 0.405 | 0.0 | 1 90 9 | O 85% |
| 212.6 | 47.0 | Au | 0.0985 | 0.0 | 7 60 33 | O 65%, Li 15%; shifts NO₃ groups |
| 221.5 | 45.1 | Au | 0.190 | 0.0 | 72 15 13 | O 79%; turns NO₃ groups |
| 228.9 | 43.7 | Au | 1.50 | 0.0 | 89 1 10 | O 53%, Li 31% |
| 246.4 | 40.6 | Au | 0.830 | 0.0 | 13 87 0 | O 78%; turns NO₃ groups |
| 257.8 | 38.8 | Au | 1.20 | 0.0 | 0 68 32 | O 89%; turns NO₃ groups |
| 261.5 | 38.2 | Au | 1.55 | 0.0 | 75 5 21 | O 57%, Li 32% |
| 293.5 | 34.1 | Au | 0.734 | 0.0 | 5 91 4 | Li 52%, Mg 27%, O 21% |
| 301.1 | 33.2 | Au | 82.0 | 1.1 | 0 98 1 | Li 71%, O 18% |
| 303.8 | 32.9 | Au | 284 | 3.7 | 0 99 1 | Li 80% |
| 309.4 | 32.3 | Au | 1.85 | 0.0 | 48 44 8 | Li 79%, O 16% |
| 317.7 | 31.5 | Au | 6.64 | 0.1 | 1 19 81 | Li 64%, Mg 28% |
| 333.8 | 30.0 | Au | 158 | 2.1 | 100 0 0 | Li 82%, O 16% |
| 334.7 | 29.9 | Au | 4.54 | 0.1 | 7 80 14 | Li 54%, Mg 36% |
| 343.7 | 29.1 | Au | 8.76 | 0.1 | 58 1 42 | Li 88% |
| 357.7 | 28.0 | Au | 26.2 | 0.3 | 0 64 35 | Li 57%, O 38% |
| 362.3 | 27.6 | Au | 28.5 | 0.4 | 89 6 5 | O 54%, Li 44% |
| 366.2 | 27.3 | Au | 294 | 3.8 | 0 2 98 | O 75%, Li 24% |
| 371.9 | 26.9 | Au | 52.5 | 0.7 | 10 80 10 | Li 77%, O 16% |
| 377.1 | 26.5 | Au | 9.38 | 0.1 | 46 10 44 | Li 84% |
| 385.5 | 25.9 | Au | 6.68 | 0.1 | 0 10 90 | Li 77%, O 19% |
| 392.6 | 25.5 | Au | 167 | 2.2 | 15 52 33 | Li 69%, O 27% |
| 402.6 | 24.8 | Au | 623 | 8.1 | 0 5 95 | Li 63%, O 35% |
| 406.2 | 24.6 | Au | 9.69 | 0.1 | 17 9 75 | Li 87% |
| 413.1 | 24.2 | Au | 13.7 | 0.2 | 45 34 21 | O 54%, Li 30%, Mg 16% |
| 431.7 | 23.2 | Au | 36.2 | 0.5 | 67 33 0 | Li 72%, O 22% |
| 440.3 | 22.7 | Au | 103 | 1.3 | 77 23 0 | Li 78% |
| 455.2 | 22.0 | Au | 593 | 7.8 | 9 91 0 | O 39%, Li 37%, Mg 24%; stretches Mg–O |
| 465.0 | 21.5 | Au | 60.6 | 0.8 | 16 84 0 | Li 61%, O 29% |
| 479.8 | 20.8 | Au | 2.40 | 0.0 | 98 2 0 | Li 75%, O 19% |
| 485.7 | 20.6 | Au | 45.7 | 0.6 | 95 5 0 | Li 56%, O 30% |
| 497.6 | 20.1 | Au | 436 | 5.7 | 98 2 0 | Li 48%, O 39% |
| 507.1 | 19.7 | Au | 3.27 | 0.0 | 14 33 53 | O 51%, Li 38%; stretches Mg–O |
| 513.4 | 19.5 | Au | 193 | 2.5 | 94 6 0 | Li 54%, O 30%, Mg 15% |
| 516.0 | 19.4 | Au | 10.5 | 0.1 | 85 13 1 | O 50%, Li 40% |
| 525.8 | 19.0 | Au | 57.7 | 0.8 | 4 4 92 | O 57%, Li 42% |
| 536.4 | 18.6 | Au | 14.5 | 0.2 | 1 57 42 | Li 77%, O 17% |
| 561.5 | 17.8 | Au | 63.4 | 0.8 | 44 56 0 | Li 59%, Mg 33% |
| 577.1 | 17.3 | Au | 7.62 | 0.1 | 15 3 82 | O 59%, Li 23%, Mg 18%; stretches Mg–O |
| 592.9 | 16.9 | Au | 418 | 5.5 | 0 0 100 | O 57%, Li 26%, Mg 16%; stretches Mg–O |
| 606.3 | 16.5 | Au | 2.14 | 0.0 | 36 0 64 | Li 41%, O 39%, Mg 19% |
| 705.2 | 14.2 | Au | 0.932 | 0.0 | 99 1 1 | O 92%; bends NO₃ groups |
| 708.3 | 14.1 | Au | 0.318 | 0.0 | 81 9 9 | O 92%; bends NO₃ groups |
| 712.7 | 14.0 | Au | 0.0525 | 0.0 | 1 89 10 | O 92%; bends NO₃ groups |
| 716.1 | 14.0 | Au | 0.409 | 0.0 | 0 86 14 | O 92%; bends NO₃ groups |
| 760.3 | 13.2 | Au | 0.0156 | 0.0 | 19 3 78 | O 93%; bends NO₃ groups |
| 761.8 | 13.1 | Au | 0.0322 | 0.0 | 7 9 84 | O 92%; bends NO₃ groups |
| 762.1 | 13.1 | Au | 0.0435 | 0.0 | 2 13 85 | O 93%; bends NO₃ groups |
| 766.1 | 13.1 | Au | 0.0960 | 0.0 | 100 0 0 | O 92%; bends NO₃ groups |
| 805.3 | 12.4 | Au | 0.582 | 0.0 | 49 0 51 | N 76%, O 24%; bends NO₃ groups |
| 807.6 | 12.4 | Au | 67.3 | 0.9 | 100 0 0 | N 76%, O 24%; bends NO₃ groups |
| 824.6 | 12.1 | Au | 0.193 | 0.0 | 19 4 78 | N 76%, O 24%; bends NO₃ groups |
| 825.4 | 12.1 | Au | 0.0072 | 0.0 | 48 20 32 | N 76%, O 24%; bends NO₃ groups |
| 1091.4 | 9.2 | Au | 1.41 | 0.0 | 44 35 22 | O 99%; stretches N–O symmetrically |
| 1093.2 | 9.1 | Au | 3.11 | 0.0 | 1 44 56 | O 99%; stretches N–O symmetrically |
| 1095.5 | 9.1 | Au | 2.09 | 0.0 | 37 41 23 | O 100%; stretches N–O symmetrically |
| 1096.9 | 9.1 | Au | 5.19 | 0.1 | 1 46 53 | O 100%; stretches N–O symmetrically |
| 1384.5 | 7.2 | Au | 18.9 | 0.2 | 3 1 96 | N 71%, O 28%; stretches N–O out of phase |
| 1390.0 | 7.2 | Au | 56.0 | 0.7 | 1 10 88 | N 71%, O 29%; stretches N–O out of phase |
| 1407.2 | 7.1 | Au | 1381 | 18.1 | 1 15 84 | N 70%, O 29%; stretches N–O out of phase |
| 1410.5 | 7.1 | Au | 220 | 2.9 | 70 7 23 | N 71%, O 29%; stretches N–O out of phase |
| 1420.7 | 7.0 | Au | 34.1 | 0.4 | 44 6 50 | N 70%, O 30%; stretches N–O out of phase |
| 1428.3 | 7.0 | Au | 24.6 | 0.3 | 20 8 72 | N 70%, O 29%; stretches N–O out of phase |
| 1450.1 | 6.9 | Au | 1581 | 20.7 | 0 77 23 | N 71%, O 28%; stretches N–O out of phase |
| 1542.5 | 6.5 | Au | 25.2 | 0.3 | 100 0 0 | N 70%, O 30%; stretches N–O out of phase |

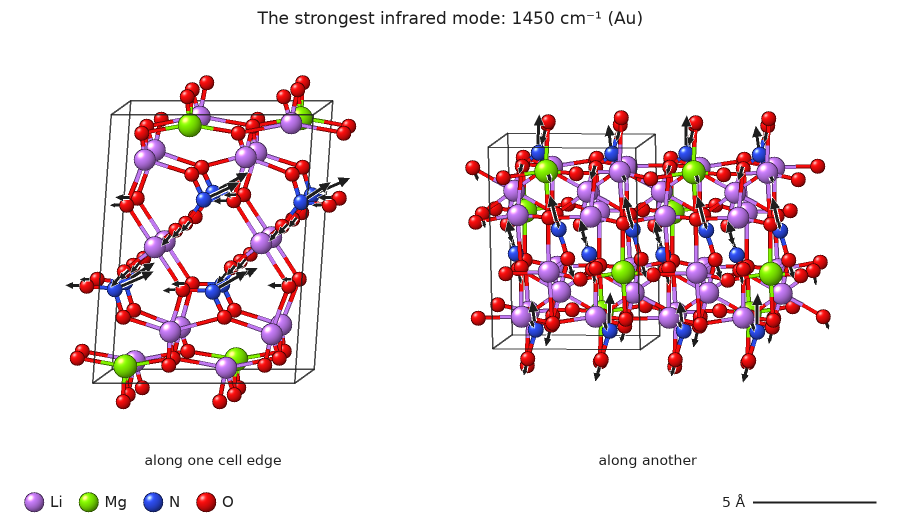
The strongest infrared mode of ordering F1-1 (P-1), at 1450 cm⁻¹ (Au). Its kinetic energy and motion: N 71%, O 28%; stretches N–O out of phase. The arrows give the atoms' displacements, much enlarged and seen along two edges of the cell. Those under 15% of the largest are left out.

#### The spectrum

A line's oscillator tensor is S(αβ) = 4π(e²/4πε₀) p(α) p(β)/V, with e²/4πε₀ = 14.400 eV Å and V = 566.61 Å³, times 521.47² to put it in cm⁻². With ε∞, from the permittivity's run, in the last row:

| cm⁻¹ | S xx | yy | zz | yz | xz | xy |
| --- | --- | --- | --- | --- | --- | --- |
| 50.5 | 1497 | 2 | 0 | 0 | -12 | -54 |
| 102.7 | 44 | 2275 | 48 | -332 | -46 | 317 |
| 105.9 | 1542 | 1155 | 23 | -161 | 186 | -1334 |
| 109.0 | 26 | 506 | 3 | -36 | -8 | 115 |
| 116.6 | 2 | 6680 | 9388 | -7919 | 144 | -122 |
| 127.7 | 87 | 264 | 117 | -176 | 101 | -152 |
| 132.9 | 4309 | 37 | 102 | 61 | -663 | -398 |
| 138.5 | 163 | 4530 | 15921 | 8493 | 1612 | 860 |
| 139.9 | 6228 | 176 | 222 | 198 | -1176 | -1047 |
| 145.9 | 8 | 135 | 6 | -28 | -7 | 33 |
| 152.8 | 11 | 40662 | 0 | 137 | 2 | 674 |
| 153.9 | 2109 | 1158 | 15 | -131 | -177 | 1563 |
| 160.0 | 80 | 11615 | 1 | -127 | 11 | -965 |
| 172.2 | 2 | 7626 | 843 | -2536 | 38 | -115 |
| 172.5 | 5 | 4022 | 394 | -1259 | -42 | 135 |
| 177.5 | 42 | 3 | 149 | -20 | -79 | 11 |
| 178.9 | 15 | 66 | 46 | 56 | 27 | 32 |
| 182.2 | 43 | 876 | 95 | 288 | -64 | -195 |
| 185.1 | 0 | 2162 | 2733 | 2431 | 8 | 7 |
| 189.6 | 880 | 68 | 47 | 57 | 203 | 245 |
| 201.5 | 6 | 6902 | 780 | -2320 | -71 | 211 |
| 203.3 | 49 | 20 | 146 | 55 | -84 | -32 |
| 208.3 | 1 | 130 | 13 | -42 | 4 | -11 |
| 212.6 | 2 | 21 | 12 | -16 | 5 | -7 |
| 221.5 | 49 | 10 | 9 | 10 | 21 | 22 |
| 228.9 | 478 | 4 | 52 | 15 | 158 | 45 |
| 246.4 | 39 | 256 | 1 | 12 | -5 | -100 |
| 257.8 | 1 | 290 | 135 | -198 | -14 | 20 |
| 261.5 | 411 | 25 | 115 | -54 | -218 | 102 |
| 293.5 | 13 | 237 | 12 | 53 | 12 | 55 |
| 301.1 | 98 | 28732 | 396 | 3373 | -197 | -1679 |
| 303.8 | 45 | 99859 | 1290 | 11352 | 241 | 2118 |
| 309.4 | 320 | 287 | 52 | 123 | 130 | 303 |
| 317.7 | 19 | 439 | 1910 | -915 | -190 | 91 |
| 333.8 | 56271 | 2 | 3 | 3 | -415 | -357 |
| 334.7 | 106 | 1290 | 223 | -537 | -154 | 370 |
| 343.7 | 1798 | 28 | 1295 | 191 | 1526 | 226 |
| 357.7 | 19 | 6014 | 3291 | -4449 | 251 | -340 |
| 362.3 | 9045 | 650 | 457 | -545 | -2033 | 2425 |
| 366.2 | 94 | 2088 | 102482 | 14628 | 3111 | 444 |
| 371.9 | 1836 | 14970 | 1891 | -5321 | -1864 | 5243 |
| 377.1 | 1551 | 333 | 1458 | 697 | -1504 | -719 |
| 385.5 | 3 | 244 | 2133 | 722 | 75 | 26 |
| 392.6 | 9218 | 30853 | 19401 | -24466 | 13373 | -16864 |
| 402.6 | 914 | 10676 | 210283 | 47382 | -13865 | -3124 |
| 406.2 | 572 | 306 | 2576 | 888 | -1214 | -418 |
| 413.1 | 2215 | 1675 | 1008 | -1300 | 1495 | -1926 |
| 431.7 | 8606 | 4286 | 1 | 67 | -94 | -6073 |
| 440.3 | 28267 | 8303 | 20 | -404 | 746 | -15320 |
| 455.2 | 19052 | 192281 | 73 | 3750 | 1180 | 60525 |
| 465.0 | 3446 | 18154 | 1 | -140 | -61 | 7909 |
| 479.8 | 838 | 15 | 2 | 6 | -45 | -113 |
| 485.7 | 15458 | 835 | 3 | -54 | 231 | -3593 |
| 497.6 | 152967 | 2539 | 1 | 59 | -461 | -19707 |
| 507.1 | 166 | 385 | 615 | 487 | 319 | 253 |
| 513.4 | 64784 | 4067 | 7 | -168 | 670 | -16232 |
| 516.0 | 3205 | 503 | 43 | -147 | 372 | -1270 |
| 525.8 | 906 | 831 | 18805 | 3954 | -4127 | -868 |
| 536.4 | 50 | 2963 | 2140 | 2518 | 329 | 387 |
| 561.5 | 9889 | 12655 | 33 | 642 | 567 | 11187 |
| 577.1 | 398 | 81 | 2234 | -426 | 943 | -180 |
| 592.9 | 10 | 0 | 148779 | -200 | 1224 | -2 |
| 606.3 | 273 | 3 | 484 | 41 | -364 | -31 |
| 705.2 | 327 | 3 | 2 | 2 | 27 | 30 |
| 708.3 | 92 | 11 | 10 | 11 | -31 | -31 |
| 712.7 | 0 | 17 | 2 | 6 | 1 | 2 |
| 716.1 | 0 | 125 | 20 | -51 | 0 | 1 |
| 760.3 | 1 | 0 | 4 | -1 | 2 | 0 |
| 761.8 | 1 | 1 | 10 | -3 | 3 | -1 |
| 762.1 | 0 | 2 | 13 | -5 | 2 | -1 |
| 766.1 | 34 | 0 | 0 | 0 | 2 | 0 |
| 805.3 | 101 | 1 | 106 | 9 | -103 | -8 |
| 807.6 | 23993 | 0 | 0 | 0 | 52 | 60 |
| 824.6 | 13 | 2 | 53 | -11 | 26 | -6 |
| 825.4 | 1 | 1 | 1 | -1 | -1 | 1 |
| 1091.4 | 219 | 175 | 109 | 138 | 155 | 196 |
| 1093.2 | 8 | 485 | 616 | 547 | -71 | -63 |
| 1095.5 | 272 | 303 | 168 | 226 | -214 | -287 |
| 1096.9 | 24 | 843 | 980 | 909 | 153 | 142 |
| 1384.5 | 189 | 60 | 6468 | -624 | -1105 | 107 |
| 1390.0 | 252 | 2069 | 17644 | -6041 | -2107 | 721 |
| 1407.2 | 3428 | 74888 | 413937 | -176066 | 37667 | -16021 |
| 1410.5 | 54751 | 5652 | 17857 | -10046 | -31268 | 17591 |
| 1420.7 | 5339 | 784 | 6013 | 2171 | -5666 | -2046 |
| 1428.3 | 1782 | 680 | 6313 | 2072 | 3354 | 1101 |
| 1450.1 | 0 | 431053 | 132320 | 238824 | 62 | 112 |
| 1542.5 | 8971 | 4 | 0 | 1 | -29 | -185 |
| ε∞ | 2.353 | 3.001 | 3.100 | -0.008 | 0.001 | 0.006 |

Each line is a damped oscillator, which adds S/(ω₀² − ω² − iγω) to ε∞. A harmonic calculation gives no γ, so for drawing and tabulating the curves it is set to 3 cm⁻¹ plus 2% of ω₀, which is a setting and not a result. The peaks' heights rest on that, and their areas don't. With the complex index N = √ε, the reflectivity at normal incidence is |(N − 1)/(N + 1)|² and the absorption coefficient is 4πω Im N, with ω in cm⁻¹. Where a line is strong enough for its longitudinal frequency to lie well above it compared with the damping, the real part of the permittivity along its polarisation is negative over much of the range between the two, so light of that polarisation is strongly reflected there (a reststrahlen band), with a peak reflectivity that depends on the assumed damping. The permittivity has off-diagonal entries, which mix the polarisations, so these curves from its diagonal are approximate.

| cm⁻¹ | ε xx (real, imaginary) | ε yy (real, imaginary) | ε zz (real, imaginary) | Reflectivity along x, y, z (%) | Mean absorption (cm⁻¹) |
| --- | --- | --- | --- | --- | --- |
| 20 | 5.99, 0.03 | 10.42, 0.03 | 8.00, 0.02 | 17.6 27.8 22.8 | 1.20 |
| 40 | 6.91, 0.28 | 10.72, 0.07 | 8.16, 0.04 | 20.2 28.3 23.2 | 11.6 |
| 60 | 4.18, 0.35 | 11.31, 0.13 | 8.48, 0.07 | 11.9 29.3 23.9 | 28.9 |
| 80 | 5.49, 0.11 | 12.56, 0.27 | 9.15, 0.15 | 16.2 31.4 25.3 | 28.8 |
| 100 | 6.93, 0.62 | 17.07, 3.01 | 11.05, 0.57 | 20.3 37.7 28.9 | 237 |
| 120 | 6.81, 0.58 | 8.46, 5.04 | 2.99, 6.32 | 20.0 28.4 28.3 | 1185 |
| 140 | 2.81, 8.76 | 17.23, 7.76 | -2.57, 16.23 | 35.1 40.1 53.6 | 3390 |
| 160 | 2.26, 0.80 | -6.54, 19.49 | 4.20, 0.59 | 5.4 60.6 12.1 | 2738 |
| 180 | 3.98, 0.27 | -1.36, 3.74 | 5.96, 1.20 | 11.1 37.0 18.1 | 1469 |
| 200 | 4.17, 0.18 | 4.13, 4.82 | 5.69, 0.78 | 11.8 23.2 17.0 | 1057 |
| 220 | 4.76, 0.17 | 4.11, 0.57 | 6.26, 0.19 | 13.8 11.8 18.4 | 200 |
| 240 | 5.02, 0.15 | 6.57, 0.49 | 6.99, 0.17 | 14.7 19.3 20.4 | 160 |
| 260 | 5.57, 0.31 | 8.86, 0.80 | 7.68, 0.29 | 16.4 24.8 22.1 | 274 |
| 280 | 6.17, 0.23 | 13.63, 1.91 | 8.56, 0.28 | 18.2 33.2 24.1 | 412 |
| 300 | 7.43, 0.52 | 25.77, 31.63 | 9.92, 0.82 | 21.5 56.7 26.9 | 3728 |
| 320 | 10.78, 2.11 | -5.54, 3.62 | 10.87, 1.21 | 29.0 67.7 28.8 | 3980 |
| 340 | -2.30, 7.12 | 1.57, 1.39 | 14.71, 1.87 | 45.0 6.7 34.6 | 4229 |
| 360 | 3.70, 2.99 | 4.75, 3.12 | 24.63, 13.17 | 16.7 18.8 47.7 | 4064 |
| 380 | 3.89, 1.40 | 4.79, 3.12 | 8.04, 7.51 | 12.4 18.9 32.1 | 3580 |
| 400 | 4.22, 1.60 | 2.33, 5.38 | 16.20, 41.75 | 13.8 25.8 61.1 | 9201 |
| 420 | 6.56, 1.51 | 5.87, 2.16 | -12.80, 4.96 | 20.0 19.1 83.1 | 7694 |
| 440 | 6.14, 7.04 | 12.84, 7.14 | -4.58, 1.30 | 30.0 35.8 81.1 | 8092 |
| 460 | 4.39, 4.04 | -14.88, 23.46 | -1.43, 0.66 | 21.0 70.0 65.4 | 12968 |
| 480 | 10.86, 5.23 | -7.60, 2.72 | 0.43, 0.47 | 31.7 80.6 5.7 | 7824 |
| 500 | -3.74, 23.47 | -3.34, 1.38 | 1.94, 0.55 | 59.3 72.5 3.5 | 12083 |
| 520 | -10.27, 7.19 | -1.88, 0.98 | 3.58, 1.94 | 72.8 63.7 12.9 | 11514 |
| 540 | -4.37, 1.38 | -0.77, 0.79 | 2.16, 1.16 | 79.1 44.2 6.4 | 7848 |
| 560 | -2.14, 1.72 | -0.07, 1.75 | 4.45, 1.08 | 54.6 20.0 13.5 | 6497 |
| 580 | -1.63, 0.50 | -0.31, 0.36 | 8.45, 4.59 | 75.2 44.4 27.7 | 6520 |
| 600 | -0.70, 0.25 | 0.36, 0.16 | -6.96, 8.90 | 70.9 6.4 61.3 | 10065 |
| 620 | -0.15, 0.16 | 0.78, 0.11 | -2.58, 1.26 | 53.3 0.5 67.1 | 5578 |
| 640 | 0.26, 0.12 | 1.08, 0.08 | -0.66, 0.47 | 10.4 0.1 53.7 | 2700 |
| 660 | 0.57, 0.09 | 1.33, 0.07 | 0.26, 0.25 | 2.0 0.5 9.8 | 865 |
| 680 | 0.82, 0.08 | 1.52, 0.05 | 0.82, 0.16 | 0.3 1.1 0.4 | 438 |
| 700 | 1.03, 0.09 | 1.69, 0.05 | 1.21, 0.12 | 0.1 1.7 0.3 | 340 |
| 720 | 1.19, 0.07 | 1.83, 0.05 | 1.50, 0.09 | 0.2 2.2 1.0 | 267 |
| 740 | 1.37, 0.07 | 1.95, 0.04 | 1.72, 0.07 | 0.6 2.7 1.8 | 219 |
| 760 | 1.57, 0.10 | 2.06, 0.03 | 1.91, 0.06 | 1.3 3.2 2.6 | 228 |
| 780 | 1.84, 0.20 | 2.16, 0.03 | 2.06, 0.05 | 2.4 3.6 3.2 | 329 |
| 800 | 2.20, 0.98 | 2.25, 0.03 | 2.19, 0.05 | 5.8 4.0 3.8 | 1174 |
| 820 | 0.76, 0.60 | 2.33, 0.03 | 2.31, 0.04 | 2.9 4.3 4.2 | 1192 |
| 840 | 1.15, 0.14 | 2.40, 0.02 | 2.41, 0.04 | 0.2 4.6 4.7 | 307 |
| 860 | 1.36, 0.07 | 2.47, 0.02 | 2.50, 0.03 | 0.6 4.9 5.1 | 170 |
| 880 | 1.48, 0.04 | 2.53, 0.02 | 2.59, 0.03 | 1.0 5.2 5.4 | 127 |
| 900 | 1.57, 0.03 | 2.59, 0.02 | 2.66, 0.03 | 1.3 5.5 5.8 | 108 |
| 920 | 1.64, 0.02 | 2.65, 0.02 | 2.74, 0.03 | 1.5 5.7 6.1 | 97.5 |
| 940 | 1.70, 0.02 | 2.70, 0.02 | 2.81, 0.03 | 1.7 5.9 6.4 | 91.7 |
| 960 | 1.75, 0.02 | 2.75, 0.02 | 2.87, 0.03 | 1.9 6.1 6.6 | 88.7 |
| 980 | 1.80, 0.02 | 2.80, 0.02 | 2.94, 0.03 | 2.1 6.4 6.9 | 87.9 |
| 1000 | 1.84, 0.01 | 2.85, 0.02 | 3.00, 0.03 | 2.3 6.6 7.2 | 89.1 |
| 1020 | 1.87, 0.01 | 2.90, 0.02 | 3.06, 0.03 | 2.4 6.8 7.4 | 92.6 |
| 1040 | 1.91, 0.01 | 2.95, 0.03 | 3.13, 0.04 | 2.6 7.0 7.7 | 99.9 |
| 1060 | 1.94, 0.01 | 3.01, 0.03 | 3.19, 0.04 | 2.7 7.2 8.0 | 117 |
| 1080 | 1.97, 0.02 | 3.07, 0.05 | 3.27, 0.07 | 2.8 7.5 8.3 | 185 |
| 1100 | 1.98, 0.03 | 3.06, 0.09 | 3.28, 0.10 | 2.9 7.5 8.3 | 284 |
| 1120 | 2.01, 0.01 | 3.11, 0.05 | 3.34, 0.06 | 3.0 7.6 8.6 | 160 |
| 1140 | 2.04, 0.01 | 3.18, 0.04 | 3.42, 0.05 | 3.1 7.9 8.9 | 146 |
| 1160 | 2.06, 0.01 | 3.24, 0.04 | 3.51, 0.06 | 3.2 8.2 9.2 | 155 |
| 1180 | 2.09, 0.01 | 3.31, 0.05 | 3.60, 0.07 | 3.3 8.4 9.6 | 173 |
| 1200 | 2.11, 0.01 | 3.38, 0.05 | 3.70, 0.08 | 3.4 8.7 10.0 | 198 |
| 1220 | 2.14, 0.02 | 3.46, 0.06 | 3.82, 0.09 | 3.5 9.1 10.5 | 233 |
| 1240 | 2.17, 0.02 | 3.56, 0.07 | 3.96, 0.11 | 3.7 9.4 11.0 | 281 |
| 1260 | 2.20, 0.02 | 3.67, 0.09 | 4.13, 0.14 | 3.8 9.9 11.6 | 347 |
| 1280 | 2.23, 0.03 | 3.80, 0.11 | 4.35, 0.19 | 3.9 10.4 12.4 | 444 |
| 1300 | 2.28, 0.03 | 3.97, 0.15 | 4.63, 0.26 | 4.1 11.0 13.4 | 590 |
| 1320 | 2.33, 0.05 | 4.18, 0.20 | 5.02, 0.38 | 4.4 11.8 14.7 | 829 |
| 1340 | 2.41, 0.07 | 4.48, 0.29 | 5.61, 0.63 | 4.7 12.9 16.7 | 1261 |
| 1360 | 2.52, 0.13 | 4.92, 0.48 | 6.56, 1.20 | 5.2 14.5 19.7 | 2183 |
| 1380 | 2.71, 0.31 | 5.60, 0.95 | 8.02, 3.03 | 6.1 16.9 24.9 | 4750 |
| 1400 | 2.80, 0.99 | 6.16, 2.41 | 7.30, 8.81 | 7.8 20.2 34.0 | 12948 |
| 1420 | 1.56, 1.11 | 5.72, 3.20 | -0.93, 6.89 | 5.0 20.8 39.2 | 18148 |
| 1440 | 1.53, 0.37 | 6.22, 7.03 | 0.05, 4.06 | 1.6 30.1 27.7 | 17017 |
| 1460 | 1.73, 0.15 | -1.90, 6.85 | -1.29, 2.92 | 1.9 43.1 36.5 | 22487 |
| 1480 | 1.86, 0.09 | -1.46, 2.15 | -0.47, 1.10 | 2.4 40.9 29.2 | 14695 |
| 1500 | 1.95, 0.07 | -0.21, 0.92 | 0.33, 0.56 | 2.7 23.1 8.2 | 7431 |
| 1520 | 2.02, 0.09 | 0.53, 0.50 | 0.84, 0.34 | 3.1 4.3 1.0 | 3379 |
| 1540 | 2.00, 0.19 | 0.99, 0.31 | 1.19, 0.23 | 3.0 0.6 0.5 | 2124 |
| 1560 | 1.92, 0.10 | 1.31, 0.21 | 1.44, 0.17 | 2.6 0.7 0.9 | 1310 |
| 1580 | 1.97, 0.04 | 1.53, 0.16 | 1.63, 0.13 | 2.8 1.2 1.5 | 855 |
| 1600 | 2.00, 0.03 | 1.70, 0.12 | 1.78, 0.10 | 3.0 1.8 2.1 | 622 |
| 1620 | 2.03, 0.02 | 1.83, 0.09 | 1.90, 0.08 | 3.1 2.3 2.5 | 480 |
| 1640 | 2.05, 0.01 | 1.94, 0.08 | 2.00, 0.07 | 3.2 2.7 2.9 | 385 |
| 1660 | 2.07, 0.01 | 2.03, 0.06 | 2.08, 0.06 | 3.2 3.1 3.3 | 317 |
| 1680 | 2.08, 0.01 | 2.10, 0.05 | 2.15, 0.05 | 3.3 3.4 3.6 | 267 |
| 1700 | 2.10, 0.01 | 2.17, 0.04 | 2.21, 0.04 | 3.4 3.7 3.8 | 229 |
| 1720 | 2.11, 0.01 | 2.22, 0.04 | 2.27, 0.04 | 3.4 3.9 4.1 | 199 |
| 1740 | 2.12, 0.01 | 2.27, 0.03 | 2.31, 0.03 | 3.4 4.1 4.3 | 174 |
| 1760 | 2.13, 0.01 | 2.31, 0.03 | 2.36, 0.03 | 3.5 4.3 4.5 | 155 |
| 1780 | 2.14, 0.00 | 2.35, 0.03 | 2.40, 0.03 | 3.5 4.4 4.6 | 138 |

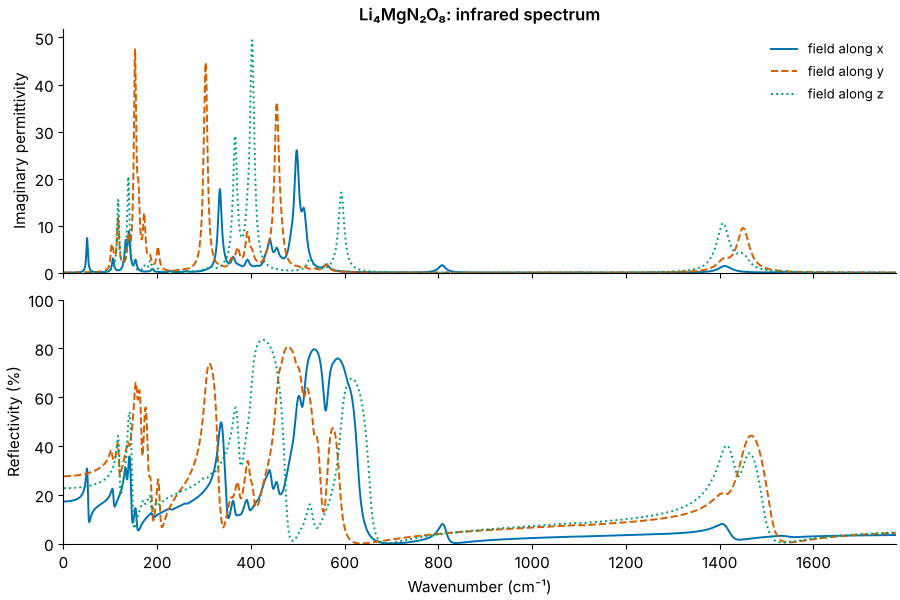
The imaginary permittivity (top) and the reflectivity at normal incidence (bottom) of ordering F1-1 (P-1), for light polarised along each Cartesian axis. Each line has an assumed width of 3 cm⁻¹ plus 2% of its frequency.

Without damping, the widest bands of negative permittivity are 562–606 cm⁻¹ along x; 1450–1509 cm⁻¹ along y; 403–475 cm⁻¹ along z.

#### Error bars

The whole strength is 7643 ± 2 km/mol per formula unit. Worked out again, it changes by 1.1 with the Born charges raised by the program's estimate of their error. With the field's response in HSE06 instead it is 7866 km/mol per formula unit, which the error bar leaves out.

The error bars are numerical, and rounded up. They leave out the functional's own error, which is usually the larger, and all effects of temperature.

### Ordering F1-4 (P1)

#### The lines

A vibration absorbs infrared light if it moves charge. Its dipole p is the sum over the atoms of the Born charge times the mass-weighted eigenvector over the root of the mass. The modes are from r²SCAN+rVV10 and the Born charges from r²SCAN, both in our DFT code. A line's strength, averaged over directions, is 974.88 |p|² in km/mol of cells, with p in e/√amu. For the strongest, at 1451 cm⁻¹ (A), that is 974.88 × 6.16300 = 6008.2 km/mol, or 1502.0 for each of the cell's 4 formula units.

| cm⁻¹ | µm | Symmetry | Strength (km/mol per formula unit) | Share of all (%) | Share along x, y, z (%) | Kinetic energy and motion |
| --- | --- | --- | --- | --- | --- | --- |
| 51.8 | 192.9 | A | 4.54 | 0.1 | 93 7 0 | O 60%, Li 18%, Mg 17% |
| 93.5 | 106.9 | A | 0.397 | 0.0 | 0 78 22 | O 78%, N 19%; shifts NO₃ groups |
| 103.3 | 96.8 | A | 2.02 | 0.0 | 54 20 26 | O 81%; turns NO₃ groups |
| 104.3 | 95.8 | A | 0.308 | 0.0 | 34 53 12 | O 75%, N 15%; shifts NO₃ groups |
| 107.5 | 93.1 | A | 7.17 | 0.1 | 33 31 36 | O 66% |
| 108.5 | 92.2 | A | 2.31 | 0.0 | 0 99 0 | O 80%, N 17%; shifts NO₃ groups |
| 110.8 | 90.2 | A | 0.382 | 0.0 | 71 29 0 | O 80%, N 15%; shifts NO₃ groups |
| 113.4 | 88.2 | A | 11.3 | 0.1 | 11 39 50 | O 72% |
| 116.1 | 86.1 | A | 3.20 | 0.0 | 56 10 34 | O 78%, N 18%; shifts NO₃ groups |
| 121.2 | 82.5 | A | 8.96 | 0.1 | 0 15 85 | O 74%; shifts NO₃ groups |
| 121.5 | 82.3 | A | 18.7 | 0.2 | 0 6 94 | O 65%; shifts NO₃ groups |
| 125.8 | 79.5 | A | 0.343 | 0.0 | 92 2 7 | O 82%; shifts NO₃ groups |
| 130.0 | 76.9 | A | 0.247 | 0.0 | 70 18 12 | O 83%; shifts NO₃ groups |
| 132.0 | 75.8 | A | 9.42 | 0.1 | 27 17 56 | O 81% |
| 134.5 | 74.4 | A | 21.0 | 0.3 | 90 8 2 | O 79% |
| 135.4 | 73.9 | A | 1.93 | 0.0 | 11 3 86 | O 80% |
| 139.2 | 71.9 | A | 37.2 | 0.5 | 5 13 83 | O 65% |
| 143.9 | 69.5 | A | 0.712 | 0.0 | 68 20 12 | O 84%; shifts NO₃ groups |
| 145.3 | 68.8 | A | 11.7 | 0.2 | 79 17 4 | O 82%; turns NO₃ groups |
| 148.3 | 67.4 | A | 1.17 | 0.0 | 92 6 2 | O 86% |
| 150.1 | 66.6 | A | 2.73 | 0.0 | 1 82 17 | O 78%; shifts NO₃ groups |
| 156.2 | 64.0 | A | 1.00 | 0.0 | 86 9 5 | O 81%, N 16%; shifts NO₃ groups |
| 158.4 | 63.1 | A | 1.58 | 0.0 | 41 56 2 | O 82%; turns NO₃ groups |
| 158.7 | 63.0 | A | 2.14 | 0.0 | 8 75 18 | O 85%; turns NO₃ groups |
| 162.7 | 61.5 | A | 0.380 | 0.0 | 0 65 35 | O 77% |
| 169.3 | 59.1 | A | 2.45 | 0.0 | 4 92 4 | O 83%; turns NO₃ groups |
| 171.8 | 58.2 | A | 1.87 | 0.0 | 2 73 24 | O 81% |
| 172.8 | 57.9 | A | 3.08 | 0.0 | 17 17 66 | O 85%; turns NO₃ groups |
| 174.1 | 57.4 | A | 0.173 | 0.0 | 17 65 18 | O 87%; turns NO₃ groups |
| 177.8 | 56.2 | A | 0.361 | 0.0 | 33 14 54 | O 80% |
| 178.5 | 56.0 | A | 1.26 | 0.0 | 18 0 82 | O 81% |
| 179.6 | 55.7 | A | 2.53 | 0.0 | 2 83 15 | O 87%; turns NO₃ groups |
| 180.5 | 55.4 | A | 2.78 | 0.0 | 9 62 29 | O 80% |
| 183.4 | 54.5 | A | 1.28 | 0.0 | 2 41 57 | O 83% |
| 184.4 | 54.2 | A | 2.85 | 0.0 | 5 93 2 | O 72% |
| 186.0 | 53.8 | A | 1.37 | 0.0 | 0 95 5 | O 60%, Mg 22% |
| 189.3 | 52.8 | A | 7.71 | 0.1 | 0 95 5 | O 82% |
| 193.8 | 51.6 | A | 5.97 | 0.1 | 4 31 65 | O 77%; turns NO₃ groups |
| 195.1 | 51.3 | A | 8.85 | 0.1 | 10 77 13 | O 82%; turns NO₃ groups |
| 199.9 | 50.0 | A | 7.40 | 0.1 | 1 93 5 | O 72%, Li 19% |
| 201.3 | 49.7 | A | 2.66 | 0.0 | 4 96 0 | O 79% |
| 203.9 | 49.1 | A | 4.88 | 0.1 | 3 97 0 | O 44%, Mg 36%, Li 16% |
| 205.8 | 48.6 | A | 10.4 | 0.1 | 0 98 2 | O 79%; shifts NO₃ groups |
| 208.8 | 47.9 | A | 8.52 | 0.1 | 12 81 7 | O 57%, Li 28% |
| 209.5 | 47.7 | A | 33.2 | 0.4 | 3 97 0 | O 53%, Li 34% |
| 211.2 | 47.4 | A | 55.5 | 0.7 | 0 100 0 | O 68%, Li 19% |
| 214.9 | 46.5 | A | 25.2 | 0.3 | 2 95 3 | O 71% |
| 218.5 | 45.8 | A | 1.58 | 0.0 | 0 87 13 | O 79% |
| 220.6 | 45.3 | A | 6.26 | 0.1 | 7 93 0 | O 68%, Mg 15% |
| 223.1 | 44.8 | A | 1.35 | 0.0 | 58 25 16 | O 71% |
| 226.2 | 44.2 | A | 0.687 | 0.0 | 8 30 63 | O 88%; turns NO₃ groups |
| 230.1 | 43.5 | A | 0.251 | 0.0 | 20 38 41 | O 63%, Mg 20% |
| 246.6 | 40.5 | A | 0.744 | 0.0 | 24 74 1 | O 81%; turns NO₃ groups |
| 256.5 | 39.0 | A | 0.662 | 0.0 | 30 2 68 | O 82%; turns NO₃ groups |
| 257.2 | 38.9 | A | 0.630 | 0.0 | 0 83 17 | O 87%; turns NO₃ groups |
| 262.1 | 38.1 | A | 4.99 | 0.1 | 0 0 100 | O 53%, Li 27%, Mg 19% |
| 264.3 | 37.8 | A | 8.81 | 0.1 | 5 95 0 | O 56%, Li 34% |
| 268.1 | 37.3 | A | 1.83 | 0.0 | 10 4 86 | O 51%, Li 41% |
| 276.9 | 36.1 | A | 3.74 | 0.0 | 15 77 8 | Mg 35%, Li 34%, O 31% |
| 280.1 | 35.7 | A | 7.53 | 0.1 | 91 9 0 | Li 61%, Mg 25% |
| 286.4 | 34.9 | A | 7.34 | 0.1 | 10 10 81 | Li 55%, Mg 32% |
| 293.9 | 34.0 | A | 1.53 | 0.0 | 23 64 13 | O 41%, Li 29%, Mg 29% |
| 296.1 | 33.8 | A | 174 | 2.3 | 0 100 0 | Li 85% |
| 302.8 | 33.0 | A | 145 | 1.9 | 1 98 2 | Li 81% |
| 309.1 | 32.3 | A | 1.86 | 0.0 | 96 0 4 | Li 42%, Mg 40%, O 18% |
| 311.0 | 32.2 | A | 1.57 | 0.0 | 49 38 13 | Li 68%, Mg 17% |
| 313.1 | 31.9 | A | 11.5 | 0.2 | 64 36 0 | Li 82% |
| 315.8 | 31.7 | A | 3.20 | 0.0 | 49 48 3 | Mg 46%, Li 28%, O 25% |
| 323.2 | 30.9 | A | 9.43 | 0.1 | 17 73 10 | Li 63%, O 29% |
| 328.6 | 30.4 | A | 61.0 | 0.8 | 100 0 0 | Li 81%, O 16% |
| 331.1 | 30.2 | A | 17.6 | 0.2 | 18 70 12 | Li 80%, O 17% |
| 332.7 | 30.1 | A | 1.51 | 0.0 | 37 32 31 | Li 67%, O 25% |
| 334.6 | 29.9 | A | 14.2 | 0.2 | 64 21 15 | Li 79% |
| 338.0 | 29.6 | A | 73.1 | 1.0 | 97 2 1 | Li 79%, O 19% |
| 342.1 | 29.2 | A | 10.2 | 0.1 | 62 3 34 | Li 83% |
| 343.7 | 29.1 | A | 10.3 | 0.1 | 5 30 65 | Li 56%, O 38% |
| 351.3 | 28.5 | A | 12.3 | 0.2 | 2 17 81 | Li 65%, O 29% |
| 351.7 | 28.4 | A | 4.81 | 0.1 | 83 15 2 | Li 82% |
| 354.5 | 28.2 | A | 47.2 | 0.6 | 0 34 66 | Li 74%, O 21% |
| 359.3 | 27.8 | A | 3.46 | 0.0 | 98 1 0 | Li 59%, O 36% |
| 361.6 | 27.7 | A | 33.4 | 0.4 | 2 73 25 | Li 77%, O 17% |
| 371.7 | 26.9 | A | 12.0 | 0.2 | 84 8 8 | Li 76%, O 21% |
| 375.8 | 26.6 | A | 11.6 | 0.2 | 4 1 94 | Li 70%, O 23% |
| 377.7 | 26.5 | A | 10.8 | 0.1 | 61 39 0 | Li 67%, O 26% |
| 381.7 | 26.2 | A | 41.7 | 0.5 | 5 41 55 | Li 51%, O 43% |
| 382.0 | 26.2 | A | 84.6 | 1.1 | 8 15 77 | Li 60%, O 36% |
| 384.8 | 26.0 | A | 26.0 | 0.3 | 18 74 9 | Li 70%, O 23% |
| 388.9 | 25.7 | A | 13.3 | 0.2 | 28 70 1 | Li 55%, O 38% |
| 391.8 | 25.5 | A | 312 | 4.1 | 1 4 95 | Li 57%, O 38% |
| 394.1 | 25.4 | A | 114 | 1.5 | 0 1 98 | Li 58%, O 39% |
| 395.2 | 25.3 | A | 110 | 1.4 | 3 3 94 | Li 78% |
| 400.0 | 25.0 | A | 289 | 3.8 | 0 20 79 | Li 84% |
| 401.1 | 24.9 | A | 104 | 1.4 | 2 61 37 | Li 83% |
| 407.7 | 24.5 | A | 13.3 | 0.2 | 2 80 18 | Li 76%, O 21% |
| 411.2 | 24.3 | A | 28.9 | 0.4 | 2 71 27 | Li 62%, O 29% |
| 416.1 | 24.0 | A | 35.7 | 0.5 | 4 72 24 | Li 50%, O 40% |
| 418.5 | 23.9 | A | 44.6 | 0.6 | 7 93 0 | Li 60%, O 31% |
| 428.8 | 23.3 | A | 18.8 | 0.2 | 75 23 1 | Li 73%, O 21% |
| 432.4 | 23.1 | A | 37.6 | 0.5 | 100 0 0 | Li 80%, O 18% |
| 438.6 | 22.8 | A | 15.5 | 0.2 | 55 0 45 | O 48%, Li 46% |
| 443.7 | 22.5 | A | 36.3 | 0.5 | 0 98 2 | O 54%, Li 31%; stretches Mg–O |
| 445.2 | 22.5 | A | 2.16 | 0.0 | 1 69 30 | O 44%, Li 33%, Mg 23%; stretches Mg–O |
| 461.1 | 21.7 | A | 31.6 | 0.4 | 39 61 0 | Li 70%, O 26% |
| 468.1 | 21.4 | A | 208 | 2.7 | 6 94 0 | Li 41%, O 30%, Mg 28%; stretches Mg–O |
| 473.8 | 21.1 | A | 27.5 | 0.4 | 11 89 0 | Li 76% |
| 476.1 | 21.0 | A | 36.9 | 0.5 | 54 46 0 | Li 73%, O 16% |
| 480.9 | 20.8 | A | 367 | 4.8 | 98 1 0 | O 49%, Li 33%, Mg 18%; stretches Mg–O |
| 484.5 | 20.6 | A | 120 | 1.6 | 87 13 0 | Li 56%, O 29%, Mg 15% |
| 488.3 | 20.5 | A | 203 | 2.7 | 23 77 0 | Li 60%, O 26% |
| 495.9 | 20.2 | A | 135 | 1.8 | 96 4 1 | Li 53%, O 43% |
| 501.8 | 19.9 | A | 9.75 | 0.1 | 82 11 7 | O 54%, Li 34%; stretches Mg–O |
| 505.4 | 19.8 | A | 55.1 | 0.7 | 14 85 1 | Li 44%, O 40%, Mg 15% |
| 508.0 | 19.7 | A | 10.1 | 0.1 | 99 0 1 | Li 65%, O 23% |
| 511.4 | 19.6 | A | 5.30 | 0.1 | 66 1 34 | Li 69%, O 19% |
| 513.4 | 19.5 | A | 8.45 | 0.1 | 55 39 6 | Li 50%, O 45% |
| 519.9 | 19.2 | A | 60.8 | 0.8 | 97 2 1 | O 56%, Li 29%; stretches Mg–O |
| 526.5 | 19.0 | A | 1.46 | 0.0 | 90 10 0 | O 64%, Li 34% |
| 530.2 | 18.9 | A | 13.5 | 0.2 | 66 0 34 | Li 68%, O 23% |
| 531.3 | 18.8 | A | 36.5 | 0.5 | 0 1 99 | O 46%, Li 45% |
| 538.6 | 18.6 | A | 8.65 | 0.1 | 0 37 63 | O 64%, Li 24%; stretches Mg–O |
| 541.4 | 18.5 | A | 16.4 | 0.2 | 7 66 27 | Li 68%, O 28% |
| 553.9 | 18.1 | A | 15.0 | 0.2 | 85 13 3 | Li 63%, Mg 28% |
| 559.9 | 17.9 | A | 34.0 | 0.4 | 5 69 26 | O 35%, Li 35%, Mg 29%; stretches Mg–O |
| 571.2 | 17.5 | A | 3.95 | 0.1 | 25 1 75 | O 74%, Li 21%; stretches Mg–O |
| 581.4 | 17.2 | A | 299 | 3.9 | 0 0 100 | O 44%, Li 38%, Mg 16% |
| 588.0 | 17.0 | A | 11.0 | 0.1 | 2 68 30 | Li 43%, O 39%, Mg 18%; stretches Mg–O |
| 602.1 | 16.6 | A | 59.1 | 0.8 | 0 4 95 | Li 50%, O 44% |
| 606.9 | 16.5 | A | 43.8 | 0.6 | 0 0 100 | Li 45%, Mg 27%, O 27%; stretches Mg–O |
| 616.5 | 16.2 | A | 12.2 | 0.2 | 1 93 5 | O 43%, Li 41%, Mg 16% |
| 705.6 | 14.2 | A | 1.02 | 0.0 | 100 0 0 | O 92%; bends NO₃ groups |
| 707.9 | 14.1 | A | 0.171 | 0.0 | 90 7 3 | O 92%; bends NO₃ groups |
| 708.7 | 14.1 | A | 0.0265 | 0.0 | 10 2 87 | O 92%; bends NO₃ groups |
| 710.5 | 14.1 | A | 0.0364 | 0.0 | 18 57 25 | O 92%; bends NO₃ groups |
| 713.2 | 14.0 | A | 0.0362 | 0.0 | 4 94 2 | O 92%; bends NO₃ groups |
| 715.0 | 14.0 | A | 0.0232 | 0.0 | 0 95 5 | O 92%; bends NO₃ groups |
| 716.2 | 14.0 | A | 0.463 | 0.0 | 0 89 11 | O 92%; bends NO₃ groups |
| 718.9 | 13.9 | A | 0.0083 | 0.0 | 1 33 66 | O 92%; bends NO₃ groups |
| 757.5 | 13.2 | A | 0.0102 | 0.0 | 6 66 28 | O 93%; bends NO₃ groups |
| 758.6 | 13.2 | A | 0.0251 | 0.0 | 59 28 13 | O 93%; bends NO₃ groups |
| 760.9 | 13.1 | A | 0.0321 | 0.0 | 25 0 75 | O 93%; bends NO₃ groups |
| 761.2 | 13.1 | A | 0.0116 | 0.0 | 78 1 21 | O 93%; bends NO₃ groups |
| 762.0 | 13.1 | A | 0.0282 | 0.0 | 9 1 90 | O 93%; bends NO₃ groups |
| 763.3 | 13.1 | A | 0.0136 | 0.0 | 90 1 10 | O 93%; bends NO₃ groups |
| 765.2 | 13.1 | A | 0.0515 | 0.0 | 5 13 83 | O 92%; bends NO₃ groups |
| 767.4 | 13.0 | A | 0.185 | 0.0 | 36 2 62 | O 92%; bends NO₃ groups |
| 802.7 | 12.5 | A | 9.31 | 0.1 | 98 0 2 | N 76%, O 24%; bends NO₃ groups |
| 806.0 | 12.4 | A | 0.252 | 0.0 | 62 1 37 | N 76%, O 24%; bends NO₃ groups |
| 807.6 | 12.4 | A | 30.7 | 0.4 | 100 0 0 | N 76%, O 24%; bends NO₃ groups |
| 809.7 | 12.4 | A | 25.9 | 0.3 | 100 0 0 | N 76%, O 24%; bends NO₃ groups |
| 821.8 | 12.2 | A | 0.0057 | 0.0 | 96 4 0 | N 76%, O 23%; bends NO₃ groups |
| 823.7 | 12.1 | A | 0.0550 | 0.0 | 13 4 83 | N 76%, O 24%; bends NO₃ groups |
| 825.8 | 12.1 | A | 0.0232 | 0.0 | 7 1 92 | N 76%, O 24%; bends NO₃ groups |
| 826.3 | 12.1 | A | 0.0038 | 0.0 | 2 16 82 | N 76%, O 24%; bends NO₃ groups |
| 1087.0 | 9.2 | A | 0.476 | 0.0 | 28 54 18 | O 99%; stretches N–O symmetrically |
| 1089.3 | 9.2 | A | 1.96 | 0.0 | 20 43 36 | O 99%; stretches N–O symmetrically |
| 1092.2 | 9.2 | A | 0.804 | 0.0 | 43 2 55 | O 100%; stretches N–O symmetrically |
| 1092.9 | 9.1 | A | 1.13 | 0.0 | 11 57 33 | O 99%; stretches N–O symmetrically |
| 1095.5 | 9.1 | A | 0.584 | 0.0 | 35 36 29 | O 100%; stretches N–O symmetrically |
| 1096.6 | 9.1 | A | 4.92 | 0.1 | 0 46 53 | O 100%; stretches N–O symmetrically |
| 1098.0 | 9.1 | A | 1.19 | 0.0 | 5 55 40 | O 100%; stretches N–O symmetrically |
| 1099.1 | 9.1 | A | 1.82 | 0.0 | 9 53 39 | O 100%; stretches N–O symmetrically |
| 1367.1 | 7.3 | A | 1.15 | 0.0 | 7 1 92 | N 71%, O 29%; stretches N–O out of phase |
| 1379.6 | 7.2 | A | 5.91 | 0.1 | 0 5 95 | N 71%, O 29%; stretches N–O out of phase |
| 1391.6 | 7.2 | A | 26.0 | 0.3 | 1 11 88 | N 71%, O 29%; stretches N–O out of phase |
| 1398.4 | 7.2 | A | 54.8 | 0.7 | 9 17 73 | N 71%, O 29%; stretches N–O out of phase |
| 1403.7 | 7.1 | A | 1076 | 14.1 | 3 16 81 | N 70%, O 29%; stretches N–O out of phase |
| 1408.5 | 7.1 | A | 15.7 | 0.2 | 43 56 1 | N 70%, O 29%; stretches N–O out of phase |
| 1410.5 | 7.1 | A | 121 | 1.6 | 33 1 66 | N 71%, O 29%; stretches N–O out of phase |
| 1413.0 | 7.1 | A | 402 | 5.3 | 22 8 70 | N 70%, O 29%; stretches N–O out of phase |
| 1419.9 | 7.0 | A | 5.27 | 0.1 | 81 3 16 | N 70%, O 30%; stretches N–O out of phase |
| 1430.0 | 7.0 | A | 5.94 | 0.1 | 31 2 66 | N 70%, O 30%; stretches N–O out of phase |
| 1433.1 | 7.0 | A | 36.7 | 0.5 | 0 86 14 | N 70%, O 29%; stretches N–O out of phase |
| 1435.5 | 7.0 | A | 53.9 | 0.7 | 1 99 0 | N 70%, O 29%; stretches N–O out of phase |
| 1450.6 | 6.9 | A | 1502 | 19.6 | 0 75 24 | N 71%, O 28%; stretches N–O out of phase |
| 1487.9 | 6.7 | A | 5.27 | 0.1 | 51 44 5 | N 70%, O 29%; stretches N–O out of phase |
| 1493.9 | 6.7 | A | 5.83 | 0.1 | 19 76 5 | N 70%, O 29%; stretches N–O out of phase |
| 1542.6 | 6.5 | A | 25.9 | 0.3 | 92 5 3 | N 70%, O 30%; stretches N–O out of phase |

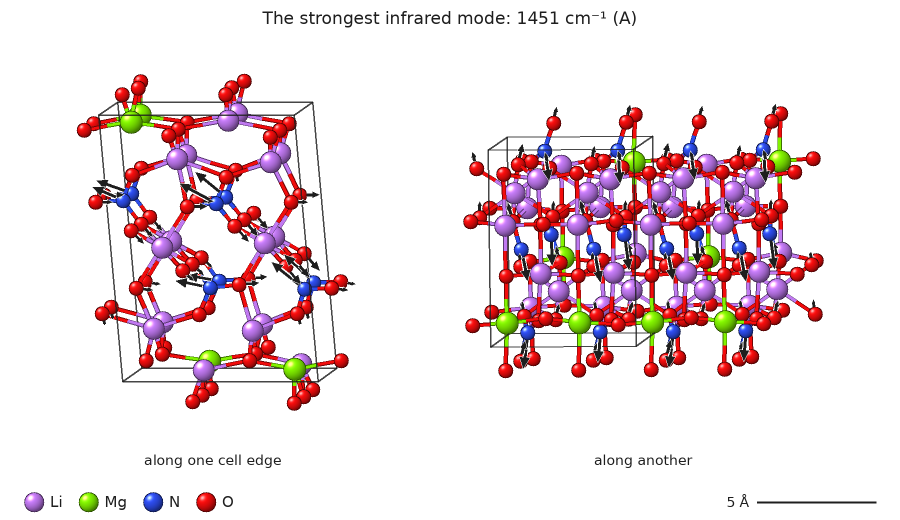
The strongest infrared mode of ordering F1-4 (P1), at 1451 cm⁻¹ (A). Its kinetic energy and motion: N 71%, O 28%; stretches N–O out of phase. The arrows give the atoms' displacements, much enlarged and seen along two edges of the cell. Those under 15% of the largest are left out.

#### The spectrum

A line's oscillator tensor is S(αβ) = 4π(e²/4πε₀) p(α) p(β)/V, with e²/4πε₀ = 14.400 eV Å and V = 567.08 Å³, times 521.47² to put it in cm⁻². With ε∞, from the permittivity's run, in the last row:

| cm⁻¹ | S xx | yy | zz | yz | xz | xy |
| --- | --- | --- | --- | --- | --- | --- |
| 51.8 | 1497 | 118 | 1 | 13 | 45 | 421 |
| 93.5 | 0 | 110 | 31 | -59 | 2 | -4 |
| 103.3 | 387 | 146 | 184 | 164 | -267 | -238 |
| 104.3 | 38 | 59 | 13 | 28 | -23 | -47 |
| 107.5 | 837 | 799 | 916 | 855 | -875 | -818 |
| 108.5 | 2 | 817 | 3 | 47 | -2 | -38 |
| 110.8 | 97 | 39 | 0 | -2 | -3 | 62 |
| 113.4 | 431 | 1576 | 2006 | 1778 | 930 | 824 |
| 116.1 | 641 | 113 | 386 | 208 | -497 | -269 |
| 121.2 | 3 | 483 | 2704 | 1142 | 92 | 39 |
| 121.5 | 15 | 367 | 6266 | 1516 | -308 | -75 |
| 125.8 | 112 | 2 | 8 | -4 | 31 | -14 |
| 130.0 | 62 | 16 | 10 | 13 | 25 | 31 |
| 132.0 | 913 | 578 | 1862 | 1038 | -1304 | -727 |
| 134.5 | 6739 | 584 | 157 | -303 | -1030 | 1984 |
| 135.4 | 72 | 23 | 590 | 118 | -207 | -41 |
| 139.2 | 596 | 1707 | 10945 | -4322 | 2555 | -1009 |
| 143.9 | 173 | 52 | 29 | -39 | 71 | -94 |
| 145.3 | 3284 | 697 | 170 | -344 | -746 | 1513 |
| 148.3 | 383 | 26 | 7 | -13 | 51 | -100 |
| 150.1 | 9 | 797 | 165 | -363 | 38 | -84 |
| 156.2 | 306 | 33 | 18 | -24 | 74 | -101 |
| 158.4 | 232 | 316 | 13 | -64 | 55 | -271 |
| 158.7 | 59 | 566 | 135 | -276 | -89 | 183 |
| 162.7 | 0 | 88 | 47 | 64 | 1 | 1 |
| 169.3 | 39 | 800 | 34 | -165 | 36 | -176 |
| 171.8 | 16 | 489 | 161 | -281 | 50 | -87 |
| 172.8 | 183 | 186 | 727 | -367 | 365 | -184 |
| 174.1 | 10 | 40 | 11 | -21 | 11 | -20 |
| 177.8 | 42 | 18 | 69 | 35 | 54 | 27 |
| 178.5 | 81 | 1 | 369 | -18 | -173 | 8 |
| 179.6 | 16 | 748 | 137 | 320 | 47 | 109 |
| 180.5 | 89 | 619 | 283 | 418 | 159 | 235 |
| 183.4 | 9 | 189 | 259 | -221 | -49 | 41 |
| 184.4 | 47 | 949 | 20 | -137 | -30 | 211 |
| 186.0 | 1 | 464 | 23 | -104 | -4 | 19 |
| 189.3 | 1 | 2613 | 130 | 582 | -12 | -54 |
| 193.8 | 86 | 661 | 1379 | -955 | -344 | 238 |
| 195.1 | 317 | 2440 | 395 | 982 | 354 | 880 |
| 199.9 | 32 | 2461 | 142 | -592 | 67 | -280 |
| 201.3 | 34 | 912 | 2 | -41 | 8 | -177 |
| 203.9 | 50 | 1688 | 1 | -34 | 6 | -289 |
| 205.8 | 8 | 3648 | 56 | 452 | 22 | 175 |
| 208.8 | 351 | 2466 | 215 | 728 | -275 | -931 |
| 209.5 | 300 | 11513 | 6 | -264 | -43 | 1859 |
| 211.2 | 52 | 19690 | 9 | -430 | 22 | -1014 |
| 214.9 | 147 | 8561 | 262 | 1497 | -196 | -1123 |
| 218.5 | 1 | 491 | 72 | -188 | -6 | 16 |
| 220.6 | 152 | 2077 | 1 | 43 | -12 | -563 |
| 223.1 | 280 | 121 | 79 | 98 | 149 | 184 |
| 226.2 | 19 | 73 | 153 | 106 | 53 | 37 |
| 230.1 | 18 | 34 | 37 | 36 | 26 | 25 |
| 246.6 | 64 | 197 | 4 | -28 | 16 | -112 |
| 256.5 | 71 | 5 | 159 | 28 | 107 | 19 |
| 257.2 | 0 | 186 | 38 | 84 | -4 | -9 |
| 262.1 | 1 | 6 | 1769 | 103 | -41 | -2 |
| 264.3 | 141 | 2985 | 10 | 170 | -37 | -650 |
| 268.1 | 63 | 29 | 561 | 128 | 188 | 43 |
| 276.9 | 204 | 1026 | 103 | 325 | 145 | 457 |
| 280.1 | 2452 | 229 | 1 | -13 | 44 | -749 |
| 286.4 | 251 | 249 | 2112 | -726 | 728 | -250 |
| 293.9 | 124 | 348 | 71 | -157 | -94 | 208 |
| 296.1 | 152 | 61667 | 108 | -2577 | -128 | 3064 |
| 302.8 | 316 | 50423 | 822 | -6436 | -510 | 3992 |
| 309.1 | 634 | 0 | 27 | 2 | -132 | -11 |
| 311.0 | 276 | 212 | 71 | -123 | 140 | -242 |
| 313.1 | 2624 | 1468 | 1 | -40 | 54 | -1963 |
| 315.8 | 557 | 549 | 32 | 132 | 133 | 553 |
| 323.2 | 573 | 2441 | 342 | -914 | 443 | -1183 |
| 328.6 | 21643 | 64 | 6 | -20 | -371 | 1178 |
| 331.1 | 1149 | 4359 | 758 | -1818 | -933 | 2238 |
| 332.7 | 198 | 173 | 166 | 169 | 182 | 185 |
| 334.6 | 3235 | 1075 | 749 | 897 | -1557 | -1865 |
| 338.0 | 25221 | 608 | 198 | 347 | -2233 | -3915 |
| 342.1 | 2276 | 116 | 1250 | -381 | 1687 | -514 |
| 343.7 | 193 | 1088 | 2401 | 1616 | -681 | -458 |
| 351.3 | 89 | 744 | 3557 | -1626 | 564 | -258 |
| 351.7 | 1412 | 264 | 35 | 96 | -223 | -610 |
| 354.5 | 0 | 5771 | 11040 | -7982 | -42 | 30 |
| 359.3 | 1213 | 17 | 2 | -6 | 48 | -144 |
| 361.6 | 234 | 8697 | 2945 | 5061 | -831 | -1428 |
| 371.7 | 3603 | 333 | 345 | -339 | -1116 | 1095 |
| 375.8 | 185 | 56 | 3878 | -465 | -848 | 102 |
| 377.7 | 2339 | 1513 | 4 | -82 | 102 | -1881 |
| 381.7 | 720 | 6024 | 8093 | -6982 | -2414 | 2083 |
| 382.0 | 2509 | 4423 | 23199 | 10130 | 7629 | 3331 |
| 384.8 | 1653 | 6828 | 792 | 2326 | -1145 | -3360 |
| 388.9 | 1343 | 3327 | 68 | 476 | 302 | 2114 |
| 391.8 | 806 | 4233 | 106203 | 21202 | -9254 | -1847 |
| 394.1 | 176 | 521 | 39839 | 4558 | 2649 | 303 |
| 395.2 | 1273 | 1232 | 36560 | -6711 | 6822 | -1252 |
| 400.0 | 264 | 20960 | 81586 | -41353 | -4643 | 2354 |
| 401.1 | 881 | 22652 | 13561 | -17526 | 3457 | -4468 |
| 407.7 | 72 | 3803 | 861 | 1809 | 249 | 523 |
| 411.2 | 161 | 7321 | 2798 | -4526 | -672 | 1087 |
| 416.1 | 542 | 9183 | 2997 | 5246 | 1274 | 2230 |
| 418.5 | 1085 | 14796 | 4 | -233 | -63 | 4007 |
| 428.8 | 5031 | 1565 | 80 | -353 | 633 | -2806 |
| 432.4 | 13355 | 37 | 11 | 20 | -378 | -703 |
| 438.6 | 3029 | 2 | 2493 | 77 | 2748 | 85 |
| 443.7 | 1 | 12651 | 282 | 1889 | 14 | 94 |
| 445.2 | 11 | 530 | 228 | -348 | -50 | 76 |
| 461.1 | 4343 | 6901 | 9 | -243 | 193 | -5474 |
| 468.1 | 4289 | 69668 | 0 | 107 | 26 | 17285 |
| 473.8 | 1112 | 8678 | 4 | 184 | -66 | -3106 |
| 476.1 | 7089 | 6055 | 0 | -5 | 6 | -6551 |
| 480.9 | 128871 | 1938 | 30 | -243 | 1981 | -15803 |
| 484.5 | 37147 | 5609 | 44 | -496 | 1277 | -14435 |
| 488.3 | 16763 | 55489 | 1 | -240 | -132 | 30498 |
| 495.9 | 46127 | 1776 | 314 | 747 | -3805 | -9050 |
| 501.8 | 2843 | 395 | 234 | 304 | 816 | 1059 |
| 505.4 | 2692 | 16756 | 187 | -1770 | -709 | 6716 |
| 508.0 | 3571 | 4 | 20 | -9 | -269 | 123 |
| 511.4 | 1238 | 14 | 636 | -93 | -887 | 130 |
| 513.4 | 1654 | 1186 | 168 | 447 | -527 | -1401 |
| 519.9 | 21044 | 353 | 236 | 288 | -2229 | -2724 |
| 526.5 | 466 | 54 | 0 | -1 | 4 | -159 |
| 530.2 | 3172 | 2 | 1644 | -63 | 2283 | -88 |
| 531.3 | 7 | 65 | 12911 | 916 | 305 | 22 |
| 538.6 | 14 | 1124 | 1940 | -1477 | -166 | 126 |
| 541.4 | 408 | 3861 | 1580 | -2470 | -803 | 1255 |
| 553.9 | 4513 | 676 | 151 | -319 | -825 | 1747 |
| 559.9 | 582 | 8374 | 3149 | -5135 | 1353 | -2207 |
| 571.2 | 345 | 10 | 1053 | 103 | 603 | 59 |
| 581.4 | 6 | 270 | 106224 | 5356 | 789 | 40 |
| 588.0 | 59 | 2675 | 1193 | 1786 | 266 | 398 |
| 602.1 | 99 | 887 | 20055 | -4218 | -1408 | 296 |
| 606.9 | 50 | 6 | 15526 | 296 | -880 | -17 |
| 616.5 | 59 | 4056 | 232 | 971 | -117 | -487 |
| 705.6 | 362 | 0 | 0 | 0 | 13 | -2 |
| 707.9 | 55 | 4 | 2 | -3 | 10 | -15 |
| 708.7 | 1 | 0 | 8 | -1 | -3 | 0 |
| 710.5 | 2 | 7 | 3 | 5 | 3 | 4 |
| 713.2 | 1 | 12 | 0 | -2 | 0 | 3 |
| 715.0 | 0 | 8 | 0 | 2 | 0 | -1 |
| 716.2 | 0 | 146 | 18 | 52 | -3 | -8 |
| 718.9 | 0 | 1 | 2 | -1 | 0 | 0 |
| 757.5 | 0 | 2 | 1 | 2 | 0 | 1 |
| 758.6 | 5 | 3 | 1 | -2 | -2 | 4 |
| 760.9 | 3 | 0 | 9 | 0 | 5 | 0 |
| 761.2 | 3 | 0 | 1 | 0 | -2 | 0 |
| 762.0 | 1 | 0 | 9 | 1 | 3 | 0 |
| 763.3 | 4 | 0 | 0 | 0 | 1 | 0 |
| 765.2 | 1 | 2 | 15 | 6 | 4 | 1 |
| 767.4 | 24 | 1 | 41 | 7 | 31 | 6 |
| 802.7 | 3239 | 0 | 76 | 4 | 495 | 27 |
| 806.0 | 56 | 1 | 33 | -6 | -43 | 8 |
| 807.6 | 10932 | 2 | 2 | -2 | -130 | 139 |
| 809.7 | 9205 | 5 | 0 | 0 | 3 | 212 |
| 821.8 | 2 | 0 | 0 | 0 | 0 | 0 |
| 823.7 | 3 | 1 | 16 | 4 | -6 | -1 |
| 825.8 | 1 | 0 | 8 | 1 | 2 | 0 |
| 826.3 | 0 | 0 | 1 | 0 | 0 | 0 |
| 1087.0 | 47 | 91 | 31 | -53 | -38 | 65 |
| 1089.3 | 140 | 302 | 254 | -277 | -189 | 206 |
| 1092.2 | 122 | 7 | 157 | 33 | -139 | -29 |
| 1092.9 | 42 | 228 | 132 | -174 | 75 | -98 |
| 1095.5 | 73 | 76 | 59 | 67 | -66 | -74 |
| 1096.6 | 9 | 813 | 930 | -870 | 90 | -84 |
| 1098.0 | 20 | 234 | 171 | -200 | 59 | -69 |
| 1099.1 | 55 | 340 | 252 | -293 | 118 | -137 |
| 1367.1 | 29 | 4 | 378 | -40 | 105 | -11 |
| 1379.6 | 10 | 95 | 1998 | 436 | 140 | 31 |
| 1391.6 | 59 | 1044 | 8171 | 2921 | 695 | 248 |
| 1398.4 | 1829 | 3391 | 14275 | 6957 | 5110 | 2490 |
| 1403.7 | 11409 | 59524 | 312130 | 136306 | 59675 | 26060 |
| 1408.5 | 2407 | 3147 | 33 | 323 | 282 | 2753 |
| 1410.5 | 14234 | 519 | 28185 | 3824 | -20030 | -2717 |
| 1413.0 | 31455 | 10867 | 100634 | 33070 | -56262 | -18489 |
| 1419.9 | 1515 | 64 | 299 | 138 | 673 | 311 |
| 1430.0 | 664 | 48 | 1402 | 258 | -965 | -178 |
| 1433.1 | 16 | 11280 | 1767 | -4465 | 166 | -420 |
| 1435.5 | 166 | 19035 | 4 | -273 | -25 | 1776 |
| 1450.6 | 369 | 403694 | 130707 | -229708 | 6941 | -12198 |
| 1487.9 | 959 | 832 | 85 | -265 | 285 | -893 |
| 1493.9 | 402 | 1576 | 97 | 390 | 197 | 796 |
| 1542.6 | 8489 | 416 | 309 | 359 | -1621 | -1878 |
| ε∞ | 2.357 | 3.004 | 3.106 | 0.011 | -0.013 | -0.012 |

Each line is a damped oscillator, which adds S/(ω₀² − ω² − iγω) to ε∞. A harmonic calculation gives no γ, so for drawing and tabulating the curves it is set to 3 cm⁻¹ plus 2% of ω₀, which is a setting and not a result. The peaks' heights rest on that, and their areas don't. With the complex index N = √ε, the reflectivity at normal incidence is |(N − 1)/(N + 1)|² and the absorption coefficient is 4πω Im N, with ω in cm⁻¹. Where a line is strong enough for its longitudinal frequency to lie well above it compared with the damping, the real part of the permittivity along its polarisation is negative over much of the range between the two, so light of that polarisation is strongly reflected there (a reststrahlen band), with a peak reflectivity that depends on the assumed damping. The permittivity has off-diagonal entries, which mix the polarisations, so these curves from its diagonal are approximate.

| cm⁻¹ | ε xx (real, imaginary) | ε yy (real, imaginary) | ε zz (real, imaginary) | Reflectivity along x, y, z (%) | Mean absorption (cm⁻¹) |
| --- | --- | --- | --- | --- | --- |
| 20 | 6.09, 0.03 | 8.62, 0.02 | 8.08, 0.02 | 17.9 24.2 23.0 | 1.03 |
| 40 | 6.87, 0.22 | 8.81, 0.05 | 8.25, 0.04 | 20.1 24.6 23.4 | 9.53 |
| 60 | 4.18, 0.45 | 8.85, 0.09 | 8.60, 0.07 | 11.9 24.7 24.1 | 34.4 |
| 80 | 5.68, 0.12 | 9.47, 0.13 | 9.33, 0.16 | 16.7 26.0 25.7 | 24.0 |
| 100 | 7.17, 0.65 | 10.93, 0.68 | 11.55, 0.81 | 20.9 28.7 29.8 | 143 |
| 120 | 6.40, 1.08 | 9.00, 1.87 | 13.69, 11.99 | 19.2 25.6 41.2 | 1017 |
| 140 | 2.34, 3.81 | 8.91, 2.78 | 0.10, 13.48 | 19.4 26.2 47.1 | 2392 |
| 160 | 2.59, 0.75 | 9.93, 1.47 | 4.12, 0.70 | 6.4 27.2 12.0 | 427 |
| 180 | 3.90, 0.38 | 12.80, 2.79 | 5.37, 1.17 | 10.9 32.4 16.4 | 554 |
| 200 | 4.47, 0.33 | 16.01, 7.49 | 5.38, 0.66 | 12.9 38.9 16.0 | 950 |
| 220 | 4.69, 0.38 | -3.10, 6.75 | 6.32, 0.34 | 13.6 48.3 18.6 | 2258 |
| 240 | 5.15, 0.15 | 5.12, 0.98 | 7.11, 0.21 | 15.1 15.5 20.7 | 291 |
| 260 | 5.82, 0.26 | 9.33, 1.62 | 8.06, 0.97 | 17.2 26.1 23.2 | 532 |
| 280 | 6.32, 1.36 | 14.09, 3.13 | 8.45, 0.62 | 19.2 34.3 23.9 | 927 |
| 300 | 7.45, 0.82 | 2.54, 27.06 | 9.08, 0.70 | 21.7 57.0 25.2 | 4744 |
| 320 | 9.96, 3.07 | -1.66, 3.40 | 10.80, 0.79 | 28.3 39.8 28.5 | 3016 |
| 340 | -0.12, 9.05 | 2.37, 2.13 | 13.60, 2.37 | 40.8 11.4 33.3 | 4417 |
| 360 | 2.92, 1.58 | 4.54, 4.01 | 14.40, 4.64 | 10.0 21.1 35.5 | 2897 |
| 380 | 4.18, 2.35 | 7.77, 5.46 | 26.53, 15.98 | 15.5 28.2 49.8 | 4734 |
| 400 | 4.63, 1.27 | 4.70, 12.32 | -17.66, 39.06 | 14.4 40.7 72.1 | 13158 |
| 420 | 7.06, 1.73 | -1.05, 6.42 | -11.20, 4.14 | 21.4 38.9 82.8 | 9973 |
| 440 | 5.98, 2.78 | 4.11, 3.54 | -4.39, 1.71 | 20.5 19.1 75.4 | 6448 |
| 460 | 11.74, 4.07 | 8.56, 7.26 | -1.48, 0.67 | 31.8 32.0 65.9 | 5753 |
| 480 | 10.66, 28.48 | -0.64, 8.84 | 0.39, 0.48 | 55.2 41.7 6.5 | 11380 |
| 500 | -9.86, 10.11 | -4.92, 4.79 | 1.81, 0.57 | 67.6 59.9 3.1 | 12770 |
| 520 | -5.56, 5.04 | -3.28, 1.41 | 3.31, 1.07 | 62.3 71.4 9.7 | 10229 |
| 540 | -3.75, 1.27 | -1.13, 1.25 | 2.66, 1.82 | 76.9 43.6 10.3 | 8319 |
| 560 | -2.35, 0.86 | -0.70, 1.47 | 5.21, 2.12 | 72.7 31.8 17.5 | 7255 |
| 580 | -1.23, 0.33 | -0.11, 0.51 | 4.46, 12.70 | 77.1 25.1 41.5 | 9236 |
| 600 | -0.49, 0.21 | 0.33, 0.42 | -1.47, 4.81 | 68.4 7.8 38.7 | 7142 |
| 620 | -0.02, 0.14 | 0.45, 0.50 | -2.13, 1.28 | 38.7 5.5 61.0 | 5539 |
| 640 | 0.35, 0.10 | 0.85, 0.14 | -0.42, 0.42 | 6.5 0.3 46.0 | 2343 |
| 660 | 0.64, 0.08 | 1.18, 0.09 | 0.41, 0.23 | 1.3 0.2 5.1 | 727 |
| 680 | 0.87, 0.07 | 1.42, 0.07 | 0.92, 0.15 | 0.2 0.8 0.2 | 410 |
| 700 | 1.07, 0.08 | 1.61, 0.06 | 1.28, 0.11 | 0.1 1.4 0.4 | 327 |
| 720 | 1.21, 0.07 | 1.76, 0.06 | 1.55, 0.09 | 0.3 2.0 1.2 | 262 |
| 740 | 1.39, 0.07 | 1.90, 0.04 | 1.77, 0.07 | 0.7 2.5 2.0 | 215 |
| 760 | 1.58, 0.09 | 2.02, 0.04 | 1.95, 0.06 | 1.3 3.0 2.7 | 228 |
| 780 | 1.85, 0.19 | 2.13, 0.03 | 2.09, 0.05 | 2.4 3.5 3.3 | 325 |
| 800 | 2.15, 0.95 | 2.22, 0.03 | 2.22, 0.05 | 5.5 3.9 3.9 | 1153 |
| 820 | 0.80, 0.61 | 2.30, 0.03 | 2.33, 0.04 | 2.7 4.2 4.3 | 1179 |
| 840 | 1.17, 0.14 | 2.38, 0.03 | 2.43, 0.04 | 0.3 4.6 4.8 | 301 |
| 860 | 1.38, 0.07 | 2.45, 0.02 | 2.52, 0.03 | 0.7 4.9 5.2 | 168 |
| 880 | 1.50, 0.04 | 2.52, 0.02 | 2.60, 0.03 | 1.0 5.1 5.5 | 126 |
| 900 | 1.58, 0.03 | 2.58, 0.02 | 2.68, 0.03 | 1.3 5.4 5.8 | 107 |
| 920 | 1.65, 0.02 | 2.64, 0.02 | 2.75, 0.03 | 1.6 5.7 6.1 | 97.0 |
| 940 | 1.71, 0.02 | 2.69, 0.02 | 2.82, 0.03 | 1.8 5.9 6.4 | 91.4 |
| 960 | 1.76, 0.02 | 2.74, 0.02 | 2.89, 0.03 | 2.0 6.1 6.7 | 88.6 |
| 980 | 1.80, 0.02 | 2.80, 0.02 | 2.95, 0.03 | 2.1 6.3 7.0 | 87.9 |
| 1000 | 1.84, 0.01 | 2.85, 0.02 | 3.01, 0.03 | 2.3 6.5 7.2 | 89.2 |
| 1020 | 1.88, 0.01 | 2.90, 0.03 | 3.07, 0.03 | 2.4 6.8 7.5 | 93.0 |
| 1040 | 1.91, 0.01 | 2.95, 0.03 | 3.14, 0.04 | 2.6 7.0 7.8 | 101 |
| 1060 | 1.95, 0.01 | 3.01, 0.03 | 3.21, 0.04 | 2.7 7.2 8.0 | 120 |
| 1080 | 1.98, 0.02 | 3.07, 0.06 | 3.28, 0.07 | 2.8 7.5 8.3 | 195 |
| 1100 | 1.99, 0.02 | 3.06, 0.09 | 3.29, 0.10 | 2.9 7.4 8.4 | 296 |
| 1120 | 2.01, 0.01 | 3.10, 0.05 | 3.35, 0.06 | 3.0 7.6 8.6 | 165 |
| 1140 | 2.04, 0.01 | 3.17, 0.04 | 3.43, 0.06 | 3.1 7.9 8.9 | 148 |
| 1160 | 2.07, 0.01 | 3.24, 0.04 | 3.52, 0.06 | 3.2 8.2 9.3 | 156 |
| 1180 | 2.09, 0.01 | 3.30, 0.05 | 3.61, 0.07 | 3.3 8.4 9.6 | 173 |
| 1200 | 2.12, 0.01 | 3.38, 0.05 | 3.72, 0.08 | 3.4 8.7 10.1 | 199 |
| 1220 | 2.14, 0.01 | 3.46, 0.06 | 3.84, 0.09 | 3.5 9.1 10.5 | 234 |
| 1240 | 2.17, 0.02 | 3.56, 0.07 | 3.98, 0.11 | 3.7 9.4 11.0 | 282 |
| 1260 | 2.20, 0.02 | 3.67, 0.09 | 4.15, 0.15 | 3.8 9.9 11.7 | 350 |
| 1280 | 2.24, 0.03 | 3.80, 0.11 | 4.37, 0.19 | 3.9 10.4 12.5 | 448 |
| 1300 | 2.28, 0.03 | 3.97, 0.15 | 4.65, 0.26 | 4.1 11.0 13.5 | 597 |
| 1320 | 2.33, 0.05 | 4.19, 0.20 | 5.05, 0.39 | 4.4 11.8 14.8 | 841 |
| 1340 | 2.41, 0.07 | 4.49, 0.30 | 5.65, 0.64 | 4.7 12.9 16.8 | 1286 |
| 1360 | 2.53, 0.13 | 4.94, 0.49 | 6.62, 1.25 | 5.2 14.5 19.9 | 2247 |
| 1380 | 2.71, 0.32 | 5.63, 1.01 | 8.16, 3.18 | 6.2 17.0 25.3 | 4943 |
| 1400 | 2.74, 1.00 | 5.97, 2.51 | 6.56, 9.35 | 7.6 20.0 34.9 | 13857 |
| 1420 | 1.57, 1.05 | 5.83, 3.18 | -0.91, 6.56 | 4.7 20.9 38.5 | 17712 |
| 1440 | 1.57, 0.35 | 5.92, 6.96 | 0.14, 3.89 | 1.7 29.8 26.6 | 16749 |
| 1460 | 1.76, 0.16 | -1.76, 6.78 | -1.20, 2.93 | 2.0 42.4 35.5 | 22195 |
| 1480 | 1.88, 0.11 | -1.39, 2.17 | -0.44, 1.11 | 2.5 39.8 28.3 | 14565 |
| 1500 | 1.94, 0.09 | -0.20, 0.95 | 0.35, 0.56 | 2.7 22.6 7.7 | 7468 |
| 1520 | 2.02, 0.10 | 0.53, 0.51 | 0.86, 0.34 | 3.0 4.3 0.9 | 3408 |
| 1540 | 2.00, 0.18 | 0.99, 0.32 | 1.20, 0.24 | 3.0 0.6 0.5 | 2146 |
| 1560 | 1.93, 0.10 | 1.30, 0.22 | 1.45, 0.17 | 2.7 0.7 1.0 | 1320 |
| 1580 | 1.97, 0.04 | 1.53, 0.16 | 1.64, 0.13 | 2.8 1.2 1.6 | 857 |
| 1600 | 2.01, 0.03 | 1.70, 0.12 | 1.79, 0.10 | 3.0 1.8 2.1 | 622 |
| 1620 | 2.04, 0.02 | 1.83, 0.09 | 1.91, 0.08 | 3.1 2.3 2.6 | 480 |
| 1640 | 2.06, 0.01 | 1.94, 0.08 | 2.00, 0.07 | 3.2 2.7 3.0 | 385 |
| 1660 | 2.08, 0.01 | 2.03, 0.06 | 2.09, 0.06 | 3.3 3.1 3.3 | 317 |
| 1680 | 2.09, 0.01 | 2.10, 0.05 | 2.16, 0.05 | 3.3 3.4 3.6 | 267 |
| 1700 | 2.10, 0.01 | 2.17, 0.04 | 2.22, 0.04 | 3.4 3.7 3.9 | 228 |
| 1720 | 2.11, 0.01 | 2.22, 0.04 | 2.27, 0.04 | 3.4 3.9 4.1 | 198 |
| 1740 | 2.12, 0.01 | 2.27, 0.03 | 2.32, 0.03 | 3.5 4.1 4.3 | 174 |
| 1760 | 2.13, 0.01 | 2.31, 0.03 | 2.36, 0.03 | 3.5 4.3 4.5 | 154 |
| 1780 | 2.14, 0.00 | 2.35, 0.03 | 2.40, 0.03 | 3.5 4.4 4.7 | 138 |

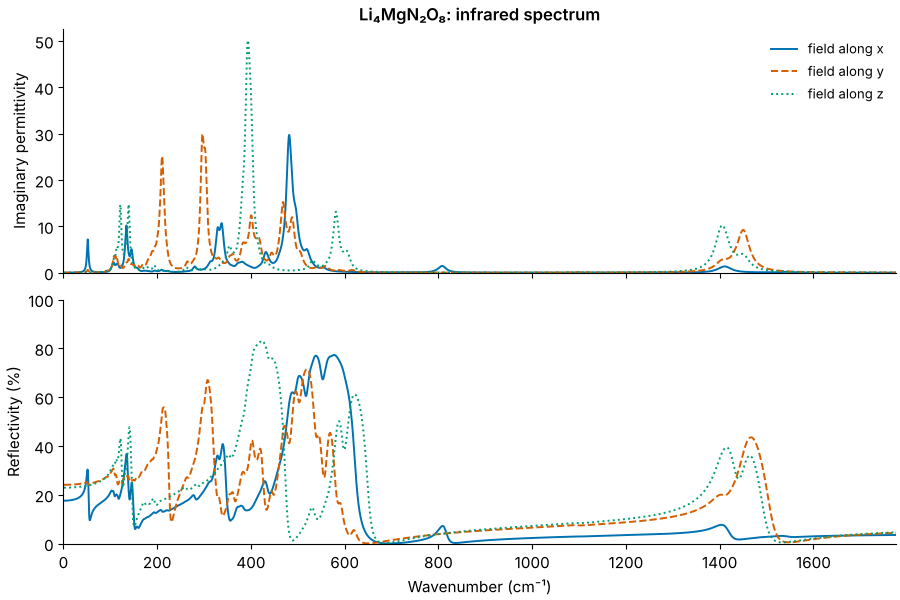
The imaginary permittivity (top) and the reflectivity at normal incidence (bottom) of ordering F1-4 (P1), for light polarised along each Cartesian axis. Each line has an assumed width of 3 cm⁻¹ plus 2% of its frequency.

Without damping, the widest bands of negative permittivity are 554–616 cm⁻¹ along x; 1451–1487 cm⁻¹ along y; 1451–1493 cm⁻¹ along z.

#### Error bars

The whole strength is 7644 ± 2 km/mol per formula unit. Worked out again, it changes by 1.9 with the Born charges raised by the program's estimate of their error.

The error bars are numerical, and rounded up. They leave out the functional's own error, which is usually the larger, and all effects of temperature.

### The polymorph's average

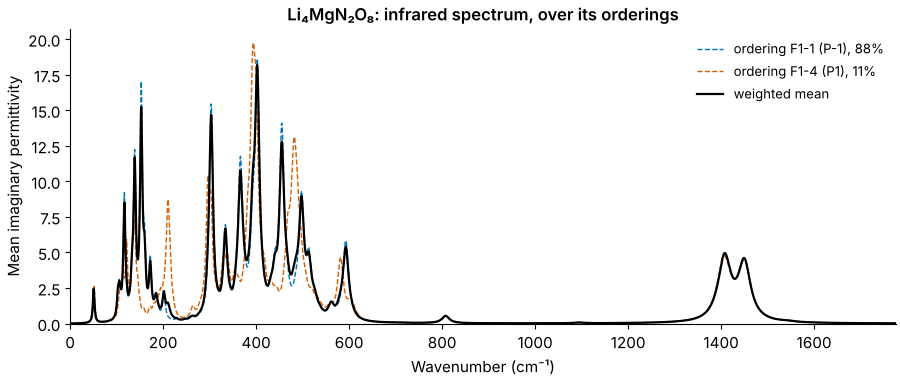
The infrared spectrum of each ordering that was calculated, with the share of the polymorph that it stands for at 300 K, and their mean, weighted by those shares alone. Real disorder would also widen the lines.

### Limits

Widths are assumed. Overtones, combinations, free carriers and the shifts that a powder's grains cause are left out.

## Raman spectrum: polymorph F1 of Li4MgN2O8

Polymorph F1 of Li4MgN2O8 has several orderings, and each that is calculated stands for those nearest to it. At 300 K, ordering F1-1 (P-1) stands for 88% and ordering F1-4 (P1) stands for 11% of the polymorph. Orderings that stand for the other 1% weren't taken further.

### Ordering F1-1 (P-1)

#### The Raman tensors

A vibration scatters light if it changes the polarisability. The modes are from r²SCAN+rVV10. Third-order perturbation theory in r²SCAN, in our DFT code, gives how a shift of each atom changes the cell's polarisability. It also gives an estimate of its own error.

It returned these slopes of the polarisability in Å², for a shift of each atom along each axis, and 0.00767 Å² as its estimate of any one's error. They were then made to sum to zero over the atoms, and averaged over the symmetry.

| Atom | Shift | xx | yy | zz | yz | xz | xy |
| --- | --- | --- | --- | --- | --- | --- | --- |
| Li1 | x | 0.0568 | -0.0508 | -0.4882 | 0.0167 | -0.3328 | -0.0979 |
| Li1 | y | 0.0795 | 0.2387 | 0.0939 | -0.2430 | 0.5116 | -0.3493 |
| Li1 | z | -2.3953 | -6.2845 | -8.8199 | 1.5157 | -0.1010 | 0.1513 |
| Li2 | x | 0.0213 | -0.0431 | -0.4119 | 0.1372 | 0.4221 | 0.0522 |
| Li2 | y | -0.0856 | -0.0968 | -0.0661 | 0.1754 | 0.3092 | -0.2987 |
| Li2 | z | 2.3732 | 6.3677 | 8.7125 | -1.4109 | -0.1551 | 0.2762 |
| Li3 | x | 0.0285 | -0.0534 | 0.1183 | -0.0602 | -0.5927 | 0.0191 |
| Li3 | y | -0.0340 | -0.2971 | -0.2688 | 0.8756 | 0.8682 | -0.6210 |
| Li3 | z | -1.6157 | -3.0731 | -4.9749 | 0.6406 | 0.3306 | -0.1244 |
| Li4 | x | -0.0176 | -0.0488 | 0.0165 | -0.0367 | -0.1225 | 0.0542 |
| Li4 | y | -0.0078 | 0.0236 | 0.0786 | -0.0864 | 0.6882 | -0.8902 |
| Li4 | z | -0.0116 | -0.0037 | -0.0763 | 0.0550 | 0.1283 | 0.0930 |
| Li5 | x | -0.0285 | 0.0534 | -0.1183 | 0.0602 | 0.5927 | -0.0191 |
| Li5 | y | 0.0340 | 0.2971 | 0.2688 | -0.8756 | -0.8682 | 0.6210 |
| Li5 | z | 1.6157 | 3.0731 | 4.9749 | -0.6406 | -0.3306 | 0.1244 |
| Li6 | x | -0.0023 | -0.0561 | 0.2034 | 0.0946 | -0.4642 | -0.0448 |
| Li6 | y | 0.0983 | 0.2535 | 0.1110 | -0.1618 | -0.4797 | 0.3232 |
| Li6 | z | -2.4085 | -6.0686 | -8.5691 | 1.4664 | 0.1093 | -0.1481 |
| Li7 | x | 0.0023 | 0.0561 | -0.2034 | -0.0946 | 0.4642 | 0.0448 |
| Li7 | y | -0.0983 | -0.2535 | -0.1110 | 0.1618 | 0.4797 | -0.3232 |
| Li7 | z | 2.4085 | 6.0686 | 8.5691 | -1.4664 | -0.1093 | 0.1481 |
| Li8 | x | -0.0242 | -0.0030 | -0.0091 | -0.0892 | 0.1204 | -0.0557 |
| Li8 | y | 0.0005 | 0.0012 | 0.0115 | -0.0017 | 0.7161 | -0.9176 |
| Li8 | z | 0.0139 | 0.0020 | 0.0656 | -0.0619 | 0.1098 | 0.1511 |
| Li9 | x | -0.0213 | 0.0431 | 0.4119 | -0.1372 | -0.4221 | -0.0522 |
| Li9 | y | 0.0856 | 0.0968 | 0.0661 | -0.1754 | -0.3092 | 0.2987 |
| Li9 | z | -2.3732 | -6.3677 | -8.7125 | 1.4109 | 0.1551 | -0.2762 |
| Li10 | x | -0.0568 | 0.0508 | 0.4882 | -0.0167 | 0.3328 | 0.0979 |
| Li10 | y | -0.0795 | -0.2387 | -0.0939 | 0.2430 | -0.5116 | 0.3493 |
| Li10 | z | 2.3953 | 6.2845 | 8.8199 | -1.5157 | 0.1010 | -0.1513 |
| Li11 | x | -0.0383 | -0.1470 | -0.2696 | 0.4546 | -0.6040 | 0.0564 |
| Li11 | y | -0.0046 | -0.3730 | -0.3996 | 1.0219 | -0.6856 | 0.5742 |
| Li11 | z | -1.5957 | -3.1108 | -5.0259 | 0.7324 | -0.3532 | 0.1974 |
| Li12 | x | 0.0242 | 0.0030 | 0.0091 | 0.0892 | -0.1204 | 0.0557 |
| Li12 | y | -0.0005 | -0.0012 | -0.0115 | 0.0017 | -0.7161 | 0.9176 |
| Li12 | z | -0.0139 | -0.0020 | -0.0656 | 0.0619 | -0.1098 | -0.1511 |
| Li13 | x | 0.0383 | 0.1470 | 0.2696 | -0.4546 | 0.6040 | -0.0564 |
| Li13 | y | 0.0046 | 0.3730 | 0.3996 | -1.0219 | 0.6856 | -0.5742 |
| Li13 | z | 1.5957 | 3.1108 | 5.0259 | -0.7324 | 0.3532 | -0.1974 |
| Li14 | x | -0.0343 | 0.0606 | -0.1257 | 0.0579 | -0.5475 | 0.0202 |
| Li14 | y | 0.0959 | 0.1290 | 0.1237 | -0.1598 | 0.3144 | -0.2835 |
| Li14 | z | -2.3479 | -6.1827 | -8.5631 | 1.4502 | -0.1600 | 0.2914 |
| Li15 | x | 0.0343 | -0.0606 | 0.1257 | -0.0579 | 0.5475 | -0.0202 |
| Li15 | y | -0.0959 | -0.1290 | -0.1237 | 0.1598 | -0.3144 | 0.2835 |
| Li15 | z | 2.3479 | 6.1827 | 8.5631 | -1.4502 | 0.1600 | -0.2914 |
| Li16 | x | 0.0176 | 0.0488 | -0.0165 | 0.0367 | 0.1225 | -0.0542 |
| Li16 | y | 0.0078 | -0.0236 | -0.0786 | 0.0864 | -0.6882 | 0.8902 |
| Li16 | z | 0.0116 | 0.0037 | 0.0763 | -0.0550 | -0.1283 | -0.0930 |
| N1 | x | 1.5174 | -0.1685 | 2.4167 | -0.3626 | 1.5842 | 0.1200 |
| N1 | y | 0.2672 | 0.9143 | -1.5697 | -0.3342 | -0.0146 | -0.5705 |
| N1 | z | 2.0435 | 4.0909 | 10.7107 | -2.8424 | 0.0440 | -0.5079 |
| N2 | x | 1.4863 | -0.0447 | 2.5745 | -0.2838 | -1.6465 | 0.3109 |
| N2 | y | -0.2940 | -0.8635 | 1.6158 | 0.2858 | -0.0151 | -0.7151 |
| N2 | z | -2.0118 | -4.0486 | -10.7090 | 2.8334 | 0.1869 | -0.4333 |
| N3 | x | -1.4863 | 0.0447 | -2.5745 | 0.2838 | 1.6465 | -0.3109 |
| N3 | y | 0.2940 | 0.8635 | -1.6158 | -0.2858 | 0.0151 | 0.7151 |
| N3 | z | 2.0118 | 4.0486 | 10.7090 | -2.8334 | -0.1869 | 0.4333 |
| N4 | x | 1.1445 | -0.1736 | 1.4315 | -0.0333 | -1.6195 | -0.1598 |
| N4 | y | -0.2808 | -1.1404 | 1.5124 | 0.2675 | 0.0749 | -0.6411 |
| N4 | z | -2.0371 | -3.8877 | -11.0553 | 2.6613 | -0.0560 | -0.3438 |
| N5 | x | -1.1445 | 0.1736 | -1.4315 | 0.0333 | 1.6195 | 0.1598 |
| N5 | y | 0.2808 | 1.1404 | -1.5124 | -0.2675 | -0.0749 | 0.6411 |
| N5 | z | 2.0371 | 3.8877 | 11.0553 | -2.6613 | 0.0560 | 0.3438 |
| N6 | x | -1.2044 | 0.0273 | -1.6198 | 0.1906 | -1.6226 | 0.3617 |
| N6 | y | -0.2626 | -1.1269 | 1.5158 | 0.2919 | -0.0114 | 0.7399 |
| N6 | z | -1.9861 | -3.8809 | -11.0563 | 2.5710 | -0.0727 | 0.3864 |
| N7 | x | 1.2044 | -0.0273 | 1.6198 | -0.1906 | 1.6226 | -0.3617 |
| N7 | y | 0.2626 | 1.1269 | -1.5158 | -0.2919 | 0.0114 | -0.7399 |
| N7 | z | 1.9861 | 3.8809 | 11.0563 | -2.5710 | 0.0727 | -0.3864 |
| N8 | x | -1.5174 | 0.1685 | -2.4167 | 0.3626 | -1.5842 | -0.1200 |
| N8 | y | -0.2672 | -0.9143 | 1.5697 | 0.3342 | 0.0146 | 0.5705 |
| N8 | z | -2.0435 | -4.0909 | -10.7107 | 2.8424 | -0.0440 | 0.5079 |
| O1 | x | 0.0841 | 0.5325 | -0.2789 | 0.5677 | 0.4250 | 0.6419 |
| O1 | y | 1.1032 | 6.1113 | 3.0547 | 1.5590 | -0.3851 | 0.7353 |
| O1 | z | 1.2367 | 3.3339 | 5.7285 | 1.5444 | 0.0382 | 0.3763 |
| O2 | x | 0.4638 | -0.2559 | -0.2274 | 0.5801 | -0.6549 | 0.2079 |
| O2 | y | -0.4993 | -2.0043 | -1.1724 | 0.5643 | -0.6261 | 0.5987 |
| O2 | z | -0.4401 | -3.7595 | -5.9862 | 1.7106 | 0.1674 | 0.0948 |
| O3 | x | 0.0485 | 0.3876 | 0.1918 | 0.3710 | -0.5312 | -0.6578 |
| O3 | y | -1.1477 | -6.1610 | -3.8510 | -0.9530 | -0.9925 | 0.8169 |
| O3 | z | -1.1797 | -3.4438 | -6.3851 | -0.8351 | -0.7187 | 0.5461 |
| O4 | x | 0.4947 | -0.3439 | -0.2635 | 0.4729 | 0.5892 | 0.0030 |
| O4 | y | -0.4543 | -1.6041 | -0.9128 | -0.2306 | -0.9681 | 0.8342 |
| O4 | z | 0.4086 | 3.2877 | 5.5971 | -0.4520 | -0.0299 | 0.1941 |
| O5 | x | -2.5806 | -1.3544 | -2.3560 | -0.4105 | 1.4768 | -0.4107 |
| O5 | y | -1.0145 | -3.9507 | -5.1808 | 4.7746 | -0.5931 | 0.2753 |
| O5 | z | 3.9051 | 10.9032 | 19.6102 | -4.3738 | 0.3717 | -0.7919 |
| O6 | x | -1.2893 | -1.6053 | -1.5725 | 1.0681 | -0.4113 | -1.2630 |
| O6 | y | -2.4037 | -10.4752 | -7.1260 | 2.2490 | -1.0334 | 0.1565 |
| O6 | z | -0.5586 | -1.2908 | -2.6010 | -1.6347 | -0.6952 | -0.3734 |
| O7 | x | -1.1903 | -1.4707 | -1.2501 | 0.9447 | 0.5282 | 0.9866 |
| O7 | y | 2.5034 | 10.3607 | 7.0303 | -1.8895 | -1.1516 | 0.5133 |
| O7 | z | 0.4063 | 1.2129 | 2.5639 | 1.7011 | -0.5984 | -0.2573 |
| O8 | x | -2.7768 | -1.8949 | -3.7170 | -0.3209 | -1.6009 | 0.5220 |
| O8 | y | 1.1013 | 4.2573 | 5.0518 | -4.3715 | -0.1150 | 0.0623 |
| O8 | z | -4.0788 | -10.7297 | -18.6717 | 3.6591 | -1.0215 | -0.2668 |
| O9 | x | -0.1024 | -0.4909 | 0.2895 | -0.5040 | 0.4637 | 0.8985 |
| O9 | y | 1.1315 | 6.2283 | 3.2262 | 1.6903 | 0.4354 | -1.0762 |
| O9 | z | 1.2478 | 3.3937 | 5.9508 | 1.7012 | 0.0447 | -0.6349 |
| O10 | x | -0.3833 | -0.3188 | -0.5597 | 0.6118 | -0.4511 | -0.1174 |
| O10 | y | 0.4843 | 1.6421 | 0.8796 | 0.2004 | -1.0370 | 0.7884 |
| O10 | z | -0.3850 | -3.3794 | -5.5594 | 0.5242 | -0.4333 | 0.3154 |
| O11 | x | 0.1024 | 0.4909 | -0.2895 | 0.5040 | -0.4637 | -0.8985 |
| O11 | y | -1.1315 | -6.2283 | -3.2262 | -1.6903 | -0.4354 | 1.0762 |
| O11 | z | -1.2478 | -3.3937 | -5.9508 | -1.7012 | -0.0447 | 0.6349 |
| O12 | x | -0.4638 | 0.2559 | 0.2274 | -0.5801 | 0.6549 | -0.2079 |
| O12 | y | 0.4993 | 2.0043 | 1.1724 | -0.5643 | 0.6261 | -0.5987 |
| O12 | z | 0.4401 | 3.7595 | 5.9862 | -1.7106 | -0.1674 | -0.0948 |
| O13 | x | -2.6678 | -1.9999 | -3.8943 | -0.2945 | 1.6416 | -0.4478 |
| O13 | y | -1.2961 | -4.1240 | -4.8607 | 4.3512 | -0.2522 | 0.1824 |
| O13 | z | 4.2204 | 10.8810 | 19.0567 | -3.4526 | -0.9748 | -0.5736 |
| O14 | x | -1.3212 | -1.5145 | -0.8060 | 0.7602 | -0.4273 | -0.9903 |
| O14 | y | -2.5133 | -10.2966 | -6.4057 | 1.2287 | -0.3729 | 0.1324 |
| O14 | z | -0.3946 | -1.5017 | -2.4866 | -1.6420 | -0.6662 | -0.2728 |
| O15 | x | 1.2893 | 1.6053 | 1.5725 | -1.0681 | 0.4113 | 1.2630 |
| O15 | y | 2.4037 | 10.4752 | 7.1260 | -2.2490 | 1.0334 | -0.1565 |
| O15 | z | 0.5586 | 1.2908 | 2.6010 | 1.6347 | 0.6952 | 0.3734 |
| O16 | x | 2.6678 | 1.9999 | 3.8943 | 0.2945 | -1.6416 | 0.4478 |
| O16 | y | 1.2961 | 4.1240 | 4.8607 | -4.3512 | 0.2522 | -0.1824 |
| O16 | z | -4.2204 | -10.8810 | -19.0567 | 3.4526 | 0.9748 | 0.5736 |
| O17 | x | -0.0485 | -0.3876 | -0.1918 | -0.3710 | 0.5312 | 0.6578 |
| O17 | y | 1.1477 | 6.1610 | 3.8510 | 0.9530 | 0.9925 | -0.8169 |
| O17 | z | 1.1797 | 3.4438 | 6.3851 | 0.8351 | 0.7187 | -0.5461 |
| O18 | x | 0.4062 | 0.1962 | 0.4604 | -0.2543 | -0.5596 | 0.1726 |
| O18 | y | -0.5584 | -1.8571 | -1.0870 | 0.2979 | 0.5864 | -0.5109 |
| O18 | z | -0.4216 | -3.7730 | -5.8221 | 1.7243 | 0.1881 | 0.0086 |
| O19 | x | -0.0841 | -0.5325 | 0.2789 | -0.5677 | -0.4250 | -0.6419 |
| O19 | y | -1.1032 | -6.1113 | -3.0547 | -1.5590 | 0.3851 | -0.7353 |
| O19 | z | -1.2367 | -3.3339 | -5.7285 | -1.5444 | -0.0382 | -0.3763 |
| O20 | x | 0.3833 | 0.3188 | 0.5597 | -0.6118 | 0.4511 | 0.1174 |
| O20 | y | -0.4843 | -1.6421 | -0.8796 | -0.2004 | 1.0370 | -0.7884 |
| O20 | z | 0.3850 | 3.3794 | 5.5594 | -0.5242 | 0.4333 | -0.3154 |
| O21 | x | 2.7768 | 1.8949 | 3.7170 | 0.3209 | 1.6009 | -0.5220 |
| O21 | y | -1.1013 | -4.2573 | -5.0518 | 4.3715 | 0.1150 | -0.0623 |
| O21 | z | 4.0788 | 10.7297 | 18.6717 | -3.6591 | 1.0215 | 0.2668 |
| O22 | x | 1.3432 | 1.5584 | 0.9698 | -0.7540 | -0.2701 | -1.2658 |
| O22 | y | -2.4174 | -10.3725 | -6.3154 | 1.4311 | 0.2563 | 0.2199 |
| O22 | z | -0.5462 | -1.5886 | -2.5929 | -1.6126 | 0.7619 | 0.4026 |
| O23 | x | 1.3212 | 1.5145 | 0.8060 | -0.7602 | 0.4273 | 0.9903 |
| O23 | y | 2.5133 | 10.2966 | 6.4057 | -1.2287 | 0.3729 | -0.1324 |
| O23 | z | 0.3946 | 1.5017 | 2.4866 | 1.6420 | 0.6662 | 0.2728 |
| O24 | x | 2.5806 | 1.3544 | 2.3560 | 0.4105 | -1.4768 | 0.4107 |
| O24 | y | 1.0145 | 3.9507 | 5.1808 | -4.7746 | 0.5931 | -0.2753 |
| O24 | z | -3.9051 | -10.9032 | -19.6102 | 4.3738 | -0.3717 | 0.7919 |
| O25 | x | 0.1046 | 0.3926 | 0.2546 | 0.4655 | 0.5862 | 0.9486 |
| O25 | y | 1.2050 | 6.1989 | 3.8646 | 1.2946 | -1.0218 | 1.1778 |
| O25 | z | 1.2105 | 3.4221 | 6.3890 | 1.1369 | -0.7754 | 0.8149 |
| O26 | x | -0.4947 | 0.3439 | 0.2635 | -0.4729 | -0.5892 | -0.0030 |
| O26 | y | 0.4543 | 1.6041 | 0.9128 | 0.2306 | 0.9681 | -0.8342 |
| O26 | z | -0.4086 | -3.2877 | -5.5971 | 0.4520 | 0.0299 | -0.1941 |
| O27 | x | -0.1046 | -0.3926 | -0.2546 | -0.4655 | -0.5862 | -0.9486 |
| O27 | y | -1.2050 | -6.1989 | -3.8646 | -1.2946 | 1.0218 | -1.1778 |
| O27 | z | -1.2105 | -3.4221 | -6.3890 | -1.1369 | 0.7754 | -0.8149 |
| O28 | x | -0.4062 | -0.1962 | -0.4604 | 0.2543 | 0.5596 | -0.1726 |
| O28 | y | 0.5584 | 1.8571 | 1.0870 | -0.2979 | -0.5864 | 0.5109 |
| O28 | z | 0.4216 | 3.7730 | 5.8221 | -1.7243 | -0.1881 | -0.0086 |
| O29 | x | 2.5033 | 1.4254 | 2.4894 | 0.4778 | 1.5116 | -0.4121 |
| O29 | y | -1.2682 | -3.8029 | -4.8244 | 4.6233 | 0.6623 | -0.3386 |
| O29 | z | 4.0536 | 10.9258 | 19.6796 | -3.9561 | -0.4144 | 0.8927 |
| O30 | x | 1.1903 | 1.4707 | 1.2501 | -0.9447 | -0.5282 | -0.9866 |
| O30 | y | -2.5034 | -10.3607 | -7.0303 | 1.8895 | 1.1516 | -0.5133 |
| O30 | z | -0.4063 | -1.2129 | -2.5639 | -1.7011 | 0.5984 | 0.2573 |
| O31 | x | -1.3432 | -1.5584 | -0.9698 | 0.7540 | 0.2701 | 1.2658 |
| O31 | y | 2.4174 | 10.3725 | 6.3154 | -1.4311 | -0.2563 | -0.2199 |
| O31 | z | 0.5462 | 1.5886 | 2.5929 | 1.6126 | -0.7619 | -0.4026 |
| O32 | x | -2.5033 | -1.4254 | -2.4894 | -0.4778 | -1.5116 | 0.4121 |
| O32 | y | 1.2682 | 3.8029 | 4.8244 | -4.6233 | -0.6623 | 0.3386 |
| O32 | z | -4.0536 | -10.9258 | -19.6796 | 3.9561 | 0.4144 | -0.8927 |
| Mg1 | x | 0.0600 | 0.0935 | -0.0603 | -0.2956 | -1.2540 | 0.1283 |
| Mg1 | y | -0.0796 | -0.3143 | -0.2453 | 1.1203 | 1.2102 | -1.1932 |
| Mg1 | z | -2.9761 | -6.5327 | -10.0636 | 1.3859 | 0.6679 | -0.3257 |
| Mg2 | x | 0.0443 | -0.2494 | -0.3061 | 0.2705 | 1.2636 | -0.1033 |
| Mg2 | y | 0.0243 | 0.3057 | 0.3360 | -1.2000 | 1.7485 | -1.2831 |
| Mg2 | z | 2.9427 | 6.5793 | 10.1560 | -1.4039 | 0.6559 | -0.2451 |
| Mg3 | x | -0.0443 | 0.2494 | 0.3061 | -0.2705 | -1.2636 | 0.1033 |
| Mg3 | y | -0.0243 | -0.3057 | -0.3360 | 1.2000 | -1.7485 | 1.2831 |
| Mg3 | z | -2.9427 | -6.5793 | -10.1560 | 1.4039 | -0.6559 | 0.2451 |
| Mg4 | x | -0.0600 | -0.0935 | 0.0603 | 0.2956 | 1.2540 | -0.1283 |
| Mg4 | y | 0.0796 | 0.3143 | 0.2453 | -1.1203 | -1.2102 | 1.1932 |
| Mg4 | z | 2.9761 | 6.5327 | 10.0636 | -1.3859 | -0.6679 | 0.3257 |

Summing over the atoms with a mode's eigenvector, over the roots of the masses, gives its Raman tensor, in Å²/√amu. A degenerate mode has one for each partner.

| cm⁻¹ | Symmetry | xx | yy | zz | yz | xz | xy |
| --- | --- | --- | --- | --- | --- | --- | --- |
| 93.8 | Ag | -0.003 | 0.009 | 0.005 | 0.012 | 0.203 | 0.114 |
| 105.9 | Ag | -0.303 | 0.165 | -0.391 | 0.254 | 0.007 | -0.006 |
| 109.6 | Ag | 0.050 | 0.250 | 0.476 | -0.314 | 0.021 | -0.056 |
| 116.4 | Ag | 0.143 | -0.580 | -0.927 | 0.680 | 0.039 | -0.062 |
| 119.8 | Ag | -0.009 | -0.044 | -0.070 | 0.014 | 0.169 | -0.287 |
| 121.5 | Ag | -0.039 | 0.309 | 0.464 | -0.296 | 0.109 | -0.123 |
| 127.2 | Ag | 0.036 | -0.340 | -0.072 | 0.169 | 0.124 | -0.051 |
| 132.6 | Ag | 0.038 | -0.251 | -0.106 | 0.193 | 0.316 | -0.240 |
| 133.9 | Ag | 0.109 | -0.664 | -0.214 | 0.505 | -0.142 | 0.079 |
| 145.2 | Ag | -0.014 | -0.284 | -0.154 | -0.022 | -0.027 | 0.003 |
| 149.6 | Ag | -0.015 | -1.562 | -1.103 | 0.056 | -0.028 | 0.029 |
| 159.9 | Ag | 0.036 | -0.130 | -0.152 | -0.075 | 0.069 | -0.500 |
| 163.7 | Ag | -0.073 | 0.214 | 0.352 | 0.015 | -0.059 | -0.371 |
| 169.5 | Ag | -0.017 | 0.182 | 0.421 | -0.169 | -0.102 | 0.229 |
| 176.2 | Ag | 0.099 | 0.340 | 0.714 | -0.149 | 0.065 | -0.135 |
| 177.5 | Ag | -0.445 | 0.609 | 1.709 | -0.699 | -0.070 | 0.029 |
| 180.6 | Ag | -0.206 | 0.298 | 0.788 | -0.488 | 0.145 | -0.183 |
| 184.4 | Ag | 0.051 | -0.250 | -0.531 | 0.357 | -0.062 | -0.402 |
| 188.9 | Ag | -0.405 | 0.679 | 1.323 | -1.211 | -0.006 | -0.083 |
| 190.1 | Ag | -0.074 | 0.025 | 0.052 | -0.100 | 0.546 | 0.348 |
| 200.1 | Ag | -0.029 | 0.034 | -0.025 | 0.009 | 0.023 | -0.071 |
| 203.6 | Ag | 0.018 | -0.028 | 0.021 | -0.101 | -0.079 | 0.009 |
| 205.8 | Ag | -0.042 | 0.049 | 0.137 | -0.111 | -0.089 | 0.084 |
| 209.8 | Ag | -0.026 | -0.033 | -0.122 | 0.103 | 0.327 | 0.208 |
| 215.9 | Ag | 0.395 | -0.369 | 0.176 | 0.069 | 0.098 | 0.003 |
| 226.5 | Ag | 0.071 | -0.372 | -0.227 | 0.092 | 0.018 | 0.045 |
| 230.8 | Ag | 0.023 | -0.050 | 0.005 | 0.053 | -0.463 | 0.160 |
| 252.4 | Ag | 0.027 | -0.104 | -0.127 | 0.139 | -0.209 | 0.047 |
| 263.2 | Ag | 0.005 | -0.001 | 0.157 | -0.018 | 0.194 | 0.010 |
| 269.1 | Ag | 0.032 | -0.031 | -0.027 | 0.189 | -0.162 | 0.002 |
| 277.2 | Ag | 0.394 | 0.802 | 1.448 | -0.003 | 0.008 | -0.014 |
| 294.7 | Ag | 0.063 | 0.010 | -0.040 | 0.112 | -0.025 | 0.015 |
| 311.2 | Ag | -0.029 | -0.012 | -0.006 | -0.017 | 0.012 | -0.005 |
| 317.8 | Ag | 0.143 | 0.259 | 0.151 | 0.032 | 0.014 | 0.004 |
| 322.0 | Ag | 0.186 | 0.461 | 0.253 | -0.132 | -0.005 | -0.006 |
| 326.3 | Ag | -0.018 | -0.040 | -0.009 | 0.056 | 0.087 | -0.045 |
| 333.1 | Ag | -0.087 | 0.026 | 0.653 | -0.279 | -0.021 | -0.017 |
| 337.5 | Ag | 0.038 | 0.072 | -0.144 | 0.078 | -0.062 | -0.020 |
| 345.1 | Ag | 0.086 | 0.194 | 0.271 | -0.126 | -0.306 | 0.023 |
| 347.3 | Ag | 0.008 | 0.105 | 0.231 | -0.114 | -0.136 | 0.047 |
| 350.2 | Ag | -0.017 | 0.042 | -0.008 | -0.190 | -0.354 | -0.376 |
| 354.8 | Ag | 0.077 | 0.062 | 0.011 | -0.048 | -0.299 | 0.134 |
| 358.5 | Ag | 0.132 | 0.054 | 0.062 | 0.275 | 0.535 | -0.252 |
| 378.4 | Ag | 0.151 | 0.282 | 0.042 | 0.000 | -0.277 | 0.115 |
| 382.5 | Ag | -0.399 | -0.839 | -0.829 | 0.359 | 0.098 | -0.067 |
| 388.9 | Ag | -0.719 | -1.328 | -1.249 | 0.089 | -0.067 | 0.011 |
| 394.6 | Ag | 0.067 | 0.295 | 0.258 | -0.190 | 0.418 | -0.504 |
| 405.8 | Ag | -0.354 | -0.112 | -0.579 | 0.242 | -0.212 | 0.001 |
| 406.9 | Ag | 0.306 | -0.187 | 0.364 | 0.132 | -0.028 | -0.084 |
| 411.9 | Ag | 0.418 | 0.302 | 0.874 | -0.165 | -0.244 | 0.123 |
| 431.5 | Ag | 0.125 | 0.220 | 0.237 | 0.163 | 0.009 | -0.084 |
| 441.3 | Ag | 0.041 | -0.028 | -0.106 | 0.134 | 0.104 | -0.020 |
| 447.9 | Ag | 0.034 | 0.237 | 0.193 | -0.643 | 0.225 | -0.041 |
| 466.6 | Ag | 0.128 | 0.229 | 0.339 | -0.161 | -0.006 | 0.030 |
| 481.7 | Ag | -0.691 | -1.192 | -1.666 | 0.140 | -0.092 | 0.106 |
| 492.8 | Ag | -0.081 | -0.062 | -0.133 | -0.067 | 0.096 | 0.050 |
| 501.7 | Ag | 0.160 | 0.290 | 0.293 | -0.217 | -0.343 | 0.223 |
| 505.4 | Ag | -0.042 | -0.055 | -0.137 | -0.132 | 0.035 | -0.036 |
| 511.7 | Ag | 0.018 | 0.089 | 0.325 | 0.094 | -0.016 | 0.010 |
| 526.8 | Ag | -0.170 | -0.366 | -0.472 | 0.059 | 0.317 | -0.485 |
| 534.4 | Ag | 0.241 | 0.535 | 0.755 | 0.031 | -0.360 | 0.220 |
| 536.9 | Ag | -1.752 | -3.861 | -5.203 | 0.826 | -0.081 | -0.002 |
| 565.2 | Ag | 0.003 | 0.004 | -0.018 | -0.108 | 0.171 | -0.072 |
| 576.8 | Ag | -0.307 | -0.848 | -1.139 | 0.099 | 0.510 | -0.321 |
| 602.9 | Ag | 0.959 | 3.104 | 4.427 | -0.771 | 0.826 | -0.733 |
| 607.8 | Ag | -1.866 | -5.943 | -8.489 | 1.487 | 0.357 | -0.281 |
| 708.1 | Ag | 0.033 | 0.086 | 0.042 | -0.081 | -0.357 | -0.073 |
| 711.0 | Ag | 0.024 | 0.054 | 0.012 | -0.057 | 0.679 | 0.113 |
| 714.6 | Ag | -0.126 | 0.179 | -1.057 | -0.023 | -0.012 | 0.041 |
| 718.8 | Ag | -0.425 | 0.994 | -2.971 | -0.115 | 0.003 | 0.002 |
| 757.5 | Ag | -0.019 | 0.400 | 0.546 | 1.322 | -0.103 | 0.004 |
| 759.1 | Ag | 0.030 | 0.724 | 1.289 | 2.477 | 0.034 | 0.015 |
| 761.3 | Ag | 0.021 | -0.170 | -0.199 | -0.371 | -0.315 | 0.133 |
| 762.9 | Ag | -0.044 | 0.283 | 0.421 | 0.611 | -0.121 | 0.041 |
| 806.2 | Ag | 0.538 | -1.037 | -1.662 | 0.627 | -0.218 | 0.017 |
| 807.2 | Ag | 0.106 | -0.173 | -0.260 | 0.051 | 1.238 | -0.154 |
| 824.0 | Ag | -0.087 | 0.053 | -0.490 | 0.025 | 0.018 | -0.200 |
| 825.2 | Ag | -0.001 | -0.049 | -0.012 | 0.003 | -0.027 | 0.051 |
| 1091.6 | Ag | -1.217 | -3.833 | -4.931 | 1.145 | -0.331 | 0.245 |
| 1092.7 | Ag | 0.818 | 2.441 | 3.175 | -0.607 | -0.492 | 0.597 |
| 1095.8 | Ag | -1.656 | -5.020 | -5.907 | 0.957 | -0.329 | -0.116 |
| 1097.3 | Ag | 3.197 | 9.470 | 11.224 | -1.543 | -0.173 | -0.143 |
| 1378.5 | Ag | -0.044 | -0.186 | 0.181 | 0.106 | 0.024 | -0.068 |
| 1386.7 | Ag | 0.050 | 0.122 | 0.093 | -0.087 | 0.013 | -0.045 |
| 1408.4 | Ag | -0.122 | 0.278 | -1.466 | -0.022 | 0.048 | 0.009 |
| 1412.3 | Ag | 0.317 | -0.803 | 3.544 | -0.040 | 0.027 | -0.026 |
| 1431.4 | Ag | -0.004 | -0.264 | 0.240 | 0.046 | -0.240 | 0.101 |
| 1435.4 | Ag | 0.015 | -0.066 | 0.108 | -0.006 | 0.720 | -0.168 |
| 1490.9 | Ag | -2.204 | -3.643 | -9.684 | 3.187 | -0.009 | -0.096 |
| 1491.3 | Ag | 0.346 | 0.602 | 1.570 | -0.520 | -0.144 | -0.790 |

#### The lines of a powder

A powder sees only a tensor's mean a and its anisotropy γ, summed in squares over any partners. The activity, here for each primitive cell, is 45a² + 7γ², and the depolarisation ratio is 3γ²/(45a² + 4γ²), which is 0.75 unless the mode keeps the whole symmetry. For the strongest line, at 608 cm⁻¹ (Ag), a² = 29.5170 and γ² = 40.7383 Å⁴/amu, so 45a² + 7γ² = 1613.43. A line's area is the activity times (ν₀ − ν)⁴ (n + 1)/ν, where ν₀ is the laser's 18,797 cm⁻¹ and n is the mode's occupation, here 0.057 at 300 K. As the share of the light that is sent straight back, this line's is 317 × 10⁻⁹ per cm and steradian.

| cm⁻¹ | Symmetry | a² | γ² | Activity (Å⁴/amu) | Depolarisation | Area (strongest = 100) | Kinetic energy and motion |
| --- | --- | --- | --- | --- | --- | --- | --- |
| 93.8 | Ag | 0 | 0.163 | 1.14 | 0.75 | 1.3 | O 79%, N 19%; shifts NO₃ groups |
| 105.9 | Ag | 0.0311 | 0.461 | 4.63 | 0.43 | 4.4 | O 86%; turns NO₃ groups |
| 109.6 | Ag | 0.0670 | 0.442 | 6.10 | 0.28 | 5.4 | O 82%, N 15%; shifts NO₃ groups |
| 116.4 | Ag | 0.207 | 2.30 | 25.4 | 0.37 | 20.2 | O 78%, N 19%; shifts NO₃ groups |
| 119.8 | Ag | 0.0017 | 0.335 | 2.42 | 0.71 | 1.8 | O 61% |
| 121.5 | Ag | 0.0598 | 0.543 | 6.49 | 0.34 | 4.8 | O 76%, N 17%; shifts NO₃ groups |
| 127.2 | Ag | 0.0157 | 0.251 | 2.46 | 0.44 | 1.7 | O 81%; shifts NO₃ groups |
| 132.6 | Ag | 0.0113 | 0.646 | 5.03 | 0.63 | 3.2 | O 82% |
| 133.9 | Ag | 0.0657 | 1.30 | 12.0 | 0.48 | 7.5 | O 78%; shifts NO₃ groups |
| 145.2 | Ag | 0.0227 | 0.0587 | 1.43 | 0.14 | 0.8 | O 88%; turns NO₃ groups |
| 149.6 | Ag | 0.798 | 1.91 | 49.3 | 0.13 | 25.3 | O 78%; shifts NO₃ groups |
| 159.9 | Ag | 0.0067 | 0.814 | 6.00 | 0.69 | 2.8 | O 79%; turns NO₃ groups |
| 163.7 | Ag | 0.0269 | 0.565 | 5.17 | 0.49 | 2.3 | O 79% |
| 169.5 | Ag | 0.0381 | 0.418 | 4.64 | 0.37 | 1.9 | O 80%; turns NO₃ groups |
| 176.2 | Ag | 0.148 | 0.422 | 9.60 | 0.15 | 3.7 | O 83% |
| 177.5 | Ag | 0.390 | 4.97 | 52.3 | 0.40 | 20.1 | O 68%, Li 18% |
| 180.6 | Ag | 0.0861 | 1.62 | 15.2 | 0.47 | 5.7 | O 68% |
| 184.4 | Ag | 0.0591 | 1.13 | 10.6 | 0.47 | 3.8 | O 80%; turns NO₃ groups |
| 188.9 | Ag | 0.283 | 6.71 | 59.7 | 0.51 | 20.7 | O 58%, Li 23%, Mg 15% |
| 190.1 | Ag | 0 | 1.30 | 9.11 | 0.75 | 3.1 | O 91%; turns NO₃ groups |
| 200.1 | Ag | 0 | 0.0208 | 0.148 | 0.73 | 0.0 | O 66% |
| 203.6 | Ag | 0 | 0.0516 | 0.362 | 0.75 | 0.1 | O 64%, Mg 15% |
| 205.8 | Ag | 0.0023 | 0.106 | 0.844 | 0.60 | 0.3 | O 73%; shifts NO₃ groups |
| 209.8 | Ag | 0.0037 | 0.491 | 3.60 | 0.69 | 1.1 | O 70% |
| 215.9 | Ag | 0.0045 | 0.507 | 3.75 | 0.68 | 1.0 | O 89%; turns NO₃ groups |
| 226.5 | Ag | 0.0310 | 0.186 | 2.69 | 0.26 | 0.7 | O 89%; turns NO₃ groups |
| 230.8 | Ag | 0.0001 | 0.733 | 5.14 | 0.75 | 1.3 | O 44%, Li 41% |
| 252.4 | Ag | 0.0046 | 0.216 | 1.72 | 0.60 | 0.4 | O 71%, Li 19% |
| 263.2 | Ag | 0.0029 | 0.138 | 1.10 | 0.61 | 0.2 | O 64%, Li 25% |
| 269.1 | Ag | 0.0001 | 0.190 | 1.33 | 0.75 | 0.3 | O 56%, Li 41% |
| 277.2 | Ag | 0.777 | 0.848 | 40.9 | 0.07 | 7.7 | Mg 55%, O 30% |
| 294.7 | Ag | 0.0001 | 0.0481 | 0.342 | 0.73 | 0.1 | Li 51%, Mg 28%, O 21% |
| 311.2 | Ag | 0.0002 | 0.0018 | 0.0236 | 0.30 | 0.0 | Li 84% |
| 317.8 | Ag | 0.0339 | 0.0163 | 1.64 | 0.03 | 0.3 | Li 71%, O 18% |
| 322.0 | Ag | 0.0901 | 0.114 | 4.85 | 0.08 | 0.7 | Li 74% |
| 326.3 | Ag | 0.0005 | 0.0388 | 0.294 | 0.66 | 0.0 | Li 89% |
| 333.1 | Ag | 0.0390 | 0.711 | 6.73 | 0.46 | 1.0 | Li 74%, O 16% |
| 337.5 | Ag | 0.0001 | 0.0714 | 0.505 | 0.74 | 0.1 | Li 63%, Mg 22% |
| 345.1 | Ag | 0.0338 | 0.356 | 4.01 | 0.36 | 0.5 | Li 57%, O 22%, Mg 21% |
| 347.3 | Ag | 0.0131 | 0.139 | 1.56 | 0.36 | 0.2 | Li 81% |
| 350.2 | Ag | 0 | 0.911 | 6.38 | 0.75 | 0.8 | Li 71%, O 21% |
| 354.8 | Ag | 0.0025 | 0.332 | 2.44 | 0.69 | 0.3 | Li 62%, O 27% |
| 358.5 | Ag | 0.0068 | 1.28 | 9.28 | 0.71 | 1.2 | Li 60%, O 29% |
| 378.4 | Ag | 0.0251 | 0.313 | 3.32 | 0.39 | 0.4 | Li 80% |
| 382.5 | Ag | 0.475 | 0.618 | 25.7 | 0.08 | 3.0 | Li 62%, O 34% |
| 388.9 | Ag | 1.21 | 0.367 | 56.9 | 0.02 | 6.5 | O 69%, Li 29% |
| 394.6 | Ag | 0.0426 | 1.44 | 12.0 | 0.56 | 1.3 | Li 64%, O 33% |
| 405.8 | Ag | 0.121 | 0.475 | 8.78 | 0.19 | 0.9 | Li 51%, O 39% |
| 406.9 | Ag | 0.0259 | 0.351 | 3.63 | 0.41 | 0.4 | Li 57%, O 37% |
| 411.9 | Ag | 0.282 | 0.581 | 16.8 | 0.12 | 1.8 | O 60%, Li 22%, Mg 18% |
| 431.5 | Ag | 0.0377 | 0.112 | 2.48 | 0.16 | 0.2 | Li 73%, O 23% |
| 441.3 | Ag | 0.0009 | 0.104 | 0.771 | 0.68 | 0.1 | Li 88% |
| 447.9 | Ag | 0.0240 | 1.43 | 11.1 | 0.63 | 1.0 | Li 60%, Mg 34% |
| 466.6 | Ag | 0.0540 | 0.114 | 3.23 | 0.12 | 0.3 | Li 63%, O 27% |
| 481.7 | Ag | 1.40 | 0.831 | 68.8 | 0.04 | 5.8 | Li 87% |
| 492.8 | Ag | 0.0084 | 0.0526 | 0.747 | 0.27 | 0.1 | O 58%, Li 34% |
| 501.7 | Ag | 0.0614 | 0.661 | 7.39 | 0.37 | 0.6 | Li 47%, O 41% |
| 505.4 | Ag | 0.0061 | 0.0680 | 0.749 | 0.37 | 0.1 | Li 79% |
| 511.7 | Ag | 0.0207 | 0.105 | 1.67 | 0.23 | 0.1 | O 61%, Li 20%, Mg 20%; stretches Mg–O |
| 526.8 | Ag | 0.113 | 1.09 | 12.7 | 0.35 | 1.0 | Li 59%, O 37% |
| 534.4 | Ag | 0.261 | 0.737 | 16.9 | 0.15 | 1.2 | O 53%, Li 43% |
| 536.9 | Ag | 13.0 | 11.1 | 663 | 0.05 | 48.4 | O 64%, Li 29% |
| 565.2 | Ag | 0 | 0.139 | 0.971 | 0.75 | 0.1 | Mg 48%, Li 34%, O 18%; stretches Mg–O |
| 576.8 | Ag | 0.585 | 1.65 | 37.9 | 0.15 | 2.5 | O 56%, Li 26%, Mg 18%; stretches Mg–O |
| 602.9 | Ag | 8.01 | 14.6 | 463 | 0.10 | 29.0 | Li 43%, O 39%, Mg 17% |
| 607.8 | Ag | 29.5 | 40.7 | 1613 | 0.08 | 100.0 | Li 52%, O 44% |
| 708.1 | Ag | 0.0029 | 0.419 | 3.07 | 0.70 | 0.2 | O 92%; bends NO₃ groups |
| 711.0 | Ag | 0.0009 | 1.43 | 10.1 | 0.74 | 0.5 | O 92%; bends NO₃ groups |
| 714.6 | Ag | 0.112 | 1.25 | 13.8 | 0.37 | 0.7 | O 92%; bends NO₃ groups |
| 718.8 | Ag | 0.641 | 12.1 | 114 | 0.47 | 5.7 | O 92%; bends NO₃ groups |
| 757.5 | Ag | 0.0953 | 5.53 | 43.0 | 0.63 | 2.0 | O 93%; bends NO₃ groups |
| 759.1 | Ag | 0.464 | 19.6 | 158 | 0.59 | 7.4 | O 93%; bends NO₃ groups |
| 761.3 | Ag | 0.0135 | 0.806 | 6.25 | 0.63 | 0.3 | O 93%; bends NO₃ groups |
| 762.9 | Ag | 0.0484 | 1.34 | 11.5 | 0.53 | 0.5 | O 93%; bends NO₃ groups |
| 806.2 | Ag | 0.519 | 5.18 | 59.6 | 0.35 | 2.6 | N 76%, O 24%; bends NO₃ groups |
| 807.2 | Ag | 0.0119 | 4.79 | 34.1 | 0.73 | 1.5 | N 76%, O 24%; bends NO₃ groups |
| 824.0 | Ag | 0.0305 | 0.361 | 3.90 | 0.39 | 0.2 | N 76%, O 24%; bends NO₃ groups |
| 825.2 | Ag | 0.0004 | 0.0120 | 0.103 | 0.54 | 0.0 | N 76%, O 24%; bends NO₃ groups |
| 1091.6 | Ag | 11.1 | 15.4 | 606 | 0.08 | 17.8 | O 99%; stretches N–O symmetrically |
| 1092.7 | Ag | 4.60 | 7.27 | 258 | 0.09 | 7.6 | O 100%; stretches N–O symmetrically |
| 1095.8 | Ag | 17.6 | 18.2 | 919 | 0.06 | 26.9 | O 100%; stretches N–O symmetrically |
| 1097.3 | Ag | 63.4 | 60.7 | 3279 | 0.06 | 96.0 | O 100%; stretches N–O symmetrically |
| 1378.5 | Ag | 0.0003 | 0.152 | 1.08 | 0.74 | 0.0 | N 71%, O 29%; stretches N–O out of phase |
| 1386.7 | Ag | 0.0079 | 0.0332 | 0.586 | 0.20 | 0.0 | N 70%, O 29%; stretches N–O out of phase |
| 1408.4 | Ag | 0.191 | 2.51 | 26.2 | 0.40 | 0.6 | N 70%, O 29%; stretches N–O out of phase |
| 1412.3 | Ag | 1.04 | 15.3 | 154 | 0.43 | 3.2 | N 71%, O 29%; stretches N–O out of phase |
| 1431.4 | Ag | 0.0001 | 0.400 | 2.80 | 0.75 | 0.1 | N 70%, O 30%; stretches N–O out of phase |
| 1435.4 | Ag | 0.0004 | 1.66 | 11.7 | 0.75 | 0.2 | N 71%, O 29%; stretches N–O out of phase |
| 1490.9 | Ag | 26.8 | 77.8 | 1750 | 0.15 | 34.3 | N 70%, O 30%; stretches N–O out of phase |
| 1491.3 | Ag | 0.704 | 4.00 | 59.7 | 0.25 | 1.2 | N 70%, O 29%; stretches N–O out of phase |

The Raman tensors are static ones, which hold for a laser well below the crystal's electronic transitions. On its k-mesh, r²SCAN+rVV10 gives 1.93 eV for both the gap and the smallest direct gap. The r²SCAN run for the field gives a gap of 1.92 eV on its own mesh. HSE06 gives 3.13 eV, on the mesh of its run in a field. The laser's 2.33 eV lies within the range of these gaps, so the light may be absorbed, and the scattering may be resonant or nearly so.

These gaps are only a guide to where absorption starts, since semilocal functionals tend to make gaps too small, a k-mesh can miss the band edges, and excitons are left out. The modes' frequencies and symmetries don't depend on the laser, but the strengths are those of scattering far from resonance, and a spectrum measured with this laser may have different ones.

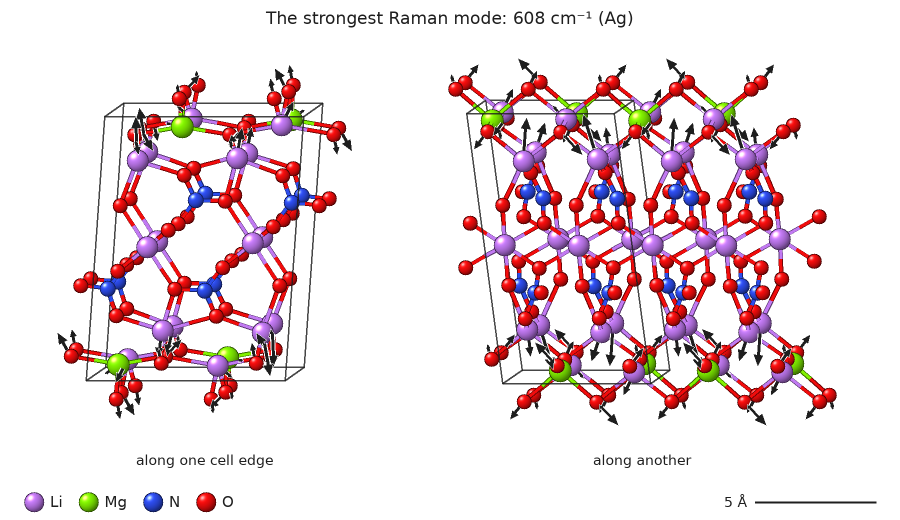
The strongest Raman mode of ordering F1-1 (P-1), at 608 cm⁻¹ (Ag). Its kinetic energy and motion: Li 52%, O 44%. The arrows give the atoms' displacements, much enlarged and seen along two edges of the cell. Those under 15% of the largest are left out.

With each line a Lorentzian of 6 cm⁻¹, an assumed width, the spectrum's peaks are as follows, in % of the tallest.

| cm⁻¹ | Height |
| --- | --- |
| 94 | 2.0 |
| 110 | 9.1 |
| 116 | 19.4 |
| 134 | 10.3 |
| 150 | 21.6 |
| 160 | 5.8 |
| 178 | 23.1 |
| 189 | 21.7 |
| 210 | 1.9 |
| 216 | 1.7 |
| 230 | 1.6 |
| 252 | 0.6 |
| 277 | 6.3 |
| 322 | 0.9 |
| 333 | 1.0 |
| 350 | 1.2 |
| 358 | 1.4 |
| 383 | 3.7 |
| 389 | 6.0 |
| 406 | 1.7 |
| 412 | 1.9 |
| 432 | 0.4 |
| 448 | 1.0 |
| 467 | 0.6 |
| 482 | 4.9 |
| 502 | 1.0 |
| 537 | 39.5 |
| 577 | 3.3 |
| 608 | 86.3 |
| 719 | 4.9 |
| 759 | 7.6 |
| 806 | 3.2 |
| 824 | 0.3 |
| 1097 | 100.0 |
| 1412 | 2.8 |
| 1435 | 0.4 |
| 1491 | 28.3 |

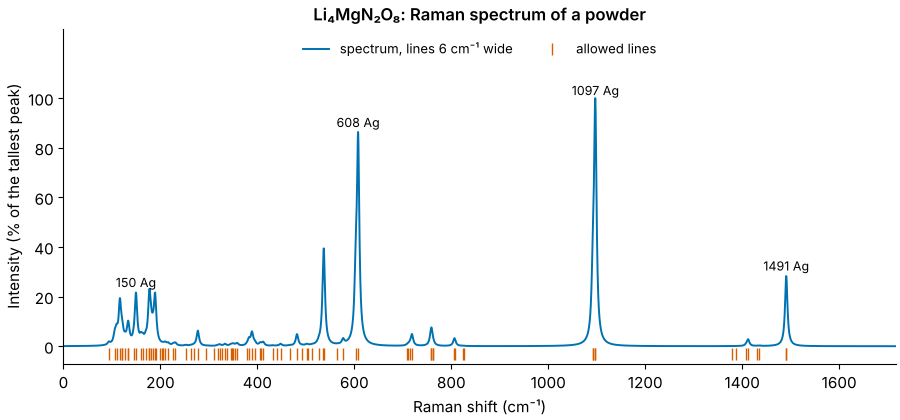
The Stokes Raman spectrum of a powder of ordering F1-1 (P-1), for a laser at 532 nm and 300 K, with resonance left out, with an assumed width of 6 cm⁻¹. The ticks mark every real line that symmetry allows.

#### Error bars

The program's estimate of 0.00767 Å² is 0% of the largest slope, 19.7 Å². An area goes as a slope's square, so the strongest lines' areas are within about 1%, and weak lines' less well.

The error bars are numerical, and rounded up. They leave out the functional's own error, which is usually the larger, and all effects of temperature.

### Ordering F1-4 (P1)

#### The Raman tensors

A vibration scatters light if it changes the polarisability. The modes are from r²SCAN+rVV10. Third-order perturbation theory in r²SCAN, in our DFT code, gives how a shift of each atom changes the cell's polarisability. It also gives an estimate of its own error.

It returned these slopes of the polarisability in Å², for a shift of each atom along each axis, and 0.00627 Å² as its estimate of any one's error. They were then made to sum to zero over the atoms, and averaged over the symmetry.

| Atom | Shift | xx | yy | zz | yz | xz | xy |
| --- | --- | --- | --- | --- | --- | --- | --- |
| Li1 | x | -0.0084 | -0.0788 | 0.1102 | -0.1317 | -0.4947 | 0.1249 |
| Li1 | y | -0.2661 | -0.0709 | -0.0352 | -0.3397 | 0.2927 | 0.2424 |
| Li1 | z | -2.4989 | -6.3751 | -8.7727 | -1.8107 | 0.3236 | 0.4287 |
| Li2 | x | -0.0573 | 0.0018 | 0.3412 | -0.0116 | 0.3692 | -0.0845 |
| Li2 | y | 0.0441 | 0.0176 | -0.0808 | -0.3179 | 0.5444 | 0.3737 |
| Li2 | z | 2.1853 | 5.6770 | 7.9761 | 1.5662 | -0.1127 | -0.1115 |
| Li3 | x | 0.0438 | 0.0183 | 0.0752 | 0.0012 | 0.0587 | -0.0319 |
| Li3 | y | -0.2547 | -0.6636 | -0.6803 | -0.8418 | 0.6906 | 0.8986 |
| Li3 | z | 0.1071 | 0.2048 | 0.1923 | 0.0970 | -0.1831 | 0.1022 |
| Li4 | x | -0.0156 | -0.0942 | -0.4426 | -0.1494 | -0.4289 | -0.0801 |
| Li4 | y | 0.0266 | -0.3421 | -0.2363 | 0.1208 | -0.5009 | -0.3512 |
| Li4 | z | -2.5287 | -6.3363 | -8.6943 | -1.2534 | 0.0699 | 0.0557 |
| Li5 | x | -0.0644 | -0.0488 | 0.1615 | 0.0528 | 0.4472 | -0.0282 |
| Li5 | y | 0.0417 | -0.1378 | -0.1096 | -0.3261 | 0.3600 | 0.3235 |
| Li5 | z | 2.1481 | 5.7905 | 7.9358 | 1.4972 | -0.0710 | 0.0086 |
| Li6 | x | -0.0057 | 0.0304 | -0.1130 | -0.1081 | -0.0538 | 0.0188 |
| Li6 | y | -0.2620 | -0.6675 | -0.7098 | -0.8854 | 0.7303 | 0.9055 |
| Li6 | z | 0.0835 | 0.2086 | 0.1011 | 0.0402 | -0.1033 | 0.1052 |
| Li7 | x | -0.0427 | -0.1797 | -0.4273 | -0.4567 | 0.7064 | 0.4707 |
| Li7 | y | -0.5778 | -2.2426 | -2.2244 | -1.1834 | 0.7130 | 0.5944 |
| Li7 | z | 1.6531 | 3.2019 | 5.0823 | 1.4992 | -0.3818 | -0.2371 |
| Li8 | x | -0.0345 | 0.0088 | -0.1582 | -0.1041 | -0.5018 | -0.1151 |
| Li8 | y | 0.0188 | -0.3827 | -0.2829 | 0.1419 | -0.4556 | -0.3237 |
| Li8 | z | -2.4966 | -6.1363 | -8.4944 | -1.2587 | 0.0595 | 0.0383 |
| Li9 | x | -0.1039 | -0.1084 | -0.4301 | -0.2956 | 0.5647 | 0.0176 |
| Li9 | y | 0.1513 | 0.3765 | 0.3191 | 0.5868 | -0.2639 | -0.2407 |
| Li9 | z | 2.6345 | 6.8299 | 9.4138 | 1.4510 | -0.3901 | -0.5986 |
| Li10 | x | 0.0957 | 0.0127 | 0.1881 | 0.1835 | -0.8254 | -0.1095 |
| Li10 | y | 0.1414 | 0.7302 | 0.7613 | 2.0379 | -0.9021 | -0.5958 |
| Li10 | z | -1.8149 | -3.9113 | -5.9601 | -0.9313 | 0.5375 | 0.3351 |
| Li11 | x | -0.0410 | -0.0198 | -0.0842 | -0.0048 | 0.0662 | 0.0664 |
| Li11 | y | 0.1954 | 0.5735 | 0.6263 | 0.8683 | -0.6208 | -0.8495 |
| Li11 | z | 0.0835 | 0.2060 | 0.2280 | 0.1241 | 0.1532 | -0.1034 |
| Li12 | x | -0.0762 | 0.0116 | 0.4420 | -0.0124 | -0.3430 | 0.2216 |
| Li12 | y | -0.2340 | -0.0551 | 0.0036 | -0.4185 | 0.2835 | 0.2578 |
| Li12 | z | -2.4763 | -6.5381 | -8.9086 | -1.8255 | 0.3200 | 0.4151 |
| Li13 | x | 0.0037 | 0.0445 | -0.3456 | 0.1181 | 0.4465 | -0.0513 |
| Li13 | y | 0.1471 | 0.4912 | 0.3047 | 0.6449 | -0.4705 | -0.2820 |
| Li13 | z | 2.6784 | 6.7335 | 9.5017 | 1.5145 | -0.3131 | -0.4408 |
| Li14 | x | 0.0199 | 0.0345 | 0.1053 | 0.3004 | -0.8276 | -0.1422 |
| Li14 | y | 0.1193 | 0.7583 | 0.8107 | 2.1223 | -0.6758 | -0.5166 |
| Li14 | z | -1.8270 | -3.9444 | -6.0034 | -0.9875 | 0.5562 | 0.4328 |
| Li15 | x | -0.0045 | -0.0416 | 0.0603 | 0.1505 | -0.0627 | -0.0600 |
| Li15 | y | 0.2270 | 0.5770 | 0.6109 | 0.8182 | -0.7072 | -0.8851 |
| Li15 | z | 0.1027 | 0.2397 | 0.2053 | 0.0617 | 0.0358 | -0.1706 |
| Li16 | x | 0.0366 | -0.0349 | 0.0054 | 0.1005 | 0.6319 | -0.4001 |
| Li16 | y | 0.5826 | 1.6561 | 1.6897 | -0.3361 | -0.8122 | -0.6821 |
| Li16 | z | 1.4490 | 2.5389 | 4.1389 | -0.2942 | 0.3231 | 0.0777 |
| N1 | x | -0.9822 | 0.0258 | -1.2287 | -0.5405 | 1.7536 | -0.1560 |
| N1 | y | -0.4229 | -1.8040 | 0.9143 | -0.4177 | 0.1298 | 0.5741 |
| N1 | z | 2.1258 | 4.1481 | 11.4392 | 2.8398 | -0.2300 | -0.8121 |
| N2 | x | -1.1451 | 0.0395 | -1.5193 | -0.2217 | -2.3742 | 0.1098 |
| N2 | y | 0.2741 | 1.3360 | -1.8501 | -0.0865 | 0.2862 | 0.4805 |
| N2 | z | -2.0738 | -4.3293 | -11.2879 | -2.8838 | 0.4290 | -0.1128 |
| N3 | x | 1.4713 | 0.2143 | 2.0725 | -0.2446 | 1.4947 | 0.2775 |
| N3 | y | -0.1585 | -0.5337 | 2.1486 | -0.0927 | 0.0324 | -0.8299 |
| N3 | z | 2.1597 | 4.2462 | 11.2112 | 2.7275 | -0.1709 | -0.0629 |
| N4 | x | -1.1711 | -0.0825 | -1.7090 | -0.2276 | -2.4092 | -0.5104 |
| N4 | y | 0.2454 | 1.2258 | -1.9149 | -0.1288 | 0.2591 | 0.5970 |
| N4 | z | -2.0038 | -4.3302 | -11.3479 | -2.9049 | 0.2768 | -0.0906 |
| N5 | x | 1.7636 | -0.0920 | 2.8173 | -0.0775 | 1.5070 | 0.2550 |
| N5 | y | -0.1651 | -0.2759 | 2.2339 | -0.1506 | 0.0980 | -0.8207 |
| N5 | z | 2.1878 | 4.3475 | 10.8610 | 2.8362 | -0.0441 | 0.0105 |
| N6 | x | 1.5896 | -0.3859 | 2.2751 | 0.2596 | -1.1061 | 0.1229 |
| N6 | y | 0.3008 | 0.7354 | -1.1376 | 0.6296 | 0.0920 | -0.7021 |
| N6 | z | -2.0343 | -3.4362 | -10.4687 | -2.5424 | 0.2779 | 0.6349 |
| N7 | x | -1.3967 | 0.0207 | -2.3055 | -0.8068 | 1.7567 | -0.1582 |
| N7 | y | -0.4303 | -1.5444 | 0.9770 | -0.3606 | 0.1002 | 0.4802 |
| N7 | z | 2.1245 | 4.3961 | 11.0143 | 3.0455 | -0.3237 | -0.9244 |
| N8 | x | 1.6081 | -0.2225 | 2.3935 | 0.2970 | -1.1581 | -0.2678 |
| N8 | y | 0.3306 | 0.7852 | -1.1530 | 0.6186 | 0.1451 | -0.8132 |
| N8 | z | -2.0031 | -3.4284 | -10.4151 | -2.4023 | 0.4024 | 0.6052 |
| O1 | x | -0.0595 | -0.1597 | -0.2555 | 0.6081 | 0.4317 | -0.6504 |
| O1 | y | -1.0763 | -5.5321 | -3.4145 | 2.4160 | -1.0827 | -0.8709 |
| O1 | z | 1.1250 | 2.8607 | 5.9929 | -2.2679 | 0.8811 | 0.7133 |
| O2 | x | -0.0139 | 0.3401 | 0.4324 | 0.5416 | -0.2301 | 0.2716 |
| O2 | y | -0.1718 | -0.8545 | -0.0780 | 1.3385 | -0.9962 | -0.8159 |
| O2 | z | 0.0888 | -3.0343 | -4.8629 | -0.3003 | 0.3621 | 0.4178 |
| O3 | x | -0.0234 | -0.2711 | 0.0920 | 0.3209 | -0.1886 | 0.9579 |
| O3 | y | 1.7416 | 6.8653 | 4.9659 | -0.8753 | -0.8798 | -1.2206 |
| O3 | z | -2.0010 | -4.5963 | -8.2142 | 0.7103 | 0.4421 | 0.8538 |
| O4 | x | 0.3665 | 0.2532 | 0.5986 | 0.7094 | 0.3962 | -0.1761 |
| O4 | y | 0.9411 | 3.1185 | 2.5894 | 0.4772 | -1.1111 | -0.9214 |
| O4 | z | 0.3522 | 3.3784 | 5.4250 | 0.4622 | 0.1804 | 0.0080 |
| O5 | x | 2.2587 | 1.4926 | 2.7021 | -0.4435 | 1.5216 | 0.3147 |
| O5 | y | 1.8358 | 4.6493 | 6.2278 | 5.6684 | -0.6817 | -0.3290 |
| O5 | z | 5.1830 | 12.9947 | 22.6718 | 5.3526 | -0.2465 | -1.2623 |
| O6 | x | 1.3001 | 1.6241 | 0.9635 | 1.1154 | -0.4218 | 1.0431 |
| O6 | y | 2.2345 | 10.2768 | 6.0158 | 2.5026 | -0.5352 | -0.0473 |
| O6 | z | -0.4810 | -1.4644 | -2.3829 | 1.4134 | 0.7672 | -0.1448 |
| O7 | x | 1.3872 | 1.6934 | 1.1404 | 0.9342 | 0.1047 | -1.3863 |
| O7 | y | -1.9274 | -9.3759 | -5.2328 | -0.9390 | -0.4283 | 0.2687 |
| O7 | z | 0.5601 | 1.4747 | 2.5302 | -1.3763 | 0.5888 | -0.5238 |
| O8 | x | 2.3547 | 1.2613 | 2.2190 | -0.4423 | -1.5673 | -0.5009 |
| O8 | y | -0.9576 | -3.3634 | -4.2342 | -4.1040 | -0.5510 | -0.1783 |
| O8 | z | -3.9924 | -10.4751 | -19.4463 | -3.0239 | -0.1803 | -0.3876 |
| O9 | x | 0.0970 | 0.5500 | 0.1837 | -0.1536 | 0.6634 | -0.9460 |
| O9 | y | -1.1452 | -6.2949 | -4.0197 | -0.0746 | 1.0096 | 1.1355 |
| O9 | z | 1.0588 | 3.3433 | 6.4028 | 0.0996 | -0.7658 | -0.6508 |
| O10 | x | 0.0149 | 0.1646 | 0.3043 | 0.3201 | -0.2978 | -0.3420 |
| O10 | y | 0.4278 | 2.0567 | 1.2069 | 1.6249 | -0.5613 | -0.5801 |
| O10 | z | 0.0600 | -3.4273 | -5.2153 | -1.8530 | 0.1622 | 0.2035 |
| O11 | x | -0.0051 | -0.2882 | 0.1238 | 0.3288 | -0.1961 | 0.5623 |
| O11 | y | 1.5828 | 6.7328 | 4.7388 | -0.6465 | -0.7729 | -0.7916 |
| O11 | z | -1.8255 | -4.5308 | -7.9626 | 0.4670 | 0.2932 | 0.4938 |
| O12 | x | -0.4642 | -0.1475 | -0.3107 | -0.0254 | 0.5009 | 0.2837 |
| O12 | y | -0.9693 | -3.1079 | -2.4767 | -0.5957 | 0.5313 | 0.5430 |
| O12 | z | 0.5404 | 3.9803 | 6.2398 | 2.0159 | -0.4303 | -0.2603 |
| O13 | x | 2.2868 | 1.3673 | 2.4178 | -0.4620 | 1.5360 | 0.3390 |
| O13 | y | 1.5152 | 4.7635 | 6.5219 | 5.7524 | -0.5693 | -0.2278 |
| O13 | z | 4.8244 | 12.8007 | 22.2171 | 5.5834 | -0.1538 | -0.9717 |
| O14 | x | 1.2348 | 1.4716 | 1.4897 | 1.3448 | -0.5763 | 0.9991 |
| O14 | y | 2.2606 | 10.1314 | 6.7585 | 3.2666 | -1.2653 | -0.4419 |
| O14 | z | -0.4861 | -1.1724 | -2.3907 | 1.4150 | 0.6649 | -0.1307 |
| O15 | x | -1.1491 | -1.3367 | -1.1211 | -0.7626 | 0.8907 | -0.7168 |
| O15 | y | -3.3805 | -11.9704 | -8.8332 | -2.6207 | 0.8480 | 0.6723 |
| O15 | z | 0.4186 | 1.2734 | 2.5544 | -2.0149 | -0.7176 | 0.0773 |
| O16 | x | -2.8559 | -1.7030 | -2.8322 | 0.3061 | -1.3923 | -0.2957 |
| O16 | y | -1.2897 | -4.3878 | -5.8764 | -5.1814 | 0.7335 | 0.4210 |
| O16 | z | -3.9816 | -11.2496 | -19.8769 | -5.4198 | 0.7194 | 1.2609 |
| O17 | x | 0.0886 | 0.7598 | -0.2400 | -0.3075 | 0.5817 | -0.8680 |
| O17 | y | -1.0727 | -6.5678 | -3.3461 | 0.4980 | 0.4545 | 0.9969 |
| O17 | z | 1.0668 | 3.4551 | 5.8612 | -0.5995 | -0.0777 | -0.4293 |
| O18 | x | 0.1232 | -0.2808 | -0.3274 | -0.5113 | -0.9061 | -0.1863 |
| O18 | y | -0.6753 | -2.3752 | -1.5143 | -0.7205 | 0.9298 | 0.6727 |
| O18 | z | -0.7841 | -3.5561 | -6.1203 | -0.7542 | -0.0821 | -0.0857 |
| O19 | x | 0.1057 | 0.5810 | 0.0355 | -0.6978 | -0.7330 | 0.9865 |
| O19 | y | 0.8088 | 5.9994 | 2.4250 | -1.9063 | 0.4649 | 0.9968 |
| O19 | z | -0.8097 | -2.8860 | -4.7283 | 1.7596 | -0.2642 | -0.5626 |
| O20 | x | 0.4811 | -0.1574 | 0.0535 | -0.3618 | 0.5748 | 0.3133 |
| O20 | y | -0.9406 | -3.2414 | -2.5258 | -0.7820 | 0.7117 | 0.6277 |
| O20 | z | 0.5492 | 3.9427 | 6.3532 | 2.0250 | -0.0562 | -0.3402 |
| O21 | x | -2.8256 | -1.8415 | -3.6732 | 0.3208 | 1.6559 | 0.4783 |
| O21 | y | 0.9500 | 3.5602 | 3.8091 | 3.7196 | 0.2367 | 0.1110 |
| O21 | z | 3.5507 | 9.5569 | 16.7434 | 2.6574 | -0.7342 | 0.2761 |
| O22 | x | -1.2201 | -1.4921 | -1.3576 | -0.6648 | -0.4255 | 1.2801 |
| O22 | y | 2.5576 | 10.2808 | 7.2383 | 0.7300 | 1.0293 | 0.1795 |
| O22 | z | -0.5982 | -1.5162 | -2.9664 | 1.7889 | -0.6132 | 0.5090 |
| O23 | x | -1.1286 | -1.4161 | -1.3080 | -0.7542 | 0.6812 | -1.1000 |
| O23 | y | -3.1403 | -12.0624 | -8.6727 | -2.9193 | 0.6411 | 0.2095 |
| O23 | z | 0.6325 | 1.3723 | 2.6307 | -1.9696 | -0.8456 | 0.2089 |
| O24 | x | -2.9544 | -2.1884 | -4.0411 | 0.2630 | -1.5480 | -0.3635 |
| O24 | y | -1.3371 | -4.7144 | -5.6905 | -4.9015 | 0.2645 | 0.3196 |
| O24 | z | -4.1515 | -11.2516 | -19.0678 | -4.6774 | -0.6187 | 0.8964 |
| O25 | x | -0.0886 | -0.3262 | 0.2736 | 0.7577 | 0.3572 | -0.6176 |
| O25 | y | -1.0317 | -5.4808 | -2.7817 | 2.7740 | -0.3694 | -0.7778 |
| O25 | z | 1.1974 | 2.8006 | 5.5367 | -2.7708 | -0.0444 | 0.5374 |
| O26 | x | 0.0584 | -0.2606 | -0.3758 | -0.4836 | -1.0244 | -0.0493 |
| O26 | y | 0.4176 | 1.6612 | 0.7600 | -0.6402 | 0.5825 | 0.3643 |
| O26 | z | -0.8578 | -4.0790 | -6.5211 | -1.5337 | 0.1393 | 0.1107 |
| O27 | x | 0.0569 | 0.6196 | -0.0167 | -0.6569 | -0.6535 | 0.7648 |
| O27 | y | 0.8314 | 5.9963 | 2.3653 | -1.8588 | 0.4571 | 0.7084 |
| O27 | z | -0.8661 | -2.8644 | -4.6472 | 1.7670 | -0.2421 | -0.3762 |
| O28 | x | -0.4967 | 0.4526 | 0.4476 | 0.6303 | 0.5394 | -0.0771 |
| O28 | y | 0.9313 | 3.0295 | 2.4880 | 0.3045 | -0.8391 | -0.8873 |
| O28 | z | 0.3674 | 3.3027 | 5.5409 | 0.3823 | -0.2263 | -0.0819 |
| O29 | x | -2.9343 | -1.7727 | -3.5991 | 0.2913 | 1.5918 | 0.5198 |
| O29 | y | 0.7657 | 3.6092 | 3.9189 | 3.7247 | 0.1408 | 0.0357 |
| O29 | z | 3.5076 | 9.4634 | 16.6010 | 2.7917 | -0.7640 | 0.1037 |
| O30 | x | -1.2839 | -1.4645 | -0.8193 | -0.3592 | -0.2796 | 1.2654 |
| O30 | y | 2.6036 | 10.2666 | 6.6580 | 0.0632 | 0.1211 | -0.1821 |
| O30 | z | -0.5835 | -1.8330 | -2.8651 | 1.7919 | -0.6592 | 0.5337 |
| O31 | x | 1.2700 | 1.5989 | 0.8911 | 0.8838 | 0.2166 | -1.1549 |
| O31 | y | -1.9607 | -9.3817 | -5.2216 | -0.8524 | -0.5266 | -0.0271 |
| O31 | z | 0.4476 | 1.4208 | 2.4371 | -1.4407 | 0.5218 | -0.4106 |
| O32 | x | 2.5872 | 1.9181 | 3.8472 | -0.2109 | -1.7452 | -0.6046 |
| O32 | y | -1.0355 | -3.7141 | -4.2870 | -3.7758 | -0.1287 | 0.0591 |
| O32 | z | -4.1816 | -10.4038 | -18.7871 | -2.5327 | 1.3831 | 0.1117 |
| Mg1 | x | -0.0673 | -0.2120 | -0.2362 | -0.4563 | -0.9333 | -0.0581 |
| Mg1 | y | -0.0982 | -0.1813 | -0.3943 | -0.9072 | 1.1478 | 1.0535 |
| Mg1 | z | -2.8667 | -5.7684 | -8.9628 | -1.4217 | -0.3329 | 0.0083 |
| Mg2 | x | 0.0408 | -0.1078 | -0.3061 | -0.0487 | 1.2346 | -0.2909 |
| Mg2 | y | 0.6160 | 1.6999 | 2.5342 | -0.5829 | -1.4824 | -1.3352 |
| Mg2 | z | 2.7480 | 5.7071 | 8.8650 | 0.4009 | 0.5563 | 0.0801 |
| Mg3 | x | 0.0385 | 0.2250 | 0.2403 | 0.1673 | -0.9425 | -0.0327 |
| Mg3 | y | -0.1176 | -0.2249 | -0.4224 | -0.9238 | 1.6547 | 1.1371 |
| Mg3 | z | -2.8827 | -5.7953 | -9.0235 | -1.3641 | -0.3187 | 0.0538 |
| Mg4 | x | -0.0635 | -0.0206 | 0.0795 | -0.1116 | 1.3657 | 0.5481 |
| Mg4 | y | -0.7685 | -2.4094 | -3.1849 | -1.7559 | 1.4737 | 1.2866 |
| Mg4 | z | 3.1057 | 6.7728 | 10.4905 | 2.2307 | -0.7290 | -0.4253 |

Summing over the atoms with a mode's eigenvector, over the roots of the masses, gives its Raman tensor, in Å²/√amu. A degenerate mode has one for each partner.

| cm⁻¹ | Symmetry | xx | yy | zz | yz | xz | xy |
| --- | --- | --- | --- | --- | --- | --- | --- |
| 51.8 | A | 0.024 | 0.318 | 0.364 | 0.173 | 0.011 | -0.002 |
| 93.5 | A | 0.046 | 0.143 | 0.215 | 0.086 | -0.220 | 0.087 |
| 103.3 | A | -0.228 | 0.502 | 0.168 | -0.040 | 0.016 | -0.030 |
| 104.3 | A | -0.089 | -0.109 | -0.297 | -0.150 | 0.049 | -0.010 |
| 107.5 | A | -0.138 | -0.094 | -0.351 | -0.084 | -0.043 | -0.106 |
| 108.5 | A | -0.048 | -0.124 | -0.323 | -0.192 | 0.035 | -0.031 |
| 110.8 | A | 0.022 | 0.123 | 0.198 | 0.109 | 0.022 | -0.012 |
| 113.4 | A | -0.119 | -0.655 | -1.009 | -0.498 | 0.137 | 0.258 |
| 116.1 | A | 0.145 | -0.544 | -0.868 | -0.678 | -0.001 | -0.055 |
| 121.2 | A | -0.050 | -0.190 | -0.271 | -0.085 | 0.066 | 0.085 |
| 121.5 | A | 0.152 | 0.328 | 0.456 | 0.068 | -0.082 | -0.178 |
| 125.8 | A | 0.036 | -0.144 | -0.144 | -0.162 | -0.049 | -0.032 |
| 130.0 | A | 0.000 | -0.144 | 0.031 | -0.062 | 0.041 | 0.072 |
| 132.0 | A | 0.034 | -0.414 | -0.105 | -0.314 | 0.189 | 0.243 |
| 134.5 | A | -0.012 | 0.318 | 0.189 | 0.341 | -0.153 | -0.126 |
| 135.4 | A | -0.039 | 0.648 | 0.229 | 0.343 | 0.180 | 0.162 |
| 139.2 | A | 0.006 | 0.323 | 0.356 | 0.042 | -0.150 | -0.082 |
| 143.9 | A | 0.003 | 0.052 | -0.118 | 0.006 | 0.047 | 0.022 |
| 145.3 | A | -0.036 | 0.217 | -0.032 | 0.234 | -0.017 | 0.086 |
| 148.3 | A | 0.018 | -0.033 | -0.038 | 0.010 | 0.000 | 0.028 |
| 150.1 | A | 0.012 | 1.309 | 0.847 | -0.102 | 0.033 | 0.167 |
| 156.2 | A | 0.010 | -0.199 | -0.189 | 0.016 | 0.017 | -0.044 |
| 158.4 | A | -0.017 | 0.398 | 0.201 | 0.043 | 0.022 | -0.384 |
| 158.7 | A | -0.015 | -0.001 | -0.072 | 0.017 | -0.010 | 0.135 |
| 162.7 | A | -0.005 | 0.097 | 0.115 | 0.053 | 0.059 | -0.159 |
| 169.3 | A | 0.072 | 0.071 | 0.023 | -0.061 | -0.077 | -0.156 |
| 171.8 | A | 0.034 | 0.063 | 0.121 | 0.005 | -0.101 | -0.162 |
| 172.8 | A | 0.046 | -0.169 | -0.360 | -0.187 | 0.126 | 0.197 |
| 174.1 | A | -0.141 | 0.455 | 0.989 | 0.429 | -0.029 | -0.025 |
| 177.8 | A | -0.165 | 0.167 | 0.586 | 0.483 | -0.058 | -0.035 |
| 178.5 | A | 0.179 | 0.160 | 0.187 | -0.202 | 0.038 | 0.093 |
| 179.6 | A | -0.228 | 0.199 | 0.535 | 0.406 | 0.095 | -0.086 |
| 180.5 | A | -0.349 | 0.545 | 1.394 | 0.835 | -0.003 | 0.008 |
| 183.4 | A | -0.068 | -0.069 | -0.010 | -0.006 | 0.160 | -0.223 |
| 184.4 | A | 0.120 | -0.088 | -0.373 | -0.200 | -0.144 | 0.163 |
| 186.0 | A | -0.087 | 0.121 | 0.276 | 0.233 | 0.011 | 0.096 |
| 189.3 | A | 0.188 | -0.085 | -0.401 | -0.247 | 0.294 | -0.550 |
| 193.8 | A | -0.118 | -0.318 | -0.642 | -0.106 | 0.314 | -0.004 |
| 195.1 | A | -0.299 | 0.428 | 1.023 | 0.528 | 0.225 | 0.030 |
| 199.9 | A | -0.045 | -0.126 | -0.307 | -0.078 | 0.199 | -0.002 |
| 201.3 | A | 0.046 | 0.032 | 0.062 | -0.011 | -0.112 | 0.029 |
| 203.9 | A | -0.058 | 0.028 | -0.009 | -0.002 | 0.086 | 0.081 |
| 205.8 | A | -0.024 | -0.033 | 0.004 | 0.036 | -0.022 | -0.036 |
| 208.8 | A | 0.014 | 0.027 | 0.067 | -0.011 | 0.015 | -0.026 |
| 209.5 | A | -0.009 | 0.172 | 0.278 | 0.154 | 0.075 | -0.031 |
| 211.2 | A | 0.147 | -0.062 | 0.161 | 0.051 | 0.176 | -0.103 |
| 214.9 | A | 0.269 | -0.269 | -0.032 | -0.151 | 0.295 | -0.063 |
| 218.5 | A | 0.354 | -0.270 | -0.012 | -0.251 | -0.092 | -0.006 |
| 220.6 | A | 0.159 | -0.190 | -0.054 | -0.093 | -0.157 | -0.011 |
| 223.1 | A | -0.069 | -0.578 | -0.454 | 0.000 | -0.266 | 0.093 |
| 226.2 | A | 0.050 | -0.005 | -0.013 | -0.106 | 0.086 | 0.001 |
| 230.1 | A | -0.024 | 0.119 | 0.032 | 0.005 | 0.013 | -0.011 |
| 246.6 | A | -0.007 | -0.002 | 0.002 | -0.021 | 0.009 | 0.004 |
| 256.5 | A | 0.021 | 0.000 | 0.110 | 0.024 | 0.026 | -0.008 |
| 257.2 | A | -0.013 | -0.141 | -0.113 | -0.031 | 0.011 | -0.023 |
| 262.1 | A | -0.127 | -0.155 | -0.425 | -0.019 | 0.233 | 0.086 |
| 264.3 | A | -0.048 | 0.046 | 0.064 | 0.230 | -0.223 | -0.010 |
| 268.1 | A | 0.045 | 0.229 | 0.262 | 0.269 | -0.105 | -0.016 |
| 276.9 | A | -0.010 | -0.230 | -0.462 | -0.553 | 0.005 | 0.074 |
| 280.1 | A | 0.009 | 0.031 | -0.148 | 0.132 | -0.270 | -0.036 |
| 286.4 | A | 0.086 | 0.045 | 0.418 | 0.005 | -0.024 | 0.018 |
| 293.9 | A | 0.165 | 0.454 | 0.797 | -0.074 | 0.013 | 0.061 |
| 296.1 | A | -0.008 | 0.026 | 0.054 | 0.108 | -0.003 | -0.084 |
| 302.8 | A | 0.036 | 0.052 | 0.034 | -0.059 | 0.015 | -0.023 |
| 309.1 | A | -0.010 | 0.090 | 0.189 | -0.001 | 0.033 | -0.031 |
| 311.0 | A | -0.022 | 0.013 | -0.116 | 0.058 | 0.180 | 0.016 |
| 313.1 | A | 0.031 | -0.023 | -0.106 | -0.085 | -0.117 | 0.029 |
| 315.8 | A | 0.030 | 0.000 | -0.108 | -0.017 | -0.237 | 0.009 |
| 323.2 | A | 0.249 | 0.448 | 0.270 | -0.076 | -0.017 | -0.020 |
| 328.6 | A | 0.019 | -0.066 | -0.493 | -0.158 | 0.059 | 0.041 |
| 331.1 | A | -0.045 | 0.012 | 0.050 | 0.023 | -0.032 | -0.004 |
| 332.7 | A | 0.199 | 0.498 | 0.234 | 0.060 | -0.038 | -0.062 |
| 334.6 | A | -0.140 | -0.298 | -0.152 | -0.072 | 0.080 | 0.028 |
| 338.0 | A | -0.046 | -0.038 | 0.397 | 0.164 | -0.069 | -0.008 |
| 342.1 | A | 0.007 | -0.055 | -0.203 | -0.169 | -0.041 | 0.076 |
| 343.7 | A | -0.004 | -0.113 | 0.109 | -0.205 | -0.048 | 0.127 |
| 351.3 | A | -0.007 | -0.249 | -0.197 | -0.310 | 0.133 | 0.306 |
| 351.7 | A | -0.057 | -0.148 | -0.166 | -0.046 | -0.213 | 0.015 |
| 354.5 | A | 0.039 | 0.113 | 0.076 | 0.012 | 0.015 | -0.337 |
| 359.3 | A | 0.071 | -0.053 | 0.046 | -0.173 | -0.397 | -0.063 |
| 361.6 | A | 0.146 | 0.195 | 0.222 | 0.116 | -0.158 | -0.062 |
| 371.7 | A | 0.129 | 0.053 | 0.267 | 0.036 | 0.049 | 0.001 |
| 375.8 | A | 0.053 | -0.223 | -0.090 | -0.317 | 0.243 | 0.105 |
| 377.7 | A | 0.166 | 0.495 | 0.446 | 0.333 | 0.025 | -0.023 |
| 381.7 | A | -0.432 | -0.742 | -0.727 | 0.054 | -0.014 | 0.119 |
| 382.0 | A | 0.026 | 0.478 | 0.229 | 0.274 | -0.237 | -0.084 |
| 384.8 | A | -0.328 | -0.616 | -0.701 | -0.291 | 0.000 | 0.070 |
| 388.9 | A | 0.203 | -0.184 | 0.323 | 0.322 | -0.078 | -0.238 |
| 391.8 | A | -0.115 | 0.086 | -0.049 | -0.146 | 0.063 | -0.005 |
| 394.1 | A | 0.013 | -0.160 | 0.019 | 0.049 | 0.004 | 0.140 |
| 395.2 | A | -0.061 | 0.117 | -0.107 | 0.156 | 0.191 | 0.086 |
| 400.0 | A | 0.143 | 0.245 | 0.426 | 0.351 | -0.536 | -0.270 |
| 401.1 | A | -0.109 | 0.004 | -0.083 | 0.021 | -0.165 | 0.118 |
| 407.7 | A | 0.064 | 0.114 | 0.143 | -0.117 | 0.126 | 0.026 |
| 411.2 | A | -0.576 | -0.719 | -1.040 | -0.528 | 0.125 | 0.149 |
| 416.1 | A | -0.720 | -0.841 | -1.179 | 0.166 | 0.018 | -0.127 |
| 418.5 | A | 0.372 | 0.565 | 0.731 | 0.352 | -0.145 | -0.013 |
| 428.8 | A | -0.079 | 0.031 | 0.084 | 0.361 | -0.272 | -0.138 |
| 432.4 | A | 0.009 | 0.098 | 0.036 | 0.069 | 0.054 | -0.062 |
| 438.6 | A | -0.267 | -0.633 | -0.900 | -0.122 | 0.259 | 0.243 |
| 443.7 | A | -0.178 | -0.413 | -0.561 | -0.211 | 0.039 | -0.013 |
| 445.2 | A | -0.016 | 0.071 | 0.031 | 0.084 | -0.344 | -0.128 |
| 461.1 | A | -0.010 | -0.098 | -0.091 | -0.060 | 0.084 | 0.134 |
| 468.1 | A | -0.061 | -0.304 | -0.294 | 0.150 | -0.220 | -0.198 |
| 473.8 | A | -0.115 | -0.471 | -0.497 | -0.434 | 0.108 | 0.079 |
| 476.1 | A | -0.029 | -0.186 | -0.228 | -0.250 | 0.096 | 0.151 |
| 480.9 | A | 0.192 | 0.287 | 0.358 | 0.134 | 0.071 | 0.056 |
| 484.5 | A | -0.192 | -0.119 | -0.274 | 0.020 | -0.038 | -0.093 |
| 488.3 | A | -0.050 | 0.204 | 0.183 | 0.452 | -0.292 | -0.222 |
| 495.9 | A | -0.252 | -0.483 | -0.801 | 0.078 | 0.173 | 0.040 |
| 501.8 | A | 0.360 | 0.853 | 1.213 | 0.040 | -0.150 | 0.011 |
| 505.4 | A | -0.393 | -0.951 | -1.146 | -0.433 | 0.027 | 0.067 |
| 508.0 | A | -0.344 | -0.695 | -0.866 | -0.061 | -0.068 | 0.003 |
| 511.4 | A | -0.289 | -0.355 | -0.608 | 0.102 | -0.221 | -0.170 |
| 513.4 | A | 0.363 | 0.934 | 1.059 | 0.281 | -0.152 | -0.260 |
| 519.9 | A | -0.061 | -0.345 | -0.441 | -0.145 | -0.080 | 0.051 |
| 526.5 | A | -0.121 | -0.318 | -0.350 | -0.015 | 0.094 | 0.092 |
| 530.2 | A | 0.480 | 1.037 | 1.324 | 0.290 | -0.105 | -0.164 |
| 531.3 | A | -1.125 | -2.324 | -2.998 | -0.735 | 0.145 | 0.200 |
| 538.6 | A | 0.254 | 0.576 | 0.751 | 0.011 | -0.011 | 0.092 |
| 541.4 | A | -0.213 | -0.501 | -0.912 | 0.053 | -0.190 | -0.222 |
| 553.9 | A | -0.055 | -0.195 | -0.343 | -0.122 | -0.090 | -0.038 |
| 559.9 | A | -0.024 | -0.165 | -0.247 | -0.421 | 0.261 | 0.138 |
| 571.2 | A | 0.154 | 0.469 | 0.640 | 0.080 | 0.013 | 0.165 |
| 581.4 | A | 1.367 | 3.732 | 5.077 | 0.855 | -0.308 | -0.339 |
| 588.0 | A | -0.214 | -0.572 | -0.710 | 0.014 | -0.052 | 0.005 |
| 602.1 | A | 1.945 | 6.034 | 8.513 | 1.774 | -0.416 | -0.421 |
| 606.9 | A | 0.350 | 1.018 | 0.978 | 0.033 | -0.544 | -0.479 |
| 616.5 | A | 0.628 | 1.844 | 2.815 | -0.121 | 0.663 | 0.497 |
| 705.6 | A | 0.057 | -0.107 | -0.018 | -0.035 | 0.026 | -0.005 |
| 707.9 | A | -0.050 | 0.031 | -0.043 | -0.069 | 0.099 | -0.030 |
| 708.7 | A | 0.008 | -0.110 | -0.003 | 0.034 | -0.314 | 0.061 |
| 710.5 | A | 0.028 | -0.018 | -0.070 | 0.190 | -0.680 | 0.114 |
| 713.2 | A | 0.034 | -0.069 | 0.343 | -0.009 | 0.011 | 0.022 |
| 715.0 | A | 0.063 | -0.127 | 0.487 | 0.015 | -0.003 | -0.015 |
| 716.2 | A | 0.052 | 0.060 | 0.391 | -0.026 | 0.076 | -0.030 |
| 718.9 | A | -0.447 | 0.967 | -3.121 | 0.090 | 0.027 | 0.011 |
| 757.5 | A | 0.046 | 0.227 | 0.402 | -0.947 | -0.111 | -0.024 |
| 758.6 | A | 0.017 | 0.715 | 1.098 | -2.386 | -0.104 | -0.063 |
| 760.9 | A | 0.021 | 0.056 | 0.209 | -0.214 | 0.169 | 0.058 |
| 761.2 | A | 0.011 | 0.353 | 0.665 | -1.079 | 0.037 | -0.024 |
| 762.0 | A | 0.031 | 0.060 | 0.052 | -0.057 | 0.105 | 0.065 |
| 763.3 | A | -0.054 | -0.321 | -0.620 | 0.909 | -0.220 | -0.083 |
| 765.2 | A | -0.004 | 0.131 | 0.146 | -0.144 | 0.011 | 0.017 |
| 767.4 | A | 0.074 | 0.052 | -0.015 | 0.319 | -0.037 | -0.043 |
| 802.7 | A | 0.260 | -0.350 | -0.683 | -0.321 | 0.986 | 0.114 |
| 806.0 | A | -0.410 | 0.732 | 1.218 | 0.482 | -0.109 | -0.236 |
| 807.6 | A | 0.001 | -0.071 | -0.016 | -0.264 | 0.895 | 0.086 |
| 809.7 | A | -0.321 | 0.676 | 0.851 | 0.263 | 0.423 | 0.032 |
| 821.8 | A | -0.011 | -0.008 | -0.060 | 0.014 | -0.020 | -0.149 |
| 823.7 | A | 0.048 | -0.098 | 0.241 | 0.018 | -0.010 | -0.016 |
| 825.8 | A | -0.043 | 0.017 | -0.189 | -0.012 | -0.011 | -0.042 |
| 826.3 | A | 0.033 | 0.023 | 0.157 | 0.023 | 0.002 | -0.056 |
| 1087.0 | A | -0.850 | -2.590 | -3.285 | -0.864 | 0.023 | 0.061 |
| 1089.3 | A | 1.951 | 5.327 | 6.810 | 1.676 | -0.363 | -0.557 |
| 1092.2 | A | -0.377 | -1.314 | -1.596 | -1.069 | 0.427 | 0.349 |
| 1092.9 | A | -1.300 | -3.784 | -4.973 | -0.692 | -0.154 | -0.020 |
| 1095.5 | A | 0.084 | 0.490 | 0.361 | 0.825 | 0.159 | -0.217 |
| 1096.6 | A | 2.217 | 6.542 | 7.877 | 1.021 | -0.154 | -0.171 |
| 1098.0 | A | 0.781 | 2.412 | 2.727 | 0.286 | -0.131 | -0.043 |
| 1099.1 | A | -2.035 | -6.327 | -7.094 | -0.853 | 0.091 | -0.047 |
| 1367.1 | A | -0.005 | 0.019 | -0.072 | -0.004 | 0.025 | 0.036 |
| 1379.6 | A | 0.039 | 0.109 | -0.029 | 0.052 | -0.016 | -0.032 |
| 1391.6 | A | 0.001 | 0.009 | -0.099 | 0.069 | 0.002 | 0.038 |
| 1398.4 | A | 0.044 | 0.004 | 0.141 | -0.034 | -0.007 | -0.009 |
| 1403.7 | A | 0.066 | 0.135 | -0.419 | -0.188 | -0.009 | -0.110 |
| 1408.5 | A | 0.188 | -0.335 | 1.772 | -0.004 | 0.073 | -0.030 |
| 1410.5 | A | -0.269 | 0.765 | -2.636 | 0.118 | -0.074 | -0.017 |
| 1413.0 | A | -0.128 | 0.129 | -2.143 | -0.387 | -0.014 | 0.087 |
| 1419.9 | A | 0.039 | 0.001 | -0.009 | -0.042 | 0.044 | 0.001 |
| 1430.0 | A | -0.040 | 0.132 | -0.262 | 0.029 | 0.036 | 0.025 |
| 1433.1 | A | 0.048 | -0.026 | 0.168 | 0.006 | -0.321 | -0.071 |
| 1435.5 | A | 0.069 | -0.360 | 0.597 | 0.035 | -0.639 | -0.125 |
| 1450.6 | A | 0.028 | 0.066 | 0.041 | -0.033 | 0.102 | 0.154 |
| 1487.9 | A | 1.831 | 3.034 | 7.833 | 2.616 | -0.079 | -0.718 |
| 1493.9 | A | -1.406 | -2.281 | -6.036 | -1.957 | 0.232 | -0.405 |
| 1542.6 | A | 0.037 | 0.470 | -0.016 | -0.095 | 0.003 | 0.001 |

#### The lines of a powder

A powder sees only a tensor's mean a and its anisotropy γ, summed in squares over any partners. The activity, here for each primitive cell, is 45a² + 7γ², and the depolarisation ratio is 3γ²/(45a² + 4γ²), which is 0.75 unless the mode keeps the whole symmetry. For the strongest line, at 602 cm⁻¹ (A), a² = 30.2200 and γ² = 43.5030 Å⁴/amu, so 45a² + 7γ² = 1664.42. A line's area is the activity times (ν₀ − ν)⁴ (n + 1)/ν, where ν₀ is the laser's 18,797 cm⁻¹ and n is the mode's occupation, here 0.059 at 300 K. These modes include polar ones. Light that is sent straight back makes a wave along its own path, whose field mixes those modes and moves some of their scattering to other frequencies. So the waves were found for 300 directions, and each one's scattering was shared among the modes that it is made of, with a weight of 1/(1 + (Δ/15 cm⁻¹)⁴) for its distance Δ from each. That usually lowers a polar line's activity, and mixing can raise it. The depolarisation ratios are those of the plain tensors. For this line the activity that is seen becomes 1175.63. As the share of the light that is sent straight back, this line's is 233 × 10⁻⁹ per cm and steradian.

| cm⁻¹ | Symmetry | a² | γ² | Activity (Å⁴/amu) | Activity seen | Depolarisation | Area (strongest = 100) | Kinetic energy and motion |
| --- | --- | --- | --- | --- | --- | --- | --- | --- |
| 51.8 | A | 0.0554 | 0.193 | 3.84 | 4.08 | 0.18 | 19.5 | O 60%, Li 18%, Mg 17% |
| 93.5 | A | 0.0181 | 0.212 | 2.30 | 2.30 | 0.38 | 3.7 | O 78%, N 19%; shifts NO₃ groups |
| 103.3 | A | 0.0217 | 0.408 | 3.83 | 3.54 | 0.47 | 4.7 | O 81%; turns NO₃ groups |
| 104.3 | A | 0.0272 | 0.115 | 2.03 | 1.94 | 0.20 | 2.5 | O 75%, N 15%; shifts NO₃ groups |
| 107.5 | A | 0.0378 | 0.117 | 2.52 | 2.07 | 0.16 | 2.6 | O 66% |
| 108.5 | A | 0.0273 | 0.178 | 2.48 | 3.29 | 0.27 | 4.0 | O 80%, N 17%; shifts NO₃ groups |
| 110.8 | A | 0.0130 | 0.0611 | 1.01 | 0.799 | 0.22 | 0.9 | O 80%, N 15%; shifts NO₃ groups |
| 113.4 | A | 0.353 | 1.60 | 27.1 | 26.5 | 0.22 | 30.0 | O 72% |
| 116.1 | A | 0.178 | 2.19 | 23.4 | 24.6 | 0.39 | 26.7 | O 78%, N 18%; shifts NO₃ groups |
| 121.2 | A | 0.0289 | 0.0938 | 1.96 | 1.61 | 0.17 | 1.6 | O 74%; shifts NO₃ groups |
| 121.5 | A | 0.0974 | 0.199 | 5.78 | 5.56 | 0.12 | 5.6 | O 65%; shifts NO₃ groups |
| 125.8 | A | 0.0071 | 0.121 | 1.17 | 1.38 | 0.45 | 1.3 | O 82%; shifts NO₃ groups |
| 130.0 | A | 0.0014 | 0.0587 | 0.475 | 0.443 | 0.59 | 0.4 | O 83%; shifts NO₃ groups |
| 132.0 | A | 0.0261 | 0.739 | 6.34 | 7.92 | 0.54 | 6.9 | O 81% |
| 134.5 | A | 0.0273 | 0.549 | 5.07 | 5.14 | 0.48 | 4.3 | O 79% |
| 135.4 | A | 0.0780 | 0.888 | 9.72 | 7.91 | 0.38 | 6.5 | O 80% |
| 139.2 | A | 0.0520 | 0.204 | 3.77 | 4.69 | 0.19 | 3.7 | O 65% |
| 143.9 | A | 0.0005 | 0.0311 | 0.238 | 0.820 | 0.64 | 0.6 | O 84%; shifts NO₃ groups |
| 145.3 | A | 0.0024 | 0.250 | 1.86 | 3.35 | 0.68 | 2.5 | O 82%; turns NO₃ groups |
| 148.3 | A | 0.0003 | 0.0055 | 0.0531 | 2.12 | 0.46 | 1.5 | O 86% |
| 150.1 | A | 0.522 | 1.41 | 33.4 | 27.4 | 0.15 | 18.9 | O 78%; shifts NO₃ groups |
| 156.2 | A | 0.0159 | 0.0491 | 1.06 | 1.19 | 0.16 | 0.8 | O 81%, N 16%; shifts NO₃ groups |
| 158.4 | A | 0.0376 | 0.578 | 5.74 | 5.03 | 0.43 | 3.2 | O 82%; turns NO₃ groups |
| 158.7 | A | 0.0009 | 0.0600 | 0.459 | 1.39 | 0.65 | 0.9 | O 85%; turns NO₃ groups |
| 162.7 | A | 0.0047 | 0.107 | 0.964 | 0.933 | 0.50 | 0.6 | O 77% |
| 169.3 | A | 0.0031 | 0.104 | 0.865 | 0.776 | 0.56 | 0.4 | O 83%; turns NO₃ groups |
| 171.8 | A | 0.0053 | 0.115 | 1.04 | 0.799 | 0.49 | 0.4 | O 81% |
| 172.8 | A | 0.0259 | 0.392 | 3.91 | 3.57 | 0.43 | 1.9 | O 85%; turns NO₃ groups |
| 174.1 | A | 0.189 | 1.52 | 19.1 | 19.7 | 0.31 | 10.6 | O 87%; turns NO₃ groups |
| 177.8 | A | 0.0384 | 1.14 | 9.69 | 9.23 | 0.54 | 4.8 | O 80% |
| 178.5 | A | 0.0308 | 0.154 | 2.46 | 2.50 | 0.23 | 1.3 | O 81% |
| 179.6 | A | 0.0285 | 0.982 | 8.16 | 6.67 | 0.57 | 3.4 | O 87%; turns NO₃ groups |
| 180.5 | A | 0.281 | 4.37 | 43.2 | 46.2 | 0.44 | 23.4 | O 80% |
| 183.4 | A | 0.0024 | 0.230 | 1.72 | 1.82 | 0.67 | 0.9 | O 83% |
| 184.4 | A | 0.0129 | 0.446 | 3.70 | 3.27 | 0.57 | 1.6 | O 72% |
| 186.0 | A | 0.0107 | 0.291 | 2.51 | 2.98 | 0.53 | 1.4 | O 60%, Mg 22% |
| 189.3 | A | 0.0099 | 1.61 | 11.7 | 10.6 | 0.70 | 5.0 | O 82% |
| 193.8 | A | 0.129 | 0.540 | 9.59 | 8.88 | 0.20 | 4.0 | O 77%; turns NO₃ groups |
| 195.1 | A | 0.147 | 2.30 | 22.8 | 23.8 | 0.44 | 10.6 | O 82%; turns NO₃ groups |
| 199.9 | A | 0.0254 | 0.192 | 2.48 | 1.75 | 0.30 | 0.7 | O 72%, Li 19% |
| 201.3 | A | 0.0022 | 0.0412 | 0.386 | 0.500 | 0.47 | 0.2 | O 79% |
| 203.9 | A | 0.0002 | 0.0479 | 0.342 | 0.446 | 0.72 | 0.2 | O 44%, Mg 36%, Li 16% |
| 205.8 | A | 0.0003 | 0.0102 | 0.0854 | 0.234 | 0.56 | 0.1 | O 79%; shifts NO₃ groups |
| 208.8 | A | 0.0013 | 0.0053 | 0.0952 | 0.451 | 0.20 | 0.2 | O 57%, Li 28% |
| 209.5 | A | 0.0216 | 0.154 | 2.05 | 1.29 | 0.29 | 0.5 | O 53%, Li 34% |
| 211.2 | A | 0.0067 | 0.179 | 1.56 | 2.12 | 0.53 | 0.8 | O 68%, Li 19% |
| 214.9 | A | 0.0001 | 0.560 | 3.93 | 3.50 | 0.75 | 1.3 | O 71% |
| 218.5 | A | 0.0006 | 0.510 | 3.59 | 3.53 | 0.74 | 1.3 | O 79% |
| 220.6 | A | 0.0008 | 0.193 | 1.39 | 1.70 | 0.72 | 0.6 | O 68%, Mg 15% |
| 223.1 | A | 0.134 | 0.449 | 9.19 | 8.32 | 0.17 | 3.0 | O 71% |
| 226.2 | A | 0.0001 | 0.0592 | 0.420 | 0.507 | 0.73 | 0.2 | O 88%; turns NO₃ groups |
| 230.1 | A | 0.0018 | 0.0167 | 0.197 | 0.209 | 0.34 | 0.1 | O 63%, Mg 20% |
| 246.6 | A | 0 | 0.0017 | 0.0123 | 0.0118 | 0.72 | 0.0 | O 81%; turns NO₃ groups |
| 256.5 | A | 0.0019 | 0.0143 | 0.186 | 0.187 | 0.30 | 0.1 | O 82%; turns NO₃ groups |
| 257.2 | A | 0.0079 | 0.0185 | 0.484 | 0.477 | 0.13 | 0.1 | O 87%; turns NO₃ groups |
| 262.1 | A | 0.0555 | 0.267 | 4.37 | 4.55 | 0.22 | 1.3 | O 53%, Li 27%, Mg 19% |
| 264.3 | A | 0.0004 | 0.320 | 2.26 | 2.09 | 0.74 | 0.6 | O 56%, Li 34% |
| 268.1 | A | 0.0319 | 0.291 | 3.47 | 3.42 | 0.34 | 0.9 | O 51%, Li 41% |
| 276.9 | A | 0.0547 | 1.09 | 10.1 | 10.2 | 0.48 | 2.6 | Mg 35%, Li 34%, O 31% |
| 280.1 | A | 0.0013 | 0.304 | 2.19 | 2.10 | 0.72 | 0.5 | Li 61%, Mg 25% |
| 286.4 | A | 0.0334 | 0.128 | 2.40 | 2.40 | 0.19 | 0.6 | Li 55%, Mg 32% |
| 293.9 | A | 0.223 | 0.328 | 12.3 | 12.3 | 0.09 | 2.9 | O 41%, Li 29%, Mg 29% |
| 296.1 | A | 0.0006 | 0.0591 | 0.439 | 0.464 | 0.68 | 0.1 | Li 85% |
| 302.8 | A | 0.0017 | 0.0129 | 0.166 | 0.349 | 0.30 | 0.1 | Li 81% |
| 309.1 | A | 0.0081 | 0.0358 | 0.615 | 0.629 | 0.21 | 0.1 | Li 42%, Mg 40%, O 18% |
| 311.0 | A | 0.0018 | 0.122 | 0.933 | 0.898 | 0.65 | 0.2 | Li 68%, Mg 17% |
| 313.1 | A | 0.0010 | 0.0796 | 0.604 | 0.604 | 0.65 | 0.1 | Li 82% |
| 315.8 | A | 0.0007 | 0.186 | 1.33 | 1.25 | 0.72 | 0.3 | Mg 46%, Li 28%, O 25% |
| 323.2 | A | 0.104 | 0.0550 | 5.05 | 4.84 | 0.03 | 1.0 | Li 63%, O 29% |
| 328.6 | A | 0.0324 | 0.316 | 3.67 | 3.05 | 0.35 | 0.6 | Li 81%, O 16% |
| 331.1 | A | 0 | 0.0117 | 0.0830 | 1.54 | 0.73 | 0.3 | Li 80%, O 17% |
| 332.7 | A | 0.0963 | 0.107 | 5.09 | 4.67 | 0.07 | 0.9 | Li 67%, O 25% |
| 334.6 | A | 0.0387 | 0.0600 | 2.16 | 2.75 | 0.09 | 0.5 | Li 79% |
| 338.0 | A | 0.0108 | 0.287 | 2.50 | 1.33 | 0.53 | 0.3 | Li 79%, O 19% |
| 342.1 | A | 0.0070 | 0.143 | 1.32 | 0.951 | 0.48 | 0.2 | Li 83% |
| 343.7 | A | 0 | 0.217 | 1.52 | 1.50 | 0.75 | 0.3 | Li 56%, O 38% |
| 351.3 | A | 0.0228 | 0.670 | 5.72 | 4.54 | 0.54 | 0.8 | Li 65%, O 29% |
| 351.7 | A | 0.0152 | 0.154 | 1.76 | 2.10 | 0.35 | 0.4 | Li 82% |
| 354.5 | A | 0.0058 | 0.346 | 2.68 | 3.58 | 0.63 | 0.6 | Li 74%, O 21% |
| 359.3 | A | 0.0005 | 0.588 | 4.14 | 3.99 | 0.74 | 0.7 | Li 59%, O 36% |
| 361.6 | A | 0.0353 | 0.132 | 2.51 | 2.43 | 0.19 | 0.4 | Li 77%, O 17% |
| 371.7 | A | 0.0224 | 0.0463 | 1.33 | 1.58 | 0.12 | 0.3 | Li 76%, O 21% |
| 375.8 | A | 0.0075 | 0.571 | 4.33 | 4.27 | 0.65 | 0.7 | Li 70%, O 23% |
| 377.7 | A | 0.136 | 0.431 | 9.13 | 9.90 | 0.16 | 1.6 | Li 67%, O 26% |
| 381.7 | A | 0.402 | 0.144 | 19.1 | 15.4 | 0.02 | 2.4 | Li 51%, O 43% |
| 382.0 | A | 0.0598 | 0.570 | 6.68 | 10.2 | 0.34 | 1.6 | Li 60%, O 36% |
| 384.8 | A | 0.300 | 0.384 | 16.2 | 15.7 | 0.08 | 2.5 | Li 70%, O 23% |
| 388.9 | A | 0.0130 | 0.710 | 5.55 | 6.49 | 0.62 | 1.0 | Li 55%, O 38% |
| 391.8 | A | 0.0007 | 0.107 | 0.783 | 2.52 | 0.70 | 0.4 | Li 57%, O 38% |
| 394.1 | A | 0.0018 | 0.0974 | 0.765 | 1.59 | 0.62 | 0.2 | Li 58%, O 39% |
| 395.2 | A | 0.0003 | 0.247 | 1.74 | 3.46 | 0.74 | 0.5 | Li 78% |
| 400.0 | A | 0.0737 | 1.51 | 13.9 | 6.85 | 0.48 | 1.0 | Li 84% |
| 401.1 | A | 0.0039 | 0.135 | 1.12 | 4.13 | 0.57 | 0.6 | Li 83% |
| 407.7 | A | 0.0114 | 0.0954 | 1.18 | 2.04 | 0.32 | 0.3 | Li 76%, O 21% |
| 411.2 | A | 0.606 | 1.12 | 35.1 | 29.0 | 0.11 | 4.1 | Li 62%, O 29% |
| 416.1 | A | 0.834 | 0.301 | 39.6 | 32.5 | 0.02 | 4.6 | Li 50%, O 40% |
| 418.5 | A | 0.309 | 0.532 | 17.6 | 20.2 | 0.10 | 2.8 | Li 60%, O 31% |
| 428.8 | A | 0.0001 | 0.690 | 4.83 | 4.85 | 0.75 | 0.7 | Li 73%, O 21% |
| 432.4 | A | 0.0023 | 0.0410 | 0.390 | 3.83 | 0.46 | 0.5 | Li 80%, O 18% |
| 438.6 | A | 0.360 | 0.726 | 21.3 | 19.5 | 0.11 | 2.5 | O 48%, Li 46% |
| 443.7 | A | 0.147 | 0.250 | 8.38 | 9.05 | 0.10 | 1.2 | O 54%, Li 31%; stretches Mg–O |
| 445.2 | A | 0.0008 | 0.430 | 3.05 | 4.84 | 0.73 | 0.6 | O 44%, Li 33%, Mg 23%; stretches Mg–O |
| 461.1 | A | 0.0044 | 0.0932 | 0.850 | 0.905 | 0.49 | 0.1 | Li 70%, O 26% |
| 468.1 | A | 0.0482 | 0.386 | 4.87 | 5.43 | 0.31 | 0.6 | Li 41%, O 30%, Mg 28%; stretches Mg–O |
| 473.8 | A | 0.130 | 0.755 | 11.1 | 10.3 | 0.25 | 1.2 | Li 76% |
| 476.1 | A | 0.0218 | 0.316 | 3.19 | 4.07 | 0.42 | 0.5 | Li 73%, O 16% |
| 480.9 | A | 0.0779 | 0.0991 | 4.20 | 3.25 | 0.08 | 0.4 | O 49%, Li 33%, Mg 18%; stretches Mg–O |
| 484.5 | A | 0.0380 | 0.0495 | 2.06 | 3.55 | 0.08 | 0.4 | Li 56%, O 29%, Mg 15% |
| 488.3 | A | 0.0126 | 1.08 | 8.10 | 5.42 | 0.66 | 0.6 | Li 60%, O 26% |
| 495.9 | A | 0.262 | 0.340 | 14.2 | 11.3 | 0.08 | 1.2 | Li 53%, O 43% |
| 501.8 | A | 0.654 | 0.623 | 33.8 | 29.3 | 0.06 | 3.2 | O 54%, Li 34%; stretches Mg–O |
| 505.4 | A | 0.689 | 1.03 | 38.3 | 26.1 | 0.09 | 2.8 | Li 44%, O 40%, Mg 15% |
| 508.0 | A | 0.403 | 0.238 | 19.8 | 28.1 | 0.04 | 3.0 | Li 65%, O 23% |
| 511.4 | A | 0.174 | 0.349 | 10.3 | 12.1 | 0.11 | 1.3 | Li 69%, O 19% |
| 513.4 | A | 0.617 | 0.923 | 34.2 | 28.3 | 0.09 | 3.0 | Li 50%, O 45% |
| 519.9 | A | 0.0796 | 0.207 | 5.03 | 9.13 | 0.14 | 0.9 | O 56%, Li 29%; stretches Mg–O |
| 526.5 | A | 0.0692 | 0.0981 | 3.80 | 4.64 | 0.08 | 0.5 | O 64%, Li 34% |
| 530.2 | A | 0.897 | 0.918 | 46.8 | 81.8 | 0.06 | 8.2 | Li 68%, O 23% |
| 531.3 | A | 4.62 | 4.50 | 239 | 169 | 0.06 | 17.0 | O 46%, Li 45% |
| 538.6 | A | 0.278 | 0.217 | 14.0 | 29.8 | 0.05 | 2.9 | O 64%, Li 24%; stretches Mg–O |
| 541.4 | A | 0.293 | 0.635 | 17.7 | 29.7 | 0.12 | 2.9 | Li 68%, O 28% |
| 553.9 | A | 0.0391 | 0.136 | 2.71 | 11.6 | 0.18 | 1.1 | Li 63%, Mg 28% |
| 559.9 | A | 0.0211 | 0.831 | 6.77 | 16.9 | 0.58 | 1.6 | O 35%, Li 35%, Mg 29%; stretches Mg–O |
| 571.2 | A | 0.177 | 0.284 | 9.97 | 30.1 | 0.09 | 2.7 | O 74%, Li 21%; stretches Mg–O |
| 581.4 | A | 11.5 | 13.4 | 612 | 301 | 0.07 | 26.8 | O 44%, Li 38%, Mg 16% |
| 588.0 | A | 0.249 | 0.205 | 12.6 | 119 | 0.05 | 10.4 | Li 43%, O 39%, Mg 18%; stretches Mg–O |
| 602.1 | A | 30.2 | 43.5 | 1664 | 1176 | 0.09 | 100.0 | Li 50%, O 44% |
| 606.9 | A | 0.611 | 2.00 | 41.5 | 229 | 0.17 | 19.3 | Li 45%, Mg 27%, O 27%; stretches Mg–O |
| 616.5 | A | 3.11 | 5.70 | 180 | 165 | 0.11 | 13.6 | O 43%, Li 41%, Mg 16% |
| 705.6 | A | 0.0005 | 0.0259 | 0.204 | 0.213 | 0.61 | 0.0 | O 92%; bends NO₃ groups |
| 707.9 | A | 0.0004 | 0.0523 | 0.386 | 0.391 | 0.69 | 0.0 | O 92%; bends NO₃ groups |
| 708.7 | A | 0.0012 | 0.324 | 2.32 | 2.32 | 0.72 | 0.2 | O 92%; bends NO₃ groups |
| 710.5 | A | 0.0004 | 1.54 | 10.8 | 10.8 | 0.75 | 0.7 | O 92%; bends NO₃ groups |
| 713.2 | A | 0.0106 | 0.140 | 1.45 | 1.46 | 0.41 | 0.1 | O 92%; bends NO₃ groups |
| 715.0 | A | 0.0198 | 0.298 | 2.98 | 3.01 | 0.43 | 0.2 | O 92%; bends NO₃ groups |
| 716.2 | A | 0.0281 | 0.134 | 2.20 | 2.13 | 0.22 | 0.1 | O 92%; bends NO₃ groups |
| 718.9 | A | 0.751 | 13.0 | 125 | 125 | 0.45 | 8.4 | O 92%; bends NO₃ groups |
| 757.5 | A | 0.0506 | 2.82 | 22.0 | 22.1 | 0.62 | 1.4 | O 93%; bends NO₃ groups |
| 758.6 | A | 0.372 | 18.0 | 143 | 143 | 0.61 | 9.1 | O 93%; bends NO₃ groups |
| 760.9 | A | 0.0090 | 0.263 | 2.25 | 2.24 | 0.54 | 0.1 | O 93%; bends NO₃ groups |
| 761.2 | A | 0.118 | 3.82 | 32.0 | 32.1 | 0.56 | 2.0 | O 93%; bends NO₃ groups |
| 762.0 | A | 0.0023 | 0.0564 | 0.498 | 0.492 | 0.51 | 0.0 | O 93%; bends NO₃ groups |
| 763.3 | A | 0.110 | 2.89 | 25.2 | 25.1 | 0.52 | 1.6 | O 93%; bends NO₃ groups |
| 765.2 | A | 0.0083 | 0.0836 | 0.957 | 0.965 | 0.35 | 0.1 | O 92%; bends NO₃ groups |
| 767.4 | A | 0.0014 | 0.321 | 2.31 | 2.31 | 0.72 | 0.1 | O 92%; bends NO₃ groups |
| 802.7 | A | 0.0663 | 3.95 | 30.7 | 33.3 | 0.63 | 2.0 | N 76%, O 24%; bends NO₃ groups |
| 806.0 | A | 0.263 | 2.99 | 32.8 | 33.6 | 0.38 | 2.0 | N 76%, O 24%; bends NO₃ groups |
| 807.6 | A | 0.0008 | 2.64 | 18.5 | 19.7 | 0.75 | 1.2 | N 76%, O 24%; bends NO₃ groups |
| 809.7 | A | 0.162 | 1.95 | 20.9 | 15.9 | 0.39 | 0.9 | N 76%, O 24%; bends NO₃ groups |
| 821.8 | A | 0.0007 | 0.0707 | 0.527 | 0.529 | 0.68 | 0.0 | N 76%, O 23%; bends NO₃ groups |
| 823.7 | A | 0.0040 | 0.0885 | 0.801 | 0.797 | 0.50 | 0.0 | N 76%, O 24%; bends NO₃ groups |
| 825.8 | A | 0.0051 | 0.0398 | 0.509 | 0.512 | 0.31 | 0.0 | N 76%, O 24%; bends NO₃ groups |
| 826.3 | A | 0.0050 | 0.0280 | 0.422 | 0.423 | 0.25 | 0.0 | N 76%, O 24%; bends NO₃ groups |
| 1087.0 | A | 5.03 | 6.97 | 275 | 268 | 0.08 | 10.8 | O 99%; stretches N–O symmetrically |
| 1089.3 | A | 22.1 | 28.4 | 1191 | 1224 | 0.08 | 49.0 | O 99%; stretches N–O symmetrically |
| 1092.2 | A | 1.20 | 5.56 | 92.9 | 87.1 | 0.22 | 3.5 | O 100%; stretches N–O symmetrically |
| 1092.9 | A | 11.2 | 12.0 | 590 | 570 | 0.07 | 22.7 | O 99%; stretches N–O symmetrically |
| 1095.5 | A | 0.0973 | 2.39 | 21.1 | 21.9 | 0.51 | 0.9 | O 100%; stretches N–O symmetrically |
| 1096.6 | A | 30.8 | 29.6 | 1591 | 1692 | 0.06 | 67.2 | O 100%; stretches N–O symmetrically |
| 1098.0 | A | 3.89 | 3.58 | 200 | 147 | 0.06 | 5.8 | O 100%; stretches N–O symmetrically |
| 1099.1 | A | 26.5 | 24.5 | 1366 | 1318 | 0.06 | 52.2 | O 100%; stretches N–O symmetrically |
| 1367.1 | A | 0.0004 | 0.0124 | 0.103 | 0.106 | 0.56 | 0.0 | N 71%, O 29%; stretches N–O out of phase |
| 1379.6 | A | 0.0016 | 0.0263 | 0.254 | 0.275 | 0.45 | 0.0 | N 71%, O 29%; stretches N–O out of phase |
| 1391.6 | A | 0.0009 | 0.0297 | 0.247 | 0.233 | 0.56 | 0.0 | N 71%, O 29%; stretches N–O out of phase |
| 1398.4 | A | 0.0040 | 0.0188 | 0.311 | 0.423 | 0.22 | 0.0 | N 71%, O 29%; stretches N–O out of phase |
| 1403.7 | A | 0.0053 | 0.416 | 3.15 | 10.3 | 0.66 | 0.3 | N 70%, O 29%; stretches N–O out of phase |
| 1408.5 | A | 0.293 | 3.63 | 38.6 | 34.1 | 0.39 | 1.0 | N 70%, O 29%; stretches N–O out of phase |
| 1410.5 | A | 0.509 | 9.18 | 87.1 | 93.4 | 0.46 | 2.7 | N 71%, O 29%; stretches N–O out of phase |
| 1413.0 | A | 0.510 | 5.12 | 58.8 | 46.7 | 0.35 | 1.3 | N 70%, O 29%; stretches N–O out of phase |
| 1419.9 | A | 0.0001 | 0.0129 | 0.0952 | 1.13 | 0.68 | 0.0 | N 70%, O 30%; stretches N–O out of phase |
| 1430.0 | A | 0.0032 | 0.125 | 1.02 | 1.26 | 0.58 | 0.0 | N 70%, O 30%; stretches N–O out of phase |
| 1433.1 | A | 0.0040 | 0.354 | 2.65 | 2.07 | 0.67 | 0.1 | N 70%, O 29%; stretches N–O out of phase |
| 1435.5 | A | 0.0104 | 1.96 | 14.2 | 13.8 | 0.71 | 0.4 | N 70%, O 29%; stretches N–O out of phase |
| 1450.6 | A | 0.0020 | 0.107 | 0.839 | 3.82 | 0.62 | 0.1 | N 71%, O 28%; stretches N–O out of phase |
| 1487.9 | A | 17.9 | 52.4 | 1173 | 1071 | 0.15 | 28.5 | N 70%, O 29%; stretches N–O out of phase |
| 1493.9 | A | 10.5 | 30.3 | 685 | 679 | 0.15 | 18.0 | N 70%, O 29%; stretches N–O out of phase |
| 1542.6 | A | 0.0267 | 0.241 | 2.89 | 3.05 | 0.33 | 0.1 | N 70%, O 30%; stretches N–O out of phase |

The Raman tensors are static ones, which hold for a laser well below the crystal's electronic transitions. On its k-mesh, r²SCAN+rVV10 gives 1.72 eV for both the gap and the smallest direct gap. The r²SCAN run for the field gives a gap of 1.71 eV on its own mesh. The laser's 2.33 eV is above every gap calculated here, so the crystal is likely to absorb the light and scatter it resonantly.

These gaps are only a guide to where absorption starts, since semilocal functionals tend to make gaps too small, a k-mesh can miss the band edges, and excitons are left out. The modes' frequencies and symmetries don't depend on the laser, but the strengths are those of scattering far from resonance, and a spectrum measured with this laser may have different ones.

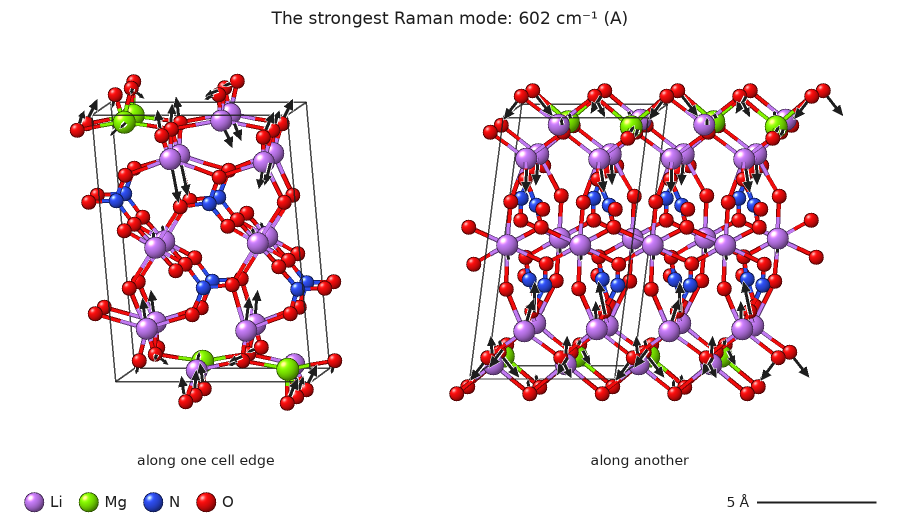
The strongest Raman mode of ordering F1-4 (P1), at 602 cm⁻¹ (A). Its kinetic energy and motion: Li 50%, O 44%. The arrows give the atoms' displacements, much enlarged and seen along two edges of the cell. Those under 15% of the largest are left out.

With each line a Lorentzian of 6 cm⁻¹, an assumed width, the spectrum's peaks are as follows, in % of the tallest.

| cm⁻¹ | Height |
| --- | --- |
| 52 | 16.0 |
| 94 | 5.0 |
| 114 | 41.5 |
| 134 | 15.3 |
| 150 | 19.2 |
| 158 | 7.7 |
| 180 | 29.1 |
| 189 | 11.3 |
| 194 | 14.6 |
| 211 | 3.0 |
| 222 | 3.9 |
| 263 | 1.9 |
| 267 | 1.7 |
| 277 | 2.7 |
| 287 | 1.3 |
| 294 | 2.7 |
| 316 | 0.7 |
| 324 | 1.3 |
| 333 | 1.8 |
| 343 | 0.9 |
| 352 | 1.7 |
| 359 | 1.4 |
| 382 | 5.3 |
| 400 | 2.3 |
| 412 | 5.3 |
| 416 | 6.4 |
| 429 | 1.6 |
| 439 | 2.9 |
| 443 | 2.2 |
| 474 | 1.8 |
| 481 | 1.2 |
| 488 | 1.5 |
| 507 | 6.1 |
| 512 | 5.4 |
| 531 | 21.0 |
| 554 | 2.6 |
| 560 | 3.0 |
| 582 | 25.5 |
| 588 | 16.5 |
| 602 | 86.7 |
| 616 | 16.2 |
| 719 | 7.2 |
| 759 | 9.9 |
| 806 | 3.5 |
| 1090 | 67.4 |
| 1097 | 100.0 |
| 1410 | 3.5 |
| 1435 | 0.5 |
| 1451 | 0.4 |
| 1488 | 26.1 |
| 1494 | 19.5 |
| 1542 | 0.2 |

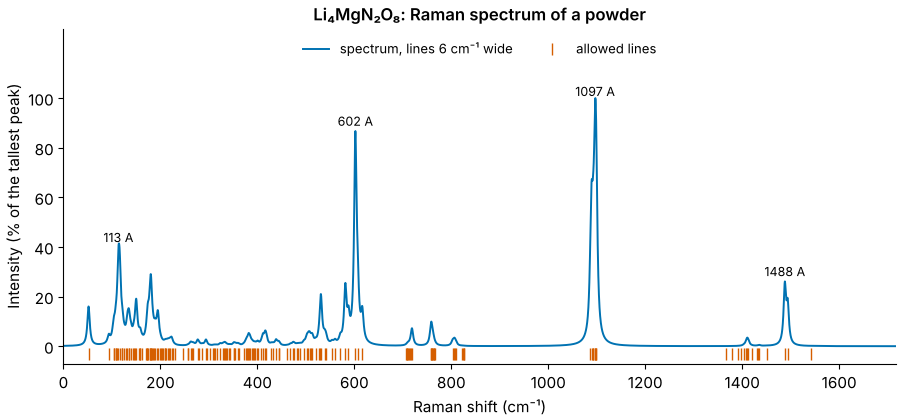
The Stokes Raman spectrum of a powder of ordering F1-4 (P1), for a laser at 532 nm and 300 K, with resonance left out, with an assumed width of 6 cm⁻¹. The ticks mark every real line that symmetry allows.

#### Error bars

The program's estimate of 0.00627 Å² is 0% of the largest slope, 22.7 Å². An area goes as a slope's square, so the strongest lines' areas are within about 1%, and weak lines' less well.

The error bars are numerical, and rounded up. They leave out the functional's own error, which is usually the larger, and all effects of temperature.

### The polymorph's average

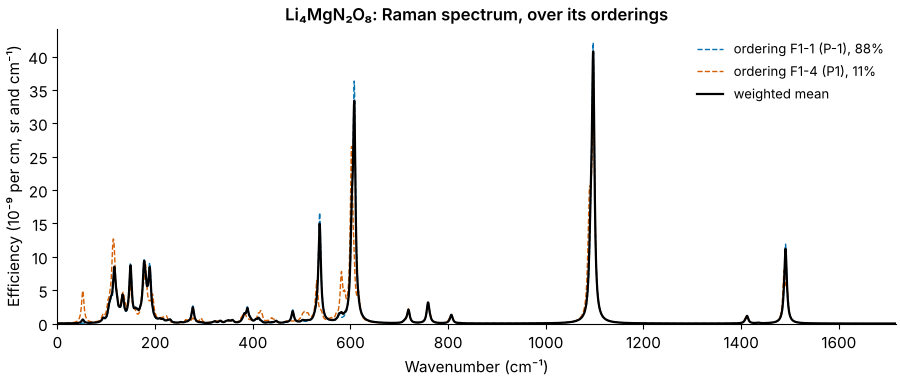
The Raman spectrum of each ordering that was calculated, with the share of the polymorph that it stands for at 300 K, and their mean, weighted by those shares alone. Real disorder would also widen the lines.


```
Our DFT code, r²SCAN, the Raman tensors by third-order perturbation theory: 60 atoms (P-1 at rest), 4×3×2 k-points, 500 eV, 21 s on one NVIDIA H100 GPU
Our DFT code, r²SCAN, the Raman tensors by third-order perturbation theory: 60 atoms (P1 at rest), 4×3×2 k-points, 500 eV, 27 s on one NVIDIA H100 GPU
```

### Limits

The polarisability is the static one. Widths are assumed, and overtones and longitudinal lines are left out.

## The vibrations under pressure: polymorph F1 of Li4MgN2O8

### Ordering F1-1 (P-1)

It stands for 88% of the polymorph at 300 K. Its modes are its own, so what follows isn't averaged with other orderings.

The modes are from r²SCAN+rVV10, in our DFT code.

Pressure shortens bonds and usually raises their frequencies, and a mode that falls instead may point to a coming distortion. The elastic constants and the atoms' shifts under strain, from strained cells, gave the cell and the atoms for a small pressure of each sign. Each of those cells then had its force constants calculated as the relaxed one had, by displacements of 0.015 Å in r²SCAN+rVV10, in our DFT code.

### The squeezed cell

Its vectors, as rows in Å, are:

```
 6.1171   0.0019  -0.0007
 0.0166   8.2737   0.0035
 1.5380   1.0939  11.0620
```

It returned this stress in GPa, positive in tension:

```
-0.6624  -0.0003   0.0002
-0.0003  -0.6602   0.0003
 0.0002   0.0003  -0.6631
```

So its pressure is +0.6616 GPa from the relaxed cell's 0.0003, at a volume -1.20% from it. The largest force left on an atom is 1.8 meV/Å. Its displaced cells returned these forces in eV/Å, with the shifts in Å:

```
at rest
Li1 -0.00017 0.00011 -0.00052
Li2 -0.00014 -0.00001 0.00065
Li3 0.00007 -0.00007 0.00044
Li4 0.00002 0.00000 -0.00002
Li5 -0.00007 0.00007 -0.00044
Li6 0.00037 0.00022 -0.00037
Li7 -0.00037 -0.00022 0.00037
Li8 -0.00004 -0.00009 0.00019
Li9 0.00014 0.00001 -0.00065
Li10 0.00017 -0.00011 0.00052
Li11 -0.00007 -0.00001 0.00064
Li12 0.00004 0.00009 -0.00019
Li13 0.00007 0.00001 -0.00064
Li14 -0.00001 0.00014 -0.00025
Li15 0.00001 -0.00014 0.00025
Li16 -0.00002 0.00000 0.00002
N1 -0.00059 0.00007 -0.00066
N2 -0.00039 0.00107 -0.00003
N3 0.00039 -0.00107 0.00003
N4 0.00006 0.00036 -0.00173
N5 -0.00006 -0.00036 0.00173
N6 -0.00012 -0.00004 -0.00083
N7 0.00012 0.00004 0.00083
N8 0.00059 -0.00007 0.00066
O1 0.00008 0.00039 -0.00015
O2 0.00014 0.00089 -0.00121
O3 -0.00033 0.00044 0.00116
O4 0.00005 0.00074 0.00091
O5 -0.00013 -0.00047 -0.00003
O6 0.00014 0.00051 0.00007
O7 0.00060 -0.00042 -0.00001
O8 0.00059 0.00007 0.00081
O9 0.00021 0.00031 -0.00020
O10 0.00038 0.00007 -0.00073
O11 -0.00021 -0.00031 0.00020
O12 -0.00014 -0.00089 0.00121
O13 0.00026 -0.00025 -0.00003
O14 0.00014 0.00084 -0.00019
O15 -0.00014 -0.00051 -0.00007
O16 -0.00026 0.00025 0.00003
O17 0.00033 -0.00044 -0.00116
O18 -0.00051 0.00057 -0.00058
O19 -0.00008 -0.00039 0.00015
O20 -0.00038 -0.00007 0.00073
O21 -0.00059 -0.00007 -0.00081
O22 0.00001 0.00042 -0.00008
O23 -0.00014 -0.00084 0.00019
O24 0.00013 0.00047 0.00003
O25 -0.00036 -0.00065 -0.00086
O26 -0.00005 -0.00074 -0.00091
O27 0.00036 0.00065 0.00086
O28 0.00051 -0.00057 0.00058
O29 0.00008 -0.00026 -0.00029
O30 -0.00060 0.00042 0.00001
O31 -0.00001 -0.00042 0.00008
O32 -0.00008 0.00026 0.00029
Mg1 0.00036 -0.00016 0.00045
Mg2 0.00068 -0.00034 -0.00089
Mg3 -0.00068 0.00034 0.00089
Mg4 -0.00036 0.00016 -0.00045

Li1 moved by 0.01500 0.00000 0.00000
Li1 -0.05924 -0.01122 -0.00307
Li2 -0.00015 0.00034 0.00099
Li3 0.00092 -0.00418 -0.00208
Li4 0.00062 0.00022 -0.00092
Li5 -0.00031 0.00018 -0.00044
Li6 -0.00028 0.00082 -0.00029
Li7 -0.00035 -0.00066 0.00000
Li8 -0.00061 -0.00075 0.00104
Li9 0.00077 -0.00041 -0.00049
Li10 0.00017 0.00031 0.00012
Li11 0.00076 -0.00375 0.00313
Li12 0.00077 0.00013 -0.00012
Li13 0.00418 -0.00007 -0.00074
Li14 0.01484 0.00043 0.00013
Li15 0.00002 -0.00053 0.00052
Li16 -0.00075 0.00020 -0.00017
N1 -0.00025 -0.00025 -0.00035
N2 -0.00091 -0.00091 0.00072
N3 0.00047 -0.00101 -0.00014
N4 0.00310 0.00523 -0.00375
N5 0.00001 -0.00037 0.00153
N6 -0.00559 0.01413 -0.00122
N7 -0.00021 0.00038 0.00044
N8 0.00361 -0.00993 0.00205
O1 0.00022 0.00039 -0.00036
O2 -0.00204 0.00078 -0.00137
O3 0.00028 0.00029 0.00198
O4 0.01753 0.00139 0.00614
O5 0.00353 -0.00192 0.00101
O6 0.00007 0.00055 0.00017
O7 0.00788 -0.00402 0.00237
O8 0.00046 0.00031 0.00042
O9 0.00030 0.00030 -0.00013
O10 0.00361 -0.00018 -0.00105
O11 -0.00062 -0.00011 0.00014
O12 -0.00018 -0.00115 0.00061
O13 -0.00156 0.00038 -0.00052
O14 0.00013 0.00069 -0.00017
O15 -0.00206 -0.00163 -0.00091
O16 -0.00031 0.00027 0.00008
O17 0.00023 -0.00039 -0.00102
O18 0.00269 0.00023 -0.00026
O19 0.00060 0.00295 0.00158
O20 -0.00062 -0.00044 0.00111
O21 -0.00344 0.00151 -0.00305
O22 -0.00003 0.00062 -0.00012
O23 0.00047 -0.00033 0.00044
O24 0.00009 0.00040 0.00017
O25 -0.00052 -0.00060 -0.00061
O26 -0.00221 -0.00129 -0.00057
O27 -0.00079 -0.00435 -0.00053
O28 0.02066 0.00024 -0.00655
O29 0.00662 -0.00300 0.00171
O30 -0.00061 0.00023 0.00011
O31 -0.00468 0.00463 0.00116
O32 0.00010 0.00003 0.00077
Mg1 0.00238 0.00716 0.00487
Mg2 -0.01110 -0.00063 -0.00072
Mg3 0.00118 0.00808 -0.00335
Mg4 0.00014 0.00027 -0.00043

Li1 moved by -0.01500 0.00000 0.00000
Li1 0.05926 0.01169 -0.00070
Li2 -0.00014 -0.00035 0.00032
Li3 -0.00076 0.00407 0.00298
Li4 -0.00060 -0.00022 0.00086
Li5 0.00018 -0.00004 -0.00044
Li6 0.00101 -0.00038 -0.00045
Li7 -0.00038 0.00022 0.00073
Li8 0.00055 0.00056 -0.00065
Li9 -0.00049 0.00042 -0.00081
Li10 0.00017 -0.00053 0.00092
Li11 -0.00091 0.00370 -0.00182
Li12 -0.00068 0.00006 -0.00026
Li13 -0.00405 0.00009 -0.00052
Li14 -0.01487 -0.00016 -0.00056
Li15 0.00000 0.00026 -0.00001
Li16 0.00070 -0.00020 0.00022
N1 -0.00093 0.00040 -0.00098
N2 0.00016 0.00311 -0.00089
N3 0.00032 -0.00113 0.00021
N4 -0.00307 -0.00453 0.00040
N5 -0.00011 -0.00036 0.00192
N6 0.00540 -0.01405 -0.00027
N7 0.00045 -0.00029 0.00121
N8 -0.00240 0.00961 -0.00076
O1 -0.00006 0.00039 0.00007
O2 0.00232 0.00102 -0.00105
O3 -0.00091 0.00058 0.00029
O4 -0.01588 0.00018 -0.00305
O5 -0.00380 0.00082 -0.00103
O6 0.00021 0.00048 -0.00002
O7 -0.00684 0.00306 -0.00262
O8 0.00071 -0.00017 0.00119
O9 0.00011 0.00033 -0.00028
O10 -0.00285 0.00031 -0.00041
O11 0.00019 -0.00052 0.00030
O12 -0.00010 -0.00064 0.00181
O13 0.00208 -0.00094 0.00051
O14 0.00014 0.00099 -0.00020
O15 0.00182 0.00065 0.00073
O16 -0.00022 0.00024 -0.00001
O17 0.00043 -0.00049 -0.00130
O18 -0.00371 0.00091 -0.00090
O19 -0.00075 -0.00366 -0.00124
O20 -0.00015 0.00030 0.00035
O21 0.00225 -0.00162 0.00143
O22 0.00005 0.00022 -0.00005
O23 -0.00076 -0.00139 -0.00006
O24 0.00018 0.00054 -0.00011
O25 -0.00021 -0.00070 -0.00110
O26 0.00211 -0.00019 -0.00125
O27 0.00154 0.00561 0.00218
O28 -0.02140 -0.00155 0.00920
O29 -0.00649 0.00242 -0.00231
O30 -0.00059 0.00060 -0.00008
O31 0.00460 -0.00537 -0.00093
O32 -0.00025 0.00048 -0.00017
Mg1 -0.00171 -0.00743 -0.00392
Mg2 0.01245 -0.00006 -0.00132
Mg3 -0.00249 -0.00742 0.00516
Mg4 -0.00085 0.00004 -0.00048

Li1 moved by 0.00003 0.01500 0.00001
Li1 -0.01176 -0.06122 -0.00306
Li2 0.00025 -0.00023 0.00082
Li3 -0.00361 0.00188 0.00455
Li4 0.00097 -0.00209 -0.00064
Li5 -0.00023 0.00111 -0.00049
Li6 -0.00021 0.00577 0.00015
Li7 -0.00073 -0.00051 0.00048
Li8 -0.00094 -0.00300 0.00019
Li9 0.00057 0.00165 -0.00027
Li10 0.00059 0.00019 0.00030
Li11 -0.00355 0.00187 -0.00312
Li12 0.00079 0.00199 0.00029
Li13 0.00043 0.00024 -0.00063
Li14 0.00030 -0.00265 -0.00046
Li15 -0.00038 0.00008 0.00009
Li16 -0.00068 0.00258 -0.00032
N1 -0.00028 -0.00005 0.00019
N2 -0.00035 0.00261 -0.00330
N3 0.00085 -0.00061 -0.00104
N4 0.01032 0.01065 -0.02376
N5 0.00027 -0.00013 0.00079
N6 0.00991 0.00736 0.03099
N7 0.00049 -0.00034 0.00172
N8 -0.00030 0.00220 0.00388
O1 0.00032 0.00058 -0.00065
O2 -0.00004 0.00147 -0.00104
O3 -0.00198 0.00303 0.00866
O4 -0.00073 0.01423 -0.00007
O5 -0.00191 0.01962 0.00355
O6 -0.00014 0.00028 0.00049
O7 0.00098 0.00525 -0.00181
O8 0.00036 0.00030 0.00040
O9 0.00051 0.00004 0.00033
O10 0.00043 0.00007 -0.00361
O11 -0.00026 -0.00004 0.00062
O12 -0.00052 -0.00401 0.00031
O13 -0.00061 -0.00100 0.00174
O14 -0.00004 0.00040 0.00006
O15 -0.00493 -0.01034 0.00523
O16 -0.00057 -0.00002 0.00053
O17 0.00009 -0.00049 -0.00059
O18 -0.00041 -0.00003 0.00224
O19 -0.00045 -0.00147 -0.00074
O20 -0.00066 -0.00328 0.00103
O21 -0.00142 -0.00012 -0.00184
O22 -0.00003 0.00068 -0.00036
O23 -0.00001 -0.00169 0.00084
O24 -0.00001 0.00020 0.00059
O25 -0.00054 -0.00055 -0.00137
O26 -0.00022 -0.00078 -0.00094
O27 -0.00115 -0.00310 -0.00731
O28 0.00045 0.01354 0.00107
O29 -0.00435 -0.00493 -0.01171
O30 -0.00099 0.00074 -0.00027
O31 0.00164 -0.00074 -0.00118
O32 -0.00024 0.00052 -0.00020
Mg1 0.00763 0.00423 0.00818
Mg2 0.00006 -0.00847 -0.00135
Mg3 0.00706 0.00604 -0.00759
Mg4 -0.00004 0.00051 -0.00060

Li1 moved by -0.00003 -0.01500 -0.00001
Li1 0.01136 0.05956 0.00340
Li2 -0.00053 0.00022 0.00048
Li3 0.00368 -0.00202 -0.00361
Li4 -0.00092 0.00206 0.00059
Li5 0.00009 -0.00097 -0.00038
Li6 0.00094 -0.00532 -0.00087
Li7 -0.00001 0.00006 0.00024
Li8 0.00086 0.00280 0.00019
Li9 -0.00029 -0.00163 -0.00105
Li10 -0.00025 -0.00041 0.00074
Li11 0.00348 -0.00188 0.00446
Li12 -0.00072 -0.00180 -0.00067
Li13 -0.00029 -0.00022 -0.00068
Li14 -0.00032 0.00292 -0.00003
Li15 0.00040 -0.00035 0.00042
Li16 0.00065 -0.00257 0.00035
N1 -0.00091 0.00019 -0.00153
N2 -0.00046 -0.00049 0.00324
N3 -0.00006 -0.00154 0.00109
N4 -0.01019 -0.00976 0.02027
N5 -0.00038 -0.00060 0.00265
N6 -0.01035 -0.00723 -0.03308
N7 -0.00025 0.00043 -0.00007
N8 0.00148 -0.00226 -0.00257
O1 -0.00016 0.00021 0.00036
O2 0.00033 0.00035 -0.00137
O3 0.00130 -0.00212 -0.00627
O4 0.00073 -0.01273 0.00178
O5 0.00181 -0.01850 -0.00444
O6 0.00041 0.00075 -0.00034
O7 0.00023 -0.00617 0.00178
O8 0.00082 -0.00016 0.00122
O9 -0.00009 0.00059 -0.00073
O10 0.00032 0.00010 0.00211
O11 -0.00015 -0.00058 -0.00022
O12 0.00021 0.00222 0.00208
O13 0.00113 0.00050 -0.00182
O14 0.00032 0.00128 -0.00043
O15 0.00466 0.00931 -0.00538
O16 0.00005 0.00053 -0.00046
O17 0.00056 -0.00038 -0.00172
O18 -0.00060 0.00113 -0.00343
O19 0.00028 0.00065 0.00101
O20 -0.00008 0.00313 0.00042
O21 0.00025 -0.00005 0.00024
O22 0.00005 0.00015 0.00019
O23 -0.00025 0.00003 -0.00047
O24 0.00028 0.00074 -0.00052
O25 -0.00018 -0.00075 -0.00034
O26 0.00013 -0.00073 -0.00086
O27 0.00192 0.00434 0.00905
O28 0.00066 -0.01468 -0.00001
O29 0.00454 0.00401 0.01124
O30 -0.00021 0.00009 0.00030
O31 -0.00163 -0.00015 0.00134
O32 0.00010 0.00000 0.00080
Mg1 -0.00679 -0.00455 -0.00716
Mg2 0.00129 0.00779 -0.00072
Mg3 -0.00856 -0.00537 0.00949
Mg4 -0.00067 -0.00019 -0.00029

Li1 moved by 0.00206 0.00146 0.01479
Li1 -0.01050 -0.01004 -0.09569
Li2 0.00033 0.00017 0.00209
Li3 -0.00204 0.00397 0.00055
Li4 -0.00065 -0.00020 0.00187
Li5 -0.00012 0.00025 -0.00107
Li6 0.00015 0.00134 -0.00272
Li7 -0.00078 -0.00008 0.00166
Li8 0.00072 -0.00127 0.00411
Li9 0.00015 0.00050 -0.00199
Li10 -0.00019 -0.00025 0.00173
Li11 0.00125 -0.00442 0.00019
Li12 0.00091 0.00138 0.00155
Li13 0.00067 -0.00006 0.00221
Li14 0.00229 -0.00035 -0.00674
Li15 0.00035 -0.00042 0.00165
Li16 -0.00090 0.00114 0.00196
N1 0.00092 0.00053 0.00418
N2 0.00117 -0.00001 -0.00302
N3 -0.00066 -0.00057 0.00341
N4 -0.00025 -0.00878 0.00000
N5 -0.00102 -0.00014 0.00475
N6 -0.00408 0.03304 0.00714
N7 0.00155 0.00045 0.00519
N8 -0.00164 0.00611 -0.00181
O1 0.00001 -0.00105 -0.00329
O2 -0.00029 -0.00169 -0.00292
O3 -0.00048 0.00366 0.00154
O4 0.00393 0.00187 0.01770
O5 0.00053 0.00041 0.00415
O6 0.00041 0.00090 -0.00080
O7 0.00693 -0.00816 0.01202
O8 -0.00062 0.00062 -0.00203
O9 0.00044 -0.00098 -0.00244
O10 0.00084 -0.00403 -0.00502
O11 -0.00134 0.00142 0.00170
O12 -0.00001 -0.00176 0.00403
O13 -0.00049 -0.00051 0.00227
O14 0.00017 0.00105 -0.00122
O15 0.00000 0.00022 -0.00031
O16 0.00034 0.00046 -0.00180
O17 0.00067 -0.00148 -0.00305
O18 -0.00010 0.00448 -0.00389
O19 0.00046 -0.00111 0.00041
O20 -0.00085 -0.00063 0.00395
O21 -0.00021 -0.00122 0.00229
O22 -0.00015 0.00063 -0.00137
O23 -0.00063 -0.00205 0.00083
O24 0.00069 0.00063 -0.00166
O25 -0.00110 -0.00208 -0.00367
O26 -0.00028 0.00177 -0.00252
O27 0.00216 -0.00718 -0.00415
O28 -0.00240 0.00109 0.02019
O29 0.00175 -0.00637 0.00593
O30 -0.00098 0.00075 -0.00120
O31 0.00280 -0.00426 0.00051
O32 -0.00060 0.00076 -0.00238
Mg1 0.00478 0.00967 0.00107
Mg2 -0.00094 -0.00168 0.03691
Mg3 -0.00289 -0.00667 -0.00180
Mg4 -0.00018 0.00027 -0.00115

Li1 moved by -0.00206 -0.00146 -0.01479
Li1 0.01037 0.01115 0.09374
Li2 -0.00059 -0.00018 -0.00077
Li3 0.00214 -0.00410 0.00030
Li4 0.00070 0.00020 -0.00191
Li5 -0.00002 -0.00010 0.00019
Li6 0.00059 -0.00091 0.00197
Li7 0.00003 -0.00036 -0.00092
Li8 -0.00081 0.00109 -0.00376
Li9 0.00012 -0.00049 0.00067
Li10 0.00052 0.00002 -0.00069
Li11 -0.00137 0.00438 0.00107
Li12 -0.00083 -0.00120 -0.00192
Li13 -0.00053 0.00008 -0.00350
Li14 -0.00231 0.00062 0.00623
Li15 -0.00032 0.00014 -0.00114
Li16 0.00086 -0.00113 -0.00190
N1 -0.00210 -0.00040 -0.00549
N2 -0.00197 0.00216 0.00300
N3 0.00145 -0.00156 -0.00332
N4 0.00032 0.00963 -0.00323
N5 0.00090 -0.00058 -0.00128
N6 0.00385 -0.03346 -0.00879
N7 -0.00130 -0.00037 -0.00352
N8 0.00282 -0.00627 0.00316
O1 0.00015 0.00183 0.00300
O2 0.00058 0.00349 0.00051
O3 -0.00017 -0.00288 0.00071
O4 -0.00266 -0.00032 -0.01480
O5 -0.00081 -0.00150 -0.00425
O6 -0.00013 0.00013 0.00094
O7 -0.00648 0.00685 -0.01353
O8 0.00179 -0.00048 0.00364
O9 -0.00003 0.00160 0.00203
O10 -0.00008 0.00412 0.00351
O11 0.00094 -0.00206 -0.00131
O12 -0.00028 -0.00002 -0.00159
O13 0.00101 0.00001 -0.00235
O14 0.00011 0.00063 0.00084
O15 -0.00023 -0.00120 0.00011
O16 -0.00087 0.00005 0.00186
O17 -0.00002 0.00060 0.00072
O18 -0.00090 -0.00330 0.00271
O19 -0.00062 0.00032 -0.00013
O20 0.00010 0.00050 -0.00247
O21 -0.00096 0.00109 -0.00391
O22 0.00016 0.00022 0.00120
O23 0.00036 0.00037 -0.00047
O24 -0.00042 0.00031 0.00171
O25 0.00037 0.00077 0.00195
O26 0.00018 -0.00325 0.00072
O27 -0.00144 0.00848 0.00582
O28 0.00282 -0.00229 -0.01850
O29 -0.00165 0.00585 -0.00659
O30 -0.00022 0.00008 0.00122
O31 -0.00282 0.00344 -0.00035
O32 0.00045 -0.00024 0.00295
Mg1 -0.00398 -0.00991 -0.00020
Mg2 0.00226 0.00092 -0.03762
Mg3 0.00152 0.00737 0.00351
Mg4 -0.00054 0.00005 0.00025

Li2 moved by 0.01500 0.00000 0.00000
Li1 -0.00018 0.00051 -0.00009
Li2 -0.06038 -0.00077 0.00406
Li3 0.00420 -0.00019 0.00050
Li4 0.00050 -0.00029 0.00083
Li5 0.00083 -0.00400 0.00207
Li6 0.00032 -0.00020 -0.00005
Li7 0.01450 -0.00049 -0.00001
Li8 -0.00050 0.00051 -0.00070
Li9 0.00018 0.00035 -0.00098
Li10 0.00080 0.00032 0.00040
Li11 -0.00033 0.00007 0.00063
Li12 0.00074 0.00014 -0.00033
Li13 0.00100 -0.00378 -0.00307
Li14 -0.00001 -0.00022 -0.00051
Li15 -0.00062 -0.00067 0.00023
Li16 -0.00072 -0.00017 0.00023
N1 0.00219 -0.00505 0.00121
N2 -0.00014 0.00126 -0.00035
N3 -0.00557 -0.01535 0.00086
N4 -0.00025 0.00003 -0.00133
N5 0.00283 0.00913 0.00045
N6 -0.00017 0.00002 -0.00082
N7 -0.00057 0.00194 0.00015
N8 0.00067 -0.00005 0.00088
O1 0.00070 0.00066 -0.00074
O2 0.01840 0.00176 -0.00699
O3 0.00003 0.00030 0.00083
O4 0.00332 0.00028 0.00058
O5 -0.00001 -0.00019 -0.00066
O6 -0.00443 -0.00435 -0.00091
O7 0.00067 -0.00049 0.00000
O8 0.00430 0.00137 0.00030
O9 -0.00087 0.00526 0.00098
O10 0.02044 0.00103 0.00629
O11 -0.00059 -0.00016 0.00054
O12 0.00302 -0.00132 0.00157
O13 0.00019 -0.00046 0.00049
O14 0.00782 0.00430 -0.00320
O15 0.00006 -0.00032 -0.00020
O16 0.00659 0.00253 -0.00259
O17 0.00104 -0.00380 -0.00269
O18 -0.00066 0.00032 -0.00094
O19 -0.00017 -0.00051 -0.00006
O20 -0.00256 -0.00010 0.00095
O21 -0.00064 -0.00009 -0.00095
O22 -0.00166 0.00121 0.00093
O23 -0.00030 -0.00095 0.00028
O24 -0.00251 -0.00103 0.00183
O25 -0.00071 -0.00072 -0.00060
O26 -0.00001 -0.00109 -0.00032
O27 0.00044 0.00073 0.00090
O28 -0.00169 -0.00101 0.00025
O29 0.00007 -0.00024 -0.00026
O30 0.00007 -0.00027 -0.00020
O31 -0.00004 -0.00040 -0.00001
O32 -0.00179 -0.00031 0.00088
Mg1 -0.01152 -0.00041 0.00015
Mg2 0.00240 0.00750 0.00340
Mg3 -0.00018 0.00054 0.00083
Mg4 0.00141 0.00740 -0.00490

Li2 moved by -0.01500 0.00000 0.00000
Li1 -0.00017 -0.00028 -0.00095
Li2 0.06042 0.00057 0.00001
Li3 -0.00406 0.00005 0.00035
Li4 -0.00047 0.00027 -0.00086
Li5 -0.00095 0.00416 -0.00297
Li6 0.00041 0.00065 -0.00068
Li7 -0.01523 0.00005 0.00066
Li8 0.00044 -0.00069 0.00106
Li9 0.00010 -0.00034 -0.00032
Li10 -0.00046 -0.00054 0.00063
Li11 0.00019 -0.00009 0.00065
Li12 -0.00065 0.00004 -0.00004
Li13 -0.00089 0.00378 0.00176
Li14 -0.00001 0.00050 0.00001
Li15 0.00064 0.00040 0.00029
Li16 0.00067 0.00019 -0.00019
N1 -0.00346 0.00521 -0.00263
N2 -0.00065 0.00088 0.00030
N3 0.00640 0.01304 -0.00096
N4 0.00036 0.00069 -0.00212
N5 -0.00292 -0.00968 0.00304
N6 -0.00007 -0.00010 -0.00084
N7 0.00084 -0.00191 0.00161
N8 0.00051 -0.00009 0.00045
O1 -0.00052 0.00014 0.00050
O2 -0.01652 0.00014 0.00326
O3 -0.00068 0.00058 0.00149
O4 -0.00323 0.00120 0.00123
O5 -0.00026 -0.00075 0.00060
O6 0.00464 0.00528 0.00100
O7 0.00053 -0.00034 -0.00003
O8 -0.00314 -0.00107 0.00127
O9 0.00131 -0.00459 -0.00132
O10 -0.02145 -0.00102 -0.00926
O11 0.00017 -0.00047 -0.00014
O12 -0.00330 -0.00048 0.00084
O13 0.00033 -0.00004 -0.00057
O14 -0.00771 -0.00249 0.00307
O15 -0.00033 -0.00071 0.00006
O16 -0.00711 -0.00197 0.00267
O17 -0.00038 0.00284 0.00032
O18 -0.00037 0.00082 -0.00022
O19 0.00002 -0.00027 0.00034
O20 0.00180 -0.00002 0.00052
O21 -0.00054 -0.00005 -0.00067
O22 0.00172 -0.00042 -0.00106
O23 0.00002 -0.00074 0.00009
O24 0.00277 0.00194 -0.00177
O25 -0.00002 -0.00058 -0.00113
O26 -0.00007 -0.00039 -0.00149
O27 0.00028 0.00057 0.00081
O28 0.00270 -0.00014 0.00092
O29 0.00008 -0.00028 -0.00033
O30 -0.00129 0.00113 0.00021
O31 0.00003 -0.00044 0.00018
O32 0.00162 0.00088 -0.00034
Mg1 0.01222 0.00009 0.00104
Mg2 -0.00100 -0.00822 -0.00522
Mg3 -0.00118 0.00015 0.00094
Mg4 -0.00216 -0.00705 0.00394

Li2 moved by 0.00003 0.01500 0.00001
Li1 0.00017 -0.00011 -0.00037
Li2 -0.00093 -0.05979 -0.00466
Li3 0.00026 0.00019 0.00051
Li4 -0.00095 -0.00206 -0.00066
Li5 -0.00392 0.00237 -0.00487
Li6 -0.00007 0.00043 -0.00054
Li7 -0.00058 -0.00300 0.00011
Li8 0.00088 -0.00302 0.00020
Li9 0.00049 0.00028 -0.00086
Li10 -0.00024 0.00153 0.00092
Li11 -0.00007 0.00101 0.00057
Li12 -0.00075 0.00197 0.00033
Li13 -0.00322 0.00171 0.00307
Li14 -0.00044 -0.00012 -0.00012
Li15 0.00058 0.00535 0.00077
Li16 0.00067 0.00261 -0.00033
N1 -0.01176 0.01039 -0.02271
N2 -0.00063 0.00093 0.00076
N3 -0.01019 0.00625 0.03267
N4 -0.00042 -0.00005 -0.00074
N5 0.00089 0.00166 0.00488
N6 -0.00045 0.00017 -0.00179
N7 0.00014 0.00166 -0.00221
N8 0.00012 0.00043 -0.00035
O1 0.00204 0.00310 0.00738
O2 0.00023 0.01440 -0.00127
O3 -0.00061 0.00068 0.00064
O4 -0.00012 0.00067 -0.00184
O5 0.00014 -0.00020 -0.00050
O6 -0.00145 0.00031 -0.00113
O7 0.00061 -0.00073 0.00031
O8 0.00293 0.01837 0.00520
O9 0.00196 -0.00346 -0.00844
O10 0.00038 0.01435 -0.00068
O11 0.00002 -0.00025 -0.00031
O12 -0.00038 -0.00143 0.00408
O13 0.00040 -0.00002 -0.00049
O14 -0.00041 0.00684 -0.00120
O15 0.00009 -0.00007 -0.00028
O16 0.00368 -0.00415 -0.01180
O17 0.00066 -0.00141 -0.00197
O18 -0.00073 -0.00258 -0.00089
O19 0.00011 -0.00052 0.00070
O20 -0.00041 0.00000 0.00065
O21 -0.00036 -0.00040 -0.00019
O22 0.00498 -0.00956 0.00501
O23 0.00008 -0.00066 -0.00018
O24 0.00099 0.00050 -0.00098
O25 -0.00037 -0.00047 -0.00048
O26 -0.00024 -0.00383 -0.00110
O27 0.00011 0.00045 0.00138
O28 0.00050 -0.00008 0.00076
O29 0.00030 -0.00048 0.00013
O30 -0.00068 -0.00049 0.00066
O31 0.00043 -0.00079 0.00042
O32 0.00081 -0.00046 0.00191
Mg1 0.00004 -0.00837 0.00039
Mg2 0.00813 0.00463 0.00701
Mg3 -0.00064 0.00065 0.00071
Mg4 0.00719 0.00491 -0.00812

Li2 moved by -0.00003 -0.01500 -0.00001
Li1 -0.00052 0.00034 -0.00067
Li2 0.00059 0.06190 0.00458
Li3 -0.00012 -0.00034 0.00039
Li4 0.00099 0.00206 0.00061
Li5 0.00372 -0.00222 0.00393
Li6 0.00079 0.00000 -0.00019
Li7 -0.00016 0.00256 0.00061
Li8 -0.00096 0.00285 0.00017
Li9 -0.00020 -0.00027 -0.00045
Li10 0.00058 -0.00176 0.00013
Li11 -0.00006 -0.00103 0.00071
Li12 0.00082 -0.00179 -0.00070
Li13 0.00341 -0.00168 -0.00440
Li14 0.00042 0.00040 -0.00038
Li15 -0.00056 -0.00563 -0.00027
Li16 -0.00070 -0.00260 0.00038
N1 0.01061 -0.01042 0.02143
N2 -0.00017 0.00120 -0.00082
N3 0.01078 -0.00860 -0.03217
N4 0.00052 0.00076 -0.00270
N5 -0.00100 -0.00246 -0.00141
N6 0.00021 -0.00025 0.00014
N7 0.00009 -0.00155 0.00386
N8 0.00106 -0.00058 0.00169
O1 -0.00192 -0.00235 -0.00774
O2 -0.00003 -0.01262 -0.00105
O3 -0.00004 0.00021 0.00167
O4 0.00022 0.00076 0.00368
O5 -0.00041 -0.00074 0.00044
O6 0.00176 0.00076 0.00129
O7 0.00060 -0.00010 -0.00034
O8 -0.00164 -0.02032 -0.00272
O9 -0.00151 0.00415 0.00800
O10 0.00048 -0.01422 -0.00066
O11 -0.00043 -0.00038 0.00072
O12 0.00009 -0.00032 -0.00163
O13 0.00013 -0.00048 0.00042
O14 0.00069 -0.00508 0.00085
O15 -0.00037 -0.00095 0.00013
O16 -0.00415 0.00513 0.01177
O17 -0.00001 0.00057 -0.00033
O18 -0.00027 0.00372 -0.00025
O19 -0.00027 -0.00026 -0.00042
O20 -0.00035 -0.00010 0.00081
O21 -0.00082 0.00026 -0.00143
O22 -0.00496 0.01041 -0.00517
O23 -0.00035 -0.00102 0.00055
O24 -0.00072 0.00046 0.00102
O25 -0.00035 -0.00083 -0.00122
O26 0.00013 0.00236 -0.00070
O27 0.00061 0.00085 0.00033
O28 0.00052 -0.00110 0.00039
O29 -0.00015 -0.00004 -0.00073
O30 -0.00051 0.00130 -0.00063
O31 -0.00044 -0.00005 -0.00025
O32 -0.00096 0.00097 -0.00132
Mg1 0.00067 0.00805 0.00081
Mg2 -0.00692 -0.00532 -0.00891
Mg3 -0.00072 0.00003 0.00105
Mg4 -0.00777 -0.00460 0.00710

Li2 moved by 0.00206 0.00146 0.01479
Li1 0.00018 0.00031 0.00092
Li2 -0.00558 -0.01082 -0.09508
Li3 0.00061 -0.00007 0.00336
Li4 0.00084 -0.00027 0.00210
Li5 0.00132 -0.00472 -0.00081
Li6 0.00070 -0.00008 0.00103
Li7 0.00139 -0.00074 -0.00624
Li8 -0.00098 -0.00111 0.00394
Li9 -0.00014 -0.00012 0.00061
Li10 0.00037 0.00049 -0.00084
Li11 -0.00014 0.00013 0.00000
Li12 -0.00071 0.00142 0.00150
Li13 -0.00167 0.00389 -0.00075
Li14 -0.00047 0.00028 0.00104
Li15 0.00002 0.00083 -0.00217
Li16 0.00073 0.00106 0.00207
N1 0.00093 -0.01047 0.00191
N2 -0.00160 0.00132 0.00424
N3 0.00264 0.02847 0.00853
N4 -0.00165 0.00097 0.00327
N5 0.00332 0.00834 -0.00136
N6 0.00097 0.00027 0.00260
N7 -0.00201 -0.00040 -0.00264
N8 0.00158 0.00033 0.00371
O1 0.00031 0.00341 -0.00016
O2 0.00122 0.00272 0.01390
O3 -0.00011 -0.00123 -0.00211
O4 0.00034 -0.00332 -0.00327
O5 0.00066 0.00005 -0.00299
O6 -0.00400 -0.00473 0.00029
O7 0.00048 -0.00008 -0.00099
O8 0.00148 0.00109 0.00463
O9 -0.00176 -0.00629 -0.00507
O10 0.00785 0.00180 0.02005
O11 0.00035 -0.00154 -0.00253
O12 0.00037 0.00300 -0.00215
O13 0.00120 0.00026 -0.00261
O14 -0.00539 -0.00490 0.01367
O15 0.00005 -0.00025 -0.00141
O16 -0.00093 -0.00527 0.00544
O17 -0.00017 -0.00191 -0.00117
O18 -0.00020 -0.00050 0.00230
O19 -0.00051 -0.00153 -0.00182
O20 -0.00052 0.00257 -0.00093
O21 -0.00108 0.00014 -0.00251
O22 -0.00086 0.00167 -0.00008
O23 0.00021 -0.00053 -0.00101
O24 -0.00053 -0.00100 0.00387
O25 0.00079 0.00123 0.00082
O26 -0.00023 -0.00104 0.00224
O27 0.00019 -0.00056 -0.00136
O28 0.00011 -0.00319 -0.00115
O29 -0.00062 -0.00007 -0.00218
O30 0.00025 -0.00119 0.00061
O31 -0.00019 -0.00015 -0.00087
O32 -0.00011 -0.00020 0.00292
Mg1 -0.00134 -0.00117 0.03760
Mg2 0.00524 0.00962 0.00005
Mg3 -0.00062 0.00042 0.00021
Mg4 -0.00256 -0.00649 -0.00313

Li2 moved by -0.00206 -0.00146 -0.01479
Li1 -0.00054 -0.00008 -0.00196
Li2 0.00713 0.01021 0.09783
Li3 -0.00049 -0.00007 -0.00247
Li4 -0.00080 0.00025 -0.00214
Li5 -0.00148 0.00488 -0.00004
Li6 0.00002 0.00052 -0.00177
Li7 -0.00212 0.00029 0.00696
Li8 0.00089 0.00092 -0.00356
Li9 0.00043 0.00013 -0.00192
Li10 -0.00003 -0.00072 0.00189
Li11 0.00001 -0.00016 0.00129
Li12 0.00079 -0.00124 -0.00188
Li13 0.00183 -0.00387 -0.00051
Li14 0.00046 -0.00001 -0.00155
Li15 0.00000 -0.00110 0.00269
Li16 -0.00077 -0.00105 -0.00204
N1 -0.00218 0.01045 -0.00348
N2 0.00081 0.00082 -0.00431
N3 -0.00188 -0.03036 -0.00849
N4 0.00177 -0.00023 -0.00673
N5 -0.00339 -0.00896 0.00478
N6 -0.00121 -0.00036 -0.00427
N7 0.00225 0.00048 0.00426
N8 -0.00041 -0.00048 -0.00240
O1 -0.00014 -0.00252 -0.00006
O2 -0.00047 -0.00090 -0.01682
O3 -0.00054 0.00211 0.00443
O4 -0.00025 0.00484 0.00514
O5 -0.00092 -0.00099 0.00294
O6 0.00422 0.00569 -0.00014
O7 0.00073 -0.00075 0.00097
O8 -0.00031 -0.00084 -0.00295
O9 0.00216 0.00695 0.00471
O10 -0.00857 -0.00175 -0.02278
O11 -0.00076 0.00091 0.00294
O12 -0.00067 -0.00483 0.00459
O13 -0.00069 -0.00077 0.00254
O14 0.00502 0.00699 -0.01284
O15 -0.00033 -0.00078 0.00127
O16 0.00038 0.00582 -0.00530
O17 0.00082 0.00101 -0.00115
O18 -0.00081 0.00164 -0.00348
O19 0.00035 0.00076 0.00212
O20 -0.00023 -0.00269 0.00239
O21 -0.00009 -0.00028 0.00090
O22 0.00092 -0.00088 -0.00003
O23 -0.00048 -0.00115 0.00138
O24 0.00079 0.00191 -0.00378
O25 -0.00151 -0.00251 -0.00252
O26 0.00014 -0.00043 -0.00407
O27 0.00054 0.00186 0.00308
O28 0.00092 0.00204 0.00231
O29 0.00077 -0.00045 0.00160
O30 -0.00145 0.00201 -0.00057
O31 0.00018 -0.00069 0.00104
O32 -0.00003 0.00072 -0.00232
Mg1 0.00213 0.00091 -0.03776
Mg2 -0.00398 -0.01038 -0.00180
Mg3 -0.00074 0.00027 0.00157
Mg4 0.00185 0.00678 0.00229

Li3 moved by 0.01500 0.00000 0.00000
Li1 0.00065 -0.00355 -0.00241
Li2 0.00399 0.00018 0.00063
Li3 -0.07544 0.01058 -0.00059
Li4 0.00056 0.00014 -0.00003
Li5 0.00245 0.00713 0.00140
Li6 0.00143 0.00424 -0.00214
Li7 -0.00790 0.00001 0.00017
Li8 -0.00059 -0.00002 0.00031
Li9 0.00105 -0.00380 0.00101
Li10 -0.00007 -0.00027 0.00052
Li11 -0.00017 -0.00014 0.00064
Li12 -0.00011 -0.00027 0.00020
Li13 0.00237 0.00705 -0.00239
Li14 0.00113 0.00395 0.00154
Li15 0.00027 -0.00017 0.00025
Li16 0.00013 0.00019 -0.00030
N1 -0.00149 0.00033 -0.00106
N2 -0.00523 -0.00236 0.00651
N3 0.00049 0.00034 -0.00050
N4 0.00252 0.00375 -0.00701
N5 0.00005 -0.00159 0.00176
N6 0.00016 -0.00029 -0.00071
N7 0.00129 -0.00035 0.00177
N8 0.00045 0.00014 0.00058
O1 0.00021 0.00067 0.00003
O2 0.01050 0.00062 -0.00120
O3 -0.00104 0.00132 0.00444
O4 -0.00577 0.00104 0.00129
O5 -0.00218 -0.00292 0.00411
O6 0.00070 0.00097 0.00043
O7 0.00062 -0.00008 -0.00001
O8 -0.00012 -0.00007 0.00090
O9 0.00077 -0.00024 -0.00016
O10 0.01367 -0.00026 0.00121
O11 0.00126 -0.00162 -0.00310
O12 -0.00597 -0.00039 0.00071
O13 0.00124 0.00220 -0.00611
O14 -0.00043 0.00023 -0.00044
O15 -0.00129 -0.00256 0.00116
O16 -0.00149 0.00018 0.00048
O17 -0.00030 0.00028 -0.00094
O18 -0.00037 0.00091 0.00008
O19 -0.00014 -0.00035 0.00019
O20 0.01063 0.00023 0.00059
O21 -0.00047 0.00003 -0.00057
O22 0.00039 0.00026 -0.00025
O23 0.00115 0.00149 -0.00096
O24 0.00121 0.00064 0.00015
O25 -0.00057 -0.00116 -0.00139
O26 0.00013 -0.00038 -0.00165
O27 0.00040 0.00061 0.00078
O28 0.01129 0.00028 0.00088
O29 0.00014 -0.00036 -0.00052
O30 -0.00111 0.00096 0.00000
O31 -0.00009 -0.00068 0.00011
O32 0.00048 0.00058 -0.00037
Mg1 0.03008 -0.00014 0.00056
Mg2 0.00486 -0.01390 0.00321
Mg3 -0.00019 0.00035 0.00090
Mg4 0.00379 -0.01396 -0.00467

Li3 moved by -0.01500 0.00000 0.00000
Li1 -0.00103 0.00374 0.00134
Li2 -0.00427 -0.00019 0.00070
Li3 0.07552 -0.01070 -0.00089
Li4 -0.00051 -0.00016 -0.00002
Li5 -0.00262 -0.00691 -0.00223
Li6 -0.00074 -0.00376 0.00138
Li7 0.00718 -0.00045 0.00036
Li8 0.00051 -0.00017 0.00006
Li9 -0.00073 0.00384 -0.00234
Li10 0.00041 0.00004 0.00052
Li11 0.00004 0.00012 0.00065
Li12 0.00019 0.00045 -0.00057
Li13 -0.00220 -0.00710 0.00115
Li14 -0.00111 -0.00372 -0.00208
Li15 -0.00024 -0.00010 0.00026
Li16 -0.00017 -0.00018 0.00033
N1 0.00031 -0.00019 -0.00027
N2 0.00446 0.00453 -0.00656
N3 0.00029 -0.00248 0.00055
N4 -0.00237 -0.00301 0.00354
N5 -0.00016 0.00086 0.00169
N6 -0.00039 0.00021 -0.00094
N7 -0.00105 0.00043 -0.00012
N8 0.00072 -0.00029 0.00074
O1 -0.00005 0.00012 -0.00032
O2 -0.01162 0.00127 -0.00018
O3 0.00037 -0.00043 -0.00209
O4 0.00587 0.00053 0.00052
O5 0.00191 0.00196 -0.00412
O6 -0.00043 0.00006 -0.00028
O7 0.00058 -0.00074 -0.00001
O8 0.00130 0.00022 0.00071
O9 -0.00036 0.00087 -0.00023
O10 -0.01146 0.00030 -0.00158
O11 -0.00167 0.00099 0.00353
O12 0.00568 -0.00149 0.00170
O13 -0.00078 -0.00273 0.00606
O14 0.00070 0.00145 0.00007
O15 0.00100 0.00152 -0.00130
O16 0.00097 0.00033 -0.00041
O17 0.00095 -0.00116 -0.00137
O18 -0.00061 0.00023 -0.00124
O19 -0.00001 -0.00043 0.00010
O20 -0.01138 -0.00032 0.00088
O21 -0.00072 -0.00017 -0.00104
O22 -0.00038 0.00057 0.00008
O23 -0.00143 -0.00318 0.00134
O24 -0.00095 0.00030 -0.00009
O25 -0.00015 -0.00014 -0.00031
O26 -0.00026 -0.00109 -0.00017
O27 0.00032 0.00069 0.00093
O28 -0.01026 -0.00148 0.00029
O29 0.00002 -0.00016 -0.00007
O30 -0.00009 -0.00013 0.00003
O31 0.00008 -0.00016 0.00006
O32 -0.00063 -0.00006 0.00095
Mg1 -0.02937 -0.00018 0.00045
Mg2 -0.00358 0.01309 -0.00488
Mg3 -0.00116 0.00034 0.00087
Mg4 -0.00443 0.01440 0.00386

Li3 moved by 0.00003 0.01500 0.00001
Li1 -0.00427 0.00206 0.00392
Li2 -0.00025 0.00026 0.00064
Li3 0.01058 -0.03681 0.00060
Li4 0.00010 -0.00017 0.00005
Li5 0.00702 0.00488 0.00465
Li6 0.00455 0.00248 -0.00470
Li7 -0.00030 -0.00584 0.00001
Li8 -0.00013 -0.00021 0.00023
Li9 -0.00396 0.00231 -0.00521
Li10 0.00028 0.00093 0.00059
Li11 -0.00009 0.00224 0.00057
Li12 0.00009 0.00028 -0.00031
Li13 0.00710 0.00519 -0.00572
Li14 0.00419 0.00224 0.00417
Li15 -0.00011 0.00001 0.00026
Li16 -0.00008 0.00011 0.00003
N1 -0.00049 0.00025 -0.00071
N2 -0.00215 -0.00207 0.00041
N3 0.00046 -0.00125 -0.00001
N4 0.00004 -0.00009 -0.00192
N5 -0.00068 -0.00111 0.00278
N6 -0.00138 0.00262 -0.00140
N7 -0.00053 0.00066 -0.00020
N8 0.00048 0.00071 0.00087
O1 0.00006 0.00019 -0.00032
O2 0.00132 0.01574 -0.00180
O3 -0.00021 0.00072 0.00162
O4 0.00014 0.00068 0.00170
O5 -0.00075 0.00032 0.00011
O6 0.00028 0.00085 -0.00017
O7 0.00206 -0.00256 -0.00032
O8 0.00061 -0.00006 0.00089
O9 0.00017 0.00052 0.00003
O10 0.00134 0.01480 -0.00032
O11 -0.00037 0.00035 0.00047
O12 0.00014 -0.00105 0.00035
O13 0.00115 0.00197 -0.00066
O14 0.00017 0.00076 -0.00017
O15 0.00017 0.00065 -0.00021
O16 -0.00026 0.00049 0.00000
O17 0.00050 -0.00053 -0.00166
O18 -0.00009 -0.00496 -0.00011
O19 0.00001 -0.00074 -0.00023
O20 -0.00085 -0.01256 0.00441
O21 -0.00071 -0.00110 -0.00066
O22 -0.00008 0.00061 -0.00010
O23 0.00134 0.00137 0.00059
O24 0.00042 0.00093 -0.00100
O25 -0.00019 -0.00053 -0.00038
O26 0.00041 -0.00642 -0.00146
O27 0.00018 0.00007 0.00068
O28 0.00060 -0.01465 -0.00331
O29 0.00048 -0.00166 0.00016
O30 -0.00042 0.00004 0.00025
O31 0.00020 -0.00144 0.00014
O32 0.00022 -0.00017 0.00119
Mg1 0.00057 -0.00687 0.00068
Mg2 -0.01325 0.01017 -0.01138
Mg3 -0.00065 0.01275 0.00069
Mg4 -0.01519 0.01161 0.01071

Li3 moved by -0.00003 -0.01500 -0.00001
Li1 0.00398 -0.00184 -0.00501
Li2 -0.00003 -0.00027 0.00066
Li3 -0.01042 0.03651 0.00047
Li4 -0.00006 0.00017 -0.00009
Li5 -0.00703 -0.00468 -0.00545
Li6 -0.00377 -0.00204 0.00391
Li7 -0.00043 0.00541 0.00054
Li8 0.00005 0.00003 0.00014
Li9 0.00419 -0.00229 0.00384
Li10 0.00006 -0.00116 0.00047
Li11 -0.00004 -0.00226 0.00071
Li12 -0.00001 -0.00010 -0.00006
Li13 -0.00711 -0.00523 0.00452
Li14 -0.00426 -0.00198 -0.00473
Li15 0.00013 -0.00029 0.00026
Li16 0.00004 -0.00011 0.00002
N1 -0.00070 -0.00010 -0.00062
N2 0.00133 0.00416 -0.00042
N3 0.00033 -0.00090 0.00007
N4 0.00007 0.00078 -0.00151
N5 0.00055 0.00036 0.00068
N6 0.00114 -0.00271 -0.00028
N7 0.00077 -0.00057 0.00186
N8 0.00069 -0.00085 0.00042
O1 0.00010 0.00059 0.00003
O2 -0.00093 -0.01394 -0.00073
O3 -0.00044 0.00016 0.00068
O4 -0.00004 0.00074 0.00011
O5 0.00049 -0.00122 -0.00017
O6 0.00001 0.00019 0.00032
O7 -0.00086 0.00174 0.00031
O8 0.00057 0.00020 0.00073
O9 0.00024 0.00011 -0.00043
O10 -0.00071 -0.01467 -0.00127
O11 -0.00003 -0.00098 -0.00008
O12 -0.00042 -0.00069 0.00207
O13 -0.00062 -0.00245 0.00056
O14 0.00011 0.00093 -0.00020
O15 -0.00044 -0.00166 0.00006
O16 -0.00026 0.00003 0.00007
O17 0.00015 -0.00034 -0.00066
O18 -0.00095 0.00610 -0.00108
O19 -0.00017 -0.00004 0.00053
O20 0.00009 0.01336 -0.00300
O21 -0.00045 0.00095 -0.00093
O22 0.00010 0.00022 -0.00007
O23 -0.00160 -0.00302 -0.00021
O24 -0.00015 0.00002 0.00105
O25 -0.00053 -0.00077 -0.00133
O26 -0.00049 0.00495 -0.00038
O27 0.00054 0.00123 0.00104
O28 0.00043 0.01266 0.00444
O29 -0.00033 0.00114 -0.00071
O30 -0.00077 0.00078 -0.00023
O31 -0.00021 0.00060 0.00004
O32 -0.00038 0.00068 -0.00061
Mg1 0.00014 0.00655 0.00025
Mg2 0.01488 -0.01099 0.00978
Mg3 -0.00070 -0.01207 0.00108
Mg4 0.01417 -0.01114 -0.01142

Li3 moved by 0.00206 0.00146 0.01479
Li1 -0.00295 0.00381 -0.00025
Li2 0.00049 0.00010 0.00355
Li3 -0.00940 -0.00203 -0.06377
Li4 0.00021 0.00132 0.00226
Li5 0.00276 0.00649 -0.00203
Li6 -0.00163 -0.00287 -0.00153
Li7 -0.00171 -0.00097 0.02505
Li8 -0.00027 0.00128 0.00250
Li9 0.00234 -0.00461 -0.00114
Li10 0.00015 -0.00009 -0.00010
Li11 -0.00008 0.00013 0.00005
Li12 0.00005 -0.00046 0.00206
Li13 -0.00071 -0.00354 -0.00365
Li14 0.00302 0.00463 0.00017
Li15 0.00005 -0.00020 -0.00017
Li16 -0.00008 -0.00029 0.00194
N1 0.00055 -0.00027 0.00262
N2 -0.00640 -0.00252 0.01535
N3 -0.00040 0.00033 0.00395
N4 -0.00137 -0.00273 0.00682
N5 -0.00124 0.00075 0.00674
N6 -0.00051 0.00116 -0.00067
N7 0.00205 -0.00054 0.00530
N8 0.00034 0.00076 0.00106
O1 -0.00012 -0.00051 -0.00208
O2 0.00190 0.00195 0.01333
O3 -0.00021 -0.00066 -0.00286
O4 -0.00101 0.00242 0.00644
O5 0.00349 0.00149 -0.00490
O6 0.00024 0.00009 -0.00150
O7 0.00083 -0.00169 -0.00022
O8 -0.00025 0.00078 -0.00117
O9 0.00052 -0.00106 -0.00291
O10 0.00370 0.00168 0.01521
O11 0.00170 -0.00305 -0.00539
O12 -0.00075 -0.00238 0.00672
O13 -0.00027 0.00281 -0.01024
O14 -0.00011 0.00030 -0.00153
O15 0.00057 0.00175 -0.00208
O16 0.00041 -0.00003 -0.00198
O17 0.00054 -0.00192 -0.00430
O18 0.00030 0.00035 0.00150
O19 0.00006 -0.00033 -0.00056
O20 0.00084 -0.00001 0.01366
O21 -0.00067 -0.00010 -0.00066
O22 -0.00047 0.00131 -0.00096
O23 0.00115 0.00218 -0.00221
O24 0.00115 0.00009 -0.00262
O25 -0.00072 -0.00184 -0.00321
O26 -0.00074 -0.00128 0.00091
O27 0.00052 0.00055 0.00016
O28 0.00219 -0.00306 0.01224
O29 0.00015 -0.00047 -0.00008
O30 -0.00144 0.00171 -0.00105
O31 -0.00008 -0.00147 -0.00011
O32 -0.00084 0.00128 -0.00232
Mg1 0.00443 -0.00061 -0.01214
Mg2 0.00380 -0.01132 -0.00515
Mg3 -0.00061 0.00139 -0.00010
Mg4 -0.00547 0.01003 -0.00396

Li3 moved by -0.00206 -0.00146 -0.01479
Li1 0.00262 -0.00363 -0.00075
Li2 -0.00076 -0.00012 -0.00224
Li3 0.00894 0.00201 0.06272
Li4 -0.00018 -0.00135 -0.00232
Li5 -0.00288 -0.00632 0.00109
Li6 0.00236 0.00332 0.00085
Li7 0.00093 0.00048 -0.02362
Li8 0.00020 -0.00149 -0.00214
Li9 -0.00207 0.00468 -0.00012
Li10 0.00019 -0.00014 0.00113
Li11 -0.00006 -0.00015 0.00124
Li12 0.00003 0.00067 -0.00244
Li13 0.00088 0.00361 0.00232
Li14 -0.00307 -0.00443 -0.00064
Li15 -0.00003 -0.00007 0.00067
Li16 0.00004 0.00031 -0.00191
N1 -0.00174 0.00041 -0.00397
N2 0.00569 0.00472 -0.01567
N3 0.00120 -0.00247 -0.00392
N4 0.00148 0.00349 -0.01036
N5 0.00114 -0.00148 -0.00330
N6 0.00030 -0.00126 -0.00094
N7 -0.00181 0.00062 -0.00365
N8 0.00085 -0.00091 0.00030
O1 0.00029 0.00130 0.00181
O2 -0.00206 -0.00012 -0.01523
O3 -0.00043 0.00154 0.00520
O4 0.00111 -0.00094 -0.00465
O5 -0.00381 -0.00244 0.00489
O6 0.00004 0.00093 0.00165
O7 0.00037 0.00089 0.00019
O8 0.00144 -0.00063 0.00280
O9 -0.00012 0.00170 0.00253
O10 -0.00185 -0.00162 -0.01566
O11 -0.00214 0.00246 0.00586
O12 0.00046 0.00059 -0.00432
O13 0.00082 -0.00336 0.01030
O14 0.00038 0.00137 0.00116
O15 -0.00085 -0.00280 0.00196
O16 -0.00094 0.00053 0.00207
O17 0.00011 0.00104 0.00199
O18 -0.00131 0.00079 -0.00264
O19 -0.00022 -0.00046 0.00084
O20 -0.00159 -0.00003 -0.01223
O21 -0.00052 -0.00004 -0.00098
O22 0.00049 -0.00049 0.00080
O23 -0.00145 -0.00391 0.00260
O24 -0.00087 0.00084 0.00268
O25 -0.00001 0.00055 0.00151
O26 0.00064 -0.00019 -0.00270
O27 0.00019 0.00074 0.00153
O28 -0.00118 0.00175 -0.01118
O29 0.00001 -0.00004 -0.00054
O30 0.00023 -0.00087 0.00108
O31 0.00007 0.00065 0.00027
O32 0.00068 -0.00075 0.00290
Mg1 -0.00374 0.00030 0.01311
Mg2 -0.00248 0.01066 0.00327
Mg3 -0.00074 -0.00070 0.00188
Mg4 0.00475 -0.00976 0.00292

Li4 moved by 0.01500 0.00000 0.00000
Li1 0.00044 0.00106 -0.00138
Li2 0.00035 -0.00098 0.00151
Li3 0.00060 0.00000 0.00056
Li4 -0.05240 -0.00037 -0.00027
Li5 0.00008 0.00001 -0.00052
Li6 0.00100 -0.00052 -0.00113
Li7 -0.00079 0.00065 -0.00048
Li8 0.01446 -0.00012 0.00014
Li9 -0.00056 0.00070 0.00013
Li10 -0.00056 -0.00078 -0.00020
Li11 0.00000 0.00009 0.00070
Li12 0.00063 0.00011 -0.00021
Li13 -0.00073 -0.00003 -0.00043
Li14 -0.00056 -0.00076 0.00066
Li15 0.00067 0.00062 0.00102
Li16 -0.00060 0.00004 0.00000
N1 -0.00039 0.01050 0.01455
N2 -0.00409 0.01261 0.01555
N3 0.00027 -0.00168 0.00073
N4 0.00005 -0.01022 -0.01684
N5 0.00118 0.00156 -0.00026
N6 -0.00023 0.00053 -0.00157
N7 -0.00375 -0.01156 -0.01455
N8 0.00179 -0.00204 0.00258
O1 0.00835 0.00132 -0.00174
O2 0.00078 0.00112 -0.00165
O3 0.00768 -0.00023 0.00305
O4 0.00060 0.00052 0.00103
O5 -0.00241 -0.00004 0.00788
O6 0.00246 -0.00069 0.00124
O7 -0.00096 -0.00096 0.00026
O8 -0.00222 -0.00022 -0.00716
O9 -0.00077 0.00028 -0.00026
O10 -0.00043 -0.00009 -0.00022
O11 0.01072 0.00172 -0.00312
O12 0.00042 -0.00080 0.00162
O13 0.00358 -0.00066 -0.00710
O14 -0.00136 0.00141 -0.00043
O15 0.00217 0.00656 0.00270
O16 0.00005 -0.00012 -0.00002
O17 0.00154 -0.00057 -0.00127
O18 -0.00126 0.00061 -0.00022
O19 0.00114 -0.00027 0.00030
O20 -0.00073 -0.00015 0.00033
O21 -0.00150 -0.00099 -0.00084
O22 0.00229 -0.00673 -0.00297
O23 -0.00101 -0.00889 -0.00252
O24 -0.00075 0.00137 0.00009
O25 0.01036 -0.00236 0.00243
O26 0.00060 -0.00088 -0.00128
O27 -0.00060 0.00072 0.00096
O28 0.00006 -0.00040 0.00058
O29 0.00036 0.00010 -0.00022
O30 -0.00135 0.00839 0.00261
O31 0.00241 0.00082 -0.00105
O32 0.00285 0.00077 0.00737
Mg1 -0.00084 -0.00033 0.00017
Mg2 0.00233 -0.00023 -0.00129
Mg3 -0.00076 0.00023 0.00086
Mg4 -0.00067 0.00023 -0.00040

Li4 moved by -0.01500 0.00000 0.00000
Li1 -0.00078 -0.00083 0.00035
Li2 -0.00062 0.00097 -0.00021
Li3 -0.00047 -0.00015 0.00032
Li4 0.05232 0.00033 0.00023
Li5 -0.00022 0.00013 -0.00036
Li6 -0.00027 0.00096 0.00040
Li7 0.00005 -0.00108 0.00123
Li8 -0.01455 -0.00006 0.00023
Li9 0.00083 -0.00067 -0.00145
Li10 0.00089 0.00054 0.00125
Li11 -0.00013 -0.00011 0.00058
Li12 -0.00058 0.00007 -0.00017
Li13 0.00086 0.00006 -0.00086
Li14 0.00053 0.00102 -0.00118
Li15 -0.00065 -0.00090 -0.00052
Li16 0.00058 -0.00003 0.00005
N1 -0.00086 -0.01035 -0.01585
N2 0.00333 -0.01050 -0.01563
N3 0.00054 -0.00038 -0.00069
N4 -0.00002 0.01094 0.01337
N5 -0.00137 -0.00242 0.00374
N6 0.00002 -0.00070 -0.00006
N7 0.00403 0.01167 0.01623
N8 -0.00068 0.00204 -0.00128
O1 -0.00882 -0.00115 0.00097
O2 -0.00049 0.00066 -0.00078
O3 -0.00894 0.00172 -0.00027
O4 -0.00052 0.00096 0.00080
O5 0.00216 -0.00092 -0.00794
O6 -0.00218 0.00166 -0.00095
O7 0.00216 0.00018 -0.00032
O8 0.00342 0.00038 0.00877
O9 0.00118 0.00033 -0.00015
O10 0.00119 0.00022 -0.00124
O11 -0.01043 -0.00178 0.00403
O12 -0.00071 -0.00099 0.00080
O13 -0.00304 0.00014 0.00700
O14 0.00163 0.00022 0.00008
O15 -0.00244 -0.00762 -0.00287
O16 -0.00059 0.00061 0.00011
O17 -0.00088 -0.00026 -0.00103
O18 0.00024 0.00053 -0.00094
O19 -0.00129 -0.00057 -0.00003
O20 -0.00003 0.00001 0.00113
O21 0.00037 0.00079 -0.00072
O22 -0.00227 0.00761 0.00283
O23 0.00071 0.00720 0.00287
O24 0.00106 -0.00037 -0.00009
O25 -0.01038 0.00050 -0.00466
O26 -0.00070 -0.00059 -0.00053
O27 0.00132 0.00060 0.00075
O28 0.00096 -0.00073 0.00058
O29 -0.00022 -0.00060 -0.00040
O30 0.00012 -0.00755 -0.00256
O31 -0.00242 -0.00161 0.00108
O32 -0.00299 -0.00024 -0.00675
Mg1 0.00156 0.00001 0.00074
Mg2 -0.00097 -0.00045 -0.00049
Mg3 -0.00061 0.00045 0.00091
Mg4 -0.00003 0.00008 -0.00050

Li4 moved by 0.00003 0.01500 0.00001
Li1 0.00006 -0.00196 -0.00056
Li2 -0.00042 -0.00207 0.00064
Li3 0.00022 -0.00024 0.00179
Li4 -0.00047 -0.04302 -0.00281
Li5 0.00012 0.00018 -0.00078
Li6 0.00034 0.00203 0.00077
Li7 0.00027 -0.00297 -0.00044
Li8 0.00002 -0.00613 -0.00155
Li9 -0.00004 0.00261 0.00018
Li10 0.00037 0.00246 0.00139
Li11 0.00006 0.00012 0.00013
Li12 0.00003 0.00469 -0.00103
Li13 0.00005 -0.00014 0.00073
Li14 -0.00060 -0.00264 -0.00111
Li15 0.00002 0.00167 0.00143
Li16 0.00001 0.00521 -0.00083
N1 0.00099 0.01068 0.01262
N2 -0.00073 0.01389 0.01414
N3 0.00062 0.00015 -0.00208
N4 -0.00165 0.01123 0.01170
N5 0.00611 0.01581 -0.00871
N6 -0.00042 0.00119 -0.00299
N7 0.00081 0.01289 0.01486
N8 -0.00555 0.01622 -0.00963
O1 0.00333 -0.00078 -0.00164
O2 0.00054 0.00251 -0.00134
O3 -0.00363 -0.00078 -0.00040
O4 -0.00017 0.00254 0.00024
O5 0.00048 -0.00043 -0.00700
O6 -0.00132 -0.00012 -0.00291
O7 0.00125 -0.00078 0.00068
O8 -0.00046 0.00022 -0.00617
O9 0.00021 -0.00007 0.00129
O10 0.00035 0.00171 -0.00180
O11 0.00371 0.00021 -0.00347
O12 -0.00035 -0.00251 0.00005
O13 0.00219 -0.00002 -0.00508
O14 -0.00051 0.00054 0.00051
O15 -0.00018 -0.00481 -0.00124
O16 -0.00027 -0.00033 0.00071
O17 -0.00017 -0.00497 -0.00018
O18 -0.00070 -0.00087 -0.00189
O19 0.00037 -0.00501 0.00110
O20 -0.00026 -0.00169 0.00008
O21 0.00311 -0.00430 0.00473
O22 0.00011 -0.00394 -0.00133
O23 -0.00021 -0.00632 -0.00065
O24 -0.00319 -0.00358 0.00559
O25 -0.00384 -0.00072 -0.00481
O26 0.00028 -0.00252 -0.00140
O27 0.00040 0.00032 0.00237
O28 0.00058 0.00092 0.00001
O29 0.00006 -0.00080 0.00041
O30 -0.00060 -0.00491 -0.00079
O31 0.00141 -0.00119 -0.00249
O32 -0.00175 0.00039 -0.00480
Mg1 0.00023 -0.00043 0.00341
Mg2 0.00057 -0.00059 0.00203
Mg3 -0.00092 0.00071 -0.00003
Mg4 -0.00083 0.00053 -0.00160

Li4 moved by -0.00003 -0.01500 -0.00001
Li1 -0.00039 0.00219 -0.00049
Li2 0.00014 0.00205 0.00067
Li3 -0.00008 0.00010 -0.00092
Li4 0.00041 0.04298 0.00275
Li5 -0.00025 -0.00004 -0.00010
Li6 0.00039 -0.00159 -0.00150
Li7 -0.00100 0.00253 0.00118
Li8 -0.00010 0.00594 0.00192
Li9 0.00032 -0.00260 -0.00149
Li10 -0.00003 -0.00269 -0.00035
Li11 -0.00019 -0.00014 0.00116
Li12 0.00007 -0.00451 0.00066
Li13 0.00008 0.00016 -0.00201
Li14 0.00057 0.00292 0.00060
Li15 0.00000 -0.00194 -0.00092
Li16 -0.00006 -0.00520 0.00088
N1 -0.00228 -0.01052 -0.01396
N2 0.00003 -0.01174 -0.01416
N3 0.00016 -0.00231 0.00213
N4 0.00165 -0.01052 -0.01513
N5 -0.00620 -0.01659 0.01183
N6 0.00017 -0.00125 0.00135
N7 -0.00047 -0.01281 -0.01325
N8 0.00676 -0.01630 0.01131
O1 -0.00344 0.00138 0.00113
O2 -0.00025 -0.00072 -0.00108
O3 0.00270 0.00184 0.00293
O4 0.00026 -0.00108 0.00157
O5 -0.00075 -0.00051 0.00695
O6 0.00160 0.00143 0.00273
O7 -0.00004 -0.00007 -0.00071
O8 0.00164 -0.00007 0.00778
O9 0.00020 0.00071 -0.00168
O10 0.00041 -0.00157 0.00034
O11 -0.00384 -0.00070 0.00410
O12 0.00006 0.00072 0.00238
O13 -0.00165 -0.00048 0.00502
O14 0.00078 0.00116 -0.00088
O15 -0.00005 0.00382 0.00110
O16 -0.00025 0.00084 -0.00064
O17 0.00080 0.00412 -0.00202
O18 -0.00032 0.00201 0.00072
O19 -0.00054 0.00420 -0.00093
O20 -0.00050 0.00155 0.00138
O21 -0.00426 0.00411 -0.00636
O22 -0.00006 0.00474 0.00116
O23 -0.00008 0.00469 0.00103
O24 0.00347 0.00457 -0.00552
O25 0.00339 -0.00071 0.00288
O26 -0.00037 0.00105 -0.00041
O27 0.00033 0.00097 -0.00067
O28 0.00044 -0.00206 0.00116
O29 0.00009 0.00028 -0.00100
O30 -0.00062 0.00568 0.00081
O31 -0.00142 0.00007 0.00299
O32 0.00161 0.00012 0.00537
Mg1 0.00049 0.00012 -0.00251
Mg2 0.00079 -0.00010 -0.00380
Mg3 -0.00043 -0.00002 0.00180
Mg4 0.00012 -0.00022 0.00069

Li4 moved by 0.00206 0.00146 0.01479
Li1 -0.00094 -0.00056 0.00143
Li2 0.00073 -0.00097 0.00283
Li3 0.00015 -0.00001 0.00287
Li4 -0.00749 -0.00693 -0.05173
Li5 -0.00034 0.00008 0.00148
Li6 0.00033 0.00076 0.00131
Li7 -0.00111 -0.00032 0.00382
Li8 0.00199 -0.00239 -0.00652
Li9 0.00024 0.00000 0.00159
Li10 -0.00010 -0.00029 0.00250
Li11 -0.00030 -0.00006 0.00279
Li12 0.00014 -0.00031 -0.00521
Li13 0.00004 0.00007 0.00188
Li14 0.00065 -0.00019 0.00352
Li15 0.00021 0.00062 0.00215
Li16 -0.00012 -0.00032 -0.00514
N1 0.00128 0.01094 0.01349
N2 0.00169 0.01428 0.01081
N3 0.00053 -0.00472 -0.00261
N4 -0.00194 0.00861 0.00819
N5 -0.00616 -0.02028 -0.00080
N6 -0.00016 -0.00359 -0.00359
N7 -0.00233 0.01009 0.00783
N8 0.00685 -0.02088 -0.00159
O1 0.00190 -0.00014 -0.00116
O2 -0.00030 0.00129 -0.00576
O3 0.00024 -0.00051 0.00041
O4 0.00044 0.00089 -0.00373
O5 0.00011 -0.00028 -0.00283
O6 0.00177 0.00248 0.01398
O7 0.00003 0.00191 0.00082
O8 -0.00065 0.00027 -0.00428
O9 0.00026 0.00127 0.00246
O10 0.00088 0.00026 -0.00462
O11 0.00356 0.00023 -0.00026
O12 -0.00004 -0.00083 -0.00264
O13 -0.00008 -0.00127 -0.00337
O14 0.00025 0.00327 0.00058
O15 -0.00124 -0.00363 -0.00029
O16 -0.00086 0.00065 0.00044
O17 0.00126 0.00627 0.00549
O18 -0.00054 0.00047 -0.00426
O19 -0.00057 0.00648 0.00706
O20 -0.00045 -0.00034 -0.00314
O21 -0.00464 0.00557 -0.00566
O22 0.00177 -0.00479 -0.00117
O23 -0.00051 -0.00674 -0.00027
O24 0.00351 0.00621 -0.00490
O25 -0.00128 -0.00084 -0.00078
O26 -0.00021 -0.00084 -0.00501
O27 -0.00001 0.00161 0.00350
O28 -0.00005 -0.00016 -0.00324
O29 0.00083 0.00027 0.00005
O30 -0.00061 -0.00335 0.00029
O31 -0.00086 0.00124 0.01464
O32 0.00124 -0.00054 -0.00136
Mg1 0.00031 0.00000 0.00526
Mg2 0.00059 -0.00032 0.00382
Mg3 -0.00024 0.00027 0.00484
Mg4 0.00032 0.00006 0.00379

Li4 moved by -0.00206 -0.00146 -0.01479
Li1 0.00059 0.00079 -0.00248
Li2 -0.00102 0.00095 -0.00153
Li3 -0.00001 -0.00013 -0.00199
Li4 0.00743 0.00695 0.05166
Li5 0.00020 0.00006 -0.00236
Li6 0.00041 -0.00032 -0.00205
Li7 0.00039 -0.00011 -0.00311
Li8 -0.00206 0.00220 0.00690
Li9 0.00004 0.00001 -0.00291
Li10 0.00045 0.00006 -0.00145
Li11 0.00017 0.00004 -0.00150
Li12 -0.00006 0.00050 0.00483
Li13 0.00009 -0.00005 -0.00316
Li14 -0.00066 0.00045 -0.00400
Li15 -0.00019 -0.00090 -0.00164
Li16 0.00008 0.00033 0.00519
N1 -0.00258 -0.01089 -0.01484
N2 -0.00229 -0.01202 -0.01096
N3 0.00026 0.00258 0.00270
N4 0.00196 -0.00787 -0.01171
N5 0.00604 0.01955 0.00426
N6 -0.00009 0.00351 0.00191
N7 0.00272 -0.01004 -0.00602
N8 -0.00566 0.02071 0.00292
O1 -0.00204 0.00064 0.00071
O2 0.00058 0.00049 0.00335
O3 -0.00093 0.00146 0.00195
O4 -0.00034 0.00058 0.00554
O5 -0.00038 -0.00066 0.00285
O6 -0.00145 -0.00070 -0.01470
O7 0.00117 -0.00274 -0.00084
O8 0.00184 -0.00013 0.00585
O9 0.00015 -0.00065 -0.00288
O10 -0.00012 -0.00012 0.00316
O11 -0.00366 -0.00061 0.00090
O12 -0.00024 -0.00095 0.00507
O13 0.00055 0.00073 0.00336
O14 0.00002 -0.00158 -0.00096
O15 0.00097 0.00264 0.00016
O16 0.00034 -0.00014 -0.00038
O17 -0.00063 -0.00720 -0.00785
O18 -0.00048 0.00067 0.00309
O19 0.00039 -0.00721 -0.00672
O20 -0.00031 0.00020 0.00461
O21 0.00347 -0.00571 0.00404
O22 -0.00176 0.00562 0.00099
O23 0.00021 0.00508 0.00066
O24 -0.00323 -0.00527 0.00496
O25 0.00060 -0.00052 -0.00104
O26 0.00012 -0.00063 0.00319
O27 0.00073 -0.00031 -0.00179
O28 0.00106 -0.00098 0.00440
O29 -0.00067 -0.00079 -0.00062
O30 -0.00061 0.00413 -0.00029
O31 0.00085 -0.00281 -0.01360
O32 -0.00145 0.00109 0.00187
Mg1 0.00039 -0.00031 -0.00436
Mg2 0.00076 -0.00037 -0.00559
Mg3 -0.00111 0.00042 -0.00307
Mg4 -0.00104 0.00025 -0.00469

Li6 moved by 0.01500 0.00000 0.00000
Li1 -0.00081 -0.00046 -0.00060
Li2 -0.00018 -0.00044 0.00105
Li3 0.00116 0.00408 -0.00213
Li4 0.00065 -0.00003 -0.00015
Li5 -0.00761 0.00015 -0.00084
Li6 -0.07453 0.01174 -0.00496
Li7 -0.00030 0.00017 0.00006
Li8 -0.00067 -0.00034 0.00040
Li9 0.01500 -0.00023 -0.00089
Li10 0.00018 -0.00047 0.00015
Li11 0.00090 0.00442 0.00327
Li12 0.00049 -0.00008 0.00059
Li13 0.00035 -0.00008 -0.00065
Li14 0.00063 0.00046 -0.00039
Li15 0.00002 0.00030 0.00062
Li16 -0.00044 0.00064 -0.00074
N1 -0.00059 0.00006 -0.00061
N2 0.00216 0.00956 -0.00129
N3 0.00007 -0.00136 0.00043
N4 -0.00548 -0.01302 -0.00104
N5 0.00023 -0.00008 0.00133
N6 0.00310 -0.00447 0.00146
N7 0.00025 -0.00001 0.00108
N8 -0.00007 0.00172 -0.00011
O1 0.00016 0.00048 -0.00011
O2 -0.00308 0.00150 -0.00170
O3 -0.00135 0.00512 0.00230
O4 -0.00001 0.00116 0.00048
O5 0.00651 0.00204 -0.00194
O6 -0.00006 0.00035 0.00019
O7 -0.00128 0.00069 0.00069
O8 0.00059 0.00012 0.00083
O9 0.00057 0.00013 -0.00055
O10 0.00287 0.00030 -0.00088
O11 0.00047 -0.00316 -0.00094
O12 0.02804 -0.00229 0.01501
O13 -0.00243 -0.00157 0.00190
O14 0.00030 0.00101 -0.00031
O15 0.00610 0.00382 -0.00013
O16 -0.00015 0.00050 -0.00058
O17 -0.00002 -0.00032 -0.00080
O18 0.00198 0.00084 -0.00035
O19 -0.00040 -0.00051 0.00025
O20 0.01996 -0.00084 -0.00694
O21 -0.00234 -0.00067 -0.00035
O22 0.00002 0.00041 -0.00007
O23 -0.00415 -0.00517 -0.00076
O24 0.00001 0.00020 0.00064
O25 -0.00045 -0.00076 -0.00106
O26 -0.00332 -0.00051 -0.00059
O27 0.00082 0.00065 -0.00002
O28 0.00058 -0.00026 0.00115
O29 0.00361 0.00147 -0.00151
O30 -0.00069 0.00052 -0.00008
O31 0.00060 -0.00089 -0.00018
O32 -0.00012 0.00026 0.00013
Mg1 0.00228 -0.00879 0.00519
Mg2 0.00015 -0.00050 -0.00087
Mg3 0.00156 -0.00793 -0.00374
Mg4 0.00816 0.00039 -0.00031

Li6 moved by -0.01500 0.00000 0.00000
Li1 0.00047 0.00069 -0.00045
Li2 -0.00010 0.00042 0.00026
Li3 -0.00100 -0.00425 0.00304
Li4 -0.00062 0.00002 0.00010
Li5 0.00747 -0.00001 -0.00023
Li6 0.07485 -0.01112 0.00073
Li7 -0.00043 -0.00062 0.00067
Li8 0.00061 0.00015 -0.00003
Li9 -0.01472 0.00025 -0.00037
Li10 0.00016 0.00025 0.00090
Li11 -0.00106 -0.00441 -0.00196
Li12 -0.00040 0.00028 -0.00098
Li13 -0.00021 0.00010 -0.00063
Li14 -0.00065 -0.00019 -0.00011
Li15 0.00000 -0.00058 -0.00011
Li16 0.00039 -0.00063 0.00080
N1 -0.00059 0.00008 -0.00071
N2 -0.00297 -0.00758 0.00118
N3 0.00072 -0.00078 -0.00036
N4 0.00554 0.01388 -0.00225
N5 -0.00034 -0.00065 0.00212
N6 -0.00327 0.00437 -0.00303
N7 -0.00001 0.00009 0.00057
N8 0.00121 -0.00180 0.00134
O1 0.00000 0.00030 -0.00018
O2 0.00337 0.00027 -0.00072
O3 0.00068 -0.00427 -0.00004
O4 0.00011 0.00032 0.00134
O5 -0.00675 -0.00302 0.00187
O6 0.00034 0.00068 -0.00004
O7 0.00244 -0.00147 -0.00076
O8 0.00059 0.00003 0.00079
O9 -0.00016 0.00049 0.00014
O10 -0.00211 -0.00016 -0.00057
O11 -0.00089 0.00260 0.00140
O12 -0.02605 0.00032 -0.01076
O13 0.00296 0.00109 -0.00197
O14 -0.00002 0.00067 -0.00006
O15 -0.00621 -0.00493 -0.00017
O16 -0.00037 0.00001 0.00065
O17 0.00068 -0.00056 -0.00151
O18 -0.00300 0.00030 -0.00080
O19 0.00024 -0.00027 0.00007
O20 -0.02271 0.00084 0.00995
O21 0.00116 0.00047 -0.00120
O22 -0.00001 0.00043 -0.00009
O23 0.00393 0.00357 0.00118
O24 0.00025 0.00074 -0.00058
O25 -0.00027 -0.00054 -0.00065
O26 0.00322 -0.00095 -0.00124
O27 -0.00012 0.00064 0.00169
O28 0.00042 -0.00088 0.00002
O29 -0.00347 -0.00213 0.00096
O30 -0.00052 0.00031 0.00011
O31 -0.00059 0.00002 0.00037
O32 -0.00003 0.00026 0.00046
Mg1 -0.00163 0.00844 -0.00425
Mg2 0.00120 -0.00019 -0.00091
Mg3 -0.00287 0.00866 0.00556
Mg4 -0.00887 -0.00008 -0.00053

Li6 moved by 0.00003 0.01500 0.00001
Li1 0.00043 0.00566 -0.00001
Li2 -0.00056 0.00021 0.00039
Li3 0.00404 0.00219 -0.00346
Li4 -0.00072 0.00181 0.00045
Li5 0.00015 -0.00555 -0.00074
Li6 0.01169 -0.05864 -0.00099
Li7 0.00003 -0.00003 0.00015
Li8 0.00061 0.00240 -0.00016
Li9 -0.00010 -0.00278 -0.00086
Li10 -0.00028 -0.00040 0.00075
Li11 0.00409 0.00238 0.00483
Li12 -0.00088 -0.00189 -0.00077
Li13 -0.00012 0.00018 -0.00071
Li14 -0.00040 0.00164 0.00011
Li15 0.00043 -0.00043 0.00042
Li16 0.00085 -0.00275 0.00007
N1 -0.00090 0.00018 -0.00160
N2 0.00035 0.00307 0.00307
N3 0.00003 -0.00146 0.00086
N4 -0.00963 0.00551 0.02882
N5 -0.00035 -0.00053 0.00257
N6 -0.00999 0.00875 -0.02222
N7 -0.00034 0.00058 -0.00014
N8 0.00049 0.00144 -0.00242
O1 -0.00016 0.00022 0.00040
O2 0.00034 0.00121 -0.00144
O3 0.00120 -0.00312 -0.00700
O4 0.00024 -0.00265 0.00120
O5 0.00420 -0.00450 -0.01178
O6 0.00038 0.00071 -0.00028
O7 0.00516 -0.01001 0.00531
O8 0.00083 -0.00018 0.00124
O9 -0.00009 0.00061 -0.00058
O10 0.00030 -0.00153 0.00231
O11 0.00013 -0.00132 -0.00061
O12 0.00005 0.01263 0.00148
O13 0.00103 -0.00025 -0.00109
O14 0.00030 0.00123 -0.00036
O15 0.00058 0.00481 -0.00361
O16 -0.00001 0.00048 -0.00031
O17 0.00056 -0.00043 -0.00173
O18 -0.00050 -0.00048 -0.00351
O19 0.00001 -0.00016 0.00053
O20 0.00057 0.01307 -0.00003
O21 0.00028 -0.00080 0.00085
O22 0.00002 0.00015 0.00023
O23 -0.00154 -0.00110 -0.00096
O24 0.00027 0.00071 -0.00050
O25 -0.00019 -0.00078 -0.00035
O26 0.00017 0.00016 -0.00065
O27 0.00200 0.00343 0.00829
O28 0.00077 -0.00382 -0.00027
O29 0.00205 0.01651 0.00374
O30 -0.00013 0.00000 0.00033
O31 -0.00014 -0.00124 0.00071
O32 0.00012 -0.00008 0.00087
Mg1 -0.00863 0.00652 -0.00852
Mg2 0.00101 0.00196 -0.00103
Mg3 -0.00917 0.00572 0.00900
Mg4 -0.00093 0.00040 -0.00039

Li6 moved by -0.00003 -0.01500 -0.00001
Li1 -0.00076 -0.00542 -0.00103
Li2 0.00029 -0.00022 0.00092
Li3 -0.00397 -0.00233 0.00439
Li4 0.00076 -0.00182 -0.00050
Li5 -0.00029 0.00570 -0.00034
Li6 -0.01088 0.05744 0.00149
Li7 -0.00077 -0.00040 0.00058
Li8 -0.00069 -0.00258 0.00053
Li9 0.00038 0.00279 -0.00043
Li10 0.00061 0.00017 0.00029
Li11 -0.00415 -0.00240 -0.00349
Li12 0.00095 0.00206 0.00040
Li13 0.00026 -0.00016 -0.00057
Li14 0.00038 -0.00136 -0.00062
Li15 -0.00040 0.00015 0.00008
Li16 -0.00088 0.00275 -0.00002
N1 -0.00029 -0.00005 0.00026
N2 -0.00114 -0.00086 -0.00315
N3 0.00076 -0.00068 -0.00080
N4 0.00991 -0.00457 -0.03264
N5 0.00024 -0.00019 0.00087
N6 0.00972 -0.00869 0.02052
N7 0.00059 -0.00050 0.00179
N8 0.00070 -0.00160 0.00375
O1 0.00031 0.00056 -0.00069
O2 -0.00005 0.00054 -0.00097
O3 -0.00190 0.00395 0.00934
O4 -0.00016 0.00411 0.00060
O5 -0.00449 0.00301 0.01176
O6 -0.00010 0.00031 0.00043
O7 -0.00396 0.00917 -0.00534
O8 0.00034 0.00032 0.00038
O9 0.00050 0.00002 0.00018
O10 0.00045 0.00164 -0.00382
O11 -0.00054 0.00066 0.00100
O12 -0.00053 -0.01441 0.00078
O13 -0.00052 -0.00028 0.00104
O14 -0.00003 0.00045 0.00000
O15 -0.00089 -0.00594 0.00349
O16 -0.00052 0.00002 0.00039
O17 0.00009 -0.00045 -0.00059
O18 -0.00051 0.00164 0.00231
O19 -0.00017 -0.00062 -0.00025
O20 -0.00116 -0.01319 0.00135
O21 -0.00146 0.00066 -0.00247
O22 0.00000 0.00069 -0.00040
O23 0.00124 -0.00063 0.00132
O24 0.00000 0.00023 0.00057
O25 -0.00053 -0.00052 -0.00136
O26 -0.00027 -0.00159 -0.00115
O27 -0.00124 -0.00210 -0.00651
O28 0.00026 0.00268 0.00141
O29 -0.00204 -0.01531 -0.00512
O30 -0.00107 0.00083 -0.00030
O31 0.00012 0.00042 -0.00054
O32 -0.00027 0.00060 -0.00028
Mg1 0.00951 -0.00687 0.00957
Mg2 0.00034 -0.00265 -0.00073
Mg3 0.00766 -0.00503 -0.00710
Mg4 0.00022 -0.00009 -0.00057

Li6 moved by 0.00206 0.00146 0.01479
Li1 -0.00013 0.00108 -0.00290
Li2 0.00013 -0.00022 0.00206
Li3 -0.00113 -0.00351 -0.00084
Li4 -0.00072 0.00128 0.00168
Li5 -0.00120 -0.00076 0.02423
Li6 -0.01238 -0.00484 -0.08528
Li7 -0.00062 -0.00036 0.00163
Li8 0.00071 0.00094 0.00224
Li9 0.00181 -0.00054 -0.00723
Li10 -0.00024 -0.00007 0.00182
Li11 0.00252 0.00540 0.00132
Li12 0.00079 -0.00013 0.00190
Li13 0.00002 0.00003 -0.00109
Li14 0.00013 0.00067 -0.00166
Li15 0.00038 0.00008 0.00170
Li16 -0.00083 -0.00097 0.00358
N1 0.00043 0.00039 0.00276
N2 0.00239 0.00920 -0.00277
N3 -0.00118 -0.00056 0.00493
N4 0.00263 0.02852 0.00763
N5 -0.00133 -0.00002 0.00597
N6 0.00140 -0.00953 0.00295
N7 0.00126 0.00039 0.00407
N8 -0.00114 -0.00049 -0.00229
O1 -0.00007 -0.00078 -0.00238
O2 -0.00032 0.00356 -0.00351
O3 -0.00247 -0.00597 -0.00375
O4 0.00026 0.00026 0.00417
O5 0.00020 -0.00591 0.00494
O6 0.00051 0.00083 -0.00111
O7 -0.00036 0.00102 -0.00044
O8 -0.00031 0.00027 -0.00108
O9 0.00037 -0.00120 -0.00336
O10 0.00075 0.00426 -0.00350
O11 -0.00056 -0.00169 0.00025
O12 0.01583 -0.00006 0.02683
O13 -0.00078 -0.00164 0.00340
O14 0.00028 0.00104 -0.00149
O15 -0.00203 -0.00889 0.00591
O16 0.00072 0.00081 -0.00283
O17 0.00092 -0.00176 -0.00390
O18 -0.00019 -0.00388 -0.00407
O19 0.00094 0.00123 0.00158
O20 -0.00369 0.00115 0.01837
O21 -0.00032 -0.00048 0.00156
O22 -0.00009 0.00071 -0.00109
O23 -0.00380 -0.00570 0.00027
O24 0.00087 0.00095 -0.00251
O25 -0.00084 -0.00187 -0.00290
O26 -0.00035 -0.00320 -0.00315
O27 0.00062 0.00324 0.00055
O28 0.00053 -0.00134 0.00374
O29 0.00038 0.00066 0.00288
O30 -0.00085 0.00080 -0.00094
O31 0.00071 -0.00180 0.00063
O32 -0.00040 0.00046 -0.00159
Mg1 0.00361 -0.00997 -0.00118
Mg2 0.00069 -0.00003 -0.00202
Mg3 -0.00518 0.00863 0.00004
Mg4 0.00073 0.00010 0.00520

Li6 moved by -0.00206 -0.00146 -0.01479
Li1 -0.00022 -0.00085 0.00184
Li2 -0.00040 0.00021 -0.00074
Li3 0.00126 0.00338 0.00169
Li4 0.00075 -0.00130 -0.00172
Li5 0.00101 0.00085 -0.02440
Li6 0.01149 0.00585 0.08338
Li7 -0.00012 -0.00008 -0.00089
Li8 -0.00078 -0.00113 -0.00186
Li9 -0.00154 0.00056 0.00594
Li10 0.00057 -0.00016 -0.00078
Li11 -0.00260 -0.00537 -0.00006
Li12 -0.00073 0.00033 -0.00228
Li13 0.00012 -0.00001 -0.00019
Li14 -0.00015 -0.00040 0.00114
Li15 -0.00034 -0.00035 -0.00119
Li16 0.00080 0.00099 -0.00355
N1 -0.00161 -0.00024 -0.00407
N2 -0.00320 -0.00716 0.00273
N3 0.00197 -0.00158 -0.00486
N4 -0.00252 -0.02810 -0.01106
N5 0.00122 -0.00071 -0.00251
N6 -0.00158 0.00962 -0.00439
N7 -0.00102 -0.00030 -0.00240
N8 0.00232 0.00035 0.00365
O1 0.00023 0.00156 0.00208
O2 0.00060 -0.00180 0.00111
O3 0.00183 0.00684 0.00602
O4 -0.00017 0.00121 -0.00234
O5 -0.00042 0.00490 -0.00509
O6 -0.00023 0.00020 0.00125
O7 0.00151 -0.00181 0.00035
O8 0.00148 -0.00013 0.00269
O9 0.00005 0.00183 0.00295
O10 0.00002 -0.00408 0.00202
O11 0.00015 0.00109 0.00016
O12 -0.01444 -0.00187 -0.02327
O13 0.00131 0.00116 -0.00350
O14 0.00000 0.00065 0.00112
O15 0.00217 0.00766 -0.00691
O16 -0.00124 -0.00030 0.00290
O17 -0.00027 0.00088 0.00158
O18 -0.00081 0.00496 0.00287
O19 -0.00110 -0.00202 -0.00130
O20 0.00240 -0.00126 -0.01648
O21 -0.00086 0.00033 -0.00318
O22 0.00010 0.00012 0.00092
O23 0.00359 0.00408 0.00010
O24 -0.00060 0.00000 0.00256
O25 0.00011 0.00056 0.00118
O26 0.00025 0.00175 0.00135
O27 0.00009 -0.00204 0.00109
O28 0.00049 0.00021 -0.00255
O29 -0.00023 -0.00124 -0.00356
O30 -0.00036 0.00003 0.00097
O31 -0.00072 0.00097 -0.00046
O32 0.00025 0.00005 0.00217
Mg1 -0.00287 0.00963 0.00202
Mg2 0.00066 -0.00064 0.00023
Mg3 0.00375 -0.00793 0.00166
Mg4 -0.00141 0.00020 -0.00611

Li8 moved by 0.01500 0.00000 0.00000
Li1 -0.00075 -0.00079 0.00042
Li2 -0.00062 0.00092 -0.00031
Li3 -0.00048 -0.00016 0.00029
Li4 0.01453 0.00002 0.00001
Li5 -0.00022 0.00012 -0.00041
Li6 -0.00027 0.00088 0.00041
Li7 0.00009 -0.00114 0.00116
Li8 -0.05308 0.00058 0.00078
Li9 0.00084 -0.00078 -0.00143
Li10 0.00090 0.00064 0.00122
Li11 -0.00014 -0.00009 0.00064
Li12 -0.00053 0.00005 -0.00016
Li13 0.00084 0.00007 -0.00083
Li14 0.00055 0.00109 -0.00110
Li15 -0.00065 -0.00081 -0.00053
Li16 0.00057 -0.00001 0.00005
N1 -0.00432 -0.01115 -0.01602
N2 -0.00023 -0.00964 -0.01542
N3 0.00172 0.00100 -0.00182
N4 -0.00356 0.01164 0.01345
N5 -0.00012 -0.00084 0.00251
N6 0.00119 -0.00196 0.00097
N7 0.00035 0.01076 0.01598
N8 0.00052 0.00039 -0.00002
O1 0.01078 -0.00156 0.00329
O2 -0.00047 0.00075 -0.00077
O3 0.01017 0.00211 -0.00221
O4 -0.00049 0.00088 0.00081
O5 0.00275 -0.00102 -0.00700
O6 -0.00140 0.00098 -0.00016
O7 0.00289 0.00080 -0.00111
O8 0.00391 0.00048 0.00773
O9 0.00142 0.00012 -0.00040
O10 0.00121 0.00029 -0.00126
O11 0.00889 -0.00173 0.00123
O12 -0.00069 -0.00090 0.00083
O13 -0.00252 0.00006 0.00811
O14 0.00247 -0.00047 0.00089
O15 -0.00110 -0.00835 -0.00275
O16 -0.00122 0.00113 0.00010
O17 -0.00066 -0.00053 -0.00129
O18 0.00025 0.00045 -0.00096
O19 -0.00105 -0.00031 0.00023
O20 -0.00003 0.00008 0.00114
O21 -0.00032 0.00033 -0.00079
O22 -0.00095 0.00834 0.00268
O23 0.00209 0.00644 0.00303
O24 0.00041 0.00006 0.00000
O25 0.00793 0.00029 -0.00241
O26 -0.00069 -0.00067 -0.00053
O27 0.00154 0.00080 0.00102
O28 0.00097 -0.00082 0.00059
O29 -0.00083 -0.00109 -0.00037
O30 0.00153 -0.00679 -0.00272
O31 -0.00152 -0.00087 0.00031
O32 -0.00236 -0.00016 -0.00772
Mg1 0.00153 -0.00002 0.00066
Mg2 -0.00098 -0.00043 -0.00042
Mg3 -0.00059 0.00047 0.00102
Mg4 -0.00005 0.00006 -0.00062

Li8 moved by -0.01500 0.00000 0.00000
Li1 0.00040 0.00101 -0.00147
Li2 0.00032 -0.00092 0.00163
Li3 0.00062 0.00002 0.00059
Li4 -0.01448 -0.00004 -0.00005
Li5 0.00008 0.00002 -0.00046
Li6 0.00100 -0.00043 -0.00115
Li7 -0.00081 0.00069 -0.00044
Li8 0.05306 -0.00077 -0.00045
Li9 -0.00056 0.00079 0.00012
Li10 -0.00055 -0.00087 -0.00019
Li11 0.00000 0.00007 0.00064
Li12 0.00063 0.00013 -0.00022
Li13 -0.00071 -0.00005 -0.00046
Li14 -0.00057 -0.00081 0.00060
Li15 0.00067 0.00052 0.00104
Li16 -0.00064 0.00002 0.00000
N1 0.00318 0.01132 0.01472
N2 -0.00064 0.01177 0.01533
N3 -0.00100 -0.00327 0.00192
N4 0.00371 -0.01094 -0.01692
N5 0.00004 0.00020 0.00091
N6 -0.00151 0.00201 -0.00266
N7 -0.00018 -0.01067 -0.01430
N8 0.00069 -0.00061 0.00137
O1 -0.00993 0.00178 -0.00407
O2 0.00076 0.00103 -0.00165
O3 -0.01014 -0.00068 0.00503
O4 0.00059 0.00059 0.00100
O5 -0.00300 0.00007 0.00691
O6 0.00167 0.00000 0.00033
O7 -0.00169 -0.00157 0.00094
O8 -0.00272 -0.00033 -0.00608
O9 -0.00100 0.00056 0.00002
O10 -0.00045 -0.00016 -0.00021
O11 -0.00999 0.00175 -0.00032
O12 0.00041 -0.00089 0.00159
O13 0.00306 -0.00058 -0.00818
O14 -0.00220 0.00209 -0.00112
O15 0.00080 0.00731 0.00258
O16 0.00075 -0.00057 -0.00008
O17 0.00130 -0.00037 -0.00103
O18 -0.00127 0.00069 -0.00020
O19 0.00089 -0.00045 0.00007
O20 -0.00074 -0.00022 0.00033
O21 -0.00088 -0.00046 -0.00085
O22 0.00094 -0.00749 -0.00283
O23 -0.00237 -0.00817 -0.00268
O24 -0.00016 0.00086 0.00009
O25 -0.00931 -0.00222 0.00022
O26 0.00060 -0.00080 -0.00128
O27 -0.00082 0.00044 0.00068
O28 0.00004 -0.00031 0.00058
O29 0.00102 0.00052 -0.00016
O30 -0.00273 0.00766 0.00278
O31 0.00150 0.00008 -0.00016
O32 0.00223 0.00070 0.00831
Mg1 -0.00082 -0.00030 0.00025
Mg2 0.00234 -0.00026 -0.00136
Mg3 -0.00076 0.00022 0.00074
Mg4 -0.00067 0.00026 -0.00028

Li8 moved by 0.00003 0.01500 0.00001
Li1 -0.00083 -0.00278 -0.00134
Li2 0.00046 -0.00294 -0.00016
Li3 0.00014 -0.00019 0.00185
Li4 0.00001 -0.00604 -0.00175
Li5 -0.00043 0.00026 -0.00098
Li6 0.00012 0.00271 0.00047
Li7 -0.00054 -0.00220 0.00036
Li8 0.00049 -0.04355 -0.00248
Li9 0.00019 0.00188 0.00050
Li10 0.00020 0.00178 0.00164
Li11 -0.00032 0.00013 0.00027
Li12 -0.00001 0.00526 -0.00102
Li13 0.00017 -0.00011 0.00076
Li14 0.00023 -0.00181 -0.00026
Li15 0.00018 0.00238 0.00110
Li16 0.00001 0.00461 -0.00085
N1 -0.00003 0.01305 0.01346
N2 -0.00221 0.01153 0.01321
N3 0.00643 0.01554 -0.01025
N4 -0.00054 0.01334 0.01236
N5 0.00020 0.00067 -0.00048
N6 -0.00602 0.01648 -0.01059
N7 0.00188 0.01091 0.01412
N8 0.00036 0.00098 -0.00147
O1 -0.00347 0.00080 -0.00417
O2 -0.00012 0.00241 -0.00178
O3 0.00330 0.00058 -0.00265
O4 0.00017 0.00241 -0.00018
O5 0.00154 -0.00039 -0.00517
O6 -0.00058 0.00025 0.00074
O7 0.00194 -0.00130 -0.00293
O8 -0.00132 0.00029 -0.00427
O9 -0.00025 -0.00439 0.00063
O10 0.00084 0.00187 -0.00141
O11 -0.00409 -0.00108 -0.00073
O12 -0.00012 -0.00232 0.00006
O13 0.00123 -0.00010 -0.00695
O14 -0.00122 0.00051 -0.00356
O15 -0.00018 -0.00595 -0.00092
O16 -0.00390 -0.00405 0.00564
O17 0.00033 -0.00072 0.00043
O18 -0.00026 -0.00101 -0.00161
O19 -0.00008 -0.00073 0.00169
O20 -0.00068 -0.00182 0.00009
O21 -0.00061 -0.00063 -0.00013
O22 0.00007 -0.00525 -0.00098
O23 -0.00014 -0.00505 -0.00099
O24 0.00017 -0.00004 0.00074
O25 0.00280 -0.00197 -0.00239
O26 -0.00027 -0.00234 -0.00171
O27 0.00080 -0.00399 0.00153
O28 0.00017 0.00104 0.00047
O29 0.00339 -0.00450 0.00532
O30 -0.00055 -0.00394 -0.00111
O31 0.00068 -0.00065 0.00076
O32 -0.00070 0.00029 -0.00669
Mg1 0.00036 -0.00047 0.00327
Mg2 0.00034 -0.00072 0.00203
Mg3 -0.00007 0.00064 -0.00022
Mg4 0.00033 0.00043 -0.00131

Li8 moved by -0.00003 -0.01500 -0.00001
Li1 0.00048 0.00302 0.00029
Li2 -0.00074 0.00293 0.00148
Li3 0.00000 0.00005 -0.00097
Li4 0.00002 0.00603 0.00171
Li5 0.00029 -0.00012 0.00010
Li6 0.00062 -0.00227 -0.00121
Li7 -0.00019 0.00176 0.00038
Li8 -0.00065 0.04338 0.00287
Li9 0.00009 -0.00187 -0.00181
Li10 0.00014 -0.00201 -0.00060
Li11 0.00019 -0.00015 0.00101
Li12 0.00007 -0.00508 0.00065
Li13 -0.00004 0.00014 -0.00205
Li14 -0.00024 0.00209 -0.00026
Li15 -0.00016 -0.00265 -0.00059
Li16 -0.00003 -0.00460 0.00090
N1 -0.00106 -0.01293 -0.01483
N2 0.00131 -0.00941 -0.01326
N3 -0.00562 -0.01772 0.00997
N4 0.00074 -0.01260 -0.01577
N5 -0.00031 -0.00143 0.00392
N6 0.00580 -0.01652 0.00927
N7 -0.00175 -0.01082 -0.01249
N8 0.00081 -0.00109 0.00281
O1 0.00391 -0.00017 0.00366
O2 0.00040 -0.00062 -0.00064
O3 -0.00367 0.00044 0.00520
O4 -0.00008 -0.00094 0.00200
O5 -0.00180 -0.00055 0.00512
O6 0.00086 0.00079 -0.00060
O7 -0.00073 0.00017 0.00324
O8 0.00251 -0.00014 0.00588
O9 0.00065 0.00504 -0.00092
O10 -0.00009 -0.00173 -0.00006
O11 0.00340 0.00062 0.00135
O12 -0.00017 0.00054 0.00236
O13 -0.00070 -0.00041 0.00689
O14 0.00150 0.00148 0.00284
O15 -0.00011 0.00498 0.00079
O16 0.00340 0.00461 -0.00556
O17 0.00032 -0.00015 -0.00273
O18 -0.00076 0.00215 0.00045
O19 -0.00007 -0.00006 -0.00141
O20 -0.00007 0.00168 0.00138
O21 -0.00057 0.00048 -0.00149
O22 -0.00007 0.00603 0.00080
O23 -0.00010 0.00341 0.00136
O24 0.00010 0.00099 -0.00068
O25 -0.00380 0.00050 0.00046
O26 0.00018 0.00087 -0.00010
O27 -0.00009 0.00527 0.00007
O28 0.00085 -0.00218 0.00070
O29 -0.00322 0.00393 -0.00592
O30 -0.00061 0.00472 0.00114
O31 -0.00069 -0.00021 -0.00059
O32 0.00055 0.00022 0.00728
Mg1 0.00035 0.00015 -0.00237
Mg2 0.00102 0.00003 -0.00380
Mg3 -0.00128 0.00005 0.00199
Mg4 -0.00104 -0.00011 0.00040

Li8 moved by 0.00206 0.00146 0.01479
Li1 0.00053 -0.00030 0.00337
Li2 -0.00100 -0.00015 0.00430
Li3 0.00012 -0.00005 0.00286
Li4 0.00196 -0.00230 -0.00672
Li5 0.00026 -0.00003 0.00172
Li6 0.00046 0.00021 0.00188
Li7 0.00045 -0.00112 0.00251
Li8 -0.00667 -0.00685 -0.05215
Li9 0.00010 0.00059 0.00101
Li10 0.00034 0.00064 0.00241
Li11 0.00011 -0.00007 0.00261
Li12 -0.00002 -0.00023 -0.00534
Li13 0.00005 0.00002 0.00170
Li14 -0.00065 -0.00053 0.00163
Li15 -0.00020 -0.00032 0.00232
Li16 0.00005 -0.00038 -0.00499
N1 -0.00342 0.00998 0.00601
N2 -0.00241 0.00928 0.01008
N3 -0.00527 -0.02095 -0.00274
N4 0.00160 0.01337 0.00935
N5 -0.00010 -0.00411 -0.00083
N6 0.00586 -0.02028 -0.00288
N7 0.00219 0.01119 0.01489
N8 0.00045 -0.00362 -0.00223
O1 -0.00049 0.00023 0.00025
O2 0.00038 0.00126 -0.00500
O3 0.00338 0.00074 0.00042
O4 -0.00015 0.00097 -0.00307
O5 -0.00070 -0.00147 -0.00361
O6 0.00037 0.00298 0.00082
O7 -0.00013 0.00089 0.01462
O8 0.00176 -0.00085 -0.00074
O9 0.00102 0.00707 0.00656
O10 0.00045 0.00025 -0.00542
O11 -0.00024 -0.00076 -0.00023
O12 -0.00047 -0.00103 -0.00273
O13 0.00073 0.00001 -0.00287
O14 0.00153 0.00248 0.01415
O15 -0.00047 -0.00637 -0.00059
O16 0.00339 0.00609 -0.00481
O17 0.00044 0.00050 0.00147
O18 -0.00090 0.00056 -0.00471
O19 -0.00039 0.00059 0.00288
O20 0.00016 -0.00019 -0.00306
O21 0.00010 0.00045 -0.00041
O22 0.00015 -0.00331 0.00012
O23 -0.00128 -0.00410 -0.00005
O24 -0.00052 0.00091 0.00033
O25 0.00138 -0.00128 -0.00202
O26 0.00031 -0.00100 -0.00451
O27 -0.00016 0.00748 0.00755
O28 0.00058 -0.00024 -0.00393
O29 -0.00339 0.00527 -0.00530
O30 0.00108 -0.00477 -0.00096
O31 -0.00061 0.00186 0.00092
O32 -0.00094 0.00035 -0.00480
Mg1 0.00045 -0.00002 0.00532
Mg2 0.00053 -0.00009 0.00415
Mg3 -0.00121 0.00034 0.00508
Mg4 -0.00094 0.00020 0.00340

Li8 moved by -0.00206 -0.00146 -0.01479
Li1 -0.00085 0.00052 -0.00438
Li2 0.00074 0.00014 -0.00301
Li3 0.00001 -0.00009 -0.00198
Li4 -0.00192 0.00229 0.00667
Li5 -0.00039 0.00017 -0.00260
Li6 0.00027 0.00023 -0.00261
Li7 -0.00119 0.00068 -0.00179
Li8 0.00655 0.00665 0.05251
Li9 0.00018 -0.00058 -0.00233
Li10 -0.00001 -0.00087 -0.00136
Li11 -0.00024 0.00005 -0.00133
Li12 0.00009 0.00041 0.00497
Li13 0.00008 0.00000 -0.00298
Li14 0.00062 0.00081 -0.00214
Li15 0.00023 0.00005 -0.00181
Li16 -0.00008 0.00039 0.00503
N1 0.00240 -0.00988 -0.00717
N2 0.00153 -0.00712 -0.01021
N3 0.00605 0.01880 0.00281
N4 -0.00131 -0.01253 -0.01287
N5 -0.00002 0.00339 0.00430
N6 -0.00609 0.02017 0.00123
N7 -0.00207 -0.01119 -0.01326
N8 0.00072 0.00348 0.00353
O1 0.00069 0.00049 -0.00066
O2 -0.00010 0.00053 0.00258
O3 -0.00372 0.00040 0.00214
O4 0.00024 0.00050 0.00488
O5 0.00038 0.00050 0.00360
O6 -0.00009 -0.00195 -0.00068
O7 0.00133 -0.00246 -0.01380
O8 -0.00065 0.00103 0.00228
O9 -0.00062 -0.00649 -0.00701
O10 0.00031 -0.00012 0.00397
O11 -0.00023 0.00020 0.00067
O12 0.00018 -0.00075 0.00516
O13 -0.00021 -0.00052 0.00287
O14 -0.00121 -0.00003 -0.01538
O15 0.00017 0.00536 0.00046
O16 -0.00390 -0.00559 0.00488
O17 0.00021 -0.00138 -0.00380
O18 -0.00011 0.00058 0.00354
O19 0.00023 -0.00137 -0.00258
O20 -0.00091 0.00006 0.00453
O21 -0.00127 -0.00059 -0.00119
O22 -0.00015 0.00409 -0.00032
O23 0.00101 0.00246 0.00044
O24 0.00079 0.00003 -0.00028
O25 -0.00241 -0.00029 0.00016
O26 -0.00040 -0.00047 0.00269
O27 0.00087 -0.00612 -0.00579
O28 0.00044 -0.00090 0.00509
O29 0.00355 -0.00579 0.00471
O30 -0.00228 0.00560 0.00098
O31 0.00059 -0.00270 -0.00074
O32 0.00080 0.00017 0.00533
Mg1 0.00027 -0.00029 -0.00442
Mg2 0.00083 -0.00060 -0.00591
Mg3 -0.00015 0.00034 -0.00331
Mg4 0.00023 0.00012 -0.00430

Li11 moved by 0.01500 0.00000 0.00000
Li1 0.00069 -0.00338 0.00103
Li2 -0.00040 -0.00001 0.00062
Li3 -0.00004 -0.00010 0.00045
Li4 0.00008 0.00012 -0.00028
Li5 0.00223 0.00713 -0.00224
Li6 0.00137 0.00432 0.00167
Li7 -0.00009 -0.00041 0.00030
Li8 -0.00011 -0.00034 0.00040
Li9 0.00106 -0.00333 -0.00224
Li10 0.00428 0.00024 0.00053
Li11 -0.07597 0.00707 -0.00109
Li12 0.00081 0.00019 -0.00032
Li13 0.00242 0.00768 0.00147
Li14 0.00105 0.00459 -0.00225
Li15 -0.00761 0.00000 0.00028
Li16 -0.00081 -0.00001 0.00010
N1 -0.00070 0.00159 -0.00108
N2 -0.00057 0.00082 0.00015
N3 0.00125 -0.00073 -0.00030
N4 0.00028 0.00059 -0.00173
N5 -0.00129 -0.00083 0.00241
N6 0.00223 -0.00331 0.00435
N7 -0.00018 -0.00123 0.00044
N8 -0.00433 0.00346 -0.00586
O1 -0.00013 -0.00017 -0.00020
O2 0.00035 0.00125 -0.00043
O3 -0.00024 0.00045 0.00115
O4 0.01105 0.00186 0.00045
O5 -0.00006 -0.00035 0.00013
O6 0.00078 0.00125 0.00015
O7 -0.00042 0.00159 -0.00121
O8 0.00171 -0.00008 0.00127
O9 0.00009 0.00048 -0.00012
O10 0.00046 0.00044 -0.00137
O11 -0.00034 -0.00033 0.00012
O12 0.01060 -0.00046 0.00150
O13 0.00042 -0.00035 -0.00030
O14 -0.00026 0.00060 -0.00035
O15 -0.00006 -0.00079 -0.00012
O16 0.00044 0.00005 0.00015
O17 0.00054 -0.00090 -0.00156
O18 0.01116 0.00041 -0.00139
O19 0.00134 0.00086 0.00342
O20 -0.00612 0.00018 0.00112
O21 0.00044 -0.00249 0.00532
O22 0.00077 -0.00023 -0.00033
O23 -0.00020 -0.00051 0.00015
O24 -0.00050 0.00069 -0.00038
O25 0.00002 0.00019 -0.00032
O26 0.01229 -0.00079 0.00060
O27 -0.00030 -0.00024 -0.00233
O28 -0.00543 -0.00060 0.00027
O29 -0.00194 0.00216 -0.00433
O30 -0.00135 0.00079 0.00034
O31 0.00132 -0.00277 0.00121
O32 -0.00106 0.00042 0.00058
Mg1 0.00082 -0.00027 0.00045
Mg2 0.00538 -0.01358 -0.00472
Mg3 0.02902 0.00028 0.00093
Mg4 0.00374 -0.01311 0.00336

Li11 moved by -0.01500 0.00000 0.00000
Li1 -0.00099 0.00365 -0.00209
Li2 0.00012 0.00000 0.00069
Li3 0.00018 -0.00004 0.00044
Li4 -0.00004 -0.00013 0.00024
Li5 -0.00234 -0.00707 0.00141
Li6 -0.00059 -0.00392 -0.00244
Li7 -0.00065 -0.00003 0.00044
Li8 0.00003 0.00016 -0.00003
Li9 -0.00083 0.00331 0.00091
Li10 -0.00394 -0.00047 0.00054
Li11 0.07584 -0.00707 0.00000
Li12 -0.00074 -0.00001 -0.00006
Li13 -0.00232 -0.00757 -0.00270
Li14 -0.00112 -0.00427 0.00171
Li15 0.00762 -0.00027 0.00003
Li16 0.00078 0.00001 -0.00006
N1 -0.00049 -0.00145 -0.00026
N2 -0.00022 0.00131 -0.00022
N3 -0.00046 -0.00141 0.00036
N4 -0.00018 0.00014 -0.00171
N5 0.00119 0.00011 0.00104
N6 -0.00251 0.00325 -0.00603
N7 0.00042 0.00131 0.00121
N8 0.00548 -0.00357 0.00721
O1 0.00029 0.00095 -0.00009
O2 -0.00003 0.00054 -0.00199
O3 -0.00040 0.00042 0.00117
O4 -0.01098 -0.00034 0.00138
O5 -0.00022 -0.00059 -0.00020
O6 -0.00051 -0.00023 0.00000
O7 0.00163 -0.00243 0.00119
O8 -0.00053 0.00022 0.00034
O9 0.00033 0.00015 -0.00028
O10 0.00026 -0.00030 -0.00010
O11 -0.00008 -0.00029 0.00028
O12 -0.01088 -0.00138 0.00093
O13 0.00012 -0.00016 0.00023
O14 0.00053 0.00109 -0.00002
O15 -0.00022 -0.00023 -0.00003
O16 -0.00096 0.00046 -0.00008
O17 0.00011 0.00003 -0.00075
O18 -0.01363 0.00083 0.00132
O19 -0.00149 -0.00164 -0.00311
O20 0.00538 -0.00023 0.00033
O21 -0.00155 0.00232 -0.00691
O22 -0.00076 0.00107 0.00016
O23 -0.00007 -0.00116 0.00023
O24 0.00076 0.00026 0.00044
O25 -0.00074 -0.00148 -0.00138
O26 -0.01094 -0.00080 -0.00135
O27 0.00104 0.00155 0.00407
O28 0.00643 -0.00063 0.00088
O29 0.00210 -0.00271 0.00379
O30 0.00015 0.00004 -0.00031
O31 -0.00132 0.00191 -0.00103
O32 0.00091 0.00010 0.00001
Mg1 -0.00010 -0.00005 0.00045
Mg2 -0.00396 0.01302 0.00304
Mg3 -0.03038 0.00040 0.00094
Mg4 -0.00453 0.01330 -0.00417

Li11 moved by 0.00003 0.01500 0.00001
Li1 -0.00392 0.00199 -0.00467
Li2 -0.00006 0.00102 0.00069
Li3 -0.00006 0.00218 0.00037
Li4 0.00012 0.00012 -0.00010
Li5 0.00694 0.00525 -0.00553
Li6 0.00476 0.00260 0.00422
Li7 -0.00045 -0.00005 0.00039
Li8 -0.00012 0.00005 0.00013
Li9 -0.00361 0.00170 0.00361
Li10 0.00010 0.00012 0.00044
Li11 0.00685 -0.03564 0.00106
Li12 0.00010 -0.00003 -0.00017
Li13 0.00777 0.00574 0.00489
Li14 0.00452 0.00291 -0.00505
Li15 0.00009 -0.00586 0.00005
Li16 -0.00007 -0.00014 0.00010
N1 0.00011 -0.00084 0.00044
N2 -0.00030 0.00183 0.00022
N3 0.00110 -0.00039 -0.00107
N4 0.00151 0.00307 -0.00237
N5 -0.00016 -0.00023 0.00169
N6 -0.00008 -0.00059 -0.00085
N7 0.00001 0.00001 0.00072
N8 0.00230 -0.00323 0.00097
O1 -0.00008 0.00038 -0.00058
O2 0.00057 -0.00477 -0.00060
O3 -0.00018 -0.00004 0.00110
O4 0.00115 -0.01174 0.00457
O5 -0.00053 -0.00185 0.00040
O6 0.00024 0.00073 0.00009
O7 0.00033 0.00080 -0.00017
O8 0.00028 0.00053 -0.00030
O9 0.00003 0.00041 0.00028
O10 0.00087 -0.00546 -0.00141
O11 -0.00033 -0.00068 -0.00024
O12 0.00046 -0.01515 -0.00274
O13 0.00045 -0.00128 0.00009
O14 -0.00006 0.00044 0.00004
O15 -0.00169 -0.00280 -0.00042
O16 -0.00063 -0.00020 0.00101
O17 0.00034 -0.00061 -0.00132
O18 0.00063 0.01526 -0.00114
O19 0.00006 0.00028 0.00044
O20 -0.00020 -0.00017 0.00150
O21 -0.00147 0.00217 -0.00131
O22 -0.00023 0.00084 -0.00027
O23 -0.00033 -0.00180 0.00023
O24 0.00013 0.00031 0.00010
O25 -0.00035 -0.00051 -0.00068
O26 0.00095 0.01406 -0.00044
O27 0.00029 0.00093 0.00125
O28 0.00050 -0.00069 -0.00028
O29 0.00061 0.00056 -0.00030
O30 -0.00055 0.00028 -0.00001
O31 -0.00151 0.00176 0.00052
O32 -0.00006 0.00050 0.00034
Mg1 0.00064 0.01219 0.00025
Mg2 -0.01313 0.00943 0.00938
Mg3 -0.00056 -0.00636 0.00114
Mg4 -0.01409 0.01061 -0.01074

Li11 moved by -0.00003 -0.01500 -0.00001
Li1 0.00353 -0.00176 0.00358
Li2 -0.00022 -0.00103 0.00063
Li3 0.00020 -0.00232 0.00050
Li4 -0.00008 -0.00014 0.00005
Li5 -0.00721 -0.00517 0.00473
Li6 -0.00408 -0.00217 -0.00501
Li7 -0.00028 -0.00039 0.00036
Li8 0.00004 -0.00024 0.00024
Li9 0.00394 -0.00169 -0.00497
Li10 0.00024 -0.00035 0.00060
Li11 -0.00701 0.03547 0.00044
Li12 -0.00003 0.00022 -0.00020
Li13 -0.00749 -0.00564 -0.00608
Li14 -0.00448 -0.00262 0.00448
Li15 -0.00008 0.00558 0.00028
Li16 0.00003 0.00016 -0.00006
N1 -0.00127 0.00096 -0.00176
N2 -0.00047 0.00031 -0.00031
N3 -0.00032 -0.00175 0.00114
N4 -0.00140 -0.00235 -0.00111
N5 0.00006 -0.00049 0.00175
N6 -0.00016 0.00046 -0.00078
N7 0.00023 0.00006 0.00094
N8 -0.00109 0.00303 0.00041
O1 0.00024 0.00040 0.00028
O2 -0.00031 0.00656 -0.00184
O3 -0.00047 0.00092 0.00122
O4 -0.00107 0.01415 -0.00281
O5 0.00026 0.00090 -0.00043
O6 0.00003 0.00029 0.00006
O7 0.00087 -0.00162 0.00014
O8 0.00089 -0.00037 0.00190
O9 0.00039 0.00022 -0.00069
O10 -0.00009 0.00560 -0.00008
O11 -0.00008 0.00006 0.00066
O12 -0.00074 0.01253 0.00512
O13 0.00006 0.00077 -0.00013
O14 0.00034 0.00124 -0.00041
O15 0.00142 0.00178 0.00029
O16 0.00011 0.00070 -0.00094
O17 0.00031 -0.00027 -0.00100
O18 -0.00152 -0.01410 -0.00016
O19 -0.00023 -0.00107 -0.00017
O20 -0.00055 -0.00001 -0.00005
O21 0.00028 -0.00229 -0.00033
O22 0.00024 0.00001 0.00010
O23 0.00005 0.00012 0.00015
O24 0.00013 0.00062 -0.00004
O25 -0.00037 -0.00078 -0.00103
O26 -0.00116 -0.01555 -0.00149
O27 0.00043 0.00037 0.00044
O28 0.00052 -0.00041 0.00144
O29 -0.00046 -0.00105 -0.00029
O30 -0.00066 0.00056 0.00004
O31 0.00148 -0.00257 -0.00035
O32 -0.00010 0.00002 0.00024
Mg1 0.00007 -0.01250 0.00065
Mg2 0.01422 -0.01000 -0.01099
Mg3 -0.00079 0.00705 0.00066
Mg4 0.01366 -0.01043 0.01000

Li11 moved by 0.00206 0.00146 0.01479
Li1 0.00202 -0.00390 -0.00109
Li2 -0.00018 0.00003 0.00001
Li3 0.00003 0.00007 -0.00015
Li4 0.00009 -0.00048 0.00211
Li5 -0.00080 -0.00347 -0.00345
Li6 0.00349 0.00507 0.00031
Li7 -0.00035 -0.00030 -0.00009
Li8 -0.00006 -0.00047 0.00221
Li9 -0.00248 0.00339 -0.00059
Li10 0.00063 -0.00002 0.00338
Li11 -0.01062 -0.00211 -0.06427
Li12 -0.00003 0.00147 0.00202
Li13 0.00320 0.00703 -0.00224
Li14 -0.00215 -0.00354 -0.00134
Li15 -0.00066 -0.00085 0.02536
Li16 0.00008 0.00133 0.00240
N1 0.00060 0.00154 0.00424
N2 -0.00021 0.00175 0.00040
N3 -0.00116 -0.00155 0.00421
N4 0.00057 0.00169 -0.00155
N5 -0.00170 -0.00081 0.00531
N6 0.00195 -0.00397 0.00915
N7 0.00098 0.00112 0.00476
N8 0.00529 -0.00277 0.01421
O1 -0.00031 -0.00122 -0.00332
O2 0.00098 0.00059 0.00094
O3 -0.00050 0.00033 0.00044
O4 0.00133 0.00098 0.01381
O5 -0.00020 -0.00067 0.00023
O6 0.00090 0.00168 -0.00078
O7 -0.00036 0.00238 -0.00235
O8 -0.00024 -0.00035 -0.00173
O9 0.00048 -0.00068 -0.00239
O10 -0.00034 -0.00038 0.00108
O11 -0.00034 -0.00024 -0.00050
O12 0.00172 -0.00358 0.01276
O13 0.00040 -0.00028 0.00000
O14 0.00077 0.00193 -0.00125
O15 -0.00038 -0.00190 -0.00029
O16 0.00077 0.00128 -0.00246
O17 0.00063 -0.00160 -0.00331
O18 0.00023 0.00157 0.01467
O19 -0.00164 -0.00275 -0.00450
O20 -0.00146 0.00160 0.00624
O21 0.00025 0.00229 -0.00932
O22 0.00003 -0.00016 -0.00178
O23 -0.00007 -0.00177 -0.00003
O24 0.00064 0.00115 -0.00200
O25 -0.00057 -0.00189 -0.00346
O26 0.00226 0.00121 0.01451
O27 0.00010 -0.00072 -0.00405
O28 0.00013 -0.00213 0.00610
O29 -0.00412 0.00237 -0.00628
O30 -0.00049 0.00001 -0.00119
O31 -0.00097 0.00191 -0.00196
O32 -0.00081 -0.00001 -0.00180
Mg1 0.00045 0.00086 -0.00055
Mg2 -0.00388 0.00866 -0.00436
Mg3 0.00336 -0.00011 -0.01169
Mg4 0.00267 -0.01060 -0.00477

Li11 moved by -0.00206 -0.00146 -0.01479
Li1 -0.00237 0.00418 0.00010
Li2 -0.00010 -0.00004 0.00128
Li3 0.00010 -0.00022 0.00103
Li4 -0.00005 0.00048 -0.00217
Li5 0.00069 0.00366 0.00253
Li6 -0.00279 -0.00471 -0.00101
Li7 -0.00038 -0.00014 0.00081
Li8 -0.00002 0.00030 -0.00185
Li9 0.00277 -0.00341 -0.00069
Li10 -0.00027 -0.00021 -0.00234
Li11 0.00991 0.00221 0.06364
Li12 0.00011 -0.00130 -0.00241
Li13 -0.00305 -0.00697 0.00089
Li14 0.00213 0.00384 0.00089
Li15 0.00065 0.00053 -0.02414
Li16 -0.00012 -0.00134 -0.00237
N1 -0.00178 -0.00139 -0.00556
N2 -0.00059 0.00038 -0.00043
N3 0.00195 -0.00059 -0.00414
N4 -0.00048 -0.00098 -0.00186
N5 0.00160 0.00008 -0.00188
N6 -0.00222 0.00395 -0.01095
N7 -0.00076 -0.00104 -0.00315
N8 -0.00413 0.00265 -0.01306
O1 0.00046 0.00200 0.00303
O2 -0.00068 0.00119 -0.00334
O3 -0.00014 0.00054 0.00186
O4 -0.00124 0.00059 -0.01203
O5 -0.00007 -0.00027 -0.00032
O6 -0.00063 -0.00067 0.00093
O7 0.00158 -0.00326 0.00235
O8 0.00142 0.00048 0.00334
O9 -0.00007 0.00131 0.00199
O10 0.00108 0.00052 -0.00252
O11 -0.00007 -0.00040 0.00089
O12 -0.00201 0.00162 -0.01045
O13 0.00013 -0.00022 -0.00010
O14 -0.00049 -0.00024 0.00088
O15 0.00011 0.00090 0.00014
O16 -0.00129 -0.00076 0.00252
O17 0.00001 0.00074 0.00101
O18 -0.00173 -0.00039 -0.01531
O19 0.00149 0.00199 0.00482
O20 0.00071 -0.00173 -0.00480
O21 -0.00146 -0.00246 0.00777
O22 -0.00002 0.00099 0.00161
O23 -0.00020 0.00011 0.00039
O24 -0.00038 -0.00020 0.00207
O25 -0.00014 0.00060 0.00177
O26 -0.00130 -0.00276 -0.01534
O27 0.00062 0.00204 0.00583
O28 0.00089 0.00098 -0.00496
O29 0.00435 -0.00292 0.00578
O30 -0.00072 0.00082 0.00123
O31 0.00096 -0.00277 0.00214
O32 0.00066 0.00052 0.00241
Mg1 0.00026 -0.00117 0.00145
Mg2 0.00524 -0.00938 0.00248
Mg3 -0.00474 0.00080 0.01353
Mg4 -0.00342 0.01094 0.00376

Li14 moved by 0.01500 0.00000 0.00000
Li1 0.01468 0.00040 -0.00026
Li2 -0.00014 -0.00043 0.00022
Li3 0.00118 0.00417 0.00297
Li4 -0.00052 -0.00059 0.00079
Li5 0.00019 -0.00005 -0.00042
Li6 0.00100 -0.00017 -0.00027
Li7 -0.00036 0.00020 0.00069
Li8 0.00052 0.00015 -0.00056
Li9 -0.00049 0.00058 -0.00062
Li10 0.00018 -0.00051 0.00090
Li11 0.00103 0.00448 -0.00212
Li12 -0.00063 0.00026 -0.00033
Li13 -0.00755 0.00011 -0.00035
Li14 -0.07534 0.00390 0.00033
Li15 0.00000 0.00034 -0.00008
Li16 0.00065 0.00002 0.00013
N1 -0.00099 0.00049 -0.00104
N2 0.00267 0.00570 -0.00232
N3 0.00038 -0.00114 -0.00004
N4 -0.00084 -0.00136 -0.00097
N5 -0.00003 -0.00037 0.00164
N6 0.00222 -0.00845 0.00008
N7 0.00043 -0.00023 0.00121
N8 -0.00515 0.01384 0.00006
O1 -0.00004 0.00042 0.00007
O2 0.00265 0.00123 -0.00104
O3 -0.00057 0.00038 0.00083
O4 0.02569 -0.00069 -0.01093
O5 -0.00176 0.00004 -0.00058
O6 0.00018 0.00045 0.00006
O7 -0.00338 0.00384 0.00094
O8 0.00075 -0.00021 0.00128
O9 0.00011 0.00035 -0.00013
O10 -0.00291 0.00052 -0.00026
O11 0.00027 -0.00036 0.00092
O12 -0.00014 -0.00066 0.00163
O13 0.00383 -0.00177 0.00064
O14 0.00013 0.00097 -0.00012
O15 0.00058 0.00021 0.00014
O16 -0.00026 0.00021 0.00010
O17 0.00041 -0.00045 -0.00112
O18 -0.00374 0.00067 -0.00093
O19 -0.00103 -0.00514 -0.00096
O20 -0.00022 0.00027 0.00019
O21 0.00628 -0.00222 0.00169
O22 0.00006 0.00016 -0.00002
O23 -0.00185 -0.00172 -0.00065
O24 0.00013 0.00052 0.00003
O25 -0.00024 -0.00069 -0.00114
O26 0.00242 -0.00032 -0.00119
O27 0.00110 0.00365 0.00225
O28 0.02336 -0.00171 0.01007
O29 -0.00241 0.00106 -0.00172
O30 -0.00061 0.00057 -0.00007
O31 0.00642 -0.00481 0.00035
O32 -0.00024 0.00048 -0.00016
Mg1 0.00216 -0.00865 -0.00406
Mg2 0.00923 -0.00003 -0.00089
Mg3 0.00139 -0.00793 0.00559
Mg4 -0.00086 0.00004 -0.00045

Li14 moved by -0.01500 0.00000 0.00000
Li1 -0.01502 -0.00017 -0.00074
Li2 -0.00014 0.00042 0.00109
Li3 -0.00106 -0.00428 -0.00207
Li4 0.00057 0.00058 -0.00082
Li5 -0.00032 0.00019 -0.00045
Li6 -0.00027 0.00061 -0.00045
Li7 -0.00037 -0.00064 0.00004
Li8 -0.00060 -0.00032 0.00092
Li9 0.00077 -0.00057 -0.00070
Li10 0.00016 0.00027 0.00014
Li11 -0.00114 -0.00453 0.00342
Li12 0.00069 -0.00008 -0.00004
Li13 0.00768 -0.00009 -0.00112
Li14 0.07569 -0.00355 -0.00433
Li15 0.00002 -0.00062 0.00059
Li16 -0.00067 0.00000 -0.00009
N1 -0.00019 -0.00035 -0.00030
N2 -0.00355 -0.00358 0.00236
N3 0.00041 -0.00100 0.00010
N4 0.00098 0.00214 -0.00257
N5 -0.00008 -0.00036 0.00181
N6 -0.00244 0.00822 -0.00178
N7 -0.00018 0.00032 0.00045
N8 0.00638 -0.01383 0.00144
O1 0.00019 0.00036 -0.00036
O2 -0.00236 0.00056 -0.00137
O3 -0.00009 0.00051 0.00151
O4 -0.02786 0.00233 0.01456
O5 0.00148 -0.00102 0.00057
O6 0.00010 0.00058 0.00008
O7 0.00453 -0.00458 -0.00091
O8 0.00043 0.00035 0.00033
O9 0.00030 0.00028 -0.00027
O10 0.00366 -0.00037 -0.00121
O11 -0.00067 -0.00028 -0.00057
O12 -0.00016 -0.00112 0.00079
O13 -0.00332 0.00112 -0.00067
O14 0.00014 0.00071 -0.00025
O15 -0.00088 -0.00127 -0.00027
O16 -0.00026 0.00030 -0.00003
O17 0.00024 -0.00043 -0.00120
O18 0.00273 0.00045 -0.00024
O19 0.00090 0.00433 0.00119
O20 -0.00053 -0.00040 0.00127
O21 -0.00746 0.00203 -0.00331
O22 -0.00005 0.00068 -0.00015
O23 0.00161 0.00009 0.00099
O24 0.00014 0.00042 0.00003
O25 -0.00048 -0.00061 -0.00058
O26 -0.00251 -0.00115 -0.00062
O27 -0.00036 -0.00228 -0.00049
O28 -0.02031 0.00044 -0.00734
O29 0.00256 -0.00155 0.00114
O30 -0.00060 0.00026 0.00010
O31 -0.00661 0.00389 -0.00035
O32 0.00009 0.00004 0.00075
Mg1 -0.00140 0.00838 0.00501
Mg2 -0.00788 -0.00065 -0.00082
Mg3 -0.00279 0.00857 -0.00377
Mg4 0.00014 0.00027 -0.00045

Li14 moved by 0.00003 0.01500 0.00001
Li1 0.00015 -0.00267 -0.00077
Li2 -0.00050 -0.00027 0.00087
Li3 0.00394 0.00204 0.00433
Li4 -0.00087 -0.00279 0.00006
Li5 -0.00010 0.00022 -0.00051
Li6 0.00069 0.00172 -0.00002
Li7 0.00008 -0.00051 0.00055
Li8 0.00092 -0.00205 -0.00043
Li9 -0.00040 0.00550 -0.00014
Li10 -0.00022 0.00010 0.00027
Li11 0.00432 0.00275 -0.00396
Li12 -0.00063 0.00261 -0.00054
Li13 0.00019 -0.00571 -0.00089
Li14 0.00354 -0.05838 -0.00220
Li15 0.00049 0.00003 0.00003
Li16 0.00074 0.00181 0.00051
N1 -0.00017 -0.00036 0.00028
N2 0.01023 0.00997 -0.02151
N3 0.00066 -0.00085 -0.00078
N4 0.00006 0.00183 -0.00463
N5 0.00047 0.00010 0.00063
N6 -0.00092 0.00170 0.00222
N7 0.00038 -0.00012 0.00158
N8 0.01083 0.00521 0.03133
O1 -0.00012 0.00049 -0.00071
O2 0.00032 -0.00016 -0.00405
O3 -0.00038 0.00063 0.00151
O4 0.00009 0.01442 0.00109
O5 -0.00100 -0.00115 0.00149
O6 -0.00011 0.00003 0.00030
O7 0.00191 -0.00056 -0.00111
O8 0.00037 0.00038 0.00021
O9 -0.00002 0.00023 0.00028
O10 0.00043 0.00090 -0.00044
O11 -0.00210 0.00262 0.00776
O12 0.00005 -0.00424 0.00090
O13 -0.00190 0.01654 0.00403
O14 -0.00010 0.00061 0.00022
O15 0.00001 -0.00134 0.00055
O16 -0.00040 -0.00003 0.00053
O17 0.00062 -0.00065 -0.00058
O18 -0.00043 0.00097 -0.00083
O19 -0.00190 -0.00403 -0.00797
O20 -0.00021 -0.00332 0.00053
O21 -0.00450 -0.00417 -0.01273
O22 -0.00038 0.00075 -0.00037
O23 -0.00491 -0.01054 0.00532
O24 -0.00015 0.00017 0.00054
O25 -0.00011 -0.00043 -0.00125
O26 0.00023 -0.00236 0.00217
O27 0.00007 -0.00024 0.00010
O28 0.00055 0.01258 0.00045
O29 -0.00074 -0.00018 -0.00132
O30 -0.00061 0.00069 -0.00024
O31 -0.00063 0.00503 -0.00296
O32 -0.00026 0.00043 0.00000
Mg1 -0.00831 0.00584 0.00877
Mg2 0.00029 -0.00006 -0.00077
Mg3 -0.00924 0.00602 -0.00704
Mg4 -0.00030 0.00244 -0.00060

Li14 moved by -0.00003 -0.01500 -0.00001
Li1 -0.00050 0.00290 -0.00025
Li2 0.00022 0.00025 0.00043
Li3 -0.00374 -0.00218 -0.00339
Li4 0.00091 0.00277 -0.00010
Li5 -0.00003 -0.00008 -0.00036
Li6 0.00004 -0.00128 -0.00072
Li7 -0.00080 0.00006 0.00018
Li8 -0.00099 0.00185 0.00081
Li9 0.00068 -0.00549 -0.00116
Li10 0.00057 -0.00033 0.00077
Li11 -0.00454 -0.00278 0.00531
Li12 0.00071 -0.00242 0.00015
Li13 -0.00006 0.00573 -0.00060
Li14 -0.00364 0.05715 0.00303
Li15 -0.00048 -0.00029 0.00048
Li16 -0.00078 -0.00179 -0.00047
N1 -0.00101 0.00051 -0.00161
N2 -0.01099 -0.00768 0.02141
N3 0.00013 -0.00129 0.00084
N4 0.00003 -0.00113 0.00118
N5 -0.00058 -0.00083 0.00281
N6 0.00068 -0.00171 -0.00389
N7 -0.00014 0.00021 0.00006
N8 -0.00984 -0.00511 -0.03041
O1 0.00028 0.00030 0.00042
O2 -0.00003 0.00197 0.00159
O3 -0.00027 0.00025 0.00081
O4 0.00019 -0.01295 0.00056
O5 0.00073 0.00022 -0.00156
O6 0.00039 0.00100 -0.00015
O7 -0.00068 -0.00032 0.00107
O8 0.00082 -0.00024 0.00142
O9 0.00043 0.00040 -0.00068
O10 0.00032 -0.00072 -0.00100
O11 0.00165 -0.00322 -0.00728
O12 -0.00032 0.00245 0.00150
O13 0.00253 -0.01531 -0.00492
O14 0.00038 0.00107 -0.00058
O15 -0.00027 0.00033 -0.00070
O16 -0.00012 0.00054 -0.00046
O17 0.00004 -0.00023 -0.00173
O18 -0.00058 0.00012 -0.00032
O19 0.00178 0.00320 0.00830
O20 -0.00057 0.00318 0.00091
O21 0.00340 0.00366 0.01124
O22 0.00040 0.00008 0.00021
O23 0.00464 0.00885 -0.00495
O24 0.00042 0.00077 -0.00048
O25 -0.00061 -0.00087 -0.00046
O26 -0.00033 0.00087 -0.00403
O27 0.00064 0.00151 0.00160
O28 0.00030 -0.01371 0.00057
O29 0.00090 -0.00036 0.00075
O30 -0.00059 0.00013 0.00027
O31 0.00064 -0.00599 0.00312
O32 0.00011 0.00008 0.00060
Mg1 0.00886 -0.00614 -0.00773
Mg2 0.00106 -0.00063 -0.00105
Mg3 0.00805 -0.00533 0.00893
Mg4 -0.00041 -0.00212 -0.00029

Li14 moved by 0.00206 0.00146 0.01479
Li1 0.00223 -0.00033 -0.00701
Li2 -0.00044 0.00004 0.00194
Li3 0.00241 0.00511 0.00088
Li4 0.00077 -0.00120 0.00380
Li5 -0.00005 0.00007 -0.00087
Li6 0.00034 0.00067 -0.00174
Li7 0.00005 -0.00003 0.00181
Li8 -0.00070 -0.00025 0.00203
Li9 -0.00003 0.00113 -0.00308
Li10 0.00040 -0.00031 0.00192
Li11 -0.00144 -0.00381 -0.00059
Li12 -0.00089 0.00119 0.00185
Li13 -0.00085 -0.00068 0.02450
Li14 -0.00776 -0.00714 -0.08541
Li15 -0.00028 -0.00028 0.00155
Li16 0.00090 0.00133 0.00176
N1 0.00074 0.00046 0.00364
N2 -0.00159 -0.00707 0.00363
N3 -0.00051 -0.00087 0.00312
N4 0.00199 -0.00047 -0.00473
N5 -0.00129 0.00010 0.00530
N6 -0.00260 0.00577 -0.00342
N7 0.00167 0.00051 0.00568
N8 -0.00303 0.03176 0.01016
O1 -0.00061 -0.00094 -0.00292
O2 0.00058 -0.00349 -0.00464
O3 -0.00150 0.00229 0.00270
O4 -0.00786 0.00241 0.02267
O5 -0.00053 -0.00070 0.00229
O6 0.00025 0.00084 -0.00097
O7 0.00323 -0.00419 0.00034
O8 -0.00016 0.00058 -0.00179
O9 0.00054 -0.00072 -0.00215
O10 0.00007 -0.00231 -0.00291
O11 -0.00022 0.00197 -0.00010
O12 -0.00030 -0.00192 0.00436
O13 0.00044 0.00001 0.00308
O14 0.00038 0.00122 -0.00109
O15 -0.00089 -0.00199 0.00053
O16 0.00048 0.00045 -0.00172
O17 0.00059 -0.00182 -0.00349
O18 -0.00105 0.00319 -0.00289
O19 0.00153 -0.00828 -0.00534
O20 -0.00036 -0.00028 0.00388
O21 0.00165 -0.00625 0.00454
O22 -0.00035 0.00066 -0.00129
O23 0.00060 0.00056 -0.00050
O24 0.00060 0.00067 -0.00198
O25 -0.00045 -0.00214 -0.00399
O26 0.00015 0.00354 -0.00376
O27 0.00109 0.00020 0.00132
O28 0.01051 0.00065 0.02104
O29 -0.00006 -0.00124 0.00291
O30 -0.00075 0.00067 -0.00129
O31 0.00382 -0.00957 0.00681
O32 -0.00106 0.00078 -0.00254
Mg1 -0.00437 0.00809 -0.00009
Mg2 0.00185 -0.00026 0.00476
Mg3 0.00245 -0.00873 -0.00091
Mg4 -0.00033 0.00043 -0.00157

Li14 moved by -0.00206 -0.00146 -0.01479
Li1 -0.00258 0.00056 0.00599
Li2 0.00015 -0.00005 -0.00062
Li3 -0.00222 -0.00521 -0.00001
Li4 -0.00073 0.00120 -0.00387
Li5 -0.00009 0.00007 -0.00001
Li6 0.00039 -0.00023 0.00100
Li7 -0.00076 -0.00041 -0.00107
Li8 0.00063 0.00007 -0.00165
Li9 0.00031 -0.00113 0.00176
Li10 -0.00005 0.00008 -0.00088
Li11 0.00130 0.00380 0.00183
Li12 0.00097 -0.00102 -0.00222
Li13 0.00096 0.00066 -0.02506
Li14 0.00767 0.00815 0.08420
Li15 0.00029 0.00000 -0.00104
Li16 -0.00094 -0.00133 -0.00172
N1 -0.00191 -0.00032 -0.00495
N2 0.00075 0.00934 -0.00351
N3 0.00130 -0.00126 -0.00304
N4 -0.00189 0.00120 0.00132
N5 0.00117 -0.00082 -0.00183
N6 0.00237 -0.00588 0.00178
N7 -0.00143 -0.00043 -0.00402
N8 0.00424 -0.03228 -0.00884
O1 0.00077 0.00172 0.00262
O2 -0.00028 0.00521 0.00218
O3 0.00086 -0.00143 -0.00040
O4 0.00727 -0.00091 -0.02042
O5 0.00028 -0.00024 -0.00236
O6 0.00003 0.00018 0.00111
O7 -0.00205 0.00338 -0.00037
O8 0.00134 -0.00043 0.00340
O9 -0.00012 0.00135 0.00174
O10 0.00068 0.00246 0.00146
O11 -0.00019 -0.00268 0.00044
O12 0.00002 0.00013 -0.00192
O13 0.00008 -0.00061 -0.00322
O14 -0.00011 0.00046 0.00071
O15 0.00061 0.00097 -0.00069
O16 -0.00100 0.00006 0.00178
O17 0.00006 0.00093 0.00116
O18 0.00004 -0.00208 0.00175
O19 -0.00170 0.00751 0.00560
O20 -0.00040 0.00015 -0.00240
O21 -0.00287 0.00610 -0.00624
O22 0.00036 0.00018 0.00112
O23 -0.00083 -0.00219 0.00082
O24 -0.00034 0.00027 0.00203
O25 -0.00027 0.00084 0.00228
O26 -0.00024 -0.00496 0.00193
O27 -0.00037 0.00110 0.00038
O28 -0.00813 -0.00188 -0.01889
O29 0.00021 0.00073 -0.00350
O30 -0.00046 0.00016 0.00132
O31 -0.00439 0.00844 -0.00778
O32 0.00090 -0.00026 0.00312
Mg1 0.00501 -0.00839 0.00092
Mg2 -0.00047 -0.00043 -0.00654
Mg3 -0.00378 0.00940 0.00262
Mg4 -0.00039 -0.00011 0.00065

N1 moved by 0.01500 0.00000 0.00000
Li1 0.00017 0.00043 0.00092
Li2 0.00272 -0.01126 0.00297
Li3 -0.00082 0.00002 0.00169
Li4 0.00018 0.00167 0.00177
Li5 -0.00020 -0.00003 -0.00066
Li6 0.00037 -0.00008 0.00068
Li7 -0.00102 -0.00030 -0.00127
Li8 -0.00371 0.00044 -0.00227
Li9 0.00022 -0.00046 0.00037
Li10 0.00316 -0.00105 -0.00208
Li11 -0.00017 0.00069 0.00178
Li12 -0.00003 -0.00015 -0.00027
Li13 -0.00490 0.00172 0.00468
Li14 -0.00042 0.00056 0.00109
Li15 -0.00570 0.01025 -0.00357
Li16 0.00117 -0.00611 0.00673
N1 -0.51875 0.17875 -0.19920
N2 -0.00106 0.00060 0.00184
N3 -0.00092 -0.01025 -0.00377
N4 -0.00139 -0.00009 0.00085
N5 0.00085 -0.00306 -0.00110
N6 0.00180 0.00096 0.00405
N7 0.02065 -0.00056 0.00062
N8 0.00116 0.00361 0.00588
O1 0.14713 0.00360 0.04236
O2 0.00360 0.00738 -0.00551
O3 -0.00025 -0.00060 -0.00059
O4 -0.00064 0.00029 -0.00392
O5 0.00037 -0.00008 -0.00175
O6 0.00039 0.00162 0.00077
O7 0.00118 -0.00002 -0.00181
O8 0.18268 -0.05623 0.12462
O9 0.00355 0.00802 0.00232
O10 -0.00157 0.00112 -0.00158
O11 0.00036 -0.00085 -0.00066
O12 -0.00083 0.00017 -0.00051
O13 0.00070 0.00012 -0.00140
O14 0.00093 0.00594 0.00091
O15 0.00014 0.00012 -0.00096
O16 0.00038 0.00408 0.00235
O17 -0.00030 0.00052 0.00113
O18 -0.00266 -0.00241 -0.00220
O19 -0.00176 -0.00275 -0.00408
O20 0.00028 0.00084 -0.00127
O21 -0.00115 -0.00031 -0.00349
O22 0.16895 -0.12734 0.02928
O23 0.00005 -0.00016 -0.00036
O24 -0.00010 0.00090 0.00164
O25 -0.00307 0.00004 -0.00036
O26 0.00136 -0.00323 0.00136
O27 0.00193 -0.00070 -0.00361
O28 0.00072 -0.00135 -0.00129
O29 -0.00125 0.00002 -0.00291
O30 -0.00254 0.00054 0.00004
O31 0.00047 -0.00169 -0.00011
O32 -0.00064 0.00005 0.00078
Mg1 0.00207 -0.00149 0.00390
Mg2 0.00681 -0.00052 0.00378
Mg3 -0.00059 0.00030 0.00261
Mg4 -0.00004 -0.00225 -0.00120

N1 moved by -0.01500 0.00000 0.00000
Li1 -0.00050 -0.00020 -0.00199
Li2 -0.00292 0.01110 -0.00161
Li3 0.00097 -0.00019 -0.00085
Li4 -0.00029 -0.00160 -0.00176
Li5 0.00007 0.00018 -0.00020
Li6 0.00037 0.00053 -0.00146
Li7 0.00026 -0.00009 0.00203
Li8 0.00379 -0.00061 0.00270
Li9 0.00006 0.00048 -0.00172
Li10 -0.00283 0.00074 0.00309
Li11 0.00004 -0.00068 -0.00052
Li12 0.00014 0.00030 -0.00006
Li13 0.00491 -0.00168 -0.00590
Li14 0.00039 -0.00028 -0.00162
Li15 0.00584 -0.01043 0.00423
Li16 -0.00130 0.00619 -0.00682
N1 0.52054 -0.17634 0.20731
N2 0.00028 0.00153 -0.00195
N3 0.00169 0.00812 0.00386
N4 0.00154 0.00078 -0.00442
N5 -0.00098 0.00231 0.00464
N6 -0.00211 -0.00103 -0.00588
N7 -0.02032 0.00075 0.00146
N8 -0.00001 -0.00368 -0.00459
O1 -0.14786 -0.00373 -0.04327
O2 -0.00324 -0.00556 0.00304
O3 -0.00041 0.00157 0.00302
O4 0.00073 0.00119 0.00570
O5 -0.00066 -0.00086 0.00177
O6 -0.00006 -0.00055 -0.00065
O7 0.00001 -0.00085 0.00183
O8 -0.18216 0.06081 -0.13335
O9 -0.00321 -0.00745 -0.00272
O10 0.00224 -0.00097 0.00015
O11 -0.00078 0.00023 0.00109
O12 0.00056 -0.00197 0.00299
O13 -0.00018 -0.00063 0.00136
O14 -0.00069 -0.00426 -0.00129
O15 -0.00040 -0.00112 0.00085
O16 -0.00091 -0.00361 -0.00236
O17 0.00099 -0.00139 -0.00349
O18 0.00160 0.00356 0.00108
O19 0.00165 0.00196 0.00436
O20 -0.00105 -0.00098 0.00280
O21 -0.00002 0.00014 0.00192
O22 -0.17037 0.12220 -0.02817
O23 -0.00033 -0.00153 0.00074
O24 0.00038 0.00007 -0.00165
O25 0.00228 -0.00146 -0.00152
O26 -0.00139 0.00174 -0.00321
O27 -0.00125 0.00202 0.00543
O28 0.00030 0.00021 0.00251
O29 0.00145 -0.00056 0.00242
O30 0.00119 0.00028 -0.00008
O31 -0.00043 0.00081 0.00030
O32 0.00053 0.00049 -0.00034
Mg1 -0.00137 0.00110 -0.00304
Mg2 -0.00526 -0.00014 -0.00562
Mg3 -0.00075 0.00043 -0.00092
Mg4 -0.00069 0.00258 0.00036

N1 moved by 0.00003 0.01500 0.00001
Li1 -0.00049 -0.00001 0.00002
Li2 -0.00530 0.01042 -0.01042
Li3 0.00032 0.00010 0.00006
Li4 0.01052 0.01057 0.00863
Li5 0.00013 0.00085 0.00028
Li6 0.00036 0.00034 -0.00004
Li7 0.00139 0.00127 -0.00048
Li8 -0.01134 0.01288 0.01063
Li9 0.00016 0.00051 -0.00029
Li10 -0.00957 0.00215 0.00793
Li11 0.00144 -0.00091 0.00201
Li12 0.00053 0.00115 -0.00395
Li13 0.00353 -0.00311 -0.00349
Li14 0.00041 -0.00030 0.00014
Li15 0.01369 0.00499 0.02995
Li16 -0.00203 0.01608 -0.02214
N1 0.16599 -1.09751 -0.09102
N2 0.00003 0.00393 0.00105
N3 0.00950 0.02993 0.00254
N4 0.00058 0.00615 0.00171
N5 0.00282 0.02150 0.00639
N6 0.00101 -0.01349 -0.00082
N7 -0.00077 -0.04147 -0.01256
N8 0.00424 -0.01388 -0.00193
O1 0.00765 0.32638 0.20385
O2 -0.00105 -0.00307 0.00225
O3 -0.00002 -0.00306 -0.00168
O4 -0.00014 0.00195 0.00306
O5 -0.00016 -0.00155 -0.00104
O6 -0.00514 -0.01235 0.00010
O7 0.00109 0.00724 -0.00281
O8 -0.05587 0.22718 -0.09446
O9 -0.00421 -0.01572 -0.00639
O10 0.00112 -0.00155 0.00012
O11 -0.00011 -0.00222 -0.00124
O12 -0.00065 -0.00299 0.00035
O13 0.00004 -0.00078 -0.00018
O14 -0.00159 -0.01940 0.00137
O15 -0.00093 -0.00436 0.00026
O16 -0.00460 -0.01060 0.00278
O17 0.00367 -0.01165 -0.00708
O18 0.00073 0.00589 -0.00207
O19 0.00061 0.00762 0.00680
O20 0.00067 -0.00207 -0.00021
O21 -0.00059 0.00273 0.00041
O22 -0.11344 0.50617 -0.02363
O23 -0.00048 -0.00246 0.00047
O24 -0.00064 -0.00555 0.00187
O25 0.00043 0.01228 0.01158
O26 0.00163 -0.00169 -0.01519
O27 -0.00022 0.00844 0.00531
O28 0.00111 0.00137 -0.00018
O29 -0.00074 0.00176 0.00012
O30 -0.00302 0.01967 -0.00066
O31 -0.00425 0.00552 -0.00305
O32 0.00292 0.00899 -0.00092
Mg1 -0.00009 0.00121 -0.00060
Mg2 -0.00663 -0.00103 -0.00845
Mg3 -0.00348 -0.00007 0.00341
Mg4 -0.00075 0.00565 0.00153

N1 moved by -0.00003 -0.01500 -0.00001
Li1 0.00016 0.00023 -0.00105
Li2 0.00496 -0.01036 0.01143
Li3 -0.00019 -0.00024 0.00084
Li4 -0.01036 -0.01060 -0.00854
Li5 -0.00029 -0.00072 -0.00120
Li6 0.00037 0.00011 -0.00067
Li7 -0.00212 -0.00177 0.00117
Li8 0.01117 -0.01315 -0.01007
Li9 0.00012 -0.00050 -0.00101
Li10 0.00996 -0.00233 -0.00690
Li11 -0.00159 0.00090 -0.00073
Li12 -0.00048 -0.00092 0.00360
Li13 -0.00347 0.00316 0.00233
Li14 -0.00043 0.00057 -0.00063
Li15 -0.01397 -0.00532 -0.03016
Li16 0.00206 -0.01645 0.02269
N1 -0.18856 1.14810 0.06795
N2 -0.00084 -0.00181 -0.00107
N3 -0.00869 -0.03211 -0.00252
N4 -0.00050 -0.00544 -0.00510
N5 -0.00289 -0.02215 -0.00299
N6 -0.00131 0.01353 -0.00076
N7 0.00107 0.04175 0.01406
N8 -0.00306 0.01388 0.00336
O1 -0.00642 -0.30902 -0.18031
O2 0.00134 0.00497 -0.00465
O3 -0.00063 0.00394 0.00397
O4 0.00023 -0.00048 -0.00134
O5 -0.00010 0.00062 0.00094
O6 0.00532 0.01324 0.00007
O7 0.00011 -0.00812 0.00279
O8 0.05325 -0.22541 0.08967
O9 0.00470 0.01650 0.00599
O10 -0.00039 0.00182 -0.00161
O11 -0.00030 0.00159 0.00161
O12 0.00036 0.00123 0.00206
O13 0.00050 0.00029 0.00007
O14 0.00195 0.02093 -0.00171
O15 0.00066 0.00337 -0.00043
O16 0.00411 0.01125 -0.00266
O17 -0.00304 0.01079 0.00481
O18 -0.00173 -0.00487 0.00093
O19 -0.00081 -0.00850 -0.00664
O20 -0.00143 0.00195 0.00166
O21 -0.00061 -0.00290 -0.00206
O22 0.13753 -0.57360 0.02767
O23 0.00022 0.00080 -0.00012
O24 0.00091 0.00647 -0.00177
O25 -0.00113 -0.01360 -0.01330
O26 -0.00178 0.00015 0.01355
O27 0.00098 -0.00723 -0.00373
O28 -0.00010 -0.00253 0.00132
O29 0.00093 -0.00230 -0.00070
O30 0.00182 -0.01896 0.00074
O31 0.00427 -0.00640 0.00321
O32 -0.00303 -0.00855 0.00162
Mg1 0.00081 -0.00156 0.00156
Mg2 0.00815 0.00039 0.00692
Mg3 0.00215 0.00076 -0.00164
Mg4 0.00006 -0.00540 -0.00251

N1 moved by 0.00206 0.00146 0.01479
Li1 0.00015 0.00100 0.00444
Li2 0.00162 -0.02214 0.00441
Li3 -0.00042 -0.00008 0.00393
Li4 0.01614 0.01446 0.01187
Li5 -0.00014 0.00035 -0.00001
Li6 0.00041 -0.00074 0.00331
Li7 -0.00099 -0.00313 -0.00249
Li8 -0.01694 0.01534 0.00823
Li9 0.00037 -0.00103 0.00265
Li10 0.00099 0.00317 -0.00204
Li11 -0.00033 0.00107 0.00578
Li12 -0.00061 -0.00196 -0.00319
Li13 -0.00665 0.00024 0.01423
Li14 -0.00038 0.00109 0.00423
Li15 -0.00016 0.03191 0.00924
Li16 0.00184 -0.00965 -0.00281
N1 -0.24656 -0.19040 -1.07900
N2 -0.00216 0.00242 0.00627
N3 0.00496 0.00372 -0.00523
N4 -0.00287 0.00435 0.00816
N5 0.00332 0.00639 -0.00257
N6 0.00538 -0.00173 0.01959
N7 0.00250 -0.01734 -0.04430
N8 0.00623 -0.00360 0.01374
O1 0.06632 0.23211 0.44422
O2 0.00480 0.01133 -0.00959
O3 0.00073 -0.00583 -0.00586
O4 -0.00052 0.00050 -0.01013
O5 0.00132 -0.00030 -0.00637
O6 -0.00367 -0.00758 0.00197
O7 0.00118 0.00306 -0.00559
O8 0.13356 -0.06940 0.40689
O9 -0.00072 0.00124 0.00276
O10 -0.00407 0.00621 -0.00832
O11 0.00057 -0.00362 -0.00361
O12 -0.00082 0.00026 -0.00497
O13 0.00131 0.00027 -0.00397
O14 0.00089 -0.00329 0.00411
O15 -0.00020 -0.00199 -0.00210
O16 -0.00270 -0.00043 0.00699
O17 0.00030 -0.00217 0.00079
O18 -0.00657 -0.00722 -0.00953
O19 -0.00462 0.00026 -0.00608
O20 0.00050 0.00040 -0.00611
O21 -0.00263 0.00228 -0.00800
O22 0.03776 0.01014 0.19301
O23 0.00009 -0.00030 -0.00101
O24 -0.00202 -0.00309 0.00645
O25 0.00080 0.01242 0.01971
O26 0.00463 -0.01041 -0.00616
O27 0.00333 0.00021 -0.01034
O28 0.00048 -0.00120 -0.00707
O29 -0.00416 0.00164 -0.00928
O30 -0.00413 0.00462 0.00746
O31 -0.00322 0.00237 -0.00489
O32 0.00315 -0.00239 0.01939
Mg1 0.00148 -0.00213 0.00928
Mg2 0.01201 -0.00117 0.01833
Mg3 -0.00043 0.00038 0.00946
Mg4 -0.00043 -0.00091 -0.00025

N1 moved by -0.00206 -0.00146 -0.01479
Li1 -0.00050 -0.00075 -0.00548
Li2 -0.00195 0.02244 -0.00326
Li3 0.00056 -0.00005 -0.00305
Li4 -0.01592 -0.01419 -0.01187
Li5 0.00001 -0.00022 -0.00084
Li6 0.00032 0.00116 -0.00404
Li7 0.00026 0.00267 0.00327
Li8 0.01660 -0.01528 -0.00774
Li9 -0.00009 0.00102 -0.00395
Li10 -0.00071 -0.00338 0.00321
Li11 0.00021 -0.00111 -0.00450
Li12 0.00070 0.00212 0.00272
Li13 0.00690 -0.00018 -0.01566
Li14 0.00038 -0.00080 -0.00473
Li15 0.00010 -0.03278 -0.00872
Li16 -0.00191 0.00951 0.00271
N1 0.26319 0.13472 1.08303
N2 0.00138 -0.00027 -0.00637
N3 -0.00414 -0.00554 0.00538
N4 0.00298 -0.00357 -0.01160
N5 -0.00340 -0.00694 0.00612
N6 -0.00564 0.00151 -0.02106
N7 -0.00223 0.01713 0.04571
N8 -0.00497 0.00336 -0.01231
O1 -0.06037 -0.19605 -0.40173
O2 -0.00455 -0.00960 0.00716
O3 -0.00137 0.00668 0.00816
O4 0.00063 0.00094 0.01196
O5 -0.00159 -0.00066 0.00634
O6 0.00391 0.00848 -0.00181
O7 0.00004 -0.00379 0.00549
O8 -0.15541 0.08841 -0.45315
O9 0.00109 -0.00077 -0.00315
O10 0.00484 -0.00604 0.00679
O11 -0.00098 0.00299 0.00404
O12 0.00053 -0.00203 0.00737
O13 -0.00080 -0.00079 0.00392
O14 -0.00060 0.00460 -0.00446
O15 -0.00008 0.00096 0.00197
O16 0.00218 0.00087 -0.00702
O17 0.00040 0.00120 -0.00313
O18 0.00565 0.00842 0.00838
O19 0.00436 -0.00098 0.00633
O20 -0.00125 -0.00051 0.00756
O21 0.00144 -0.00239 0.00635
O22 -0.03799 -0.00775 -0.19335
O23 -0.00037 -0.00137 0.00140
O24 0.00228 0.00402 -0.00645
O25 -0.00160 -0.01363 -0.02126
O26 -0.00482 0.00907 0.00432
O27 -0.00255 0.00118 0.01200
O28 0.00053 0.00005 0.00821
O29 0.00431 -0.00214 0.00871
O30 0.00287 -0.00367 -0.00741
O31 0.00312 -0.00316 0.00499
O32 -0.00325 0.00298 -0.01882
Mg1 -0.00077 0.00184 -0.00835
Mg2 -0.01073 0.00057 -0.02005
Mg3 -0.00093 0.00030 -0.00767
Mg4 -0.00029 0.00121 -0.00060

N2 moved by 0.01500 0.00000 0.00000
Li1 -0.00072 0.00014 0.00113
Li2 0.00012 -0.00024 -0.00057
Li3 -0.00484 -0.00180 -0.00488
Li4 -0.00361 -0.00039 0.00252
Li5 0.00003 0.00012 -0.00125
Li6 0.00293 0.00099 0.00205
Li7 -0.00070 -0.00058 -0.00113
Li8 0.00009 -0.00189 -0.00169
Li9 -0.00578 -0.01052 0.00344
Li10 0.00025 0.00034 -0.00058
Li11 -0.00024 0.00008 0.00083
Li12 0.00135 0.00609 -0.00665
Li13 0.00092 0.00074 -0.00240
Li14 0.00314 0.01082 -0.00295
Li15 0.00000 0.00013 -0.00067
Li16 -0.00013 0.00025 0.00013
N1 -0.00125 0.00051 -0.00238
N2 -0.51375 -0.17094 0.19783
N3 0.00109 -0.00435 -0.00530
N4 0.02056 0.00114 -0.00141
N5 0.00176 -0.00175 -0.00304
N6 0.00081 0.00252 0.00189
N7 -0.00126 0.00045 -0.00166
N8 -0.00073 0.00902 0.00454
O1 0.00061 0.00088 0.00061
O2 -0.00031 0.00190 0.00343
O3 -0.00314 -0.00033 0.00062
O4 -0.00167 -0.00017 0.00168
O5 -0.00059 -0.00032 -0.00054
O6 0.00080 0.00033 0.00182
O7 0.00084 -0.00147 -0.00069
O8 0.00092 -0.00025 0.00200
O9 -0.00145 0.00249 0.00399
O10 0.00063 0.00077 0.00113
O11 0.14676 -0.00339 -0.04150
O12 -0.00210 0.00213 0.00277
O13 0.18065 0.05575 -0.12351
O14 0.00046 0.00192 -0.00002
O15 -0.00158 -0.00074 -0.00010
O16 -0.00095 0.00045 0.00280
O17 0.00187 0.00101 0.00335
O18 0.00030 -0.00048 0.00151
O19 0.00310 -0.00808 -0.00243
O20 0.00099 0.00251 -0.00136
O21 -0.00008 -0.00370 -0.00307
O22 0.00023 -0.00022 0.00039
O23 0.16590 0.12148 -0.02979
O24 -0.00104 0.00028 0.00254
O25 -0.00031 0.00038 0.00091
O26 -0.00039 -0.00156 0.00069
O27 -0.00022 -0.00018 -0.00136
O28 0.00437 -0.00673 0.00485
O29 -0.00015 -0.00065 -0.00186
O30 -0.00039 -0.00011 0.00090
O31 0.00079 -0.00545 -0.00110
O32 0.00050 -0.00014 0.00205
Mg1 0.00629 -0.00006 -0.00404
Mg2 -0.00085 -0.00056 -0.00334
Mg3 -0.00026 0.00264 0.00156
Mg4 -0.00059 -0.00119 -0.00267

N2 moved by -0.01500 0.00000 0.00000
Li1 0.00035 0.00003 -0.00220
Li2 -0.00039 0.00023 0.00190
Li3 0.00486 0.00165 0.00569
Li4 0.00381 0.00036 -0.00262
Li5 -0.00017 0.00000 0.00041
Li6 -0.00221 -0.00049 -0.00276
Li7 -0.00005 0.00014 0.00190
Li8 -0.00031 0.00162 0.00201
Li9 0.00619 0.01042 -0.00491
Li10 0.00009 -0.00057 0.00167
Li11 0.00011 -0.00009 0.00042
Li12 -0.00136 -0.00597 0.00641
Li13 -0.00079 -0.00068 0.00113
Li14 -0.00308 -0.01039 0.00239
Li15 0.00002 -0.00041 0.00122
Li16 0.00013 -0.00021 -0.00013
N1 0.00009 -0.00037 0.00110
N2 0.51569 0.17081 -0.20705
N3 -0.00033 0.00214 0.00541
N4 -0.02037 -0.00052 -0.00246
N5 -0.00193 0.00101 0.00667
N6 -0.00108 -0.00256 -0.00363
N7 0.00154 -0.00034 0.00344
N8 0.00189 -0.00918 -0.00325
O1 -0.00046 -0.00012 -0.00092
O2 0.00058 -0.00010 -0.00581
O3 0.00242 0.00132 0.00187
O4 0.00169 0.00164 0.00010
O5 0.00036 -0.00064 0.00062
O6 -0.00054 0.00073 -0.00171
O7 0.00041 0.00059 0.00068
O8 0.00025 0.00040 -0.00042
O9 0.00191 -0.00186 -0.00439
O10 0.00014 -0.00063 -0.00265
O11 -0.14806 0.00374 0.04262
O12 0.00176 -0.00393 -0.00039
O13 -0.18056 -0.06047 0.13343
O14 -0.00014 -0.00020 -0.00037
O15 0.00116 -0.00027 0.00002
O16 0.00042 0.00009 -0.00277
O17 -0.00126 -0.00190 -0.00577
O18 -0.00133 0.00162 -0.00274
O19 -0.00333 0.00736 0.00272
O20 -0.00168 -0.00263 0.00286
O21 -0.00110 0.00360 0.00154
O22 -0.00022 0.00107 -0.00057
O23 -0.16762 -0.11744 0.02889
O24 0.00136 0.00068 -0.00257
O25 -0.00043 -0.00177 -0.00274
O26 0.00030 0.00008 -0.00257
O27 0.00099 0.00147 0.00311
O28 -0.00328 0.00555 -0.00364
O29 0.00031 0.00009 0.00134
O30 -0.00080 0.00092 -0.00091
O31 -0.00083 0.00461 0.00128
O32 -0.00068 0.00066 -0.00154
Mg1 -0.00539 -0.00028 0.00501
Mg2 0.00220 -0.00008 0.00164
Mg3 -0.00112 -0.00196 0.00015
Mg4 -0.00012 0.00144 0.00182

N2 moved by 0.00003 0.01500 0.00001
Li1 -0.00218 0.00170 -0.00147
Li2 0.00005 -0.00014 0.00089
Li3 -0.00342 -0.00320 -0.00251
Li4 0.01153 0.01283 0.01036
Li5 0.00134 -0.00011 0.00080
Li6 0.00896 0.00214 0.00656
Li7 -0.00066 -0.00061 0.00096
Li8 -0.01069 0.01041 0.00889
Li9 -0.01423 0.00750 0.03081
Li10 0.00023 0.00035 0.00096
Li11 -0.00032 0.00075 0.00132
Li12 0.00221 0.01693 -0.02256
Li13 0.00041 0.00070 -0.00126
Li14 0.00460 0.00895 -0.00995
Li15 -0.00006 0.00009 0.00043
Li16 -0.00068 0.00122 -0.00373
N1 -0.00107 0.00295 0.00045
N2 -0.18280 -1.14485 -0.06793
N3 -0.00285 -0.01512 -0.00354
N4 0.00098 -0.04088 -0.01508
N5 -0.00144 -0.01419 0.00172
N6 -0.00251 0.02196 0.00387
N7 -0.00021 0.00604 0.00450
N8 -0.00860 0.03099 0.00360
O1 -0.00001 -0.00155 -0.00164
O2 0.00040 0.00287 0.00081
O3 -0.00092 0.01341 0.01349
O4 -0.00077 -0.00092 0.00185
O5 -0.00319 0.00842 -0.00129
O6 -0.00001 0.00839 -0.00253
O7 0.00563 -0.01335 -0.00004
O8 0.00074 -0.00047 0.00061
O9 -0.00091 0.00833 0.00730
O10 0.00017 0.00173 -0.00121
O11 -0.00643 0.31223 0.18291
O12 -0.00090 0.00457 -0.00039
O13 0.05286 0.22575 -0.09218
O14 0.00433 0.00682 -0.00334
O15 0.00359 0.01858 -0.00072
O16 -0.00052 0.00297 0.00183
O17 0.00104 0.00766 0.00346
O18 -0.00094 -0.00144 -0.00113
O19 0.00415 -0.01656 -0.00628
O20 -0.00112 -0.00085 -0.01348
O21 0.00378 -0.01086 0.00181
O22 0.00039 -0.00120 0.00015
O23 0.13287 0.56624 -0.03041
O24 0.00112 0.00262 0.00033
O25 -0.00069 -0.00423 -0.00378
O26 0.00076 -0.00277 -0.00206
O27 -0.00322 -0.01063 -0.00513
O28 0.00183 -0.00445 0.00402
O29 0.00075 -0.00622 0.00160
O30 0.00009 -0.00359 0.00034
O31 0.00189 -0.02032 0.00157
O32 -0.00003 -0.00080 -0.00076
Mg1 0.00765 -0.00101 -0.00714
Mg2 0.00008 -0.00001 -0.00157
Mg3 -0.00015 0.00580 0.00280
Mg4 -0.00291 -0.00154 0.00211

N2 moved by -0.00003 -0.01500 -0.00001
Li1 0.00184 -0.00141 0.00047
Li2 -0.00032 0.00013 0.00040
Li3 0.00349 0.00303 0.00327
Li4 -0.01159 -0.01275 -0.01059
Li5 -0.00147 0.00025 -0.00168
Li6 -0.00819 -0.00175 -0.00727
Li7 -0.00008 0.00017 -0.00024
Li8 0.01074 -0.01057 -0.00865
Li9 0.01419 -0.00738 -0.03137
Li10 0.00011 -0.00058 0.00006
Li11 0.00018 -0.00077 0.00000
Li12 -0.00205 -0.01636 0.02170
Li13 -0.00027 -0.00066 -0.00005
Li14 -0.00468 -0.00872 0.00973
Li15 0.00008 -0.00036 0.00006
Li16 0.00062 -0.00125 0.00375
N1 -0.00013 -0.00279 -0.00183
N2 0.16121 1.09681 0.09037
N3 0.00364 0.01285 0.00351
N4 -0.00083 0.04140 0.01178
N5 0.00128 0.01335 0.00165
N6 0.00231 -0.02213 -0.00548
N7 0.00043 -0.00596 -0.00291
N8 0.00981 -0.03112 -0.00222
O1 0.00017 0.00233 0.00138
O2 -0.00012 -0.00106 -0.00313
O3 0.00029 -0.01251 -0.01117
O4 0.00083 0.00226 -0.00001
O5 0.00297 -0.00928 0.00112
O6 0.00028 -0.00731 0.00268
O7 -0.00452 0.01266 -0.00001
O8 0.00045 0.00060 0.00104
O9 0.00128 -0.00760 -0.00757
O10 0.00059 -0.00158 -0.00023
O11 0.00707 -0.32953 -0.20647
O12 0.00064 -0.00624 0.00279
O13 -0.05600 -0.22784 0.09847
O14 -0.00403 -0.00509 0.00298
O15 -0.00385 -0.01948 0.00052
O16 -0.00002 -0.00244 -0.00172
O17 -0.00034 -0.00845 -0.00564
O18 -0.00007 0.00256 -0.00001
O19 -0.00425 0.01564 0.00656
O20 0.00032 0.00078 0.01478
O21 -0.00494 0.01060 -0.00348
O22 -0.00037 0.00202 -0.00030
O23 -0.10977 -0.49995 0.02592
O24 -0.00081 -0.00166 -0.00028
O25 -0.00003 0.00293 0.00210
O26 -0.00085 0.00129 0.00024
O27 0.00392 0.01192 0.00680
O28 -0.00081 0.00320 -0.00287
O29 -0.00060 0.00573 -0.00223
O30 -0.00128 0.00438 -0.00029
O31 -0.00181 0.01965 -0.00144
O32 -0.00011 0.00130 0.00139
Mg1 -0.00678 0.00065 0.00782
Mg2 0.00127 -0.00068 -0.00025
Mg3 -0.00118 -0.00506 -0.00095
Mg4 0.00218 0.00182 -0.00301

N2 moved by 0.00206 0.00146 0.01479
Li1 0.00037 -0.00294 -0.00321
Li2 -0.00041 0.00072 0.00475
Li3 0.00558 -0.00023 0.01411
Li4 0.01584 0.01494 0.00867
Li5 -0.00043 0.00002 0.00358
Li6 0.00034 0.00358 -0.00230
Li7 -0.00004 0.00050 0.00497
Li8 -0.01615 0.01367 0.01175
Li9 -0.00126 0.03148 0.00811
Li10 0.00002 -0.00105 0.00390
Li11 0.00007 0.00034 0.00108
Li12 -0.00140 -0.00736 -0.00470
Li13 -0.00012 -0.00092 0.00338
Li14 -0.00148 -0.01882 0.00445
Li15 -0.00007 -0.00087 0.00331
Li16 0.00060 -0.00191 -0.00282
N1 0.00115 0.00145 0.00519
N2 0.11876 -0.18470 -1.03397
N3 -0.00508 -0.00630 0.01155
N4 0.00320 -0.01659 -0.04685
N5 -0.00492 -0.00162 0.02065
N6 -0.00302 0.00734 -0.00478
N7 0.00263 0.00446 0.01006
N8 -0.00423 0.00656 -0.00357
O1 -0.00054 -0.00278 -0.00377
O2 0.00010 0.00031 -0.01111
O3 -0.00201 0.01340 0.02156
O4 0.00458 0.00645 -0.00625
O5 -0.00377 -0.00319 0.01901
O6 -0.00031 0.00357 -0.00491
O7 0.00431 -0.00869 0.00174
O8 -0.00033 0.00055 -0.00280
O9 0.00396 0.00161 -0.00499
O10 0.00075 -0.00031 -0.00771
O11 -0.01878 0.19846 0.39424
O12 0.00461 -0.00826 -0.00733
O13 -0.10387 -0.07322 0.41979
O14 0.00365 0.00430 -0.00512
O15 0.00309 0.00353 0.00750
O16 0.00170 0.00278 -0.00651
O17 -0.00218 -0.00067 -0.01118
O18 -0.00093 0.00128 -0.00672
O19 0.00152 -0.00120 0.00243
O20 -0.00446 -0.00936 -0.00523
O21 0.00216 -0.00173 0.00557
O22 -0.00026 0.00078 -0.00115
O23 0.00691 0.03824 0.18564
O24 0.00389 0.00210 -0.00813
O25 -0.00136 -0.00662 -0.00741
O26 -0.00003 -0.00043 -0.00680
O27 0.00033 -0.00113 0.00226
O28 -0.00372 0.00807 -0.00675
O29 0.00208 -0.00400 0.00596
O30 -0.00042 -0.00148 -0.00178
O31 -0.00034 -0.00519 0.00423
O32 -0.00149 0.00030 -0.00573
Mg1 -0.00938 -0.00080 0.01832
Mg2 0.00076 -0.00038 0.00555
Mg3 -0.00069 -0.00005 0.00121
Mg4 0.00052 0.00198 0.00907

N2 moved by -0.00206 -0.00146 -0.01479
Li1 -0.00068 0.00318 0.00212
Li2 0.00012 -0.00075 -0.00344
Li3 -0.00531 0.00007 -0.01304
Li4 -0.01613 -0.01528 -0.00883
Li5 0.00030 0.00012 -0.00446
Li6 0.00040 -0.00314 0.00146
Li7 -0.00068 -0.00096 -0.00425
Li8 0.01619 -0.01404 -0.01137
Li9 0.00137 -0.03100 -0.00955
Li10 0.00033 0.00084 -0.00286
Li11 -0.00020 -0.00035 0.00017
Li12 0.00149 0.00767 0.00448
Li13 0.00023 0.00093 -0.00467
Li14 0.00136 0.01887 -0.00486
Li15 0.00009 0.00061 -0.00280
Li16 -0.00064 0.00194 0.00296
N1 -0.00231 -0.00131 -0.00647
N2 -0.10689 0.23650 1.03667
N3 0.00592 0.00426 -0.01152
N4 -0.00305 0.01761 0.04356
N5 0.00483 0.00106 -0.01743
N6 0.00279 -0.00756 0.00301
N7 -0.00239 -0.00443 -0.00842
N8 0.00544 -0.00700 0.00485
O1 0.00071 0.00357 0.00345
O2 0.00022 0.00149 0.00868
O3 0.00133 -0.01259 -0.01935
O4 -0.00451 -0.00505 0.00818
O5 0.00350 0.00218 -0.01905
O6 0.00062 -0.00266 0.00516
O7 -0.00313 0.00797 -0.00177
O8 0.00150 -0.00040 0.00439
O9 -0.00361 -0.00105 0.00457
O10 -0.00002 0.00046 0.00627
O11 0.02614 -0.23314 -0.43384
O12 -0.00484 0.00646 0.00980
O13 0.08473 0.05836 -0.38244
O14 -0.00345 -0.00266 0.00478
O15 -0.00346 -0.00470 -0.00765
O16 -0.00222 -0.00230 0.00658
O17 0.00289 -0.00030 0.00892
O18 -0.00011 -0.00017 0.00557
O19 -0.00171 0.00054 -0.00217
O20 0.00362 0.00906 0.00667
O21 -0.00334 0.00166 -0.00710
O22 0.00027 0.00005 0.00096
O23 -0.00753 -0.04107 -0.18532
O24 -0.00365 -0.00119 0.00821
O25 0.00064 0.00535 0.00571
O26 -0.00004 -0.00105 0.00501
O27 0.00045 0.00253 -0.00052
O28 0.00469 -0.00910 0.00791
O29 -0.00193 0.00348 -0.00647
O30 -0.00079 0.00231 0.00180
O31 0.00035 0.00468 -0.00410
O32 0.00132 0.00024 0.00629
Mg1 0.01007 0.00041 -0.01760
Mg2 0.00063 -0.00031 -0.00734
Mg3 -0.00067 0.00075 0.00049
Mg4 -0.00127 -0.00163 -0.00999

N4 moved by 0.01500 0.00000 0.00000
Li1 0.00295 0.01044 -0.00229
Li2 -0.00045 -0.00048 -0.00097
Li3 0.00256 -0.00010 -0.00133
Li4 -0.00003 -0.00169 -0.00186
Li5 0.00003 -0.00056 -0.00159
Li6 -0.00509 -0.00960 0.00390
Li7 -0.00007 -0.00052 -0.00092
Li8 -0.00358 -0.00073 0.00221
Li9 0.00301 0.00098 0.00227
Li10 0.00023 0.00021 -0.00047
Li11 0.00016 0.00144 0.00098
Li12 -0.00002 0.00036 -0.00026
Li13 -0.00116 -0.00009 -0.00211
Li14 -0.00092 0.00013 0.00182
Li15 0.00004 0.00039 -0.00102
Li16 0.00121 0.00613 -0.00689
N1 -0.00203 0.00063 -0.00341
N2 0.02014 0.00186 -0.00003
N3 0.00221 -0.00245 -0.00494
N4 -0.50770 -0.18006 0.18180
N5 0.00069 -0.00401 -0.00392
N6 -0.00098 0.00902 0.00334
N7 -0.00072 0.00049 -0.00127
N8 0.00149 0.00280 0.00362
O1 0.00017 0.00139 0.00171
O2 0.00068 0.00194 0.00078
O3 0.14429 0.00149 -0.03513
O4 0.00473 -0.00615 0.00729
O5 0.17900 0.05517 -0.11412
O6 0.00050 0.00164 0.00023
O7 0.00129 -0.00521 -0.00113
O8 0.00140 -0.00043 0.00275
O9 0.00174 0.00180 0.00445
O10 -0.00035 0.00079 0.00395
O11 -0.00292 -0.00107 -0.00021
O12 0.00251 0.00284 -0.00026
O13 0.00038 -0.00018 -0.00041
O14 0.00079 0.00073 0.00164
O15 0.16728 0.12781 -0.03042
O16 -0.00168 -0.00004 0.00264
O17 -0.00138 0.00207 0.00334
O18 -0.00115 -0.00053 0.00109
O19 -0.00073 -0.00143 -0.00221
O20 -0.00152 0.00228 0.00130
O21 -0.00097 -0.00053 -0.00240
O22 0.00023 -0.00023 0.00090
O23 -0.00208 -0.00101 0.00019
O24 -0.00038 0.00072 0.00298
O25 0.00023 -0.00001 0.00010
O26 0.00061 -0.00164 0.00113
O27 0.00367 -0.00727 -0.00171
O28 -0.00082 -0.00179 0.00103
O29 0.00076 -0.00384 -0.00285
O30 -0.00033 -0.00032 0.00058
O31 0.00030 -0.00155 -0.00069
O32 0.00017 -0.00011 0.00173
Mg1 -0.00963 -0.00398 -0.00987
Mg2 0.00292 0.00090 -0.00451
Mg3 -0.00096 0.00087 0.00170
Mg4 -0.00071 0.00026 -0.00228

N4 moved by -0.01500 0.00000 0.00000
Li1 -0.00321 -0.01007 0.00118
Li2 0.00016 0.00047 0.00232
Li3 -0.00233 -0.00005 0.00223
Li4 -0.00009 0.00161 0.00178
Li5 -0.00018 0.00067 0.00074
Li6 0.00593 0.00994 -0.00480
Li7 -0.00065 0.00008 0.00168
Li8 0.00368 0.00053 -0.00189
Li9 -0.00274 -0.00089 -0.00355
Li10 0.00011 -0.00045 0.00156
Li11 -0.00030 -0.00148 0.00027
Li12 0.00014 -0.00015 -0.00016
Li13 0.00132 0.00013 0.00087
Li14 0.00090 0.00009 -0.00237
Li15 -0.00002 -0.00067 0.00158
Li16 -0.00133 -0.00619 0.00707
N1 0.00090 -0.00046 0.00222
N2 -0.02079 0.00015 -0.00050
N3 -0.00149 0.00028 0.00520
N4 0.51021 0.17796 -0.19409
N5 -0.00084 0.00321 0.00743
N6 0.00072 -0.00912 -0.00503
N7 0.00097 -0.00039 0.00297
N8 -0.00034 -0.00291 -0.00238
O1 -0.00003 -0.00070 -0.00212
O2 -0.00040 -0.00016 -0.00327
O3 -0.14559 0.00037 0.03825
O4 -0.00453 0.00753 -0.00546
O5 -0.17952 -0.06008 0.12369
O6 -0.00017 -0.00057 -0.00011
O7 -0.00012 0.00437 0.00111
O8 -0.00026 0.00058 -0.00122
O9 -0.00138 -0.00118 -0.00497
O10 0.00112 -0.00067 -0.00538
O11 0.00243 0.00057 0.00080
O12 -0.00273 -0.00458 0.00270
O13 0.00018 -0.00035 0.00050
O14 -0.00054 0.00098 -0.00206
O15 -0.16898 -0.12282 0.02900
O16 0.00122 0.00057 -0.00266
O17 0.00207 -0.00295 -0.00566
O18 0.00014 0.00169 -0.00232
O19 0.00062 0.00064 0.00254
O20 0.00071 -0.00244 0.00016
O21 -0.00019 0.00035 0.00086
O22 -0.00021 0.00104 -0.00111
O23 0.00165 -0.00066 0.00025
O24 0.00065 0.00025 -0.00297
O25 -0.00096 -0.00130 -0.00184
O26 -0.00071 0.00018 -0.00302
O27 -0.00302 0.00862 0.00343
O28 0.00178 0.00068 0.00013
O29 -0.00062 0.00337 0.00234
O30 -0.00087 0.00116 -0.00056
O31 -0.00027 0.00066 0.00089
O32 -0.00033 0.00063 -0.00117
Mg1 0.01010 0.00366 0.01064
Mg2 -0.00161 -0.00152 0.00280
Mg3 -0.00038 -0.00018 0.00002
Mg4 0.00003 0.00002 0.00146

N4 moved by 0.00003 0.01500 0.00001
Li1 0.00468 0.01029 -0.01140
Li2 -0.00048 -0.00041 0.00134
Li3 0.00349 -0.00053 -0.00320
Li4 -0.01051 0.01090 0.00866
Li5 -0.00130 -0.00067 0.00093
Li6 -0.01325 0.00529 0.03010
Li7 -0.00008 -0.00039 0.00068
Li8 0.01121 0.01290 0.01039
Li9 0.00957 0.00202 0.00663
Li10 0.00017 0.00012 0.00071
Li11 0.00017 0.00272 0.00172
Li12 -0.00050 0.00112 -0.00404
Li13 -0.00041 0.00014 -0.00105
Li14 -0.00176 0.00165 -0.00097
Li15 0.00000 0.00032 0.00066
Li16 0.00200 0.01641 -0.02234
N1 -0.00104 0.00587 0.00281
N2 0.00051 -0.04016 -0.01336
N3 -0.00101 -0.01490 0.00018
N4 -0.19084 -1.15201 -0.07036
N5 -0.00366 -0.01436 -0.00122
N6 -0.00870 0.03108 0.00186
N7 -0.00034 0.00294 0.00186
N8 -0.00208 0.02173 0.00567
O1 -0.00023 -0.00316 -0.00299
O2 -0.00040 0.00327 -0.00213
O3 -0.00358 0.31379 0.18331
O4 0.00136 -0.00278 0.00520
O5 0.05502 0.22307 -0.08527
O6 0.00441 0.00642 -0.00320
O7 0.00218 -0.02040 0.00161
O8 0.00065 -0.00098 -0.00013
O9 0.00090 0.00827 0.00422
O10 0.00066 0.00156 0.00142
O11 -0.00084 0.01229 0.01255
O12 -0.00077 0.00159 -0.01330
O13 -0.00171 0.00865 -0.00125
O14 -0.00015 0.00878 -0.00291
O15 0.13951 0.57699 -0.03331
O16 0.00082 0.00242 0.00015
O17 -0.00056 0.00774 0.00597
O18 -0.00039 -0.00136 -0.00133
O19 -0.00352 -0.01155 -0.00593
O20 -0.00038 0.00330 -0.00196
O21 0.00013 -0.00616 0.00100
O22 0.00075 -0.00351 0.00027
O23 0.00213 0.01862 -0.00051
O24 0.00003 0.00321 0.00159
O25 -0.00047 -0.00256 -0.00231
O26 -0.00053 -0.00254 -0.00163
O27 0.00473 -0.01584 -0.00555
O28 -0.00014 -0.00250 0.00126
O29 0.00448 -0.01099 0.00218
O30 -0.00023 -0.00120 0.00030
O31 0.00510 -0.01314 -0.00010
O32 0.00007 -0.00030 0.00013
Mg1 -0.00705 -0.00652 -0.00623
Mg2 0.00155 0.00093 -0.00201
Mg3 -0.00114 0.00238 0.00253
Mg4 0.00180 0.00009 0.00204

N4 moved by -0.00003 -0.01500 -0.00001
Li1 -0.00509 -0.01013 0.01066
Li2 0.00019 0.00040 -0.00005
Li3 -0.00327 0.00036 0.00397
Li4 0.01068 -0.01090 -0.00885
Li5 0.00116 0.00079 -0.00181
Li6 0.01368 -0.00478 -0.03011
Li7 -0.00065 -0.00005 0.00003
Li8 -0.01137 -0.01300 -0.01020
Li9 -0.00924 -0.00206 -0.00791
Li10 0.00017 -0.00035 0.00031
Li11 -0.00029 -0.00270 -0.00040
Li12 0.00055 -0.00098 0.00364
Li13 0.00053 -0.00012 -0.00026
Li14 0.00174 -0.00132 0.00052
Li15 0.00002 -0.00060 -0.00017
Li16 -0.00197 -0.01602 0.02187
N1 -0.00017 -0.00572 -0.00420
N2 -0.00125 0.04212 0.01346
N3 0.00174 0.01264 -0.00020
N4 0.16948 1.10264 0.09037
N5 0.00355 0.01351 0.00457
N6 0.00849 -0.03112 -0.00345
N7 0.00055 -0.00284 -0.00027
N8 0.00330 -0.02194 -0.00430
O1 0.00039 0.00394 0.00273
O2 0.00069 -0.00146 -0.00027
O3 0.00365 -0.33020 -0.20539
O4 -0.00125 0.00413 -0.00336
O5 -0.05871 -0.22559 0.09134
O6 -0.00411 -0.00536 0.00336
O7 -0.00089 0.01973 -0.00167
O8 0.00055 0.00110 0.00179
O9 -0.00044 -0.00755 -0.00448
O10 0.00010 -0.00141 -0.00278
O11 0.00045 -0.01291 -0.01214
O12 0.00044 -0.00325 0.01556
O13 0.00230 -0.00908 0.00106
O14 0.00042 -0.00705 0.00254
O15 -0.11557 -0.50947 0.02806
O16 -0.00130 -0.00188 -0.00009
O17 0.00117 -0.00852 -0.00816
O18 -0.00064 0.00247 0.00018
O19 0.00333 0.01075 0.00617
O20 -0.00035 -0.00334 0.00338
O21 -0.00132 0.00604 -0.00266
O22 -0.00072 0.00430 -0.00041
O23 -0.00241 -0.02018 0.00082
O24 0.00022 -0.00225 -0.00149
O25 -0.00025 0.00126 0.00063
O26 0.00044 0.00105 -0.00016
O27 -0.00393 0.01698 0.00724
O28 0.00115 0.00124 -0.00011
O29 -0.00428 0.01034 -0.00283
O30 -0.00096 0.00201 -0.00025
O31 -0.00520 0.01244 0.00025
O32 -0.00021 0.00080 0.00050
Mg1 0.00762 0.00613 0.00688
Mg2 -0.00016 -0.00159 0.00017
Mg3 -0.00024 -0.00166 -0.00067
Mg4 -0.00251 0.00022 -0.00294

N4 moved by 0.00206 0.00146 0.01479
Li1 -0.00136 -0.01930 0.00226
Li2 0.00018 0.00084 0.00534
Li3 -0.00446 -0.00033 0.00913
Li4 -0.01585 0.01399 0.01130
Li5 -0.00015 0.00096 0.00445
Li6 -0.00120 0.02991 0.00939
Li7 -0.00069 0.00055 0.00443
Li8 0.01538 0.01475 0.00908
Li9 0.00018 0.00343 -0.00280
Li10 -0.00001 -0.00096 0.00353
Li11 -0.00003 -0.00017 0.00100
Li12 0.00076 -0.00193 -0.00298
Li13 0.00054 -0.00002 0.00262
Li14 0.00050 -0.00257 -0.00292
Li15 -0.00007 -0.00108 0.00380
Li16 -0.00161 -0.00762 -0.00427
N1 0.00176 0.00403 0.00848
N2 0.00302 -0.01589 -0.04520
N3 -0.00427 -0.00248 0.01895
N4 0.10494 -0.18846 -1.03019
N5 -0.00587 -0.00502 0.01379
N6 -0.00534 0.00704 -0.00543
N7 0.00208 0.00146 0.00687
N8 -0.00237 0.00700 -0.00291
O1 -0.00093 -0.00535 -0.00664
O2 -0.00040 0.00044 -0.00836
O3 -0.01482 0.20009 0.39457
O4 -0.00460 0.00996 -0.00904
O5 -0.09915 -0.06635 0.41157
O6 0.00372 0.00390 -0.00486
O7 0.00005 -0.00589 0.00408
O8 -0.00133 0.00025 -0.00509
O9 -0.00237 0.00020 -0.01025
O10 0.00104 -0.00021 -0.01042
O11 -0.00249 0.01244 0.02059
O12 -0.00652 -0.01099 -0.00771
O13 -0.00463 -0.00303 0.01909
O14 -0.00042 0.00373 -0.00517
O15 0.00798 0.03733 0.18573
O16 0.00413 0.00210 -0.00812
O17 0.00433 0.00056 -0.00639
O18 -0.00063 0.00146 -0.00622
O19 -0.00016 -0.00215 0.00153
O20 0.00355 -0.00706 -0.00544
O21 0.00189 -0.00383 0.00509
O22 0.00027 -0.00135 -0.00198
O23 0.00307 0.00313 0.00789
O24 0.00162 0.00284 -0.00672
O25 -0.00107 -0.00393 -0.00456
O26 -0.00009 -0.00060 -0.00732
O27 0.00229 -0.00040 0.00295
O28 0.00378 0.00546 -0.00476
O29 0.00253 -0.00190 0.00645
O30 -0.00094 0.00093 -0.00105
O31 0.00361 -0.00845 0.00175
O32 -0.00064 0.00072 -0.00347
Mg1 0.01225 -0.00098 0.02865
Mg2 -0.00033 -0.00197 0.00708
Mg3 -0.00065 0.00070 0.00121
Mg4 0.00001 0.00011 0.00763

N4 moved by -0.00206 -0.00146 -0.01479
Li1 0.00093 0.01931 -0.00321
Li2 -0.00045 -0.00087 -0.00405
Li3 0.00461 0.00016 -0.00835
Li4 0.01600 -0.01418 -0.01133
Li5 -0.00001 -0.00080 -0.00533
Li6 0.00176 -0.02901 -0.01021
Li7 -0.00005 -0.00101 -0.00371
Li8 -0.01577 -0.01526 -0.00882
Li9 0.00011 -0.00343 0.00138
Li10 0.00036 0.00074 -0.00249
Li11 -0.00011 0.00015 0.00025
Li12 -0.00069 0.00214 0.00270
Li13 -0.00038 0.00004 -0.00391
Li14 -0.00048 0.00286 0.00236
Li15 0.00009 0.00083 -0.00329
Li16 0.00159 0.00777 0.00447
N1 -0.00294 -0.00393 -0.00981
N2 -0.00379 0.01833 0.04529
N3 0.00507 0.00051 -0.01911
N4 -0.09209 0.23859 1.02904
N5 0.00582 0.00439 -0.01038
N6 0.00513 -0.00741 0.00372
N7 -0.00182 -0.00138 -0.00517
N8 0.00356 -0.00728 0.00412
O1 0.00109 0.00616 0.00635
O2 0.00066 0.00137 0.00597
O3 0.02122 -0.23338 -0.43177
O4 0.00463 -0.00837 0.01083
O5 0.07983 0.05156 -0.37450
O6 -0.00351 -0.00292 0.00504
O7 0.00117 0.00538 -0.00415
O8 0.00249 -0.00009 0.00667
O9 0.00285 0.00034 0.00990
O10 -0.00025 0.00038 0.00896
O11 0.00206 -0.01314 -0.02029
O12 0.00610 0.00903 0.01007
O13 0.00515 0.00245 -0.01913
O14 0.00073 -0.00215 0.00490
O15 -0.00866 -0.03966 -0.18590
O16 -0.00469 -0.00162 0.00821
O17 -0.00375 -0.00150 0.00406
O18 -0.00036 -0.00034 0.00508
O19 0.00006 0.00146 -0.00121
O20 -0.00428 0.00691 0.00697
O21 -0.00306 0.00368 -0.00663
O22 -0.00027 0.00219 0.00180
O23 -0.00341 -0.00497 -0.00752
O24 -0.00135 -0.00192 0.00677
O25 0.00036 0.00264 0.00282
O26 -0.00003 -0.00089 0.00552
O27 -0.00161 0.00183 -0.00127
O28 -0.00277 -0.00666 0.00602
O29 -0.00238 0.00146 -0.00695
O30 -0.00027 -0.00010 0.00106
O31 -0.00365 0.00772 -0.00158
O32 0.00048 -0.00019 0.00403
Mg1 -0.01129 0.00060 -0.02736
Mg2 0.00164 0.00126 -0.00887
Mg3 -0.00070 0.00001 0.00049
Mg4 -0.00069 0.00021 -0.00855

N6 moved by 0.01500 0.00000 0.00000
Li1 -0.00573 0.01020 -0.00486
Li2 -0.00019 -0.00033 0.00182
Li3 0.00035 -0.00134 0.00010
Li4 -0.00013 -0.00029 -0.00004
Li5 0.00111 -0.00056 0.00143
Li6 0.00352 -0.00956 0.00164
Li7 -0.00023 -0.00069 0.00157
Li8 0.00135 -0.00604 0.00670
Li9 -0.00056 0.00000 -0.00274
Li10 -0.00016 0.00025 0.00199
Li11 0.00226 0.00002 0.00243
Li12 0.00038 0.00187 0.00174
Li13 -0.00024 -0.00011 0.00031
Li14 0.00232 -0.00063 -0.00301
Li15 0.00031 0.00012 0.00178
Li16 -0.00400 0.00065 -0.00208
N1 0.00140 0.00121 0.00463
N2 0.00057 -0.00132 -0.00292
N3 -0.00102 -0.00137 0.00287
N4 -0.00078 -0.00822 -0.00609
N5 -0.00091 -0.00080 0.00390
N6 -0.50476 0.16157 -0.19673
N7 0.00103 0.00349 0.00648
N8 0.02100 -0.00109 0.00008
O1 0.00168 -0.00102 -0.00496
O2 0.00114 0.00193 -0.00336
O3 0.00291 0.00824 0.00375
O4 -0.00100 -0.00166 0.00032
O5 0.00037 0.00283 0.00262
O6 0.00039 0.00123 -0.00053
O7 0.16447 -0.11333 0.02955
O8 -0.00104 0.00039 -0.00197
O9 0.00024 -0.00087 -0.00221
O10 -0.00012 0.00083 -0.00247
O11 -0.00075 0.00042 0.00250
O12 -0.00119 0.00024 0.00074
O13 -0.00014 0.00006 0.00163
O14 0.00034 0.00129 -0.00114
O15 0.00063 0.00394 0.00121
O16 0.00047 0.00064 -0.00182
O17 0.00095 -0.00112 -0.00222
O18 -0.00119 -0.00057 -0.00509
O19 -0.00280 0.00054 0.00081
O20 0.00505 0.00630 -0.00540
O21 -0.00032 -0.00015 -0.00022
O22 0.00053 0.00070 -0.00187
O23 0.00000 -0.00006 0.00096
O24 0.00049 0.00088 -0.00154
O25 -0.00219 -0.00302 -0.00522
O26 0.00075 -0.00168 -0.00310
O27 0.14641 0.00479 0.04171
O28 0.00284 -0.00448 0.00162
O29 0.17821 -0.05816 0.12255
O30 -0.00028 -0.00066 -0.00029
O31 -0.00146 -0.00016 0.00017
O32 -0.00050 0.00010 -0.00268
Mg1 0.00000 -0.00063 -0.00031
Mg2 0.00116 0.00079 0.00157
Mg3 -0.01034 0.00400 0.01123
Mg4 -0.00260 0.00037 0.00245

N6 moved by -0.01500 0.00000 0.00000
Li1 0.00525 -0.01008 0.00365
Li2 -0.00009 0.00032 -0.00046
Li3 -0.00020 0.00118 0.00075
Li4 0.00013 0.00031 -0.00005
Li5 -0.00123 0.00074 -0.00229
Li6 -0.00286 0.01016 -0.00244
Li7 -0.00049 0.00024 -0.00080
Li8 -0.00135 0.00577 -0.00619
Li9 0.00085 -0.00005 0.00139
Li10 0.00051 -0.00048 -0.00092
Li11 -0.00248 -0.00005 -0.00112
Li12 -0.00015 -0.00176 -0.00215
Li13 0.00035 0.00011 -0.00155
Li14 -0.00233 0.00097 0.00252
Li15 -0.00030 -0.00039 -0.00123
Li16 0.00379 -0.00065 0.00208
N1 -0.00251 -0.00108 -0.00577
N2 -0.00133 0.00349 0.00277
N3 0.00178 -0.00074 -0.00268
N4 0.00091 0.00893 0.00259
N5 0.00078 0.00008 -0.00039
N6 0.50195 -0.16379 0.18648
N7 -0.00075 -0.00348 -0.00477
N8 -0.01996 0.00086 0.00077
O1 -0.00147 0.00178 0.00456
O2 -0.00083 -0.00013 0.00086
O3 -0.00348 -0.00730 -0.00143
O4 0.00114 0.00310 0.00148
O5 -0.00063 -0.00373 -0.00259
O6 -0.00010 -0.00019 0.00067
O7 -0.16173 0.11770 -0.03080
O8 0.00216 -0.00023 0.00349
O9 0.00019 0.00141 0.00168
O10 0.00087 -0.00070 0.00095
O11 0.00029 -0.00106 -0.00205
O12 0.00097 -0.00200 0.00168
O13 0.00064 -0.00060 -0.00163
O14 -0.00008 0.00037 0.00073
O15 -0.00088 -0.00498 -0.00134
O16 -0.00095 -0.00013 0.00181
O17 -0.00029 0.00022 -0.00013
O18 0.00016 0.00172 0.00395
O19 0.00273 -0.00120 -0.00033
O20 -0.00588 -0.00653 0.00689
O21 -0.00089 -0.00002 -0.00123
O22 -0.00050 0.00016 0.00165
O23 -0.00032 -0.00167 -0.00056
O24 -0.00022 0.00007 0.00157
O25 0.00142 0.00172 0.00351
O26 -0.00083 0.00020 0.00121
O27 -0.14489 -0.00253 -0.03927
O28 -0.00191 0.00339 -0.00045
O29 -0.17791 0.05383 -0.11368
O30 -0.00098 0.00153 0.00029
O31 0.00160 -0.00068 0.00008
O32 0.00035 0.00045 0.00322
Mg1 0.00069 0.00031 0.00116
Mg2 0.00024 -0.00153 -0.00328
Mg3 0.00923 -0.00334 -0.00959
Mg4 0.00184 -0.00002 -0.00326

N6 moved by 0.00003 0.01500 0.00001
Li1 0.01408 0.00746 0.03091
Li2 -0.00008 0.00020 0.00094
Li3 -0.00018 0.00261 0.00146
Li4 0.00065 0.00119 -0.00384
Li5 -0.00047 0.00070 -0.00104
Li6 -0.00402 0.00891 -0.01018
Li7 -0.00041 0.00032 0.00066
Li8 -0.00207 0.01660 -0.02192
Li9 0.00206 0.00163 -0.00151
Li10 0.00051 -0.00050 0.00092
Li11 -0.00338 -0.00054 -0.00292
Li12 0.01069 0.01095 0.00854
Li13 -0.00121 -0.00001 0.00064
Li14 -0.00836 0.00183 0.00665
Li15 -0.00027 -0.00029 0.00078
Li16 -0.01161 0.01292 0.01048
N1 0.00044 -0.01349 -0.00113
N2 0.00212 0.02306 0.00501
N3 0.00080 0.00493 0.00387
N4 0.00910 0.03143 0.00130
N5 0.00039 0.00254 0.00280
N6 0.17260 -1.15429 -0.07021
N7 0.00361 -0.01457 -0.00212
N8 -0.00003 -0.04178 -0.01256
O1 -0.00065 0.00847 0.00480
O2 0.00039 -0.00090 -0.00164
O3 -0.00460 -0.01594 -0.00548
O4 -0.00019 0.00400 -0.00194
O5 -0.00459 -0.01096 0.00241
O6 -0.00020 -0.00110 0.00037
O7 -0.12901 0.57324 -0.03548
O8 -0.00016 0.00205 0.00151
O9 0.00052 -0.00334 -0.00327
O10 -0.00016 -0.00179 -0.00172
O11 0.00337 -0.01158 -0.00591
O12 0.00041 -0.00274 0.00190
O13 -0.00032 -0.00628 0.00177
O14 -0.00063 -0.00320 0.00007
O15 -0.00198 -0.02039 0.00151
O16 -0.00016 -0.00079 -0.00111
O17 0.00042 -0.00238 -0.00261
O18 -0.00126 0.00290 0.00124
O19 0.00063 0.01245 0.01251
O20 -0.00204 -0.00344 0.00505
O21 0.00127 0.00911 -0.00216
O22 0.00032 0.00821 -0.00261
O23 -0.00519 -0.01369 0.00001
O24 -0.00011 -0.00007 -0.00011
O25 0.00078 0.00753 0.00634
O26 0.00029 0.00124 -0.00143
O27 0.00866 0.31808 0.18544
O28 0.00009 0.00212 -0.01366
O29 -0.05294 0.22396 -0.08770
O30 -0.00498 0.00662 -0.00328
O31 -0.00361 0.01905 -0.00055
O32 -0.00011 0.00317 0.00162
Mg1 0.00080 0.00186 0.00198
Mg2 0.00307 -0.00169 0.00164
Mg3 0.00655 -0.00600 -0.00582
Mg4 0.00035 0.00043 -0.00121

N6 moved by -0.00003 -0.01500 -0.00001
Li1 -0.01409 -0.00712 -0.03120
Li2 -0.00019 -0.00022 0.00035
Li3 0.00031 -0.00272 -0.00054
Li4 -0.00058 -0.00124 0.00377
Li5 0.00031 -0.00054 0.00013
Li6 0.00481 -0.00851 0.00973
Li7 -0.00032 -0.00076 0.00005
Li8 0.00191 -0.01640 0.02181
Li9 -0.00178 -0.00156 0.00025
Li10 -0.00016 0.00027 0.00010
Li11 0.00317 0.00049 0.00409
Li12 -0.01075 -0.01075 -0.00906
Li13 0.00133 0.00004 -0.00192
Li14 0.00830 -0.00160 -0.00713
Li15 0.00028 0.00003 -0.00029
Li16 0.01166 -0.01283 -0.01062
N1 -0.00157 0.01353 -0.00028
N2 -0.00295 -0.02101 -0.00503
N3 0.00002 -0.00707 -0.00387
N4 -0.00903 -0.03069 -0.00468
N5 -0.00048 -0.00324 0.00059
N6 -0.15227 1.10404 0.09285
N7 -0.00338 0.01452 0.00367
N8 0.00117 0.04144 0.01404
O1 0.00076 -0.00760 -0.00494
O2 -0.00012 0.00267 -0.00075
O3 0.00389 0.01667 0.00778
O4 0.00025 -0.00244 0.00370
O5 0.00429 0.00990 -0.00253
O6 0.00046 0.00211 -0.00020
O7 0.10743 -0.50530 0.02979
O8 0.00130 -0.00188 0.00010
O9 -0.00010 0.00397 0.00290
O10 0.00093 0.00191 0.00027
O11 -0.00376 0.01094 0.00627
O12 -0.00069 0.00084 0.00051
O13 0.00085 0.00580 -0.00189
O14 0.00089 0.00484 -0.00041
O15 0.00161 0.01954 -0.00170
O16 -0.00038 0.00128 0.00123
O17 0.00023 0.00151 0.00033
O18 0.00024 -0.00174 -0.00231
O19 -0.00081 -0.01322 -0.01222
O20 0.00125 0.00319 -0.00356
O21 -0.00252 -0.00918 0.00043
O22 -0.00030 -0.00733 0.00244
O23 0.00501 0.01215 0.00034
O24 0.00037 0.00100 0.00020
O25 -0.00145 -0.00872 -0.00792
O26 -0.00038 -0.00269 -0.00036
O27 -0.00909 -0.33430 -0.20834
O28 0.00097 -0.00314 0.01468
O29 0.05641 -0.22604 0.09316
O30 0.00375 -0.00575 0.00332
O31 0.00358 -0.01976 0.00066
O32 -0.00002 -0.00263 -0.00099
Mg1 -0.00006 -0.00215 -0.00099
Mg2 -0.00170 0.00097 -0.00341
Mg3 -0.00776 0.00662 0.00733
Mg4 -0.00103 -0.00011 0.00025

N6 moved by 0.00206 0.00146 0.01479
Li1 0.00001 0.03410 0.00680
Li2 -0.00013 -0.00098 0.00437
Li3 0.00020 -0.00053 0.00065
Li4 -0.00069 -0.00205 -0.00278
Li5 0.00099 -0.00098 0.00420
Li6 0.00262 -0.02150 0.00448
Li7 -0.00011 -0.00117 0.00385
Li8 0.00176 -0.00901 -0.00232
Li9 -0.00049 -0.00282 -0.00410
Li10 -0.00023 0.00077 0.00508
Li11 0.00508 -0.00013 0.00988
Li12 0.01595 0.01434 0.01162
Li13 -0.00048 -0.00011 0.00363
Li14 0.00043 0.00320 -0.00304
Li15 0.00041 0.00062 0.00523
Li16 -0.01673 0.01512 0.00837
N1 0.00469 -0.00108 0.01957
N2 0.00269 0.00741 -0.00471
N3 -0.00228 0.00310 0.01000
N4 0.00494 0.00466 -0.00747
N5 -0.00222 0.00091 0.00835
N6 -0.25115 -0.13943 -1.09157
N7 0.00609 -0.00372 0.01433
N8 0.00291 -0.01722 -0.04422
O1 0.00305 -0.00005 -0.01137
O2 0.00083 0.00197 -0.00785
O3 -0.00113 0.00179 0.00403
O4 -0.00369 -0.00709 -0.00540
O5 -0.00254 -0.00114 0.00733
O6 0.00053 0.00121 -0.00120
O7 0.03903 0.00219 0.19424
O8 -0.00435 0.00195 -0.00800
O9 0.00108 -0.00577 -0.00721
O10 0.00021 0.00050 -0.00712
O11 -0.00030 -0.00177 0.00229
O12 -0.00393 0.00534 -0.00434
O13 -0.00223 -0.00387 0.00639
O14 -0.00005 -0.00095 -0.00228
O15 0.00038 -0.00436 0.00450
O16 0.00176 0.00045 -0.00635
O17 0.00122 -0.00392 -0.00519
O18 -0.00159 -0.00042 -0.01165
O19 0.00130 0.01259 0.02066
O20 0.00667 0.01068 -0.01075
O21 0.00449 -0.00288 0.01841
O22 0.00059 0.00342 -0.00546
O23 -0.00361 -0.00853 0.00213
O24 0.00089 0.00104 -0.00421
O25 -0.00483 -0.00038 -0.00719
O26 0.00105 -0.00153 -0.00851
O27 0.05966 0.20255 0.40493
O28 0.00670 -0.01198 -0.00812
O29 0.14967 -0.08696 0.45295
O30 -0.00395 0.00348 -0.00502
O31 -0.00376 0.00375 0.00779
O32 -0.00154 0.00263 -0.00732
Mg1 0.00007 -0.00002 0.00063
Mg2 0.00144 0.00163 0.00928
Mg3 -0.01517 0.00073 0.03201
Mg4 -0.00217 0.00019 0.00679

N6 moved by -0.00206 -0.00146 -0.01479
Li1 -0.00027 -0.03327 -0.00790
Li2 -0.00015 0.00098 -0.00306
Li3 -0.00006 0.00040 0.00020
Li4 0.00071 0.00206 0.00283
Li5 -0.00113 0.00112 -0.00509
Li6 -0.00183 0.02167 -0.00503
Li7 -0.00063 0.00075 -0.00312
Li8 -0.00180 0.00897 0.00284
Li9 0.00077 0.00284 0.00275
Li10 0.00056 -0.00102 -0.00404
Li11 -0.00518 0.00007 -0.00862
Li12 -0.01607 -0.01444 -0.01204
Li13 0.00061 0.00014 -0.00492
Li14 -0.00041 -0.00294 0.00241
Li15 -0.00038 -0.00091 -0.00474
Li16 0.01697 -0.01534 -0.00845
N1 -0.00584 0.00135 -0.02107
N2 -0.00351 -0.00544 0.00454
N3 0.00306 -0.00529 -0.00997
N4 -0.00485 -0.00427 0.00394
N5 0.00210 -0.00164 -0.00487
N6 0.23403 0.19508 1.08280
N7 -0.00593 0.00391 -0.01277
N8 -0.00174 0.01737 0.04578
O1 -0.00296 0.00074 0.01113
O2 -0.00055 -0.00021 0.00546
O3 0.00052 -0.00076 -0.00174
O4 0.00372 0.00849 0.00723
O5 0.00227 0.00026 -0.00729
O6 -0.00024 -0.00018 0.00134
O7 -0.03764 -0.00449 -0.19409
O8 0.00553 -0.00183 0.00960
O9 -0.00068 0.00644 0.00683
O10 0.00054 -0.00038 0.00569
O11 -0.00016 0.00123 -0.00187
O12 0.00364 -0.00715 0.00681
O13 0.00275 0.00338 -0.00641
O14 0.00033 0.00264 0.00190
O15 -0.00069 0.00373 -0.00468
O16 -0.00227 0.00007 0.00639
O17 -0.00057 0.00305 0.00285
O18 0.00057 0.00157 0.01049
O19 -0.00138 -0.01347 -0.02053
O20 -0.00739 -0.01076 0.01222
O21 -0.00572 0.00266 -0.02001
O22 -0.00060 -0.00267 0.00536
O23 0.00337 0.00698 -0.00177
O24 -0.00061 -0.00009 0.00424
O25 0.00420 -0.00099 0.00552
O26 -0.00114 0.00008 0.00672
O27 -0.06450 -0.23695 -0.44544
O28 -0.00554 0.01069 0.00927
O29 -0.12748 0.06795 -0.40458
O30 0.00284 -0.00271 0.00513
O31 0.00380 -0.00470 -0.00764
O32 0.00140 -0.00215 0.00794
Mg1 0.00064 -0.00028 0.00022
Mg2 -0.00008 -0.00229 -0.01107
Mg3 0.01358 -0.00013 -0.02993
Mg4 0.00145 0.00011 -0.00772

O1 moved by 0.01500 0.00000 0.00000
Li1 -0.00003 0.00035 -0.00065
Li2 0.00047 0.00200 0.00060
Li3 0.00020 -0.00009 0.00021
Li4 0.00885 0.00365 0.00063
Li5 -0.00013 0.00016 -0.00030
Li6 0.00045 -0.00001 -0.00052
Li7 -0.00069 -0.00014 0.00145
Li8 0.01005 -0.00357 -0.00129
Li9 0.00004 0.00020 -0.00111
Li10 0.00086 -0.00048 0.00102
Li11 -0.00028 -0.00017 0.00028
Li12 -0.00093 0.00010 -0.00036
Li13 0.00149 0.00016 -0.00245
Li14 -0.00012 -0.00007 -0.00093
Li15 -0.00098 -0.00202 0.00217
Li16 0.00120 0.00044 -0.00063
N1 0.14742 0.00857 0.04434
N2 0.00015 0.00097 -0.00076
N3 0.00359 0.00310 0.00083
N4 0.00016 0.00004 -0.00277
N5 -0.00074 -0.00384 0.00205
N6 0.00143 -0.00072 0.00202
N7 -0.00261 0.00095 0.00267
N8 -0.00113 0.00066 -0.00376
O1 -0.12207 -0.00173 -0.08304
O2 -0.00057 -0.00038 -0.00114
O3 -0.00089 0.00140 0.00226
O4 0.00018 0.00060 0.00240
O5 -0.00030 -0.00056 0.00082
O6 0.00311 0.00712 -0.00064
O7 0.00172 0.00018 -0.00225
O8 -0.02333 0.01705 0.05692
O9 -0.00058 -0.00205 -0.00143
O10 0.00102 -0.00037 -0.00057
O11 0.00059 -0.00014 0.00074
O12 0.00004 -0.00086 0.00173
O13 0.00008 -0.00026 0.00035
O14 0.00117 -0.00648 0.00127
O15 -0.00024 -0.00029 0.00022
O16 -0.00175 -0.00169 0.00076
O17 0.00056 0.00088 -0.00080
O18 -0.00024 0.00090 -0.00114
O19 0.00176 -0.00178 0.00337
O20 -0.00065 0.00009 0.00119
O21 0.00048 -0.00073 0.00145
O22 -0.04228 -0.02453 -0.02028
O23 -0.00014 -0.00090 0.00039
O24 0.00101 0.00236 -0.00218
O25 0.01342 -0.00080 -0.00265
O26 -0.00081 0.00100 0.00018
O27 0.00195 0.00306 -0.00224
O28 0.00047 -0.00061 0.00092
O29 -0.00130 0.00011 -0.00156
O30 -0.00146 -0.00002 -0.00018
O31 0.00126 -0.00066 0.00360
O32 0.00063 -0.00014 0.00027
Mg1 0.00008 0.00019 -0.00023
Mg2 -0.00111 -0.00053 -0.00169
Mg3 -0.00029 0.00041 0.00047
Mg4 -0.00023 -0.00009 -0.00001

O1 moved by -0.01500 0.00000 0.00000
Li1 -0.00031 -0.00013 -0.00042
Li2 -0.00075 -0.00196 0.00071
Li3 -0.00006 -0.00006 0.00066
Li4 -0.00833 -0.00309 -0.00031
Li5 0.00000 -0.00002 -0.00058
Li6 0.00028 0.00046 -0.00024
Li7 -0.00005 -0.00032 -0.00068
Li8 -0.01066 0.00386 0.00207
Li9 0.00023 -0.00019 -0.00023
Li10 -0.00048 0.00026 0.00004
Li11 0.00014 0.00015 0.00097
Li12 0.00100 0.00011 0.00000
Li13 -0.00134 -0.00012 0.00114
Li14 0.00011 0.00034 0.00039
Li15 0.00095 0.00166 -0.00174
Li16 -0.00123 -0.00046 0.00076
N1 -0.14763 -0.00496 -0.04169
N2 -0.00093 0.00115 0.00065
N3 -0.00284 -0.00528 -0.00072
N4 -0.00004 0.00067 -0.00075
N5 0.00060 0.00302 0.00141
N6 -0.00172 0.00069 -0.00378
N7 0.00291 -0.00051 -0.00068
N8 0.00228 -0.00078 0.00501
O1 0.12073 -0.00303 0.07740
O2 0.00083 0.00215 -0.00127
O3 0.00022 -0.00046 0.00012
O4 -0.00008 0.00086 -0.00053
O5 0.00002 -0.00038 -0.00083
O6 -0.00277 -0.00592 0.00075
O7 -0.00054 -0.00106 0.00230
O8 0.02549 -0.01667 -0.05553
O9 0.00102 0.00271 0.00101
O10 -0.00024 0.00050 -0.00089
O11 -0.00101 -0.00046 -0.00030
O12 -0.00031 -0.00092 0.00073
O13 0.00044 -0.00025 -0.00040
O14 -0.00087 0.00827 -0.00168
O15 -0.00003 -0.00071 -0.00035
O16 0.00127 0.00225 -0.00073
O17 0.00008 -0.00172 -0.00152
O18 -0.00073 0.00026 0.00002
O19 -0.00190 0.00095 -0.00301
O20 -0.00012 -0.00022 0.00032
O21 -0.00164 0.00057 -0.00302
O22 0.04184 0.02586 0.02076
O23 -0.00014 -0.00078 -0.00001
O24 -0.00072 -0.00137 0.00218
O25 -0.01417 -0.00065 0.00072
O26 0.00068 -0.00244 -0.00192
O27 -0.00124 -0.00182 0.00405
O28 0.00054 -0.00053 0.00029
O29 0.00150 -0.00065 0.00104
O30 0.00027 0.00072 0.00019
O31 -0.00126 -0.00019 -0.00339
O32 -0.00076 0.00064 0.00019
Mg1 0.00062 -0.00051 0.00110
Mg2 0.00239 -0.00014 -0.00015
Mg3 -0.00105 0.00029 0.00124
Mg4 -0.00048 0.00038 -0.00089

O1 moved by 0.00003 0.01500 0.00001
Li1 -0.00017 0.00031 -0.00201
Li2 0.00012 0.00276 0.00338
Li3 0.00035 -0.00027 -0.00050
Li4 0.00148 -0.00098 -0.00034
Li5 -0.00003 -0.00028 -0.00033
Li6 0.00046 0.00005 -0.00155
Li7 -0.00048 0.00002 0.00202
Li8 -0.00188 0.00044 0.00037
Li9 0.00002 -0.00013 -0.00179
Li10 0.00344 -0.00119 -0.00053
Li11 -0.00063 -0.00002 -0.00091
Li12 0.00011 -0.00026 0.00082
Li13 0.00133 0.00068 -0.00330
Li14 0.00002 0.00024 -0.00162
Li15 -0.00470 -0.00379 -0.00669
Li16 0.00013 -0.00463 0.00735
N1 0.00242 0.31021 0.17331
N2 0.00011 -0.00088 -0.00316
N3 -0.00736 -0.01716 0.00180
N4 0.00110 -0.00318 -0.00738
N5 -0.00106 -0.01149 0.00115
N6 -0.00154 0.00804 -0.00177
N7 0.00097 0.01281 0.01263
N8 -0.00176 0.00800 0.00086
O1 0.00089 -0.41820 -0.29712
O2 -0.00079 -0.00126 -0.00041
O3 -0.00117 0.00749 0.00873
O4 0.00041 0.00011 0.00364
O5 -0.00080 -0.00016 0.00290
O6 0.00637 0.01263 -0.00118
O7 -0.00005 -0.00492 0.00293
O8 0.01120 -0.04267 0.02604
O9 0.00271 0.00641 0.00170
O10 0.00110 -0.00093 -0.00008
O11 -0.00039 0.00182 0.00270
O12 0.00045 -0.00038 0.00318
O13 -0.00006 -0.00024 0.00152
O14 -0.00335 0.01783 -0.00475
O15 0.00022 0.00198 0.00092
O16 0.00425 0.00618 -0.00414
O17 -0.00090 0.00418 0.00026
O18 0.00063 0.00132 0.00122
O19 -0.00145 -0.00199 -0.00267
O20 -0.00117 0.00065 0.00289
O21 0.00017 -0.00210 0.00027
O22 -0.01353 0.12654 0.09454
O23 -0.00012 -0.00006 0.00063
O24 0.00095 0.00456 -0.00360
O25 -0.00043 -0.00707 -0.00807
O26 -0.00170 0.00178 0.00491
O27 0.00287 0.00087 -0.00269
O28 0.00022 -0.00121 0.00261
O29 0.00070 -0.00157 0.00103
O30 -0.00081 -0.00501 -0.00140
O31 0.00292 -0.00460 0.00324
O32 -0.00030 -0.00108 -0.00397
Mg1 -0.00025 -0.00001 -0.00172
Mg2 -0.00131 0.00031 -0.00372
Mg3 0.00042 0.00071 -0.00181
Mg4 -0.00036 -0.00119 -0.00036

O1 moved by -0.00003 -0.01500 -0.00001
Li1 -0.00017 -0.00007 0.00096
Li2 -0.00040 -0.00270 -0.00203
Li3 -0.00021 0.00012 0.00137
Li4 -0.00103 0.00116 0.00058
Li5 -0.00011 0.00042 -0.00052
Li6 0.00028 0.00039 0.00081
Li7 -0.00024 -0.00044 -0.00126
Li8 0.00140 -0.00052 0.00028
Li9 0.00026 0.00013 0.00048
Li10 -0.00317 0.00094 0.00163
Li11 0.00049 0.00000 0.00220
Li12 -0.00003 0.00041 -0.00122
Li13 -0.00117 -0.00067 0.00200
Li14 -0.00004 0.00005 0.00111
Li15 0.00478 0.00343 0.00730
Li16 -0.00018 0.00459 -0.00742
N1 -0.00547 -0.32523 -0.19692
N2 -0.00089 0.00300 0.00304
N3 0.00806 0.01498 -0.00177
N4 -0.00098 0.00392 0.00389
N5 0.00099 0.01082 0.00232
N6 0.00127 -0.00803 0.00023
N7 -0.00074 -0.01285 -0.01105
N8 0.00297 -0.00813 0.00056
O1 -0.00001 0.43772 0.32221
O2 0.00107 0.00301 -0.00202
O3 0.00052 -0.00646 -0.00626
O4 -0.00031 0.00136 -0.00180
O5 0.00052 -0.00079 -0.00292
O6 -0.00594 -0.01145 0.00129
O7 0.00125 0.00404 -0.00295
O8 -0.00968 0.04396 -0.02319
O9 -0.00229 -0.00575 -0.00202
O10 -0.00034 0.00103 -0.00140
O11 -0.00003 -0.00243 -0.00226
O12 -0.00073 -0.00141 -0.00076
O13 0.00057 -0.00027 -0.00156
O14 0.00344 -0.01590 0.00429
O15 -0.00050 -0.00298 -0.00104
O16 -0.00473 -0.00568 0.00412
O17 0.00156 -0.00507 -0.00258
O18 -0.00162 -0.00013 -0.00239
O19 0.00127 0.00122 0.00293
O20 0.00041 -0.00078 -0.00141
O21 -0.00135 0.00196 -0.00190
O22 0.01447 -0.13121 -0.09964
O23 -0.00016 -0.00161 -0.00025
O24 -0.00069 -0.00360 0.00360
O25 -0.00034 0.00579 0.00642
O26 0.00160 -0.00323 -0.00682
O27 -0.00218 0.00037 0.00439
O28 0.00080 0.00007 -0.00144
O29 -0.00055 0.00103 -0.00162
O30 -0.00037 0.00590 0.00143
O31 -0.00296 0.00373 -0.00312
O32 0.00018 0.00162 0.00455
Mg1 0.00095 -0.00030 0.00260
Mg2 0.00261 -0.00100 0.00188
Mg3 -0.00178 -0.00001 0.00359
Mg4 -0.00037 0.00153 -0.00048

O1 moved by 0.00206 0.00146 0.01479
Li1 -0.00036 -0.00033 -0.00374
Li2 -0.00066 0.00790 0.00017
Li3 0.00029 -0.00027 -0.00163
Li4 0.00028 -0.00077 -0.00053
Li5 -0.00003 -0.00033 -0.00108
Li6 0.00042 0.00071 -0.00278
Li7 -0.00032 0.00019 0.00204
Li8 0.00472 -0.00430 0.00042
Li9 -0.00008 0.00057 -0.00282
Li10 0.00198 -0.00112 0.00064
Li11 -0.00021 -0.00045 -0.00267
Li12 -0.00001 0.00159 0.00246
Li13 0.00355 0.00039 -0.00623
Li14 0.00019 -0.00044 -0.00321
Li15 -0.00166 -0.00867 -0.00468
Li16 0.00032 0.00062 0.00740
N1 0.05990 0.20384 0.40063
N2 0.00048 -0.00062 -0.00398
N3 -0.00239 -0.00826 0.00359
N4 0.00205 -0.00281 -0.00881
N5 -0.00258 -0.00782 0.00400
N6 -0.00477 0.00542 -0.01156
N7 0.00041 0.01345 0.02136
N8 -0.00403 0.00743 -0.00620
O1 -0.09241 -0.32735 -0.56127
O2 -0.00179 -0.00293 0.00183
O3 -0.00151 0.00883 0.01016
O4 0.00034 0.00045 0.00778
O5 -0.00108 -0.00032 0.00444
O6 0.00239 0.00587 -0.00140
O7 -0.00123 -0.00547 0.00609
O8 0.04607 0.04161 0.14872
O9 0.00164 0.00246 -0.00223
O10 0.00246 -0.00251 0.00248
O11 -0.00063 0.00234 0.00287
O12 0.00035 -0.00107 0.00529
O13 -0.00025 -0.00039 0.00230
O14 0.00131 0.00334 -0.00228
O15 0.00012 0.00196 0.00142
O16 0.00230 0.00361 -0.00307
O17 -0.00010 0.00160 -0.00199
O18 0.00290 0.00406 0.00435
O19 0.00321 -0.00351 0.00221
O20 -0.00108 0.00013 0.00524
O21 0.00064 -0.00281 0.00367
O22 -0.01921 0.07869 -0.00075
O23 -0.00013 -0.00067 0.00074
O24 0.00150 0.00330 -0.00386
O25 -0.00005 -0.00840 -0.01241
O26 -0.00247 0.00304 0.00466
O27 -0.00229 -0.00232 0.00687
O28 0.00052 -0.00069 0.00515
O29 0.00322 -0.00205 0.00500
O30 -0.00030 -0.00472 -0.00314
O31 0.00573 -0.00397 0.00724
O32 -0.00032 0.00023 -0.00739
Mg1 -0.00022 0.00071 -0.00433
Mg2 -0.00654 0.00077 -0.01067
Mg3 -0.00026 0.00071 -0.00494
Mg4 -0.00027 -0.00047 -0.00156

O1 moved by -0.00206 -0.00146 -0.01479
Li1 0.00002 0.00056 0.00271
Li2 0.00036 -0.00808 0.00106
Li3 -0.00014 0.00012 0.00252
Li4 0.00035 0.00125 0.00067
Li5 -0.00011 0.00047 0.00020
Li6 0.00031 -0.00027 0.00206
Li7 -0.00039 -0.00064 -0.00135
Li8 -0.00507 0.00436 0.00020
Li9 0.00036 -0.00056 0.00152
Li10 -0.00163 0.00091 0.00039
Li11 0.00007 0.00044 0.00398
Li12 0.00008 -0.00140 -0.00283
Li13 -0.00351 -0.00037 0.00506
Li14 -0.00021 0.00071 0.00272
Li15 0.00165 0.00857 0.00520
Li16 -0.00036 -0.00059 -0.00738
N1 -0.06576 -0.23887 -0.44402
N2 -0.00127 0.00276 0.00395
N3 0.00331 0.00637 -0.00352
N4 -0.00196 0.00361 0.00551
N5 0.00248 0.00722 -0.00055
N6 0.00446 -0.00557 0.00999
N7 -0.00013 -0.01360 -0.02002
N8 0.00522 -0.00760 0.00753
O1 0.09902 0.36631 0.60855
O2 0.00212 0.00479 -0.00427
O3 0.00087 -0.00786 -0.00784
O4 -0.00025 0.00103 -0.00606
O5 0.00082 -0.00062 -0.00451
O6 -0.00218 -0.00500 0.00157
O7 0.00239 0.00464 -0.00605
O8 -0.04727 -0.04413 -0.15467
O9 -0.00127 -0.00192 0.00178
O10 -0.00175 0.00273 -0.00397
O11 0.00023 -0.00299 -0.00248
O12 -0.00063 -0.00071 -0.00289
O13 0.00078 -0.00012 -0.00239
O14 -0.00099 -0.00192 0.00198
O15 -0.00039 -0.00298 -0.00158
O16 -0.00288 -0.00317 0.00322
O17 0.00076 -0.00254 -0.00035
O18 -0.00398 -0.00303 -0.00558
O19 -0.00332 0.00271 -0.00191
O20 0.00032 -0.00027 -0.00380
O21 -0.00183 0.00267 -0.00528
O22 0.01945 -0.07870 0.00165
O23 -0.00014 -0.00101 -0.00038
O24 -0.00125 -0.00240 0.00396
O25 -0.00058 0.00721 0.01083
O26 0.00241 -0.00459 -0.00649
O27 0.00297 0.00361 -0.00515
O28 0.00050 -0.00045 -0.00402
O29 -0.00305 0.00154 -0.00560
O30 -0.00094 0.00563 0.00320
O31 -0.00567 0.00318 -0.00695
O32 0.00012 0.00030 0.00810
Mg1 0.00092 -0.00106 0.00527
Mg2 0.00810 -0.00148 0.00912
Mg3 -0.00108 -0.00001 0.00673
Mg4 -0.00044 0.00079 0.00064

O2 moved by 0.01500 0.00000 0.00000
Li1 -0.00235 -0.00006 -0.00064
Li2 0.01654 0.00003 -0.00032
Li3 0.01182 0.00099 0.00025
Li4 0.00065 0.00039 -0.00060
Li5 -0.00590 0.00032 -0.00025
Li6 -0.00286 0.00042 -0.00041
Li7 0.02778 -0.00008 0.01287
Li8 -0.00065 -0.00035 0.00054
Li9 0.00330 -0.00022 -0.00056
Li10 0.00013 -0.00048 0.00071
Li11 0.00012 0.00043 0.00141
Li12 -0.00051 0.00012 -0.00045
Li13 0.01081 0.00052 -0.00030
Li14 0.00250 0.00030 -0.00020
Li15 0.00001 0.00005 0.00008
Li16 0.00054 -0.00020 0.00006
N1 0.00283 -0.00114 0.00373
N2 -0.00082 0.00134 -0.00008
N3 -0.00154 -0.00186 0.00517
N4 0.00059 -0.00018 -0.00228
N5 0.00258 -0.00094 -0.00499
N6 0.00086 0.00021 -0.00029
N7 -0.00097 0.00059 -0.00292
N8 -0.00010 -0.00058 0.00012
O1 -0.00062 -0.00053 -0.00194
O2 -0.19083 -0.00139 -0.04254
O3 -0.00083 0.00104 0.00157
O4 0.00446 0.00942 0.00746
O5 0.00070 -0.00049 0.00049
O6 -0.00071 0.00052 0.00284
O7 0.00052 -0.00019 -0.00006
O8 0.00060 0.00285 -0.00366
O9 0.00063 -0.00083 -0.00311
O10 0.04735 0.00066 -0.00097
O11 0.00025 -0.00058 0.00025
O12 0.00514 -0.01446 0.01346
O13 -0.00064 -0.00017 -0.00030
O14 0.00151 0.00094 -0.00183
O15 -0.00007 -0.00044 0.00020
O16 0.00260 -0.00151 -0.00464
O17 -0.00086 0.00157 0.00210
O18 0.00196 0.00064 -0.00061
O19 0.00010 0.00020 0.00056
O20 0.00426 0.01092 -0.00762
O21 -0.00140 -0.00016 -0.00068
O22 -0.00154 0.00233 -0.00090
O23 -0.00018 -0.00093 0.00015
O24 0.00150 0.00309 0.00649
O25 0.00004 -0.00020 0.00066
O26 -0.00271 -0.00051 -0.00092
O27 0.00008 0.00002 0.00040
O28 0.00391 -0.00766 -0.00424
O29 0.00107 -0.00014 -0.00072
O30 0.00025 -0.00106 0.00123
O31 -0.00007 -0.00035 0.00021
O32 0.00166 -0.00129 0.00367
Mg1 0.04338 -0.00056 0.02273
Mg2 -0.00746 -0.00048 -0.00045
Mg3 -0.00074 -0.00035 0.00015
Mg4 0.02128 0.00046 -0.00010

O2 moved by -0.01500 0.00000 0.00000
Li1 0.00201 0.00030 -0.00040
Li2 -0.01837 -0.00017 0.00286
Li3 -0.01030 -0.00122 -0.00045
Li4 -0.00062 -0.00040 0.00055
Li5 0.00575 -0.00026 -0.00058
Li6 0.00358 0.00001 -0.00033
Li7 -0.02630 -0.00054 -0.01028
Li8 0.00058 0.00016 -0.00017
Li9 -0.00302 0.00026 -0.00078
Li10 0.00021 0.00026 0.00034
Li11 -0.00025 -0.00044 -0.00013
Li12 0.00059 0.00007 0.00007
Li13 -0.01067 -0.00063 -0.00098
Li14 -0.00251 -0.00005 -0.00033
Li15 0.00000 -0.00032 0.00044
Li16 -0.00058 0.00021 -0.00002
N1 -0.00402 0.00127 -0.00505
N2 0.00006 0.00082 -0.00002
N3 0.00231 -0.00033 -0.00510
N4 -0.00049 0.00090 -0.00117
N5 -0.00267 0.00027 0.00843
N6 -0.00110 -0.00029 -0.00137
N7 0.00119 -0.00050 0.00456
N8 0.00128 0.00043 0.00120
O1 0.00078 0.00132 0.00166
O2 0.19236 0.00429 0.04135
O3 0.00018 -0.00015 0.00075
O4 -0.00428 -0.00799 -0.00571
O5 -0.00097 -0.00045 -0.00055
O6 0.00095 0.00048 -0.00272
O7 0.00068 -0.00064 0.00003
O8 0.00060 -0.00269 0.00527
O9 -0.00023 0.00147 0.00271
O10 -0.04670 -0.00060 -0.00052
O11 -0.00068 -0.00004 0.00018
O12 -0.00529 0.01272 -0.01113
O13 0.00115 -0.00035 0.00027
O14 -0.00123 0.00078 0.00148
O15 -0.00021 -0.00058 -0.00035
O16 -0.00309 0.00205 0.00472
O17 0.00151 -0.00247 -0.00442
O18 -0.00298 0.00049 -0.00058
O19 -0.00026 -0.00098 -0.00027
O20 -0.00509 -0.01101 0.00902
O21 0.00022 0.00001 -0.00093
O22 0.00157 -0.00150 0.00073
O23 -0.00010 -0.00076 0.00023
O24 -0.00126 -0.00213 -0.00640
O25 -0.00076 -0.00110 -0.00236
O26 0.00261 -0.00099 -0.00090
O27 0.00064 0.00128 0.00131
O28 -0.00295 0.00648 0.00537
O29 -0.00092 -0.00038 0.00014
O30 -0.00144 0.00187 -0.00120
O31 0.00005 -0.00048 -0.00004
O32 -0.00182 0.00180 -0.00307
Mg1 -0.04592 0.00001 -0.02503
Mg2 0.00881 -0.00006 -0.00127
Mg3 -0.00061 0.00105 0.00161
Mg4 -0.02201 -0.00055 -0.00068

O2 moved by 0.00003 0.01500 0.00001
Li1 -0.00030 0.00067 -0.00320
Li2 0.00073 0.01351 0.00106
Li3 -0.00024 0.01477 0.00005
Li4 0.00025 0.00161 0.00019
Li5 0.00047 -0.00009 -0.00200
Li6 0.00097 0.00056 0.00222
Li7 -0.00170 0.01332 0.00014
Li8 -0.00018 0.00142 0.00043
Li9 -0.00027 -0.00054 0.00342
Li10 -0.00009 -0.00323 -0.00002
Li11 0.00030 -0.00567 0.00086
Li12 0.00003 -0.00133 -0.00019
Li13 0.00055 -0.01429 -0.00205
Li14 0.00033 -0.00094 -0.00460
Li15 0.00025 -0.00348 -0.00049
Li16 0.00007 -0.00161 0.00022
N1 0.00586 -0.00397 0.00944
N2 0.00062 0.00304 -0.00099
N3 0.00342 0.00437 -0.00839
N4 0.00111 0.00273 -0.00260
N5 0.00369 0.00210 -0.00922
N6 0.00091 -0.00183 0.00030
N7 0.00126 -0.00175 0.00718
N8 0.00166 -0.00219 0.00188
O1 -0.00117 -0.00172 -0.00366
O2 -0.00323 -0.15793 0.01800
O3 -0.00023 -0.00028 0.00115
O4 0.01135 0.01112 0.01249
O5 -0.00046 -0.00176 0.00070
O6 0.00027 -0.00214 0.00262
O7 -0.00041 0.00143 -0.00021
O8 0.00148 0.00478 -0.00853
O9 -0.00007 0.00114 0.00349
O10 0.00100 -0.01202 -0.00070
O11 -0.00026 -0.00085 0.00032
O12 -0.01378 0.01091 -0.01499
O13 -0.00008 -0.00162 0.00097
O14 -0.00069 -0.00210 0.00088
O15 -0.00127 -0.00235 -0.00015
O16 -0.00642 0.00038 0.00800
O17 -0.00149 0.00126 0.00224
O18 -0.00041 0.00704 -0.00058
O19 -0.00005 0.00012 -0.00009
O20 0.00833 0.01027 -0.00901
O21 -0.00091 0.00120 -0.00178
O22 -0.00245 0.00474 -0.00154
O23 -0.00093 -0.00242 0.00029
O24 0.00276 0.00169 0.01020
O25 -0.00068 -0.00158 -0.00320
O26 0.00022 0.01255 -0.00056
O27 0.00047 0.00104 0.00060
O28 -0.00631 0.00970 0.00841
O29 -0.00024 0.00113 -0.00109
O30 -0.00116 0.00350 -0.00197
O31 -0.00105 0.00134 0.00002
O32 -0.00342 0.00198 -0.00534
Mg1 0.00264 0.02643 0.00110
Mg2 0.00046 -0.00323 0.00131
Mg3 -0.00129 -0.00924 0.00145
Mg4 -0.00023 0.06828 -0.01446

O2 moved by -0.00003 -0.01500 -0.00001
Li1 -0.00005 -0.00046 0.00214
Li2 -0.00094 -0.01350 0.00028
Li3 0.00038 -0.01492 0.00079
Li4 -0.00021 -0.00163 -0.00024
Li5 -0.00061 0.00027 0.00113
Li6 -0.00024 -0.00011 -0.00298
Li7 0.00080 -0.01374 0.00055
Li8 0.00011 -0.00161 -0.00006
Li9 0.00055 0.00058 -0.00474
Li10 0.00042 0.00300 0.00106
Li11 -0.00041 0.00565 0.00044
Li12 0.00005 0.00153 -0.00019
Li13 -0.00042 0.01338 0.00060
Li14 -0.00035 0.00120 0.00410
Li15 -0.00021 0.00321 0.00099
Li16 -0.00011 0.00163 -0.00019
N1 -0.00710 0.00410 -0.01080
N2 -0.00138 -0.00088 0.00087
N3 -0.00263 -0.00643 0.00844
N4 -0.00099 -0.00200 -0.00089
N5 -0.00373 -0.00272 0.01263
N6 -0.00115 0.00175 -0.00197
N7 -0.00098 0.00183 -0.00550
N8 -0.00048 0.00204 -0.00056
O1 0.00135 0.00254 0.00340
O2 0.00317 0.15257 -0.01853
O3 -0.00042 0.00116 0.00118
O4 -0.01138 -0.00966 -0.01081
O5 0.00019 0.00081 -0.00073
O6 -0.00002 0.00309 -0.00253
O7 0.00161 -0.00225 0.00018
O8 -0.00034 -0.00465 0.01020
O9 0.00049 -0.00052 -0.00387
O10 -0.00021 0.01224 -0.00077
O11 -0.00016 0.00023 0.00011
O12 0.01338 -0.01271 0.01724
O13 0.00059 0.00109 -0.00098
O14 0.00096 0.00374 -0.00126
O15 0.00100 0.00133 0.00002
O16 0.00584 0.00011 -0.00787
O17 0.00212 -0.00214 -0.00454
O18 -0.00061 -0.00591 -0.00060
O19 -0.00011 -0.00091 0.00038
O20 -0.00902 -0.01043 0.01038
O21 -0.00027 -0.00135 0.00018
O22 0.00248 -0.00393 0.00137
O23 0.00065 0.00073 0.00010
O24 -0.00245 -0.00076 -0.01005
O25 -0.00005 0.00028 0.00150
O26 -0.00031 -0.01399 -0.00127
O27 0.00025 0.00025 0.00111
O28 0.00741 -0.01084 -0.00733
O29 0.00040 -0.00165 0.00052
O30 -0.00005 -0.00267 0.00201
O31 0.00104 -0.00217 0.00016
O32 0.00329 -0.00146 0.00594
Mg1 -0.00166 -0.02673 -0.00003
Mg2 0.00090 0.00246 -0.00307
Mg3 -0.00009 0.00994 0.00034
Mg4 -0.00024 -0.06000 0.01202

O2 moved by 0.00206 0.00146 0.01479
Li1 -0.00064 0.00031 -0.00251
Li2 -0.00306 0.00118 0.01678
Li3 0.00136 0.00098 0.01462
Li4 -0.00030 0.00009 -0.00457
Li5 -0.00130 -0.00074 0.00511
Li6 -0.00050 0.00005 -0.00235
Li7 0.01684 0.00136 0.02574
Li8 0.00030 -0.00053 -0.00353
Li9 0.00089 0.00271 -0.00394
Li10 -0.00045 -0.00135 0.00349
Li11 0.00076 0.00012 0.00274
Li12 -0.00042 -0.00118 -0.00401
Li13 0.00186 -0.00523 0.01118
Li14 0.00053 -0.00270 -0.00382
Li15 0.00044 -0.00073 0.00328
Li16 0.00047 -0.00134 -0.00375
N1 -0.00370 0.00293 -0.00717
N2 0.00418 0.00320 -0.01083
N3 0.00198 -0.00223 -0.00870
N4 0.00224 -0.00040 -0.00925
N5 -0.00080 -0.01452 -0.00753
N6 -0.00197 -0.00061 -0.00698
N7 -0.00037 0.00063 -0.00463
N8 -0.00113 -0.00118 -0.00515
O1 -0.00008 0.00084 0.00222
O2 -0.06681 0.00395 -0.15064
O3 -0.00104 0.00270 0.00571
O4 0.01030 0.01294 0.00387
O5 -0.00115 -0.00112 0.00417
O6 0.00668 0.00828 0.00927
O7 0.00097 -0.00098 0.00173
O8 -0.00119 -0.00414 0.00537
O9 0.00077 0.00207 0.00461
O10 0.00696 -0.00151 -0.01417
O11 -0.00126 0.00224 0.00672
O12 0.01132 -0.01744 0.00518
O13 -0.00270 -0.00312 0.00803
O14 -0.00053 0.00192 0.00177
O15 -0.00051 -0.00096 0.00206
O16 -0.00623 0.00321 0.00507
O17 -0.00152 0.00662 0.00563
O18 -0.00019 0.00123 -0.00747
O19 0.00044 0.00169 0.00401
O20 -0.00521 -0.00836 -0.00072
O21 0.00037 -0.00047 0.00224
O22 0.00174 -0.00123 0.00092
O23 -0.00112 -0.00262 0.00292
O24 0.00418 0.00578 0.00555
O25 -0.00037 -0.00047 0.00141
O26 -0.00046 0.00071 -0.00787
O27 0.00075 0.00263 0.00479
O28 -0.00423 0.00717 0.00044
O29 0.00131 -0.00054 0.00328
O30 0.00003 -0.00081 0.00183
O31 0.00026 -0.00045 0.00181
O32 0.00319 -0.00183 0.00387
Mg1 0.02753 0.00213 0.04469
Mg2 -0.00089 0.00069 0.00788
Mg3 -0.00182 -0.00001 0.00391
Mg4 0.00331 -0.00156 0.02571

O2 moved by -0.00206 -0.00146 -0.01479
Li1 0.00030 -0.00008 0.00146
Li2 0.00207 -0.00127 -0.01500
Li3 -0.00062 -0.00116 -0.01421
Li4 0.00034 -0.00008 0.00451
Li5 0.00116 0.00092 -0.00598
Li6 0.00123 0.00039 0.00160
Li7 -0.01571 -0.00196 -0.02390
Li8 -0.00038 0.00036 0.00390
Li9 -0.00061 -0.00275 0.00263
Li10 0.00080 0.00110 -0.00242
Li11 -0.00090 -0.00013 -0.00146
Li12 0.00049 0.00135 0.00363
Li13 -0.00174 0.00508 -0.01255
Li14 -0.00055 0.00302 0.00333
Li15 -0.00043 0.00046 -0.00275
Li16 -0.00050 0.00133 0.00379
N1 0.00254 -0.00278 0.00590
N2 -0.00500 -0.00112 0.01080
N3 -0.00121 0.00007 0.00878
N4 -0.00212 0.00112 0.00577
N5 0.00067 0.01360 0.01100
N6 0.00172 0.00053 0.00529
N7 0.00063 -0.00055 0.00631
N8 0.00230 0.00105 0.00645
O1 0.00023 -0.00007 -0.00253
O2 0.06901 -0.00130 0.14941
O3 0.00038 -0.00181 -0.00338
O4 -0.01033 -0.01161 -0.00202
O5 0.00088 0.00017 -0.00421
O6 -0.00627 -0.00714 -0.00893
O7 0.00024 0.00014 -0.00175
O8 0.00234 0.00428 -0.00381
O9 -0.00034 -0.00144 -0.00502
O10 -0.00617 0.00168 0.01270
O11 0.00087 -0.00288 -0.00635
O12 -0.01171 0.01580 -0.00266
O13 0.00324 0.00265 -0.00819
O14 0.00081 -0.00024 -0.00216
O15 0.00023 -0.00006 -0.00220
O16 0.00568 -0.00267 -0.00503
O17 0.00213 -0.00740 -0.00790
O18 -0.00083 -0.00010 0.00630
O19 -0.00060 -0.00246 -0.00371
O20 0.00446 0.00821 0.00229
O21 -0.00154 0.00032 -0.00383
O22 -0.00172 0.00208 -0.00110
O23 0.00086 0.00096 -0.00255
O24 -0.00384 -0.00475 -0.00551
O25 -0.00036 -0.00084 -0.00313
O26 0.00037 -0.00220 0.00604
O27 -0.00002 -0.00132 -0.00306
O28 0.00528 -0.00833 0.00079
O29 -0.00116 0.00001 -0.00384
O30 -0.00123 0.00164 -0.00181
O31 -0.00028 -0.00040 -0.00163
O32 -0.00332 0.00234 -0.00331
Mg1 -0.03049 -0.00262 -0.04648
Mg2 0.00226 -0.00145 -0.00967
Mg3 0.00047 0.00072 -0.00214
Mg4 -0.00401 0.00158 -0.02648

O3 moved by 0.01500 0.00000 0.00000
Li1 0.00042 -0.00155 -0.00060
Li2 0.00022 -0.00029 0.00086
Li3 -0.00065 0.00004 0.00065
Li4 0.00857 -0.00347 -0.00044
Li5 -0.00070 0.00025 -0.00014
Li6 -0.00068 0.00182 -0.00252
Li7 -0.00072 0.00002 0.00101
Li8 0.00985 0.00315 0.00183
Li9 0.00087 0.00034 -0.00130
Li10 0.00007 -0.00035 0.00092
Li11 0.00002 0.00014 0.00043
Li12 -0.00094 0.00009 0.00007
Li13 0.00028 0.00003 -0.00035
Li14 -0.00025 0.00009 -0.00143
Li15 0.00009 0.00015 0.00050
Li16 0.00119 -0.00047 0.00082
N1 -0.00051 0.00038 0.00039
N2 -0.00315 0.00030 -0.00145
N3 0.00193 -0.00041 -0.00277
N4 0.14542 -0.00525 -0.04171
N5 -0.00179 -0.00123 0.00619
N6 0.00305 -0.00427 -0.00171
N7 0.00075 0.00015 0.00166
N8 -0.00007 0.00333 0.00037
O1 -0.00048 -0.00048 -0.00122
O2 -0.00037 0.00099 -0.00189
O3 -0.11867 -0.00287 0.07456
O4 -0.00093 0.00215 0.00052
O5 -0.02670 -0.01671 -0.05288
O6 0.00158 0.00082 -0.00361
O7 0.00179 0.00714 -0.00158
O8 0.00032 0.00019 -0.00005
O9 0.00184 -0.00227 0.00291
O10 0.00076 0.00028 -0.00187
O11 0.01365 -0.00029 0.00184
O12 -0.00135 -0.00270 -0.00035
O13 0.00090 0.00020 0.00003
O14 0.00119 0.00023 0.00188
O15 -0.04166 0.02600 0.02083
O16 -0.00173 -0.00009 0.00122
O17 0.00213 0.00085 -0.00430
O18 -0.00010 0.00051 -0.00097
O19 0.00016 -0.00164 -0.00021
O20 -0.00027 -0.00022 0.00131
O21 0.00041 -0.00196 0.00134
O22 -0.00007 0.00019 -0.00040
O23 -0.00102 -0.00035 0.00032
O24 0.00107 0.00112 -0.00225
O25 0.00039 -0.00089 -0.00147
O26 -0.00064 -0.00081 -0.00143
O27 -0.00049 0.00318 0.00211
O28 0.00099 -0.00021 0.00063
O29 -0.00138 0.00166 -0.00101
O30 -0.00063 0.00051 -0.00020
O31 0.00275 -0.00675 0.00072
O32 -0.00020 0.00027 -0.00016
Mg1 0.00321 -0.00066 0.00378
Mg2 0.00027 -0.00068 -0.00020
Mg3 -0.00094 0.00013 0.00056
Mg4 0.00092 0.00015 0.00021

O3 moved by -0.01500 0.00000 0.00000
Li1 -0.00077 0.00173 -0.00045
Li2 -0.00050 0.00028 0.00048
Li3 0.00076 -0.00019 0.00026
Li4 -0.00805 0.00291 0.00006
Li5 0.00055 -0.00011 -0.00071
Li6 0.00135 -0.00129 0.00186
Li7 -0.00002 -0.00046 -0.00025
Li8 -0.01045 -0.00379 -0.00187
Li9 -0.00055 -0.00033 -0.00003
Li10 0.00027 0.00012 0.00015
Li11 -0.00015 -0.00015 0.00085
Li12 0.00102 0.00007 -0.00044
Li13 -0.00014 0.00000 -0.00092
Li14 0.00023 0.00020 0.00088
Li15 -0.00008 -0.00043 0.00004
Li16 -0.00123 0.00050 -0.00086
N1 -0.00066 -0.00022 -0.00165
N2 0.00241 0.00149 0.00105
N3 -0.00120 -0.00179 0.00295
N4 -0.14454 0.00233 0.03405
N5 0.00165 0.00049 -0.00266
N6 -0.00334 0.00424 0.00001
N7 -0.00049 -0.00004 0.00004
N8 0.00122 -0.00337 0.00095
O1 0.00062 0.00120 0.00087
O2 0.00064 0.00080 -0.00057
O3 0.11677 0.00944 -0.06663
O4 0.00100 -0.00066 0.00127
O5 0.02736 0.01550 0.05297
O6 -0.00129 0.00022 0.00371
O7 -0.00057 -0.00809 0.00159
O8 0.00085 -0.00005 0.00162
O9 -0.00143 0.00295 -0.00342
O10 0.00000 -0.00014 0.00035
O11 -0.01410 -0.00019 -0.00122
O12 0.00101 0.00089 0.00267
O13 -0.00036 -0.00069 0.00003
O14 -0.00095 0.00150 -0.00233
O15 0.04091 -0.02749 -0.02159
O16 0.00125 0.00062 -0.00122
O17 -0.00146 -0.00169 0.00191
O18 -0.00092 0.00063 -0.00023
O19 -0.00033 0.00082 0.00049
O20 -0.00046 0.00006 0.00013
O21 -0.00157 0.00176 -0.00289
O22 0.00009 0.00062 0.00021
O23 0.00076 -0.00121 0.00007
O24 -0.00079 -0.00017 0.00227
O25 -0.00112 -0.00044 -0.00028
O26 0.00054 -0.00068 -0.00043
O27 0.00124 -0.00191 -0.00038
O28 0.00004 -0.00091 0.00053
O29 0.00157 -0.00223 0.00046
O30 -0.00057 0.00032 0.00022
O31 -0.00270 0.00574 -0.00052
O32 0.00004 0.00025 0.00072
Mg1 -0.00244 0.00032 -0.00281
Mg2 0.00107 -0.00001 -0.00153
Mg3 -0.00042 0.00057 0.00121
Mg4 -0.00161 0.00015 -0.00105

O3 moved by 0.00003 0.01500 0.00001
Li1 -0.00031 0.00266 0.00253
Li2 -0.00028 0.00022 -0.00104
Li3 0.00093 0.00021 -0.00081
Li4 -0.00072 -0.00141 -0.00090
Li5 0.00065 -0.00002 -0.00204
Li6 0.00509 -0.00327 -0.00722
Li7 -0.00024 -0.00021 -0.00099
Li8 0.00118 -0.00007 0.00002
Li9 -0.00321 -0.00097 -0.00161
Li10 0.00022 -0.00016 -0.00053
Li11 -0.00006 -0.00050 0.00056
Li12 -0.00004 -0.00017 0.00082
Li13 -0.00039 -0.00016 -0.00175
Li14 -0.00007 0.00031 0.00160
Li15 0.00000 -0.00034 -0.00112
Li16 -0.00017 -0.00452 0.00739
N1 -0.00167 -0.00343 -0.00649
N2 -0.00124 0.01409 0.01203
N3 0.00184 0.00694 -0.00122
N4 -0.00001 0.33030 0.19741
N5 0.00247 0.00776 0.00158
N6 0.00761 -0.01635 0.00101
N7 -0.00054 -0.00189 -0.00240
N8 0.00156 -0.01131 -0.00008
O1 0.00101 0.00729 0.00743
O2 0.00074 0.00017 0.00107
O3 -0.00639 -0.44308 -0.32384
O4 0.00138 -0.00164 0.00269
O5 -0.01011 -0.04315 0.02522
O6 -0.00297 -0.00375 0.00340
O7 0.00422 0.01682 -0.00468
O8 0.00153 0.00029 0.00381
O9 -0.00239 0.00071 -0.00362
O10 -0.00013 -0.00048 0.00202
O11 -0.00010 -0.00675 -0.00717
O12 0.00187 0.00078 0.00791
O13 0.00064 -0.00161 -0.00443
O14 0.00077 -0.00362 0.00283
O15 0.01565 0.13205 0.09790
O16 -0.00108 -0.00111 0.00152
O17 0.00159 -0.00209 -0.00379
O18 -0.00088 0.00092 0.00131
O19 0.00123 0.00423 0.00161
O20 -0.00124 0.00112 0.00206
O21 -0.00158 0.00409 -0.00435
O22 -0.00038 0.00298 0.00099
O23 0.00015 -0.00640 -0.00130
O24 -0.00055 -0.00152 0.00124
O25 -0.00014 0.00156 0.00168
O26 0.00051 -0.00017 0.00127
O27 -0.00225 0.00696 0.00283
O28 0.00001 -0.00150 0.00073
O29 -0.00426 0.00554 -0.00451
O30 -0.00055 0.00110 0.00046
O31 -0.00580 0.01132 -0.00101
O32 0.00012 0.00028 0.00193
Mg1 -0.00225 0.00110 -0.00472
Mg2 0.00150 -0.00013 -0.00322
Mg3 -0.00070 -0.00030 0.00122
Mg4 -0.00177 0.00031 -0.00322

O3 moved by -0.00003 -0.01500 -0.00001
Li1 -0.00003 -0.00249 -0.00363
Li2 0.00001 -0.00025 0.00236
Li3 -0.00082 -0.00035 0.00172
Li4 0.00118 0.00121 0.00057
Li5 -0.00079 0.00017 0.00115
Li6 -0.00430 0.00380 0.00638
Li7 -0.00049 -0.00024 0.00172
Li8 -0.00164 -0.00021 0.00007
Li9 0.00343 0.00100 0.00024
Li10 0.00012 -0.00006 0.00158
Li11 -0.00008 0.00046 0.00069
Li12 0.00012 0.00040 -0.00116
Li13 0.00053 0.00018 0.00048
Li14 0.00006 -0.00006 -0.00214
Li15 0.00002 0.00008 0.00163
Li16 0.00013 0.00458 -0.00723
N1 0.00050 0.00356 0.00521
N2 0.00043 -0.01183 -0.01202
N3 -0.00107 -0.00917 0.00117
N4 -0.00145 -0.31370 -0.17804
N5 -0.00254 -0.00849 0.00178
N6 -0.00795 0.01631 -0.00264
N7 0.00080 0.00199 0.00411
N8 -0.00034 0.01111 0.00139
O1 -0.00085 -0.00666 -0.00787
O2 -0.00045 0.00162 -0.00349
O3 0.00610 0.42446 0.30022
O4 -0.00129 0.00315 -0.00087
O5 0.01012 0.04102 -0.02646
O6 0.00322 0.00481 -0.00320
O7 -0.00322 -0.01790 0.00474
O8 -0.00037 -0.00014 -0.00223
O9 0.00278 -0.00003 0.00323
O10 0.00089 0.00062 -0.00351
O11 -0.00035 0.00610 0.00752
O12 -0.00217 -0.00261 -0.00542
O13 -0.00009 0.00107 0.00436
O14 -0.00050 0.00535 -0.00321
O15 -0.01491 -0.12749 -0.09314
O16 0.00055 0.00164 -0.00144
O17 -0.00096 0.00120 0.00151
O18 -0.00013 0.00022 -0.00247
O19 -0.00137 -0.00500 -0.00131
O20 0.00048 -0.00130 -0.00057
O21 0.00040 -0.00425 0.00279
O22 0.00040 -0.00216 -0.00118
O23 -0.00040 0.00465 0.00168
O24 0.00082 0.00246 -0.00117
O25 -0.00059 -0.00288 -0.00344
O26 -0.00061 -0.00130 -0.00309
O27 0.00298 -0.00568 -0.00119
O28 0.00101 0.00039 0.00045
O29 0.00445 -0.00604 0.00401
O30 -0.00065 -0.00027 -0.00044
O31 0.00593 -0.01231 0.00122
O32 -0.00027 0.00024 -0.00137
Mg1 0.00301 -0.00139 0.00567
Mg2 -0.00017 -0.00056 0.00147
Mg3 -0.00065 0.00098 0.00050
Mg4 0.00107 0.00000 0.00231

O3 moved by 0.00206 0.00146 0.01479
Li1 0.00071 0.00757 -0.00062
Li2 -0.00043 -0.00053 -0.00267
Li3 0.00332 0.00044 -0.00423
Li4 0.00281 -0.00231 -0.00100
Li5 0.00013 -0.00041 -0.00369
Li6 0.00183 -0.00804 -0.00559
Li7 -0.00005 -0.00075 -0.00243
Li8 -0.00240 -0.00372 0.00030
Li9 -0.00157 -0.00086 -0.00055
Li10 0.00030 0.00040 -0.00149
Li11 -0.00007 -0.00010 -0.00010
Li12 -0.00023 0.00162 0.00244
Li13 -0.00035 -0.00015 -0.00280
Li14 -0.00038 0.00049 0.00135
Li15 0.00006 0.00045 -0.00223
Li16 0.00001 0.00039 0.00747
N1 -0.00247 -0.00304 -0.00765
N2 -0.00145 0.01452 0.02042
N3 0.00520 0.00433 -0.01162
N4 -0.01907 0.23983 0.43004
N5 0.00440 0.00728 -0.00422
N6 0.00369 -0.00887 0.00240
N7 -0.00089 -0.00158 -0.00313
N8 0.00288 -0.00663 0.00277
O1 0.00116 0.00829 0.00858
O2 0.00053 0.00082 0.00342
O3 0.05714 -0.36884 -0.58291
O4 0.00253 -0.00307 0.00526
O5 -0.04850 0.04188 0.13937
O6 -0.00558 -0.00324 0.00636
O7 -0.00021 0.00459 -0.00262
O8 0.00194 0.00017 0.00507
O9 0.00331 -0.00344 0.00684
O10 0.00003 -0.00006 0.00591
O11 0.00335 -0.00806 -0.01106
O12 0.00313 0.00240 0.00766
O13 0.00117 -0.00008 -0.00785
O14 0.00220 -0.00413 0.00623
O15 0.00787 0.08429 0.00193
O16 -0.00412 -0.00168 0.00560
O17 -0.00236 -0.00304 0.00005
O18 -0.00049 0.00025 0.00328
O19 0.00044 0.00132 -0.00076
O20 -0.00274 0.00353 0.00453
O21 -0.00188 0.00233 -0.00409
O22 -0.00037 0.00295 0.00144
O23 -0.00066 -0.00598 -0.00307
O24 -0.00059 -0.00208 0.00406
O25 0.00035 0.00207 0.00177
O26 0.00008 -0.00067 0.00357
O27 -0.00137 0.00372 -0.00063
O28 -0.00087 -0.00301 0.00284
O29 -0.00290 0.00357 -0.00378
O30 -0.00048 0.00047 0.00051
O31 -0.00146 0.00326 -0.00123
O32 0.00014 0.00009 0.00268
Mg1 -0.00664 0.00045 -0.01024
Mg2 0.00146 0.00053 -0.00563
Mg3 -0.00068 -0.00033 -0.00016
Mg4 -0.00091 0.00039 -0.00611

O3 moved by -0.00206 -0.00146 -0.01479
Li1 -0.00108 -0.00720 -0.00035
Li2 0.00014 0.00052 0.00396
Li3 -0.00309 -0.00057 0.00501
Li4 -0.00256 0.00210 0.00089
Li5 -0.00027 0.00054 0.00279
Li6 -0.00113 0.00834 0.00483
Li7 -0.00068 0.00031 0.00314
Li8 0.00169 0.00304 -0.00024
Li9 0.00185 0.00085 -0.00075
Li10 0.00004 -0.00063 0.00253
Li11 -0.00007 0.00007 0.00139
Li12 0.00031 -0.00144 -0.00282
Li13 0.00049 0.00018 0.00151
Li14 0.00037 -0.00022 -0.00183
Li15 -0.00004 -0.00072 0.00274
Li16 -0.00006 -0.00040 -0.00738
N1 0.00127 0.00311 0.00619
N2 0.00070 -0.01213 -0.02025
N3 -0.00450 -0.00638 0.01163
N4 0.01375 -0.20548 -0.39469
N5 -0.00449 -0.00798 0.00765
N6 -0.00381 0.00856 -0.00407
N7 0.00112 0.00166 0.00476
N8 -0.00169 0.00636 -0.00145
O1 -0.00098 -0.00759 -0.00887
O2 -0.00025 0.00097 -0.00582
O3 -0.04902 0.33294 0.54213
O4 -0.00240 0.00446 -0.00342
O5 0.04566 -0.04046 -0.13329
O6 0.00592 0.00424 -0.00629
O7 0.00145 -0.00514 0.00252
O8 -0.00076 -0.00002 -0.00344
O9 -0.00296 0.00410 -0.00730
O10 0.00073 0.00018 -0.00729
O11 -0.00373 0.00734 0.01137
O12 -0.00337 -0.00411 -0.00521
O13 -0.00069 -0.00044 0.00770
O14 -0.00198 0.00580 -0.00670
O15 -0.00833 -0.08410 -0.00301
O16 0.00363 0.00218 -0.00555
O17 0.00302 0.00215 -0.00235
O18 -0.00052 0.00089 -0.00443
O19 -0.00059 -0.00205 0.00107
O20 0.00194 -0.00358 -0.00303
O21 0.00069 -0.00243 0.00244
O22 0.00038 -0.00211 -0.00160
O23 0.00034 0.00421 0.00341
O24 0.00084 0.00301 -0.00400
O25 -0.00107 -0.00336 -0.00346
O26 -0.00018 -0.00080 -0.00537
O27 0.00205 -0.00232 0.00239
O28 0.00186 0.00181 -0.00166
O29 0.00301 -0.00402 0.00314
O30 -0.00072 0.00035 -0.00048
O31 0.00140 -0.00398 0.00139
O32 -0.00029 0.00042 -0.00208
Mg1 0.00720 -0.00075 0.01097
Mg2 -0.00011 -0.00119 0.00383
Mg3 -0.00067 0.00101 0.00194
Mg4 0.00019 -0.00008 0.00519

O4 moved by 0.01500 0.00000 0.00000
Li1 0.01578 -0.00068 -0.00002
Li2 0.00314 -0.00017 0.00053
Li3 -0.00575 -0.00001 0.00014
Li4 0.00058 -0.00022 0.00032
Li5 0.00012 0.00052 -0.00121
Li6 0.00030 0.00042 -0.00016
Li7 -0.00364 0.00000 0.00050
Li8 -0.00058 0.00004 0.00005
Li9 0.00018 -0.00018 -0.00083
Li10 -0.00200 -0.00028 0.00061
Li11 0.01095 0.00101 0.00031
Li12 -0.00060 -0.00013 0.00029
Li13 0.01239 0.00100 0.00000
Li14 0.02786 -0.00004 -0.01258
Li15 0.00248 0.00012 0.00009
Li16 0.00063 0.00033 -0.00027
N1 -0.00126 -0.00012 -0.00112
N2 -0.00209 0.00027 0.00489
N3 0.00005 -0.00026 0.00001
N4 0.00469 0.00168 -0.00720
N5 0.00060 -0.00085 0.00166
N6 -0.00120 -0.00024 -0.00441
N7 0.00091 0.00038 0.00180
N8 0.00198 0.00161 0.00511
O1 0.00020 0.00075 0.00009
O2 0.00447 0.01227 0.00756
O3 -0.00129 0.00177 0.00366
O4 -0.19098 0.00094 0.04138
O5 0.00014 -0.00421 0.00676
O6 0.00015 0.00045 0.00016
O7 0.00169 -0.00006 0.00141
O8 -0.00012 -0.00003 0.00126
O9 0.00070 -0.00020 -0.00030
O10 0.00618 -0.01326 -0.01271
O11 0.00045 -0.00113 -0.00215
O12 -0.00281 -0.00063 0.00114
O13 0.00304 0.00200 -0.00561
O14 -0.00002 0.00061 -0.00035
O15 -0.00227 -0.00314 0.00107
O16 -0.00132 0.00029 0.00016
O17 -0.00027 0.00012 -0.00100
O18 0.00366 0.00954 -0.00731
O19 -0.00082 -0.00204 -0.00207
O20 0.00211 0.00002 0.00077
O21 0.00030 -0.00170 -0.00409
O22 -0.00008 0.00048 -0.00004
O23 0.00112 0.00154 -0.00151
O24 0.00137 0.00042 0.00028
O25 -0.00052 -0.00126 -0.00146
O26 0.00356 -0.00771 0.00371
O27 0.00057 0.00159 0.00287
O28 0.04740 0.00000 0.00089
O29 0.00198 0.00088 0.00224
O30 -0.00054 0.00047 -0.00021
O31 -0.00062 -0.00113 -0.00222
O32 0.00058 0.00035 -0.00040
Mg1 0.02202 -0.00075 -0.00037
Mg2 0.04365 -0.00061 -0.02304
Mg3 -0.00878 -0.00013 0.00061
Mg4 -0.00041 -0.00068 0.00032

O4 moved by -0.01500 0.00000 0.00000
Li1 -0.01763 0.00084 -0.00221
Li2 -0.00342 0.00018 0.00081
Li3 0.00588 -0.00021 0.00069
Li4 -0.00054 0.00021 -0.00036
Li5 -0.00027 -0.00037 0.00033
Li6 0.00042 0.00003 -0.00058
Li7 0.00290 -0.00045 0.00024
Li8 0.00050 -0.00022 0.00033
Li9 0.00011 0.00019 -0.00048
Li10 0.00233 0.00006 0.00043
Li11 -0.01107 -0.00116 0.00098
Li12 0.00068 0.00031 -0.00065
Li13 -0.01084 -0.00107 -0.00018
Li14 -0.02568 0.00015 0.01023
Li15 -0.00245 -0.00042 0.00044
Li16 -0.00067 -0.00032 0.00032
N1 0.00011 0.00024 -0.00017
N2 0.00128 0.00187 -0.00497
N3 0.00074 -0.00187 0.00006
N4 -0.00457 -0.00092 0.00370
N5 -0.00071 0.00013 0.00180
N6 0.00095 0.00020 0.00276
N7 -0.00067 -0.00029 -0.00014
N8 -0.00077 -0.00180 -0.00376
O1 -0.00005 0.00002 -0.00040
O2 -0.00427 -0.01044 -0.00992
O3 0.00064 -0.00090 -0.00134
O4 0.19227 0.00163 -0.04084
O5 -0.00038 0.00325 -0.00680
O6 0.00013 0.00057 -0.00002
O7 -0.00048 -0.00080 -0.00146
O8 0.00128 0.00019 0.00032
O9 -0.00028 0.00083 -0.00011
O10 -0.00530 0.01345 0.01135
O11 -0.00086 0.00050 0.00255
O12 0.00252 -0.00118 0.00129
O13 -0.00252 -0.00249 0.00552
O14 0.00030 0.00106 -0.00002
O15 0.00200 0.00212 -0.00122
O16 0.00080 0.00022 -0.00009
O17 0.00092 -0.00100 -0.00132
O18 -0.00457 -0.00843 0.00621
O19 0.00067 0.00127 0.00235
O20 -0.00287 -0.00016 0.00072
O21 -0.00150 0.00154 0.00245
O22 0.00009 0.00038 -0.00013
O23 -0.00138 -0.00321 0.00188
O24 -0.00110 0.00052 -0.00023
O25 -0.00021 -0.00005 -0.00025
O26 -0.00371 0.00620 -0.00548
O27 0.00015 -0.00031 -0.00118
O28 -0.04649 -0.00122 0.00029
O29 -0.00181 -0.00142 -0.00284
O30 -0.00066 0.00036 0.00024
O31 0.00057 0.00033 0.00241
O32 -0.00073 0.00016 0.00099
Mg1 -0.02130 0.00004 0.00116
Mg2 -0.04557 -0.00032 0.02447
Mg3 0.00741 0.00096 0.00111
Mg4 -0.00030 0.00101 -0.00122

O4 moved by 0.00003 0.01500 0.00001
Li1 0.00050 0.01360 -0.00083
Li2 -0.00059 -0.00004 -0.00341
Li3 0.00031 -0.00008 0.00210
Li4 -0.00020 0.00181 -0.00001
Li5 0.00030 -0.00561 -0.00049
Li6 0.00080 -0.00316 -0.00057
Li7 -0.00016 0.00066 -0.00225
Li8 0.00011 0.00159 0.00024
Li9 -0.00022 -0.00309 -0.00060
Li10 -0.00038 -0.00015 0.00315
Li11 0.00106 -0.01348 0.00207
Li12 0.00010 -0.00152 -0.00031
Li13 0.00009 0.01481 -0.00006
Li14 -0.00155 0.01384 0.00029
Li15 0.00043 -0.00176 0.00466
Li16 -0.00016 -0.00178 0.00011
N1 -0.00103 0.00127 -0.00092
N2 -0.00128 -0.00052 0.00608
N3 -0.00042 -0.00309 0.00066
N4 -0.00680 -0.00307 0.00886
N5 -0.00096 -0.00216 0.00218
N6 -0.00250 0.00314 -0.00871
N7 -0.00081 0.00200 -0.00004
N8 -0.00187 -0.00103 -0.00875
O1 -0.00005 -0.00023 -0.00037
O2 0.00889 0.01128 0.00907
O3 0.00109 -0.00197 -0.00263
O4 -0.00070 -0.15753 -0.01544
O5 -0.00223 0.00501 -0.01196
O6 0.00127 0.00226 0.00008
O7 0.00112 -0.00234 0.00132
O8 0.00072 -0.00077 0.00076
O9 0.00004 0.00109 -0.00004
O10 -0.01333 0.01059 0.01465
O11 0.00016 -0.00130 -0.00222
O12 0.00009 0.01240 0.00135
O13 0.00444 0.00173 -0.00683
O14 0.00111 0.00238 -0.00011
O15 0.00215 0.00349 -0.00173
O16 -0.00009 0.00143 -0.00062
O17 0.00026 0.00013 -0.00114
O18 0.01090 0.01230 -0.01273
O19 0.00163 0.00211 0.00353
O20 -0.00028 0.00649 0.00106
O21 -0.00213 0.00114 0.00620
O22 0.00066 -0.00081 -0.00009
O23 0.00032 0.00196 -0.00171
O24 0.00034 0.00180 -0.00034
O25 -0.00054 -0.00124 -0.00079
O26 -0.00696 0.00977 -0.00841
O27 0.00049 0.00196 0.00445
O28 0.00129 -0.01264 0.00008
O29 0.00488 0.00024 0.00574
O30 0.00042 -0.00122 0.00001
O31 -0.00118 -0.00117 0.00341
O32 0.00021 -0.00087 0.00090
Mg1 0.00008 0.06640 0.01438
Mg2 0.00283 0.02635 -0.00175
Mg3 -0.00157 -0.00293 -0.00112
Mg4 -0.00104 -0.00948 -0.00039

O4 moved by -0.00003 -0.01500 -0.00001
Li1 -0.00077 -0.01336 -0.00025
Li2 0.00032 0.00005 0.00474
Li3 -0.00018 -0.00002 -0.00124
Li4 0.00024 -0.00181 -0.00003
Li5 -0.00042 0.00576 -0.00041
Li6 -0.00004 0.00360 -0.00016
Li7 -0.00058 -0.00109 0.00301
Li8 -0.00018 -0.00176 0.00013
Li9 0.00048 0.00310 -0.00070
Li10 0.00072 -0.00010 -0.00210
Li11 -0.00119 0.01240 -0.00059
Li12 -0.00003 0.00170 -0.00006
Li13 0.00004 -0.01479 -0.00119
Li14 0.00137 -0.01353 -0.00076
Li15 -0.00041 0.00147 -0.00416
Li16 0.00012 0.00178 -0.00006
N1 -0.00012 -0.00116 -0.00035
N2 0.00053 0.00267 -0.00617
N3 0.00121 0.00096 -0.00059
N4 0.00686 0.00381 -0.01229
N5 0.00086 0.00144 0.00128
N6 0.00226 -0.00331 0.00708
N7 0.00106 -0.00193 0.00172
N8 0.00310 0.00079 0.01012
O1 0.00020 0.00101 0.00005
O2 -0.00853 -0.00951 -0.01139
O3 -0.00172 0.00281 0.00491
O4 0.00063 0.15212 0.01541
O5 0.00191 -0.00593 0.01182
O6 -0.00099 -0.00125 0.00006
O7 0.00008 0.00155 -0.00134
O8 0.00044 0.00094 0.00080
O9 0.00037 -0.00045 -0.00036
O10 0.01398 -0.01047 -0.01596
O11 -0.00058 0.00066 0.00261
O12 -0.00037 -0.01414 0.00109
O13 -0.00388 -0.00224 0.00675
O14 -0.00083 -0.00071 -0.00027
O15 -0.00241 -0.00449 0.00159
O16 -0.00043 -0.00092 0.00067
O17 0.00039 -0.00100 -0.00118
O18 -0.01203 -0.01119 0.01172
O19 -0.00181 -0.00289 -0.00324
O20 -0.00048 -0.00663 0.00041
O21 0.00099 -0.00128 -0.00789
O22 -0.00066 0.00166 -0.00009
O23 -0.00060 -0.00364 0.00208
O24 -0.00007 -0.00086 0.00038
O25 -0.00019 -0.00006 -0.00093
O26 0.00695 -0.01124 0.00667
O27 0.00024 -0.00064 -0.00275
O28 -0.00023 0.01157 0.00110
O29 -0.00479 -0.00075 -0.00637
O30 -0.00162 0.00206 0.00001
O31 0.00114 0.00040 -0.00320
O32 -0.00037 0.00140 -0.00034
Mg1 0.00071 -0.05889 -0.01199
Mg2 -0.00121 -0.02700 -0.00018
Mg3 0.00022 0.00354 0.00289
Mg4 0.00030 0.00981 -0.00054

O4 moved by 0.00206 0.00146 0.01479
Li1 0.00597 0.00038 0.01480
Li2 -0.00005 -0.00278 -0.00366
Li3 -0.00033 0.00074 0.00598
Li4 0.00018 -0.00052 -0.00456
Li5 -0.00074 -0.00095 0.00141
Li6 -0.00003 0.00022 0.00291
Li7 -0.00048 0.00014 -0.00219
Li8 -0.00018 -0.00099 -0.00368
Li9 0.00069 -0.00051 0.00241
Li10 0.00015 -0.00018 -0.00087
Li11 0.00110 0.00244 0.01337
Li12 0.00032 -0.00088 -0.00371
Li13 0.00322 0.00205 0.01462
Li14 -0.00859 0.00172 0.02128
Li15 0.00011 0.00283 -0.00244
Li16 -0.00031 -0.00061 -0.00400
N1 -0.00550 0.00237 -0.01137
N2 0.00008 0.00173 -0.00620
N3 0.00187 -0.00229 -0.00591
N4 0.00630 0.00440 -0.01267
N5 0.00199 -0.00133 -0.00485
N6 -0.00108 -0.00252 -0.00804
N7 -0.00198 -0.00024 -0.00638
N8 0.00277 -0.01401 -0.00384
O1 0.00154 0.00306 0.00634
O2 0.00812 0.01500 0.00187
O3 -0.00070 0.00214 0.00535
O4 0.01481 -0.02957 -0.14113
O5 0.00256 -0.00731 0.00948
O6 -0.00016 0.00021 0.00199
O7 0.00126 0.00160 0.00205
O8 0.00338 -0.00299 0.00908
O9 -0.00012 0.00227 0.00375
O10 -0.01231 0.01444 0.00253
O11 -0.00020 0.00011 0.00273
O12 -0.00050 0.00078 -0.00577
O13 -0.00383 -0.00254 0.00478
O14 0.00004 0.00097 0.00160
O15 -0.00337 -0.00441 0.00173
O16 -0.00149 0.00002 0.00309
O17 -0.00025 0.00184 0.00319
O18 -0.00757 -0.00787 -0.00171
O19 0.00101 0.00537 0.00502
O20 0.00001 0.00092 -0.00625
O21 -0.00325 0.00347 0.00003
O22 0.00118 -0.00152 0.00259
O23 -0.00068 -0.00271 0.00225
O24 -0.00086 0.00039 0.00388
O25 0.00001 0.00134 0.00333
O26 0.00432 -0.00812 -0.00159
O27 -0.00025 0.00223 0.00503
O28 0.00684 -0.00161 -0.01283
O29 0.00463 0.00234 0.00306
O30 -0.00018 -0.00029 0.00194
O31 -0.00620 0.00788 0.00742
O32 0.00116 -0.00057 0.00427
Mg1 0.00245 0.01296 0.02788
Mg2 -0.01632 0.00220 0.03816
Mg3 -0.00115 -0.00141 0.00967
Mg4 0.00057 -0.00185 0.00275

O4 moved by -0.00206 -0.00146 -0.01479
Li1 -0.00778 -0.00019 -0.01687
Li2 -0.00022 0.00271 0.00495
Li3 0.00046 -0.00085 -0.00510
Li4 -0.00015 0.00050 0.00452
Li5 0.00060 0.00110 -0.00229
Li6 0.00076 0.00023 -0.00367
Li7 -0.00026 -0.00059 0.00294
Li8 0.00012 0.00080 0.00406
Li9 -0.00041 0.00054 -0.00374
Li10 0.00018 -0.00005 0.00193
Li11 -0.00122 -0.00260 -0.01205
Li12 -0.00025 0.00108 0.00334
Li13 -0.00189 -0.00213 -0.01499
Li14 0.00946 -0.00148 -0.02223
Li15 -0.00008 -0.00305 0.00295
Li16 0.00028 0.00063 0.00406
N1 0.00427 -0.00218 0.01001
N2 -0.00083 0.00042 0.00608
N3 -0.00109 0.00015 0.00600
N4 -0.00621 -0.00370 0.00921
N5 -0.00211 0.00061 0.00834
N6 0.00083 0.00246 0.00640
N7 0.00224 0.00032 0.00806
N8 -0.00164 0.01404 0.00509
O1 -0.00136 -0.00227 -0.00660
O2 -0.00774 -0.01307 -0.00433
O3 0.00004 -0.00127 -0.00303
O4 -0.01358 0.03108 0.14283
O5 -0.00289 0.00642 -0.00953
O6 0.00044 0.00082 -0.00185
O7 -0.00006 -0.00244 -0.00207
O8 -0.00219 0.00309 -0.00738
O9 0.00054 -0.00165 -0.00417
O10 0.01294 -0.01420 -0.00410
O11 -0.00022 -0.00073 -0.00230
O12 0.00021 -0.00259 0.00820
O13 0.00437 0.00203 -0.00481
O14 0.00023 0.00072 -0.00198
O15 0.00312 0.00341 -0.00187
O16 0.00097 0.00049 -0.00304
O17 0.00091 -0.00272 -0.00552
O18 0.00653 0.00901 0.00044
O19 -0.00119 -0.00622 -0.00475
O20 -0.00076 -0.00106 0.00772
O21 0.00211 -0.00365 -0.00157
O22 -0.00115 0.00233 -0.00275
O23 0.00039 0.00102 -0.00187
O24 0.00113 0.00055 -0.00384
O25 -0.00074 -0.00265 -0.00505
O26 -0.00439 0.00662 -0.00029
O27 0.00099 -0.00094 -0.00333
O28 -0.00580 0.00052 0.01401
O29 -0.00452 -0.00290 -0.00364
O30 -0.00103 0.00112 -0.00192
O31 0.00632 -0.00883 -0.00738
O32 -0.00132 0.00109 -0.00370
Mg1 -0.00176 -0.01301 -0.02715
Mg2 0.01587 -0.00306 -0.03881
Mg3 -0.00021 0.00203 -0.00792
Mg4 -0.00127 0.00217 -0.00365

O5 moved by 0.01500 0.00000 0.00000
Li1 0.00354 -0.00163 -0.00016
Li2 -0.00002 0.00027 0.00141
Li3 -0.00197 -0.00068 0.00449
Li4 -0.00223 0.00059 0.00048
Li5 0.00101 0.00035 0.00040
Li6 0.00696 0.00458 -0.00139
Li7 -0.00048 -0.00009 0.00111
Li8 0.00281 0.00157 -0.00093
Li9 -0.00249 0.00086 -0.00104
Li10 0.00013 -0.00026 0.00110
Li11 0.00002 -0.00040 0.00061
Li12 0.00033 0.00012 -0.00088
Li13 -0.00058 0.00001 -0.00005
Li14 -0.00164 -0.00071 -0.00035
Li15 0.00000 -0.00042 0.00075
Li16 -0.00093 -0.00330 0.00388
N1 -0.00008 0.00004 0.00073
N2 -0.00094 -0.00195 -0.00334
N3 -0.00081 -0.00011 0.00391
N4 0.17938 0.05821 -0.12564
N5 -0.00056 -0.00045 0.00329
N6 0.00039 -0.00449 -0.00289
N7 0.00047 -0.00020 0.00156
N8 0.00035 -0.00084 -0.00139
O1 -0.00008 -0.00026 -0.00101
O2 0.00098 0.00057 -0.00232
O3 -0.02784 -0.00956 -0.04171
O4 0.00033 -0.00138 0.00389
O5 -0.16739 -0.11225 0.21313
O6 0.00071 0.00068 -0.00028
O7 -0.00019 0.00411 0.00050
O8 0.00022 0.00020 -0.00007
O9 -0.00122 -0.00030 -0.00338
O10 -0.00036 -0.00008 -0.00346
O11 0.00032 -0.00001 0.00052
O12 0.00124 0.00173 0.00484
O13 0.00608 -0.00109 0.00205
O14 -0.00042 0.00088 -0.00121
O15 -0.00752 0.05893 -0.05115
O16 0.00090 0.00038 -0.00166
O17 0.00124 -0.00112 -0.00193
O18 -0.00147 0.00085 -0.00162
O19 0.00077 0.00041 0.00133
O20 0.00200 -0.00485 -0.00317
O21 0.00018 -0.00034 0.00035
O22 0.00000 0.00062 -0.00057
O23 0.00584 0.00058 0.00232
O24 0.00018 0.00074 -0.00107
O25 -0.00051 -0.00086 -0.00113
O26 0.00120 -0.00054 -0.00210
O27 -0.00112 0.00501 0.00318
O28 0.00192 0.00290 -0.00277
O29 -0.00040 0.00078 0.00064
O30 -0.00074 0.00079 -0.00014
O31 0.00027 -0.00049 0.00054
O32 -0.00014 0.00044 -0.00025
Mg1 0.00344 0.00177 -0.00058
Mg2 0.00182 -0.00093 0.00077
Mg3 -0.00059 0.00046 0.00105
Mg4 -0.00233 0.00014 0.00078

O5 moved by -0.01500 0.00000 0.00000
Li1 -0.00380 0.00209 -0.00086
Li2 -0.00026 -0.00028 -0.00011
Li3 0.00213 0.00055 -0.00361
Li4 0.00234 -0.00065 -0.00054
Li5 -0.00115 -0.00021 -0.00129
Li6 -0.00630 -0.00410 0.00069
Li7 -0.00025 -0.00036 -0.00039
Li8 -0.00294 -0.00176 0.00130
Li9 0.00280 -0.00086 -0.00027
Li10 0.00021 0.00003 -0.00007
Li11 -0.00015 0.00039 0.00068
Li12 -0.00024 0.00005 0.00053
Li13 0.00068 0.00001 -0.00126
Li14 0.00160 0.00101 -0.00015
Li15 0.00002 0.00015 -0.00026
Li16 0.00088 0.00336 -0.00388
N1 -0.00111 0.00010 -0.00209
N2 0.00000 0.00419 0.00329
N3 0.00160 -0.00205 -0.00389
N4 -0.17920 -0.05505 0.11641
N5 0.00047 -0.00026 0.00011
N6 -0.00061 0.00440 0.00125
N7 -0.00024 0.00028 0.00008
N8 0.00083 0.00072 0.00275
O1 0.00024 0.00106 0.00074
O2 -0.00069 0.00122 -0.00008
O3 0.02622 0.01056 0.04426
O4 -0.00019 0.00277 -0.00197
O5 0.16923 0.10765 -0.20700
O6 -0.00046 0.00034 0.00046
O7 0.00141 -0.00494 -0.00053
O8 0.00097 -0.00006 0.00170
O9 0.00165 0.00094 0.00301
O10 0.00112 0.00023 0.00204
O11 -0.00077 -0.00065 -0.00018
O12 -0.00153 -0.00347 -0.00240
O13 -0.00552 0.00063 -0.00224
O14 0.00070 0.00081 0.00084
O15 0.00621 -0.05927 0.05033
O16 -0.00143 0.00012 0.00174
O17 -0.00062 0.00025 -0.00035
O18 0.00044 0.00028 0.00047
O19 -0.00095 -0.00123 -0.00106
O20 -0.00276 0.00477 0.00467
O21 -0.00137 0.00020 -0.00199
O22 0.00001 0.00022 0.00041
O23 -0.00629 -0.00223 -0.00204
O24 0.00008 0.00019 0.00117
O25 -0.00021 -0.00044 -0.00057
O26 -0.00128 -0.00094 0.00030
O27 0.00185 -0.00372 -0.00148
O28 -0.00092 -0.00404 0.00393
O29 0.00055 -0.00131 -0.00124
O30 -0.00046 0.00004 0.00018
O31 -0.00028 -0.00036 -0.00038
O32 -0.00001 0.00008 0.00085
Mg1 -0.00270 -0.00211 0.00153
Mg2 -0.00042 0.00026 -0.00259
Mg3 -0.00077 0.00022 0.00072
Mg4 0.00162 0.00018 -0.00171

O5 moved by 0.00003 0.01500 0.00001
Li1 -0.00159 0.01814 -0.00089
Li2 0.00014 0.00026 0.00111
Li3 -0.00232 0.00066 0.00263
Li4 0.00050 -0.00001 0.00009
Li5 0.00010 0.00052 -0.00089
Li6 0.00292 -0.00343 -0.00581
Li7 -0.00064 0.00002 0.00085
Li8 -0.00062 -0.00004 -0.00075
Li9 -0.00134 0.00003 -0.00194
Li10 0.00010 -0.00038 0.00072
Li11 0.00005 -0.00138 0.00056
Li12 -0.00036 -0.00042 0.00037
Li13 0.00028 -0.00014 0.00002
Li14 0.00052 -0.00054 -0.00050
Li15 0.00006 -0.00044 0.00048
Li16 0.00086 -0.00407 0.00614
N1 -0.00020 -0.00102 -0.00045
N2 -0.00024 0.00992 -0.00357
N3 0.00020 0.00108 0.00150
N4 0.05884 0.22482 -0.09347
N5 0.00019 0.00239 0.00383
N6 0.00315 -0.01045 -0.00097
N7 0.00052 -0.00050 0.00140
N8 0.00100 -0.00607 -0.00242
O1 -0.00001 0.00072 0.00000
O2 0.00012 -0.00038 -0.00173
O3 -0.01665 -0.04149 0.04968
O4 -0.00364 0.00613 -0.00601
O5 -0.11230 -0.29142 0.15797
O6 -0.00039 -0.00049 0.00008
O7 0.00098 0.01010 0.00078
O8 0.00034 0.00044 0.00031
O9 -0.00012 -0.00099 -0.00182
O10 0.00043 -0.00074 -0.00354
O11 0.00012 -0.00170 0.00028
O12 0.00246 0.00032 0.00606
O13 -0.00100 -0.00248 0.00270
O14 0.00006 -0.00026 -0.00031
O15 0.06817 0.07521 -0.11637
O16 -0.00014 0.00002 -0.00060
O17 0.00097 -0.00245 -0.00364
O18 -0.00040 0.00176 -0.00101
O19 0.00178 0.00368 0.00237
O20 -0.00158 0.00037 0.00313
O21 -0.00027 0.00097 -0.00013
O22 -0.00021 0.00131 -0.00041
O23 -0.00206 -0.00449 -0.00015
O24 0.00041 0.00007 -0.00121
O25 -0.00037 -0.00065 -0.00101
O26 -0.00010 0.00059 -0.00112
O27 -0.00144 0.00627 0.00371
O28 0.00202 0.00110 -0.00156
O29 -0.00096 0.00312 -0.00102
O30 -0.00071 0.00088 -0.00017
O31 -0.00135 0.00237 0.00046
O32 -0.00017 0.00049 -0.00016
Mg1 0.00526 0.00437 0.00548
Mg2 0.00015 -0.00111 0.00092
Mg3 -0.00089 -0.00148 0.00090
Mg4 -0.00059 0.00057 -0.00100

O5 moved by -0.00003 -0.01500 -0.00001
Li1 0.00115 -0.01998 0.00057
Li2 -0.00042 -0.00028 0.00019
Li3 0.00257 -0.00089 -0.00189
Li4 -0.00038 -0.00008 -0.00016
Li5 -0.00025 -0.00039 0.00002
Li6 -0.00216 0.00422 0.00508
Li7 -0.00009 -0.00047 -0.00014
Li8 0.00046 -0.00021 0.00112
Li9 0.00163 -0.00002 0.00061
Li10 0.00024 0.00015 0.00032
Li11 -0.00019 0.00138 0.00072
Li12 0.00043 0.00061 -0.00073
Li13 -0.00014 0.00017 -0.00132
Li14 -0.00054 0.00083 -0.00002
Li15 -0.00004 0.00017 0.00003
Li16 -0.00089 0.00410 -0.00608
N1 -0.00098 0.00115 -0.00092
N2 -0.00056 -0.00778 0.00366
N3 0.00060 -0.00319 -0.00148
N4 -0.05686 -0.22385 0.08606
N5 -0.00028 -0.00306 -0.00039
N6 -0.00343 0.01044 -0.00069
N7 -0.00029 0.00058 0.00025
N8 0.00017 0.00594 0.00373
O1 0.00018 0.00009 -0.00026
O2 0.00015 0.00219 -0.00068
O3 0.01568 0.04267 -0.04656
O4 0.00381 -0.00481 0.00795
O5 0.10793 0.29000 -0.15147
O6 0.00065 0.00149 0.00009
O7 0.00015 -0.01117 -0.00087
O8 0.00084 -0.00029 0.00132
O9 0.00055 0.00161 0.00143
O10 0.00034 0.00091 0.00218
O11 -0.00055 0.00104 0.00008
O12 -0.00277 -0.00214 -0.00368
O13 0.00152 0.00201 -0.00283
O14 0.00022 0.00192 -0.00004
O15 -0.06571 -0.07397 0.11224
O16 -0.00040 0.00048 0.00068
O17 -0.00032 0.00155 0.00131
O18 -0.00061 -0.00064 -0.00014
O19 -0.00194 -0.00446 -0.00209
O20 0.00084 -0.00052 -0.00166
O21 -0.00091 -0.00112 -0.00149
O22 0.00022 -0.00046 0.00024
O23 0.00176 0.00282 0.00049
O24 -0.00015 0.00086 0.00128
O25 -0.00035 -0.00064 -0.00070
O26 0.00000 -0.00208 -0.00070
O27 0.00219 -0.00503 -0.00203
O28 -0.00104 -0.00233 0.00276
O29 0.00111 -0.00366 0.00043
O30 -0.00049 -0.00005 0.00020
O31 0.00135 -0.00321 -0.00029
O32 0.00002 0.00003 0.00076
Mg1 -0.00468 -0.00488 -0.00466
Mg2 0.00119 0.00047 -0.00274
Mg3 -0.00045 0.00219 0.00085
Mg4 -0.00010 -0.00028 0.00011

O5 moved by 0.00206 0.00146 0.01479
Li1 0.00117 0.00565 0.00320
Li2 -0.00071 -0.00040 -0.00201
Li3 0.00361 0.00006 -0.00428
Li4 0.00748 -0.00674 -0.00316
Li5 0.00021 -0.00086 -0.00293
Li6 -0.00034 -0.01114 0.00541
Li7 0.00019 -0.00070 -0.00204
Li8 -0.00650 -0.00487 -0.00222
Li9 0.00140 -0.00087 0.00284
Li10 0.00029 0.00039 -0.00113
Li11 0.00012 0.00019 0.00084
Li12 -0.00001 0.00074 0.00000
Li13 -0.00039 0.00008 -0.00246
Li14 -0.00073 0.00145 0.00196
Li15 0.00002 0.00029 -0.00170
Li16 0.00003 0.00462 -0.00435
N1 -0.00221 -0.00099 -0.00643
N2 -0.00106 0.00027 0.01833
N3 0.00271 -0.00046 -0.00780
N4 -0.07853 -0.05028 0.37297
N5 0.00280 0.00137 -0.00512
N6 0.00285 0.00071 0.00558
N7 -0.00132 -0.00019 -0.00299
N8 0.00221 0.00101 0.00611
O1 0.00086 0.00317 0.00380
O2 0.00077 0.00142 0.00263
O3 -0.05612 0.02022 0.13786
O4 0.00644 -0.01083 0.01037
O5 0.16267 0.10150 -0.52044
O6 -0.00213 -0.00101 0.00331
O7 0.00097 0.00289 -0.00198
O8 0.00184 -0.00039 0.00420
O9 0.00120 0.00146 0.00446
O10 -0.00032 -0.00006 0.00662
O11 -0.00001 -0.00458 -0.00704
O12 0.00670 0.00964 0.00589
O13 0.00433 0.00209 -0.00892
O14 0.00063 -0.00047 0.00226
O15 -0.03507 -0.06211 0.00211
O16 -0.00212 -0.00053 0.00383
O17 -0.00171 0.00047 0.00271
O18 -0.00073 -0.00011 0.00230
O19 -0.00193 -0.00341 -0.00273
O20 -0.00300 0.00529 0.00297
O21 -0.00187 0.00077 -0.00438
O22 0.00003 0.00062 0.00141
O23 -0.00049 0.00142 -0.00260
O24 -0.00093 -0.00075 0.00437
O25 0.00005 0.00095 0.00135
O26 0.00037 -0.00092 0.00275
O27 0.00072 -0.00232 -0.00137
O28 -0.00238 -0.00567 0.00354
O29 -0.00095 -0.00051 -0.00450
O30 -0.00024 -0.00027 0.00085
O31 -0.00045 0.00052 -0.00118
O32 0.00031 -0.00017 0.00270
Mg1 -0.01035 0.00026 -0.01750
Mg2 0.00170 0.00119 -0.00526
Mg3 -0.00098 0.00055 0.00163
Mg4 -0.00107 0.00020 -0.00470

O5 moved by -0.00206 -0.00146 -0.01479
Li1 -0.00158 -0.00546 -0.00409
Li2 0.00044 0.00039 0.00335
Li3 -0.00348 -0.00019 0.00511
Li4 -0.00758 0.00686 0.00317
Li5 -0.00035 0.00100 0.00205
Li6 0.00110 0.01170 -0.00608
Li7 -0.00093 0.00027 0.00279
Li8 0.00653 0.00477 0.00258
Li9 -0.00114 0.00087 -0.00416
Li10 0.00005 -0.00062 0.00219
Li11 -0.00025 -0.00025 0.00044
Li12 0.00008 -0.00057 -0.00040
Li13 0.00054 -0.00004 0.00121
Li14 0.00073 -0.00119 -0.00248
Li15 0.00000 -0.00057 0.00223
Li16 -0.00006 -0.00463 0.00437
N1 0.00105 0.00116 0.00518
N2 0.00018 0.00178 -0.01851
N3 -0.00196 -0.00173 0.00793
N4 0.09603 0.06507 -0.41224
N5 -0.00296 -0.00218 0.00863
N6 -0.00306 -0.00090 -0.00724
N7 0.00157 0.00028 0.00468
N8 -0.00104 -0.00118 -0.00481
O1 -0.00071 -0.00244 -0.00414
O2 -0.00048 0.00035 -0.00507
O3 0.05882 -0.01990 -0.14186
O4 -0.00629 0.01215 -0.00854
O5 -0.18444 -0.11688 0.56077
O6 0.00245 0.00208 -0.00321
O7 0.00024 -0.00362 0.00197
O8 -0.00067 0.00054 -0.00264
O9 -0.00079 -0.00082 -0.00489
O10 0.00107 0.00017 -0.00808
O11 -0.00038 0.00399 0.00750
O12 -0.00689 -0.01125 -0.00337
O13 -0.00381 -0.00262 0.00888
O14 -0.00036 0.00218 -0.00267
O15 0.03537 0.06166 -0.00109
O16 0.00162 0.00105 -0.00380
O17 0.00237 -0.00133 -0.00503
O18 -0.00028 0.00127 -0.00350
O19 0.00178 0.00265 0.00303
O20 0.00222 -0.00538 -0.00149
O21 0.00071 -0.00092 0.00280
O22 -0.00001 0.00020 -0.00159
O23 0.00025 -0.00306 0.00300
O24 0.00121 0.00172 -0.00436
O25 -0.00077 -0.00227 -0.00308
O26 -0.00046 -0.00052 -0.00460
O27 0.00000 0.00367 0.00312
O28 0.00337 0.00446 -0.00237
O29 0.00111 0.00002 0.00393
O30 -0.00096 0.00110 -0.00083
O31 0.00042 -0.00136 0.00137
O32 -0.00046 0.00070 -0.00213
Mg1 0.01125 -0.00046 0.01857
Mg2 -0.00037 -0.00187 0.00353
Mg3 -0.00038 0.00011 0.00015
Mg4 0.00035 0.00010 0.00382

O6 moved by 0.01500 0.00000 0.00000
Li1 -0.00024 -0.00016 -0.00021
Li2 -0.00464 -0.00158 -0.00270
Li3 0.00063 0.00006 0.00045
Li4 0.00237 -0.00143 0.00132
Li5 -0.00120 0.00037 0.00041
Li6 0.00017 0.00046 0.00001
Li7 0.00581 0.00047 -0.00274
Li8 -0.00158 -0.00080 0.00069
Li9 0.00033 0.00023 -0.00051
Li10 -0.00176 -0.00487 0.00137
Li11 0.00057 0.00009 0.00131
Li12 -0.00087 0.00008 -0.00036
Li13 0.00015 -0.00153 -0.00075
Li14 0.00003 -0.00011 -0.00013
Li15 0.00073 -0.00001 -0.00061
Li16 0.00225 -0.00006 -0.00141
N1 -0.00037 -0.00513 -0.00403
N2 0.00028 0.00089 -0.00059
N3 -0.00104 0.00258 0.00309
N4 0.00039 0.00459 0.00146
N5 0.16730 0.12765 -0.02606
N6 0.00012 -0.00037 -0.00044
N7 0.00087 -0.00169 0.00148
N8 0.00086 -0.00086 0.00065
O1 0.00301 0.00651 0.00116
O2 -0.00067 0.00104 0.00543
O3 0.00111 -0.00264 -0.00451
O4 0.00006 0.00186 0.00049
O5 0.00045 -0.00098 -0.00237
O6 -0.13829 -0.20496 0.05809
O7 0.00065 -0.00013 -0.00016
O8 0.00099 0.00144 0.00119
O9 -0.00067 0.00026 -0.00094
O10 0.00169 -0.00044 -0.00119
O11 0.00085 0.00024 0.00199
O12 -0.00007 -0.00202 0.00094
O13 -0.00029 -0.00035 0.00050
O14 0.00731 -0.00222 0.00021
O15 -0.00058 -0.00189 -0.00035
O16 0.00486 -0.00178 -0.00065
O17 -0.04126 0.01450 0.01117
O18 0.00048 0.00118 -0.00120
O19 -0.00018 -0.00004 0.00037
O20 -0.00030 -0.00099 -0.00035
O21 -0.00068 0.00019 -0.00101
O22 -0.00174 0.00390 0.00065
O23 0.00003 -0.00076 0.00033
O24 -0.00726 0.06792 -0.04173
O25 0.00106 -0.00454 0.00075
O26 -0.00217 0.00155 -0.00411
O27 0.00035 0.00061 0.00077
O28 0.00069 0.00040 0.00016
O29 -0.00002 -0.00016 -0.00063
O30 -0.00004 0.00114 -0.00007
O31 -0.00021 0.00015 -0.00004
O32 -0.00088 -0.00048 -0.00019
Mg1 -0.00061 -0.00025 0.00013
Mg2 0.00043 -0.00092 -0.00082
Mg3 -0.00176 0.00004 0.00247
Mg4 0.00254 0.00375 0.00179

O6 moved by -0.01500 0.00000 0.00000
Li1 -0.00010 0.00039 -0.00084
Li2 0.00443 0.00161 0.00407
Li3 -0.00050 -0.00021 0.00043
Li4 -0.00228 0.00150 -0.00159
Li5 0.00108 -0.00024 -0.00130
Li6 0.00056 -0.00002 -0.00075
Li7 -0.00650 -0.00099 0.00336
Li8 0.00150 0.00064 -0.00034
Li9 -0.00006 -0.00023 -0.00080
Li10 0.00211 0.00471 -0.00035
Li11 -0.00072 -0.00012 -0.00004
Li12 0.00104 0.00014 0.00003
Li13 -0.00001 0.00158 -0.00053
Li14 -0.00005 0.00039 -0.00039
Li15 -0.00072 -0.00028 0.00114
Li16 -0.00236 0.00008 0.00147
N1 -0.00082 0.00533 0.00269
N2 -0.00106 0.00118 0.00051
N3 0.00170 -0.00486 -0.00321
N4 -0.00028 -0.00393 -0.00494
N5 -0.16902 -0.12598 0.02888
N6 -0.00037 0.00029 -0.00122
N7 -0.00065 0.00191 0.00025
N8 0.00032 0.00074 0.00069
O1 -0.00287 -0.00579 -0.00145
O2 0.00100 0.00075 -0.00791
O3 -0.00176 0.00356 0.00693
O4 0.00004 -0.00041 0.00133
O5 -0.00072 0.00005 0.00234
O6 0.14187 0.20348 -0.05619
O7 0.00055 -0.00071 0.00013
O8 0.00019 -0.00132 0.00043
O9 0.00109 0.00042 0.00062
O10 -0.00095 0.00058 -0.00030
O11 -0.00124 -0.00082 -0.00149
O12 -0.00021 0.00025 0.00148
O13 0.00081 -0.00015 -0.00056
O14 -0.00704 0.00405 -0.00059
O15 0.00031 0.00088 0.00020
O16 -0.00554 0.00239 0.00071
O17 0.04130 -0.01625 -0.01376
O18 -0.00152 -0.00006 0.00005
O19 0.00002 -0.00076 -0.00010
O20 -0.00046 0.00087 0.00182
O21 -0.00050 -0.00034 -0.00061
O22 0.00178 -0.00310 -0.00082
O23 -0.00031 -0.00089 0.00003
O24 0.00648 -0.06605 0.04112
O25 -0.00172 0.00305 -0.00249
O26 0.00210 -0.00302 0.00232
O27 0.00037 0.00069 0.00094
O28 0.00032 -0.00156 0.00101
O29 0.00018 -0.00036 0.00004
O30 -0.00117 -0.00042 0.00010
O31 0.00020 -0.00101 0.00021
O32 0.00074 0.00098 0.00077
Mg1 0.00133 -0.00006 0.00078
Mg2 0.00093 0.00026 -0.00094
Mg3 0.00043 0.00064 -0.00073
Mg4 -0.00329 -0.00348 -0.00268

O6 moved by 0.00003 0.01500 0.00001
Li1 -0.00013 -0.00012 -0.00011
Li2 -0.00498 -0.00025 -0.00396
Li3 0.00053 0.00026 -0.00009
Li4 -0.00116 -0.00101 0.00225
Li5 -0.00214 0.00124 0.00207
Li6 0.00020 0.00043 -0.00004
Li7 0.00412 0.00513 -0.00935
Li8 0.00045 -0.00038 0.00266
Li9 0.00034 0.00045 -0.00046
Li10 -0.00097 -0.01001 0.00240
Li11 0.00067 0.00020 0.00171
Li12 -0.00789 -0.00541 -0.00455
Li13 -0.00022 -0.00229 -0.00179
Li14 -0.00008 -0.00036 0.00013
Li15 0.00075 -0.00097 -0.00127
Li16 0.00716 -0.00436 -0.00377
N1 0.00048 -0.01282 -0.00773
N2 -0.00059 0.00901 0.00240
N3 0.00010 0.01810 0.00247
N4 0.00117 0.00635 0.00105
N5 0.13738 0.57713 -0.03297
N6 0.00059 -0.00166 -0.00007
N7 0.00463 -0.02004 -0.00194
N8 0.00120 -0.00397 -0.00058
O1 0.00656 0.01241 0.00333
O2 0.00017 -0.00172 0.00694
O3 0.00001 -0.00390 -0.00235
O4 -0.00001 0.00251 0.00044
O5 0.00004 -0.00147 -0.00155
O6 -0.21828 -0.80403 0.05710
O7 0.00029 0.00064 -0.00055
O8 0.00082 0.00288 0.00152
O9 0.00065 -0.00509 -0.00493
O10 0.00011 -0.00188 0.00135
O11 -0.00087 -0.00478 -0.00441
O12 -0.00007 -0.00275 0.00093
O13 0.00040 -0.00130 -0.00133
O14 -0.00219 -0.00870 0.00015
O15 -0.00153 -0.00309 0.00059
O16 0.00084 -0.00338 0.00251
O17 0.02786 0.13217 0.06915
O18 0.00102 0.00379 -0.00194
O19 0.00013 0.00212 0.00242
O20 -0.00030 -0.00154 -0.00118
O21 -0.00086 0.00083 -0.00084
O22 -0.00352 0.00811 0.00091
O23 -0.00003 -0.00496 0.00112
O24 0.06033 0.07608 -0.07976
O25 -0.00822 0.01667 0.00116
O26 -0.00270 0.00330 -0.00494
O27 0.00030 0.00136 0.00089
O28 0.00071 0.00120 0.00024
O29 -0.00025 0.00019 -0.00102
O30 -0.00120 0.01332 -0.00093
O31 -0.00054 0.00280 -0.00050
O32 -0.00485 0.01154 0.00193
Mg1 -0.00038 -0.00035 -0.00038
Mg2 0.00122 -0.00241 -0.00295
Mg3 -0.00198 -0.00036 0.00340
Mg4 0.00467 0.00515 0.00503

O6 moved by -0.00003 -0.01500 -0.00001
Li1 -0.00021 0.00034 -0.00093
Li2 0.00466 0.00019 0.00524
Li3 -0.00038 -0.00040 0.00096
Li4 0.00117 0.00055 -0.00149
Li5 0.00195 -0.00108 -0.00289
Li6 0.00053 0.00002 -0.00069
Li7 -0.00466 -0.00563 0.00973
Li8 -0.00052 0.00016 -0.00226
Li9 -0.00005 -0.00043 -0.00086
Li10 0.00131 0.00965 -0.00131
Li11 -0.00081 -0.00023 -0.00043
Li12 0.00778 0.00549 0.00410
Li13 0.00035 0.00230 0.00051
Li14 0.00006 0.00062 -0.00065
Li15 -0.00073 0.00070 0.00178
Li16 -0.00703 0.00430 0.00372
N1 -0.00170 0.01279 0.00634
N2 -0.00020 -0.00668 -0.00241
N3 0.00058 -0.01996 -0.00221
N4 -0.00103 -0.00544 -0.00441
N5 -0.11467 -0.50933 0.03106
N6 -0.00083 0.00154 -0.00160
N7 -0.00431 0.01990 0.00356
N8 -0.00003 0.00376 0.00183
O1 -0.00648 -0.01167 -0.00352
O2 0.00013 0.00351 -0.00924
O3 -0.00060 0.00467 0.00450
O4 0.00011 -0.00102 0.00138
O5 -0.00030 0.00050 0.00145
O6 0.19136 0.73004 -0.05214
O7 0.00091 -0.00145 0.00052
O8 0.00034 -0.00270 0.00008
O9 -0.00022 0.00561 0.00441
O10 0.00065 0.00198 -0.00281
O11 0.00041 0.00404 0.00468
O12 -0.00021 0.00094 0.00150
O13 0.00012 0.00077 0.00124
O14 0.00243 0.01027 -0.00051
O15 0.00123 0.00199 -0.00072
O16 -0.00124 0.00381 -0.00247
O17 -0.02545 -0.12733 -0.06872
O18 -0.00200 -0.00261 0.00074
O19 -0.00029 -0.00284 -0.00205
O20 -0.00047 0.00139 0.00261
O21 -0.00031 -0.00096 -0.00074
O22 0.00352 -0.00721 -0.00107
O23 -0.00024 0.00318 -0.00072
O24 -0.05776 -0.07308 0.07715
O25 0.00766 -0.01810 -0.00271
O26 0.00257 -0.00471 0.00306
O27 0.00043 -0.00003 0.00085
O28 0.00031 -0.00232 0.00092
O29 0.00040 -0.00071 0.00043
O30 -0.00002 -0.01240 0.00096
O31 0.00052 -0.00359 0.00069
O32 0.00472 -0.01113 -0.00145
Mg1 0.00108 0.00004 0.00128
Mg2 0.00014 0.00171 0.00118
Mg3 0.00063 0.00103 -0.00161
Mg4 -0.00527 -0.00477 -0.00585

O6 moved by 0.00206 0.00146 0.01479
Li1 -0.00008 0.00046 -0.00137
Li2 -0.00216 -0.00143 0.00024
Li3 0.00054 -0.00026 -0.00121
Li4 0.00130 -0.00343 0.01516
Li5 0.00080 0.00009 -0.00227
Li6 0.00043 -0.00008 -0.00145
Li7 0.00112 -0.00322 0.00540
Li8 -0.00044 0.00044 0.00120
Li9 0.00006 -0.00012 -0.00192
Li10 -0.00100 0.00357 0.00020
Li11 0.00016 0.00004 -0.00004
Li12 -0.00345 -0.00125 -0.00069
Li13 0.00000 -0.00076 -0.00094
Li14 -0.00002 0.00028 -0.00127
Li15 0.00038 0.00042 0.00052
Li16 0.00370 -0.00156 -0.00102
N1 0.00025 -0.00178 0.00007
N2 0.00143 -0.00080 -0.00492
N3 0.00012 0.00059 0.00832
N4 0.00037 -0.00174 -0.00569
N5 0.00530 0.03742 0.18787
N6 -0.00061 0.00004 -0.00193
N7 0.00191 -0.00047 0.00497
N8 -0.00021 -0.00020 -0.00141
O1 0.00038 0.00112 -0.00092
O2 0.00276 0.00317 0.00886
O3 -0.00375 0.00287 0.00661
O4 0.00013 0.00107 0.00272
O5 -0.00040 -0.00064 0.00283
O6 0.01744 -0.04726 -0.22464
O7 0.00073 -0.00083 0.00020
O8 0.00014 0.00090 -0.00040
O9 0.00034 -0.00162 -0.00378
O10 -0.00087 0.00114 0.00103
O11 0.00198 0.00218 0.00586
O12 0.00015 -0.00131 0.00326
O13 -0.00098 -0.00057 0.00250
O14 0.00126 -0.00016 -0.00177
O15 -0.00060 -0.00029 0.00080
O16 0.00265 -0.00058 -0.00290
O17 0.01806 0.10947 -0.00273
O18 -0.00130 -0.00107 0.00101
O19 0.00021 0.00086 0.00176
O20 -0.00054 -0.00040 0.00311
O21 0.00000 -0.00027 0.00067
O22 -0.00117 0.00242 -0.00046
O23 0.00005 -0.00025 0.00135
O24 -0.04457 -0.09514 0.00659
O25 0.00076 -0.00432 -0.00234
O26 0.00055 -0.00170 0.00009
O27 0.00057 0.00117 0.00137
O28 0.00062 -0.00041 0.00214
O29 0.00017 -0.00040 0.00052
O30 -0.00050 0.00094 -0.00152
O31 -0.00001 -0.00058 0.00083
O32 -0.00125 0.00252 -0.00186
Mg1 -0.00052 -0.00025 -0.00229
Mg2 0.00073 -0.00062 -0.00132
Mg3 -0.00106 0.00066 -0.00074
Mg4 -0.00205 0.00194 -0.00424

O6 moved by -0.00206 -0.00146 -0.01479
Li1 -0.00026 -0.00023 0.00031
Li2 0.00189 0.00143 0.00113
Li3 -0.00040 0.00012 0.00209
Li4 -0.00127 0.00270 -0.01452
Li5 -0.00092 0.00004 0.00136
Li6 0.00030 0.00052 0.00071
Li7 -0.00145 0.00253 -0.00542
Li8 0.00036 -0.00063 -0.00086
Li9 0.00022 0.00013 0.00060
Li10 0.00137 -0.00367 0.00084
Li11 -0.00031 -0.00006 0.00130
Li12 0.00359 0.00149 0.00035
Li13 0.00013 0.00080 -0.00034
Li14 0.00000 0.00000 0.00075
Li15 -0.00037 -0.00068 0.00002
Li16 -0.00379 0.00162 0.00108
N1 -0.00142 0.00212 -0.00122
N2 -0.00219 0.00285 0.00480
N3 0.00066 -0.00291 -0.00829
N4 -0.00028 0.00241 0.00221
N5 -0.00667 -0.04260 -0.18412
N6 0.00036 -0.00012 0.00025
N7 -0.00169 0.00077 -0.00318
N8 0.00138 0.00008 0.00272
O1 -0.00032 -0.00049 0.00060
O2 -0.00249 -0.00142 -0.01148
O3 0.00301 -0.00196 -0.00416
O4 -0.00003 0.00039 -0.00089
O5 0.00014 -0.00030 -0.00286
O6 -0.01700 0.05041 0.22450
O7 0.00048 -0.00001 -0.00021
O8 0.00103 -0.00076 0.00197
O9 0.00009 0.00229 0.00342
O10 0.00164 -0.00098 -0.00252
O11 -0.00230 -0.00274 -0.00526
O12 -0.00043 -0.00047 -0.00082
O13 0.00148 0.00007 -0.00254
O14 -0.00097 0.00194 0.00139
O15 0.00034 -0.00072 -0.00095
O16 -0.00323 0.00116 0.00294
O17 -0.01758 -0.10817 -0.00012
O18 0.00026 0.00217 -0.00217
O19 -0.00037 -0.00165 -0.00147
O20 -0.00023 0.00027 -0.00161
O21 -0.00117 0.00012 -0.00227
O22 0.00123 -0.00167 0.00027
O23 -0.00033 -0.00137 -0.00097
O24 0.04576 0.09711 -0.00616
O25 -0.00140 0.00285 0.00060
O26 -0.00061 0.00017 -0.00186
O27 0.00016 0.00013 0.00036
O28 0.00039 -0.00075 -0.00096
O29 -0.00001 -0.00012 -0.00109
O30 -0.00071 -0.00021 0.00154
O31 0.00000 -0.00028 -0.00065
O32 0.00110 -0.00201 0.00239
Mg1 0.00121 -0.00006 0.00318
Mg2 0.00063 -0.00005 -0.00042
Mg3 -0.00028 0.00003 0.00247
Mg4 0.00127 -0.00166 0.00326

O7 moved by 0.01500 0.00000 0.00000
Li1 0.00721 0.00053 0.00529
Li2 -0.00007 0.00000 0.00052
Li3 0.00009 0.00137 0.00052
Li4 -0.00154 0.00063 -0.00043
Li5 -0.00057 0.00025 -0.00122
Li6 -0.00149 0.00475 -0.00149
Li7 -0.00045 0.00024 0.00009
Li8 0.00228 0.00120 -0.00090
Li9 0.00082 -0.00007 0.00011
Li10 0.00016 -0.00051 0.00018
Li11 -0.00108 -0.00027 -0.00017
Li12 0.00213 0.00011 0.00121
Li13 -0.00068 0.00006 -0.00043
Li14 -0.00393 0.00142 0.00281
Li15 0.00001 -0.00014 0.00011
Li16 -0.00070 0.00000 0.00010
N1 0.00000 0.00060 -0.00021
N2 -0.00018 0.00611 0.00321
N3 0.00060 -0.00040 0.00011
N4 0.00074 0.00182 -0.00258
N5 0.00021 0.00000 0.00131
N6 0.16214 -0.11866 0.02728
N7 0.00047 -0.00429 -0.00221
N8 -0.00134 -0.00241 -0.00230
O1 0.00122 -0.00029 -0.00212
O2 0.00007 -0.00011 -0.00073
O3 0.00089 0.00425 -0.00019
O4 0.00113 0.00125 0.00139
O5 -0.00092 -0.00004 0.00041
O6 0.00019 0.00021 0.00022
O7 -0.13122 0.19046 -0.06152
O8 0.00007 0.00007 0.00040
O9 0.00012 -0.00003 -0.00045
O10 0.00011 -0.00087 -0.00039
O11 0.00275 -0.00642 -0.00102
O12 0.00070 -0.00144 0.00178
O13 0.00068 -0.00154 -0.00039
O14 -0.00005 0.00038 -0.00010
O15 0.00042 -0.00104 0.00001
O16 -0.00030 0.00005 0.00011
O17 0.00030 -0.00039 -0.00104
O18 -0.00082 0.00163 0.00039
O19 -0.00094 -0.00064 0.00057
O20 -0.00279 -0.00214 0.00379
O21 0.00466 0.00177 0.00005
O22 0.00023 0.00015 -0.00021
O23 -0.00180 -0.00423 -0.00050
O24 0.00000 0.00036 0.00042
O25 0.00119 0.00230 0.00474
O26 0.00002 0.00027 -0.00059
O27 -0.04206 -0.01106 -0.01004
O28 -0.00074 -0.00067 -0.00564
O29 -0.00955 -0.06567 0.04094
O30 -0.00105 0.00186 0.00028
O31 0.00733 0.00187 -0.00030
O32 0.00043 0.00083 0.00246
Mg1 0.00021 0.00032 0.00040
Mg2 0.00208 -0.00059 -0.00099
Mg3 0.00201 -0.00316 -0.00141
Mg4 0.00063 -0.00004 -0.00163

O7 moved by -0.01500 0.00000 0.00000
Li1 -0.00751 -0.00020 -0.00617
Li2 -0.00021 -0.00001 0.00079
Li3 0.00005 -0.00154 0.00035
Li4 0.00158 -0.00066 0.00041
Li5 0.00045 -0.00011 0.00036
Li6 0.00223 -0.00438 0.00079
Li7 -0.00028 -0.00069 0.00065
Li8 -0.00231 -0.00146 0.00149
Li9 -0.00055 0.00010 -0.00145
Li10 0.00018 0.00028 0.00087
Li11 0.00097 0.00026 0.00146
Li12 -0.00212 0.00007 -0.00160
Li13 0.00082 -0.00005 -0.00086
Li14 0.00397 -0.00119 -0.00338
Li15 0.00002 -0.00012 0.00040
Li16 0.00076 -0.00002 -0.00010
N1 -0.00117 -0.00038 -0.00110
N2 -0.00061 -0.00403 -0.00326
N3 0.00019 -0.00177 -0.00007
N4 -0.00066 -0.00123 -0.00094
N5 -0.00033 -0.00073 0.00214
N6 -0.16412 0.11703 -0.02838
N7 -0.00023 0.00443 0.00390
N8 0.00239 0.00241 0.00380
O1 -0.00104 0.00102 0.00174
O2 0.00022 0.00192 -0.00170
O3 -0.00148 -0.00320 0.00255
O4 -0.00105 0.00022 0.00045
O5 0.00067 -0.00088 -0.00047
O6 0.00009 0.00082 -0.00008
O7 0.13575 -0.18980 0.05983
O8 0.00109 0.00007 0.00119
O9 0.00029 0.00068 0.00007
O10 0.00065 0.00102 -0.00107
O11 -0.00319 0.00585 0.00142
O12 -0.00100 -0.00033 0.00063
O13 -0.00016 0.00107 0.00031
O14 0.00033 0.00133 -0.00027
O15 -0.00071 0.00013 -0.00016
O16 -0.00023 0.00046 -0.00003
O17 0.00035 -0.00049 -0.00128
O18 -0.00020 -0.00051 -0.00156
O19 0.00079 -0.00020 -0.00036
O20 0.00206 0.00200 -0.00235
O21 -0.00600 -0.00202 -0.00165
O22 -0.00023 0.00066 0.00005
O23 0.00155 0.00258 0.00087
O24 0.00028 0.00058 -0.00037
O25 -0.00192 -0.00364 -0.00656
O26 -0.00011 -0.00177 -0.00123
O27 0.04226 0.01327 0.01203
O28 0.00180 -0.00047 0.00686
O29 0.00865 0.06432 -0.04092
O30 -0.00014 -0.00105 -0.00025
O31 -0.00730 -0.00285 0.00048
O32 -0.00059 -0.00033 -0.00190
Mg1 0.00050 -0.00065 0.00050
Mg2 -0.00073 -0.00009 -0.00079
Mg3 -0.00340 0.00389 0.00317
Mg4 -0.00136 0.00037 0.00075

O7 moved by 0.00003 0.01500 0.00001
Li1 -0.00359 0.00586 -0.00801
Li2 -0.00022 -0.00031 0.00104
Li3 0.00040 -0.00221 -0.00070
Li4 -0.00055 -0.00034 0.00244
Li5 0.00048 -0.00030 0.00082
Li6 0.00145 -0.00930 0.00184
Li7 -0.00026 -0.00063 0.00078
Li8 0.00114 -0.00059 0.00139
Li9 -0.00056 -0.00089 -0.00209
Li10 -0.00002 0.00021 0.00085
Li11 0.00192 0.00118 0.00307
Li12 -0.00710 -0.00419 -0.00396
Li13 0.00043 -0.00013 -0.00109
Li14 0.00418 0.00004 -0.00464
Li15 0.00016 0.00014 0.00047
Li16 0.00786 -0.00525 -0.00432
N1 -0.00017 0.00765 0.00196
N2 -0.00145 -0.01183 -0.00701
N3 -0.00012 -0.00502 -0.00139
N4 -0.00469 -0.01957 -0.00477
N5 -0.00079 -0.00194 0.00252
N6 -0.10529 0.50489 -0.03166
N7 -0.00097 0.00613 0.00345
N8 0.00066 0.01909 0.00285
O1 0.00068 -0.00403 -0.00485
O2 0.00037 0.00272 -0.00199
O3 0.00736 0.01786 0.00324
O4 0.00042 -0.00120 0.00310
O5 0.00440 0.01020 0.00164
O6 0.00043 0.00155 -0.00048
O7 0.17845 -0.72836 0.05328
O8 0.00030 -0.00086 -0.00073
O9 -0.00003 0.00292 0.00226
O10 0.00045 0.00158 -0.00081
O11 -0.00693 0.01189 0.00358
O12 -0.00159 0.00217 -0.00011
O13 -0.00004 0.00252 0.00064
O14 0.00067 0.00410 -0.00071
O15 0.00063 0.01230 -0.00087
O16 -0.00007 0.00111 0.00019
O17 0.00042 0.00023 -0.00119
O18 -0.00033 -0.00127 -0.00220
O19 -0.00044 -0.00579 -0.00446
O20 0.00281 0.00367 -0.00320
O21 -0.00153 -0.00380 0.00178
O22 -0.00014 -0.00350 0.00074
O23 0.00336 0.00687 0.00112
O24 0.00050 0.00093 -0.00076
O25 -0.00073 -0.00489 -0.00420
O26 0.00001 -0.00236 -0.00147
O27 -0.02308 0.12963 0.06820
O28 0.00088 -0.00333 0.00842
O29 -0.05639 0.07362 -0.07870
O30 0.00084 -0.00224 0.00067
O31 0.00300 -0.00988 0.00038
O32 -0.00019 -0.00079 -0.00107
Mg1 -0.00024 -0.00219 -0.00156
Mg2 -0.00006 0.00029 -0.00174
Mg3 -0.00563 0.00514 0.00650
Mg4 -0.00146 0.00053 0.00153

O7 moved by -0.00003 -0.01500 -0.00001
Li1 0.00347 -0.00558 0.00735
Li2 -0.00007 0.00031 0.00027
Li3 -0.00026 0.00208 0.00158
Li4 0.00059 0.00036 -0.00251
Li5 -0.00061 0.00045 -0.00171
Li6 -0.00071 0.00987 -0.00262
Li7 -0.00047 0.00020 -0.00005
Li8 -0.00124 0.00088 -0.00185
Li9 0.00084 0.00090 0.00078
Li10 0.00036 -0.00045 0.00019
Li11 -0.00210 -0.00123 -0.00185
Li12 0.00735 0.00444 0.00369
Li13 -0.00031 0.00015 -0.00019
Li14 -0.00423 0.00028 0.00416
Li15 -0.00014 -0.00042 0.00004
Li16 -0.00808 0.00537 0.00445
N1 -0.00100 -0.00770 -0.00334
N2 0.00061 0.01414 0.00701
N3 0.00090 0.00295 0.00152
N4 0.00488 0.02052 0.00136
N5 0.00069 0.00126 0.00095
N6 0.12646 -0.57364 0.03586
N7 0.00124 -0.00623 -0.00189
N8 0.00042 -0.01952 -0.00171
O1 -0.00057 0.00492 0.00470
O2 -0.00008 -0.00096 -0.00043
O3 -0.00786 -0.01685 -0.00108
O4 -0.00033 0.00270 -0.00129
O5 -0.00465 -0.01105 -0.00160
O6 -0.00015 -0.00054 0.00063
O7 -0.20282 0.80288 -0.05871
O8 0.00087 0.00103 0.00236
O9 0.00045 -0.00236 -0.00275
O10 0.00030 -0.00146 -0.00065
O11 0.00644 -0.01247 -0.00327
O12 0.00134 -0.00400 0.00257
O13 0.00055 -0.00307 -0.00069
O14 -0.00040 -0.00247 0.00033
O15 -0.00093 -0.01342 0.00072
O16 -0.00044 -0.00061 -0.00015
O17 0.00023 -0.00114 -0.00115
O18 -0.00070 0.00243 0.00106
O19 0.00029 0.00512 0.00487
O20 -0.00361 -0.00387 0.00473
O21 0.00047 0.00374 -0.00338
O22 0.00016 0.00444 -0.00093
O23 -0.00365 -0.00862 -0.00075
O24 -0.00024 0.00000 0.00082
O25 0.00008 0.00370 0.00266
O26 -0.00010 0.00091 -0.00035
O27 0.02544 -0.13417 -0.06922
O28 0.00014 0.00220 -0.00737
O29 0.05878 -0.07622 0.08079
O30 -0.00207 0.00314 -0.00065
O31 -0.00308 0.00916 -0.00023
O32 0.00004 0.00134 0.00171
Mg1 0.00096 0.00190 0.00246
Mg2 0.00144 -0.00099 -0.00002
Mg3 0.00438 -0.00452 -0.00482
Mg4 0.00073 -0.00020 -0.00243

O7 moved by 0.00206 0.00146 0.01479
Li1 0.00333 -0.00080 0.01281
Li2 -0.00012 0.00028 -0.00034
Li3 0.00011 -0.00039 0.00016
Li4 0.00003 0.00074 0.00090
Li5 -0.00010 0.00030 -0.00151
Li6 0.00094 0.00511 -0.00132
Li7 -0.00046 0.00011 -0.00060
Li8 -0.00058 -0.00266 0.01450
Li9 -0.00005 0.00054 -0.00015
Li10 0.00024 -0.00041 -0.00068
Li11 -0.00119 -0.00008 -0.00139
Li12 -0.00312 -0.00146 -0.00087
Li13 0.00032 -0.00002 -0.00190
Li14 0.00078 -0.00077 0.00004
Li15 -0.00006 -0.00036 -0.00101
Li16 0.00325 -0.00133 -0.00039
N1 -0.00225 -0.00182 -0.00534
N2 -0.00114 0.00037 0.00150
N3 0.00126 -0.00107 -0.00204
N4 -0.00143 0.00012 0.00189
N5 0.00046 -0.00021 0.00060
N6 0.04026 0.00630 0.19262
N7 -0.00023 -0.00315 -0.00402
N8 0.00040 0.00088 0.00797
O1 -0.00191 0.00274 0.00514
O2 0.00012 0.00075 0.00053
O3 -0.00094 -0.00191 -0.00069
O4 0.00165 0.00191 0.00293
O5 0.00070 0.00144 -0.00191
O6 0.00003 0.00006 0.00031
O7 -0.05947 0.00558 -0.24755
O8 0.00172 -0.00017 0.00313
O9 -0.00009 0.00152 0.00140
O10 0.00037 0.00010 0.00110
O11 0.00019 -0.00111 -0.00089
O12 0.00102 -0.00262 0.00301
O13 0.00080 0.00024 -0.00134
O14 0.00008 0.00057 0.00055
O15 -0.00008 -0.00022 -0.00156
O16 -0.00084 0.00000 0.00158
O17 0.00012 0.00008 -0.00067
O18 -0.00025 0.00059 0.00222
O19 -0.00041 -0.00236 -0.00327
O20 -0.00164 -0.00157 0.00256
O21 -0.00208 -0.00042 -0.00343
O22 -0.00013 0.00103 0.00100
O23 0.00059 0.00029 -0.00037
O24 0.00000 0.00032 0.00088
O25 0.00351 0.00250 0.00605
O26 -0.00025 -0.00076 0.00104
O27 -0.02667 0.10517 -0.00403
O28 -0.00175 0.00164 0.00874
O29 0.04202 -0.11610 0.01876
O30 -0.00025 0.00099 0.00098
O31 0.00090 -0.00078 -0.00161
O32 0.00033 0.00019 0.00383
Mg1 0.00034 -0.00029 -0.00006
Mg2 0.00025 -0.00075 -0.00419
Mg3 0.00172 0.00102 -0.00348
Mg4 -0.00036 0.00015 -0.00212

O7 moved by -0.00206 -0.00146 -0.01479
Li1 -0.00295 0.00153 -0.01247
Li2 -0.00016 -0.00030 0.00166
Li3 0.00004 0.00025 0.00071
Li4 0.00000 -0.00074 -0.00091
Li5 -0.00003 -0.00016 0.00064
Li6 -0.00018 -0.00477 0.00059
Li7 -0.00027 -0.00055 0.00134
Li8 0.00058 0.00322 -0.01478
Li9 0.00031 -0.00054 -0.00119
Li10 0.00009 0.00019 0.00174
Li11 0.00107 0.00006 0.00269
Li12 0.00312 0.00158 0.00046
Li13 -0.00020 0.00004 0.00063
Li14 -0.00079 0.00105 -0.00062
Li15 0.00008 0.00009 0.00153
Li16 -0.00320 0.00128 0.00040
N1 0.00109 0.00206 0.00405
N2 0.00035 0.00154 -0.00173
N3 -0.00047 -0.00110 0.00211
N4 0.00152 0.00037 -0.00551
N5 -0.00059 -0.00053 0.00288
N6 -0.04147 -0.00195 -0.19485
N7 0.00045 0.00334 0.00572
N8 0.00076 -0.00083 -0.00662
O1 0.00214 -0.00202 -0.00559
O2 0.00018 0.00105 -0.00297
O3 0.00038 0.00296 0.00306
O4 -0.00155 -0.00046 -0.00109
O5 -0.00098 -0.00238 0.00191
O6 0.00025 0.00098 -0.00018
O7 0.05976 -0.00811 0.24720
O8 -0.00055 0.00031 -0.00154
O9 0.00050 -0.00087 -0.00179
O10 0.00039 0.00004 -0.00257
O11 -0.00071 0.00064 0.00132
O12 -0.00132 0.00086 -0.00058
O13 -0.00028 -0.00074 0.00130
O14 0.00020 0.00114 -0.00093
O15 -0.00021 -0.00071 0.00143
O16 0.00032 0.00051 -0.00151
O17 0.00053 -0.00095 -0.00166
O18 -0.00078 0.00054 -0.00341
O19 0.00027 0.00154 0.00352
O20 0.00092 0.00148 -0.00113
O21 0.00089 0.00023 0.00185
O22 0.00014 -0.00025 -0.00117
O23 -0.00082 -0.00188 0.00076
O24 0.00028 0.00063 -0.00084
O25 -0.00437 -0.00386 -0.00798
O26 0.00016 -0.00072 -0.00287
O27 0.02760 -0.10547 0.00631
O28 0.00275 -0.00277 -0.00746
O29 -0.04094 0.11330 -0.01932
O30 -0.00094 -0.00019 -0.00095
O31 -0.00090 -0.00016 0.00178
O32 -0.00048 0.00032 -0.00330
Mg1 0.00037 -0.00004 0.00093
Mg2 0.00113 0.00007 0.00243
Mg3 -0.00312 -0.00032 0.00532
Mg4 -0.00038 0.00017 0.00124

O8 moved by 0.01500 0.00000 0.00000
Li1 -0.00030 -0.00012 -0.00170
Li2 0.00362 0.00215 0.00081
Li3 -0.00065 -0.00005 -0.00032
Li4 -0.00277 -0.00102 -0.00079
Li5 0.00006 -0.00005 -0.00052
Li6 0.00037 0.00047 -0.00129
Li7 -0.00212 0.00064 0.00080
Li8 0.00325 -0.00201 0.00113
Li9 0.00009 0.00023 -0.00117
Li10 -0.00266 -0.00093 0.00138
Li11 0.00105 -0.00031 -0.00032
Li12 0.00032 0.00008 0.00046
Li13 0.00106 -0.00086 0.00018
Li14 0.00015 -0.00008 -0.00101
Li15 0.00686 -0.00412 0.00196
Li16 -0.00096 0.00366 -0.00431
N1 0.18212 -0.05624 0.12876
N2 -0.00006 0.00121 -0.00101
N3 0.00091 0.00329 0.00232
N4 0.00088 0.00041 -0.00377
N5 -0.00044 0.00035 0.00420
N6 -0.00172 -0.00076 -0.00553
N7 0.00032 0.00189 0.00577
N8 0.00003 -0.00006 -0.00130
O1 -0.02487 0.01078 0.04946
O2 0.00016 0.00184 -0.00312
O3 -0.00059 0.00138 0.00246
O4 -0.00065 0.00087 0.00379
O5 -0.00050 -0.00072 0.00131
O6 0.00054 0.00076 -0.00046
O7 0.00009 -0.00070 0.00123
O8 -0.17104 0.11092 -0.22741
O9 -0.00137 -0.00418 -0.00256
O10 0.00263 -0.00431 0.00433
O11 -0.00035 -0.00001 0.00063
O12 -0.00096 -0.00121 0.00232
O13 0.00007 -0.00040 0.00060
O14 -0.00080 -0.00361 -0.00076
O15 -0.00023 -0.00079 0.00056
O16 -0.00067 -0.00085 -0.00104
O17 0.00130 -0.00141 -0.00249
O18 0.00309 0.00651 0.00523
O19 0.00097 0.00036 0.00115
O20 0.00068 -0.00029 0.00200
O21 -0.00044 -0.00035 0.00046
O22 -0.00617 -0.06229 0.05166
O23 -0.00025 -0.00122 0.00042
O24 0.00091 0.00079 -0.00141
O25 0.00031 -0.00097 -0.00171
O26 0.00085 -0.00231 -0.00360
O27 -0.00106 0.00144 0.00451
O28 0.00142 -0.00035 0.00216
O29 0.00134 -0.00055 0.00200
O30 0.00465 -0.00060 -0.00209
O31 0.00062 -0.00057 0.00069
O32 0.00572 0.00157 -0.00331
Mg1 0.00160 0.00051 -0.00152
Mg2 -0.00342 0.00108 -0.00925
Mg3 -0.00267 0.00028 -0.00087
Mg4 -0.00030 0.00082 -0.00014

O8 moved by -0.01500 0.00000 0.00000
Li1 -0.00004 0.00035 0.00067
Li2 -0.00382 -0.00242 0.00049
Li3 0.00077 -0.00009 0.00120
Li4 0.00288 0.00106 0.00076
Li5 -0.00020 0.00021 -0.00036
Li6 0.00037 -0.00002 0.00057
Li7 0.00138 -0.00110 -0.00006
Li8 -0.00338 0.00182 -0.00077
Li9 0.00019 -0.00022 -0.00013
Li10 0.00303 0.00072 -0.00033
Li11 -0.00119 0.00030 0.00161
Li12 -0.00024 0.00012 -0.00086
Li13 -0.00093 0.00089 -0.00146
Li14 -0.00017 0.00036 0.00051
Li15 -0.00689 0.00382 -0.00148
Li16 0.00091 -0.00371 0.00439
N1 -0.18277 0.05356 -0.12350
N2 -0.00073 0.00093 0.00096
N3 -0.00011 -0.00541 -0.00226
N4 -0.00078 0.00032 0.00034
N5 0.00034 -0.00109 -0.00078
N6 0.00148 0.00069 0.00391
N7 -0.00025 -0.00190 -0.00412
N8 0.00116 -0.00009 0.00267
O1 0.02395 -0.01012 -0.04988
O2 0.00016 0.00001 0.00064
O3 -0.00006 -0.00051 -0.00016
O4 0.00075 0.00060 -0.00203
O5 0.00024 -0.00022 -0.00139
O6 -0.00026 0.00028 0.00061
O7 0.00111 -0.00013 -0.00126
O8 0.17413 -0.10660 0.22180
O9 0.00178 0.00481 0.00216
O10 -0.00189 0.00447 -0.00580
O11 -0.00006 -0.00062 -0.00022
O12 0.00066 -0.00057 0.00009
O13 0.00046 -0.00011 -0.00068
O14 0.00109 0.00528 0.00039
O15 -0.00005 -0.00024 -0.00071
O16 0.00015 0.00137 0.00112
O17 -0.00067 0.00056 0.00019
O18 -0.00412 -0.00545 -0.00646
O19 -0.00116 -0.00115 -0.00090
O20 -0.00143 0.00016 -0.00056
O21 -0.00074 0.00022 -0.00210
O22 0.00516 0.06236 -0.05111
O23 -0.00002 -0.00046 -0.00005
O24 -0.00064 0.00015 0.00149
O25 -0.00109 -0.00032 0.00006
O26 -0.00095 0.00081 0.00178
O27 0.00180 -0.00014 -0.00282
O28 -0.00040 -0.00079 -0.00101
O29 -0.00119 0.00003 -0.00260
O30 -0.00601 0.00141 0.00221
O31 -0.00065 -0.00026 -0.00055
O32 -0.00591 -0.00110 0.00401
Mg1 -0.00085 -0.00085 0.00245
Mg2 0.00483 -0.00180 0.00746
Mg3 0.00132 0.00041 0.00266
Mg4 -0.00041 -0.00054 -0.00076

O8 moved by 0.00003 0.01500 0.00001
Li1 0.00007 0.00035 -0.00001
Li2 0.00105 0.02040 -0.00084
Li3 -0.00008 -0.00021 0.00119
Li4 -0.00025 0.00018 0.00022
Li5 0.00003 -0.00096 -0.00037
Li6 0.00041 -0.00003 -0.00014
Li7 -0.00094 -0.00096 0.00011
Li8 0.00033 0.00015 -0.00084
Li9 0.00012 -0.00032 -0.00040
Li10 0.00173 -0.00015 -0.00085
Li11 -0.00022 0.00045 0.00019
Li12 0.00043 -0.00047 0.00033
Li13 -0.00236 0.00228 0.00189
Li14 -0.00029 0.00045 0.00027
Li15 -0.00208 -0.00424 -0.00535
Li16 -0.00090 -0.00421 0.00627
N1 -0.05757 0.22624 -0.09193
N2 -0.00072 0.00053 0.00055
N3 -0.00327 -0.01182 -0.00011
N4 -0.00045 -0.00067 -0.00137
N5 -0.00050 -0.00646 -0.00140
N6 0.00019 0.00190 0.00087
N7 0.00004 0.00919 -0.00294
N8 0.00037 0.00272 0.00279
O1 0.01671 -0.04311 0.04499
O2 0.00294 0.00565 -0.00638
O3 -0.00020 0.00064 0.00121
O4 -0.00006 -0.00013 -0.00212
O5 0.00000 -0.00011 -0.00056
O6 0.00152 0.00330 0.00044
O7 0.00061 -0.00135 -0.00017
O8 0.10666 -0.29163 0.15610
O9 0.00215 0.00617 0.00283
O10 -0.00182 0.00222 -0.00373
O11 -0.00021 -0.00030 0.00004
O12 -0.00022 0.00039 0.00069
O13 0.00049 -0.00003 -0.00053
O14 -0.00030 0.01229 0.00073
O15 0.00012 0.00038 -0.00040
O16 0.00086 0.00381 -0.00075
O17 -0.00153 0.00373 0.00110
O18 0.00129 0.00059 0.00252
O19 -0.00073 -0.00241 -0.00233
O20 -0.00033 0.00134 0.00046
O21 -0.00087 -0.00045 -0.00204
O22 -0.06882 0.07581 -0.11065
O23 -0.00006 -0.00040 -0.00002
O24 -0.00014 0.00152 0.00081
O25 -0.00083 -0.00204 -0.00061
O26 -0.00167 0.00049 0.00281
O27 0.00074 -0.00060 -0.00085
O28 0.00043 -0.00184 0.00000
O29 -0.00015 -0.00047 -0.00106
O30 0.00130 -0.00337 -0.00019
O31 0.00055 -0.00146 -0.00001
O32 0.00074 -0.00202 0.00314
Mg1 0.00069 -0.00102 0.00251
Mg2 0.00604 0.00174 0.00418
Mg3 -0.00043 0.00077 0.00035
Mg4 -0.00059 -0.00237 -0.00060

O8 moved by -0.00003 -0.01500 -0.00001
Li1 -0.00041 -0.00011 -0.00101
Li2 -0.00138 -0.01829 0.00138
Li3 0.00022 0.00005 -0.00030
Li4 0.00038 -0.00011 -0.00024
Li5 -0.00017 0.00109 -0.00049
Li6 0.00032 0.00047 -0.00058
Li7 0.00021 0.00050 0.00063
Li8 -0.00049 -0.00027 0.00122
Li9 0.00016 0.00033 -0.00090
Li10 -0.00139 -0.00008 0.00191
Li11 0.00008 -0.00046 0.00109
Li12 -0.00036 0.00064 -0.00073
Li13 0.00243 -0.00218 -0.00314
Li14 0.00027 -0.00017 -0.00076
Li15 0.00213 0.00353 0.00582
Li16 0.00087 0.00419 -0.00623
N1 0.05877 -0.22639 0.09491
N2 -0.00007 0.00161 -0.00060
N3 0.00402 0.00960 0.00018
N4 0.00055 0.00141 -0.00204
N5 0.00038 0.00573 0.00487
N6 -0.00042 -0.00202 -0.00247
N7 0.00017 -0.00910 0.00443
N8 0.00083 -0.00290 -0.00144
O1 -0.01700 0.04356 -0.04615
O2 -0.00260 -0.00376 0.00387
O3 -0.00044 0.00021 0.00108
O4 0.00016 0.00157 0.00384
O5 -0.00026 -0.00083 0.00048
O6 -0.00124 -0.00228 -0.00030
O7 0.00060 0.00054 0.00012
O8 -0.11023 0.29210 -0.16142
O9 -0.00171 -0.00548 -0.00320
O10 0.00251 -0.00194 0.00220
O11 -0.00020 -0.00034 0.00036
O12 -0.00006 -0.00216 0.00172
O13 0.00004 -0.00047 0.00045
O14 0.00050 -0.01035 -0.00104
O15 -0.00040 -0.00142 0.00025
O16 -0.00138 -0.00329 0.00082
O17 0.00219 -0.00461 -0.00342
O18 -0.00227 0.00057 -0.00367
O19 0.00056 0.00165 0.00263
O20 -0.00043 -0.00146 0.00100
O21 -0.00031 0.00032 0.00042
O22 0.07167 -0.07727 0.11443
O23 -0.00022 -0.00129 0.00039
O24 0.00040 -0.00058 -0.00075
O25 0.00009 0.00077 -0.00105
O26 0.00157 -0.00193 -0.00461
O27 0.00000 0.00192 0.00254
O28 0.00058 0.00068 0.00115
O29 0.00029 -0.00005 0.00045
O30 -0.00251 0.00419 0.00026
O31 -0.00059 0.00065 0.00016
O32 -0.00089 0.00250 -0.00248
Mg1 0.00002 0.00066 -0.00155
Mg2 -0.00447 -0.00222 -0.00569
Mg3 -0.00092 -0.00006 0.00142
Mg4 -0.00013 0.00266 -0.00028

O8 moved by 0.00206 0.00146 0.01479
Li1 -0.00055 -0.00030 -0.00339
Li2 -0.00002 0.00616 0.00395
Li3 0.00005 -0.00001 -0.00161
Li4 -0.00834 -0.00707 -0.00343
Li5 0.00019 0.00010 -0.00033
Li6 0.00039 0.00066 -0.00242
Li7 -0.00024 0.00147 0.00255
Li8 0.00734 -0.00541 -0.00173
Li9 -0.00001 0.00063 -0.00246
Li10 -0.00228 -0.00125 0.00402
Li11 0.00053 -0.00109 -0.00203
Li12 0.00014 0.00071 0.00029
Li13 0.00599 -0.00039 -0.00964
Li14 0.00046 -0.00046 -0.00292
Li15 0.00322 -0.01296 0.00613
Li16 -0.00030 0.00559 -0.00535
N1 0.15744 -0.08665 0.45234
N2 0.00082 0.00082 -0.00388
N3 -0.00214 0.00117 0.00673
N4 0.00208 -0.00069 -0.00807
N5 -0.00176 0.00097 0.00769
N6 -0.00303 0.00079 -0.00986
N7 0.00062 -0.00006 0.02048
N8 -0.00220 0.00148 -0.00637
O1 0.05537 0.02194 0.15648
O2 -0.00397 -0.00773 0.00417
O3 -0.00118 0.00360 0.00545
O4 0.00040 0.00066 0.00918
O5 -0.00105 -0.00097 0.00372
O6 0.00070 0.00152 -0.00127
O7 0.00014 -0.00209 0.00270
O8 -0.24714 0.15427 -0.62687
O9 -0.00062 -0.00380 -0.00303
O10 0.00554 -0.00726 0.00599
O11 -0.00058 0.00125 0.00240
O12 -0.00013 -0.00179 0.00445
O13 -0.00048 -0.00069 0.00239
O14 -0.00054 0.00279 -0.00230
O15 -0.00032 -0.00050 0.00150
O16 0.00078 -0.00040 -0.00421
O17 0.00237 -0.00371 -0.00435
O18 0.00529 0.00888 0.00536
O19 0.00221 0.00057 0.00411
O20 -0.00034 -0.00055 0.00457
O21 0.00068 -0.00138 0.00363
O22 0.03329 -0.07769 0.01172
O23 -0.00038 -0.00148 0.00109
O24 0.00138 0.00129 -0.00393
O25 -0.00045 -0.00512 -0.00826
O26 -0.00329 0.00609 -0.00037
O27 -0.00099 0.00191 0.00633
O28 0.00076 0.00005 0.00470
O29 0.00210 -0.00111 0.00417
O30 0.00118 0.00244 -0.00334
O31 0.00218 -0.00176 0.00352
O32 -0.00117 0.00294 -0.00944
Mg1 0.00022 0.00161 -0.00458
Mg2 -0.00812 0.00051 -0.01308
Mg3 -0.00167 0.00021 -0.00357
Mg4 -0.00056 0.00134 0.00026

O8 moved by -0.00206 -0.00146 -0.01479
Li1 0.00020 0.00052 0.00231
Li2 -0.00031 -0.00607 -0.00282
Li3 0.00009 -0.00015 0.00245
Li4 0.00819 0.00691 0.00333
Li5 -0.00033 0.00007 -0.00055
Li6 0.00034 -0.00021 0.00165
Li7 -0.00049 -0.00190 -0.00181
Li8 -0.00726 0.00511 0.00214
Li9 0.00029 -0.00060 0.00112
Li10 0.00260 0.00102 -0.00295
Li11 -0.00066 0.00107 0.00330
Li12 -0.00007 -0.00051 -0.00063
Li13 -0.00586 0.00039 0.00833
Li14 -0.00047 0.00073 0.00238
Li15 -0.00318 0.01249 -0.00569
Li16 0.00026 -0.00553 0.00539
N1 -0.13642 0.06753 -0.40665
N2 -0.00160 0.00131 0.00377
N3 0.00297 -0.00315 -0.00664
N4 -0.00195 0.00139 0.00453
N5 0.00164 -0.00165 -0.00419
N6 0.00274 -0.00081 0.00809
N7 -0.00045 0.00021 -0.01868
N8 0.00333 -0.00153 0.00761
O1 -0.05216 -0.02069 -0.14919
O2 0.00428 0.00956 -0.00654
O3 0.00052 -0.00266 -0.00307
O4 -0.00031 0.00084 -0.00737
O5 0.00077 0.00002 -0.00372
O6 -0.00043 -0.00050 0.00141
O7 0.00106 0.00121 -0.00269
O8 0.22288 -0.13376 0.57518
O9 0.00101 0.00433 0.00257
O10 -0.00483 0.00751 -0.00748
O11 0.00017 -0.00185 -0.00198
O12 -0.00015 -0.00002 -0.00198
O13 0.00099 0.00018 -0.00243
O14 0.00081 -0.00127 0.00190
O15 0.00005 -0.00050 -0.00162
O16 -0.00130 0.00086 0.00426
O17 -0.00170 0.00279 0.00199
O18 -0.00637 -0.00785 -0.00656
O19 -0.00236 -0.00138 -0.00381
O20 -0.00042 0.00038 -0.00306
O21 -0.00184 0.00121 -0.00518
O22 -0.03280 0.07729 -0.01268
O23 0.00011 -0.00020 -0.00071
O24 -0.00109 -0.00034 0.00394
O25 -0.00022 0.00378 0.00646
O26 0.00323 -0.00762 -0.00149
O27 0.00170 -0.00062 -0.00456
O28 0.00026 -0.00117 -0.00350
O29 -0.00191 0.00057 -0.00469
O30 -0.00232 -0.00162 0.00331
O31 -0.00214 0.00088 -0.00329
O32 0.00092 -0.00239 0.00997
Mg1 0.00050 -0.00194 0.00543
Mg2 0.00935 -0.00126 0.01124
Mg3 0.00030 0.00049 0.00529
Mg4 -0.00015 -0.00098 -0.00117

O9 moved by 0.01500 0.00000 0.00000
Li1 -0.00008 0.00042 -0.00034
Li2 -0.00120 0.00169 -0.00139
Li3 0.00063 -0.00010 0.00067
Li4 -0.00096 0.00001 0.00017
Li5 0.00138 -0.00009 0.00131
Li6 0.00073 -0.00008 -0.00024
Li7 0.00030 0.00012 -0.00011
Li8 0.00117 -0.00056 0.00094
Li9 -0.00024 0.00023 -0.00007
Li10 -0.00023 -0.00018 -0.00055
Li11 -0.00019 -0.00019 0.00094
Li12 0.00921 -0.00337 -0.00094
Li13 -0.00007 -0.00012 -0.00075
Li14 -0.00011 -0.00009 0.00011
Li15 0.00048 -0.00198 0.00035
Li16 0.01084 0.00401 0.00206
N1 0.00282 -0.00442 -0.00159
N2 -0.00206 -0.00001 0.00411
N3 0.14736 -0.00621 -0.04033
N4 0.00164 0.00105 -0.00471
N5 -0.00275 -0.00082 0.00003
N6 -0.00010 0.00026 0.00000
N7 -0.00039 0.00356 0.00049
N8 0.00116 0.00002 0.00134
O1 -0.00074 0.00291 0.00119
O2 0.00055 0.00063 -0.00066
O3 0.00132 -0.00218 0.00442
O4 0.00053 0.00058 0.00054
O5 -0.00159 -0.00081 0.00124
O6 -0.00075 0.00088 0.00027
O7 0.00051 -0.00064 -0.00027
O8 -0.00101 0.00204 -0.00001
O9 -0.12063 -0.00283 0.07654
O10 -0.00022 -0.00165 -0.00164
O11 0.00140 0.00094 -0.00257
O12 0.00032 -0.00095 0.00010
O13 0.00131 0.00044 -0.00218
O14 -0.04175 0.02620 0.02023
O15 0.00092 -0.00118 0.00205
O16 -0.02593 -0.01625 -0.05498
O17 0.01421 -0.00043 0.00038
O18 -0.00131 0.00176 -0.00065
O19 0.00072 -0.00056 -0.00037
O20 -0.00067 -0.00004 0.00019
O21 -0.00073 -0.00008 -0.00115
O22 0.00128 0.00832 -0.00174
O23 0.00133 -0.00047 -0.00345
O24 0.00067 0.00080 0.00005
O25 -0.00018 -0.00201 -0.00125
O26 0.00060 -0.00037 -0.00102
O27 -0.00020 -0.00018 -0.00007
O28 0.00005 -0.00060 0.00009
O29 -0.00010 -0.00018 -0.00106
O30 0.00234 -0.00618 0.00070
O31 -0.00002 -0.00037 -0.00010
O32 0.00073 -0.00161 0.00252
Mg1 -0.00069 0.00016 0.00090
Mg2 0.00093 -0.00003 -0.00135
Mg3 -0.00045 0.00037 0.00135
Mg4 -0.00211 0.00045 0.00024

O9 moved by -0.01500 0.00000 0.00000
Li1 -0.00026 -0.00018 -0.00073
Li2 0.00098 -0.00179 0.00263
Li3 -0.00050 -0.00003 0.00017
Li4 0.00100 0.00000 -0.00021
Li5 -0.00155 0.00025 -0.00222
Li6 0.00000 0.00052 -0.00052
Li7 -0.00106 -0.00055 0.00087
Li8 -0.00125 0.00035 -0.00048
Li9 0.00052 -0.00022 -0.00126
Li10 0.00058 -0.00007 0.00164
Li11 0.00006 0.00017 0.00032
Li12 -0.00968 0.00416 0.00097
Li13 0.00020 0.00013 -0.00053
Li14 0.00009 0.00036 -0.00064
Li15 -0.00046 0.00176 0.00015
Li16 -0.01030 -0.00351 -0.00159
N1 -0.00395 0.00451 0.00030
N2 0.00129 0.00217 -0.00425
N3 -0.14752 0.00763 0.04448
N4 -0.00148 -0.00028 0.00115
N5 0.00260 0.00045 0.00376
N6 -0.00015 -0.00036 -0.00171
N7 0.00066 -0.00357 0.00119
N8 0.00001 -0.00017 -0.00006
O1 0.00087 -0.00210 -0.00149
O2 -0.00031 0.00119 -0.00172
O3 -0.00196 0.00300 -0.00200
O4 -0.00045 0.00091 0.00132
O5 0.00128 -0.00014 -0.00124
O6 0.00100 0.00001 -0.00014
O7 0.00068 -0.00016 0.00026
O8 0.00215 -0.00184 0.00159
O9 0.12256 -0.00226 -0.08250
O10 0.00100 0.00183 0.00025
O11 -0.00183 -0.00161 0.00303
O12 -0.00061 -0.00085 0.00238
O13 -0.00081 -0.00095 0.00214
O14 0.04246 -0.02402 -0.01994
O15 -0.00117 0.00011 -0.00213
O16 0.02444 0.01700 0.05487
O17 -0.01355 -0.00061 -0.00292
O18 0.00032 -0.00064 -0.00050
O19 -0.00088 -0.00020 0.00069
O20 -0.00009 -0.00010 0.00131
O21 -0.00044 -0.00007 -0.00044
O22 -0.00128 -0.00736 0.00154
O23 -0.00161 -0.00122 0.00386
O24 -0.00042 0.00013 -0.00012
O25 -0.00054 0.00075 -0.00046
O26 -0.00072 -0.00111 -0.00079
O27 0.00095 0.00154 0.00184
O28 0.00097 -0.00053 0.00111
O29 0.00026 -0.00034 0.00051
O30 -0.00361 0.00719 -0.00071
O31 0.00000 -0.00047 0.00028
O32 -0.00090 0.00218 -0.00199
Mg1 0.00141 -0.00048 -0.00007
Mg2 0.00042 -0.00068 -0.00043
Mg3 -0.00091 0.00030 0.00039
Mg4 0.00147 -0.00011 -0.00121

O9 moved by 0.00003 0.01500 0.00001
Li1 -0.00018 -0.00016 -0.00181
Li2 0.00475 -0.00386 -0.00632
Li3 -0.00048 0.00014 -0.00091
Li4 -0.00001 -0.00042 0.00098
Li5 -0.00139 0.00074 -0.00312
Li6 0.00018 0.00052 -0.00191
Li7 -0.00321 -0.00121 -0.00052
Li8 -0.00025 -0.00483 0.00751
Li9 0.00030 0.00007 -0.00193
Li10 0.00038 0.00017 0.00224
Li11 0.00010 0.00008 -0.00041
Li12 -0.00189 -0.00067 -0.00021
Li13 0.00004 -0.00036 -0.00051
Li14 0.00002 0.00004 -0.00131
Li15 -0.00003 0.00281 0.00235
Li16 0.00195 0.00051 0.00030
N1 0.00721 -0.01609 0.00086
N2 0.00176 0.00902 0.00028
N3 -0.00208 0.31218 0.17621
N4 0.00156 0.00832 -0.00274
N5 -0.00087 0.01217 0.01353
N6 -0.00127 -0.00368 -0.00651
N7 0.00084 -0.01118 0.00033
N8 0.00005 -0.00198 -0.00245
O1 -0.00231 0.00649 0.00185
O2 -0.00102 0.00175 0.00065
O3 -0.00292 0.00079 -0.00234
O4 -0.00047 0.00151 0.00289
O5 -0.00075 -0.00178 0.00134
O6 0.00005 -0.00480 -0.00137
O7 0.00025 0.00224 0.00100
O8 -0.00393 0.00590 -0.00331
O9 -0.00053 -0.42346 -0.30000
O10 0.00156 0.00265 0.00496
O11 0.00108 -0.00196 -0.00255
O12 -0.00041 -0.00144 0.00391
O13 -0.00047 -0.00221 0.00098
O14 0.01302 0.12838 0.09433
O15 0.00040 -0.00495 0.00280
O16 -0.01094 -0.04225 0.02582
O17 0.00033 -0.00685 -0.00829
O18 0.00060 -0.00149 0.00027
O19 0.00009 0.00174 0.00264
O20 -0.00029 -0.00067 0.00276
O21 -0.00028 -0.00006 0.00073
O22 0.00370 0.01739 -0.00483
O23 -0.00300 -0.00507 0.00315
O24 0.00044 -0.00089 -0.00423
O25 0.00097 0.00398 0.00058
O26 -0.00086 -0.00173 -0.00027
O27 0.00126 0.00831 0.00906
O28 0.00108 -0.00002 0.00274
O29 0.00080 0.00005 0.00272
O30 -0.00682 0.01267 -0.00124
O31 0.00001 0.00034 0.00053
O32 -0.00080 0.00433 -0.00342
Mg1 0.00130 -0.00026 -0.00259
Mg2 0.00064 -0.00176 -0.00075
Mg3 -0.00093 -0.00003 -0.00112
Mg4 0.00170 0.00080 -0.00333

O9 moved by -0.00003 -0.01500 -0.00001
Li1 -0.00016 0.00038 0.00076
Li2 -0.00510 0.00376 0.00774
Li3 0.00062 -0.00028 0.00179
Li4 0.00004 0.00037 -0.00106
Li5 0.00122 -0.00060 0.00222
Li6 0.00054 -0.00007 0.00117
Li7 0.00254 0.00076 0.00131
Li8 0.00018 0.00460 -0.00725
Li9 -0.00002 -0.00005 0.00062
Li10 -0.00004 -0.00037 -0.00117
Li11 -0.00023 -0.00010 0.00168
Li12 0.00154 0.00104 0.00012
Li13 0.00008 0.00038 -0.00075
Li14 -0.00004 0.00022 0.00079
Li15 0.00005 -0.00302 -0.00181
Li16 -0.00159 -0.00040 0.00002
N1 -0.00829 0.01619 -0.00222
N2 -0.00258 -0.00689 -0.00026
N3 0.00473 -0.32960 -0.19868
N4 -0.00143 -0.00751 -0.00060
N5 0.00078 -0.01302 -0.01016
N6 0.00102 0.00362 0.00482
N7 -0.00064 0.01132 0.00134
N8 0.00112 0.00182 0.00373
O1 0.00246 -0.00569 -0.00206
O2 0.00129 0.00009 -0.00308
O3 0.00229 0.00004 0.00464
O4 0.00056 -0.00003 -0.00108
O5 0.00049 0.00082 -0.00140
O6 0.00021 0.00589 0.00152
O7 0.00095 -0.00304 -0.00101
O8 0.00507 -0.00577 0.00484
O9 0.00021 0.44306 0.32524
O10 -0.00080 -0.00249 -0.00652
O11 -0.00148 0.00135 0.00293
O12 0.00013 -0.00035 -0.00147
O13 0.00099 0.00171 -0.00106
O14 -0.01364 -0.13233 -0.09963
O15 -0.00067 0.00388 -0.00294
O16 0.01010 0.04391 -0.02454
O17 0.00037 0.00600 0.00604
O18 -0.00160 0.00259 -0.00145
O19 -0.00024 -0.00251 -0.00231
O20 -0.00046 0.00053 -0.00129
O21 -0.00089 -0.00009 -0.00232
O22 -0.00349 -0.01631 0.00457
O23 0.00276 0.00336 -0.00284
O24 -0.00020 0.00185 0.00429
O25 -0.00171 -0.00529 -0.00229
O26 0.00076 0.00023 -0.00155
O27 -0.00053 -0.00684 -0.00719
O28 -0.00006 -0.00112 -0.00157
O29 -0.00064 -0.00057 -0.00328
O30 0.00546 -0.01169 0.00123
O31 -0.00002 -0.00117 -0.00035
O32 0.00065 -0.00379 0.00395
Mg1 -0.00059 -0.00007 0.00351
Mg2 0.00072 0.00110 -0.00096
Mg3 -0.00043 0.00071 0.00288
Mg4 -0.00236 -0.00048 0.00236

O9 moved by 0.00206 0.00146 0.01479
Li1 -0.00008 0.00065 -0.00292
Li2 0.00134 -0.00817 -0.00454
Li3 0.00012 0.00017 -0.00240
Li4 -0.00018 0.00142 0.00264
Li5 -0.00323 0.00039 -0.00561
Li6 0.00006 -0.00017 -0.00356
Li7 -0.00171 -0.00105 0.00049
Li8 -0.00009 0.00015 0.00772
Li9 0.00043 -0.00046 -0.00342
Li10 0.00005 0.00032 0.00199
Li11 0.00002 0.00044 -0.00166
Li12 0.00181 -0.00143 -0.00075
Li13 -0.00003 -0.00048 -0.00129
Li14 0.00005 0.00057 -0.00231
Li15 0.00081 0.00723 -0.00066
Li16 -0.00160 -0.00292 0.00072
N1 0.00306 -0.00810 0.00258
N2 0.00371 0.00901 -0.00549
N3 -0.01835 0.20465 0.39370
N4 0.00510 0.00546 -0.01335
N5 -0.00102 0.01282 0.02181
N6 -0.00213 -0.00335 -0.00764
N7 0.00236 -0.00651 0.00309
N8 -0.00024 -0.00164 -0.00310
O1 -0.00144 0.00312 -0.00181
O2 -0.00275 0.00452 0.00387
O3 0.00280 -0.00328 0.00825
O4 -0.00003 0.00094 0.00500
O5 -0.00356 -0.00224 0.00556
O6 -0.00073 -0.00450 -0.00306
O7 0.00030 0.00227 0.00143
O8 -0.00237 0.00385 -0.00244
O9 0.05738 -0.33201 -0.54476
O10 0.00220 0.00351 0.00453
O11 -0.00263 -0.00300 0.00104
O12 -0.00007 -0.00086 0.00780
O13 -0.00074 -0.00289 0.00384
O14 0.00760 0.08552 0.00403
O15 0.00180 -0.00551 0.00630
O16 -0.05128 0.03797 0.13424
O17 0.00371 -0.00824 -0.01229
O18 0.00154 -0.00281 0.00251
O19 0.00056 0.00223 0.00267
O20 -0.00071 -0.00012 0.00509
O21 -0.00016 -0.00023 0.00143
O22 -0.00103 0.00473 -0.00260
O23 -0.00583 -0.00466 0.00647
O24 0.00061 0.00049 -0.00766
O25 0.00015 0.00103 -0.00180
O26 -0.00233 -0.00312 0.00219
O27 0.00139 0.00945 0.01020
O28 0.00083 -0.00065 0.00488
O29 0.00107 -0.00004 0.00404
O30 -0.00197 0.00400 -0.00127
O31 0.00006 -0.00026 0.00058
O32 -0.00117 0.00258 -0.00308
Mg1 0.00009 -0.00102 -0.00592
Mg2 0.00072 -0.00098 -0.00209
Mg3 -0.00067 -0.00005 -0.00324
Mg4 0.00641 0.00128 -0.00998

O9 moved by -0.00206 -0.00146 -0.01479
Li1 -0.00026 -0.00042 0.00188
Li2 -0.00159 0.00830 0.00588
Li3 0.00001 -0.00031 0.00329
Li4 0.00021 -0.00143 -0.00268
Li5 0.00316 -0.00025 0.00482
Li6 0.00068 0.00060 0.00284
Li7 0.00097 0.00063 0.00023
Li8 0.00003 -0.00032 -0.00739
Li9 -0.00016 0.00048 0.00212
Li10 0.00028 -0.00055 -0.00099
Li11 -0.00014 -0.00048 0.00296
Li12 -0.00198 0.00182 0.00044
Li13 0.00017 0.00050 0.00000
Li14 -0.00007 -0.00030 0.00180
Li15 -0.00077 -0.00765 0.00112
Li16 0.00222 0.00342 -0.00037
N1 -0.00435 0.00848 -0.00389
N2 -0.00452 -0.00689 0.00546
N3 0.02521 -0.24029 -0.43287
N4 -0.00490 -0.00483 0.00995
N5 0.00087 -0.01379 -0.01860
N6 0.00191 0.00334 0.00613
N7 -0.00213 0.00672 -0.00143
N8 0.00143 0.00150 0.00445
O1 0.00164 -0.00243 0.00148
O2 0.00309 -0.00283 -0.00635
O3 -0.00339 0.00413 -0.00588
O4 0.00012 0.00053 -0.00320
O5 0.00326 0.00130 -0.00560
O6 0.00106 0.00562 0.00323
O7 0.00090 -0.00311 -0.00147
O8 0.00359 -0.00377 0.00411
O9 -0.06648 0.36927 0.58785
O10 -0.00147 -0.00344 -0.00601
O11 0.00220 0.00237 -0.00065
O12 -0.00022 -0.00093 -0.00546
O13 0.00128 0.00239 -0.00392
O14 -0.00712 -0.08512 -0.00349
O15 -0.00202 0.00450 -0.00636
O16 0.05353 -0.03975 -0.14029
O17 -0.00310 0.00746 0.01008
O18 -0.00259 0.00401 -0.00369
O19 -0.00072 -0.00302 -0.00239
O20 -0.00004 -0.00001 -0.00365
O21 -0.00102 0.00009 -0.00306
O22 0.00100 -0.00416 0.00251
O23 0.00549 0.00300 -0.00602
O24 -0.00029 0.00046 0.00781
O25 -0.00088 -0.00239 0.00006
O26 0.00228 0.00173 -0.00404
O27 -0.00069 -0.00806 -0.00849
O28 0.00020 -0.00048 -0.00372
O29 -0.00092 -0.00047 -0.00464
O30 0.00083 -0.00329 0.00131
O31 -0.00008 -0.00058 -0.00042
O32 0.00103 -0.00211 0.00371
Mg1 0.00063 0.00074 0.00686
Mg2 0.00064 0.00030 0.00031
Mg3 -0.00070 0.00072 0.00503
Mg4 -0.00730 -0.00097 0.00929

O10 moved by 0.01500 0.00000 0.00000
Li1 0.00306 0.00015 -0.00052
Li2 0.02165 -0.00004 0.00681
Li3 0.01191 0.00098 0.00084
Li4 -0.00079 -0.00003 0.00060
Li5 0.01094 -0.00036 -0.00069
Li6 0.00286 0.00016 -0.00034
Li7 0.01999 0.00066 -0.00502
Li8 0.00079 0.00037 0.00009
Li9 -0.00204 -0.00003 -0.00050
Li10 -0.00007 -0.00041 0.00010
Li11 0.00003 0.00046 -0.00014
Li12 0.00039 -0.00021 0.00034
Li13 -0.00568 0.00024 -0.00094
Li14 -0.00329 0.00020 -0.00012
Li15 0.00017 0.00004 0.00024
Li16 -0.00037 0.00012 -0.00001
N1 -0.00250 0.00083 -0.00498
N2 -0.00016 0.00086 0.00035
N3 0.00174 -0.00177 -0.00419
N4 -0.00067 0.00066 -0.00102
N5 -0.00117 -0.00040 0.00584
N6 -0.00061 -0.00059 -0.00088
N7 0.00559 -0.00163 0.00738
N8 0.00125 0.00097 0.00135
O1 0.00071 0.00110 0.00183
O2 0.04721 0.00144 -0.00114
O3 0.00005 -0.00006 0.00081
O4 0.00573 -0.01295 -0.01139
O5 -0.00088 -0.00043 -0.00062
O6 0.00146 0.00025 -0.00135
O7 0.00033 -0.00033 0.00001
O8 0.00284 -0.00210 0.00597
O9 -0.00040 0.00149 0.00163
O10 -0.19064 -0.00241 0.02909
O11 -0.00049 -0.00023 -0.00011
O12 0.00449 0.00780 -0.00524
O13 0.00125 -0.00025 -0.00023
O14 -0.00092 0.00106 0.00167
O15 -0.00007 -0.00044 -0.00025
O16 0.00031 0.00168 0.00331
O17 0.00042 -0.00129 -0.00345
O18 -0.00317 0.00072 -0.00023
O19 -0.00034 -0.00118 -0.00045
O20 0.00292 -0.00730 0.00563
O21 0.00047 -0.00003 -0.00091
O22 0.00136 -0.00177 0.00132
O23 -0.00013 -0.00074 0.00005
O24 0.00252 -0.00073 -0.00282
O25 -0.00143 -0.00237 -0.00389
O26 0.00244 -0.00064 -0.00088
O27 0.00057 0.00113 0.00100
O28 0.00485 0.01040 0.00900
O29 -0.00087 -0.00029 -0.00016
O30 -0.00302 0.00362 -0.00127
O31 0.00032 -0.00068 -0.00023
O32 0.00047 0.00429 -0.00721
Mg1 0.04549 -0.00028 -0.02346
Mg2 0.02233 0.00072 -0.00124
Mg3 -0.00054 -0.00042 0.00165
Mg4 -0.00864 -0.00002 -0.00105

O10 moved by -0.01500 0.00000 0.00000
Li1 -0.00340 0.00006 -0.00055
Li2 -0.02025 0.00014 -0.00404
Li3 -0.01322 -0.00103 -0.00110
Li4 0.00083 0.00002 -0.00065
Li5 -0.01107 0.00063 -0.00019
Li6 -0.00212 0.00031 -0.00041
Li7 -0.02269 -0.00100 0.00729
Li8 -0.00087 -0.00056 0.00028
Li9 0.00232 0.00003 -0.00081
Li10 0.00040 0.00017 0.00095
Li11 -0.00016 -0.00049 0.00142
Li12 -0.00032 0.00040 -0.00072
Li13 0.00582 -0.00014 -0.00030
Li14 0.00327 0.00008 -0.00040
Li15 -0.00014 -0.00031 0.00028
Li16 0.00033 -0.00011 0.00005
N1 0.00131 -0.00069 0.00367
N2 -0.00064 0.00128 -0.00041
N3 -0.00093 -0.00032 0.00424
N4 0.00080 0.00009 -0.00247
N5 0.00106 -0.00037 -0.00241
N6 0.00037 0.00050 -0.00079
N7 -0.00535 0.00169 -0.00569
N8 -0.00008 -0.00112 -0.00003
O1 -0.00055 -0.00032 -0.00212
O2 -0.04683 0.00042 -0.00130
O3 -0.00071 0.00095 0.00153
O4 -0.00576 0.01437 0.01311
O5 0.00060 -0.00053 0.00060
O6 -0.00117 0.00080 0.00152
O7 0.00087 -0.00049 -0.00003
O8 -0.00168 0.00224 -0.00435
O9 0.00082 -0.00087 -0.00203
O10 0.18986 0.00149 -0.02920
O11 0.00008 -0.00040 0.00051
O12 -0.00487 -0.00954 0.00759
O13 -0.00073 -0.00025 0.00016
O14 0.00115 0.00059 -0.00207
O15 -0.00022 -0.00061 0.00011
O16 -0.00085 -0.00117 -0.00322
O17 0.00023 0.00043 0.00115
O18 0.00216 0.00045 -0.00095
O19 0.00018 0.00039 0.00074
O20 -0.00360 0.00719 -0.00420
O21 -0.00165 -0.00012 -0.00069
O22 -0.00134 0.00260 -0.00149
O23 -0.00014 -0.00094 0.00032
O24 -0.00224 0.00170 0.00289
O25 0.00072 0.00108 0.00219
O26 -0.00254 -0.00083 -0.00095
O27 0.00015 0.00017 0.00072
O28 -0.00376 -0.01157 -0.00790
O29 0.00102 -0.00023 -0.00042
O30 0.00184 -0.00281 0.00130
O31 -0.00033 -0.00015 0.00041
O32 -0.00060 -0.00376 0.00778
Mg1 -0.04151 0.00021 0.02121
Mg2 -0.02098 -0.00102 -0.00041
Mg3 -0.00082 0.00110 0.00012
Mg4 0.00794 0.00020 0.00020

O10 moved by 0.00003 0.01500 0.00001
Li1 -0.00041 0.00008 -0.00463
Li2 0.00087 0.01427 0.00092
Li3 -0.00018 0.01467 0.00070
Li4 -0.00013 0.00163 0.00002
Li5 0.00024 -0.01237 0.00072
Li6 0.00060 -0.00136 0.00399
Li7 -0.00112 0.01290 0.00040
Li8 0.00019 0.00170 0.00016
Li9 0.00010 0.00006 0.00200
Li10 -0.00019 -0.00332 0.00031
Li11 0.00030 -0.00555 0.00069
Li12 0.00019 -0.00165 -0.00016
Li13 0.00026 -0.00009 0.00103
Li14 0.00043 0.00095 -0.00283
Li15 0.00034 -0.00339 0.00031
Li16 -0.00010 -0.00161 -0.00009
N1 0.00047 -0.00162 0.00557
N2 0.00031 0.00273 -0.00070
N3 0.00299 -0.00185 -0.00962
N4 0.00079 0.00186 -0.00230
N5 0.00230 0.00300 -0.00602
N6 0.00064 -0.00190 -0.00031
N7 0.00653 -0.00329 0.01114
N8 0.00150 -0.00208 0.00119
O1 -0.00036 -0.00059 -0.00264
O2 0.00085 -0.01127 -0.00173
O3 -0.00012 -0.00010 0.00108
O4 -0.01325 0.01127 0.01616
O5 -0.00030 -0.00131 -0.00002
O6 -0.00037 -0.00143 0.00140
O7 -0.00034 0.00111 0.00000
O8 -0.00377 0.00215 -0.00625
O9 -0.00155 0.00289 0.00332
O10 -0.00176 -0.15164 -0.01534
O11 -0.00018 -0.00091 0.00021
O12 0.01088 0.00946 -0.00981
O13 0.00006 -0.00136 0.00055
O14 0.00125 -0.00010 0.00302
O15 -0.00108 -0.00198 -0.00013
O16 0.00141 0.00147 0.00726
O17 0.00019 0.00076 0.00235
O18 -0.00037 0.01383 -0.00048
O19 0.00007 0.00032 0.00026
O20 -0.00766 0.01144 -0.00781
O21 -0.00081 0.00133 -0.00138
O22 -0.00056 0.00338 -0.00206
O23 -0.00088 -0.00228 0.00026
O24 -0.00470 0.00091 0.00608
O25 -0.00166 -0.00284 -0.00440
O26 0.00004 0.00583 -0.00058
O27 0.00046 0.00132 0.00096
O28 0.00931 0.00995 0.01067
O29 -0.00008 0.00085 -0.00079
O30 -0.00267 0.00418 -0.00162
O31 -0.00112 0.00136 0.00018
O32 0.00195 0.00557 -0.01130
Mg1 0.00202 0.02660 0.00006
Mg2 -0.00034 0.05863 0.01155
Mg3 -0.00127 -0.00958 0.00088
Mg4 -0.00022 -0.00296 -0.00244

O10 moved by -0.00003 -0.01500 -0.00001
Li1 0.00006 0.00012 0.00357
Li2 -0.00126 -0.01430 0.00039
Li3 0.00033 -0.01481 0.00016
Li4 0.00018 -0.00165 -0.00007
Li5 -0.00036 0.01356 -0.00180
Li6 0.00013 0.00182 -0.00471
Li7 0.00049 -0.01336 0.00033
Li8 -0.00027 -0.00190 0.00021
Li9 0.00019 -0.00004 -0.00333
Li10 0.00055 0.00309 0.00072
Li11 -0.00045 0.00552 0.00061
Li12 -0.00011 0.00185 -0.00022
Li13 -0.00013 0.00007 -0.00230
Li14 -0.00044 -0.00068 0.00229
Li15 -0.00034 0.00312 0.00019
Li16 0.00006 0.00163 0.00013
N1 -0.00161 0.00176 -0.00687
N2 -0.00109 -0.00058 0.00061
N3 -0.00214 -0.00019 0.00963
N4 -0.00066 -0.00111 -0.00120
N5 -0.00241 -0.00364 0.00945
N6 -0.00088 0.00181 -0.00136
N7 -0.00633 0.00337 -0.00950
N8 -0.00032 0.00193 0.00013
O1 0.00051 0.00138 0.00236
O2 -0.00060 0.01299 -0.00070
O3 -0.00054 0.00099 0.00127
O4 0.01345 -0.00978 -0.01449
O5 0.00002 0.00034 0.00001
O6 0.00064 0.00242 -0.00126
O7 0.00155 -0.00193 -0.00002
O8 0.00499 -0.00201 0.00789
O9 0.00194 -0.00227 -0.00372
O10 0.00278 0.15869 0.01570
O11 -0.00023 0.00029 0.00020
O12 -0.01105 -0.01124 0.01211
O13 0.00046 0.00085 -0.00059
O14 -0.00100 0.00171 -0.00343
O15 0.00079 0.00094 0.00000
O16 -0.00189 -0.00097 -0.00711
O17 0.00047 -0.00165 -0.00466
O18 -0.00065 -0.01273 -0.00071
O19 -0.00024 -0.00111 0.00003
O20 0.00682 -0.01157 0.00918
O21 -0.00037 -0.00148 -0.00022
O22 0.00056 -0.00255 0.00190
O23 0.00060 0.00059 0.00012
O24 0.00492 0.00002 -0.00598
O25 0.00095 0.00158 0.00272
O26 -0.00014 -0.00730 -0.00125
O27 0.00027 -0.00002 0.00075
O28 -0.00837 -0.01107 -0.00961
O29 0.00024 -0.00137 0.00021
O30 0.00148 -0.00338 0.00165
O31 0.00111 -0.00218 -0.00001
O32 -0.00215 -0.00506 0.01196
Mg1 -0.00156 -0.02693 0.00100
Mg2 0.00164 -0.06717 -0.01480
Mg3 -0.00006 0.01026 0.00092
Mg4 -0.00049 0.00336 0.00154

O10 moved by 0.00206 0.00146 0.01479
Li1 -0.00007 -0.00267 -0.00485
Li2 0.01136 0.00138 0.02240
Li3 0.00252 0.00201 0.01532
Li4 0.00039 -0.00090 -0.00379
Li5 0.00132 0.00246 0.01224
Li6 0.00057 0.00305 -0.00297
Li7 -0.00621 0.00051 0.01836
Li8 -0.00042 -0.00051 -0.00439
Li9 0.00005 -0.00007 -0.00206
Li10 0.00047 -0.00017 0.00358
Li11 -0.00064 -0.00114 0.00249
Li12 0.00050 -0.00076 -0.00390
Li13 -0.00031 0.00077 0.00486
Li14 0.00006 0.00050 -0.00277
Li15 -0.00047 -0.00062 0.00350
Li16 -0.00047 -0.00078 -0.00375
N1 -0.00159 0.00086 -0.00816
N2 0.00157 0.00072 -0.00726
N3 -0.00127 -0.01526 -0.00574
N4 0.00461 0.00259 -0.01220
N5 0.00058 -0.00268 -0.00447
N6 -0.00180 -0.00127 -0.00687
N7 -0.00456 0.00376 -0.00831
N8 -0.00124 -0.00104 -0.00567
O1 0.00028 0.00104 0.00302
O2 0.00641 -0.00020 -0.01466
O3 -0.00134 0.00304 0.00757
O4 -0.01227 0.01495 0.00425
O5 -0.00295 -0.00334 0.00785
O6 -0.00017 0.00234 0.00163
O7 0.00081 -0.00034 0.00179
O8 0.00548 -0.00297 0.00715
O9 -0.00099 0.00642 0.00525
O10 0.00200 -0.03060 -0.14376
O11 -0.00080 0.00164 0.00441
O12 -0.00662 -0.00824 -0.00011
O13 -0.00111 -0.00113 0.00403
O14 0.00604 0.00921 0.00752
O15 -0.00128 -0.00250 0.00258
O16 0.00259 0.00428 0.00182
O17 0.00091 0.00085 0.00243
O18 -0.00111 0.00223 -0.00750
O19 0.00033 0.00169 0.00433
O20 0.00420 -0.00831 0.00044
O21 0.00080 -0.00020 0.00279
O22 0.00098 -0.00209 0.00244
O23 -0.00056 -0.00140 0.00216
O24 -0.00389 0.00272 0.00274
O25 -0.00033 0.00054 0.00247
O26 0.00033 0.00024 -0.00790
O27 0.00090 0.00276 0.00488
O28 0.00847 0.01335 0.00363
O29 0.00100 -0.00049 0.00295
O30 0.00190 -0.00270 0.00148
O31 0.00017 -0.00063 0.00195
O32 -0.00272 -0.00541 0.00771
Mg1 -0.01453 0.00272 0.03795
Mg2 0.00292 0.01267 0.02678
Mg3 0.00040 -0.00148 0.00407
Mg4 -0.00121 -0.00143 0.00828

O10 moved by -0.00206 -0.00146 -0.01479
Li1 -0.00028 0.00296 0.00383
Li2 -0.00992 -0.00131 -0.01984
Li3 -0.00362 -0.00206 -0.01538
Li4 -0.00036 0.00090 0.00374
Li5 -0.00146 -0.00218 -0.01315
Li6 0.00015 -0.00266 0.00224
Li7 0.00473 -0.00093 -0.01725
Li8 0.00035 0.00034 0.00475
Li9 0.00023 0.00008 0.00074
Li10 -0.00014 -0.00006 -0.00252
Li11 0.00051 0.00112 -0.00121
Li12 -0.00042 0.00094 0.00352
Li13 0.00044 -0.00079 -0.00615
Li14 -0.00007 -0.00022 0.00225
Li15 0.00049 0.00034 -0.00297
Li16 0.00042 0.00078 0.00379
N1 0.00044 -0.00074 0.00685
N2 -0.00235 0.00142 0.00717
N3 0.00202 0.01294 0.00585
N4 -0.00453 -0.00191 0.00877
N5 -0.00070 0.00193 0.00794
N6 0.00155 0.00119 0.00518
N7 0.00481 -0.00366 0.01001
N8 0.00241 0.00089 0.00697
O1 -0.00012 -0.00026 -0.00332
O2 -0.00616 0.00194 0.01223
O3 0.00070 -0.00217 -0.00528
O4 0.01248 -0.01358 -0.00233
O5 0.00270 0.00244 -0.00799
O6 0.00045 -0.00131 -0.00150
O7 0.00040 -0.00050 -0.00181
O8 -0.00426 0.00309 -0.00554
O9 0.00138 -0.00571 -0.00562
O10 -0.00285 0.03067 0.14228
O11 0.00038 -0.00226 -0.00399
O12 0.00635 0.00645 0.00263
O13 0.00162 0.00062 -0.00408
O14 -0.00564 -0.00741 -0.00773
O15 0.00101 0.00150 -0.00274
O16 -0.00306 -0.00371 -0.00179
O17 -0.00025 -0.00173 -0.00476
O18 0.00010 -0.00107 0.00632
O19 -0.00048 -0.00247 -0.00403
O20 -0.00498 0.00820 0.00108
O21 -0.00197 0.00005 -0.00439
O22 -0.00097 0.00292 -0.00260
O23 0.00028 -0.00028 -0.00178
O24 0.00413 -0.00176 -0.00271
O25 -0.00041 -0.00184 -0.00420
O26 -0.00042 -0.00171 0.00607
O27 -0.00017 -0.00145 -0.00315
O28 -0.00756 -0.01463 -0.00242
O29 -0.00084 -0.00003 -0.00351
O30 -0.00309 0.00352 -0.00147
O31 -0.00018 -0.00021 -0.00177
O32 0.00252 0.00592 -0.00719
Mg1 0.01701 -0.00287 -0.03815
Mg2 -0.00155 -0.01361 -0.02838
Mg3 -0.00177 0.00217 -0.00231
Mg4 0.00050 0.00181 -0.00917

O13 moved by 0.01500 0.00000 0.00000
Li1 -0.00200 -0.00074 -0.00095
Li2 -0.00021 0.00013 0.00160
Li3 0.00108 0.00081 -0.00034
Li4 0.00330 0.00191 -0.00099
Li5 -0.00130 0.00007 0.00041
Li6 -0.00231 0.00099 -0.00113
Li7 -0.00026 0.00003 0.00131
Li8 -0.00279 0.00085 0.00095
Li9 0.00696 0.00392 -0.00265
Li10 0.00013 -0.00043 0.00117
Li11 0.00008 0.00017 0.00074
Li12 -0.00095 -0.00353 0.00399
Li13 0.00077 -0.00035 0.00034
Li14 0.00360 -0.00197 -0.00034
Li15 0.00001 -0.00028 0.00102
Li16 0.00030 -0.00001 -0.00062
N1 -0.00015 -0.00016 0.00036
N2 0.18039 0.05657 -0.12899
N3 -0.00028 -0.00132 0.00212
N4 0.00007 -0.00159 -0.00650
N5 -0.00150 0.00069 0.00628
N6 -0.00051 -0.00062 -0.00323
N7 0.00083 0.00014 0.00275
N8 0.00125 -0.00443 -0.00147
O1 -0.00010 0.00008 -0.00061
O2 -0.00075 0.00056 -0.00404
O3 0.00028 0.00080 0.00195
O4 0.00282 0.00488 -0.00404
O5 0.00565 -0.00172 0.00336
O6 -0.00041 0.00065 -0.00111
O7 0.00103 -0.00072 0.00050
O8 0.00040 0.00030 0.00007
O9 0.00125 -0.00042 -0.00128
O10 0.00137 -0.00013 -0.00223
O11 -0.02593 -0.01072 -0.04831
O12 0.00270 -0.00699 -0.00459
O13 -0.16719 -0.10934 0.22604
O14 0.00083 0.00111 -0.00077
O15 0.00498 0.00052 0.00204
O16 -0.00004 0.00065 -0.00143
O17 -0.00115 -0.00125 -0.00479
O18 0.00060 0.00089 -0.00182
O19 -0.00159 0.00410 0.00253
O20 0.00020 0.00160 0.00336
O21 -0.00100 0.00105 0.00019
O22 -0.00015 0.00081 -0.00032
O23 -0.00773 0.06069 -0.05090
O24 0.00129 0.00060 -0.00204
O25 -0.00059 -0.00159 -0.00210
O26 -0.00111 -0.00057 -0.00202
O27 0.00131 0.00152 0.00213
O28 0.00078 -0.00157 0.00253
O29 0.00083 -0.00060 0.00112
O30 -0.00064 0.00060 -0.00058
O31 -0.00091 0.00436 0.00074
O32 -0.00042 0.00041 -0.00090
Mg1 -0.00367 -0.00149 0.00874
Mg2 -0.00073 -0.00039 0.00061
Mg3 -0.00068 -0.00032 0.00064
Mg4 0.00196 0.00074 0.00147

O13 moved by -0.01500 0.00000 0.00000
Li1 0.00164 0.00100 -0.00010
Li2 -0.00007 -0.00014 -0.00031
Li3 -0.00095 -0.00096 0.00122
Li4 -0.00332 -0.00192 0.00095
Li5 0.00116 0.00007 -0.00130
Li6 0.00307 -0.00057 0.00040
Li7 -0.00047 -0.00048 -0.00059
Li8 0.00279 -0.00109 -0.00059
Li9 -0.00674 -0.00388 0.00136
Li10 0.00022 0.00020 -0.00013
Li11 -0.00022 -0.00021 0.00055
Li12 0.00101 0.00377 -0.00440
Li13 -0.00063 0.00039 -0.00164
Li14 -0.00355 0.00248 -0.00016
Li15 0.00001 0.00000 -0.00052
Li16 -0.00034 0.00001 0.00069
N1 -0.00103 0.00030 -0.00170
N2 -0.18089 -0.05183 0.12272
N3 0.00109 -0.00082 -0.00210
N4 -0.00013 0.00241 0.00306
N5 0.00139 -0.00143 -0.00286
N6 0.00027 0.00056 0.00161
N7 -0.00059 -0.00007 -0.00112
N8 -0.00005 0.00428 0.00280
O1 0.00026 0.00070 0.00032
O2 0.00104 0.00123 0.00168
O3 -0.00098 0.00007 0.00031
O4 -0.00274 -0.00344 0.00587
O5 -0.00595 0.00083 -0.00354
O6 0.00069 0.00037 0.00126
O7 0.00018 -0.00012 -0.00053
O8 0.00078 -0.00015 0.00155
O9 -0.00087 0.00105 0.00091
O10 -0.00061 0.00027 0.00078
O11 0.02445 0.01022 0.04889
O12 -0.00299 0.00528 0.00707
O13 0.16981 0.10493 -0.21938
O14 -0.00057 0.00057 0.00043
O15 -0.00542 -0.00153 -0.00227
O16 -0.00050 -0.00015 0.00153
O17 0.00182 0.00038 0.00250
O18 -0.00160 0.00024 0.00067
O19 0.00143 -0.00489 -0.00226
O20 -0.00096 -0.00170 -0.00189
O21 -0.00018 -0.00120 -0.00181
O22 0.00017 0.00002 0.00015
O23 0.00642 -0.06166 0.05060
O24 -0.00103 0.00034 0.00211
O25 -0.00013 0.00030 0.00041
O26 0.00101 -0.00091 0.00022
O27 -0.00061 -0.00025 -0.00044
O28 0.00029 0.00037 -0.00130
O29 -0.00068 0.00009 -0.00173
O30 -0.00057 0.00023 0.00062
O31 0.00092 -0.00520 -0.00058
O32 0.00027 0.00010 0.00151
Mg1 0.00444 0.00121 -0.00783
Mg2 0.00205 -0.00030 -0.00240
Mg3 -0.00067 0.00103 0.00114
Mg4 -0.00268 -0.00043 -0.00239

O13 moved by 0.00003 0.01500 0.00001
Li1 0.00049 -0.00063 -0.00080
Li2 -0.00035 0.00022 0.00118
Li3 0.00250 0.00209 0.00298
Li4 -0.00042 0.00019 -0.00101
Li5 -0.00014 0.00030 -0.00073
Li6 -0.00096 0.00024 -0.00161
Li7 -0.00012 0.00001 0.00086
Li8 0.00033 0.00002 0.00038
Li9 0.00242 -0.00444 -0.00614
Li10 0.00019 -0.00039 0.00076
Li11 -0.00016 -0.00103 0.00072
Li12 0.00089 -0.00423 0.00605
Li13 -0.00014 -0.00043 0.00045
Li14 -0.00148 0.01518 -0.00094
Li15 -0.00003 -0.00042 0.00049
Li16 -0.00039 -0.00057 0.00054
N1 -0.00021 -0.00047 -0.00013
N2 0.05909 0.22798 -0.09920
N3 0.00058 0.00166 0.00231
N4 0.00013 0.00922 -0.00531
N5 -0.00035 0.00181 0.00342
N6 0.00021 -0.00608 -0.00396
N7 0.00050 -0.00100 0.00106
N8 0.00441 -0.01096 0.00054
O1 0.00008 0.00041 -0.00028
O2 0.00023 -0.00043 -0.00398
O3 0.00011 -0.00092 0.00139
O4 0.00226 0.00266 -0.00190
O5 -0.00098 -0.00270 0.00267
O6 0.00004 -0.00053 -0.00012
O7 -0.00070 0.00238 0.00039
O8 0.00044 0.00029 0.00037
O9 0.00090 -0.00166 -0.00279
O10 0.00038 -0.00103 -0.00150
O11 -0.01710 -0.04322 0.04658
O12 -0.00190 -0.00078 0.00442
O13 -0.10933 -0.28931 0.16542
O14 -0.00037 -0.00016 -0.00022
O15 -0.00222 -0.00409 -0.00033
O16 0.00013 -0.00013 -0.00129
O17 -0.00003 -0.00182 -0.00293
O18 -0.00066 0.00202 -0.00110
O19 -0.00204 0.00552 0.00325
O20 0.00105 0.00114 0.00446
O21 -0.00170 0.00347 -0.00164
O22 -0.00010 0.00086 -0.00026
O23 0.06935 0.07658 -0.11519
O24 0.00026 0.00023 -0.00076
O25 -0.00046 -0.00037 -0.00072
O26 -0.00001 0.00043 -0.00127
O27 0.00227 0.00475 0.00311
O28 -0.00243 0.00402 -0.00445
O29 0.00035 0.00076 0.00049
O30 -0.00081 0.00128 -0.00030
O31 0.00076 0.01142 0.00137
O32 -0.00026 0.00061 -0.00019
Mg1 -0.00483 0.00174 0.00529
Mg2 0.00097 -0.00059 0.00056
Mg3 -0.00047 -0.00215 0.00075
Mg4 -0.00018 0.00113 -0.00116

O13 moved by -0.00003 -0.01500 -0.00001
Li1 -0.00083 0.00087 -0.00024
Li2 0.00007 -0.00024 0.00011
Li3 -0.00242 -0.00232 -0.00214
Li4 0.00038 -0.00027 0.00096
Li5 0.00001 -0.00016 -0.00014
Li6 0.00170 0.00020 0.00086
Li7 -0.00062 -0.00045 -0.00015
Li8 -0.00031 -0.00029 -0.00004
Li9 -0.00211 0.00479 0.00482
Li10 0.00015 0.00017 0.00028
Li11 0.00003 0.00102 0.00055
Li12 -0.00081 0.00445 -0.00642
Li13 0.00027 0.00047 -0.00176
Li14 0.00140 -0.01667 0.00120
Li15 0.00006 0.00015 0.00002
Li16 0.00035 0.00059 -0.00048
N1 -0.00097 0.00060 -0.00121
N2 -0.05757 -0.22560 0.09481
N3 0.00023 -0.00375 -0.00226
N4 -0.00005 -0.00851 0.00202
N5 0.00026 -0.00250 -0.00002
N6 -0.00045 0.00600 0.00229
N7 -0.00027 0.00107 0.00056
N8 -0.00328 0.01090 0.00078
O1 0.00008 0.00038 0.00000
O2 0.00006 0.00227 0.00164
O3 -0.00078 0.00177 0.00088
O4 -0.00224 -0.00133 0.00378
O5 0.00071 0.00180 -0.00280
O6 0.00024 0.00153 0.00029
O7 0.00191 -0.00321 -0.00042
O8 0.00074 -0.00015 0.00125
O9 -0.00049 0.00226 0.00238
O10 0.00037 0.00118 0.00006
O11 0.01626 0.04292 -0.04529
O12 0.00164 -0.00103 -0.00201
O13 0.10525 0.28815 -0.15851
O14 0.00062 0.00182 -0.00012
O15 0.00193 0.00308 0.00015
O16 -0.00066 0.00063 0.00137
O17 0.00069 0.00093 0.00063
O18 -0.00037 -0.00090 -0.00006
O19 0.00191 -0.00636 -0.00301
O20 -0.00181 -0.00131 -0.00302
O21 0.00053 -0.00363 0.00003
O22 0.00011 -0.00002 0.00009
O23 -0.06687 -0.07595 0.11156
O24 0.00000 0.00070 0.00084
O25 -0.00026 -0.00091 -0.00096
O26 -0.00007 -0.00192 -0.00054
O27 -0.00154 -0.00345 -0.00140
O28 0.00350 -0.00527 0.00571
O29 -0.00021 -0.00128 -0.00108
O30 -0.00039 -0.00044 0.00033
O31 -0.00087 -0.01254 -0.00129
O32 0.00011 -0.00009 0.00080
Mg1 0.00575 -0.00226 -0.00465
Mg2 0.00039 -0.00008 -0.00237
Mg3 -0.00090 0.00286 0.00099
Mg4 -0.00054 -0.00083 0.00027

O13 moved by 0.00206 0.00146 0.01479
Li1 -0.00086 0.00168 0.00160
Li2 0.00035 -0.00041 -0.00176
Li3 -0.00554 -0.00030 -0.00879
Li4 -0.00646 -0.00464 -0.00217
Li5 0.00019 0.00005 -0.00242
Li6 0.00177 -0.00073 0.00269
Li7 -0.00093 -0.00051 -0.00219
Li8 0.00757 -0.00672 -0.00297
Li9 -0.00128 -0.01146 0.00544
Li10 0.00021 0.00030 -0.00124
Li11 -0.00031 0.00002 0.00074
Li12 0.00008 0.00468 -0.00442
Li13 0.00025 0.00088 -0.00299
Li14 0.00095 0.00576 0.00234
Li15 0.00007 0.00030 -0.00141
Li16 -0.00008 0.00060 0.00032
N1 -0.00185 -0.00013 -0.00420
N2 -0.08787 -0.05631 0.38321
N3 0.00304 0.00086 -0.00652
N4 -0.00042 -0.00023 0.01650
N5 0.00231 0.00009 -0.00598
N6 0.00146 0.00108 0.00452
N7 -0.00152 -0.00117 -0.00486
N8 0.00339 0.00089 0.00677
O1 0.00043 0.00186 0.00191
O2 -0.00025 0.00166 0.00618
O3 -0.00018 -0.00396 -0.00603
O4 -0.00486 -0.00525 0.00618
O5 0.00269 0.00185 -0.00874
O6 0.00057 -0.00082 0.00245
O7 0.00018 0.00047 -0.00123
O8 0.00118 -0.00036 0.00303
O9 -0.00171 0.00105 0.00347
O10 0.00033 0.00049 0.00300
O11 -0.05774 0.01871 0.13722
O12 -0.00456 0.00615 0.00566
O13 0.17560 0.10923 -0.52796
O14 -0.00205 -0.00068 0.00298
O15 -0.00029 0.00176 -0.00286
O16 -0.00164 -0.00102 0.00426
O17 0.00129 0.00078 0.00342
O18 -0.00026 -0.00017 0.00290
O19 0.00025 -0.00324 -0.00205
O20 0.00308 0.00741 0.00214
O21 -0.00182 -0.00033 -0.00476
O22 0.00031 -0.00014 0.00071
O23 -0.03464 -0.06247 0.00097
O24 -0.00136 -0.00016 0.00375
O25 0.00042 0.00221 0.00305
O26 -0.00006 -0.00123 0.00200
O27 -0.00148 -0.00234 -0.00198
O28 0.00503 -0.00940 0.00657
O29 -0.00092 0.00051 -0.00389
O30 -0.00055 0.00068 0.00141
O31 0.00051 0.00297 -0.00188
O32 0.00083 -0.00012 0.00363
Mg1 0.00798 0.00006 -0.00956
Mg2 0.00051 -0.00021 -0.00460
Mg3 -0.00042 0.00129 0.00149
Mg4 -0.00092 -0.00176 -0.00506

O13 moved by -0.00206 -0.00146 -0.01479
Li1 0.00053 -0.00145 -0.00265
Li2 -0.00064 0.00041 0.00309
Li3 0.00570 0.00020 0.00968
Li4 0.00661 0.00472 0.00210
Li5 -0.00034 0.00008 0.00156
Li6 -0.00106 0.00116 -0.00344
Li7 0.00021 0.00007 0.00295
Li8 -0.00779 0.00666 0.00340
Li9 0.00159 0.01158 -0.00669
Li10 0.00013 -0.00054 0.00231
Li11 0.00019 -0.00005 0.00055
Li12 0.00001 -0.00451 0.00402
Li13 -0.00012 -0.00085 0.00173
Li14 -0.00104 -0.00558 -0.00268
Li15 -0.00005 -0.00058 0.00194
Li16 0.00003 -0.00061 -0.00030
N1 0.00068 0.00028 0.00290
N2 0.10509 0.07305 -0.41942
N3 -0.00230 -0.00309 0.00665
N4 0.00043 0.00087 -0.02004
N5 -0.00245 -0.00086 0.00950
N6 -0.00171 -0.00118 -0.00620
N7 0.00178 0.00129 0.00658
N8 -0.00218 -0.00115 -0.00545
O1 -0.00027 -0.00109 -0.00222
O2 0.00053 0.00010 -0.00859
O3 -0.00044 0.00487 0.00839
O4 0.00491 0.00660 -0.00434
O5 -0.00296 -0.00281 0.00870
O6 -0.00030 0.00188 -0.00233
O7 0.00101 -0.00131 0.00122
O8 0.00000 0.00050 -0.00143
O9 0.00213 -0.00039 -0.00388
O10 0.00044 -0.00037 -0.00448
O11 0.06074 -0.01981 -0.14309
O12 0.00424 -0.00785 -0.00321
O13 -0.19694 -0.12459 0.56871
O14 0.00237 0.00241 -0.00341
O15 0.00004 -0.00274 0.00274
O16 0.00114 0.00156 -0.00424
O17 -0.00064 -0.00164 -0.00576
O18 -0.00076 0.00133 -0.00410
O19 -0.00042 0.00251 0.00238
O20 -0.00379 -0.00744 -0.00061
O21 0.00064 0.00021 0.00315
O22 -0.00029 0.00098 -0.00088
O23 0.03490 0.06130 0.00062
O24 0.00165 0.00111 -0.00374
O25 -0.00116 -0.00355 -0.00481
O26 -0.00003 -0.00023 -0.00385
O27 0.00221 0.00366 0.00371
O28 -0.00399 0.00820 -0.00541
O29 0.00109 -0.00103 0.00333
O30 -0.00064 0.00013 -0.00140
O31 -0.00051 -0.00370 0.00208
O32 -0.00099 0.00063 -0.00308
Mg1 -0.00732 -0.00037 0.01041
Mg2 0.00086 -0.00045 0.00288
Mg3 -0.00094 -0.00065 0.00029
Mg4 0.00022 0.00207 0.00416

O14 moved by 0.01500 0.00000 0.00000
Li1 -0.00018 -0.00006 -0.00047
Li2 0.00764 -0.00062 -0.00573
Li3 -0.00049 -0.00004 0.00027
Li4 -0.00148 -0.00064 0.00036
Li5 0.00122 0.00153 0.00056
Li6 0.00053 0.00038 -0.00026
Li7 -0.00438 -0.00158 -0.00265
Li8 0.00232 -0.00142 0.00127
Li9 -0.00002 0.00022 -0.00030
Li10 0.00078 -0.00001 -0.00007
Li11 -0.00046 -0.00021 0.00136
Li12 0.00223 0.00007 -0.00165
Li13 0.00000 -0.00017 -0.00054
Li14 -0.00002 -0.00010 0.00002
Li15 -0.00172 -0.00488 0.00168
Li16 -0.00083 -0.00004 -0.00019
N1 0.00021 -0.00164 0.00018
N2 -0.00009 0.00522 0.00310
N3 0.16638 0.12058 -0.02807
N4 0.00072 0.00004 -0.00238
N5 -0.00199 0.00185 0.00496
N6 0.00009 -0.00079 -0.00097
N7 0.00028 -0.00503 -0.00224
N8 0.00078 -0.00042 0.00090
O1 0.00113 -0.00308 0.00120
O2 0.00150 0.00007 -0.00200
O3 0.00076 0.00110 0.00311
O4 -0.00012 0.00170 0.00074
O5 -0.00070 -0.00054 0.00057
O6 0.00734 -0.00174 0.00043
O7 0.00041 0.00011 -0.00010
O8 -0.00035 -0.00033 0.00030
O9 -0.04217 0.01329 0.01168
O10 -0.00064 0.00119 0.00520
O11 0.00126 -0.00318 -0.00540
O12 -0.00018 -0.00168 0.00029
O13 0.00096 -0.00074 -0.00231
O14 -0.13679 -0.19631 0.06105
O15 0.00003 -0.00039 0.00008
O16 -0.00786 0.06888 -0.04133
O17 -0.00056 -0.00013 -0.00153
O18 -0.00225 0.00288 -0.00277
O19 -0.00008 -0.00037 0.00015
O20 -0.00038 -0.00080 0.00038
O21 -0.00070 0.00001 -0.00105
O22 0.00059 0.00120 -0.00020
O23 -0.00057 -0.00222 -0.00009
O24 0.00611 -0.00140 -0.00101
O25 0.00238 0.00512 0.00038
O26 0.00120 -0.00028 -0.00166
O27 0.00027 0.00103 0.00114
O28 0.00036 0.00053 0.00011
O29 0.00004 -0.00004 -0.00038
O30 -0.00227 0.00391 0.00062
O31 0.00004 -0.00015 -0.00002
O32 0.00022 0.00155 0.00060
Mg1 0.00135 0.00030 0.00049
Mg2 0.00081 -0.00288 -0.00101
Mg3 0.00006 0.00053 0.00185
Mg4 -0.00276 0.00066 0.00138

O14 moved by -0.01500 0.00000 0.00000
Li1 -0.00016 0.00030 -0.00057
Li2 -0.00789 0.00051 0.00687
Li3 0.00064 -0.00010 0.00061
Li4 0.00152 0.00065 -0.00042
Li5 -0.00137 -0.00141 -0.00143
Li6 0.00020 0.00005 -0.00047
Li7 0.00371 0.00118 0.00345
Li8 -0.00235 0.00131 -0.00112
Li9 0.00030 -0.00021 -0.00101
Li10 -0.00045 -0.00024 0.00113
Li11 0.00033 0.00019 -0.00008
Li12 -0.00223 0.00012 0.00129
Li13 0.00013 0.00020 -0.00074
Li14 -0.00001 0.00038 -0.00053
Li15 0.00174 0.00467 -0.00120
Li16 0.00089 0.00009 0.00028
N1 -0.00142 0.00191 -0.00145
N2 -0.00070 -0.00314 -0.00319
N3 -0.16721 -0.12064 0.02750
N4 -0.00061 0.00061 -0.00108
N5 0.00174 -0.00270 -0.00168
N6 -0.00033 0.00073 -0.00067
N7 -0.00004 0.00517 0.00388
N8 0.00039 0.00029 0.00042
O1 -0.00091 0.00370 -0.00152
O2 -0.00124 0.00173 -0.00043
O3 -0.00138 -0.00017 -0.00070
O4 0.00021 -0.00024 0.00108
O5 0.00042 -0.00039 -0.00061
O6 -0.00701 0.00291 -0.00029
O7 0.00079 -0.00096 0.00007
O8 0.00154 0.00046 0.00132
O9 0.04204 -0.01356 -0.01237
O10 0.00143 -0.00106 -0.00672
O11 -0.00168 0.00259 0.00591
O12 -0.00010 -0.00009 0.00214
O13 -0.00045 0.00024 0.00227
O14 0.14029 0.19584 -0.05962
O15 -0.00031 -0.00060 -0.00024
O16 0.00629 -0.06745 0.04077
O17 0.00122 -0.00069 -0.00071
O18 0.00125 -0.00176 0.00162
O19 -0.00008 -0.00041 0.00014
O20 -0.00038 0.00068 0.00108
O21 -0.00047 -0.00015 -0.00056
O22 -0.00058 -0.00047 0.00004
O23 0.00031 0.00056 0.00046
O24 -0.00602 0.00245 0.00105
O25 -0.00313 -0.00647 -0.00209
O26 -0.00131 -0.00120 -0.00014
O27 0.00045 0.00025 0.00055
O28 0.00066 -0.00169 0.00106
O29 0.00011 -0.00049 -0.00022
O30 0.00109 -0.00311 -0.00059
O31 -0.00005 -0.00070 0.00019
O32 -0.00037 -0.00106 0.00000
Mg1 -0.00064 -0.00061 0.00041
Mg2 0.00056 0.00224 -0.00074
Mg3 -0.00143 0.00014 -0.00010
Mg4 0.00208 -0.00036 -0.00229

O14 moved by 0.00003 0.01500 0.00001
Li1 -0.00032 -0.00033 -0.00025
Li2 0.00338 0.00592 -0.00664
Li3 -0.00055 -0.00015 -0.00002
Li4 0.00061 -0.00033 0.00240
Li5 0.00229 0.00228 0.00213
Li6 0.00053 0.00062 -0.00023
Li7 -0.00477 -0.00047 -0.00398
Li8 -0.00133 -0.00082 0.00212
Li9 0.00003 0.00019 -0.00034
Li10 0.00070 -0.00097 -0.00069
Li11 -0.00031 -0.00041 0.00182
Li12 0.00744 -0.00418 -0.00416
Li13 0.00039 -0.00095 -0.00154
Li14 0.00012 -0.00010 0.00013
Li15 -0.00090 -0.00991 0.00276
Li16 -0.00816 -0.00554 -0.00435
N1 0.00456 -0.02021 -0.00339
N2 0.00068 0.00712 0.00281
N3 0.13156 0.56596 -0.03150
N4 -0.00007 0.00837 0.00051
N5 -0.00028 0.01918 0.00405
N6 0.00033 -0.00409 -0.00235
N7 0.00091 -0.01297 -0.00591
N8 0.00128 -0.00172 0.00126
O1 -0.00723 0.01720 0.00196
O2 0.00023 -0.00205 0.00017
O3 -0.00098 -0.00410 -0.00341
O4 -0.00018 0.00229 0.00092
O5 -0.00010 -0.00157 -0.00128
O6 -0.00301 -0.00902 0.00038
O7 0.00012 0.00290 -0.00055
O8 -0.00386 0.01135 0.00231
O9 0.02606 0.13350 0.07143
O10 0.00062 -0.00082 0.00781
O11 0.00020 -0.00458 -0.00341
O12 -0.00023 -0.00248 -0.00045
O13 0.00054 -0.00126 -0.00157
O14 -0.20966 -0.79554 0.05020
O15 -0.00007 -0.00463 0.00090
O16 0.06204 0.07757 -0.08020
O17 0.00076 -0.00602 -0.00590
O18 -0.00260 0.00473 -0.00299
O19 -0.00014 0.00040 0.00026
O20 -0.00028 -0.00152 0.00030
O21 -0.00097 0.00038 -0.00145
O22 -0.00090 0.01344 -0.00088
O23 -0.00154 -0.00349 0.00086
O24 0.00162 -0.00323 0.00245
O25 0.00597 0.01108 0.00259
O26 0.00235 0.00209 -0.00343
O27 0.00059 0.00336 0.00341
O28 0.00047 0.00131 -0.00007
O29 -0.00009 0.00062 -0.00010
O30 -0.00402 0.00821 0.00083
O31 -0.00032 0.00062 -0.00040
O32 0.00003 0.00305 0.00091
Mg1 0.00151 0.00068 -0.00049
Mg2 0.00003 -0.00428 -0.00317
Mg3 -0.00023 0.00069 0.00258
Mg4 -0.00486 0.00264 0.00488

O14 moved by -0.00003 -0.01500 -0.00001
Li1 -0.00002 0.00055 -0.00080
Li2 -0.00344 -0.00598 0.00757
Li3 0.00068 0.00001 0.00089
Li4 -0.00057 0.00029 -0.00242
Li5 -0.00238 -0.00210 -0.00297
Li6 0.00020 -0.00016 -0.00051
Li7 0.00400 -0.00002 0.00469
Li8 0.00122 0.00016 -0.00091
Li9 0.00024 -0.00017 -0.00096
Li10 -0.00036 0.00075 0.00174
Li11 0.00018 0.00038 -0.00053
Li12 -0.00719 0.00431 0.00369
Li13 -0.00026 0.00097 0.00026
Li14 -0.00014 0.00036 -0.00064
Li15 0.00092 0.00950 -0.00221
Li16 0.00794 0.00544 0.00432
N1 -0.00566 0.02013 0.00203
N2 -0.00144 -0.00480 -0.00278
N3 -0.10875 -0.50022 0.02652
N4 0.00019 -0.00745 -0.00392
N5 0.00008 -0.01963 -0.00041
N6 -0.00059 0.00394 0.00063
N7 -0.00071 0.01288 0.00751
N8 -0.00010 0.00154 0.00005
O1 0.00753 -0.01654 -0.00209
O2 0.00006 0.00379 -0.00258
O3 0.00028 0.00487 0.00559
O4 0.00027 -0.00080 0.00091
O5 -0.00017 0.00061 0.00120
O6 0.00322 0.00994 -0.00022
O7 0.00108 -0.00367 0.00054
O8 0.00505 -0.01131 -0.00081
O9 -0.02397 -0.12716 -0.06906
O10 0.00015 0.00098 -0.00918
O11 -0.00055 0.00386 0.00365
O12 -0.00006 0.00067 0.00285
O13 -0.00001 0.00072 0.00145
O14 0.18366 0.72276 -0.04608
O15 -0.00021 0.00351 -0.00102
O16 -0.06020 -0.07494 0.07761
O17 -0.00010 0.00503 0.00347
O18 0.00155 -0.00354 0.00178
O19 -0.00002 -0.00116 0.00005
O20 -0.00048 0.00136 0.00117
O21 -0.00021 -0.00052 -0.00016
O22 0.00089 -0.01252 0.00071
O23 0.00124 0.00174 -0.00048
O24 -0.00122 0.00409 -0.00241
O25 -0.00676 -0.01242 -0.00421
O26 -0.00239 -0.00351 0.00156
O27 0.00013 -0.00199 -0.00161
O28 0.00056 -0.00243 0.00124
O29 0.00025 -0.00113 -0.00046
O30 0.00280 -0.00731 -0.00079
O31 0.00030 -0.00144 0.00057
O32 -0.00019 -0.00250 -0.00034
Mg1 -0.00078 -0.00097 0.00138
Mg2 0.00133 0.00356 0.00140
Mg3 -0.00113 -0.00002 -0.00081
Mg4 0.00405 -0.00228 -0.00567

O14 moved by 0.00206 0.00146 0.01479
Li1 -0.00017 0.00029 -0.00155
Li2 -0.00153 -0.00073 0.01234
Li3 -0.00032 -0.00005 -0.00094
Li4 -0.00039 0.00056 0.00099
Li5 -0.00081 0.00088 -0.00236
Li6 0.00028 0.00010 -0.00162
Li7 -0.00229 -0.00155 -0.00012
Li8 0.00114 -0.00386 0.01577
Li9 0.00020 -0.00030 -0.00176
Li10 0.00055 0.00047 0.00089
Li11 -0.00031 0.00015 -0.00021
Li12 0.00384 -0.00146 -0.00128
Li13 0.00005 -0.00006 -0.00092
Li14 0.00006 0.00048 -0.00113
Li15 -0.00111 0.00339 -0.00036
Li16 -0.00354 -0.00133 -0.00043
N1 0.00110 -0.00051 0.00324
N2 -0.00008 -0.00092 -0.00401
N3 0.00538 0.03741 0.18576
N4 0.00197 -0.00164 -0.00664
N5 -0.00036 0.00109 0.01015
N6 -0.00097 -0.00029 -0.00298
N7 0.00098 -0.00198 0.00170
N8 0.00014 0.00002 -0.00041
O1 0.00100 -0.00297 -0.00167
O2 -0.00129 0.00157 0.00090
O3 0.00188 0.00309 0.00696
O4 -0.00016 0.00109 0.00269
O5 -0.00123 -0.00072 0.00257
O6 0.00122 -0.00035 -0.00152
O7 0.00062 -0.00055 0.00071
O8 -0.00054 0.00199 -0.00125
O9 0.01656 0.11147 -0.00040
O10 0.00209 0.00328 0.00788
O11 -0.00362 0.00185 0.00559
O12 -0.00020 -0.00106 0.00367
O13 -0.00020 -0.00046 0.00280
O14 0.02147 -0.05138 -0.23027
O15 0.00003 0.00004 0.00110
O16 -0.04483 -0.09413 0.00511
O17 0.00037 -0.00239 -0.00476
O18 -0.00004 -0.00019 0.00023
O19 0.00011 0.00012 0.00065
O20 -0.00050 -0.00024 0.00263
O21 -0.00040 -0.00022 -0.00001
O22 0.00010 0.00082 -0.00159
O23 -0.00060 -0.00062 0.00107
O24 0.00321 -0.00043 -0.00296
O25 -0.00003 0.00013 -0.00163
O26 -0.00133 -0.00228 0.00123
O27 0.00066 0.00201 0.00256
O28 0.00061 -0.00036 0.00229
O29 0.00054 -0.00043 0.00127
O30 -0.00182 0.00253 -0.00040
O31 0.00010 -0.00080 0.00030
O32 -0.00046 0.00111 -0.00104
Mg1 0.00104 -0.00036 -0.00285
Mg2 0.00058 -0.00179 -0.00131
Mg3 -0.00015 0.00037 -0.00059
Mg4 0.00141 0.00009 -0.00406

O14 moved by -0.00206 -0.00146 -0.01479
Li1 -0.00017 -0.00006 0.00050
Li2 0.00188 0.00028 -0.01211
Li3 0.00046 -0.00009 0.00182
Li4 0.00042 -0.00057 -0.00106
Li5 0.00064 -0.00075 0.00144
Li6 0.00045 0.00033 0.00087
Li7 0.00158 0.00112 0.00090
Li8 -0.00124 0.00294 -0.01473
Li9 0.00008 0.00031 0.00044
Li10 -0.00022 -0.00069 0.00018
Li11 0.00018 -0.00017 0.00148
Li12 -0.00382 0.00170 0.00093
Li13 0.00008 0.00009 -0.00035
Li14 -0.00008 -0.00020 0.00062
Li15 0.00115 -0.00354 0.00086
Li16 0.00357 0.00140 0.00051
N1 -0.00230 0.00087 -0.00443
N2 -0.00072 0.00300 0.00391
N3 -0.00581 -0.04389 -0.18548
N4 -0.00183 0.00227 0.00315
N5 0.00024 -0.00199 -0.00674
N6 0.00072 0.00022 0.00132
N7 -0.00073 0.00226 0.00013
N8 0.00103 -0.00015 0.00171
O1 -0.00076 0.00359 0.00135
O2 0.00158 0.00026 -0.00333
O3 -0.00243 -0.00214 -0.00445
O4 0.00025 0.00037 -0.00086
O5 0.00094 -0.00022 -0.00259
O6 -0.00092 0.00148 0.00166
O7 0.00059 -0.00030 -0.00073
O8 0.00172 -0.00186 0.00281
O9 -0.01632 -0.10864 -0.00052
O10 -0.00136 -0.00319 -0.00952
O11 0.00312 -0.00245 -0.00507
O12 -0.00009 -0.00072 -0.00122
O13 0.00073 -0.00004 -0.00284
O14 -0.02129 0.05530 0.22994
O15 -0.00031 -0.00101 -0.00124
O16 0.04518 0.09563 -0.00463
O17 0.00029 0.00155 0.00249
O18 -0.00095 0.00127 -0.00137
O19 -0.00027 -0.00090 -0.00035
O20 -0.00025 0.00011 -0.00116
O21 -0.00077 0.00007 -0.00159
O22 -0.00009 -0.00008 0.00141
O23 0.00033 -0.00104 -0.00071
O24 -0.00302 0.00144 0.00299
O25 -0.00079 -0.00158 -0.00011
O26 0.00120 0.00078 -0.00302
O27 0.00007 -0.00073 -0.00086
O28 0.00041 -0.00079 -0.00111
O29 -0.00038 -0.00009 -0.00185
O30 0.00066 -0.00179 0.00041
O31 -0.00011 -0.00005 -0.00012
O32 0.00031 -0.00060 0.00159
Mg1 -0.00032 0.00004 0.00375
Mg2 0.00078 0.00112 -0.00044
Mg3 -0.00122 0.00031 0.00234
Mg4 -0.00207 0.00020 0.00310

O18 moved by 0.01500 0.00000 0.00000
Li1 0.00303 0.00021 -0.00058
Li2 -0.00028 -0.00024 0.00101
Li3 0.00019 0.00036 0.00120
Li4 -0.00073 -0.00019 0.00007
Li5 0.01071 0.00007 -0.00024
Li6 0.00286 0.00021 -0.00041
Li7 -0.00029 0.00003 0.00036
Li8 0.00072 0.00016 -0.00035
Li9 -0.00206 0.00000 -0.00076
Li10 0.02036 -0.00033 -0.00432
Li11 0.01305 0.00100 -0.00077
Li12 0.00050 -0.00025 -0.00015
Li13 -0.00587 -0.00003 -0.00018
Li14 -0.00325 0.00021 -0.00037
Li15 0.02285 -0.00013 0.00744
Li16 -0.00047 0.00007 -0.00049
N1 -0.00272 0.00129 -0.00669
N2 0.00042 0.00064 -0.00053
N3 0.00422 0.00024 -0.00488
N4 -0.00059 0.00049 -0.00179
N5 -0.00135 -0.00100 0.00529
N6 -0.00080 -0.00078 -0.00178
N7 0.00249 -0.00038 0.00675
N8 0.00080 0.00053 0.00055
O1 0.00033 0.00153 0.00321
O2 0.00261 0.00099 -0.00125
O3 0.00008 0.00006 0.00116
O4 0.00412 0.01222 -0.00798
O5 -0.00109 -0.00036 -0.00013
O6 0.00113 0.00202 -0.00101
O7 0.00029 -0.00024 0.00028
O8 0.00419 0.00186 0.00606
O9 -0.00061 0.00142 0.00191
O10 -0.00229 0.00020 -0.00099
O11 -0.00067 0.00025 0.00053
O12 0.00326 -0.00777 -0.00343
O13 0.00136 -0.00040 0.00009
O14 -0.00162 -0.00124 0.00073
O15 0.00004 -0.00031 0.00000
O16 -0.00003 -0.00271 0.00486
O17 0.00080 -0.00094 -0.00256
O18 -0.18957 0.00064 -0.02854
O19 -0.00012 -0.00068 0.00019
O20 0.00397 0.00874 0.00737
O21 0.00032 -0.00014 -0.00067
O22 0.00159 0.00007 0.00160
O23 -0.00029 -0.00089 0.00031
O24 0.00156 0.00199 -0.00323
O25 -0.00118 -0.00192 -0.00340
O26 0.04685 -0.00011 -0.00110
O27 0.00051 0.00134 0.00147
O28 0.00664 -0.01368 0.01224
O29 -0.00057 -0.00021 0.00036
O30 -0.00185 0.00077 -0.00215
O31 0.00032 -0.00072 0.00011
O32 0.00085 -0.00220 -0.00567
Mg1 0.00044 -0.00091 -0.00033
Mg2 0.02238 -0.00068 0.00018
Mg3 0.04083 -0.00001 0.02143
Mg4 -0.00840 -0.00016 0.00001

O18 moved by -0.01500 0.00000 0.00000
Li1 -0.00337 0.00004 -0.00049
Li2 0.00001 0.00023 0.00031
Li3 -0.00005 -0.00050 -0.00032
Li4 0.00077 0.00018 -0.00012
Li5 -0.01084 -0.00005 -0.00064
Li6 -0.00212 0.00021 -0.00035
Li7 -0.00045 -0.00047 0.00039
Li8 -0.00079 -0.00034 0.00071
Li9 0.00233 0.00002 -0.00055
Li10 -0.02169 -0.00005 0.00682
Li11 -0.01174 -0.00111 0.00092
Li12 -0.00043 0.00043 -0.00023
Li13 0.00599 -0.00003 -0.00106
Li14 0.00322 0.00005 -0.00015
Li15 -0.02082 -0.00029 -0.00539
Li16 0.00044 -0.00007 0.00052
N1 0.00155 -0.00119 0.00536
N2 -0.00121 0.00150 0.00045
N3 -0.00342 -0.00239 0.00496
N4 0.00070 0.00024 -0.00167
N5 0.00125 0.00028 -0.00184
N6 0.00054 0.00071 0.00008
N7 -0.00226 0.00051 -0.00508
N8 0.00038 -0.00068 0.00078
O1 -0.00017 -0.00073 -0.00348
O2 -0.00233 0.00079 -0.00119
O3 -0.00073 0.00081 0.00116
O4 -0.00411 -0.01071 0.00974
O5 0.00082 -0.00058 0.00008
O6 -0.00087 -0.00100 0.00116
O7 0.00091 -0.00060 -0.00030
O8 -0.00303 -0.00168 -0.00442
O9 0.00102 -0.00078 -0.00230
O10 0.00304 -0.00010 -0.00048
O11 0.00025 -0.00088 -0.00012
O12 -0.00361 0.00595 0.00581
O13 -0.00084 -0.00011 -0.00014
O14 0.00188 0.00290 -0.00109
O15 -0.00032 -0.00071 -0.00014
O16 -0.00052 0.00322 -0.00479
O17 -0.00015 0.00006 0.00025
O18 0.18998 0.00165 0.02869
O19 -0.00004 -0.00010 0.00010
O20 -0.00464 -0.00892 -0.00596
O21 -0.00150 0.00000 -0.00095
O22 -0.00159 0.00079 -0.00175
O23 0.00001 -0.00079 0.00006
O24 -0.00128 -0.00106 0.00330
O25 0.00045 0.00060 0.00168
O26 -0.04704 -0.00144 -0.00074
O27 0.00022 -0.00003 0.00027
O28 -0.00551 0.01261 -0.01118
O29 0.00074 -0.00033 -0.00091
O30 0.00069 0.00003 0.00214
O31 -0.00033 -0.00012 0.00006
O32 -0.00097 0.00274 0.00628
Mg1 0.00029 0.00061 0.00123
Mg2 -0.02100 -0.00040 -0.00182
Mg3 -0.04540 0.00044 -0.02279
Mg4 0.00767 0.00062 -0.00086

O18 moved by 0.00003 0.01500 0.00001
Li1 -0.00050 -0.00045 0.00352
Li2 -0.00040 -0.00315 -0.00009
Li3 0.00042 -0.00559 0.00073
Li4 0.00006 -0.00144 0.00001
Li5 0.00083 -0.01406 -0.00173
Li6 0.00064 -0.00085 -0.00478
Li7 -0.00005 -0.00347 -0.00014
Li8 -0.00016 -0.00167 0.00034
Li9 -0.00031 0.00051 -0.00331
Li10 0.00115 0.01400 0.00072
Li11 -0.00026 0.01467 0.00020
Li12 -0.00021 0.00170 0.00002
Li13 0.00006 -0.00011 -0.00220
Li14 0.00009 0.00057 0.00235
Li15 -0.00107 0.01302 0.00041
Li16 0.00014 0.00149 0.00027
N1 -0.00358 0.00550 -0.00873
N2 -0.00144 -0.00093 0.00104
N3 -0.00571 -0.00489 0.00994
N4 -0.00106 -0.00155 -0.00047
N5 -0.00131 -0.00224 0.00824
N6 -0.00128 0.00229 -0.00194
N7 -0.00384 0.00274 -0.01039
N8 -0.00019 0.00188 -0.00007
O1 0.00040 0.00111 0.00336
O2 0.00022 0.00737 -0.00119
O3 -0.00038 0.00079 0.00081
O4 0.00907 0.01248 -0.01014
O5 0.00015 0.00073 -0.00088
O6 0.00077 0.00372 -0.00197
O7 0.00167 -0.00227 0.00005
O8 0.00661 0.00006 0.00850
O9 0.00140 -0.00170 -0.00361
O10 0.00050 0.01337 -0.00040
O11 -0.00025 0.00023 0.00007
O12 -0.00717 0.00938 0.00898
O13 0.00059 0.00120 -0.00097
O14 0.00245 0.00496 -0.00166
O15 0.00084 0.00125 -0.00021
O16 -0.00121 0.00489 -0.00918
O17 0.00068 -0.00138 -0.00356
O18 -0.00139 -0.15855 0.01776
O19 -0.00012 -0.00103 0.00010
O20 0.01056 0.01043 0.01230
O21 -0.00036 -0.00134 -0.00008
O22 0.00082 -0.00241 0.00098
O23 0.00098 0.00103 0.00007
O24 0.00359 0.00219 -0.00576
O25 0.00153 0.00109 0.00266
O26 0.00068 -0.01280 -0.00088
O27 0.00034 0.00003 0.00101
O28 -0.01267 0.00965 -0.01387
O29 0.00048 -0.00162 0.00075
O30 -0.00069 -0.00239 0.00251
O31 0.00077 -0.00196 0.00008
O32 -0.00276 0.00158 0.01090
Mg1 -0.00027 -0.01003 0.00090
Mg2 -0.00091 0.06757 -0.01474
Mg3 0.00175 0.02724 0.00162
Mg4 -0.00068 -0.00278 0.00178

O18 moved by -0.00003 -0.01500 -0.00001
Li1 0.00016 0.00071 -0.00457
Li2 0.00010 0.00315 0.00139
Li3 -0.00027 0.00546 0.00017
Li4 -0.00002 0.00144 -0.00006
Li5 -0.00098 0.01326 0.00067
Li6 0.00009 0.00127 0.00406
Li7 -0.00067 0.00304 0.00087
Li8 0.00008 0.00149 0.00002
Li9 0.00058 -0.00051 0.00198
Li10 -0.00070 -0.01421 0.00033
Li11 0.00012 -0.01470 0.00106
Li12 0.00029 -0.00152 -0.00039
Li13 0.00006 0.00017 0.00093
Li14 -0.00012 -0.00028 -0.00288
Li15 0.00099 -0.01327 0.00009
Li16 -0.00018 -0.00149 -0.00023
N1 0.00241 -0.00528 0.00739
N2 0.00065 0.00307 -0.00111
N3 0.00654 0.00274 -0.00990
N4 0.00117 0.00227 -0.00299
N5 0.00116 0.00150 -0.00477
N6 0.00102 -0.00235 0.00023
N7 0.00402 -0.00254 0.01200
N8 0.00136 -0.00202 0.00137
O1 -0.00024 -0.00034 -0.00363
O2 0.00007 -0.00558 -0.00124
O3 -0.00026 0.00009 0.00151
O4 -0.00890 -0.01102 0.01184
O5 -0.00042 -0.00168 0.00084
O6 -0.00048 -0.00269 0.00213
O7 -0.00046 0.00143 -0.00007
O8 -0.00538 0.00006 -0.00683
O9 -0.00100 0.00237 0.00323
O10 0.00025 -0.01320 -0.00108
O11 -0.00017 -0.00087 0.00033
O12 0.00697 -0.01117 -0.00665
O13 -0.00006 -0.00171 0.00092
O14 -0.00218 -0.00330 0.00129
O15 -0.00112 -0.00226 0.00007
O16 0.00073 -0.00440 0.00930
O17 -0.00002 0.00051 0.00125
O18 0.00031 0.15257 -0.01707
O19 -0.00004 0.00025 0.00020
O20 -0.01143 -0.01058 -0.01097
O21 -0.00081 0.00119 -0.00151
O22 -0.00081 0.00321 -0.00116
O23 -0.00125 -0.00270 0.00031
O24 -0.00335 -0.00124 0.00583
O25 -0.00223 -0.00239 -0.00436
O26 -0.00074 0.01141 -0.00094
O27 0.00039 0.00128 0.00073
O28 0.01359 -0.01081 0.01490
O29 -0.00031 0.00108 -0.00128
O30 -0.00048 0.00314 -0.00253
O31 -0.00078 0.00112 0.00009
O32 0.00256 -0.00107 -0.01021
Mg1 0.00096 0.00973 0.00003
Mg2 0.00215 -0.06029 0.01146
Mg3 -0.00286 -0.02652 0.00030
Mg4 -0.00004 0.00301 -0.00267

O18 moved by 0.00206 0.00146 0.01479
Li1 0.00054 0.00284 -0.00376
Li2 -0.00054 -0.00066 0.00361
Li3 0.00077 -0.00007 0.00250
Li4 0.00027 -0.00146 -0.00361
Li5 0.00178 -0.00517 0.01147
Li6 0.00095 -0.00272 -0.00401
Li7 0.00023 -0.00134 0.00347
Li8 -0.00033 -0.00123 -0.00385
Li9 -0.00054 0.00024 -0.00263
Li10 -0.00503 0.00173 0.02042
Li11 0.00060 0.00106 0.01547
Li12 0.00008 0.00010 -0.00467
Li13 -0.00104 -0.00083 0.00492
Li14 -0.00078 -0.00006 -0.00227
Li15 0.01226 0.00100 0.02039
Li16 -0.00007 -0.00040 -0.00379
N1 -0.00279 -0.00071 -0.01087
N2 0.00171 0.00027 -0.00639
N3 0.00451 0.00214 -0.00791
N4 0.00155 -0.00055 -0.00744
N5 0.00008 0.00004 -0.00265
N6 -0.00477 0.00182 -0.01166
N7 0.00110 -0.01382 -0.00687
N8 -0.00134 -0.00053 -0.00674
O1 -0.00044 0.00240 0.00554
O2 0.00047 0.00155 -0.00810
O3 -0.00064 0.00229 0.00485
O4 -0.00517 -0.00859 -0.00027
O5 -0.00127 -0.00077 0.00297
O6 -0.00027 -0.00028 0.00153
O7 0.00162 -0.00216 0.00287
O8 0.00746 0.00338 0.00713
O9 0.00014 0.00111 0.00278
O10 0.00038 0.00149 -0.00771
O11 -0.00078 0.00194 0.00440
O12 -0.00508 0.00693 0.00109
O13 -0.00079 -0.00065 0.00362
O14 -0.00205 -0.00140 0.00112
O15 -0.00044 -0.00066 0.00157
O16 0.00159 -0.00473 0.00601
O17 0.00048 -0.00047 0.00063
O18 -0.05361 0.00306 -0.14717
O19 0.00022 0.00150 0.00450
O20 0.00955 0.01208 0.00368
O21 0.00112 -0.00078 0.00323
O22 0.00094 0.00135 0.00219
O23 -0.00052 -0.00132 0.00203
O24 -0.00264 -0.00128 0.00262
O25 0.00146 0.00590 0.00513
O26 0.00677 -0.00230 -0.01434
O27 0.00175 0.00348 0.00758
O28 0.01156 -0.01552 0.00391
O29 0.00265 -0.00308 0.00796
O30 -0.00702 0.00804 0.00822
O31 0.00031 -0.00083 0.00213
O32 -0.00382 0.00498 0.00430
Mg1 -0.00086 -0.00041 0.00349
Mg2 0.00434 -0.00191 0.02532
Mg3 0.02531 0.00281 0.04378
Mg4 -0.00197 0.00116 0.00831

O18 moved by -0.00206 -0.00146 -0.01479
Li1 -0.00089 -0.00266 0.00271
Li2 0.00026 0.00064 -0.00228
Li3 -0.00064 -0.00006 -0.00163
Li4 -0.00023 0.00144 0.00355
Li5 -0.00193 0.00513 -0.01244
Li6 -0.00023 0.00322 0.00329
Li7 -0.00096 0.00088 -0.00272
Li8 0.00025 0.00103 0.00422
Li9 0.00082 -0.00023 0.00131
Li10 0.00454 -0.00205 -0.01883
Li11 -0.00010 -0.00112 -0.01466
Li12 0.00000 0.00010 0.00428
Li13 0.00117 0.00089 -0.00620
Li14 0.00076 0.00033 0.00174
Li15 -0.01066 -0.00141 -0.01896
Li16 0.00003 0.00042 0.00382
N1 0.00161 0.00084 0.00951
N2 -0.00249 0.00188 0.00630
N3 -0.00371 -0.00426 0.00799
N4 -0.00142 0.00128 0.00395
N5 -0.00022 -0.00077 0.00615
N6 0.00456 -0.00195 0.01004
N7 -0.00083 0.01372 0.00860
N8 0.00251 0.00039 0.00804
O1 0.00058 -0.00161 -0.00580
O2 -0.00019 0.00023 0.00568
O3 -0.00001 -0.00140 -0.00252
O4 0.00527 0.01005 0.00220
O5 0.00100 -0.00018 -0.00301
O6 0.00056 0.00132 -0.00139
O7 -0.00043 0.00136 -0.00291
O8 -0.00622 -0.00317 -0.00550
O9 0.00028 -0.00049 -0.00319
O10 0.00038 -0.00137 0.00623
O11 0.00036 -0.00257 -0.00399
O12 0.00483 -0.00874 0.00140
O13 0.00130 0.00013 -0.00366
O14 0.00231 0.00307 -0.00150
O15 0.00016 -0.00038 -0.00171
O16 -0.00207 0.00521 -0.00596
O17 0.00018 -0.00043 -0.00297
O18 0.05498 -0.00103 0.14731
O19 -0.00038 -0.00227 -0.00419
O20 -0.01043 -0.01235 -0.00217
O21 -0.00230 0.00063 -0.00482
O22 -0.00092 -0.00051 -0.00237
O23 0.00024 -0.00037 -0.00165
O24 0.00290 0.00222 -0.00261
O25 -0.00217 -0.00713 -0.00682
O26 -0.00681 0.00087 0.01252
O27 -0.00104 -0.00218 -0.00590
O28 -0.01064 0.01450 -0.00265
O29 -0.00252 0.00260 -0.00864
O30 0.00568 -0.00710 -0.00805
O31 -0.00032 -0.00001 -0.00195
O32 0.00361 -0.00442 -0.00378
Mg1 0.00158 0.00011 -0.00259
Mg2 -0.00296 0.00093 -0.02696
Mg3 -0.03028 -0.00232 -0.04466
Mg4 0.00127 -0.00091 -0.00923

O22 moved by 0.01500 0.00000 0.00000
Li1 -0.00021 0.00007 -0.00067
Li2 -0.00183 0.00500 -0.00052
Li3 0.00046 -0.00017 -0.00010
Li4 0.00233 0.00008 0.00145
Li5 -0.00016 0.00028 -0.00052
Li6 0.00038 0.00023 -0.00047
Li7 0.00023 -0.00036 0.00103
Li8 -0.00103 -0.00001 0.00048
Li9 0.00010 0.00045 -0.00088
Li10 -0.00450 0.00155 0.00389
Li11 0.00070 -0.00025 0.00058
Li12 -0.00147 0.00079 -0.00066
Li13 0.00139 -0.00149 -0.00165
Li14 0.00004 -0.00026 -0.00058
Li15 0.00650 -0.00081 0.00350
Li16 0.00238 0.00145 -0.00143
N1 0.16990 -0.12385 0.02617
N2 -0.00017 0.00145 -0.00037
N3 0.00122 0.00084 -0.00059
N4 0.00027 0.00111 -0.00155
N5 0.00023 0.00481 0.00486
N6 0.00039 0.00023 -0.00033
N7 -0.00133 -0.00362 -0.00253
N8 0.00104 -0.00435 -0.00221
O1 -0.04170 -0.01393 -0.01266
O2 -0.00142 -0.00157 0.00101
O3 -0.00041 0.00004 0.00082
O4 -0.00004 0.00140 0.00204
O5 -0.00014 -0.00069 0.00001
O6 -0.00163 -0.00302 -0.00055
O7 0.00083 -0.00055 -0.00017
O8 -0.00456 -0.06963 0.04171
O9 0.00146 0.00383 -0.00178
O10 0.00174 -0.00049 0.00013
O11 -0.00022 -0.00030 0.00027
O12 -0.00020 -0.00195 0.00160
O13 0.00010 -0.00036 0.00030
O14 0.00073 -0.00011 -0.00008
O15 -0.00035 -0.00106 0.00000
O16 -0.00118 0.00106 0.00060
O17 0.00306 -0.00633 -0.00241
O18 0.00109 0.00138 0.00005
O19 0.00118 0.00256 0.00551
O20 -0.00006 -0.00119 0.00098
O21 0.00005 0.00050 0.00125
O22 -0.14292 0.20226 -0.05617
O23 -0.00009 -0.00116 0.00032
O24 0.00041 -0.00089 -0.00031
O25 -0.00130 -0.00055 -0.00005
O26 -0.00066 -0.00190 -0.00709
O27 0.00136 0.00014 -0.00068
O28 0.00084 0.00021 0.00078
O29 -0.00038 -0.00024 -0.00067
O30 0.00671 0.00351 -0.00039
O31 -0.00054 0.00106 0.00034
O32 0.00577 0.00237 0.00112
Mg1 -0.00033 0.00017 -0.00094
Mg2 -0.00183 -0.00086 -0.00275
Mg3 -0.00210 0.00026 0.00127
Mg4 -0.00016 0.00284 -0.00032

O22 moved by -0.01500 0.00000 0.00000
Li1 -0.00013 0.00015 -0.00037
Li2 0.00155 -0.00494 0.00180
Li3 -0.00031 0.00002 0.00097
Li4 -0.00222 -0.00008 -0.00148
Li5 0.00002 -0.00013 -0.00035
Li6 0.00035 0.00021 -0.00027
Li7 -0.00096 -0.00010 -0.00028
Li8 0.00085 -0.00014 -0.00007
Li9 0.00018 -0.00043 -0.00043
Li10 0.00478 -0.00173 -0.00278
Li11 -0.00083 0.00023 0.00070
Li12 0.00155 -0.00059 0.00027
Li13 -0.00125 0.00150 0.00037
Li14 -0.00006 0.00052 0.00007
Li15 -0.00653 0.00047 -0.00312
Li16 -0.00246 -0.00137 0.00126
N1 -0.16948 0.12636 -0.02816
N2 -0.00062 0.00070 0.00030
N3 -0.00040 -0.00285 0.00071
N4 -0.00017 -0.00036 -0.00189
N5 -0.00033 -0.00547 -0.00142
N6 -0.00064 -0.00039 -0.00134
N7 0.00172 0.00356 0.00401
N8 0.00015 0.00415 0.00351
O1 0.04242 0.01380 0.01208
O2 0.00169 0.00334 -0.00342
O3 -0.00024 0.00082 0.00148
O4 0.00013 0.00008 -0.00021
O5 -0.00013 -0.00025 -0.00007
O6 0.00189 0.00401 0.00070
O7 0.00037 -0.00024 0.00013
O8 0.00677 0.07077 -0.04076
O9 -0.00110 -0.00337 0.00134
O10 -0.00096 0.00062 -0.00158
O11 -0.00020 -0.00033 0.00013
O12 -0.00008 0.00014 0.00083
O13 0.00042 -0.00015 -0.00037
O14 -0.00045 0.00168 -0.00029
O15 0.00007 0.00001 -0.00015
O16 0.00065 -0.00058 -0.00053
O17 -0.00238 0.00540 0.00009
O18 -0.00209 -0.00024 -0.00123
O19 -0.00134 -0.00331 -0.00512
O20 -0.00070 0.00104 0.00049
O21 -0.00122 -0.00064 -0.00284
O22 0.13969 -0.20394 0.05781
O23 -0.00019 -0.00053 0.00006
O24 -0.00015 0.00180 0.00038
O25 0.00056 -0.00069 -0.00158
O26 0.00053 0.00041 0.00521
O27 -0.00065 0.00120 0.00248
O28 0.00018 -0.00134 0.00038
O29 0.00053 -0.00027 0.00010
O30 -0.00791 -0.00254 0.00041
O31 0.00052 -0.00188 -0.00017
O32 -0.00575 -0.00174 -0.00054
Mg1 0.00103 -0.00049 0.00183
Mg2 0.00315 0.00015 0.00097
Mg3 0.00074 0.00043 0.00051
Mg4 -0.00056 -0.00248 -0.00057

O22 moved by 0.00003 0.01500 0.00001
Li1 0.00003 0.00038 -0.00037
Li2 0.00067 -0.01005 0.00284
Li3 -0.00008 0.00012 0.00135
Li4 -0.00723 -0.00436 -0.00392
Li5 -0.00033 -0.00095 -0.00138
Li6 0.00036 -0.00006 -0.00004
Li7 -0.00082 -0.00105 -0.00089
Li8 0.00797 -0.00581 -0.00415
Li9 0.00016 -0.00037 -0.00035
Li10 0.00518 -0.00044 -0.00405
Li11 -0.00073 0.00041 0.00010
Li12 -0.00044 -0.00014 0.00223
Li13 -0.00230 0.00220 0.00186
Li14 -0.00027 0.00047 0.00000
Li15 -0.00443 0.00535 -0.00900
Li16 0.00121 -0.00086 0.00239
N1 -0.13709 0.57407 -0.02971
N2 -0.00104 -0.00055 0.00058
N3 -0.00467 -0.02115 -0.00231
N4 -0.00058 -0.00357 -0.00308
N5 -0.00113 -0.01322 -0.00508
N6 0.00014 0.00782 0.00147
N7 0.00042 0.01958 0.00325
N8 -0.00068 0.00597 0.00309
O1 -0.02610 0.13210 0.07186
O2 0.00207 0.00524 -0.00360
O3 -0.00055 0.00304 0.00354
O4 0.00010 -0.00050 -0.00094
O5 0.00006 0.00042 0.00009
O6 0.00364 0.00819 0.00090
O7 0.00035 -0.00443 0.00107
O8 -0.06298 0.07764 -0.07795
O9 0.00797 0.01709 0.00163
O10 -0.00183 0.00306 -0.00328
O11 -0.00016 0.00045 0.00030
O12 -0.00008 0.00087 0.00101
O13 0.00066 0.00019 -0.00070
O14 0.00098 0.01386 -0.00113
O15 0.00045 0.00270 -0.00062
O16 0.00450 0.01217 0.00151
O17 -0.00588 0.01135 0.00225
O18 -0.00087 -0.00226 0.00069
O19 -0.00034 -0.00460 -0.00310
O20 -0.00065 0.00171 0.00039
O21 -0.00075 -0.00114 -0.00203
O22 0.21716 -0.80152 0.04763
O23 0.00014 0.00020 -0.00033
O24 0.00008 0.00328 0.00071
O25 -0.00089 -0.00624 -0.00567
O26 -0.00079 -0.00151 0.00779
O27 0.00098 -0.00378 -0.00368
O28 0.00021 -0.00211 0.00036
O29 -0.00002 -0.00129 -0.00160
O30 0.00180 -0.00916 0.00032
O31 0.00148 -0.00312 0.00075
O32 -0.00160 -0.00334 0.00270
Mg1 0.00065 -0.00090 0.00266
Mg2 0.00523 0.00211 0.00445
Mg3 0.00050 0.00028 -0.00002
Mg4 0.00013 -0.00387 -0.00277

O22 moved by -0.00003 -0.01500 -0.00001
Li1 -0.00037 -0.00015 -0.00068
Li2 -0.00095 0.00990 -0.00149
Li3 0.00023 -0.00027 -0.00047
Li4 0.00710 0.00429 0.00378
Li5 0.00019 0.00108 0.00050
Li6 0.00037 0.00049 -0.00070
Li7 0.00008 0.00061 0.00163
Li8 -0.00787 0.00551 0.00444
Li9 0.00012 0.00037 -0.00096
Li10 -0.00479 0.00016 0.00507
Li11 0.00058 -0.00042 0.00117
Li12 0.00051 0.00030 -0.00258
Li13 0.00238 -0.00214 -0.00310
Li14 0.00025 -0.00019 -0.00050
Li15 0.00426 -0.00568 0.00916
Li16 -0.00123 0.00041 -0.00153
N1 0.11319 -0.50570 0.02392
N2 0.00025 0.00266 -0.00066
N3 0.00537 0.01878 0.00235
N4 0.00069 0.00423 -0.00043
N5 0.00106 0.01233 0.00847
N6 -0.00039 -0.00772 -0.00308
N7 -0.00008 -0.01921 -0.00141
N8 0.00183 -0.00593 -0.00167
O1 0.02457 -0.12569 -0.06934
O2 -0.00175 -0.00340 0.00113
O3 -0.00011 -0.00209 -0.00114
O4 0.00000 0.00196 0.00273
O5 -0.00034 -0.00135 -0.00012
O6 -0.00335 -0.00710 -0.00075
O7 0.00085 0.00351 -0.00107
O8 0.06173 -0.07536 0.07694
O9 -0.00771 -0.01659 -0.00187
O10 0.00254 -0.00287 0.00176
O11 -0.00026 -0.00106 0.00013
O12 -0.00020 -0.00264 0.00142
O13 -0.00013 -0.00069 0.00063
O14 -0.00069 -0.01209 0.00076
O15 -0.00072 -0.00368 0.00048
O16 -0.00505 -0.01178 -0.00156
O17 0.00660 -0.01227 -0.00448
O18 -0.00016 0.00336 -0.00185
O19 0.00012 0.00371 0.00323
O20 -0.00012 -0.00183 0.00108
O21 -0.00044 0.00097 0.00037
O22 -0.19006 0.72765 -0.04397
O23 -0.00041 -0.00186 0.00070
O24 0.00020 -0.00230 -0.00067
O25 0.00015 0.00483 0.00384
O26 0.00067 0.00007 -0.00951
O27 -0.00021 0.00497 0.00526
O28 0.00080 0.00096 0.00080
O29 0.00018 0.00075 0.00100
O30 -0.00295 0.00988 -0.00027
O31 -0.00146 0.00221 -0.00057
O32 0.00132 0.00377 -0.00213
Mg1 0.00005 0.00056 -0.00175
Mg2 -0.00377 -0.00276 -0.00610
Mg3 -0.00184 0.00041 0.00178
Mg4 -0.00085 0.00415 0.00187

O22 moved by 0.00206 0.00146 0.01479
Li1 -0.00019 -0.00013 -0.00178
Li2 0.00068 0.00478 0.00005
Li3 -0.00006 -0.00008 -0.00041
Li4 -0.00319 -0.00161 -0.00074
Li5 -0.00008 0.00005 -0.00073
Li6 0.00038 0.00051 -0.00139
Li7 -0.00060 0.00030 0.00087
Li8 0.00328 -0.00148 -0.00024
Li9 0.00004 0.00036 -0.00163
Li10 0.00104 -0.00116 0.00098
Li11 -0.00027 -0.00018 -0.00106
Li12 0.00002 0.00082 0.00070
Li13 0.00113 0.00044 -0.00280
Li14 0.00004 -0.00017 -0.00146
Li15 0.00057 -0.00286 0.00682
Li16 -0.00066 -0.00294 0.01490
N1 0.03939 0.00791 0.19241
N2 0.00005 0.00120 -0.00117
N3 -0.00115 -0.00117 0.00397
N4 0.00102 0.00043 -0.00389
N5 -0.00091 -0.00097 0.00336
N6 -0.00176 -0.00177 -0.00548
N7 -0.00001 0.00074 0.00836
N8 0.00034 -0.00321 -0.00413
O1 -0.02853 0.10762 -0.00307
O2 -0.00070 -0.00048 0.00013
O3 -0.00066 0.00169 0.00279
O4 0.00009 0.00071 0.00356
O5 -0.00060 -0.00074 0.00159
O6 0.00094 0.00171 -0.00050
O7 0.00048 0.00003 0.00109
O8 0.04398 -0.11205 0.01511
O9 -0.00051 -0.00226 -0.00214
O10 0.00174 -0.00169 0.00166
O11 -0.00039 0.00019 0.00070
O12 -0.00002 -0.00094 0.00296
O13 0.00004 -0.00040 0.00080
O14 0.00018 0.00115 -0.00168
O15 -0.00023 -0.00088 0.00070
O16 0.00073 0.00284 -0.00197
O17 0.00075 -0.00127 -0.00230
O18 0.00132 0.00147 0.00157
O19 0.00357 0.00276 0.00697
O20 -0.00068 0.00004 0.00264
O21 0.00010 -0.00018 0.00270
O22 -0.05546 -0.00009 -0.23822
O23 -0.00021 -0.00127 0.00043
O24 0.00062 0.00092 -0.00134
O25 -0.00067 -0.00263 -0.00430
O26 -0.00248 0.00228 0.00643
O27 -0.00138 0.00296 0.00572
O28 0.00055 -0.00062 0.00263
O29 0.00098 -0.00049 0.00204
O30 0.00025 0.00025 -0.00169
O31 0.00031 0.00019 0.00109
O32 -0.00150 -0.00009 -0.00247
Mg1 0.00052 0.00020 -0.00161
Mg2 -0.00173 -0.00049 -0.00498
Mg3 -0.00029 0.00036 -0.00176
Mg4 -0.00022 -0.00062 -0.00082

O22 moved by -0.00206 -0.00146 -0.01479
Li1 -0.00015 0.00036 0.00073
Li2 -0.00098 -0.00467 0.00126
Li3 0.00020 -0.00007 0.00128
Li4 0.00330 0.00166 0.00073
Li5 -0.00005 0.00010 -0.00014
Li6 0.00036 -0.00006 0.00064
Li7 -0.00013 -0.00073 -0.00011
Li8 -0.00344 0.00137 0.00065
Li9 0.00024 -0.00034 0.00031
Li10 -0.00072 0.00093 0.00014
Li11 0.00013 0.00016 0.00234
Li12 0.00006 -0.00065 -0.00111
Li13 -0.00098 -0.00043 0.00148
Li14 -0.00006 0.00044 0.00095
Li15 -0.00108 0.00223 -0.00740
Li16 0.00054 0.00222 -0.01417
N1 -0.03948 -0.01219 -0.19330
N2 -0.00083 0.00096 0.00108
N3 0.00196 -0.00075 -0.00375
N4 -0.00090 0.00033 0.00044
N5 0.00079 0.00046 0.00024
N6 0.00151 0.00160 0.00378
N7 0.00027 -0.00085 -0.00673
N8 0.00086 0.00297 0.00541
O1 0.02844 -0.10512 0.00224
O2 0.00096 0.00222 -0.00253
O3 0.00001 -0.00083 -0.00048
O4 0.00001 0.00077 -0.00171
O5 0.00033 -0.00021 -0.00164
O6 -0.00070 -0.00077 0.00063
O7 0.00072 -0.00080 -0.00112
O8 -0.04370 0.11430 -0.01338
O9 0.00084 0.00274 0.00169
O10 -0.00096 0.00180 -0.00312
O11 -0.00003 -0.00082 -0.00029
O12 -0.00026 -0.00086 -0.00053
O13 0.00047 -0.00011 -0.00085
O14 0.00010 0.00043 0.00129
O15 -0.00005 -0.00018 -0.00084
O16 -0.00125 -0.00233 0.00198
O17 0.00000 0.00023 -0.00004
O18 -0.00234 -0.00030 -0.00275
O19 -0.00361 -0.00348 -0.00648
O20 -0.00009 -0.00019 -0.00115
O21 -0.00127 0.00005 -0.00427
O22 0.05613 0.00252 0.23801
O23 -0.00007 -0.00043 -0.00005
O24 -0.00036 0.00001 0.00137
O25 -0.00007 0.00137 0.00264
O26 0.00240 -0.00377 -0.00836
O27 0.00204 -0.00161 -0.00388
O28 0.00047 -0.00051 -0.00145
O29 -0.00083 -0.00002 -0.00260
O30 -0.00145 0.00068 0.00171
O31 -0.00033 -0.00100 -0.00093
O32 0.00137 0.00066 0.00303
Mg1 0.00019 -0.00051 0.00249
Mg2 0.00304 -0.00021 0.00316
Mg3 -0.00105 0.00034 0.00352
Mg4 -0.00050 0.00095 -0.00006

O25 moved by 0.01500 0.00000 0.00000
Li1 -0.00033 -0.00006 -0.00124
Li2 -0.00049 -0.00003 0.00189
Li3 -0.00014 0.00010 0.00008
Li4 0.01011 -0.00341 -0.00185
Li5 -0.00003 -0.00012 -0.00026
Li6 0.00028 0.00039 -0.00086
Li7 0.00010 0.00142 0.00040
Li8 0.00883 0.00348 0.00077
Li9 0.00022 -0.00024 -0.00083
Li10 -0.00103 -0.00169 0.00263
Li11 0.00032 0.00000 0.00035
Li12 0.00122 0.00052 -0.00088
Li13 -0.00062 -0.00005 -0.00082
Li14 0.00011 0.00039 -0.00040
Li15 0.00076 -0.00042 0.00093
Li16 -0.00098 0.00006 -0.00022
N1 -0.00324 0.00103 0.00101
N2 -0.00033 0.00073 -0.00106
N3 -0.00022 -0.00469 0.00041
N4 0.00066 0.00025 -0.00255
N5 0.00326 0.00393 0.00283
N6 -0.00195 0.00109 -0.00531
N7 0.14626 0.01047 0.04470
N8 0.00215 -0.00065 0.00343
O1 0.01387 0.00024 -0.00189
O2 0.00055 0.00057 -0.00124
O3 0.00043 0.00068 0.00177
O4 -0.00012 0.00056 0.00135
O5 -0.00029 -0.00048 0.00042
O6 0.00154 -0.00736 0.00174
O7 0.00216 -0.00083 0.00383
O8 0.00130 -0.00040 0.00057
O9 0.00038 0.00167 0.00017
O10 -0.00071 -0.00124 -0.00040
O11 -0.00079 0.00061 0.00128
O12 -0.00043 -0.00078 0.00165
O13 0.00002 -0.00035 0.00083
O14 0.00292 0.00728 -0.00082
O15 -0.00015 -0.00058 0.00015
O16 0.00071 0.00218 -0.00219
O17 -0.00052 -0.00303 -0.00253
O18 -0.00134 0.00247 0.00124
O19 0.00151 0.00211 -0.00295
O20 -0.00017 0.00003 0.00126
O21 -0.00200 0.00029 -0.00198
O22 -0.00091 -0.00017 -0.00022
O23 -0.00022 -0.00060 0.00048
O24 -0.00133 -0.00132 0.00076
O25 -0.11970 -0.00442 -0.08119
O26 0.00018 -0.00059 -0.00156
O27 0.00209 -0.00058 0.00388
O28 0.00066 -0.00060 0.00200
O29 0.00100 -0.00102 0.00211
O30 -0.04296 -0.02345 -0.01891
O31 0.00099 0.00015 -0.00181
O32 -0.02610 0.01615 0.05353
Mg1 0.00078 -0.00018 -0.00010
Mg2 0.00350 0.00021 -0.00431
Mg3 -0.00128 0.00001 0.00004
Mg4 -0.00053 0.00026 -0.00013

O25 moved by -0.01500 0.00000 0.00000
Li1 -0.00001 0.00029 0.00017
Li2 0.00021 0.00000 -0.00054
Li3 0.00027 -0.00024 0.00078
Li4 -0.01063 0.00386 0.00223
Li5 -0.00011 0.00025 -0.00062
Li6 0.00045 0.00005 0.00011
Li7 -0.00084 -0.00181 0.00032
Li8 -0.00840 -0.00309 -0.00003
Li9 0.00006 0.00026 -0.00050
Li10 0.00131 0.00138 -0.00165
Li11 -0.00044 -0.00002 0.00090
Li12 -0.00114 -0.00036 0.00058
Li13 0.00072 0.00008 -0.00049
Li14 -0.00013 -0.00012 -0.00014
Li15 -0.00070 0.00015 -0.00040
Li16 0.00094 -0.00002 0.00027
N1 0.00211 -0.00054 -0.00201
N2 -0.00045 0.00139 0.00093
N3 0.00098 0.00246 -0.00033
N4 -0.00054 0.00046 -0.00096
N5 -0.00342 -0.00470 0.00066
N6 0.00167 -0.00115 0.00357
N7 -0.14510 -0.00675 -0.03892
N8 -0.00103 0.00056 -0.00221
O1 -0.01373 0.00039 0.00139
O2 -0.00025 0.00121 -0.00118
O3 -0.00108 0.00023 0.00058
O4 0.00020 0.00091 0.00051
O5 0.00002 -0.00046 -0.00045
O6 -0.00124 0.00852 -0.00163
O7 -0.00095 -0.00001 -0.00381
O8 -0.00011 0.00052 0.00091
O9 0.00002 -0.00100 -0.00057
O10 0.00144 0.00136 -0.00104
O11 0.00036 -0.00119 -0.00082
O12 0.00013 -0.00100 0.00081
O13 0.00049 -0.00016 -0.00086
O14 -0.00258 -0.00543 0.00042
O15 -0.00013 -0.00045 -0.00029
O16 -0.00121 -0.00162 0.00220
O17 0.00120 0.00218 0.00019
O18 0.00029 -0.00130 -0.00230
O19 -0.00168 -0.00294 0.00334
O20 -0.00058 -0.00016 0.00025
O21 0.00086 -0.00045 0.00042
O22 0.00095 0.00087 0.00003
O23 -0.00005 -0.00106 -0.00009
O24 0.00164 0.00231 -0.00074
O25 0.11745 -0.00264 0.07391
O26 -0.00024 -0.00085 -0.00023
O27 -0.00135 0.00184 -0.00210
O28 0.00037 -0.00055 -0.00078
O29 -0.00083 0.00049 -0.00265
O30 0.04136 0.02479 0.01958
O31 -0.00102 -0.00103 0.00205
O32 0.02689 -0.01538 -0.05312
Mg1 -0.00004 -0.00015 0.00097
Mg2 -0.00208 -0.00087 0.00248
Mg3 -0.00011 0.00068 0.00166
Mg4 -0.00018 0.00004 -0.00077

O25 moved by 0.00003 0.01500 0.00001
Li1 -0.00012 0.00022 -0.00199
Li2 -0.00021 0.00019 0.00256
Li3 -0.00045 0.00005 -0.00072
Li4 -0.00157 0.00003 0.00015
Li5 -0.00011 -0.00050 -0.00046
Li6 0.00026 0.00009 -0.00158
Li7 -0.00036 0.00258 0.00279
Li8 0.00144 -0.00123 -0.00023
Li9 0.00022 -0.00020 -0.00188
Li10 -0.00478 -0.00387 -0.00630
Li11 0.00078 0.00012 -0.00075
Li12 0.00022 -0.00456 0.00708
Li13 -0.00085 0.00029 -0.00196
Li14 -0.00005 0.00036 -0.00179
Li15 0.00295 -0.00103 -0.00050
Li16 0.00004 -0.00034 0.00100
N1 0.00014 0.01294 0.01113
N2 0.00068 -0.00250 -0.00592
N3 -0.00041 -0.01231 -0.00058
N4 0.00071 -0.00156 -0.00499
N5 -0.00804 -0.01676 0.00331
N6 -0.00248 0.00809 -0.00096
N7 0.00308 0.31819 0.17929
N8 -0.00079 0.00781 -0.00036
O1 0.00002 -0.00603 -0.00739
O2 0.00060 -0.00005 -0.00100
O3 -0.00055 0.00267 0.00375
O4 -0.00056 0.00015 0.00308
O5 -0.00035 -0.00047 0.00165
O6 -0.00376 0.01802 -0.00480
O7 0.00356 -0.00473 0.00321
O8 0.00028 -0.00132 -0.00353
O9 -0.00116 0.00495 0.00126
O10 -0.00136 -0.00216 0.00093
O11 -0.00107 0.00734 0.00854
O12 -0.00078 -0.00050 0.00326
O13 -0.00069 0.00002 0.00301
O14 0.00600 0.01267 -0.00130
O15 -0.00018 0.00018 0.00040
O16 0.00063 0.00437 -0.00357
O17 0.00287 0.00588 0.00096
O18 -0.00178 0.00233 0.00600
O19 0.00236 -0.00016 -0.00324
O20 0.00011 0.00060 0.00274
O21 0.00020 -0.00134 0.00049
O22 0.00008 -0.00508 -0.00158
O23 0.00026 0.00184 0.00127
O24 0.00451 0.00610 -0.00422
O25 -0.00102 -0.43093 -0.30291
O26 0.00090 0.00058 0.00043
O27 -0.00085 -0.00095 -0.00168
O28 0.00119 -0.00120 0.00343
O29 0.00074 -0.00232 0.00106
O30 -0.01246 0.12941 0.09306
O31 -0.00053 -0.00482 0.00291
O32 0.01012 -0.04126 0.02759
Mg1 0.00137 -0.00047 -0.00171
Mg2 0.00340 0.00101 -0.00616
Mg3 -0.00213 0.00008 -0.00225
Mg4 -0.00027 -0.00052 -0.00007

O25 moved by -0.00003 -0.01500 -0.00001
Li1 -0.00022 0.00002 0.00094
Li2 -0.00006 -0.00017 -0.00122
Li3 0.00058 -0.00019 0.00159
Li4 0.00123 0.00005 0.00008
Li5 -0.00003 0.00066 -0.00039
Li6 0.00047 0.00034 0.00084
Li7 -0.00037 -0.00296 -0.00202
Li8 -0.00110 0.00123 0.00088
Li9 0.00006 0.00020 0.00056
Li10 0.00518 0.00356 0.00746
Li11 -0.00090 -0.00014 0.00204
Li12 -0.00015 0.00470 -0.00758
Li13 0.00095 -0.00027 0.00065
Li14 0.00003 -0.00008 0.00127
Li15 -0.00298 0.00074 0.00107
Li16 -0.00008 0.00031 -0.00099
N1 -0.00134 -0.01293 -0.01254
N2 -0.00147 0.00466 0.00582
N3 0.00124 0.01024 0.00067
N4 -0.00059 0.00227 0.00148
N5 0.00783 0.01601 0.00012
N6 0.00228 -0.00818 -0.00061
N7 -0.00479 -0.33424 -0.20080
N8 0.00194 -0.00786 0.00179
O1 0.00011 0.00684 0.00717
O2 -0.00031 0.00181 -0.00143
O3 -0.00010 -0.00177 -0.00138
O4 0.00065 0.00132 -0.00125
O5 0.00007 -0.00047 -0.00168
O6 0.00383 -0.01674 0.00485
O7 -0.00239 0.00387 -0.00329
O8 0.00093 0.00149 0.00514
O9 0.00159 -0.00434 -0.00167
O10 0.00210 0.00226 -0.00240
O11 0.00065 -0.00781 -0.00797
O12 0.00048 -0.00129 -0.00084
O13 0.00120 -0.00053 -0.00305
O14 -0.00559 -0.01084 0.00089
O15 -0.00010 -0.00120 -0.00053
O16 -0.00115 -0.00384 0.00359
O17 -0.00222 -0.00674 -0.00320
O18 0.00075 -0.00115 -0.00724
O19 -0.00253 -0.00066 0.00351
O20 -0.00086 -0.00073 -0.00127
O21 -0.00138 0.00118 -0.00211
O22 -0.00005 0.00599 0.00141
O23 -0.00053 -0.00351 -0.00088
O24 -0.00421 -0.00518 0.00419
O25 0.00116 0.44955 0.32749
O26 -0.00099 -0.00201 -0.00227
O27 0.00156 0.00227 0.00336
O28 -0.00017 0.00006 -0.00225
O29 -0.00059 0.00180 -0.00167
O30 0.01213 -0.13433 -0.09793
O31 0.00051 0.00393 -0.00273
O32 -0.01000 0.04296 -0.02584
Mg1 -0.00063 0.00015 0.00259
Mg2 -0.00199 -0.00171 0.00434
Mg3 0.00076 0.00059 0.00403
Mg4 -0.00043 0.00084 -0.00078

O25 moved by 0.00206 0.00146 0.01479
Li1 0.00005 -0.00041 -0.00355
Li2 0.00007 0.00037 0.00258
Li3 -0.00054 0.00043 -0.00205
Li4 0.00467 -0.00418 -0.00016
Li5 -0.00014 -0.00019 -0.00108
Li6 0.00014 0.00073 -0.00261
Li7 -0.00115 0.00748 -0.00030
Li8 0.00026 -0.00093 -0.00049
Li9 0.00021 0.00047 -0.00307
Li10 -0.00182 -0.00866 -0.00385
Li11 0.00059 0.00018 -0.00223
Li12 0.00038 0.00043 0.00699
Li13 -0.00322 0.00043 -0.00528
Li14 -0.00027 -0.00020 -0.00347
Li15 0.00175 -0.00100 0.00062
Li16 -0.00004 0.00148 0.00257
N1 -0.00029 0.01357 0.01974
N2 0.00151 -0.00218 -0.00718
N3 -0.00196 -0.00847 0.00230
N4 0.00116 -0.00128 -0.00581
N5 -0.00284 -0.00754 0.00512
N6 -0.00490 0.00793 -0.00790
N7 0.05813 0.20940 0.40481
N8 -0.00383 0.00505 -0.01000
O1 0.00035 -0.00732 -0.01170
O2 0.00171 -0.00153 0.00109
O3 -0.00083 0.00320 0.00393
O4 -0.00063 0.00073 0.00543
O5 -0.00045 -0.00063 0.00245
O6 0.00158 0.00290 -0.00201
O7 0.00671 -0.00426 0.00746
O8 -0.00024 0.00010 -0.00684
O9 -0.00029 0.00234 -0.00104
O10 -0.00290 -0.00378 0.00355
O11 -0.00130 0.00860 0.00984
O12 -0.00069 -0.00109 0.00547
O13 -0.00109 -0.00012 0.00446
O14 0.00226 0.00613 -0.00163
O15 -0.00023 -0.00043 0.00051
O16 0.00122 0.00311 -0.00383
O17 0.00166 0.00175 -0.00304
O18 -0.00322 0.00441 0.00627
O19 -0.00275 -0.00350 0.00617
O20 -0.00016 0.00011 0.00497
O21 0.00292 -0.00182 0.00426
O22 0.00062 -0.00484 -0.00334
O23 0.00018 0.00193 0.00175
O24 0.00262 0.00356 -0.00308
O25 -0.09012 -0.33503 -0.56085
O26 0.00205 0.00290 0.00267
O27 0.00345 -0.00217 0.00280
O28 0.00119 -0.00050 0.00765
O29 0.00092 -0.00305 0.00446
O30 -0.01835 0.07730 -0.00311
O31 -0.00150 -0.00517 0.00558
O32 0.03965 0.04446 0.14732
Mg1 0.00150 -0.00050 -0.00388
Mg2 0.00821 0.00047 -0.01233
Mg3 -0.00169 -0.00068 -0.00566
Mg4 -0.00026 -0.00049 -0.00143

O25 moved by -0.00206 -0.00146 -0.01479
Li1 -0.00040 0.00064 0.00252
Li2 -0.00034 -0.00039 -0.00132
Li3 0.00068 -0.00059 0.00294
Li4 -0.00490 0.00441 0.00036
Li5 0.00000 0.00033 0.00019
Li6 0.00059 -0.00029 0.00188
Li7 0.00040 -0.00809 0.00096
Li8 0.00025 0.00122 0.00104
Li9 0.00007 -0.00046 0.00176
Li10 0.00214 0.00861 0.00491
Li11 -0.00072 -0.00020 0.00352
Li12 -0.00031 -0.00022 -0.00739
Li13 0.00344 -0.00042 0.00410
Li14 0.00026 0.00047 0.00298
Li15 -0.00173 0.00074 -0.00012
Li16 0.00000 -0.00146 -0.00252
N1 -0.00085 -0.01367 -0.02136
N2 -0.00232 0.00440 0.00728
N3 0.00276 0.00646 -0.00223
N4 -0.00105 0.00201 0.00240
N5 0.00286 0.00707 -0.00166
N6 0.00468 -0.00804 0.00625
N7 -0.06245 -0.24493 -0.44459
N8 0.00493 -0.00525 0.01141
O1 -0.00010 0.00821 0.01153
O2 -0.00146 0.00338 -0.00352
O3 0.00019 -0.00234 -0.00163
O4 0.00072 0.00075 -0.00364
O5 0.00018 -0.00031 -0.00253
O6 -0.00126 -0.00213 0.00223
O7 -0.00543 0.00348 -0.00737
O8 0.00138 0.00006 0.00857
O9 0.00071 -0.00176 0.00061
O10 0.00372 0.00402 -0.00505
O11 0.00091 -0.00913 -0.00942
O12 0.00040 -0.00069 -0.00307
O13 0.00162 -0.00038 -0.00454
O14 -0.00205 -0.00460 0.00127
O15 -0.00005 -0.00059 -0.00067
O16 -0.00175 -0.00265 0.00395
O17 -0.00105 -0.00272 0.00067
O18 0.00226 -0.00337 -0.00746
O19 0.00255 0.00272 -0.00588
O20 -0.00059 -0.00026 -0.00352
O21 -0.00408 0.00168 -0.00588
O22 -0.00065 0.00576 0.00320
O23 -0.00045 -0.00361 -0.00139
O24 -0.00241 -0.00269 0.00322
O25 0.09556 0.37234 0.60601
O26 -0.00218 -0.00447 -0.00452
O27 -0.00269 0.00345 -0.00108
O28 -0.00017 -0.00064 -0.00657
O29 -0.00078 0.00254 -0.00504
O30 0.01738 -0.07722 0.00427
O31 0.00144 0.00433 -0.00535
O32 -0.04192 -0.04674 -0.15428
Mg1 -0.00078 0.00017 0.00480
Mg2 -0.00705 -0.00116 0.01078
Mg3 0.00032 0.00141 0.00746
Mg4 -0.00045 0.00081 0.00051

O29 moved by 0.01500 0.00000 0.00000
Li1 0.00641 -0.00432 0.00075
Li2 -0.00014 0.00022 -0.00008
Li3 0.00013 0.00034 0.00046
Li4 0.00031 -0.00002 0.00071
Li5 0.00048 0.00037 -0.00133
Li6 0.00387 0.00237 -0.00075
Li7 -0.00041 -0.00002 0.00001
Li8 -0.00096 0.00325 -0.00355
Li9 -0.00156 0.00090 -0.00054
Li10 0.00035 -0.00029 -0.00003
Li11 -0.00210 0.00054 -0.00342
Li12 -0.00229 -0.00055 -0.00069
Li13 -0.00092 0.00003 -0.00125
Li14 -0.00251 -0.00068 0.00003
Li15 -0.00016 -0.00032 -0.00071
Li16 0.00292 -0.00168 0.00116
N1 -0.00194 -0.00077 -0.00470
N2 -0.00063 0.00175 0.00199
N3 0.00099 -0.00103 -0.00149
N4 0.00074 0.00473 0.00024
N5 0.00020 -0.00022 0.00110
N6 0.17800 -0.05388 0.11714
N7 -0.00031 0.00000 -0.00063
N8 0.00008 0.00296 0.00370
O1 -0.00133 0.00102 0.00318
O2 0.00113 0.00057 -0.00005
O3 -0.00180 -0.00391 -0.00121
O4 0.00194 0.00559 0.00482
O5 -0.00061 -0.00151 -0.00091
O6 0.00004 0.00019 0.00021
O7 -0.00798 -0.05765 0.04868
O8 0.00186 -0.00015 0.00270
O9 0.00002 0.00105 0.00077
O10 -0.00056 -0.00009 0.00036
O11 0.00062 -0.00105 -0.00097
O12 0.00160 -0.00426 0.00460
O13 0.00102 0.00003 -0.00120
O14 0.00011 0.00067 0.00031
O15 -0.00095 -0.00529 -0.00068
O16 -0.00061 0.00007 0.00103
O17 0.00020 -0.00024 -0.00094
O18 -0.00117 0.00097 0.00212
O19 0.00064 -0.00064 -0.00018
O20 0.00013 0.00195 -0.00216
O21 0.00520 0.00076 -0.00281
O22 -0.00045 0.00032 0.00091
O23 0.00015 -0.00074 -0.00026
O24 0.00006 0.00037 0.00045
O25 0.00056 0.00001 -0.00017
O26 0.00061 -0.00044 0.00024
O27 -0.02565 0.01080 0.04498
O28 0.00142 -0.00321 -0.00304
O29 -0.16634 0.10528 -0.20635
O30 -0.00008 0.00030 0.00038
O31 0.00584 -0.00188 -0.00208
O32 -0.00013 0.00008 0.00123
Mg1 0.00046 -0.00027 0.00022
Mg2 0.00249 -0.00088 -0.00250
Mg3 0.00239 -0.00162 0.00187
Mg4 -0.00140 0.00015 -0.00165

O29 moved by -0.01500 0.00000 0.00000
Li1 -0.00669 0.00459 -0.00176
Li2 -0.00014 -0.00023 0.00138
Li3 0.00001 -0.00047 0.00042
Li4 -0.00027 0.00001 -0.00073
Li5 -0.00064 -0.00022 0.00043
Li6 -0.00321 -0.00172 0.00003
Li7 -0.00033 -0.00041 0.00071
Li8 0.00090 -0.00337 0.00388
Li9 0.00185 -0.00087 -0.00076
Li10 -0.00001 0.00005 0.00106
Li11 0.00194 -0.00055 0.00471
Li12 0.00229 0.00068 0.00031
Li13 0.00105 -0.00001 -0.00004
Li14 0.00246 0.00094 -0.00054
Li15 0.00018 0.00004 0.00120
Li16 -0.00291 0.00169 -0.00111
N1 0.00076 0.00090 0.00333
N2 -0.00017 0.00041 -0.00201
N3 -0.00019 -0.00111 0.00152
N4 -0.00064 -0.00402 -0.00368
N5 -0.00030 -0.00050 0.00234
N6 -0.17818 0.05611 -0.12437
N7 0.00053 0.00009 0.00223
N8 0.00124 -0.00300 -0.00235
O1 0.00147 -0.00023 -0.00344
O2 -0.00086 0.00121 -0.00235
O3 0.00115 0.00478 0.00352
O4 -0.00184 -0.00407 -0.00297
O5 0.00034 0.00056 0.00084
O6 0.00024 0.00083 -0.00006
O7 0.01022 0.05744 -0.04930
O8 -0.00067 0.00030 -0.00107
O9 0.00039 -0.00040 -0.00116
O10 0.00133 0.00023 -0.00180
O11 -0.00101 0.00039 0.00135
O12 -0.00188 0.00246 -0.00218
O13 -0.00049 -0.00053 0.00111
O14 0.00017 0.00101 -0.00067
O15 0.00066 0.00426 0.00053
O16 0.00008 0.00044 -0.00094
O17 0.00045 -0.00063 -0.00137
O18 0.00015 0.00018 -0.00323
O19 -0.00075 -0.00016 0.00041
O20 -0.00095 -0.00216 0.00372
O21 -0.00643 -0.00085 0.00108
O22 0.00046 0.00052 -0.00107
O23 -0.00043 -0.00095 0.00062
O24 0.00020 0.00056 -0.00038
O25 -0.00126 -0.00131 -0.00150
O26 -0.00071 -0.00102 -0.00203
O27 0.02735 -0.00937 -0.04308
O28 -0.00040 0.00212 0.00423
O29 0.16422 -0.10925 0.21172
O30 -0.00110 0.00053 -0.00033
O31 -0.00568 0.00107 0.00215
O32 -0.00001 0.00043 -0.00061
Mg1 0.00025 -0.00006 0.00069
Mg2 -0.00113 0.00019 0.00071
Mg3 -0.00377 0.00229 -0.00005
Mg4 0.00072 0.00017 0.00072

O29 moved by 0.00003 0.01500 0.00001
Li1 -0.00288 -0.00414 -0.00588
Li2 -0.00012 -0.00022 0.00086
Li3 -0.00003 -0.00146 0.00037
Li4 0.00037 -0.00054 0.00053
Li5 0.00025 -0.00034 0.00057
Li6 0.00220 0.01526 -0.00087
Li7 -0.00037 -0.00056 0.00061
Li8 -0.00085 -0.00429 0.00632
Li9 -0.00046 -0.00070 -0.00097
Li10 -0.00005 0.00014 0.00102
Li11 0.00231 0.00075 0.00283
Li12 -0.00045 0.00009 -0.00006
Li13 0.00022 0.00025 -0.00096
Li14 0.00128 0.00022 -0.00145
Li15 0.00022 0.00004 0.00072
Li16 0.00054 0.00010 -0.00089
N1 -0.00031 0.00211 0.00097
N2 -0.00076 -0.00490 -0.00318
N3 0.00000 -0.00213 0.00020
N4 -0.00353 -0.01024 -0.00187
N5 -0.00042 -0.00091 0.00228
N6 -0.05670 0.22509 -0.09498
N7 -0.00007 0.00297 0.00298
N8 0.00038 0.00871 -0.00281
O1 0.00045 -0.00091 -0.00187
O2 0.00027 0.00227 -0.00163
O3 0.00160 0.00618 0.00414
O4 0.00119 0.00123 0.00337
O5 0.00091 0.00291 -0.00078
O6 0.00023 0.00096 -0.00013
O7 -0.06578 0.07569 -0.11667
O8 0.00031 -0.00014 0.00004
O9 0.00028 0.00064 -0.00001
O10 0.00035 0.00117 -0.00106
O11 -0.00210 0.00375 0.00244
O12 -0.00166 0.00078 -0.00083
O13 -0.00008 0.00077 0.00069
O14 0.00036 0.00172 -0.00047
O15 -0.00083 0.01068 0.00116
O16 -0.00011 0.00060 -0.00039
O17 0.00033 -0.00042 -0.00133
O18 -0.00046 -0.00075 -0.00328
O19 -0.00046 -0.00176 0.00027
O20 0.00360 0.00517 -0.00604
O21 0.00076 -0.00232 0.00189
O22 0.00002 -0.00062 -0.00021
O23 0.00116 0.00193 0.00059
O24 0.00031 0.00070 -0.00045
O25 -0.00111 -0.00271 -0.00338
O26 0.00006 -0.00186 -0.00163
O27 0.01628 -0.04132 0.04961
O28 -0.00195 0.00074 0.00554
O29 0.10904 -0.28889 0.15943
O30 -0.00001 -0.00066 -0.00001
O31 0.00207 -0.00398 -0.00025
O32 -0.00025 -0.00016 -0.00096
Mg1 0.00056 -0.00196 0.00050
Mg2 0.00032 0.00062 -0.00156
Mg3 -0.00565 0.00484 0.00607
Mg4 -0.00082 -0.00013 0.00090

O29 moved by -0.00003 -0.01500 -0.00001
Li1 0.00251 0.00480 0.00486
Li2 -0.00016 0.00021 0.00045
Li3 0.00017 0.00134 0.00050
Li4 -0.00033 0.00054 -0.00055
Li5 -0.00039 0.00051 -0.00148
Li6 -0.00140 -0.01656 0.00087
Li7 -0.00037 0.00012 0.00013
Li8 0.00076 0.00413 -0.00594
Li9 0.00074 0.00073 -0.00035
Li10 0.00040 -0.00038 0.00000
Li11 -0.00255 -0.00086 -0.00168
Li12 0.00044 0.00002 -0.00034
Li13 -0.00010 -0.00023 -0.00032
Li14 -0.00131 0.00005 0.00092
Li15 -0.00021 -0.00031 -0.00023
Li16 -0.00049 -0.00016 0.00093
N1 -0.00088 -0.00193 -0.00235
N2 -0.00002 0.00704 0.00310
N3 0.00079 -0.00003 -0.00017
N4 0.00368 0.01105 -0.00158
N5 0.00031 0.00019 0.00116
N6 0.05461 -0.22494 0.08938
N7 0.00029 -0.00284 -0.00134
N8 0.00082 -0.00885 0.00428
O1 -0.00030 0.00168 0.00160
O2 0.00002 -0.00051 -0.00078
O3 -0.00228 -0.00536 -0.00186
O4 -0.00111 0.00023 -0.00155
O5 -0.00118 -0.00386 0.00073
O6 0.00004 0.00007 0.00027
O7 0.06432 -0.07423 0.11263
O8 0.00089 0.00028 0.00160
O9 0.00012 0.00002 -0.00037
O10 0.00040 -0.00105 -0.00039
O11 0.00169 -0.00438 -0.00204
O12 0.00142 -0.00266 0.00329
O13 0.00061 -0.00128 -0.00076
O14 -0.00009 -0.00002 0.00011
O15 0.00064 -0.01197 -0.00139
O16 -0.00041 -0.00009 0.00048
O17 0.00032 -0.00046 -0.00099
O18 -0.00057 0.00194 0.00221
O19 0.00031 0.00095 -0.00003
O20 -0.00444 -0.00545 0.00762
O21 -0.00193 0.00221 -0.00357
O22 -0.00001 0.00143 0.00007
O23 -0.00144 -0.00361 -0.00022
O24 -0.00005 0.00024 0.00052
O25 0.00039 0.00139 0.00166
O26 -0.00014 0.00041 -0.00016
O27 -0.01523 0.04293 -0.04710
O28 0.00298 -0.00191 -0.00441
O29 -0.10489 0.28771 -0.15340
O30 -0.00117 0.00147 0.00007
O31 -0.00206 0.00315 0.00039
O32 0.00010 0.00067 0.00155
Mg1 0.00015 0.00167 0.00038
Mg2 0.00106 -0.00132 -0.00020
Mg3 0.00444 -0.00436 -0.00438
Mg4 0.00010 0.00046 -0.00183

O29 moved by 0.00206 0.00146 0.01479
Li1 0.00244 -0.01215 0.00625
Li2 -0.00011 0.00042 -0.00135
Li3 -0.00015 0.00027 0.00066
Li4 0.00018 0.00063 0.00037
Li5 -0.00061 0.00096 -0.00306
Li6 -0.00016 0.00636 0.00255
Li7 -0.00053 0.00033 -0.00156
Li8 -0.00035 0.00547 -0.00525
Li9 0.00044 0.00164 0.00170
Li10 0.00063 -0.00060 -0.00217
Li11 -0.00409 0.00015 -0.00516
Li12 -0.00812 -0.00678 -0.00350
Li13 0.00023 0.00008 -0.00289
Li14 -0.00162 -0.00098 0.00316
Li15 -0.00044 -0.00044 -0.00255
Li16 0.00731 -0.00518 -0.00201
N1 -0.00335 0.00054 -0.00966
N2 -0.00204 0.00244 0.00615
N3 0.00220 -0.00221 -0.00625
N4 -0.00278 0.00231 0.00532
N5 0.00137 -0.00058 -0.00221
N6 0.12510 -0.06627 0.40409
N7 -0.00284 0.00157 -0.00647
N8 0.00107 -0.00010 0.01978
O1 -0.00135 0.00166 0.00546
O2 -0.00013 0.00020 0.00258
O3 -0.00105 -0.00374 -0.00179
O4 0.00293 0.00744 0.00411
O5 0.00083 -0.00098 -0.00448
O6 -0.00020 -0.00020 0.00099
O7 0.03313 -0.07896 0.01705
O8 0.00298 -0.00072 0.00514
O9 -0.00058 0.00337 0.00407
O10 0.00038 -0.00033 0.00262
O11 0.00193 -0.00363 -0.00306
O12 0.00328 -0.00677 0.00515
O13 0.00173 0.00066 -0.00398
O14 0.00007 0.00107 0.00140
O15 -0.00080 0.00168 -0.00224
O16 -0.00147 -0.00023 0.00367
O17 -0.00012 0.00120 0.00112
O18 0.00003 0.00147 0.00763
O19 0.00000 -0.00473 -0.00717
O20 -0.00731 -0.01078 0.00925
O21 -0.00322 0.00258 -0.01024
O22 -0.00043 -0.00096 0.00252
O23 0.00033 0.00006 -0.00125
O24 -0.00040 0.00003 0.00256
O25 0.00203 0.00059 0.00327
O26 -0.00063 -0.00021 0.00317
O27 0.04943 0.02383 0.14871
O28 -0.00553 0.00966 0.00442
O29 -0.20640 0.13162 -0.57540
O30 0.00165 -0.00106 0.00343
O31 0.00177 0.00141 -0.00330
O32 0.00080 -0.00103 0.00501
Mg1 0.00078 0.00007 0.00107
Mg2 0.00054 -0.00223 -0.00613
Mg3 0.01075 -0.00020 -0.01685
Mg4 0.00045 0.00027 -0.00447

O29 moved by -0.00206 -0.00146 -0.01479
Li1 -0.00280 0.01258 -0.00725
Li2 -0.00018 -0.00044 0.00269
Li3 0.00029 -0.00043 0.00023
Li4 -0.00014 -0.00065 -0.00044
Li5 0.00048 -0.00082 0.00220
Li6 0.00095 -0.00607 -0.00308
Li7 -0.00020 -0.00079 0.00232
Li8 0.00028 -0.00570 0.00564
Li9 -0.00018 -0.00164 -0.00303
Li10 -0.00030 0.00038 0.00325
Li11 0.00400 -0.00016 0.00646
Li12 0.00839 0.00712 0.00319
Li13 -0.00010 -0.00007 0.00163
Li14 0.00162 0.00126 -0.00369
Li15 0.00047 0.00017 0.00309
Li16 -0.00751 0.00531 0.00203
N1 0.00222 -0.00046 0.00846
N2 0.00126 -0.00035 -0.00627
N3 -0.00143 0.00010 0.00642
N4 0.00285 -0.00175 -0.00881
N5 -0.00149 -0.00014 0.00571
N6 -0.14662 0.08492 -0.45381
N7 0.00313 -0.00158 0.00821
N8 0.00016 -0.00011 -0.01866
O1 0.00153 -0.00088 -0.00581
O2 0.00042 0.00161 -0.00505
O3 0.00043 0.00472 0.00417
O4 -0.00281 -0.00592 -0.00227
O5 -0.00110 0.00007 0.00445
O6 0.00047 0.00123 -0.00085
O7 -0.03245 0.07955 -0.01642
O8 -0.00185 0.00089 -0.00360
O9 0.00101 -0.00280 -0.00454
O10 0.00038 0.00048 -0.00413
O11 -0.00237 0.00304 0.00350
O12 -0.00355 0.00494 -0.00274
O13 -0.00123 -0.00117 0.00396
O14 0.00020 0.00059 -0.00179
O15 0.00051 -0.00255 0.00213
O16 0.00096 0.00074 -0.00366
O17 0.00078 -0.00211 -0.00346
O18 -0.00104 -0.00036 -0.00880
O19 -0.00020 0.00400 0.00756
O20 0.00652 0.01054 -0.00784
O21 0.00215 -0.00276 0.00872
O22 0.00045 0.00184 -0.00273
O23 -0.00060 -0.00174 0.00163
O24 0.00067 0.00092 -0.00253
O25 -0.00277 -0.00187 -0.00500
O26 0.00054 -0.00129 -0.00503
O27 -0.05159 -0.02309 -0.15456
O28 0.00649 -0.01070 -0.00321
O29 0.23123 -0.15202 0.62915
O30 -0.00290 0.00193 -0.00347
O31 -0.00184 -0.00225 0.00353
O32 -0.00096 0.00158 -0.00449
Mg1 -0.00007 -0.00042 -0.00016
Mg2 0.00082 0.00154 0.00439
Mg3 -0.01222 0.00094 0.01881
Mg4 -0.00118 0.00006 0.00365

Mg1 moved by 0.01500 0.00000 0.00000
Li1 0.00191 0.00728 0.00289
Li2 -0.01201 -0.00030 0.00044
Li3 0.02979 0.00008 0.00052
Li4 -0.00118 -0.00014 0.00011
Li5 0.00407 -0.01453 -0.00468
Li6 0.00237 -0.00881 0.00351
Li7 0.00814 -0.00081 0.00037
Li8 0.00114 -0.00010 0.00010
Li9 0.00189 0.00753 -0.00391
Li10 0.00066 0.00020 0.00062
Li11 0.00039 0.00027 0.00064
Li12 0.00035 0.00078 -0.00090
Li13 0.00417 -0.01395 0.00329
Li14 0.00173 -0.00849 -0.00444
Li15 -0.00049 -0.00008 0.00035
Li16 -0.00034 -0.00047 0.00080
N1 0.00113 -0.00038 0.00028
N2 0.00549 0.00830 -0.01147
N3 0.00017 -0.00362 0.00122
N4 -0.00979 -0.00693 0.01231
N5 -0.00042 0.00178 0.00192
N6 -0.00048 0.00038 -0.00113
N7 -0.00211 0.00074 -0.00078
N8 0.00092 -0.00047 0.00058
O1 -0.00019 -0.00020 -0.00062
O2 0.04646 0.00309 0.02341
O3 0.00250 -0.00220 -0.00597
O4 0.02170 0.00066 0.00014
O5 0.00285 0.00448 -0.01191
O6 -0.00083 -0.00022 -0.00060
O7 0.00046 -0.00101 0.00006
O8 0.00182 0.00041 0.00046
O9 -0.00084 0.00127 -0.00041
O10 0.04220 0.00165 -0.02138
O11 -0.00201 0.00173 0.00723
O12 0.02150 -0.00119 0.00199
O13 -0.00379 -0.00557 0.00887
O14 0.00114 0.00199 0.00025
O15 0.00277 0.00444 -0.00265
O16 0.00206 0.00043 -0.00089
O17 0.00159 -0.00185 -0.00174
O18 -0.00046 -0.00005 -0.00178
O19 0.00004 -0.00039 0.00021
O20 -0.00866 -0.00001 0.00099
O21 -0.00053 -0.00030 -0.00099
O22 -0.00067 0.00071 0.00015
O23 -0.00257 -0.00530 0.00274
O24 -0.00184 0.00023 -0.00040
O25 0.00005 0.00036 0.00016
O26 -0.00007 -0.00141 0.00009
O27 0.00019 0.00074 0.00098
O28 -0.00754 -0.00078 0.00008
O29 0.00018 -0.00005 0.00011
O30 0.00040 -0.00070 0.00000
O31 0.00020 0.00007 0.00015
O32 -0.00114 -0.00019 0.00131
Mg1 -0.17126 -0.02022 -0.00230
Mg2 0.00905 0.02511 -0.00892
Mg3 -0.00089 0.00036 0.00084
Mg4 0.00862 0.02565 0.00774

Mg1 moved by -0.01500 0.00000 0.00000
Li1 -0.00218 -0.00713 -0.00400
Li2 0.01173 0.00029 0.00061
Li3 -0.02966 -0.00023 0.00052
Li4 0.00122 0.00012 -0.00017
Li5 -0.00414 0.01484 0.00392
Li6 -0.00154 0.00933 -0.00431
Li7 -0.00888 0.00037 0.00045
Li8 -0.00121 -0.00010 0.00025
Li9 -0.00168 -0.00743 0.00255
Li10 -0.00032 -0.00043 0.00045
Li11 -0.00053 -0.00030 0.00064
Li12 -0.00028 -0.00059 0.00051
Li13 -0.00410 0.01381 -0.00447
Li14 -0.00184 0.00868 0.00386
Li15 0.00051 -0.00019 0.00016
Li16 0.00030 0.00048 -0.00077
N1 -0.00231 0.00053 -0.00161
N2 -0.00618 -0.00612 0.01131
N3 0.00063 0.00147 -0.00116
N4 0.00993 0.00771 -0.01574
N5 0.00031 -0.00253 0.00153
N6 0.00022 -0.00048 -0.00055
N7 0.00233 -0.00066 0.00242
N8 0.00027 0.00034 0.00073
O1 0.00035 0.00099 0.00034
O2 -0.04284 -0.00103 -0.02262
O3 -0.00315 0.00307 0.00833
O4 -0.02162 0.00134 0.00182
O5 -0.00329 -0.00546 0.01183
O6 0.00111 0.00124 0.00074
O7 0.00075 0.00019 -0.00008
O8 -0.00064 -0.00026 0.00114
O9 0.00125 -0.00063 0.00003
O10 -0.04480 -0.00180 0.02310
O11 0.00156 -0.00233 -0.00676
O12 -0.02179 -0.00115 0.00058
O13 0.00432 0.00501 -0.00883
O14 -0.00086 -0.00031 -0.00062
O15 -0.00306 -0.00549 0.00252
O16 -0.00258 0.00007 0.00094
O17 -0.00094 0.00099 -0.00055
O18 -0.00061 0.00119 0.00059
O19 -0.00021 -0.00040 0.00008
O20 0.00793 -0.00032 0.00046
O21 -0.00063 0.00016 -0.00061
O22 0.00069 0.00012 -0.00031
O23 0.00228 0.00360 -0.00234
O24 0.00211 0.00071 0.00044
O25 -0.00077 -0.00164 -0.00184
O26 0.00004 -0.00006 -0.00194
O27 0.00054 0.00058 0.00075
O28 0.00854 -0.00017 0.00107
O29 -0.00004 -0.00047 -0.00068
O30 -0.00159 0.00150 0.00004
O31 -0.00021 -0.00091 0.00002
O32 0.00099 0.00073 -0.00073
Mg1 0.17207 0.01993 -0.00393
Mg2 -0.00758 -0.02607 0.00738
Mg3 -0.00047 0.00033 0.00096
Mg4 -0.00944 -0.02505 -0.00842

Mg1 moved by 0.00003 0.01500 0.00001
Li1 0.00709 0.00447 0.00791
Li2 -0.00041 -0.00821 0.00035
Li3 0.00015 -0.00678 0.00063
Li4 -0.00015 -0.00027 0.00019
Li5 -0.01439 0.01155 0.01052
Li6 -0.00829 0.00695 -0.00984
Li7 -0.00011 0.00002 0.00027
Li8 0.00010 -0.00039 0.00034
Li9 0.00740 0.00479 -0.00892
Li10 0.00028 0.00024 0.00059
Li11 -0.00018 0.01233 0.00044
Li12 -0.00006 0.00036 -0.00015
Li13 -0.01300 0.01044 -0.01069
Li14 -0.00848 0.00608 0.00862
Li15 -0.00011 0.00214 0.00033
Li16 0.00006 0.00038 -0.00011
N1 -0.00187 0.00145 -0.00260
N2 -0.00027 0.00022 -0.00059
N3 -0.00093 -0.00277 0.00224
N4 -0.00382 -0.00602 -0.00130
N5 0.00006 -0.00043 0.00169
N6 -0.00061 0.00196 -0.00084
N7 0.00031 0.00032 0.00083
N8 -0.00180 0.00545 -0.00063
O1 0.00043 0.00053 0.00067
O2 -0.00031 0.02747 -0.00156
O3 -0.00079 0.00167 0.00166
O4 -0.00038 0.05950 0.00738
O5 0.00183 0.00418 -0.00040
O6 0.00004 0.00032 0.00000
O7 0.00109 -0.00246 0.00000
O8 0.00126 -0.00077 0.00258
O9 0.00053 0.00022 -0.00115
O10 0.00044 0.02685 -0.00075
O11 0.00007 0.00033 0.00123
O12 0.00053 0.06722 -0.00743
O13 -0.00111 0.00177 0.00021
O14 0.00060 0.00168 -0.00054
O15 0.00350 0.00449 0.00077
O16 0.00034 0.00125 -0.00211
O17 0.00033 -0.00028 -0.00095
O18 -0.00126 -0.00931 0.00023
O19 -0.00032 -0.00177 -0.00034
O20 -0.00050 -0.00322 -0.00057
O21 0.00010 -0.00260 0.00055
O22 0.00033 -0.00031 0.00030
O23 0.00037 0.00163 -0.00018
O24 0.00011 0.00090 0.00003
O25 -0.00038 -0.00096 -0.00117
O26 -0.00090 -0.01038 -0.00188
O27 0.00048 -0.00002 0.00025
O28 0.00010 -0.00347 0.00199
O29 -0.00003 -0.00208 0.00017
O30 -0.00080 0.00077 -0.00001
O31 0.00264 -0.00440 -0.00067
O32 -0.00009 -0.00003 0.00042
Mg1 -0.02004 -0.25188 0.00285
Mg2 0.02602 0.02004 -0.02095
Mg3 -0.00047 0.00920 0.00057
Mg4 0.02527 0.01967 0.01956

Mg1 moved by -0.00003 -0.01500 -0.00001
Li1 -0.00751 -0.00430 -0.00907
Li2 0.00013 0.00820 0.00074
Li3 -0.00001 0.00664 0.00023
Li4 0.00019 0.00027 -0.00022
Li5 0.01396 -0.01120 -0.01123
Li6 0.00893 -0.00643 0.00896
Li7 -0.00062 -0.00046 0.00048
Li8 -0.00018 0.00022 0.00004
Li9 -0.00705 -0.00473 0.00750
Li10 0.00006 -0.00047 0.00047
Li11 0.00005 -0.01236 0.00080
Li12 0.00014 -0.00018 -0.00021
Li13 0.01340 -0.01060 0.00956
Li14 0.00855 -0.00589 -0.00926
Li15 0.00013 -0.00242 0.00020
Li16 -0.00009 -0.00037 0.00017
N1 0.00071 -0.00132 0.00132
N2 -0.00051 0.00185 0.00054
N3 0.00170 0.00060 -0.00213
N4 0.00386 0.00665 -0.00209
N5 -0.00018 -0.00031 0.00180
N6 0.00034 -0.00206 -0.00084
N7 -0.00007 -0.00022 0.00086
N8 0.00303 -0.00561 0.00194
O1 -0.00027 0.00024 -0.00099
O2 0.00009 -0.02570 -0.00133
O3 0.00017 -0.00082 0.00060
O4 0.00035 -0.06580 -0.00679
O5 -0.00206 -0.00508 0.00039
O6 0.00024 0.00071 0.00014
O7 0.00012 0.00164 -0.00001
O8 -0.00010 0.00092 -0.00099
O9 -0.00011 0.00041 0.00072
O10 0.00080 -0.02670 -0.00116
O11 -0.00048 -0.00096 -0.00086
O12 -0.00054 -0.06106 0.00857
O13 0.00161 -0.00221 -0.00023
O14 -0.00031 0.00003 0.00016
O15 -0.00374 -0.00544 -0.00089
O16 -0.00084 -0.00071 0.00214
O17 0.00032 -0.00059 -0.00138
O18 0.00025 0.01045 -0.00141
O19 0.00014 0.00096 0.00061
O20 -0.00025 0.00310 0.00206
O21 -0.00127 0.00244 -0.00211
O22 -0.00032 0.00115 -0.00048
O23 -0.00065 -0.00328 0.00055
O24 0.00016 0.00005 0.00000
O25 -0.00035 -0.00034 -0.00055
O26 0.00079 0.00891 0.00005
O27 0.00025 0.00133 0.00146
O28 0.00091 0.00232 -0.00080
O29 0.00018 0.00155 -0.00072
O30 -0.00040 0.00004 0.00003
O31 -0.00269 0.00363 0.00087
O32 -0.00007 0.00055 0.00014
Mg1 0.02065 0.25139 0.00113
Mg2 -0.02519 -0.02109 0.01951
Mg3 -0.00089 -0.00851 0.00117
Mg4 -0.02548 -0.01902 -0.02015

Mg1 moved by 0.00206 0.00146 0.01479
Li1 0.00512 0.00901 0.00009
Li2 -0.00227 -0.00110 0.03893
Li3 0.00419 -0.00049 -0.01218
Li4 -0.00043 0.00285 0.00456
Li5 -0.00510 0.01007 -0.00396
Li6 0.00444 -0.00925 -0.00206
Li7 0.00094 -0.00020 0.00598
Li8 0.00033 0.00264 0.00475
Li9 -0.00327 -0.00598 -0.00321
Li10 0.00028 -0.00019 -0.00016
Li11 -0.00002 0.00104 -0.00035
Li12 -0.00010 -0.00062 0.00366
Li13 0.00305 -0.01109 -0.00492
Li14 -0.00505 0.00766 -0.00059
Li15 -0.00007 -0.00005 -0.00084
Li16 0.00000 -0.00114 0.00445
N1 0.00295 -0.00094 0.00773
N2 -0.00403 -0.00537 0.01756
N3 -0.00198 0.00094 0.00999
N4 -0.01173 -0.00766 0.03001
N5 -0.00192 0.00238 0.00982
N6 -0.00093 0.00166 -0.00068
N7 0.00263 -0.00057 0.00751
N8 -0.00035 0.00239 0.00064
O1 -0.00058 -0.00179 -0.00462
O2 0.03151 0.00437 0.04560
O3 0.00325 -0.00490 -0.01026
O4 0.00224 0.01966 0.02791
O5 -0.00058 0.00563 -0.02002
O6 -0.00033 -0.00043 -0.00263
O7 0.00058 -0.00266 -0.00031
O8 -0.00114 0.00206 -0.00401
O9 0.00058 -0.00257 -0.00647
O10 -0.01645 0.00241 0.03800
O11 0.00029 -0.00277 -0.00817
O12 0.00317 -0.00792 0.02796
O13 0.00769 0.00410 -0.01036
O14 0.00036 0.00015 -0.00338
O15 0.00280 0.00597 -0.00490
O16 0.00201 -0.00035 -0.00511
O17 0.00111 -0.00333 -0.00665
O18 -0.00135 -0.00006 0.00246
O19 0.00034 -0.00048 -0.00107
O20 -0.00214 -0.00232 0.00962
O21 -0.00021 -0.00051 -0.00004
O22 -0.00142 0.00257 -0.00209
O23 0.00138 0.00396 -0.00383
O24 0.00108 -0.00007 -0.00439
O25 -0.00083 -0.00264 -0.00478
O26 0.00064 -0.00170 0.00224
O27 0.00066 0.00093 -0.00025
O28 -0.00020 0.00130 0.00912
O29 -0.00016 -0.00035 0.00043
O30 -0.00165 0.00224 -0.00170
O31 0.00040 -0.00301 -0.00016
O32 -0.00139 0.00152 -0.00358
Mg1 -0.02536 -0.02629 -0.15607
Mg2 -0.00375 -0.01478 -0.00994
Mg3 -0.00064 0.00090 -0.00156
Mg4 0.01137 0.02514 -0.00371

Mg1 moved by -0.00206 -0.00146 -0.01479
Li1 -0.00553 -0.00892 -0.00108
Li2 0.00191 0.00102 -0.03653
Li3 -0.00406 0.00035 0.01309
Li4 0.00049 -0.00289 -0.00464
Li5 0.00495 -0.00996 0.00296
Li6 -0.00373 0.00979 0.00143
Li7 -0.00165 -0.00025 -0.00524
Li8 -0.00042 -0.00286 -0.00440
Li9 0.00355 0.00602 0.00200
Li10 0.00007 -0.00004 0.00119
Li11 -0.00012 -0.00105 0.00164
Li12 0.00017 0.00083 -0.00406
Li13 -0.00294 0.01111 0.00353
Li14 0.00506 -0.00745 0.00018
Li15 0.00009 -0.00021 0.00132
Li16 -0.00003 0.00118 -0.00443
N1 -0.00411 0.00106 -0.00904
N2 0.00326 0.00756 -0.01782
N3 0.00277 -0.00308 -0.00992
N4 0.01194 0.00848 -0.03399
N5 0.00184 -0.00311 -0.00643
N6 0.00071 -0.00177 -0.00092
N7 -0.00242 0.00065 -0.00591
N8 0.00157 -0.00256 0.00075
O1 0.00074 0.00259 0.00435
O2 -0.02776 -0.00235 -0.04520
O3 -0.00393 0.00583 0.01269
O4 -0.00211 -0.01836 -0.02591
O5 0.00028 -0.00665 0.02008
O6 0.00060 0.00143 0.00279
O7 0.00062 0.00187 0.00026
O8 0.00231 -0.00188 0.00560
O9 -0.00016 0.00320 0.00609
O10 0.01565 -0.00240 -0.03826
O11 -0.00070 0.00215 0.00862
O12 -0.00344 0.00569 -0.02536
O13 -0.00727 -0.00462 0.01039
O14 -0.00007 0.00151 0.00300
O15 -0.00311 -0.00707 0.00481
O16 -0.00253 0.00083 0.00517
O17 -0.00048 0.00248 0.00440
O18 0.00031 0.00118 -0.00359
O19 -0.00052 -0.00033 0.00134
O20 0.00138 0.00218 -0.00820
O21 -0.00097 0.00037 -0.00162
O22 0.00143 -0.00173 0.00193
O23 -0.00167 -0.00569 0.00424
O24 -0.00083 0.00101 0.00448
O25 0.00011 0.00138 0.00312
O26 -0.00071 0.00022 -0.00402
O27 0.00006 0.00034 0.00194
O28 0.00122 -0.00243 -0.00800
O29 0.00029 -0.00016 -0.00105
O30 0.00046 -0.00144 0.00174
O31 -0.00043 0.00221 0.00031
O32 0.00124 -0.00100 0.00418
Mg1 0.02407 0.02637 0.15208
Mg2 0.00520 0.01424 0.00798
Mg3 -0.00071 -0.00021 0.00335
Mg4 -0.01196 -0.02468 0.00262

Mg2 moved by 0.01500 0.00000 0.00000
Li1 -0.01194 -0.00048 -0.00032
Li2 0.00152 0.00755 0.00438
Li3 0.00432 -0.01406 0.00437
Li4 0.00167 -0.00011 -0.00032
Li5 0.00042 0.00010 -0.00044
Li6 -0.00016 0.00056 -0.00031
Li7 0.00189 -0.00860 -0.00360
Li8 -0.00170 -0.00042 0.00031
Li9 0.00064 0.00004 -0.00068
Li10 0.00205 0.00766 -0.00272
Li11 0.00458 -0.01378 -0.00333
Li12 0.00013 0.00070 -0.00079
Li13 0.02976 0.00006 -0.00074
Li14 0.00854 -0.00027 -0.00027
Li15 0.00206 -0.00883 0.00401
Li16 -0.00010 -0.00024 0.00051
N1 0.00550 -0.00735 0.01080
N2 -0.00192 0.00048 0.00031
N3 0.00083 -0.00056 -0.00008
N4 0.00232 0.00122 -0.00312
N5 -0.00036 -0.00080 0.00185
N6 0.00034 0.00235 -0.00036
N7 -0.00965 0.00719 -0.01311
N8 0.00067 -0.00288 0.00119
O1 -0.00169 -0.00157 -0.00716
O2 -0.00798 0.00059 -0.00165
O3 -0.00073 0.00127 0.00192
O4 0.04633 0.00283 -0.02345
O5 0.00099 -0.00100 0.00093
O6 -0.00011 0.00105 0.00010
O7 0.00201 -0.00116 -0.00058
O8 -0.00353 0.00537 -0.00805
O9 0.00046 0.00028 -0.00020
O10 0.02204 -0.00121 -0.00145
O11 0.00002 -0.00057 0.00020
O12 -0.00018 -0.00149 0.00013
O13 -0.00112 0.00003 -0.00004
O14 0.00026 0.00019 -0.00024
O15 -0.00123 -0.00181 -0.00019
O16 -0.00026 0.00047 0.00027
O17 0.00007 -0.00047 -0.00114
O18 0.02117 -0.00071 0.00019
O19 0.00029 0.00069 0.00039
O20 -0.00027 -0.00068 0.00189
O21 -0.00259 0.00018 -0.00155
O22 -0.00249 0.00493 -0.00261
O23 0.00061 -0.00038 0.00058
O24 0.00022 0.00025 -0.00027
O25 0.00243 0.00205 0.00621
O26 -0.00815 -0.00151 -0.00016
O27 -0.00022 -0.00080 0.00005
O28 0.04198 0.00151 0.02099
O29 0.00188 -0.00063 -0.00064
O30 0.00210 -0.00458 0.00258
O31 -0.00142 0.00075 0.00055
O32 0.00292 -0.00478 0.01203
Mg1 0.00861 0.02557 -0.00789
Mg2 -0.17023 -0.02144 0.00180
Mg3 0.00698 0.02688 0.00938
Mg4 -0.00057 0.00037 -0.00042

Mg2 moved by -0.01500 0.00000 0.00000
Li1 0.01160 0.00070 -0.00046
Li2 -0.00188 -0.00749 -0.00301
Li3 -0.00412 0.01408 -0.00360
Li4 -0.00163 0.00011 0.00029
Li5 -0.00056 0.00004 -0.00044
Li6 0.00089 -0.00011 -0.00042
Li7 -0.00254 0.00824 0.00441
Li8 0.00162 0.00025 0.00008
Li9 -0.00036 -0.00003 -0.00065
Li10 -0.00162 -0.00796 0.00382
Li11 -0.00476 0.01358 0.00450
Li12 -0.00005 -0.00051 0.00043
Li13 -0.02964 -0.00005 -0.00070
Li14 -0.00856 0.00054 -0.00032
Li15 -0.00211 0.00846 -0.00343
Li16 0.00006 0.00025 -0.00044
N1 -0.00658 0.00746 -0.01204
N2 0.00113 0.00166 -0.00036
N3 -0.00003 -0.00159 0.00016
N4 -0.00222 -0.00049 -0.00032
N5 0.00023 0.00010 0.00163
N6 -0.00058 -0.00242 -0.00130
N7 0.00992 -0.00716 0.01474
N8 0.00051 0.00276 0.00015
O1 0.00181 0.00233 0.00681
O2 0.00829 0.00100 -0.00076
O3 0.00008 -0.00040 0.00038
O4 -0.04289 -0.00108 0.02206
O5 -0.00125 0.00005 -0.00097
O6 0.00039 -0.00003 0.00004
O7 -0.00080 0.00033 0.00055
O8 0.00471 -0.00517 0.00956
O9 -0.00005 0.00036 -0.00021
O10 -0.02128 0.00082 -0.00016
O11 -0.00043 -0.00007 0.00019
O12 -0.00005 -0.00030 0.00232
O13 0.00165 -0.00055 -0.00002
O14 0.00002 0.00149 -0.00013
O15 0.00096 0.00079 0.00004
O16 -0.00024 0.00004 -0.00021
O17 0.00059 -0.00042 -0.00120
O18 -0.02221 0.00239 -0.00149
O19 -0.00046 -0.00150 -0.00013
O20 -0.00055 0.00054 -0.00039
O21 0.00141 -0.00033 -0.00006
O22 0.00249 -0.00408 0.00242
O23 -0.00088 -0.00128 -0.00021
O24 0.00003 0.00069 0.00031
O25 -0.00315 -0.00333 -0.00796
O26 0.00805 0.00024 -0.00163
O27 0.00094 0.00209 0.00164
O28 -0.04426 -0.00294 -0.02298
O29 -0.00174 0.00012 0.00007
O30 -0.00332 0.00543 -0.00257
O31 0.00142 -0.00159 -0.00038
O32 -0.00324 0.00534 -0.01141
Mg1 -0.00802 -0.02562 0.00857
Mg2 0.17160 0.02073 0.00353
Mg3 -0.00820 -0.02646 -0.00783
Mg4 -0.00015 -0.00006 -0.00051

Mg2 moved by 0.00003 0.01500 0.00001
Li1 -0.00048 -0.00802 -0.00087
Li2 0.00776 0.00500 0.00928
Li3 -0.01356 0.01060 -0.00996
Li4 0.00014 -0.00025 0.00001
Li5 -0.00006 0.01248 -0.00059
Li6 0.00021 0.00253 -0.00028
Li7 -0.00870 0.00518 0.00944
Li8 -0.00013 -0.00047 0.00049
Li9 0.00033 0.00032 -0.00065
Li10 0.00788 0.00556 -0.00819
Li11 -0.01323 0.00962 0.01060
Li12 0.00017 0.00039 -0.00024
Li13 0.00007 -0.00669 -0.00043
Li14 0.00032 0.00042 -0.00024
Li15 -0.00819 0.00551 -0.00829
Li16 -0.00013 0.00037 -0.00008
N1 -0.00076 -0.00062 -0.00143
N2 -0.00063 0.00140 -0.00008
N3 0.00272 0.00437 -0.00122
N4 0.00127 0.00162 -0.00368
N5 0.00045 0.00166 0.00182
N6 0.00103 -0.00135 0.00111
N7 0.00374 -0.00621 0.00134
N8 0.00052 -0.00049 0.00075
O1 -0.00012 0.00104 0.00096
O2 -0.00008 -0.00195 0.00018
O3 -0.00066 0.00066 0.00207
O4 -0.00028 0.02741 0.00117
O5 -0.00073 -0.00126 0.00170
O6 -0.00045 -0.00155 0.00007
O7 0.00036 0.00022 -0.00045
O8 0.00201 0.00203 0.00126
O9 0.00052 -0.00110 -0.00075
O10 0.00133 0.06687 0.00691
O11 -0.00017 -0.00068 -0.00015
O12 -0.00084 -0.01048 0.00189
O13 0.00021 -0.00051 0.00013
O14 -0.00244 -0.00310 -0.00093
O15 -0.00044 -0.00121 0.00036
O16 -0.00093 -0.00224 0.00134
O17 0.00011 -0.00108 -0.00174
O18 -0.00060 0.06052 -0.00769
O19 -0.00002 -0.00003 0.00047
O20 -0.00113 -0.00999 -0.00002
O21 -0.00065 0.00034 -0.00097
O22 -0.00051 0.00285 -0.00041
O23 0.00006 -0.00048 0.00015
O24 0.00025 -0.00136 0.00040
O25 0.00020 0.00073 -0.00020
O26 -0.00061 -0.00398 -0.00226
O27 0.00003 0.00039 -0.00012
O28 0.00060 0.02633 0.00084
O29 -0.00045 0.00070 -0.00221
O30 -0.00410 0.00521 0.00070
O31 -0.00009 -0.00048 0.00012
O32 -0.00200 0.00483 -0.00047
Mg1 0.02621 0.02058 -0.02004
Mg2 -0.02073 -0.25350 -0.00229
Mg3 0.02573 0.02233 0.02213
Mg4 -0.00034 0.00901 -0.00075

Mg2 moved by -0.00003 -0.01500 -0.00001
Li1 0.00014 0.00824 0.00004
Li2 -0.00796 -0.00494 -0.00786
Li3 0.01343 -0.01056 0.01068
Li4 -0.00009 0.00023 -0.00006
Li5 -0.00007 -0.01234 -0.00025
Li6 0.00052 -0.00208 -0.00048
Li7 0.00788 -0.00556 -0.00858
Li8 0.00005 0.00028 -0.00013
Li9 -0.00005 -0.00030 -0.00069
Li10 -0.00762 -0.00586 0.00935
Li11 0.01336 -0.00981 -0.00946
Li12 -0.00009 -0.00020 -0.00015
Li13 0.00006 0.00672 -0.00084
Li14 -0.00034 -0.00015 -0.00028
Li15 0.00830 -0.00584 0.00892
Li16 0.00009 -0.00036 0.00011
N1 -0.00041 0.00083 0.00009
N2 -0.00015 0.00073 -0.00001
N3 -0.00189 -0.00649 0.00131
N4 -0.00115 -0.00090 0.00018
N5 -0.00059 -0.00237 0.00167
N6 -0.00130 0.00131 -0.00282
N7 -0.00357 0.00639 0.00026
N8 0.00065 0.00036 0.00055
O1 0.00028 -0.00026 -0.00121
O2 0.00037 0.00374 -0.00262
O3 0.00001 0.00023 0.00027
O4 -0.00012 -0.02596 0.00111
O5 0.00045 0.00032 -0.00173
O6 0.00073 0.00257 0.00007
O7 0.00085 -0.00107 0.00043
O8 -0.00085 -0.00195 0.00030
O9 -0.00013 0.00176 0.00037
O10 -0.00046 -0.05893 -0.00715
O11 -0.00025 0.00006 0.00057
O12 0.00054 0.00869 0.00054
O13 0.00030 0.00000 -0.00018
O14 0.00268 0.00473 0.00053
O15 0.00016 0.00019 -0.00049
O16 0.00042 0.00277 -0.00132
O17 0.00055 0.00019 -0.00057
O18 -0.00036 -0.06733 0.00778
O19 -0.00014 -0.00075 -0.00017
O20 0.00038 0.00985 0.00150
O21 -0.00052 -0.00050 -0.00062
O22 0.00052 -0.00204 0.00024
O23 -0.00033 -0.00119 0.00022
O24 0.00001 0.00231 -0.00038
O25 -0.00089 -0.00200 -0.00146
O26 0.00052 0.00249 0.00042
O27 0.00070 0.00091 0.00186
O28 0.00089 -0.02744 0.00077
O29 0.00062 -0.00125 0.00166
O30 0.00294 -0.00446 -0.00069
O31 0.00009 -0.00036 0.00006
O32 0.00189 -0.00436 0.00101
Mg1 -0.02498 -0.02054 0.02062
Mg2 0.02196 0.25299 -0.00248
Mg3 -0.02764 -0.02204 -0.02072
Mg4 -0.00037 -0.00870 -0.00012

Mg2 moved by 0.00206 0.00146 0.01479
Li1 -0.00150 -0.00105 0.03616
Li2 0.00514 0.00942 0.00153
Li3 0.00333 -0.01140 -0.00370
Li4 -0.00013 0.00285 0.00443
Li5 0.00001 0.00109 -0.00143
Li6 0.00030 0.00034 -0.00145
Li7 -0.00547 0.00713 -0.00031
Li8 0.00019 0.00271 0.00493
Li9 0.00018 -0.00012 -0.00130
Li10 -0.00302 -0.00692 -0.00207
Li11 -0.00455 0.00912 -0.00274
Li12 0.00020 -0.00090 0.00402
Li13 0.00412 -0.00039 -0.01327
Li14 0.00114 0.00025 0.00539
Li15 0.00412 -0.00869 -0.00176
Li16 -0.00006 -0.00091 0.00414
N1 0.00489 -0.00867 0.02028
N2 -0.00309 0.00038 0.00688
N3 0.00139 0.00138 -0.00006
N4 -0.00312 -0.00046 0.00647
N5 0.00079 0.00136 0.00181
N6 0.00245 0.00263 0.00902
N7 0.00940 -0.00612 0.02933
N8 0.00235 0.00198 0.00885
O1 -0.00095 -0.00258 -0.01057
O2 -0.00059 0.00274 0.00739
O3 0.00024 -0.00175 -0.00325
O4 -0.01645 0.00292 0.03900
O5 0.00161 0.00117 -0.00452
O6 0.00011 -0.00167 -0.00017
O7 0.00067 -0.00129 -0.00334
O8 -0.00814 0.00590 -0.01194
O9 -0.00019 0.00029 -0.00139
O10 0.00300 0.01908 0.02613
O11 0.00031 -0.00237 -0.00386
O12 -0.00092 -0.00136 0.00418
O13 0.00156 0.00120 -0.00412
O14 -0.00023 -0.00191 -0.00045
O15 0.00126 0.00171 -0.00211
O16 -0.00058 -0.00008 0.00087
O17 -0.00006 -0.00014 -0.00224
O18 0.00342 -0.00611 0.02597
O19 -0.00040 -0.00288 -0.00533
O20 0.00031 -0.00114 0.00388
O21 -0.00262 -0.00052 -0.00508
O22 -0.00224 0.00653 -0.00483
O23 0.00095 0.00094 -0.00153
O24 0.00031 0.00028 0.00076
O25 -0.00328 -0.00532 -0.01042
O26 -0.00145 -0.00315 0.00811
O27 -0.00055 -0.00267 -0.00550
O28 0.02650 0.00282 0.04334
O29 -0.00131 -0.00087 -0.00550
O30 -0.00284 0.00580 -0.00422
O31 0.00017 -0.00114 -0.00246
O32 0.00110 0.00519 -0.01666
Mg1 -0.00409 -0.01465 -0.00843
Mg2 -0.02461 -0.02789 -0.15211
Mg3 0.01136 0.02717 -0.00184
Mg4 -0.00044 0.00075 -0.00290

Mg2 moved by -0.00206 -0.00146 -0.01479
Li1 0.00119 0.00135 -0.03828
Li2 -0.00536 -0.00928 -0.00027
Li3 -0.00317 0.01126 0.00469
Li4 0.00018 -0.00282 -0.00444
Li5 -0.00015 -0.00095 0.00055
Li6 0.00043 0.00010 0.00074
Li7 0.00471 -0.00751 0.00095
Li8 -0.00027 -0.00286 -0.00453
Li9 0.00010 0.00013 0.00001
Li10 0.00336 0.00665 0.00301
Li11 0.00442 -0.00912 0.00413
Li12 -0.00013 0.00106 -0.00437
Li13 -0.00399 0.00042 0.01195
Li14 -0.00119 0.00003 -0.00590
Li15 -0.00408 0.00833 0.00216
Li16 0.00003 0.00089 -0.00407
N1 -0.00600 0.00868 -0.02128
N2 0.00228 0.00177 -0.00690
N3 -0.00056 -0.00350 0.00006
N4 0.00323 0.00120 -0.00993
N5 -0.00088 -0.00206 0.00159
N6 -0.00269 -0.00272 -0.01068
N7 -0.00916 0.00617 -0.02732
N8 -0.00114 -0.00212 -0.00746
O1 0.00110 0.00334 0.01017
O2 0.00087 -0.00096 -0.00977
O3 -0.00089 0.00260 0.00555
O4 0.01813 -0.00132 -0.03841
O5 -0.00189 -0.00214 0.00448
O6 0.00016 0.00266 0.00033
O7 0.00054 0.00048 0.00332
O8 0.00918 -0.00570 0.01338
O9 0.00059 0.00037 0.00101
O10 -0.00229 -0.01878 -0.02777
O11 -0.00071 0.00171 0.00422
O12 0.00066 -0.00042 -0.00180
O13 -0.00102 -0.00172 0.00404
O14 0.00050 0.00354 0.00009
O15 -0.00154 -0.00274 0.00197
O16 0.00005 0.00058 -0.00076
O17 0.00070 -0.00072 -0.00006
O18 -0.00448 0.00768 -0.02732
O19 0.00023 0.00207 0.00557
O20 -0.00109 0.00101 -0.00245
O21 0.00143 0.00038 0.00343
O22 0.00222 -0.00559 0.00459
O23 -0.00121 -0.00259 0.00189
O24 -0.00006 0.00065 -0.00066
O25 0.00255 0.00400 0.00867
O26 0.00136 0.00168 -0.00988
O27 0.00127 0.00396 0.00719
O28 -0.02888 -0.00421 -0.04495
O29 0.00147 0.00037 0.00492
O30 0.00163 -0.00495 0.00422
O31 -0.00019 0.00032 0.00261
O32 -0.00124 -0.00464 0.01721
Mg1 0.00470 0.01418 0.00953
Mg2 0.02812 0.02685 0.15524
Mg3 -0.01286 -0.02665 0.00380
Mg4 -0.00027 -0.00044 0.00198
```

### The stretched cell

Its vectors, as rows in Å, are:

```
 6.1650  -0.0003  -0.0015
 0.0138   8.3220  -0.0006
 1.5482   1.0942  11.1766
```

It returned this stress in GPa, positive in tension:

```
 0.6260  -0.0003   0.0002
-0.0003   0.6273   0.0003
 0.0002   0.0003   0.6255
```

So its pressure is -0.6266 GPa from the relaxed cell's 0.0003, at a volume +1.20% from it. The largest force left on an atom is 2.0 meV/Å. Its displaced cells returned these forces in eV/Å, with the shifts in Å:

```
at rest
Li1 -0.00016 0.00014 -0.00038
Li2 -0.00011 -0.00004 0.00052
Li3 0.00007 -0.00007 0.00053
Li4 0.00000 -0.00002 -0.00003
Li5 -0.00007 0.00007 -0.00053
Li6 0.00037 0.00012 -0.00026
Li7 -0.00037 -0.00012 0.00026
Li8 -0.00003 -0.00008 0.00020
Li9 0.00011 0.00004 -0.00052
Li10 0.00016 -0.00014 0.00038
Li11 -0.00006 -0.00001 0.00074
Li12 0.00003 0.00008 -0.00020
Li13 0.00006 0.00001 -0.00074
Li14 -0.00002 0.00020 -0.00006
Li15 0.00002 -0.00020 0.00006
Li16 0.00000 0.00002 0.00003
N1 -0.00060 -0.00001 -0.00060
N2 -0.00038 0.00116 -0.00024
N3 0.00038 -0.00116 0.00024
N4 0.00005 0.00043 -0.00192
N5 -0.00005 -0.00043 0.00192
N6 -0.00008 -0.00002 -0.00081
N7 0.00008 0.00002 0.00081
N8 0.00060 0.00001 0.00060
O1 0.00015 0.00031 -0.00034
O2 0.00016 0.00087 -0.00121
O3 -0.00027 0.00055 0.00126
O4 0.00009 0.00073 0.00089
O5 -0.00028 -0.00058 0.00002
O6 0.00000 0.00064 0.00007
O7 0.00047 -0.00055 -0.00002
O8 0.00043 0.00002 0.00093
O9 0.00016 0.00026 -0.00030
O10 0.00033 0.00009 -0.00072
O11 -0.00016 -0.00026 0.00030
O12 -0.00016 -0.00087 0.00121
O13 0.00007 -0.00025 0.00005
O14 -0.00003 0.00093 -0.00020
O15 0.00000 -0.00064 -0.00007
O16 -0.00007 0.00025 -0.00005
O17 0.00027 -0.00055 -0.00126
O18 -0.00050 0.00054 -0.00059
O19 -0.00015 -0.00031 0.00034
O20 -0.00033 -0.00009 0.00072
O21 -0.00043 -0.00002 -0.00093
O22 0.00016 0.00057 -0.00007
O23 0.00003 -0.00093 0.00020
O24 0.00028 0.00058 -0.00002
O25 -0.00029 -0.00075 -0.00104
O26 -0.00009 -0.00073 -0.00089
O27 0.00029 0.00075 0.00104
O28 0.00050 -0.00054 0.00059
O29 0.00020 -0.00021 -0.00049
O30 -0.00047 0.00055 0.00002
O31 -0.00016 -0.00057 0.00007
O32 -0.00020 0.00021 0.00049
Mg1 0.00037 -0.00017 0.00050
Mg2 0.00066 -0.00035 -0.00094
Mg3 -0.00066 0.00035 0.00094
Mg4 -0.00037 0.00017 -0.00050

Li1 moved by 0.01500 0.00000 0.00000
Li1 -0.05322 -0.01003 -0.00146
Li2 -0.00012 0.00031 0.00085
Li3 0.00088 -0.00408 -0.00198
Li4 0.00059 0.00021 -0.00089
Li5 -0.00032 0.00018 -0.00053
Li6 -0.00027 0.00070 -0.00020
Li7 -0.00036 -0.00056 -0.00008
Li8 -0.00059 -0.00071 0.00103
Li9 0.00074 -0.00036 -0.00036
Li10 0.00015 0.00028 -0.00001
Li11 0.00074 -0.00367 0.00318
Li12 0.00074 0.00011 -0.00012
Li13 0.00423 -0.00010 -0.00082
Li14 0.01468 0.00046 0.00026
Li15 0.00003 -0.00059 0.00032
Li16 -0.00071 0.00021 -0.00015
N1 -0.00027 -0.00034 -0.00028
N2 -0.00090 -0.00079 0.00054
N3 0.00045 -0.00109 0.00009
N4 0.00304 0.00521 -0.00391
N5 0.00001 -0.00043 0.00174
N6 -0.00539 0.01369 -0.00143
N7 -0.00023 0.00034 0.00044
N8 0.00346 -0.00942 0.00194
O1 0.00028 0.00031 -0.00056
O2 -0.00200 0.00070 -0.00141
O3 0.00033 0.00036 0.00204
O4 0.01442 0.00117 0.00341
O5 0.00343 -0.00212 0.00107
O6 -0.00006 0.00067 0.00016
O7 0.00752 -0.00429 0.00181
O8 0.00030 0.00026 0.00055
O9 0.00024 0.00023 -0.00025
O10 0.00359 -0.00018 -0.00105
O11 -0.00057 -0.00003 0.00024
O12 -0.00021 -0.00117 0.00062
O13 -0.00178 0.00043 -0.00049
O14 -0.00003 0.00079 -0.00019
O15 -0.00185 -0.00171 -0.00088
O16 -0.00010 0.00026 -0.00001
O17 0.00017 -0.00050 -0.00113
O18 0.00274 0.00021 -0.00028
O19 0.00050 0.00288 0.00172
O20 -0.00056 -0.00048 0.00112
O21 -0.00317 0.00151 -0.00308
O22 0.00012 0.00077 -0.00012
O23 0.00061 -0.00044 0.00044
O24 0.00024 0.00051 0.00011
O25 -0.00044 -0.00070 -0.00081
O26 -0.00225 -0.00127 -0.00054
O27 -0.00085 -0.00413 -0.00030
O28 0.01837 0.00011 -0.00460
O29 0.00662 -0.00281 0.00156
O30 -0.00048 0.00037 0.00011
O31 -0.00465 0.00429 0.00116
O32 -0.00003 -0.00001 0.00094
Mg1 0.00227 0.00699 0.00481
Mg2 -0.01125 -0.00066 -0.00064
Mg3 0.00102 0.00785 -0.00322
Mg4 0.00012 0.00031 -0.00048

Li1 moved by -0.01500 0.00000 0.00000
Li1 0.05326 0.01052 -0.00174
Li2 -0.00011 -0.00038 0.00018
Li3 -0.00072 0.00397 0.00306
Li4 -0.00060 -0.00023 0.00081
Li5 0.00017 -0.00004 -0.00053
Li6 0.00101 -0.00046 -0.00034
Li7 -0.00038 0.00032 0.00061
Li8 0.00054 0.00056 -0.00062
Li9 -0.00051 0.00043 -0.00066
Li10 0.00016 -0.00055 0.00077
Li11 -0.00089 0.00363 -0.00168
Li12 -0.00066 0.00004 -0.00028
Li13 -0.00410 0.00011 -0.00063
Li14 -0.01472 -0.00007 -0.00030
Li15 0.00001 0.00020 -0.00020
Li16 0.00069 -0.00018 0.00021
N1 -0.00094 0.00032 -0.00093
N2 0.00016 0.00316 -0.00112
N3 0.00031 -0.00122 0.00039
N4 -0.00302 -0.00436 0.00016
N5 -0.00010 -0.00044 0.00209
N6 0.00527 -0.01358 -0.00003
N7 0.00040 -0.00030 0.00117
N8 -0.00223 0.00927 -0.00077
O1 0.00002 0.00031 -0.00012
O2 0.00233 0.00105 -0.00103
O3 -0.00084 0.00074 0.00043
O4 -0.01282 0.00038 -0.00052
O5 -0.00398 0.00082 -0.00100
O6 0.00007 0.00061 -0.00002
O7 -0.00673 0.00307 -0.00204
O8 0.00055 -0.00022 0.00132
O9 0.00007 0.00029 -0.00036
O10 -0.00293 0.00035 -0.00039
O11 0.00025 -0.00049 0.00039
O12 -0.00010 -0.00057 0.00180
O13 0.00191 -0.00099 0.00065
O14 -0.00002 0.00107 -0.00021
O15 0.00189 0.00048 0.00070
O16 -0.00003 0.00024 -0.00010
O17 0.00036 -0.00060 -0.00138
O18 -0.00373 0.00088 -0.00089
O19 -0.00078 -0.00343 -0.00098
O20 -0.00012 0.00031 0.00032
O21 0.00231 -0.00152 0.00120
O22 0.00020 0.00036 -0.00003
O23 -0.00058 -0.00146 -0.00002
O24 0.00032 0.00065 -0.00014
O25 -0.00014 -0.00079 -0.00127
O26 0.00206 -0.00019 -0.00124
O27 0.00145 0.00560 0.00233
O28 -0.01900 -0.00136 0.00714
O29 -0.00623 0.00234 -0.00256
O30 -0.00047 0.00073 -0.00007
O31 0.00426 -0.00533 -0.00096
O32 -0.00038 0.00042 0.00005
Mg1 -0.00157 -0.00729 -0.00376
Mg2 0.01256 -0.00003 -0.00151
Mg3 -0.00230 -0.00718 0.00514
Mg4 -0.00086 0.00003 -0.00052

Li1 moved by 0.00002 0.01500 0.00000
Li1 -0.01054 -0.05773 -0.00248
Li2 0.00028 -0.00026 0.00068
Li3 -0.00347 0.00176 0.00454
Li4 0.00094 -0.00209 -0.00066
Li5 -0.00023 0.00110 -0.00057
Li6 -0.00019 0.00562 0.00025
Li7 -0.00074 -0.00040 0.00038
Li8 -0.00093 -0.00298 0.00019
Li9 0.00053 0.00168 -0.00013
Li10 0.00057 0.00017 0.00015
Li11 -0.00340 0.00175 -0.00289
Li12 0.00079 0.00197 0.00029
Li13 0.00043 0.00024 -0.00074
Li14 0.00028 -0.00257 -0.00025
Li15 -0.00037 0.00002 -0.00011
Li16 -0.00066 0.00259 -0.00030
N1 -0.00030 -0.00015 0.00022
N2 -0.00030 0.00270 -0.00347
N3 0.00083 -0.00069 -0.00080
N4 0.01024 0.01044 -0.02378
N5 0.00028 -0.00019 0.00100
N6 0.00963 0.00723 0.03027
N7 0.00044 -0.00036 0.00166
N8 -0.00018 0.00215 0.00375
O1 0.00039 0.00051 -0.00082
O2 -0.00002 0.00144 -0.00104
O3 -0.00196 0.00322 0.00882
O4 -0.00073 0.01426 -0.00009
O5 -0.00220 0.01767 0.00393
O6 -0.00026 0.00040 0.00048
O7 0.00061 0.00500 -0.00222
O8 0.00020 0.00026 0.00054
O9 0.00045 -0.00002 0.00021
O10 0.00037 0.00011 -0.00354
O11 -0.00021 0.00002 0.00075
O12 -0.00055 -0.00392 0.00032
O13 -0.00076 -0.00100 0.00182
O14 -0.00019 0.00049 0.00005
O15 -0.00472 -0.01050 0.00522
O16 -0.00037 -0.00003 0.00045
O17 0.00004 -0.00061 -0.00071
O18 -0.00040 -0.00003 0.00218
O19 -0.00051 -0.00137 -0.00055
O20 -0.00062 -0.00325 0.00102
O21 -0.00124 -0.00008 -0.00197
O22 0.00013 0.00084 -0.00034
O23 0.00013 -0.00181 0.00084
O24 0.00013 0.00031 0.00054
O25 -0.00046 -0.00063 -0.00153
O26 -0.00027 -0.00078 -0.00092
O27 -0.00124 -0.00312 -0.00719
O28 0.00029 0.01359 0.00116
O29 -0.00413 -0.00518 -0.01183
O30 -0.00085 0.00087 -0.00026
O31 0.00141 -0.00085 -0.00115
O32 -0.00037 0.00047 0.00001
Mg1 0.00730 0.00388 0.00792
Mg2 0.00003 -0.00842 -0.00143
Mg3 0.00671 0.00575 -0.00725
Mg4 -0.00005 0.00051 -0.00063

Li1 moved by -0.00002 -0.01500 0.00000
Li1 0.01017 0.05624 0.00299
Li2 -0.00050 0.00018 0.00034
Li3 0.00356 -0.00190 -0.00343
Li4 -0.00094 0.00204 0.00060
Li5 0.00008 -0.00097 -0.00048
Li6 0.00093 -0.00538 -0.00076
Li7 -0.00001 0.00016 0.00014
Li8 0.00086 0.00281 0.00021
Li9 -0.00030 -0.00160 -0.00090
Li10 -0.00026 -0.00043 0.00061
Li11 0.00333 -0.00176 0.00441
Li12 -0.00073 -0.00182 -0.00069
Li13 -0.00030 -0.00022 -0.00076
Li14 -0.00032 0.00296 0.00015
Li15 0.00041 -0.00041 0.00022
Li16 0.00067 -0.00256 0.00035
N1 -0.00091 0.00013 -0.00144
N2 -0.00048 -0.00041 0.00300
N3 -0.00006 -0.00163 0.00127
N4 -0.01012 -0.00942 0.01990
N5 -0.00037 -0.00067 0.00283
N6 -0.00999 -0.00706 -0.03231
N7 -0.00027 0.00041 -0.00005
N8 0.00139 -0.00205 -0.00256
O1 -0.00009 0.00011 0.00014
O2 0.00034 0.00034 -0.00138
O3 0.00139 -0.00209 -0.00622
O4 0.00086 -0.01278 0.00180
O5 0.00181 -0.01691 -0.00469
O6 0.00027 0.00087 -0.00033
O7 0.00035 -0.00620 0.00218
O8 0.00065 -0.00022 0.00134
O9 -0.00013 0.00054 -0.00080
O10 0.00029 0.00010 0.00207
O11 -0.00010 -0.00054 -0.00015
O12 0.00021 0.00218 0.00209
O13 0.00089 0.00050 -0.00173
O14 0.00014 0.00137 -0.00045
O15 0.00472 0.00922 -0.00537
O16 0.00023 0.00054 -0.00054
O17 0.00050 -0.00049 -0.00180
O18 -0.00058 0.00108 -0.00338
O19 0.00021 0.00072 0.00121
O20 -0.00003 0.00307 0.00040
O21 0.00040 0.00001 0.00011
O22 0.00020 0.00029 0.00020
O23 -0.00007 -0.00004 -0.00044
O24 0.00042 0.00085 -0.00057
O25 -0.00012 -0.00087 -0.00056
O26 0.00008 -0.00070 -0.00085
O27 0.00186 0.00456 0.00931
O28 0.00077 -0.01468 -0.00007
O29 0.00457 0.00440 0.01096
O30 -0.00010 0.00022 0.00029
O31 -0.00172 -0.00034 0.00129
O32 -0.00004 -0.00006 0.00099
Mg1 -0.00645 -0.00423 -0.00681
Mg2 0.00128 0.00774 -0.00075
Mg3 -0.00817 -0.00507 0.00926
Mg4 -0.00068 -0.00018 -0.00036

Li1 moved by 0.00205 0.00145 0.01479
Li1 -0.00820 -0.00908 -0.08987
Li2 0.00034 0.00014 0.00202
Li3 -0.00196 0.00392 0.00064
Li4 -0.00067 -0.00019 0.00188
Li5 -0.00012 0.00025 -0.00115
Li6 0.00016 0.00122 -0.00275
Li7 -0.00078 0.00002 0.00162
Li8 0.00072 -0.00123 0.00413
Li9 0.00013 0.00052 -0.00195
Li10 -0.00020 -0.00028 0.00166
Li11 0.00120 -0.00433 0.00032
Li12 0.00092 0.00135 0.00158
Li13 0.00065 -0.00007 0.00214
Li14 0.00221 -0.00027 -0.00666
Li15 0.00036 -0.00047 0.00151
Li16 -0.00089 0.00113 0.00203
N1 0.00092 0.00044 0.00430
N2 0.00116 0.00013 -0.00325
N3 -0.00069 -0.00066 0.00371
N4 -0.00033 -0.00846 0.00000
N5 -0.00104 -0.00020 0.00502
N6 -0.00416 0.03256 0.00669
N7 0.00153 0.00042 0.00522
N8 -0.00153 0.00598 -0.00192
O1 0.00008 -0.00113 -0.00351
O2 -0.00026 -0.00176 -0.00296
O3 -0.00041 0.00362 0.00149
O4 0.00130 0.00166 0.01549
O5 0.00038 0.00040 0.00418
O6 0.00028 0.00100 -0.00083
O7 0.00598 -0.00872 0.01061
O8 -0.00078 0.00060 -0.00197
O9 0.00039 -0.00104 -0.00258
O10 0.00077 -0.00400 -0.00503
O11 -0.00130 0.00143 0.00178
O12 -0.00002 -0.00174 0.00408
O13 -0.00068 -0.00055 0.00242
O14 0.00001 0.00112 -0.00126
O15 0.00023 0.00031 -0.00037
O16 0.00056 0.00049 -0.00199
O17 0.00062 -0.00160 -0.00318
O18 -0.00010 0.00444 -0.00395
O19 0.00038 -0.00100 0.00062
O20 -0.00079 -0.00060 0.00398
O21 -0.00006 -0.00116 0.00220
O22 0.00001 0.00077 -0.00139
O23 -0.00045 -0.00209 0.00085
O24 0.00085 0.00078 -0.00180
O25 -0.00102 -0.00217 -0.00386
O26 -0.00030 0.00182 -0.00254
O27 0.00203 -0.00722 -0.00410
O28 -0.00098 0.00127 0.01896
O29 0.00190 -0.00652 0.00584
O30 -0.00085 0.00088 -0.00122
O31 0.00254 -0.00426 0.00053
O32 -0.00076 0.00073 -0.00224
Mg1 0.00457 0.00940 0.00111
Mg2 -0.00086 -0.00166 0.03650
Mg3 -0.00279 -0.00659 -0.00159
Mg4 -0.00019 0.00028 -0.00119

Li1 moved by -0.00205 -0.00145 -0.01479
Li1 0.00812 0.01014 0.08818
Li2 -0.00056 -0.00021 -0.00098
Li3 0.00208 -0.00404 0.00039
Li4 0.00068 0.00016 -0.00194
Li5 -0.00003 -0.00010 0.00009
Li6 0.00058 -0.00099 0.00221
Li7 0.00003 -0.00026 -0.00109
Li8 -0.00080 0.00109 -0.00375
Li9 0.00010 -0.00044 0.00091
Li10 0.00050 0.00000 -0.00089
Li11 -0.00131 0.00431 0.00114
Li12 -0.00085 -0.00120 -0.00197
Li13 -0.00052 0.00007 -0.00361
Li14 -0.00225 0.00066 0.00654
Li15 -0.00032 0.00008 -0.00139
Li16 0.00090 -0.00110 -0.00195
N1 -0.00212 -0.00047 -0.00550
N2 -0.00194 0.00220 0.00281
N3 0.00145 -0.00165 -0.00322
N4 0.00039 0.00945 -0.00363
N5 0.00095 -0.00066 -0.00117
N6 0.00401 -0.03293 -0.00829
N7 -0.00135 -0.00037 -0.00360
N8 0.00273 -0.00597 0.00315
O1 0.00022 0.00176 0.00283
O2 0.00059 0.00351 0.00054
O3 -0.00013 -0.00261 0.00096
O4 -0.00009 -0.00014 -0.01272
O5 -0.00095 -0.00169 -0.00420
O6 -0.00027 0.00028 0.00097
O7 -0.00572 0.00717 -0.01202
O8 0.00163 -0.00055 0.00383
O9 -0.00007 0.00156 0.00197
O10 -0.00011 0.00412 0.00354
O11 0.00099 -0.00197 -0.00119
O12 -0.00030 0.00000 -0.00164
O13 0.00082 0.00004 -0.00233
O14 -0.00006 0.00074 0.00086
O15 -0.00020 -0.00154 0.00017
O16 -0.00069 0.00001 0.00188
O17 -0.00009 0.00050 0.00065
O18 -0.00088 -0.00331 0.00276
O19 -0.00067 0.00038 0.00006
O20 0.00013 0.00043 -0.00252
O21 -0.00079 0.00113 -0.00407
O22 0.00032 0.00037 0.00124
O23 0.00050 0.00023 -0.00047
O24 -0.00029 0.00038 0.00177
O25 0.00044 0.00067 0.00177
O26 0.00011 -0.00328 0.00078
O27 -0.00146 0.00872 0.00615
O28 0.00142 -0.00241 -0.01727
O29 -0.00154 0.00610 -0.00691
O30 -0.00010 0.00022 0.00125
O31 -0.00288 0.00315 -0.00039
O32 0.00035 -0.00032 0.00322
Mg1 -0.00375 -0.00967 -0.00013
Mg2 0.00214 0.00090 -0.03734
Mg3 0.00145 0.00730 0.00340
Mg4 -0.00054 0.00006 0.00017

Li2 moved by 0.01500 0.00000 0.00000
Li1 -0.00016 0.00053 0.00004
Li2 -0.05415 -0.00060 0.00251
Li3 0.00426 -0.00022 0.00058
Li4 0.00047 -0.00029 0.00079
Li5 0.00078 -0.00390 0.00197
Li6 0.00033 -0.00030 0.00004
Li7 0.01433 -0.00039 -0.00006
Li8 -0.00048 0.00052 -0.00066
Li9 0.00015 0.00039 -0.00085
Li10 0.00078 0.00028 0.00026
Li11 -0.00032 0.00009 0.00073
Li12 0.00073 0.00012 -0.00034
Li13 0.00096 -0.00370 -0.00312
Li14 -0.00001 -0.00016 -0.00031
Li15 -0.00061 -0.00073 0.00004
Li16 -0.00069 -0.00017 0.00023
N1 0.00220 -0.00498 0.00132
N2 -0.00013 0.00134 -0.00058
N3 -0.00528 -0.01499 0.00112
N4 -0.00025 0.00011 -0.00154
N5 0.00273 0.00873 0.00068
N6 -0.00014 0.00003 -0.00081
N7 -0.00057 0.00190 0.00013
N8 0.00068 0.00004 0.00081
O1 0.00074 0.00058 -0.00096
O2 0.01521 0.00150 -0.00427
O3 0.00008 0.00041 0.00095
O4 0.00340 0.00027 0.00056
O5 -0.00016 -0.00031 -0.00059
O6 -0.00442 -0.00408 -0.00093
O7 0.00054 -0.00062 0.00000
O8 0.00418 0.00134 0.00034
O9 -0.00093 0.00511 0.00090
O10 0.01798 0.00090 0.00424
O11 -0.00053 -0.00011 0.00064
O12 0.00304 -0.00131 0.00159
O13 0.00000 -0.00045 0.00057
O14 0.00737 0.00454 -0.00256
O15 0.00019 -0.00045 -0.00019
O16 0.00658 0.00250 -0.00261
O17 0.00096 -0.00378 -0.00273
O18 -0.00064 0.00026 -0.00096
O19 -0.00024 -0.00042 0.00015
O20 -0.00251 -0.00018 0.00096
O21 -0.00048 -0.00004 -0.00108
O22 -0.00149 0.00137 0.00086
O23 -0.00013 -0.00104 0.00029
O24 -0.00232 -0.00088 0.00174
O25 -0.00065 -0.00086 -0.00082
O26 -0.00007 -0.00110 -0.00032
O27 0.00037 0.00083 0.00109
O28 -0.00169 -0.00099 0.00025
O29 0.00020 -0.00020 -0.00045
O30 0.00016 -0.00010 -0.00019
O31 -0.00020 -0.00056 -0.00002
O32 -0.00193 -0.00040 0.00110
Mg1 -0.01163 -0.00045 0.00009
Mg2 0.00225 0.00728 0.00328
Mg3 -0.00016 0.00056 0.00089
Mg4 0.00130 0.00724 -0.00483

Li2 moved by -0.01500 0.00000 0.00000
Li1 -0.00015 -0.00025 -0.00080
Li2 0.05424 0.00037 0.00098
Li3 -0.00411 0.00008 0.00045
Li4 -0.00048 0.00025 -0.00084
Li5 -0.00090 0.00406 -0.00305
Li6 0.00041 0.00054 -0.00056
Li7 -0.01508 0.00015 0.00051
Li8 0.00043 -0.00066 0.00105
Li9 0.00008 -0.00031 -0.00018
Li10 -0.00047 -0.00055 0.00049
Li11 0.00019 -0.00010 0.00074
Li12 -0.00065 0.00004 -0.00005
Li13 -0.00085 0.00368 0.00162
Li14 -0.00002 0.00055 0.00019
Li15 0.00065 0.00034 0.00009
Li16 0.00068 0.00020 -0.00017
N1 -0.00349 0.00497 -0.00263
N2 -0.00064 0.00098 0.00011
N3 0.00609 0.01251 -0.00080
N4 0.00034 0.00075 -0.00230
N5 -0.00280 -0.00942 0.00320
N6 -0.00003 -0.00007 -0.00080
N7 0.00077 -0.00191 0.00158
N8 0.00053 -0.00001 0.00040
O1 -0.00043 0.00005 0.00032
O2 -0.01344 0.00035 0.00069
O3 -0.00061 0.00069 0.00157
O4 -0.00321 0.00119 0.00121
O5 -0.00040 -0.00085 0.00061
O6 0.00436 0.00526 0.00102
O7 0.00041 -0.00048 -0.00003
O8 -0.00334 -0.00115 0.00149
O9 0.00127 -0.00455 -0.00145
O10 -0.01895 -0.00085 -0.00705
O11 0.00021 -0.00042 -0.00003
O12 -0.00336 -0.00044 0.00083
O13 0.00014 -0.00005 -0.00047
O14 -0.00757 -0.00255 0.00239
O15 -0.00019 -0.00083 0.00005
O16 -0.00672 -0.00193 0.00252
O17 -0.00041 0.00261 0.00016
O18 -0.00037 0.00082 -0.00021
O19 -0.00005 -0.00020 0.00053
O20 0.00185 0.00001 0.00049
O21 -0.00038 0.00000 -0.00079
O22 0.00186 -0.00029 -0.00097
O23 0.00018 -0.00083 0.00010
O24 0.00288 0.00200 -0.00177
O25 0.00006 -0.00064 -0.00130
O26 -0.00011 -0.00035 -0.00146
O27 0.00021 0.00067 0.00099
O28 0.00267 -0.00011 0.00093
O29 0.00021 -0.00022 -0.00054
O30 -0.00113 0.00123 0.00021
O31 -0.00013 -0.00058 0.00016
O32 0.00151 0.00086 -0.00016
Mg1 0.01235 0.00011 0.00119
Mg2 -0.00090 -0.00800 -0.00520
Mg3 -0.00116 0.00014 0.00098
Mg4 -0.00207 -0.00687 0.00377

Li2 moved by 0.00002 0.01500 0.00000
Li1 0.00019 -0.00008 -0.00022
Li2 -0.00072 -0.05668 -0.00432
Li3 0.00029 0.00020 0.00059
Li4 -0.00096 -0.00206 -0.00067
Li5 -0.00378 0.00223 -0.00485
Li6 -0.00006 0.00033 -0.00044
Li7 -0.00056 -0.00288 0.00002
Li8 0.00087 -0.00300 0.00019
Li9 0.00046 0.00032 -0.00072
Li10 -0.00024 0.00150 0.00076
Li11 -0.00008 0.00101 0.00067
Li12 -0.00076 0.00195 0.00033
Li13 -0.00309 0.00157 0.00284
Li14 -0.00044 -0.00006 0.00007
Li15 0.00059 0.00525 0.00057
Li16 0.00069 0.00262 -0.00030
N1 -0.01153 0.01003 -0.02246
N2 -0.00061 0.00101 0.00054
N3 -0.00985 0.00589 0.03209
N4 -0.00042 0.00001 -0.00097
N5 0.00080 0.00147 0.00502
N6 -0.00040 0.00021 -0.00174
N7 0.00006 0.00163 -0.00220
N8 0.00015 0.00051 -0.00039
O1 0.00210 0.00308 0.00724
O2 0.00005 0.01441 -0.00109
O3 -0.00055 0.00080 0.00077
O4 -0.00005 0.00068 -0.00179
O5 -0.00001 -0.00029 -0.00046
O6 -0.00153 0.00049 -0.00111
O7 0.00048 -0.00087 0.00031
O8 0.00274 0.01672 0.00559
O9 0.00190 -0.00360 -0.00860
O10 0.00025 0.01440 -0.00075
O11 0.00006 -0.00019 -0.00019
O12 -0.00039 -0.00138 0.00402
O13 0.00020 -0.00002 -0.00040
O14 -0.00029 0.00682 -0.00169
O15 0.00021 -0.00020 -0.00028
O16 0.00381 -0.00451 -0.01183
O17 0.00059 -0.00152 -0.00209
O18 -0.00074 -0.00256 -0.00091
O19 0.00004 -0.00044 0.00089
O20 -0.00037 -0.00003 0.00064
O21 -0.00021 -0.00036 -0.00032
O22 0.00501 -0.00946 0.00503
O23 0.00024 -0.00075 -0.00016
O24 0.00116 0.00060 -0.00102
O25 -0.00030 -0.00056 -0.00065
O26 -0.00031 -0.00376 -0.00105
O27 0.00004 0.00054 0.00154
O28 0.00047 -0.00006 0.00077
O29 0.00043 -0.00043 -0.00007
O30 -0.00054 -0.00039 0.00065
O31 0.00025 -0.00093 0.00040
O32 0.00067 -0.00051 0.00210
Mg1 0.00001 -0.00831 0.00045
Mg2 0.00778 0.00433 0.00671
Mg3 -0.00060 0.00065 0.00078
Mg4 0.00679 0.00462 -0.00785

Li2 moved by -0.00002 -0.01500 0.00000
Li1 -0.00051 0.00036 -0.00053
Li2 0.00043 0.05846 0.00402
Li3 -0.00014 -0.00033 0.00049
Li4 0.00097 0.00204 0.00061
Li5 0.00357 -0.00210 0.00373
Li6 0.00080 -0.00010 -0.00008
Li7 -0.00018 0.00264 0.00048
Li8 -0.00094 0.00286 0.00020
Li9 -0.00023 -0.00025 -0.00031
Li10 0.00055 -0.00178 0.00000
Li11 -0.00005 -0.00102 0.00080
Li12 0.00082 -0.00180 -0.00072
Li13 0.00327 -0.00155 -0.00437
Li14 0.00041 0.00046 -0.00019
Li15 -0.00055 -0.00564 -0.00046
Li16 -0.00068 -0.00259 0.00038
N1 0.01035 -0.01021 0.02129
N2 -0.00016 0.00130 -0.00101
N3 0.01042 -0.00843 -0.03117
N4 0.00050 0.00085 -0.00286
N5 -0.00089 -0.00242 -0.00116
N6 0.00024 -0.00025 0.00014
N7 0.00009 -0.00157 0.00381
N8 0.00106 -0.00049 0.00161
O1 -0.00185 -0.00249 -0.00800
O2 0.00022 -0.01267 -0.00126
O3 0.00001 0.00030 0.00174
O4 0.00025 0.00073 0.00360
O5 -0.00054 -0.00086 0.00048
O6 0.00156 0.00084 0.00125
O7 0.00047 -0.00023 -0.00035
O8 -0.00176 -0.01863 -0.00289
O9 -0.00154 0.00417 0.00796
O10 0.00049 -0.01424 -0.00060
O11 -0.00038 -0.00033 0.00080
O12 0.00006 -0.00033 -0.00157
O13 -0.00007 -0.00048 0.00050
O14 0.00025 -0.00486 0.00132
O15 -0.00022 -0.00108 0.00013
O16 -0.00388 0.00537 0.01159
O17 -0.00006 0.00045 -0.00041
O18 -0.00023 0.00364 -0.00024
O19 -0.00034 -0.00017 -0.00020
O20 -0.00029 -0.00011 0.00080
O21 -0.00065 0.00031 -0.00156
O22 -0.00467 0.01060 -0.00517
O23 -0.00018 -0.00111 0.00055
O24 -0.00059 0.00059 0.00098
O25 -0.00028 -0.00094 -0.00144
O26 0.00010 0.00232 -0.00071
O27 0.00054 0.00096 0.00054
O28 0.00052 -0.00106 0.00039
O29 -0.00002 0.00002 -0.00092
O30 -0.00039 0.00146 -0.00061
O31 -0.00058 -0.00020 -0.00026
O32 -0.00107 0.00091 -0.00110
Mg1 0.00072 0.00797 0.00086
Mg2 -0.00659 -0.00503 -0.00871
Mg3 -0.00072 0.00004 0.00108
Mg4 -0.00740 -0.00429 0.00674

Li2 moved by 0.00205 0.00145 0.01479
Li1 0.00020 0.00033 0.00112
Li2 -0.00599 -0.01007 -0.08965
Li3 0.00064 -0.00007 0.00346
Li4 0.00082 -0.00025 0.00209
Li5 0.00128 -0.00466 -0.00085
Li6 0.00071 -0.00018 0.00120
Li7 0.00140 -0.00061 -0.00644
Li8 -0.00096 -0.00109 0.00395
Li9 -0.00017 -0.00009 0.00081
Li10 0.00035 0.00046 -0.00109
Li11 -0.00014 0.00013 0.00011
Li12 -0.00073 0.00140 0.00153
Li13 -0.00159 0.00378 -0.00086
Li14 -0.00047 0.00034 0.00129
Li15 0.00003 0.00076 -0.00249
Li16 0.00077 0.00106 0.00213
N1 0.00098 -0.01022 0.00218
N2 -0.00161 0.00141 0.00409
N3 0.00273 0.02800 0.00831
N4 -0.00168 0.00102 0.00312
N5 0.00323 0.00798 -0.00121
N6 0.00103 0.00030 0.00271
N7 -0.00203 -0.00040 -0.00270
N8 0.00160 0.00040 0.00374
O1 0.00035 0.00318 -0.00047
O2 0.00292 0.00287 0.01252
O3 -0.00005 -0.00111 -0.00202
O4 0.00042 -0.00331 -0.00330
O5 0.00054 -0.00003 -0.00301
O6 -0.00402 -0.00442 0.00030
O7 0.00035 -0.00024 -0.00103
O8 0.00127 0.00114 0.00471
O9 -0.00174 -0.00652 -0.00531
O10 0.00564 0.00163 0.01817
O11 0.00040 -0.00149 -0.00244
O12 0.00036 0.00300 -0.00220
O13 0.00101 0.00028 -0.00259
O14 -0.00464 -0.00531 0.01218
O15 0.00018 -0.00038 -0.00143
O16 -0.00073 -0.00552 0.00546
O17 -0.00023 -0.00197 -0.00126
O18 -0.00020 -0.00052 0.00233
O19 -0.00057 -0.00145 -0.00165
O20 -0.00047 0.00258 -0.00098
O21 -0.00094 0.00022 -0.00273
O22 -0.00078 0.00199 -0.00014
O23 0.00037 -0.00063 -0.00102
O24 -0.00038 -0.00089 0.00386
O25 0.00086 0.00108 0.00061
O26 -0.00029 -0.00098 0.00230
O27 0.00011 -0.00047 -0.00120
O28 0.00007 -0.00320 -0.00118
O29 -0.00050 0.00001 -0.00248
O30 0.00035 -0.00098 0.00063
O31 -0.00035 -0.00031 -0.00090
O32 -0.00023 -0.00031 0.00321
Mg1 -0.00144 -0.00113 0.03722
Mg2 0.00502 0.00943 0.00002
Mg3 -0.00060 0.00042 0.00029
Mg4 -0.00248 -0.00637 -0.00303

Li2 moved by -0.00205 -0.00145 -0.01479
Li1 -0.00053 -0.00006 -0.00189
Li2 0.00743 0.00944 0.09207
Li3 -0.00051 -0.00007 -0.00240
Li4 -0.00081 0.00021 -0.00215
Li5 -0.00144 0.00482 -0.00019
Li6 0.00003 0.00042 -0.00172
Li7 -0.00214 0.00037 0.00696
Li8 0.00088 0.00093 -0.00354
Li9 0.00041 0.00016 -0.00184
Li10 -0.00004 -0.00072 0.00185
Li11 0.00001 -0.00015 0.00137
Li12 0.00080 -0.00124 -0.00193
Li13 0.00175 -0.00378 -0.00059
Li14 0.00045 0.00005 -0.00142
Li15 0.00001 -0.00115 0.00262
Li16 -0.00077 -0.00102 -0.00207
N1 -0.00225 0.01003 -0.00363
N2 0.00084 0.00091 -0.00457
N3 -0.00199 -0.03007 -0.00786
N4 0.00178 -0.00015 -0.00697
N5 -0.00329 -0.00874 0.00501
N6 -0.00120 -0.00034 -0.00434
N7 0.00219 0.00043 0.00428
N8 -0.00040 -0.00038 -0.00254
O1 -0.00004 -0.00245 -0.00014
O2 -0.00220 -0.00110 -0.01542
O3 -0.00048 0.00221 0.00454
O4 -0.00023 0.00481 0.00513
O5 -0.00110 -0.00113 0.00305
O6 0.00397 0.00564 -0.00016
O7 0.00060 -0.00086 0.00100
O8 -0.00043 -0.00101 -0.00277
O9 0.00204 0.00706 0.00475
O10 -0.00634 -0.00155 -0.02081
O11 -0.00072 0.00097 0.00305
O12 -0.00070 -0.00478 0.00464
O13 -0.00088 -0.00079 0.00269
O14 0.00400 0.00754 -0.01147
O15 -0.00019 -0.00090 0.00129
O16 0.00057 0.00606 -0.00550
O17 0.00077 0.00085 -0.00126
O18 -0.00079 0.00161 -0.00351
O19 0.00028 0.00084 0.00235
O20 -0.00018 -0.00273 0.00241
O21 0.00008 -0.00027 0.00086
O22 0.00115 -0.00090 0.00005
O23 -0.00032 -0.00124 0.00142
O24 0.00092 0.00203 -0.00386
O25 -0.00144 -0.00257 -0.00268
O26 0.00010 -0.00047 -0.00409
O27 0.00047 0.00197 0.00330
O28 0.00092 0.00211 0.00234
O29 0.00091 -0.00042 0.00150
O30 -0.00130 0.00207 -0.00059
O31 0.00002 -0.00082 0.00105
O32 -0.00017 0.00072 -0.00222
Mg1 0.00225 0.00085 -0.03725
Mg2 -0.00379 -0.01019 -0.00188
Mg3 -0.00072 0.00027 0.00160
Mg4 0.00175 0.00668 0.00208

Li3 moved by 0.01500 0.00000 0.00000
Li1 0.00062 -0.00340 -0.00221
Li2 0.00407 0.00017 0.00051
Li3 -0.07308 0.01043 -0.00051
Li4 0.00051 0.00013 -0.00004
Li5 0.00251 0.00722 0.00125
Li6 0.00141 0.00399 -0.00198
Li7 -0.00796 0.00012 0.00000
Li8 -0.00056 -0.00001 0.00031
Li9 0.00098 -0.00362 0.00109
Li10 -0.00009 -0.00029 0.00038
Li11 -0.00017 -0.00013 0.00073
Li12 -0.00011 -0.00027 0.00016
Li13 0.00239 0.00707 -0.00241
Li14 0.00108 0.00388 0.00168
Li15 0.00027 -0.00024 0.00005
Li16 0.00015 0.00019 -0.00027
N1 -0.00144 0.00023 -0.00098
N2 -0.00489 -0.00210 0.00591
N3 0.00050 0.00020 -0.00026
N4 0.00241 0.00364 -0.00694
N5 0.00005 -0.00163 0.00191
N6 0.00018 -0.00026 -0.00069
N7 0.00120 -0.00037 0.00173
N8 0.00047 0.00021 0.00053
O1 0.00027 0.00055 -0.00019
O2 0.00981 0.00067 -0.00067
O3 -0.00097 0.00141 0.00437
O4 -0.00577 0.00102 0.00129
O5 -0.00226 -0.00290 0.00402
O6 0.00055 0.00109 0.00043
O7 0.00049 -0.00024 -0.00002
O8 -0.00028 -0.00013 0.00104
O9 0.00068 -0.00025 -0.00026
O10 0.01301 -0.00020 0.00075
O11 0.00122 -0.00149 -0.00284
O12 -0.00604 -0.00037 0.00070
O13 0.00097 0.00206 -0.00575
O14 -0.00057 0.00032 -0.00046
O15 -0.00109 -0.00259 0.00109
O16 -0.00125 0.00018 0.00038
O17 -0.00032 0.00014 -0.00104
O18 -0.00036 0.00091 0.00007
O19 -0.00020 -0.00027 0.00039
O20 0.01057 0.00020 0.00059
O21 -0.00031 0.00007 -0.00071
O22 0.00051 0.00044 -0.00023
O23 0.00122 0.00128 -0.00089
O24 0.00132 0.00075 0.00012
O25 -0.00049 -0.00122 -0.00155
O26 0.00009 -0.00034 -0.00163
O27 0.00032 0.00072 0.00098
O28 0.01111 0.00029 0.00085
O29 0.00026 -0.00029 -0.00072
O30 -0.00095 0.00106 0.00000
O31 -0.00025 -0.00080 0.00009
O32 0.00036 0.00054 -0.00018
Mg1 0.02931 -0.00014 0.00060
Mg2 0.00487 -0.01395 0.00293
Mg3 -0.00017 0.00035 0.00096
Mg4 0.00383 -0.01403 -0.00449

Li3 moved by -0.01500 0.00000 0.00000
Li1 -0.00098 0.00364 0.00142
Li2 -0.00430 -0.00025 0.00054
Li3 0.07317 -0.01056 -0.00070
Li4 -0.00051 -0.00017 -0.00003
Li5 -0.00268 -0.00701 -0.00226
Li6 -0.00071 -0.00372 0.00143
Li7 0.00723 -0.00036 0.00032
Li8 0.00049 -0.00015 0.00008
Li9 -0.00070 0.00373 -0.00215
Li10 0.00040 0.00002 0.00038
Li11 0.00004 0.00012 0.00075
Li12 0.00018 0.00042 -0.00056
Li13 -0.00222 -0.00714 0.00098
Li14 -0.00108 -0.00353 -0.00183
Li15 -0.00024 -0.00015 0.00007
Li16 -0.00015 -0.00015 0.00033
N1 0.00023 -0.00026 -0.00024
N2 0.00415 0.00445 -0.00637
N3 0.00027 -0.00252 0.00073
N4 -0.00228 -0.00275 0.00307
N5 -0.00014 0.00076 0.00193
N6 -0.00034 0.00022 -0.00091
N7 -0.00103 0.00041 -0.00012
N8 0.00073 -0.00019 0.00068
O1 0.00003 0.00007 -0.00049
O2 -0.01087 0.00118 -0.00075
O3 0.00042 -0.00029 -0.00182
O4 0.00596 0.00052 0.00048
O5 0.00170 0.00171 -0.00395
O6 -0.00054 0.00019 -0.00029
O7 0.00045 -0.00085 -0.00002
O8 0.00114 0.00018 0.00083
O9 -0.00036 0.00078 -0.00034
O10 -0.01090 0.00026 -0.00113
O11 -0.00154 0.00097 0.00346
O12 0.00572 -0.00146 0.00171
O13 -0.00090 -0.00259 0.00587
O14 0.00052 0.00154 0.00006
O15 0.00107 0.00130 -0.00123
O16 0.00112 0.00034 -0.00048
O17 0.00085 -0.00124 -0.00147
O18 -0.00060 0.00017 -0.00125
O19 -0.00009 -0.00034 0.00030
O20 -0.01122 -0.00031 0.00086
O21 -0.00055 -0.00011 -0.00116
O22 -0.00018 0.00069 0.00009
O23 -0.00118 -0.00316 0.00129
O24 -0.00077 0.00040 -0.00015
O25 -0.00009 -0.00028 -0.00053
O26 -0.00031 -0.00111 -0.00015
O27 0.00025 0.00077 0.00110
O28 -0.01011 -0.00144 0.00032
O29 0.00015 -0.00012 -0.00027
O30 0.00000 0.00004 0.00003
O31 -0.00008 -0.00033 0.00005
O32 -0.00076 -0.00013 0.00117
Mg1 -0.02857 -0.00020 0.00051
Mg2 -0.00362 0.01313 -0.00471
Mg3 -0.00115 0.00035 0.00092
Mg4 -0.00449 0.01450 0.00358

Li3 moved by 0.00002 0.01500 0.00000
Li1 -0.00415 0.00197 0.00401
Li2 -0.00026 0.00023 0.00051
Li3 0.01045 -0.03397 0.00072
Li4 0.00007 -0.00018 0.00003
Li5 0.00711 0.00493 0.00450
Li6 0.00448 0.00226 -0.00452
Li7 -0.00029 -0.00572 -0.00011
Li8 -0.00012 -0.00020 0.00024
Li9 -0.00389 0.00221 -0.00501
Li10 0.00027 0.00090 0.00045
Li11 -0.00009 0.00222 0.00067
Li12 0.00008 0.00027 -0.00032
Li13 0.00713 0.00518 -0.00573
Li14 0.00409 0.00217 0.00427
Li15 -0.00010 -0.00005 0.00007
Li16 -0.00006 0.00013 0.00004
N1 -0.00051 0.00015 -0.00065
N2 -0.00203 -0.00186 0.00022
N3 0.00044 -0.00134 0.00021
N4 0.00000 -0.00007 -0.00207
N5 -0.00066 -0.00115 0.00296
N6 -0.00129 0.00256 -0.00135
N7 -0.00055 0.00063 -0.00021
N8 0.00049 0.00081 0.00077
O1 0.00013 0.00014 -0.00050
O2 0.00139 0.01574 -0.00183
O3 -0.00016 0.00084 0.00169
O4 0.00017 0.00072 0.00170
O5 -0.00082 0.00027 0.00010
O6 0.00014 0.00098 -0.00017
O7 0.00184 -0.00260 -0.00034
O8 0.00045 -0.00009 0.00099
O9 0.00012 0.00045 -0.00010
O10 0.00132 0.01486 -0.00031
O11 -0.00031 0.00039 0.00056
O12 0.00011 -0.00097 0.00033
O13 0.00086 0.00193 -0.00061
O14 0.00001 0.00088 -0.00018
O15 0.00030 0.00049 -0.00018
O16 -0.00006 0.00047 -0.00007
O17 0.00045 -0.00066 -0.00176
O18 -0.00005 -0.00498 -0.00007
O19 -0.00006 -0.00065 -0.00001
O20 -0.00073 -0.01394 0.00463
O21 -0.00054 -0.00106 -0.00077
O22 0.00009 0.00073 -0.00009
O23 0.00141 0.00119 0.00061
O24 0.00057 0.00102 -0.00102
O25 -0.00012 -0.00062 -0.00057
O26 0.00040 -0.00641 -0.00147
O27 0.00012 0.00017 0.00085
O28 0.00065 -0.01595 -0.00349
O29 0.00057 -0.00164 -0.00001
O30 -0.00030 0.00017 0.00025
O31 0.00004 -0.00158 0.00012
O32 0.00010 -0.00021 0.00138
Mg1 0.00053 -0.00669 0.00071
Mg2 -0.01331 0.01012 -0.01122
Mg3 -0.00063 0.01282 0.00075
Mg4 -0.01528 0.01160 0.01042

Li3 moved by -0.00002 -0.01500 0.00000
Li1 0.00389 -0.00170 -0.00482
Li2 0.00003 -0.00030 0.00051
Li3 -0.01028 0.03370 0.00051
Li4 -0.00007 0.00016 -0.00010
Li5 -0.00712 -0.00473 -0.00548
Li6 -0.00369 -0.00202 0.00394
Li7 -0.00045 0.00549 0.00046
Li8 0.00005 0.00005 0.00015
Li9 0.00407 -0.00212 0.00392
Li10 0.00004 -0.00117 0.00033
Li11 -0.00004 -0.00223 0.00080
Li12 -0.00002 -0.00012 -0.00008
Li13 -0.00714 -0.00524 0.00434
Li14 -0.00418 -0.00179 -0.00444
Li15 0.00014 -0.00034 0.00006
Li16 0.00006 -0.00010 0.00003
N1 -0.00070 -0.00017 -0.00056
N2 0.00123 0.00412 -0.00064
N3 0.00033 -0.00099 0.00027
N4 0.00009 0.00089 -0.00174
N5 0.00055 0.00026 0.00089
N6 0.00112 -0.00261 -0.00029
N7 0.00072 -0.00058 0.00183
N8 0.00071 -0.00078 0.00041
O1 0.00016 0.00048 -0.00019
O2 -0.00097 -0.01398 -0.00069
O3 -0.00037 0.00027 0.00081
O4 0.00002 0.00069 0.00007
O5 0.00027 -0.00139 -0.00008
O6 -0.00012 0.00031 0.00031
O7 -0.00090 0.00151 0.00032
O8 0.00040 0.00013 0.00088
O9 0.00019 0.00008 -0.00050
O10 -0.00077 -0.01470 -0.00124
O11 0.00001 -0.00092 0.00002
O12 -0.00043 -0.00073 0.00209
O13 -0.00072 -0.00241 0.00068
O14 -0.00006 0.00099 -0.00022
O15 -0.00030 -0.00176 0.00004
O16 -0.00007 0.00005 -0.00003
O17 0.00009 -0.00044 -0.00076
O18 -0.00096 0.00606 -0.00112
O19 -0.00023 0.00003 0.00070
O20 0.00006 0.01458 -0.00323
O21 -0.00030 0.00101 -0.00108
O22 0.00025 0.00040 -0.00006
O23 -0.00135 -0.00303 -0.00021
O24 0.00000 0.00015 0.00098
O25 -0.00046 -0.00088 -0.00152
O26 -0.00056 0.00496 -0.00034
O27 0.00046 0.00134 0.00124
O28 0.00035 0.01415 0.00464
O29 -0.00017 0.00122 -0.00095
O30 -0.00064 0.00092 -0.00022
O31 -0.00036 0.00044 0.00004
O32 -0.00051 0.00062 -0.00039
Mg1 0.00021 0.00635 0.00032
Mg2 0.01491 -0.01095 0.00951
Mg3 -0.00069 -0.01213 0.00113
Mg4 0.01424 -0.01112 -0.01125

Li3 moved by 0.00205 0.00145 0.01479
Li1 -0.00291 0.00374 -0.00010
Li2 0.00051 0.00006 0.00343
Li3 -0.00912 -0.00174 -0.06156
Li4 0.00019 0.00126 0.00221
Li5 0.00271 0.00643 -0.00223
Li6 -0.00162 -0.00289 -0.00137
Li7 -0.00178 -0.00088 0.02476
Li8 -0.00026 0.00125 0.00247
Li9 0.00231 -0.00446 -0.00096
Li10 0.00013 -0.00010 -0.00024
Li11 -0.00007 0.00013 0.00016
Li12 0.00005 -0.00045 0.00199
Li13 -0.00064 -0.00347 -0.00378
Li14 0.00297 0.00455 0.00035
Li15 0.00006 -0.00025 -0.00036
Li16 -0.00006 -0.00027 0.00191
N1 0.00051 -0.00036 0.00263
N2 -0.00618 -0.00232 0.01439
N3 -0.00039 0.00020 0.00406
N4 -0.00140 -0.00256 0.00627
N5 -0.00122 0.00065 0.00681
N6 -0.00044 0.00115 -0.00063
N7 0.00197 -0.00056 0.00521
N8 0.00037 0.00082 0.00101
O1 -0.00005 -0.00056 -0.00224
O2 0.00238 0.00184 0.01303
O3 -0.00013 -0.00054 -0.00266
O4 -0.00099 0.00246 0.00639
O5 0.00330 0.00134 -0.00474
O6 0.00011 0.00022 -0.00149
O7 0.00069 -0.00175 -0.00023
O8 -0.00039 0.00077 -0.00105
O9 0.00047 -0.00107 -0.00292
O10 0.00308 0.00177 0.01486
O11 0.00168 -0.00290 -0.00514
O12 -0.00075 -0.00241 0.00666
O13 -0.00052 0.00270 -0.00991
O14 -0.00026 0.00039 -0.00152
O15 0.00069 0.00156 -0.00199
O16 0.00059 -0.00002 -0.00204
O17 0.00049 -0.00200 -0.00431
O18 0.00035 0.00035 0.00148
O19 -0.00002 -0.00028 -0.00037
O20 0.00090 0.00033 0.01341
O21 -0.00052 -0.00006 -0.00079
O22 -0.00029 0.00142 -0.00094
O23 0.00123 0.00200 -0.00212
O24 0.00128 0.00019 -0.00263
O25 -0.00064 -0.00190 -0.00335
O26 -0.00082 -0.00128 0.00091
O27 0.00044 0.00061 0.00034
O28 0.00215 -0.00364 0.01194
O29 0.00028 -0.00042 -0.00029
O30 -0.00128 0.00179 -0.00103
O31 -0.00024 -0.00156 -0.00011
O32 -0.00095 0.00128 -0.00215
Mg1 0.00431 -0.00061 -0.01182
Mg2 0.00358 -0.01112 -0.00538
Mg3 -0.00060 0.00138 -0.00004
Mg4 -0.00525 0.00979 -0.00421

Li3 moved by -0.00205 -0.00145 -0.01479
Li1 0.00261 -0.00351 -0.00062
Li2 -0.00073 -0.00014 -0.00240
Li3 0.00868 0.00173 0.06078
Li4 -0.00019 -0.00131 -0.00229
Li5 -0.00284 -0.00628 0.00111
Li6 0.00236 0.00315 0.00090
Li7 0.00098 0.00059 -0.02355
Li8 0.00020 -0.00142 -0.00209
Li9 -0.00210 0.00459 -0.00002
Li10 0.00018 -0.00017 0.00098
Li11 -0.00005 -0.00014 0.00131
Li12 0.00002 0.00062 -0.00240
Li13 0.00081 0.00353 0.00226
Li14 -0.00303 -0.00423 -0.00044
Li15 -0.00002 -0.00013 0.00047
Li16 0.00006 0.00031 -0.00186
N1 -0.00172 0.00033 -0.00387
N2 0.00549 0.00470 -0.01511
N3 0.00117 -0.00252 -0.00362
N4 0.00149 0.00346 -0.01019
N5 0.00113 -0.00152 -0.00297
N6 0.00030 -0.00121 -0.00094
N7 -0.00180 0.00059 -0.00359
N8 0.00085 -0.00081 0.00024
O1 0.00035 0.00119 0.00157
O2 -0.00249 -0.00005 -0.01495
O3 -0.00040 0.00165 0.00520
O4 0.00118 -0.00100 -0.00463
O5 -0.00391 -0.00250 0.00482
O6 -0.00010 0.00105 0.00163
O7 0.00026 0.00068 0.00019
O8 0.00124 -0.00072 0.00294
O9 -0.00016 0.00161 0.00234
O10 -0.00135 -0.00168 -0.01532
O11 -0.00203 0.00241 0.00581
O12 0.00043 0.00066 -0.00427
O13 0.00068 -0.00325 0.01015
O14 0.00020 0.00147 0.00114
O15 -0.00070 -0.00287 0.00187
O16 -0.00073 0.00052 0.00196
O17 0.00004 0.00090 0.00181
O18 -0.00133 0.00073 -0.00263
O19 -0.00028 -0.00034 0.00104
O20 -0.00155 -0.00040 -0.01201
O21 -0.00034 0.00001 -0.00111
O22 0.00062 -0.00030 0.00080
O23 -0.00120 -0.00392 0.00254
O24 -0.00072 0.00095 0.00261
O25 0.00006 0.00041 0.00127
O26 0.00062 -0.00017 -0.00266
O27 0.00013 0.00087 0.00173
O28 -0.00117 0.00238 -0.01088
O29 0.00013 0.00001 -0.00074
O30 0.00032 -0.00069 0.00106
O31 -0.00009 0.00044 0.00025
O32 0.00055 -0.00085 0.00313
Mg1 -0.00360 0.00028 0.01289
Mg2 -0.00230 0.01046 0.00339
Mg3 -0.00072 -0.00069 0.00192
Mg4 0.00452 -0.00950 0.00308

Li4 moved by 0.01500 0.00000 0.00000
Li1 0.00044 0.00107 -0.00123
Li2 0.00036 -0.00100 0.00137
Li3 0.00058 0.00000 0.00065
Li4 -0.04877 -0.00049 -0.00034
Li5 0.00007 0.00001 -0.00061
Li6 0.00099 -0.00062 -0.00103
Li7 -0.00078 0.00075 -0.00058
Li8 0.01425 -0.00011 0.00015
Li9 -0.00057 0.00073 0.00029
Li10 -0.00055 -0.00081 -0.00036
Li11 0.00000 0.00008 0.00079
Li12 0.00063 0.00009 -0.00022
Li13 -0.00069 -0.00004 -0.00052
Li14 -0.00055 -0.00069 0.00085
Li15 0.00066 0.00056 0.00084
Li16 -0.00058 0.00005 0.00000
N1 -0.00046 0.01039 0.01456
N2 -0.00416 0.01265 0.01529
N3 0.00024 -0.00180 0.00091
N4 0.00006 -0.01010 -0.01692
N5 0.00121 0.00143 0.00004
N6 -0.00022 0.00057 -0.00153
N7 -0.00388 -0.01152 -0.01448
N8 0.00183 -0.00191 0.00242
O1 0.00752 0.00042 -0.00254
O2 0.00078 0.00108 -0.00164
O3 0.00681 0.00072 0.00368
O4 0.00065 0.00052 0.00100
O5 -0.00259 -0.00018 0.00794
O6 0.00249 -0.00050 0.00117
O7 -0.00107 -0.00109 0.00027
O8 -0.00233 -0.00023 -0.00704
O9 -0.00081 0.00026 -0.00035
O10 -0.00046 -0.00007 -0.00023
O11 0.00995 0.00108 -0.00346
O12 0.00040 -0.00078 0.00160
O13 0.00335 -0.00062 -0.00705
O14 -0.00152 0.00151 -0.00045
O15 0.00225 0.00644 0.00269
O16 0.00025 -0.00010 -0.00012
O17 0.00146 -0.00070 -0.00138
O18 -0.00123 0.00059 -0.00024
O19 0.00106 -0.00015 0.00050
O20 -0.00068 -0.00016 0.00034
O21 -0.00135 -0.00088 -0.00099
O22 0.00240 -0.00660 -0.00296
O23 -0.00079 -0.00900 -0.00251
O24 -0.00061 0.00143 0.00005
O25 0.00953 -0.00171 0.00274
O26 0.00053 -0.00086 -0.00125
O27 -0.00066 0.00080 0.00114
O28 0.00005 -0.00039 0.00058
O29 0.00049 0.00013 -0.00041
O30 -0.00119 0.00853 0.00260
O31 0.00242 0.00062 -0.00098
O32 0.00275 0.00068 0.00759
Mg1 -0.00077 -0.00032 0.00024
Mg2 0.00222 -0.00023 -0.00133
Mg3 -0.00074 0.00024 0.00091
Mg4 -0.00068 0.00025 -0.00045

Li4 moved by -0.01500 0.00000 0.00000
Li1 -0.00075 -0.00080 0.00048
Li2 -0.00058 0.00093 -0.00035
Li3 -0.00044 -0.00014 0.00042
Li4 0.04873 0.00047 0.00030
Li5 -0.00022 0.00013 -0.00045
Li6 -0.00025 0.00086 0.00051
Li7 0.00003 -0.00097 0.00112
Li8 -0.01432 -0.00004 0.00025
Li9 0.00080 -0.00064 -0.00133
Li10 0.00086 0.00052 0.00113
Li11 -0.00012 -0.00009 0.00068
Li12 -0.00059 0.00006 -0.00018
Li13 0.00082 0.00005 -0.00096
Li14 0.00050 0.00107 -0.00098
Li15 -0.00062 -0.00095 -0.00073
Li16 0.00061 -0.00002 0.00006
N1 -0.00082 -0.01041 -0.01575
N2 0.00343 -0.01036 -0.01578
N3 0.00055 -0.00044 -0.00046
N4 -0.00004 0.01096 0.01305
N5 -0.00138 -0.00243 0.00383
N6 0.00008 -0.00070 -0.00005
N7 0.00408 0.01159 0.01612
N8 -0.00070 0.00208 -0.00124
O1 -0.00780 -0.00036 0.00142
O2 -0.00046 0.00066 -0.00080
O3 -0.00792 0.00094 -0.00074
O4 -0.00046 0.00094 0.00079
O5 0.00205 -0.00100 -0.00791
O6 -0.00247 0.00174 -0.00091
O7 0.00202 0.00005 -0.00032
O8 0.00320 0.00029 0.00892
O9 0.00113 0.00025 -0.00026
O10 0.00113 0.00024 -0.00121
O11 -0.00957 -0.00107 0.00456
O12 -0.00073 -0.00097 0.00082
O13 -0.00320 0.00010 0.00711
O14 0.00146 0.00031 0.00008
O15 -0.00226 -0.00776 -0.00285
O16 -0.00040 0.00059 0.00004
O17 -0.00092 -0.00035 -0.00112
O18 0.00025 0.00050 -0.00093
O19 -0.00135 -0.00052 0.00017
O20 0.00002 -0.00001 0.00110
O21 0.00055 0.00078 -0.00083
O22 -0.00208 0.00778 0.00283
O23 0.00082 0.00713 0.00288
O24 0.00121 -0.00022 -0.00014
O25 -0.00945 -0.00031 -0.00531
O26 -0.00072 -0.00059 -0.00053
O27 0.00124 0.00072 0.00095
O28 0.00094 -0.00070 0.00059
O29 -0.00010 -0.00053 -0.00061
O30 0.00022 -0.00742 -0.00255
O31 -0.00274 -0.00172 0.00102
O32 -0.00314 -0.00026 -0.00657
Mg1 0.00151 -0.00002 0.00078
Mg2 -0.00090 -0.00046 -0.00055
Mg3 -0.00059 0.00045 0.00096
Mg4 -0.00005 0.00009 -0.00056

Li4 moved by 0.00002 0.01500 0.00000
Li1 0.00006 -0.00192 -0.00039
Li2 -0.00038 -0.00209 0.00052
Li3 0.00022 -0.00024 0.00183
Li4 -0.00061 -0.03911 -0.00400
Li5 0.00010 0.00018 -0.00086
Li6 0.00034 0.00192 0.00086
Li7 0.00025 -0.00286 -0.00054
Li8 0.00001 -0.00607 -0.00156
Li9 -0.00007 0.00264 0.00031
Li10 0.00035 0.00244 0.00123
Li11 0.00005 0.00013 0.00025
Li12 0.00002 0.00468 -0.00100
Li13 0.00005 -0.00015 0.00058
Li14 -0.00060 -0.00257 -0.00091
Li15 0.00004 0.00160 0.00122
Li16 0.00002 0.00520 -0.00078
N1 0.00090 0.01039 0.01251
N2 -0.00081 0.01380 0.01380
N3 0.00061 0.00006 -0.00184
N4 -0.00160 0.01110 0.01124
N5 0.00603 0.01556 -0.00804
N6 -0.00038 0.00120 -0.00291
N7 0.00085 0.01268 0.01468
N8 -0.00540 0.01613 -0.00923
O1 0.00261 -0.00121 -0.00225
O2 0.00054 0.00245 -0.00133
O3 -0.00273 -0.00106 -0.00067
O4 -0.00011 0.00249 0.00023
O5 0.00036 -0.00051 -0.00693
O6 -0.00143 -0.00068 -0.00169
O7 0.00110 -0.00090 0.00068
O8 -0.00057 0.00022 -0.00601
O9 0.00017 -0.00014 0.00115
O10 0.00030 0.00169 -0.00176
O11 0.00309 -0.00006 -0.00366
O12 -0.00036 -0.00244 0.00008
O13 0.00197 0.00001 -0.00501
O14 -0.00064 0.00063 0.00050
O15 -0.00003 -0.00490 -0.00124
O16 -0.00008 -0.00034 0.00063
O17 -0.00020 -0.00513 -0.00038
O18 -0.00068 -0.00086 -0.00185
O19 0.00028 -0.00497 0.00120
O20 -0.00021 -0.00167 0.00011
O21 0.00323 -0.00435 0.00464
O22 0.00025 -0.00376 -0.00133
O23 -0.00002 -0.00637 -0.00066
O24 -0.00307 -0.00357 0.00558
O25 -0.00306 -0.00114 -0.00529
O26 0.00023 -0.00247 -0.00136
O27 0.00032 0.00040 0.00250
O28 0.00057 0.00090 0.00004
O29 0.00019 -0.00076 0.00022
O30 -0.00049 -0.00476 -0.00080
O31 0.00122 -0.00201 -0.00133
O32 -0.00189 0.00037 -0.00460
Mg1 0.00023 -0.00046 0.00331
Mg2 0.00055 -0.00060 0.00184
Mg3 -0.00089 0.00072 0.00008
Mg4 -0.00081 0.00056 -0.00160

Li4 moved by -0.00002 -0.01500 0.00000
Li1 -0.00037 0.00220 -0.00037
Li2 0.00015 0.00201 0.00051
Li3 -0.00008 0.00010 -0.00077
Li4 0.00052 0.03905 0.00392
Li5 -0.00024 -0.00005 -0.00020
Li6 0.00040 -0.00168 -0.00138
Li7 -0.00099 0.00262 0.00107
Li8 -0.00008 0.00592 0.00196
Li9 0.00030 -0.00257 -0.00134
Li10 -0.00004 -0.00271 -0.00047
Li11 -0.00018 -0.00015 0.00123
Li12 0.00006 -0.00453 0.00060
Li13 0.00007 0.00016 -0.00205
Li14 0.00056 0.00296 0.00078
Li15 0.00000 -0.00199 -0.00110
Li16 -0.00004 -0.00517 0.00084
N1 -0.00221 -0.01040 -0.01373
N2 0.00013 -0.01147 -0.01424
N3 0.00015 -0.00240 0.00230
N4 0.00159 -0.01025 -0.01506
N5 -0.00610 -0.01648 0.01156
N6 0.00020 -0.00122 0.00132
N7 -0.00060 -0.01264 -0.01310
N8 0.00662 -0.01604 0.01078
O1 -0.00256 0.00166 0.00137
O2 -0.00022 -0.00070 -0.00109
O3 0.00195 0.00233 0.00339
O4 0.00030 -0.00104 0.00154
O5 -0.00091 -0.00065 0.00696
O6 0.00145 0.00224 0.00154
O7 -0.00015 -0.00021 -0.00071
O8 0.00143 -0.00017 0.00787
O9 0.00015 0.00067 -0.00174
O10 0.00036 -0.00152 0.00032
O11 -0.00314 -0.00033 0.00448
O12 0.00004 0.00070 0.00235
O13 -0.00183 -0.00051 0.00512
O14 0.00059 0.00125 -0.00090
O15 0.00006 0.00367 0.00111
O16 -0.00005 0.00085 -0.00074
O17 0.00072 0.00405 -0.00202
O18 -0.00032 0.00194 0.00068
O19 -0.00058 0.00433 -0.00063
O20 -0.00045 0.00150 0.00133
O21 -0.00406 0.00426 -0.00653
O22 0.00012 0.00485 0.00118
O23 0.00006 0.00457 0.00107
O24 0.00364 0.00477 -0.00559
O25 0.00273 -0.00048 0.00300
O26 -0.00041 0.00102 -0.00042
O27 0.00026 0.00109 -0.00043
O28 0.00042 -0.00199 0.00113
O29 0.00022 0.00034 -0.00121
O30 -0.00047 0.00580 0.00083
O31 -0.00155 0.00060 0.00176
O32 0.00149 0.00004 0.00558
Mg1 0.00050 0.00012 -0.00231
Mg2 0.00077 -0.00009 -0.00371
Mg3 -0.00043 -0.00003 0.00180
Mg4 0.00007 -0.00022 0.00058

Li4 moved by 0.00205 0.00145 0.01479
Li1 -0.00089 -0.00055 0.00158
Li2 0.00072 -0.00100 0.00270
Li3 0.00015 -0.00001 0.00291
Li4 -0.00707 -0.00774 -0.04671
Li5 -0.00033 0.00008 0.00135
Li6 0.00032 0.00066 0.00144
Li7 -0.00110 -0.00023 0.00372
Li8 0.00195 -0.00238 -0.00651
Li9 0.00020 0.00005 0.00178
Li10 -0.00009 -0.00029 0.00241
Li11 -0.00029 -0.00005 0.00283
Li12 0.00014 -0.00029 -0.00525
Li13 0.00004 0.00006 0.00174
Li14 0.00063 -0.00014 0.00370
Li15 0.00022 0.00057 0.00199
Li16 -0.00011 -0.00028 -0.00515
N1 0.00115 0.01070 0.01341
N2 0.00154 0.01427 0.01059
N3 0.00052 -0.00478 -0.00237
N4 -0.00183 0.00853 0.00791
N5 -0.00597 -0.02009 -0.00071
N6 -0.00013 -0.00352 -0.00351
N7 -0.00222 0.00998 0.00783
N8 0.00665 -0.02049 -0.00181
O1 0.00125 -0.00076 -0.00162
O2 -0.00028 0.00126 -0.00568
O3 0.00075 -0.00070 0.00045
O4 0.00049 0.00087 -0.00367
O5 -0.00005 -0.00037 -0.00286
O6 0.00163 0.00377 0.01222
O7 -0.00007 0.00173 0.00080
O8 -0.00077 0.00024 -0.00417
O9 0.00021 0.00125 0.00236
O10 0.00082 0.00027 -0.00456
O11 0.00301 -0.00012 -0.00038
O12 -0.00007 -0.00083 -0.00258
O13 -0.00028 -0.00125 -0.00333
O14 0.00007 0.00333 0.00055
O15 -0.00108 -0.00381 -0.00032
O16 -0.00065 0.00064 0.00034
O17 0.00116 0.00612 0.00537
O18 -0.00052 0.00044 -0.00421
O19 -0.00059 0.00652 0.00723
O20 -0.00040 -0.00037 -0.00308
O21 -0.00437 0.00565 -0.00577
O22 0.00189 -0.00466 -0.00118
O23 -0.00029 -0.00690 -0.00028
O24 0.00362 0.00632 -0.00494
O25 -0.00080 -0.00119 -0.00110
O26 -0.00025 -0.00085 -0.00491
O27 -0.00008 0.00172 0.00368
O28 -0.00005 -0.00014 -0.00317
O29 0.00095 0.00031 -0.00017
O30 -0.00050 -0.00330 0.00027
O31 -0.00095 0.00232 0.01282
O32 0.00110 -0.00058 -0.00121
Mg1 0.00033 -0.00002 0.00518
Mg2 0.00056 -0.00032 0.00365
Mg3 -0.00025 0.00028 0.00478
Mg4 0.00027 0.00007 0.00361

Li4 moved by -0.00205 -0.00145 -0.01479
Li1 0.00057 0.00083 -0.00234
Li2 -0.00096 0.00093 -0.00168
Li3 0.00000 -0.00013 -0.00186
Li4 0.00699 0.00773 0.04662
Li5 0.00018 0.00006 -0.00241
Li6 0.00042 -0.00043 -0.00197
Li7 0.00037 0.00000 -0.00321
Li8 -0.00202 0.00223 0.00691
Li9 0.00003 0.00003 -0.00281
Li10 0.00041 0.00003 -0.00164
Li11 0.00016 0.00004 -0.00135
Li12 -0.00007 0.00045 0.00485
Li13 0.00008 -0.00006 -0.00321
Li14 -0.00065 0.00052 -0.00379
Li15 -0.00018 -0.00096 -0.00187
Li16 0.00010 0.00031 0.00521
N1 -0.00247 -0.01082 -0.01465
N2 -0.00213 -0.01184 -0.01115
N3 0.00025 0.00247 0.00287
N4 0.00184 -0.00765 -0.01181
N5 0.00587 0.01922 0.00455
N6 -0.00004 0.00348 0.00187
N7 0.00254 -0.00997 -0.00606
N8 -0.00543 0.02049 0.00302
O1 -0.00123 0.00112 0.00078
O2 0.00060 0.00048 0.00326
O3 -0.00133 0.00188 0.00211
O4 -0.00030 0.00058 0.00544
O5 -0.00051 -0.00079 0.00297
O6 -0.00158 -0.00183 -0.01286
O7 0.00102 -0.00283 -0.00082
O8 0.00164 -0.00019 0.00599
O9 0.00011 -0.00073 -0.00298
O10 -0.00016 -0.00010 0.00312
O11 -0.00303 -0.00015 0.00122
O12 -0.00024 -0.00091 0.00501
O13 0.00036 0.00070 0.00349
O14 -0.00012 -0.00147 -0.00096
O15 0.00108 0.00257 0.00020
O16 0.00052 -0.00013 -0.00045
O17 -0.00063 -0.00727 -0.00793
O18 -0.00047 0.00065 0.00304
O19 0.00028 -0.00708 -0.00650
O20 -0.00026 0.00019 0.00453
O21 0.00352 -0.00569 0.00390
O22 -0.00156 0.00579 0.00103
O23 0.00032 0.00505 0.00069
O24 -0.00305 -0.00517 0.00491
O25 0.00027 -0.00038 -0.00111
O26 0.00006 -0.00060 0.00313
O27 0.00066 -0.00022 -0.00159
O28 0.00104 -0.00095 0.00435
O29 -0.00054 -0.00072 -0.00081
O30 -0.00046 0.00434 -0.00026
O31 0.00063 -0.00410 -0.01189
O32 -0.00156 0.00102 0.00213
Mg1 0.00039 -0.00031 -0.00418
Mg2 0.00075 -0.00037 -0.00552
Mg3 -0.00107 0.00041 -0.00290
Mg4 -0.00101 0.00027 -0.00463

Li6 moved by 0.01500 0.00000 0.00000
Li1 -0.00080 -0.00042 -0.00045
Li2 -0.00015 -0.00047 0.00091
Li3 0.00114 0.00400 -0.00202
Li4 0.00061 -0.00005 -0.00017
Li5 -0.00766 0.00016 -0.00098
Li6 -0.06791 0.01048 -0.00582
Li7 -0.00031 0.00027 -0.00003
Li8 -0.00065 -0.00032 0.00040
Li9 0.01482 -0.00018 -0.00071
Li10 0.00017 -0.00050 0.00000
Li11 0.00087 0.00434 0.00336
Li12 0.00047 -0.00009 0.00055
Li13 0.00034 -0.00010 -0.00075
Li14 0.00062 0.00051 -0.00019
Li15 0.00003 0.00024 0.00041
Li16 -0.00041 0.00063 -0.00071
N1 -0.00061 -0.00003 -0.00057
N2 0.00202 0.00930 -0.00142
N3 0.00008 -0.00143 0.00062
N4 -0.00529 -0.01255 -0.00109
N5 0.00024 -0.00015 0.00151
N6 0.00309 -0.00432 0.00146
N7 0.00020 -0.00003 0.00104
N8 -0.00004 0.00176 -0.00020
O1 0.00023 0.00040 -0.00030
O2 -0.00311 0.00147 -0.00172
O3 -0.00128 0.00513 0.00237
O4 0.00005 0.00117 0.00044
O5 0.00623 0.00179 -0.00193
O6 -0.00019 0.00047 0.00018
O7 -0.00134 0.00053 0.00064
O8 0.00043 0.00007 0.00096
O9 0.00050 0.00009 -0.00063
O10 0.00280 0.00033 -0.00087
O11 0.00050 -0.00298 -0.00080
O12 0.02532 -0.00215 0.01287
O13 -0.00252 -0.00153 0.00190
O14 0.00013 0.00109 -0.00031
O15 0.00602 0.00380 0.00034
O16 0.00004 0.00049 -0.00064
O17 -0.00007 -0.00043 -0.00090
O18 0.00197 0.00083 -0.00035
O19 -0.00046 -0.00045 0.00044
O20 0.01673 -0.00067 -0.00440
O21 -0.00219 -0.00066 -0.00042
O22 0.00018 0.00057 -0.00006
O23 -0.00383 -0.00511 -0.00077
O24 0.00015 0.00031 0.00059
O25 -0.00037 -0.00084 -0.00123
O26 -0.00342 -0.00046 -0.00053
O27 0.00074 0.00078 0.00020
O28 0.00056 -0.00020 0.00114
O29 0.00377 0.00157 -0.00172
O30 -0.00056 0.00064 -0.00007
O31 0.00041 -0.00101 -0.00017
O32 -0.00024 0.00021 0.00033
Mg1 0.00214 -0.00854 0.00515
Mg2 0.00013 -0.00051 -0.00092
Mg3 0.00145 -0.00772 -0.00358
Mg4 0.00824 0.00045 -0.00037

Li6 moved by -0.01500 0.00000 0.00000
Li1 0.00048 0.00069 -0.00032
Li2 -0.00007 0.00039 0.00013
Li3 -0.00098 -0.00417 0.00311
Li4 -0.00063 0.00002 0.00010
Li5 0.00752 -0.00003 -0.00027
Li6 0.06822 -0.01009 0.00212
Li7 -0.00043 -0.00051 0.00055
Li8 0.00060 0.00017 0.00000
Li9 -0.01459 0.00025 -0.00027
Li10 0.00015 0.00022 0.00076
Li11 -0.00102 -0.00432 -0.00186
Li12 -0.00039 0.00026 -0.00096
Li13 -0.00021 0.00011 -0.00073
Li14 -0.00065 -0.00012 0.00008
Li15 0.00001 -0.00063 -0.00029
Li16 0.00040 -0.00061 0.00079
N1 -0.00060 0.00001 -0.00064
N2 -0.00281 -0.00713 0.00090
N3 0.00069 -0.00088 -0.00014
N4 0.00533 0.01355 -0.00259
N5 -0.00033 -0.00072 0.00233
N6 -0.00319 0.00427 -0.00298
N7 -0.00004 0.00007 0.00057
N8 0.00121 -0.00168 0.00131
O1 0.00007 0.00022 -0.00039
O2 0.00344 0.00026 -0.00071
O3 0.00073 -0.00405 0.00009
O4 0.00015 0.00028 0.00133
O5 -0.00677 -0.00300 0.00194
O6 0.00020 0.00081 -0.00004
O7 0.00225 -0.00158 -0.00072
O8 0.00042 -0.00002 0.00091
O9 -0.00019 0.00044 0.00002
O10 -0.00214 -0.00015 -0.00056
O11 -0.00082 0.00252 0.00145
O12 -0.02351 0.00022 -0.00875
O13 0.00266 0.00105 -0.00180
O14 -0.00018 0.00078 -0.00008
O15 -0.00587 -0.00515 -0.00062
O16 -0.00017 0.00002 0.00053
O17 0.00061 -0.00067 -0.00161
O18 -0.00296 0.00025 -0.00081
O19 0.00018 -0.00017 0.00027
O20 -0.01922 0.00062 0.00722
O21 0.00134 0.00056 -0.00139
O22 0.00015 0.00056 -0.00009
O23 0.00393 0.00332 0.00122
O24 0.00040 0.00085 -0.00061
O25 -0.00021 -0.00065 -0.00085
O26 0.00323 -0.00098 -0.00125
O27 -0.00018 0.00071 0.00185
O28 0.00042 -0.00089 0.00003
O29 -0.00337 -0.00211 0.00077
O30 -0.00039 0.00045 0.00011
O31 -0.00072 -0.00015 0.00033
O32 -0.00016 0.00020 0.00066
Mg1 -0.00146 0.00817 -0.00411
Mg2 0.00119 -0.00018 -0.00096
Mg3 -0.00273 0.00846 0.00550
Mg4 -0.00898 -0.00011 -0.00058

Li6 moved by 0.00002 0.01500 0.00000
Li1 0.00042 0.00564 0.00013
Li2 -0.00053 0.00018 0.00024
Li3 0.00389 0.00207 -0.00325
Li4 -0.00073 0.00179 0.00045
Li5 0.00016 -0.00553 -0.00086
Li6 0.01058 -0.05511 -0.00042
Li7 0.00002 0.00006 0.00005
Li8 0.00062 0.00241 -0.00014
Li9 -0.00013 -0.00272 -0.00070
Li10 -0.00029 -0.00042 0.00060
Li11 0.00397 0.00226 0.00485
Li12 -0.00088 -0.00189 -0.00079
Li13 -0.00012 0.00017 -0.00079
Li14 -0.00039 0.00169 0.00029
Li15 0.00044 -0.00049 0.00022
Li16 0.00086 -0.00273 0.00006
N1 -0.00090 0.00012 -0.00152
N2 0.00028 0.00303 0.00280
N3 0.00004 -0.00155 0.00102
N4 -0.00937 0.00539 0.02778
N5 -0.00033 -0.00061 0.00274
N6 -0.00983 0.00852 -0.02199
N7 -0.00037 0.00055 -0.00014
N8 0.00047 0.00151 -0.00244
O1 -0.00009 0.00013 0.00018
O2 0.00037 0.00118 -0.00144
O3 0.00128 -0.00311 -0.00692
O4 0.00029 -0.00261 0.00118
O5 0.00399 -0.00479 -0.01160
O6 0.00024 0.00084 -0.00028
O7 0.00495 -0.01016 0.00528
O8 0.00067 -0.00023 0.00137
O9 -0.00013 0.00057 -0.00065
O10 0.00027 -0.00150 0.00224
O11 0.00018 -0.00125 -0.00052
O12 0.00010 0.01277 0.00151
O13 0.00082 -0.00026 -0.00101
O14 0.00012 0.00132 -0.00038
O15 0.00091 0.00455 -0.00395
O16 0.00017 0.00049 -0.00039
O17 0.00050 -0.00052 -0.00180
O18 -0.00047 -0.00050 -0.00344
O19 -0.00006 -0.00007 0.00075
O20 0.00063 0.01318 -0.00003
O21 0.00040 -0.00074 0.00072
O22 0.00017 0.00029 0.00024
O23 -0.00130 -0.00114 -0.00091
O24 0.00041 0.00082 -0.00053
O25 -0.00012 -0.00088 -0.00055
O26 0.00013 0.00018 -0.00061
O27 0.00194 0.00359 0.00852
O28 0.00077 -0.00373 -0.00026
O29 0.00232 0.01476 0.00397
O30 -0.00003 0.00014 0.00032
O31 -0.00029 -0.00141 0.00068
O32 -0.00001 -0.00014 0.00107
Mg1 -0.00820 0.00616 -0.00816
Mg2 0.00099 0.00195 -0.00107
Mg3 -0.00878 0.00535 0.00875
Mg4 -0.00097 0.00044 -0.00047

Li6 moved by -0.00002 -0.01500 0.00000
Li1 -0.00073 -0.00536 -0.00088
Li2 0.00031 -0.00025 0.00078
Li3 -0.00382 -0.00220 0.00437
Li4 0.00074 -0.00182 -0.00051
Li5 -0.00030 0.00567 -0.00040
Li6 -0.00976 0.05396 0.00109
Li7 -0.00077 -0.00030 0.00048
Li8 -0.00069 -0.00256 0.00052
Li9 0.00036 0.00280 -0.00031
Li10 0.00059 0.00014 0.00015
Li11 -0.00403 -0.00228 -0.00331
Li12 0.00094 0.00203 0.00040
Li13 0.00025 -0.00016 -0.00067
Li14 0.00035 -0.00130 -0.00041
Li15 -0.00040 0.00009 -0.00011
Li16 -0.00085 0.00275 0.00000
N1 -0.00031 -0.00015 0.00030
N2 -0.00104 -0.00064 -0.00329
N3 0.00073 -0.00076 -0.00056
N4 0.00964 -0.00430 -0.03200
N5 0.00025 -0.00025 0.00109
N6 0.00964 -0.00842 0.02034
N7 0.00054 -0.00051 0.00174
N8 0.00075 -0.00150 0.00365
O1 0.00038 0.00049 -0.00086
O2 -0.00004 0.00052 -0.00097
O3 -0.00186 0.00416 0.00948
O4 -0.00012 0.00405 0.00058
O5 -0.00458 0.00324 0.01172
O6 -0.00023 0.00044 0.00042
O7 -0.00400 0.00905 -0.00531
O8 0.00019 0.00027 0.00051
O9 0.00045 -0.00005 0.00005
O10 0.00038 0.00165 -0.00372
O11 -0.00049 0.00070 0.00111
O12 -0.00057 -0.01451 0.00078
O13 -0.00070 -0.00027 0.00113
O14 -0.00018 0.00054 -0.00002
O15 -0.00094 -0.00595 0.00381
O16 -0.00031 0.00002 0.00030
O17 0.00004 -0.00058 -0.00071
O18 -0.00051 0.00161 0.00223
O19 -0.00024 -0.00055 -0.00007
O20 -0.00116 -0.01334 0.00135
O21 -0.00125 0.00071 -0.00259
O22 0.00015 0.00085 -0.00039
O23 0.00133 -0.00077 0.00130
O24 0.00014 0.00033 0.00051
O25 -0.00045 -0.00062 -0.00153
O26 -0.00032 -0.00158 -0.00115
O27 -0.00133 -0.00206 -0.00636
O28 0.00024 0.00265 0.00141
O29 -0.00204 -0.01359 -0.00571
O30 -0.00092 0.00096 -0.00029
O31 -0.00005 0.00029 -0.00054
O32 -0.00039 0.00055 -0.00008
Mg1 0.00910 -0.00651 0.00931
Mg2 0.00033 -0.00264 -0.00080
Mg3 0.00732 -0.00466 -0.00675
Mg4 0.00023 -0.00010 -0.00059

Li6 moved by 0.00205 0.00145 0.01479
Li1 -0.00012 0.00108 -0.00288
Li2 0.00014 -0.00025 0.00198
Li3 -0.00109 -0.00347 -0.00070
Li4 -0.00075 0.00126 0.00170
Li5 -0.00127 -0.00076 0.02395
Li6 -0.01262 -0.00422 -0.08034
Li7 -0.00062 -0.00026 0.00158
Li8 0.00073 0.00093 0.00230
Li9 0.00181 -0.00048 -0.00719
Li10 -0.00023 -0.00010 0.00174
Li11 0.00245 0.00532 0.00143
Li12 0.00079 -0.00012 0.00189
Li13 0.00002 0.00003 -0.00117
Li14 0.00012 0.00071 -0.00156
Li15 0.00037 0.00001 0.00156
Li16 -0.00080 -0.00095 0.00359
N1 0.00044 0.00031 0.00291
N2 0.00228 0.00900 -0.00300
N3 -0.00119 -0.00067 0.00518
N4 0.00272 0.02809 0.00701
N5 -0.00135 -0.00009 0.00620
N6 0.00149 -0.00921 0.00314
N7 0.00124 0.00036 0.00412
N8 -0.00109 -0.00036 -0.00238
O1 -0.00001 -0.00087 -0.00261
O2 -0.00033 0.00357 -0.00360
O3 -0.00233 -0.00598 -0.00377
O4 0.00030 0.00031 0.00417
O5 0.00001 -0.00620 0.00505
O6 0.00037 0.00095 -0.00113
O7 -0.00055 0.00107 -0.00051
O8 -0.00047 0.00026 -0.00104
O9 0.00032 -0.00125 -0.00347
O10 0.00070 0.00424 -0.00348
O11 -0.00051 -0.00159 0.00036
O12 0.01343 0.00013 0.02517
O13 -0.00095 -0.00163 0.00351
O14 0.00012 0.00113 -0.00153
O15 -0.00126 -0.00931 0.00471
O16 0.00092 0.00083 -0.00298
O17 0.00087 -0.00187 -0.00400
O18 -0.00016 -0.00386 -0.00403
O19 0.00086 0.00126 0.00175
O20 -0.00176 0.00100 0.01715
O21 -0.00017 -0.00047 0.00150
O22 0.00007 0.00084 -0.00111
O23 -0.00351 -0.00562 0.00030
O24 0.00103 0.00108 -0.00261
O25 -0.00076 -0.00196 -0.00311
O26 -0.00041 -0.00322 -0.00319
O27 0.00052 0.00321 0.00062
O28 0.00051 -0.00131 0.00378
O29 0.00050 0.00091 0.00259
O30 -0.00072 0.00091 -0.00096
O31 0.00053 -0.00189 0.00063
O32 -0.00056 0.00044 -0.00148
Mg1 0.00347 -0.00978 -0.00097
Mg2 0.00066 -0.00004 -0.00206
Mg3 -0.00494 0.00840 0.00014
Mg4 0.00076 0.00013 0.00515

Li6 moved by -0.00205 -0.00145 -0.01479
Li1 -0.00019 -0.00082 0.00211
Li2 -0.00036 0.00017 -0.00095
Li3 0.00124 0.00334 0.00172
Li4 0.00075 -0.00129 -0.00176
Li5 0.00106 0.00085 -0.02432
Li6 0.01185 0.00502 0.07868
Li7 -0.00014 0.00002 -0.00105
Li8 -0.00079 -0.00110 -0.00189
Li9 -0.00159 0.00056 0.00618
Li10 0.00053 -0.00018 -0.00098
Li11 -0.00253 -0.00529 0.00003
Li12 -0.00073 0.00028 -0.00229
Li13 0.00011 -0.00002 -0.00030
Li14 -0.00016 -0.00033 0.00143
Li15 -0.00032 -0.00040 -0.00144
Li16 0.00082 0.00099 -0.00353
N1 -0.00164 -0.00033 -0.00410
N2 -0.00308 -0.00679 0.00255
N3 0.00196 -0.00165 -0.00470
N4 -0.00262 -0.02752 -0.01083
N5 0.00125 -0.00077 -0.00236
N6 -0.00159 0.00933 -0.00454
N7 -0.00107 -0.00031 -0.00250
N8 0.00230 0.00040 0.00362
O1 0.00030 0.00149 0.00192
O2 0.00064 -0.00185 0.00119
O3 0.00182 0.00708 0.00624
O4 -0.00012 0.00114 -0.00238
O5 -0.00053 0.00500 -0.00511
O6 -0.00036 0.00033 0.00127
O7 0.00145 -0.00212 0.00042
O8 0.00132 -0.00021 0.00291
O9 0.00000 0.00177 0.00287
O10 -0.00003 -0.00402 0.00203
O11 0.00019 0.00109 0.00025
O12 -0.01220 -0.00201 -0.02166
O13 0.00108 0.00114 -0.00343
O14 -0.00016 0.00074 0.00113
O15 0.00161 0.00786 -0.00562
O16 -0.00105 -0.00032 0.00287
O17 -0.00033 0.00076 0.00149
O18 -0.00082 0.00489 0.00283
O19 -0.00116 -0.00189 -0.00108
O20 0.00062 -0.00114 -0.01528
O21 -0.00069 0.00043 -0.00338
O22 0.00026 0.00029 0.00096
O23 0.00361 0.00382 0.00010
O24 -0.00047 0.00008 0.00258
O25 0.00018 0.00046 0.00101
O26 0.00021 0.00179 0.00143
O27 0.00005 -0.00181 0.00140
O28 0.00048 0.00022 -0.00259
O29 -0.00009 -0.00137 -0.00368
O30 -0.00023 0.00018 0.00099
O31 -0.00085 0.00076 -0.00049
O32 0.00015 -0.00003 0.00246
Mg1 -0.00270 0.00942 0.00192
Mg2 0.00066 -0.00064 0.00017
Mg3 0.00356 -0.00770 0.00167
Mg4 -0.00147 0.00020 -0.00616

Li8 moved by 0.01500 0.00000 0.00000
Li1 -0.00073 -0.00076 0.00055
Li2 -0.00058 0.00088 -0.00044
Li3 -0.00045 -0.00015 0.00038
Li4 0.01429 0.00001 0.00000
Li5 -0.00022 0.00012 -0.00050
Li6 -0.00025 0.00078 0.00053
Li7 0.00006 -0.00103 0.00106
Li8 -0.04941 0.00061 0.00075
Li9 0.00080 -0.00075 -0.00131
Li10 0.00086 0.00062 0.00110
Li11 -0.00013 -0.00008 0.00073
Li12 -0.00054 0.00004 -0.00017
Li13 0.00080 0.00007 -0.00092
Li14 0.00053 0.00113 -0.00090
Li15 -0.00063 -0.00087 -0.00074
Li16 0.00060 0.00000 0.00006
N1 -0.00438 -0.01117 -0.01590
N2 -0.00023 -0.00950 -0.01556
N3 0.00173 0.00086 -0.00149
N4 -0.00369 0.01168 0.01316
N5 -0.00014 -0.00094 0.00268
N6 0.00126 -0.00189 0.00090
N7 0.00030 0.01070 0.01585
N8 0.00051 0.00051 -0.00006
O1 0.01003 -0.00096 0.00352
O2 -0.00044 0.00074 -0.00078
O3 0.00940 0.00149 -0.00258
O4 -0.00044 0.00086 0.00080
O5 0.00266 -0.00109 -0.00698
O6 -0.00152 0.00111 -0.00017
O7 0.00293 0.00061 -0.00105
O8 0.00371 0.00039 0.00789
O9 0.00136 0.00004 -0.00052
O10 0.00114 0.00030 -0.00123
O11 0.00791 -0.00080 0.00200
O12 -0.00071 -0.00089 0.00085
O13 -0.00266 0.00002 0.00820
O14 0.00248 -0.00032 0.00080
O15 -0.00093 -0.00849 -0.00272
O16 -0.00104 0.00106 0.00003
O17 -0.00070 -0.00062 -0.00138
O18 0.00025 0.00042 -0.00096
O19 -0.00111 -0.00025 0.00042
O20 0.00002 0.00006 0.00111
O21 -0.00015 0.00036 -0.00090
O22 -0.00075 0.00850 0.00269
O23 0.00219 0.00637 0.00304
O24 0.00056 0.00019 -0.00006
O25 0.00710 -0.00064 -0.00314
O26 -0.00071 -0.00066 -0.00053
O27 0.00146 0.00092 0.00121
O28 0.00094 -0.00078 0.00059
O29 -0.00071 -0.00099 -0.00059
O30 0.00161 -0.00667 -0.00271
O31 -0.00167 -0.00103 0.00030
O32 -0.00250 -0.00019 -0.00754
Mg1 0.00148 -0.00004 0.00071
Mg2 -0.00091 -0.00043 -0.00048
Mg3 -0.00057 0.00047 0.00107
Mg4 -0.00007 0.00007 -0.00067

Li8 moved by -0.01500 0.00000 0.00000
Li1 0.00040 0.00102 -0.00132
Li2 0.00033 -0.00094 0.00148
Li3 0.00060 0.00002 0.00068
Li4 -0.01428 -0.00004 -0.00007
Li5 0.00007 0.00002 -0.00056
Li6 0.00099 -0.00053 -0.00106
Li7 -0.00080 0.00079 -0.00054
Li8 0.04937 -0.00079 -0.00040
Li9 -0.00057 0.00083 0.00028
Li10 -0.00055 -0.00089 -0.00035
Li11 0.00000 0.00007 0.00074
Li12 0.00064 0.00011 -0.00023
Li13 -0.00067 -0.00005 -0.00055
Li14 -0.00056 -0.00074 0.00079
Li15 0.00066 0.00047 0.00087
Li16 -0.00063 0.00003 0.00001
N1 0.00321 0.01117 0.01472
N2 -0.00061 0.01181 0.01506
N3 -0.00103 -0.00332 0.00200
N4 0.00382 -0.01084 -0.01702
N5 0.00007 0.00015 0.00114
N6 -0.00149 0.00198 -0.00254
N7 -0.00020 -0.01065 -0.01422
N8 0.00072 -0.00056 0.00130
O1 -0.00908 0.00106 -0.00467
O2 0.00077 0.00100 -0.00164
O3 -0.00930 0.00011 0.00556
O4 0.00063 0.00059 0.00097
O5 -0.00320 -0.00008 0.00697
O6 0.00153 0.00012 0.00033
O7 -0.00198 -0.00166 0.00090
O8 -0.00284 -0.00033 -0.00598
O9 -0.00104 0.00054 -0.00007
O10 -0.00048 -0.00014 -0.00022
O11 -0.00887 0.00088 -0.00092
O12 0.00039 -0.00086 0.00157
O13 0.00281 -0.00055 -0.00810
O14 -0.00253 0.00214 -0.00107
O15 0.00090 0.00721 0.00256
O16 0.00096 -0.00050 -0.00019
O17 0.00123 -0.00051 -0.00115
O18 -0.00124 0.00067 -0.00021
O19 0.00081 -0.00035 0.00027
O20 -0.00069 -0.00023 0.00033
O21 -0.00072 -0.00038 -0.00100
O22 0.00105 -0.00736 -0.00282
O23 -0.00214 -0.00828 -0.00267
O24 -0.00002 0.00094 0.00006
O25 -0.00829 -0.00143 0.00061
O26 0.00053 -0.00079 -0.00125
O27 -0.00087 0.00052 0.00086
O28 0.00004 -0.00030 0.00059
O29 0.00116 0.00053 -0.00035
O30 -0.00255 0.00780 0.00277
O31 0.00134 -0.00006 -0.00018
O32 0.00212 0.00062 0.00853
Mg1 -0.00074 -0.00029 0.00031
Mg2 0.00223 -0.00026 -0.00140
Mg3 -0.00073 0.00022 0.00080
Mg4 -0.00068 0.00027 -0.00034

Li8 moved by 0.00002 0.01500 0.00000
Li1 -0.00079 -0.00275 -0.00119
Li2 0.00047 -0.00297 -0.00030
Li3 0.00014 -0.00020 0.00188
Li4 -0.00002 -0.00601 -0.00178
Li5 -0.00042 0.00026 -0.00105
Li6 0.00013 0.00261 0.00056
Li7 -0.00055 -0.00208 0.00028
Li8 0.00054 -0.03952 -0.00369
Li9 0.00016 0.00191 0.00063
Li10 0.00020 0.00176 0.00149
Li11 -0.00031 0.00014 0.00038
Li12 -0.00001 0.00523 -0.00099
Li13 0.00016 -0.00012 0.00061
Li14 0.00020 -0.00174 -0.00004
Li15 0.00019 0.00232 0.00089
Li16 0.00003 0.00462 -0.00080
N1 0.00003 0.01277 0.01339
N2 -0.00212 0.01144 0.01282
N3 0.00626 0.01524 -0.00959
N4 -0.00063 0.01324 0.01198
N5 0.00021 0.00060 -0.00023
N6 -0.00588 0.01630 -0.01012
N7 0.00178 0.01067 0.01386
N8 0.00038 0.00107 -0.00149
O1 -0.00274 0.00040 -0.00464
O2 -0.00009 0.00234 -0.00175
O3 0.00266 0.00036 -0.00285
O4 0.00022 0.00236 -0.00017
O5 0.00141 -0.00046 -0.00512
O6 -0.00069 0.00038 0.00074
O7 0.00180 -0.00213 -0.00172
O8 -0.00146 0.00028 -0.00417
O9 -0.00027 -0.00447 0.00045
O10 0.00078 0.00185 -0.00139
O11 -0.00318 -0.00141 -0.00108
O12 -0.00014 -0.00226 0.00009
O13 0.00100 -0.00006 -0.00684
O14 -0.00135 -0.00012 -0.00230
O15 -0.00002 -0.00605 -0.00092
O16 -0.00366 -0.00415 0.00559
O17 0.00028 -0.00085 0.00027
O18 -0.00026 -0.00099 -0.00159
O19 -0.00016 -0.00067 0.00184
O20 -0.00063 -0.00180 0.00011
O21 -0.00044 -0.00059 -0.00024
O22 0.00020 -0.00507 -0.00100
O23 0.00004 -0.00512 -0.00099
O24 0.00032 0.00005 0.00070
O25 0.00207 -0.00243 -0.00294
O26 -0.00032 -0.00230 -0.00165
O27 0.00071 -0.00393 0.00163
O28 0.00016 0.00102 0.00048
O29 0.00353 -0.00453 0.00515
O30 -0.00045 -0.00376 -0.00112
O31 0.00050 -0.00081 0.00075
O32 -0.00083 0.00027 -0.00645
Mg1 0.00037 -0.00049 0.00319
Mg2 0.00033 -0.00074 0.00183
Mg3 -0.00007 0.00066 -0.00011
Mg4 0.00028 0.00045 -0.00131

Li8 moved by -0.00002 -0.01500 0.00000
Li1 0.00048 0.00304 0.00042
Li2 -0.00070 0.00288 0.00134
Li3 0.00000 0.00006 -0.00082
Li4 0.00001 0.00598 0.00172
Li5 0.00027 -0.00013 -0.00001
Li6 0.00062 -0.00237 -0.00108
Li7 -0.00020 0.00184 0.00025
Li8 -0.00070 0.03935 0.00410
Li9 0.00007 -0.00184 -0.00166
Li10 0.00012 -0.00203 -0.00073
Li11 0.00018 -0.00016 0.00109
Li12 0.00006 -0.00508 0.00059
Li13 -0.00004 0.00013 -0.00208
Li14 -0.00024 0.00214 -0.00008
Li15 -0.00015 -0.00270 -0.00077
Li16 -0.00001 -0.00459 0.00086
N1 -0.00115 -0.01281 -0.01464
N2 0.00124 -0.00915 -0.01329
N3 -0.00547 -0.01761 0.00974
N4 0.00081 -0.01236 -0.01578
N5 -0.00031 -0.00149 0.00405
N6 0.00573 -0.01630 0.00883
N7 -0.00172 -0.01061 -0.01227
N8 0.00082 -0.00102 0.00272
O1 0.00330 0.00007 0.00374
O2 0.00042 -0.00059 -0.00067
O3 -0.00295 0.00088 0.00558
O4 -0.00004 -0.00091 0.00195
O5 -0.00195 -0.00070 0.00515
O6 0.00070 0.00091 -0.00060
O7 -0.00085 0.00074 0.00198
O8 0.00233 -0.00023 0.00603
O9 0.00057 0.00501 -0.00094
O10 -0.00012 -0.00167 -0.00006
O11 0.00261 0.00104 0.00189
O12 -0.00018 0.00052 0.00233
O13 -0.00087 -0.00044 0.00695
O14 0.00131 0.00228 0.00160
O15 0.00000 0.00483 0.00079
O16 0.00355 0.00470 -0.00568
O17 0.00026 -0.00024 -0.00278
O18 -0.00073 0.00207 0.00041
O19 -0.00013 0.00004 -0.00117
O20 -0.00003 0.00162 0.00134
O21 -0.00041 0.00054 -0.00163
O22 0.00011 0.00615 0.00084
O23 0.00005 0.00331 0.00139
O24 0.00024 0.00111 -0.00073
O25 -0.00290 0.00077 0.00066
O26 0.00013 0.00085 -0.00013
O27 -0.00014 0.00541 0.00035
O28 0.00083 -0.00211 0.00069
O29 -0.00311 0.00407 -0.00615
O30 -0.00046 0.00481 0.00115
O31 -0.00082 -0.00034 -0.00061
O32 0.00043 0.00014 0.00743
Mg1 0.00037 0.00015 -0.00218
Mg2 0.00099 0.00004 -0.00370
Mg3 -0.00125 0.00004 0.00199
Mg4 -0.00102 -0.00011 0.00030

Li8 moved by 0.00205 0.00145 0.01479
Li1 0.00053 -0.00028 0.00351
Li2 -0.00095 -0.00020 0.00415
Li3 0.00012 -0.00005 0.00290
Li4 0.00190 -0.00232 -0.00673
Li5 0.00023 -0.00002 0.00158
Li6 0.00046 0.00012 0.00202
Li7 0.00041 -0.00102 0.00242
Li8 -0.00618 -0.00764 -0.04708
Li9 0.00007 0.00063 0.00118
Li10 0.00034 0.00063 0.00230
Li11 0.00011 -0.00006 0.00266
Li12 -0.00002 -0.00021 -0.00536
Li13 0.00005 0.00001 0.00156
Li14 -0.00063 -0.00048 0.00184
Li15 -0.00018 -0.00036 0.00217
Li16 0.00007 -0.00033 -0.00502
N1 -0.00331 0.00979 0.00609
N2 -0.00229 0.00922 0.00974
N3 -0.00503 -0.02078 -0.00266
N4 0.00144 0.01336 0.00911
N5 -0.00008 -0.00413 -0.00058
N6 0.00573 -0.01999 -0.00298
N7 0.00204 0.01101 0.01477
N8 0.00046 -0.00350 -0.00224
O1 -0.00006 -0.00007 -0.00007
O2 0.00038 0.00124 -0.00494
O3 0.00283 0.00041 0.00029
O4 -0.00009 0.00095 -0.00303
O5 -0.00082 -0.00156 -0.00362
O6 0.00022 0.00306 0.00080
O7 -0.00022 0.00204 0.01279
O8 0.00159 -0.00088 -0.00066
O9 0.00091 0.00697 0.00644
O10 0.00040 0.00027 -0.00533
O11 0.00034 -0.00104 -0.00022
O12 -0.00050 -0.00102 -0.00267
O13 0.00051 0.00001 -0.00280
O14 0.00134 0.00378 0.01238
O15 -0.00030 -0.00658 -0.00059
O16 0.00347 0.00610 -0.00488
O17 0.00038 0.00040 0.00137
O18 -0.00087 0.00051 -0.00465
O19 -0.00045 0.00069 0.00307
O20 0.00020 -0.00022 -0.00301
O21 0.00025 0.00048 -0.00055
O22 0.00028 -0.00323 0.00011
O23 -0.00108 -0.00422 -0.00007
O24 -0.00037 0.00102 0.00027
O25 0.00076 -0.00191 -0.00241
O26 0.00026 -0.00100 -0.00444
O27 -0.00019 0.00753 0.00771
O28 0.00057 -0.00022 -0.00384
O29 -0.00322 0.00534 -0.00549
O30 0.00116 -0.00468 -0.00098
O31 -0.00074 0.00168 0.00090
O32 -0.00105 0.00031 -0.00466
Mg1 0.00045 -0.00004 0.00525
Mg2 0.00052 -0.00011 0.00397
Mg3 -0.00116 0.00034 0.00501
Mg4 -0.00090 0.00021 0.00323

Li8 moved by -0.00205 -0.00145 -0.01479
Li1 -0.00083 0.00055 -0.00424
Li2 0.00074 0.00013 -0.00315
Li3 0.00002 -0.00009 -0.00184
Li4 -0.00190 0.00229 0.00667
Li5 -0.00038 0.00016 -0.00264
Li6 0.00029 0.00011 -0.00255
Li7 -0.00116 0.00078 -0.00190
Li8 0.00606 0.00746 0.04745
Li9 0.00016 -0.00056 -0.00222
Li10 -0.00003 -0.00090 -0.00154
Li11 -0.00023 0.00004 -0.00119
Li12 0.00009 0.00036 0.00497
Li13 0.00008 0.00000 -0.00303
Li14 0.00059 0.00087 -0.00196
Li15 0.00022 -0.00002 -0.00204
Li16 -0.00006 0.00037 0.00508
N1 0.00225 -0.00986 -0.00714
N2 0.00144 -0.00688 -0.01029
N3 0.00579 0.01845 0.00314
N4 -0.00117 -0.01239 -0.01302
N5 -0.00002 0.00327 0.00444
N6 -0.00589 0.01992 0.00137
N7 -0.00199 -0.01105 -0.01318
N8 0.00074 0.00352 0.00343
O1 0.00040 0.00062 -0.00074
O2 -0.00006 0.00051 0.00251
O3 -0.00307 0.00094 0.00247
O4 0.00028 0.00050 0.00481
O5 0.00022 0.00037 0.00369
O6 -0.00020 -0.00178 -0.00067
O7 0.00118 -0.00379 -0.01207
O8 -0.00080 0.00095 0.00246
O9 -0.00060 -0.00649 -0.00708
O10 0.00026 -0.00009 0.00390
O11 -0.00071 0.00059 0.00087
O12 0.00017 -0.00073 0.00510
O13 -0.00038 -0.00052 0.00298
O14 -0.00135 -0.00124 -0.01356
O15 0.00028 0.00532 0.00047
O16 -0.00359 -0.00560 0.00478
O17 0.00015 -0.00151 -0.00390
O18 -0.00012 0.00057 0.00347
O19 0.00016 -0.00131 -0.00238
O20 -0.00085 0.00005 0.00445
O21 -0.00109 -0.00053 -0.00131
O22 0.00004 0.00431 -0.00029
O23 0.00114 0.00240 0.00048
O24 0.00093 0.00014 -0.00030
O25 -0.00162 0.00015 0.00018
O26 -0.00045 -0.00045 0.00265
O27 0.00076 -0.00598 -0.00557
O28 0.00042 -0.00086 0.00501
O29 0.00363 -0.00575 0.00450
O30 -0.00211 0.00578 0.00101
O31 0.00041 -0.00282 -0.00074
O32 0.00066 0.00010 0.00560
Mg1 0.00029 -0.00029 -0.00424
Mg2 0.00080 -0.00059 -0.00584
Mg3 -0.00016 0.00035 -0.00313
Mg4 0.00017 0.00013 -0.00424

Li11 moved by 0.01500 0.00000 0.00000
Li1 0.00068 -0.00321 0.00110
Li2 -0.00037 -0.00005 0.00048
Li3 -0.00003 -0.00009 0.00054
Li4 0.00006 0.00010 -0.00028
Li5 0.00225 0.00716 -0.00226
Li6 0.00134 0.00409 0.00173
Li7 -0.00009 -0.00031 0.00020
Li8 -0.00010 -0.00032 0.00040
Li9 0.00100 -0.00316 -0.00203
Li10 0.00432 0.00022 0.00037
Li11 -0.07356 0.00691 -0.00084
Li12 0.00077 0.00017 -0.00033
Li13 0.00246 0.00775 0.00131
Li14 0.00099 0.00450 -0.00201
Li15 -0.00765 -0.00004 0.00015
Li16 -0.00075 0.00000 0.00011
N1 -0.00072 0.00145 -0.00100
N2 -0.00055 0.00091 -0.00006
N3 0.00118 -0.00084 -0.00006
N4 0.00026 0.00065 -0.00193
N5 -0.00122 -0.00090 0.00259
N6 0.00216 -0.00312 0.00412
N7 -0.00019 -0.00120 0.00040
N8 -0.00399 0.00338 -0.00554
O1 -0.00004 -0.00021 -0.00038
O2 0.00037 0.00125 -0.00044
O3 -0.00019 0.00055 0.00124
O4 0.01098 0.00185 0.00044
O5 -0.00021 -0.00047 0.00018
O6 0.00059 0.00132 0.00014
O7 -0.00049 0.00137 -0.00115
O8 0.00151 -0.00014 0.00138
O9 0.00005 0.00040 -0.00025
O10 0.00041 0.00048 -0.00136
O11 -0.00028 -0.00027 0.00023
O12 0.01043 -0.00044 0.00149
O13 0.00021 -0.00034 -0.00021
O14 -0.00038 0.00072 -0.00036
O15 0.00007 -0.00090 -0.00012
O16 0.00063 0.00004 0.00008
O17 0.00047 -0.00096 -0.00163
O18 0.01060 0.00043 -0.00097
O19 0.00118 0.00087 0.00346
O20 -0.00612 0.00016 0.00113
O21 0.00053 -0.00230 0.00492
O22 0.00089 -0.00008 -0.00033
O23 -0.00004 -0.00063 0.00016
O24 -0.00035 0.00082 -0.00046
O25 0.00007 0.00005 -0.00053
O26 0.01146 -0.00072 0.00000
O27 -0.00035 -0.00011 -0.00198
O28 -0.00550 -0.00058 0.00026
O29 -0.00175 0.00208 -0.00440
O30 -0.00119 0.00092 0.00036
O31 0.00107 -0.00280 0.00114
O32 -0.00115 0.00037 0.00080
Mg1 0.00084 -0.00028 0.00049
Mg2 0.00540 -0.01365 -0.00455
Mg3 0.02826 0.00030 0.00098
Mg4 0.00376 -0.01316 0.00310

Li11 moved by -0.01500 0.00000 0.00000
Li1 -0.00095 0.00352 -0.00188
Li2 0.00014 -0.00002 0.00055
Li3 0.00017 -0.00004 0.00053
Li4 -0.00006 -0.00013 0.00021
Li5 -0.00236 -0.00710 0.00125
Li6 -0.00055 -0.00389 -0.00228
Li7 -0.00065 0.00007 0.00033
Li8 0.00003 0.00017 -0.00001
Li9 -0.00081 0.00321 0.00098
Li10 -0.00401 -0.00050 0.00041
Li11 0.07344 -0.00690 0.00004
Li12 -0.00070 -0.00003 -0.00008
Li13 -0.00237 -0.00765 -0.00273
Li14 -0.00108 -0.00407 0.00186
Li15 0.00768 -0.00035 -0.00023
Li16 0.00076 0.00002 -0.00006
N1 -0.00049 -0.00147 -0.00022
N2 -0.00022 0.00140 -0.00041
N3 -0.00041 -0.00148 0.00053
N4 -0.00017 0.00022 -0.00191
N5 0.00113 0.00004 0.00124
N6 -0.00237 0.00309 -0.00576
N7 0.00035 0.00123 0.00121
N8 0.00517 -0.00332 0.00677
O1 0.00034 0.00083 -0.00030
O2 -0.00001 0.00049 -0.00199
O3 -0.00034 0.00054 0.00127
O4 -0.01081 -0.00034 0.00134
O5 -0.00036 -0.00068 -0.00015
O6 -0.00059 -0.00005 0.00000
O7 0.00145 -0.00247 0.00112
O8 -0.00065 0.00018 0.00049
O9 0.00027 0.00012 -0.00036
O10 0.00022 -0.00031 -0.00008
O11 -0.00004 -0.00025 0.00038
O12 -0.01074 -0.00137 0.00094
O13 -0.00007 -0.00017 0.00031
O14 0.00033 0.00114 -0.00004
O15 -0.00008 -0.00038 -0.00003
O16 -0.00077 0.00046 -0.00018
O17 0.00007 -0.00013 -0.00088
O18 -0.01303 0.00076 0.00086
O19 -0.00147 -0.00149 -0.00276
O20 0.00547 -0.00025 0.00030
O21 -0.00132 0.00224 -0.00677
O22 -0.00057 0.00122 0.00018
O23 0.00009 -0.00123 0.00023
O24 0.00091 0.00034 0.00043
O25 -0.00064 -0.00154 -0.00155
O26 -0.01023 -0.00085 -0.00076
O27 0.00094 0.00162 0.00410
O28 0.00648 -0.00060 0.00091
O29 0.00216 -0.00252 0.00346
O30 0.00024 0.00018 -0.00033
O31 -0.00139 0.00165 -0.00099
O32 0.00074 0.00005 0.00019
Mg1 -0.00010 -0.00006 0.00051
Mg2 -0.00402 0.01309 0.00277
Mg3 -0.02959 0.00039 0.00101
Mg4 -0.00457 0.01338 -0.00402

Li11 moved by 0.00002 0.01500 0.00000
Li1 -0.00383 0.00189 -0.00445
Li2 -0.00002 0.00097 0.00056
Li3 -0.00005 0.00216 0.00046
Li4 0.00009 0.00012 -0.00011
Li5 0.00697 0.00524 -0.00553
Li6 0.00468 0.00238 0.00427
Li7 -0.00047 0.00005 0.00029
Li8 -0.00011 0.00007 0.00014
Li9 -0.00355 0.00160 0.00365
Li10 0.00006 0.00009 0.00030
Li11 0.00669 -0.03278 0.00111
Li12 0.00009 -0.00005 -0.00019
Li13 0.00785 0.00576 0.00471
Li14 0.00442 0.00283 -0.00480
Li15 0.00012 -0.00588 -0.00015
Li16 -0.00004 -0.00014 0.00011
N1 0.00008 -0.00091 0.00049
N2 -0.00029 0.00193 -0.00003
N3 0.00107 -0.00050 -0.00084
N4 0.00143 0.00306 -0.00253
N5 -0.00014 -0.00031 0.00188
N6 -0.00002 -0.00060 -0.00081
N7 -0.00001 -0.00001 0.00071
N8 0.00222 -0.00302 0.00094
O1 -0.00001 0.00029 -0.00078
O2 0.00062 -0.00478 -0.00057
O3 -0.00013 0.00005 0.00117
O4 0.00122 -0.01316 0.00479
O5 -0.00064 -0.00200 0.00050
O6 0.00010 0.00082 0.00009
O7 0.00021 0.00064 -0.00015
O8 0.00012 0.00046 -0.00015
O9 -0.00002 0.00036 0.00017
O10 0.00085 -0.00544 -0.00142
O11 -0.00027 -0.00061 -0.00010
O12 0.00048 -0.01641 -0.00292
O13 0.00024 -0.00128 0.00019
O14 -0.00022 0.00053 0.00002
O15 -0.00145 -0.00281 -0.00042
O16 -0.00043 -0.00019 0.00090
O17 0.00028 -0.00069 -0.00139
O18 0.00067 0.01527 -0.00115
O19 -0.00002 0.00036 0.00063
O20 -0.00018 -0.00014 0.00152
O21 -0.00121 0.00219 -0.00149
O22 -0.00007 0.00100 -0.00025
O23 -0.00016 -0.00189 0.00023
O24 0.00028 0.00044 0.00003
O25 -0.00028 -0.00064 -0.00089
O26 0.00095 0.01410 -0.00042
O27 0.00022 0.00103 0.00142
O28 0.00046 -0.00060 -0.00030
O29 0.00068 0.00066 -0.00054
O30 -0.00042 0.00043 -0.00001
O31 -0.00157 0.00153 0.00051
O32 -0.00018 0.00043 0.00055
Mg1 0.00065 0.01224 0.00030
Mg2 -0.01323 0.00943 0.00915
Mg3 -0.00059 -0.00617 0.00117
Mg4 -0.01414 0.01057 -0.01058

Li11 moved by -0.00002 -0.01500 0.00000
Li1 0.00347 -0.00162 0.00364
Li2 -0.00020 -0.00105 0.00049
Li3 0.00020 -0.00230 0.00059
Li4 -0.00009 -0.00016 0.00004
Li5 -0.00725 -0.00517 0.00455
Li6 -0.00398 -0.00216 -0.00485
Li7 -0.00027 -0.00028 0.00025
Li8 0.00004 -0.00023 0.00025
Li9 0.00382 -0.00153 -0.00473
Li10 0.00026 -0.00037 0.00045
Li11 -0.00686 0.03265 0.00054
Li12 -0.00003 0.00021 -0.00021
Li13 -0.00757 -0.00567 -0.00610
Li14 -0.00440 -0.00243 0.00462
Li15 -0.00008 0.00549 0.00009
Li16 0.00005 0.00018 -0.00005
N1 -0.00127 0.00086 -0.00168
N2 -0.00047 0.00039 -0.00047
N3 -0.00030 -0.00182 0.00132
N4 -0.00134 -0.00220 -0.00134
N5 0.00005 -0.00055 0.00195
N6 -0.00014 0.00052 -0.00078
N7 0.00019 0.00003 0.00090
N8 -0.00099 0.00300 0.00032
O1 0.00030 0.00033 0.00009
O2 -0.00032 0.00652 -0.00188
O3 -0.00041 0.00106 0.00135
O4 -0.00105 0.01543 -0.00305
O5 0.00008 0.00084 -0.00044
O6 -0.00009 0.00045 0.00006
O7 0.00073 -0.00172 0.00011
O8 0.00073 -0.00040 0.00200
O9 0.00033 0.00016 -0.00078
O10 -0.00017 0.00562 -0.00004
O11 -0.00004 0.00010 0.00072
O12 -0.00079 0.01396 0.00533
O13 -0.00012 0.00077 -0.00006
O14 0.00017 0.00133 -0.00042
O15 0.00145 0.00154 0.00030
O16 0.00030 0.00069 -0.00100
O17 0.00025 -0.00041 -0.00112
O18 -0.00154 -0.01417 -0.00014
O19 -0.00028 -0.00098 0.00004
O20 -0.00048 -0.00008 -0.00008
O21 0.00036 -0.00221 -0.00041
O22 0.00039 0.00015 0.00010
O23 0.00021 0.00002 0.00017
O24 0.00028 0.00071 -0.00006
O25 -0.00030 -0.00085 -0.00120
O26 -0.00124 -0.01556 -0.00146
O27 0.00035 0.00047 0.00065
O28 0.00052 -0.00044 0.00146
O29 -0.00028 -0.00104 -0.00046
O30 -0.00053 0.00067 0.00004
O31 0.00124 -0.00264 -0.00036
O32 -0.00022 -0.00001 0.00043
Mg1 0.00008 -0.01258 0.00070
Mg2 0.01427 -0.01000 -0.01086
Mg3 -0.00072 0.00687 0.00073
Mg4 0.01369 -0.01037 0.00974

Li11 moved by 0.00205 0.00145 0.01479
Li1 0.00199 -0.00373 -0.00094
Li2 -0.00015 0.00000 -0.00012
Li3 0.00004 0.00008 -0.00004
Li4 0.00007 -0.00046 0.00205
Li5 -0.00073 -0.00340 -0.00359
Li6 0.00348 0.00486 0.00041
Li7 -0.00035 -0.00019 -0.00018
Li8 -0.00005 -0.00044 0.00218
Li9 -0.00245 0.00329 -0.00046
Li10 0.00062 -0.00005 0.00326
Li11 -0.01017 -0.00188 -0.06197
Li12 -0.00004 0.00140 0.00197
Li13 0.00314 0.00694 -0.00244
Li14 -0.00218 -0.00342 -0.00108
Li15 -0.00060 -0.00091 0.02495
Li16 0.00011 0.00129 0.00236
N1 0.00055 0.00140 0.00418
N2 -0.00022 0.00183 0.00019
N3 -0.00115 -0.00165 0.00436
N4 0.00051 0.00173 -0.00173
N5 -0.00164 -0.00088 0.00543
N6 0.00196 -0.00380 0.00876
N7 0.00093 0.00108 0.00464
N8 0.00517 -0.00260 0.01351
O1 -0.00023 -0.00126 -0.00343
O2 0.00103 0.00060 0.00092
O3 -0.00043 0.00040 0.00053
O4 0.00135 0.00132 0.01354
O5 -0.00034 -0.00078 0.00027
O6 0.00072 0.00173 -0.00076
O7 -0.00045 0.00216 -0.00224
O8 -0.00038 -0.00040 -0.00158
O9 0.00043 -0.00071 -0.00246
O10 -0.00041 -0.00038 0.00108
O11 -0.00029 -0.00022 -0.00040
O12 0.00168 -0.00415 0.01246
O13 0.00022 -0.00029 0.00010
O14 0.00059 0.00199 -0.00124
O15 -0.00023 -0.00195 -0.00029
O16 0.00094 0.00132 -0.00257
O17 0.00057 -0.00165 -0.00333
O18 0.00062 0.00147 0.01445
O19 -0.00166 -0.00260 -0.00421
O20 -0.00144 0.00164 0.00619
O21 0.00045 0.00227 -0.00928
O22 0.00018 -0.00001 -0.00175
O23 0.00010 -0.00181 -0.00001
O24 0.00078 0.00131 -0.00207
O25 -0.00050 -0.00196 -0.00357
O26 0.00148 0.00130 0.01403
O27 0.00002 -0.00061 -0.00372
O28 0.00013 -0.00215 0.00604
O29 -0.00392 0.00234 -0.00633
O30 -0.00037 0.00014 -0.00118
O31 -0.00106 0.00171 -0.00192
O32 -0.00093 -0.00006 -0.00157
Mg1 0.00046 0.00084 -0.00049
Mg2 -0.00368 0.00845 -0.00458
Mg3 0.00327 -0.00010 -0.01137
Mg4 0.00247 -0.01041 -0.00498

Li11 moved by -0.00205 -0.00145 -0.01479
Li1 -0.00232 0.00405 0.00022
Li2 -0.00008 -0.00007 0.00113
Li3 0.00011 -0.00021 0.00110
Li4 -0.00007 0.00044 -0.00213
Li5 0.00062 0.00358 0.00248
Li6 -0.00276 -0.00470 -0.00091
Li7 -0.00039 -0.00005 0.00069
Li8 -0.00001 0.00030 -0.00179
Li9 0.00269 -0.00326 -0.00054
Li10 -0.00030 -0.00022 -0.00250
Li11 0.00949 0.00199 0.06161
Li12 0.00011 -0.00126 -0.00238
Li13 -0.00299 -0.00690 0.00090
Li14 0.00214 0.00383 0.00102
Li15 0.00061 0.00047 -0.02412
Li16 -0.00010 -0.00127 -0.00231
N1 -0.00176 -0.00143 -0.00539
N2 -0.00056 0.00048 -0.00064
N3 0.00191 -0.00067 -0.00389
N4 -0.00045 -0.00088 -0.00207
N5 0.00157 0.00001 -0.00162
N6 -0.00215 0.00383 -0.01051
N7 -0.00078 -0.00104 -0.00307
N8 -0.00399 0.00266 -0.01247
O1 0.00052 0.00188 0.00275
O2 -0.00069 0.00115 -0.00332
O3 -0.00009 0.00069 0.00198
O4 -0.00116 0.00024 -0.01180
O5 -0.00021 -0.00037 -0.00027
O6 -0.00072 -0.00047 0.00091
O7 0.00142 -0.00331 0.00224
O8 0.00123 0.00043 0.00345
O9 -0.00012 0.00124 0.00186
O10 0.00106 0.00055 -0.00249
O11 -0.00003 -0.00031 0.00099
O12 -0.00200 0.00223 -0.01015
O13 -0.00008 -0.00021 -0.00002
O14 -0.00064 -0.00012 0.00085
O15 0.00023 0.00069 0.00014
O16 -0.00107 -0.00080 0.00247
O17 -0.00004 0.00057 0.00084
O18 -0.00208 -0.00034 -0.01511
O19 0.00138 0.00200 0.00492
O20 0.00078 -0.00180 -0.00477
O21 -0.00133 -0.00233 0.00748
O22 0.00014 0.00114 0.00160
O23 -0.00004 -0.00003 0.00040
O24 -0.00023 -0.00015 0.00206
O25 -0.00008 0.00047 0.00151
O26 -0.00066 -0.00283 -0.01486
O27 0.00056 0.00212 0.00587
O28 0.00086 0.00106 -0.00490
O29 0.00440 -0.00279 0.00543
O30 -0.00058 0.00095 0.00122
O31 0.00074 -0.00286 0.00208
O32 0.00052 0.00047 0.00258
Mg1 0.00027 -0.00118 0.00149
Mg2 0.00502 -0.00919 0.00259
Mg3 -0.00460 0.00080 0.01331
Mg4 -0.00324 0.01077 0.00387

Li14 moved by 0.01500 0.00000 0.00000
Li1 0.01455 0.00041 -0.00016
Li2 -0.00011 -0.00046 0.00009
Li3 0.00114 0.00408 0.00303
Li4 -0.00052 -0.00059 0.00075
Li5 0.00018 -0.00006 -0.00051
Li6 0.00101 -0.00026 -0.00017
Li7 -0.00036 0.00030 0.00057
Li8 0.00050 0.00015 -0.00052
Li9 -0.00052 0.00061 -0.00048
Li10 0.00017 -0.00053 0.00076
Li11 0.00099 0.00439 -0.00201
Li12 -0.00062 0.00024 -0.00033
Li13 -0.00760 0.00012 -0.00040
Li14 -0.06853 0.00378 0.00176
Li15 0.00001 0.00028 -0.00026
Li16 0.00065 0.00004 0.00014
N1 -0.00099 0.00040 -0.00096
N2 0.00268 0.00563 -0.00254
N3 0.00037 -0.00123 0.00017
N4 -0.00080 -0.00126 -0.00120
N5 -0.00002 -0.00043 0.00185
N6 0.00215 -0.00808 0.00008
N7 0.00039 -0.00025 0.00120
N8 -0.00486 0.01341 -0.00010
O1 0.00003 0.00034 -0.00013
O2 0.00264 0.00122 -0.00104
O3 -0.00053 0.00054 0.00097
O4 0.02306 -0.00056 -0.00883
O5 -0.00192 -0.00004 -0.00055
O6 0.00004 0.00058 0.00006
O7 -0.00336 0.00356 0.00095
O8 0.00058 -0.00025 0.00139
O9 0.00007 0.00030 -0.00023
O10 -0.00300 0.00054 -0.00024
O11 0.00030 -0.00032 0.00102
O12 -0.00015 -0.00061 0.00164
O13 0.00367 -0.00183 0.00083
O14 -0.00003 0.00106 -0.00014
O15 0.00067 0.00003 0.00014
O16 -0.00007 0.00022 0.00001
O17 0.00035 -0.00057 -0.00123
O18 -0.00378 0.00068 -0.00095
O19 -0.00110 -0.00494 -0.00077
O20 -0.00018 0.00028 0.00018
O21 0.00623 -0.00212 0.00149
O22 0.00021 0.00031 -0.00001
O23 -0.00165 -0.00182 -0.00057
O24 0.00027 0.00063 -0.00001
O25 -0.00017 -0.00079 -0.00133
O26 0.00235 -0.00029 -0.00118
O27 0.00099 0.00361 0.00238
O28 0.01988 -0.00148 0.00735
O29 -0.00223 0.00107 -0.00188
O30 -0.00048 0.00070 -0.00007
O31 0.00603 -0.00503 -0.00016
O32 -0.00037 0.00042 0.00004
Mg1 0.00207 -0.00845 -0.00394
Mg2 0.00931 0.00001 -0.00094
Mg3 0.00131 -0.00771 0.00553
Mg4 -0.00087 0.00004 -0.00051

Li14 moved by -0.01500 0.00000 0.00000
Li1 -0.01486 -0.00014 -0.00056
Li2 -0.00012 0.00039 0.00094
Li3 -0.00102 -0.00419 -0.00195
Li4 0.00053 0.00056 -0.00080
Li5 -0.00033 0.00019 -0.00054
Li6 -0.00026 0.00049 -0.00035
Li7 -0.00038 -0.00053 -0.00005
Li8 -0.00058 -0.00029 0.00091
Li9 0.00075 -0.00053 -0.00056
Li10 0.00014 0.00025 0.00000
Li11 -0.00109 -0.00443 0.00351
Li12 0.00067 -0.00010 -0.00007
Li13 0.00773 -0.00011 -0.00126
Li14 0.06887 -0.00332 -0.00505
Li15 0.00003 -0.00067 0.00038
Li16 -0.00064 0.00000 -0.00008
N1 -0.00022 -0.00043 -0.00025
N2 -0.00353 -0.00332 0.00216
N3 0.00040 -0.00109 0.00030
N4 0.00092 0.00217 -0.00273
N5 -0.00007 -0.00043 0.00199
N6 -0.00230 0.00790 -0.00174
N7 -0.00022 0.00029 0.00042
N8 0.00612 -0.01325 0.00147
O1 0.00025 0.00028 -0.00055
O2 -0.00232 0.00052 -0.00138
O3 -0.00002 0.00057 0.00158
O4 -0.02498 0.00218 0.01229
O5 0.00135 -0.00116 0.00063
O6 -0.00003 0.00070 0.00008
O7 0.00426 -0.00458 -0.00093
O8 0.00027 0.00029 0.00048
O9 0.00025 0.00023 -0.00037
O10 0.00365 -0.00035 -0.00121
O11 -0.00059 -0.00022 -0.00046
O12 -0.00018 -0.00114 0.00079
O13 -0.00354 0.00120 -0.00070
O14 -0.00002 0.00081 -0.00026
O15 -0.00069 -0.00134 -0.00026
O16 -0.00006 0.00029 -0.00011
O17 0.00019 -0.00053 -0.00129
O18 0.00280 0.00039 -0.00022
O19 0.00083 0.00429 0.00140
O20 -0.00047 -0.00045 0.00126
O21 -0.00709 0.00202 -0.00337
O22 0.00011 0.00082 -0.00013
O23 0.00174 0.00000 0.00093
O24 0.00028 0.00053 -0.00002
O25 -0.00040 -0.00071 -0.00076
O26 -0.00254 -0.00115 -0.00059
O27 -0.00040 -0.00205 -0.00024
O28 -0.01703 0.00027 -0.00478
O29 0.00264 -0.00145 0.00089
O30 -0.00047 0.00040 0.00010
O31 -0.00651 0.00381 0.00015
O32 -0.00003 0.00000 0.00095
Mg1 -0.00129 0.00815 0.00499
Mg2 -0.00799 -0.00070 -0.00087
Mg3 -0.00267 0.00836 -0.00360
Mg4 0.00013 0.00030 -0.00050

Li14 moved by 0.00002 0.01500 0.00000
Li1 0.00013 -0.00263 -0.00061
Li2 -0.00048 -0.00030 0.00073
Li3 0.00381 0.00191 0.00430
Li4 -0.00088 -0.00279 0.00003
Li5 -0.00012 0.00022 -0.00059
Li6 0.00068 0.00161 0.00008
Li7 0.00007 -0.00041 0.00044
Li8 0.00091 -0.00202 -0.00043
Li9 -0.00043 0.00549 -0.00001
Li10 -0.00024 0.00008 0.00013
Li11 0.00419 0.00263 -0.00376
Li12 -0.00063 0.00259 -0.00053
Li13 0.00021 -0.00568 -0.00100
Li14 0.00338 -0.05506 -0.00170
Li15 0.00049 -0.00004 -0.00017
Li16 0.00076 0.00181 0.00053
N1 -0.00020 -0.00044 0.00031
N2 0.00999 0.00978 -0.02146
N3 0.00065 -0.00093 -0.00057
N4 0.00010 0.00190 -0.00478
N5 0.00047 0.00004 0.00087
N6 -0.00079 0.00163 0.00219
N7 0.00033 -0.00016 0.00152
N8 0.01045 0.00503 0.03043
O1 -0.00005 0.00041 -0.00088
O2 0.00034 -0.00018 -0.00397
O3 -0.00032 0.00075 0.00163
O4 0.00017 0.01454 0.00104
O5 -0.00114 -0.00125 0.00152
O6 -0.00023 0.00016 0.00030
O7 0.00173 -0.00065 -0.00108
O8 0.00021 0.00034 0.00034
O9 -0.00006 0.00017 0.00017
O10 0.00040 0.00092 -0.00043
O11 -0.00205 0.00271 0.00789
O12 0.00005 -0.00416 0.00089
O13 -0.00211 0.01483 0.00448
O14 -0.00026 0.00070 0.00020
O15 0.00013 -0.00149 0.00054
O16 -0.00020 -0.00003 0.00044
O17 0.00055 -0.00077 -0.00071
O18 -0.00041 0.00095 -0.00083
O19 -0.00193 -0.00402 -0.00781
O20 -0.00015 -0.00329 0.00055
O21 -0.00427 -0.00447 -0.01281
O22 -0.00021 0.00090 -0.00036
O23 -0.00460 -0.01066 0.00532
O24 0.00000 0.00027 0.00049
O25 -0.00004 -0.00052 -0.00141
O26 0.00017 -0.00233 0.00210
O27 0.00000 -0.00015 0.00027
O28 0.00072 0.01272 0.00059
O29 -0.00062 -0.00015 -0.00153
O30 -0.00048 0.00083 -0.00023
O31 -0.00098 0.00475 -0.00333
O32 -0.00038 0.00038 0.00021
Mg1 -0.00794 0.00550 0.00858
Mg2 0.00022 -0.00003 -0.00085
Mg3 -0.00881 0.00568 -0.00667
Mg4 -0.00030 0.00243 -0.00064

Li14 moved by -0.00002 -0.01500 0.00000
Li1 -0.00044 0.00290 -0.00013
Li2 0.00024 0.00022 0.00030
Li3 -0.00360 -0.00205 -0.00319
Li4 0.00088 0.00274 -0.00009
Li5 -0.00003 -0.00008 -0.00046
Li6 0.00006 -0.00137 -0.00060
Li7 -0.00080 0.00017 0.00008
Li8 -0.00097 0.00186 0.00082
Li9 0.00065 -0.00541 -0.00102
Li10 0.00056 -0.00035 0.00063
Li11 -0.00439 -0.00264 0.00531
Li12 0.00070 -0.00243 0.00012
Li13 -0.00008 0.00569 -0.00068
Li14 -0.00348 0.05403 0.00278
Li15 -0.00046 -0.00035 0.00028
Li16 -0.00076 -0.00178 -0.00047
N1 -0.00101 0.00043 -0.00153
N2 -0.01073 -0.00732 0.02094
N3 0.00012 -0.00139 0.00104
N4 -0.00002 -0.00106 0.00095
N5 -0.00056 -0.00090 0.00297
N6 0.00062 -0.00159 -0.00381
N7 -0.00017 0.00020 0.00008
N8 -0.00943 -0.00476 -0.02961
O1 0.00035 0.00021 0.00020
O2 -0.00001 0.00195 0.00151
O3 -0.00022 0.00036 0.00088
O4 0.00018 -0.01309 0.00060
O5 0.00058 0.00011 -0.00150
O6 0.00024 0.00112 -0.00016
O7 -0.00077 -0.00049 0.00104
O8 0.00064 -0.00029 0.00154
O9 0.00038 0.00035 -0.00077
O10 0.00026 -0.00070 -0.00100
O11 0.00170 -0.00320 -0.00721
O12 -0.00035 0.00242 0.00151
O13 0.00235 -0.01374 -0.00516
O14 0.00020 0.00117 -0.00059
O15 -0.00012 0.00024 -0.00069
O16 0.00007 0.00054 -0.00054
O17 -0.00001 -0.00033 -0.00180
O18 -0.00058 0.00009 -0.00032
O19 0.00168 0.00335 0.00853
O20 -0.00053 0.00311 0.00088
O21 0.00347 0.00407 0.01105
O22 0.00054 0.00024 0.00021
O23 0.00466 0.00878 -0.00492
O24 0.00055 0.00089 -0.00052
O25 -0.00054 -0.00098 -0.00067
O26 -0.00037 0.00086 -0.00393
O27 0.00057 0.00161 0.00180
O28 0.00015 -0.01381 0.00047
O29 0.00103 -0.00029 0.00055
O30 -0.00047 0.00026 0.00027
O31 0.00067 -0.00601 0.00346
O32 -0.00002 0.00002 0.00079
Mg1 0.00852 -0.00583 -0.00744
Mg2 0.00110 -0.00066 -0.00109
Mg3 0.00764 -0.00498 0.00866
Mg4 -0.00044 -0.00210 -0.00036

Li14 moved by 0.00205 0.00145 0.01479
Li1 0.00214 -0.00029 -0.00699
Li2 -0.00040 0.00001 0.00186
Li3 0.00233 0.00500 0.00096
Li4 0.00074 -0.00119 0.00378
Li5 -0.00005 0.00007 -0.00095
Li6 0.00035 0.00056 -0.00173
Li7 0.00002 0.00007 0.00176
Li8 -0.00070 -0.00020 0.00205
Li9 -0.00005 0.00114 -0.00307
Li10 0.00038 -0.00033 0.00184
Li11 -0.00142 -0.00378 -0.00043
Li12 -0.00091 0.00116 0.00189
Li13 -0.00079 -0.00067 0.02418
Li14 -0.00575 -0.00650 -0.08005
Li15 -0.00026 -0.00034 0.00142
Li16 0.00094 0.00133 0.00181
N1 0.00073 0.00036 0.00375
N2 -0.00163 -0.00667 0.00364
N3 -0.00054 -0.00096 0.00340
N4 0.00197 -0.00036 -0.00496
N5 -0.00130 0.00003 0.00557
N6 -0.00249 0.00559 -0.00345
N7 0.00166 0.00048 0.00571
N8 -0.00306 0.03122 0.00962
O1 -0.00053 -0.00101 -0.00312
O2 0.00057 -0.00347 -0.00461
O3 -0.00145 0.00235 0.00277
O4 -0.00611 0.00228 0.02152
O5 -0.00068 -0.00087 0.00243
O6 0.00012 0.00094 -0.00100
O7 0.00303 -0.00418 0.00037
O8 -0.00033 0.00056 -0.00173
O9 0.00050 -0.00078 -0.00228
O10 0.00004 -0.00233 -0.00297
O11 -0.00015 0.00187 -0.00013
O12 -0.00030 -0.00188 0.00439
O13 0.00031 0.00017 0.00307
O14 0.00022 0.00129 -0.00113
O15 -0.00073 -0.00204 0.00055
O16 0.00068 0.00049 -0.00189
O17 0.00054 -0.00193 -0.00361
O18 -0.00104 0.00321 -0.00297
O19 0.00140 -0.00829 -0.00525
O20 -0.00031 -0.00025 0.00390
O21 0.00173 -0.00646 0.00443
O22 -0.00019 0.00081 -0.00130
O23 0.00084 0.00065 -0.00056
O24 0.00078 0.00081 -0.00212
O25 -0.00038 -0.00224 -0.00419
O26 0.00009 0.00351 -0.00373
O27 0.00101 0.00031 0.00150
O28 0.00766 0.00090 0.01912
O29 0.00007 -0.00119 0.00275
O30 -0.00062 0.00080 -0.00131
O31 0.00293 -0.01007 0.00545
O32 -0.00120 0.00075 -0.00240
Mg1 -0.00417 0.00793 0.00004
Mg2 0.00179 -0.00025 0.00471
Mg3 0.00233 -0.00853 -0.00072
Mg4 -0.00033 0.00043 -0.00162

Li14 moved by -0.00205 -0.00145 -0.01479
Li1 -0.00247 0.00056 0.00625
Li2 0.00016 -0.00008 -0.00082
Li3 -0.00214 -0.00510 0.00008
Li4 -0.00075 0.00117 -0.00386
Li5 -0.00009 0.00007 -0.00012
Li6 0.00039 -0.00032 0.00120
Li7 -0.00075 -0.00031 -0.00123
Li8 0.00063 0.00006 -0.00165
Li9 0.00028 -0.00108 0.00202
Li10 -0.00006 0.00006 -0.00108
Li11 0.00129 0.00378 0.00186
Li12 0.00098 -0.00101 -0.00228
Li13 0.00089 0.00064 -0.02495
Li14 0.00567 0.00753 0.07918
Li15 0.00028 -0.00006 -0.00130
Li16 -0.00094 -0.00130 -0.00174
N1 -0.00193 -0.00038 -0.00495
N2 0.00082 0.00912 -0.00393
N3 0.00131 -0.00135 -0.00291
N4 -0.00189 0.00123 0.00116
N5 0.00120 -0.00089 -0.00171
N6 0.00233 -0.00566 0.00185
N7 -0.00149 -0.00045 -0.00409
N8 0.00430 -0.03157 -0.00841
O1 0.00083 0.00163 0.00243
O2 -0.00024 0.00515 0.00214
O3 0.00092 -0.00127 -0.00027
O4 0.00565 -0.00079 -0.01930
O5 0.00014 -0.00029 -0.00241
O6 -0.00011 0.00034 0.00114
O7 -0.00210 0.00310 -0.00041
O8 0.00118 -0.00051 0.00359
O9 -0.00018 0.00130 0.00167
O10 0.00062 0.00252 0.00154
O11 -0.00016 -0.00247 0.00067
O12 -0.00001 0.00014 -0.00195
O13 -0.00017 -0.00075 -0.00305
O14 -0.00027 0.00058 0.00073
O15 0.00072 0.00077 -0.00070
O16 -0.00080 0.00002 0.00178
O17 0.00000 0.00082 0.00108
O18 0.00005 -0.00215 0.00182
O19 -0.00171 0.00769 0.00592
O20 -0.00036 0.00008 -0.00244
O21 -0.00263 0.00640 -0.00641
O22 0.00052 0.00032 0.00115
O23 -0.00074 -0.00246 0.00090
O24 -0.00022 0.00034 0.00208
O25 -0.00019 0.00074 0.00211
O26 -0.00027 -0.00491 0.00194
O27 -0.00043 0.00119 0.00058
O28 -0.00545 -0.00207 -0.01702
O29 0.00033 0.00079 -0.00375
O30 -0.00033 0.00030 0.00134
O31 -0.00375 0.00869 -0.00634
O32 0.00079 -0.00034 0.00339
Mg1 0.00484 -0.00825 0.00090
Mg2 -0.00046 -0.00045 -0.00660
Mg3 -0.00362 0.00921 0.00254
Mg4 -0.00040 -0.00009 0.00060

N1 moved by 0.01500 0.00000 0.00000
Li1 0.00019 0.00044 0.00107
Li2 0.00277 -0.01104 0.00285
Li3 -0.00076 0.00002 0.00175
Li4 0.00011 0.00158 0.00165
Li5 -0.00020 -0.00004 -0.00073
Li6 0.00037 -0.00018 0.00080
Li7 -0.00101 -0.00023 -0.00135
Li8 -0.00375 0.00053 -0.00212
Li9 0.00019 -0.00041 0.00052
Li10 0.00299 -0.00096 -0.00211
Li11 -0.00018 0.00068 0.00184
Li12 -0.00006 -0.00016 -0.00028
Li13 -0.00457 0.00163 0.00441
Li14 -0.00041 0.00060 0.00129
Li15 -0.00542 0.00979 -0.00382
Li16 0.00122 -0.00596 0.00651
N1 -0.51566 0.17478 -0.19588
N2 -0.00103 0.00070 0.00162
N3 -0.00082 -0.01014 -0.00346
N4 -0.00139 0.00003 0.00063
N5 0.00082 -0.00306 -0.00086
N6 0.00179 0.00087 0.00395
N7 0.01955 -0.00053 0.00052
N8 0.00118 0.00350 0.00568
O1 0.14776 0.00376 0.04163
O2 0.00343 0.00705 -0.00535
O3 -0.00020 -0.00046 -0.00046
O4 -0.00057 0.00030 -0.00374
O5 0.00023 -0.00018 -0.00172
O6 0.00024 0.00173 0.00076
O7 0.00102 -0.00016 -0.00179
O8 0.18158 -0.05550 0.12214
O9 0.00333 0.00776 0.00220
O10 -0.00157 0.00112 -0.00159
O11 0.00039 -0.00078 -0.00054
O12 -0.00081 0.00016 -0.00048
O13 0.00049 0.00012 -0.00131
O14 0.00074 0.00597 0.00091
O15 0.00026 -0.00007 -0.00094
O16 0.00055 0.00396 0.00221
O17 -0.00035 0.00043 0.00095
O18 -0.00258 -0.00232 -0.00215
O19 -0.00177 -0.00254 -0.00371
O20 0.00027 0.00079 -0.00123
O21 -0.00097 -0.00022 -0.00358
O22 0.16813 -0.12405 0.02895
O23 0.00021 -0.00028 -0.00034
O24 0.00003 0.00099 0.00158
O25 -0.00299 -0.00010 -0.00050
O26 0.00121 -0.00311 0.00126
O27 0.00175 -0.00058 -0.00314
O28 0.00068 -0.00129 -0.00125
O29 -0.00109 0.00011 -0.00310
O30 -0.00249 0.00059 0.00011
O31 0.00025 -0.00180 -0.00018
O32 -0.00085 -0.00007 0.00113
Mg1 0.00198 -0.00147 0.00385
Mg2 0.00637 -0.00046 0.00351
Mg3 -0.00054 0.00031 0.00260
Mg4 -0.00007 -0.00213 -0.00116

N1 moved by -0.01500 0.00000 0.00000
Li1 -0.00049 -0.00017 -0.00186
Li2 -0.00292 0.01083 -0.00178
Li3 0.00091 -0.00017 -0.00072
Li4 -0.00025 -0.00153 -0.00166
Li5 0.00006 0.00018 -0.00031
Li6 0.00038 0.00042 -0.00137
Li7 0.00024 0.00004 0.00189
Li8 0.00383 -0.00065 0.00258
Li9 0.00004 0.00049 -0.00158
Li10 -0.00269 0.00062 0.00284
Li11 0.00005 -0.00066 -0.00039
Li12 0.00016 0.00028 -0.00007
Li13 0.00459 -0.00160 -0.00582
Li14 0.00036 -0.00021 -0.00143
Li15 0.00556 -0.01010 0.00407
Li16 -0.00131 0.00606 -0.00657
N1 0.51736 -0.17271 0.20384
N2 0.00027 0.00161 -0.00213
N3 0.00157 0.00784 0.00396
N4 0.00151 0.00081 -0.00458
N5 -0.00094 0.00217 0.00477
N6 -0.00202 -0.00089 -0.00572
N7 -0.01930 0.00068 0.00148
N8 0.00000 -0.00340 -0.00450
O1 -0.14836 -0.00404 -0.04293
O2 -0.00304 -0.00527 0.00288
O3 -0.00035 0.00165 0.00308
O4 0.00074 0.00116 0.00548
O5 -0.00081 -0.00098 0.00182
O6 -0.00018 -0.00041 -0.00065
O7 -0.00009 -0.00097 0.00179
O8 -0.18129 0.05986 -0.13029
O9 -0.00309 -0.00729 -0.00281
O10 0.00215 -0.00095 0.00019
O11 -0.00072 0.00026 0.00116
O12 0.00050 -0.00191 0.00296
O13 -0.00036 -0.00063 0.00143
O14 -0.00082 -0.00411 -0.00131
O15 -0.00026 -0.00118 0.00083
O16 -0.00069 -0.00349 -0.00238
O17 0.00092 -0.00152 -0.00350
O18 0.00155 0.00341 0.00104
O19 0.00152 0.00191 0.00438
O20 -0.00094 -0.00096 0.00272
O21 0.00012 0.00015 0.00174
O22 -0.16927 0.11950 -0.02786
O23 -0.00016 -0.00159 0.00074
O24 0.00054 0.00020 -0.00167
O25 0.00234 -0.00150 -0.00174
O26 -0.00134 0.00164 -0.00306
O27 -0.00121 0.00209 0.00532
O28 0.00031 0.00021 0.00247
O29 0.00154 -0.00054 0.00220
O30 0.00141 0.00049 -0.00014
O31 -0.00053 0.00063 0.00034
O32 0.00048 0.00050 -0.00027
Mg1 -0.00125 0.00107 -0.00288
Mg2 -0.00488 -0.00021 -0.00545
Mg3 -0.00078 0.00042 -0.00079
Mg4 -0.00068 0.00248 0.00021

N1 moved by 0.00002 0.01500 0.00000
Li1 -0.00048 -0.00001 0.00015
Li2 -0.00512 0.01010 -0.01020
Li3 0.00031 0.00010 0.00014
Li4 0.01046 0.01035 0.00849
Li5 0.00012 0.00085 0.00017
Li6 0.00035 0.00026 0.00006
Li7 0.00135 0.00135 -0.00053
Li8 -0.01125 0.01268 0.01054
Li9 0.00014 0.00053 -0.00016
Li10 -0.00916 0.00200 0.00752
Li11 0.00139 -0.00088 0.00206
Li12 0.00056 0.00114 -0.00392
Li13 0.00337 -0.00299 -0.00351
Li14 0.00039 -0.00024 0.00031
Li15 0.01321 0.00466 0.02922
Li16 -0.00196 0.01591 -0.02179
N1 0.16228 -1.09234 -0.08647
N2 0.00003 0.00401 0.00084
N3 0.00923 0.02950 0.00260
N4 0.00052 0.00619 0.00156
N5 0.00271 0.02118 0.00659
N6 0.00093 -0.01349 -0.00109
N7 -0.00082 -0.04082 -0.01225
N8 0.00405 -0.01352 -0.00215
O1 0.00782 0.32385 0.19960
O2 -0.00099 -0.00301 0.00214
O3 0.00005 -0.00298 -0.00166
O4 -0.00007 0.00193 0.00295
O5 -0.00028 -0.00164 -0.00102
O6 -0.00514 -0.01211 0.00007
O7 0.00098 0.00705 -0.00279
O8 -0.05560 0.22843 -0.09480
O9 -0.00410 -0.01553 -0.00647
O10 0.00112 -0.00159 0.00022
O11 -0.00006 -0.00213 -0.00112
O12 -0.00064 -0.00295 0.00040
O13 -0.00016 -0.00078 -0.00009
O14 -0.00169 -0.01917 0.00134
O15 -0.00077 -0.00450 0.00022
O16 -0.00437 -0.01058 0.00278
O17 0.00366 -0.01169 -0.00712
O18 0.00071 0.00570 -0.00208
O19 0.00062 0.00745 0.00693
O20 0.00069 -0.00207 -0.00018
O21 -0.00043 0.00271 0.00030
O22 -0.11037 0.50381 -0.02416
O23 -0.00031 -0.00256 0.00048
O24 -0.00047 -0.00538 0.00179
O25 0.00058 0.01206 0.01125
O26 0.00153 -0.00161 -0.01455
O27 -0.00038 0.00839 0.00580
O28 0.00108 0.00138 -0.00016
O29 -0.00056 0.00182 -0.00001
O30 -0.00296 0.01957 -0.00065
O31 -0.00422 0.00533 -0.00289
O32 0.00257 0.00882 -0.00070
Mg1 -0.00005 0.00117 -0.00055
Mg2 -0.00628 -0.00117 -0.00822
Mg3 -0.00338 -0.00006 0.00337
Mg4 -0.00074 0.00551 0.00143

N1 moved by -0.00002 -0.01500 0.00000
Li1 0.00017 0.00027 -0.00090
Li2 0.00482 -0.01012 0.01094
Li3 -0.00017 -0.00023 0.00094
Li4 -0.01035 -0.01041 -0.00843
Li5 -0.00028 -0.00073 -0.00127
Li6 0.00039 -0.00001 -0.00057
Li7 -0.00209 -0.00165 0.00101
Li8 0.01110 -0.01293 -0.00997
Li9 0.00009 -0.00046 -0.00086
Li10 0.00952 -0.00223 -0.00678
Li11 -0.00153 0.00089 -0.00059
Li12 -0.00052 -0.00094 0.00355
Li13 -0.00331 0.00303 0.00215
Li14 -0.00043 0.00063 -0.00041
Li15 -0.01346 -0.00512 -0.02981
Li16 0.00204 -0.01625 0.02235
N1 -0.18444 1.14281 0.06382
N2 -0.00082 -0.00171 -0.00127
N3 -0.00844 -0.03185 -0.00217
N4 -0.00046 -0.00534 -0.00534
N5 -0.00277 -0.02197 -0.00280
N6 -0.00115 0.01357 -0.00044
N7 0.00104 0.04107 0.01371
N8 -0.00285 0.01368 0.00345
O1 -0.00642 -0.30676 -0.17672
O2 0.00132 0.00487 -0.00454
O3 -0.00058 0.00408 0.00416
O4 0.00026 -0.00048 -0.00127
O5 -0.00026 0.00050 0.00101
O6 0.00506 0.01325 0.00009
O7 -0.00003 -0.00820 0.00277
O8 0.05265 -0.22668 0.09016
O9 0.00449 0.01620 0.00587
O10 -0.00049 0.00190 -0.00169
O11 -0.00025 0.00161 0.00170
O12 0.00032 0.00123 0.00201
O13 0.00030 0.00028 0.00016
O14 0.00173 0.02089 -0.00171
O15 0.00078 0.00326 -0.00039
O16 0.00427 0.01122 -0.00283
O17 -0.00315 0.01060 0.00465
O18 -0.00168 -0.00473 0.00092
O19 -0.00095 -0.00817 -0.00636
O20 -0.00136 0.00191 0.00161
O21 -0.00044 -0.00278 -0.00220
O22 0.13428 -0.57096 0.02830
O23 0.00037 0.00072 -0.00010
O24 0.00103 0.00651 -0.00178
O25 -0.00114 -0.01357 -0.01334
O26 -0.00176 0.00010 0.01293
O27 0.00100 -0.00698 -0.00384
O28 -0.00010 -0.00248 0.00130
O29 0.00100 -0.00226 -0.00097
O30 0.00201 -0.01859 0.00074
O31 0.00392 -0.00651 0.00303
O32 -0.00292 -0.00848 0.00180
Mg1 0.00080 -0.00154 0.00161
Mg2 0.00775 0.00052 0.00657
Mg3 0.00208 0.00076 -0.00150
Mg4 0.00002 -0.00523 -0.00252

N1 moved by 0.00205 0.00145 0.01479
Li1 0.00018 0.00099 0.00465
Li2 0.00171 -0.02198 0.00448
Li3 -0.00038 -0.00008 0.00397
Li4 0.01607 0.01425 0.01173
Li5 -0.00015 0.00030 -0.00010
Li6 0.00041 -0.00081 0.00350
Li7 -0.00103 -0.00300 -0.00261
Li8 -0.01686 0.01520 0.00827
Li9 0.00033 -0.00097 0.00287
Li10 0.00095 0.00308 -0.00223
Li11 -0.00032 0.00106 0.00575
Li12 -0.00060 -0.00194 -0.00316
Li13 -0.00626 0.00026 0.01343
Li14 -0.00038 0.00113 0.00447
Li15 -0.00025 0.03095 0.00860
Li16 0.00177 -0.00919 -0.00298
N1 -0.24349 -0.18569 -1.07307
N2 -0.00213 0.00250 0.00611
N3 0.00486 0.00345 -0.00498
N4 -0.00291 0.00450 0.00807
N5 0.00330 0.00619 -0.00249
N6 0.00533 -0.00196 0.01907
N7 0.00216 -0.01692 -0.04355
N8 0.00608 -0.00364 0.01338
O1 0.06587 0.22801 0.43987
O2 0.00464 0.01092 -0.00934
O3 0.00079 -0.00572 -0.00580
O4 -0.00046 0.00050 -0.00990
O5 0.00122 -0.00036 -0.00645
O6 -0.00362 -0.00714 0.00204
O7 0.00104 0.00290 -0.00561
O8 0.13132 -0.06944 0.40535
O9 -0.00077 0.00121 0.00266
O10 -0.00405 0.00603 -0.00819
O11 0.00061 -0.00352 -0.00350
O12 -0.00084 0.00026 -0.00492
O13 0.00110 0.00030 -0.00395
O14 0.00074 -0.00300 0.00412
O15 -0.00006 -0.00224 -0.00213
O16 -0.00248 -0.00050 0.00692
O17 0.00021 -0.00217 0.00068
O18 -0.00641 -0.00694 -0.00927
O19 -0.00447 0.00036 -0.00565
O20 0.00051 0.00035 -0.00604
O21 -0.00244 0.00240 -0.00815
O22 0.03790 0.00958 0.19392
O23 0.00025 -0.00046 -0.00102
O24 -0.00189 -0.00298 0.00646
O25 0.00087 0.01212 0.01931
O26 0.00436 -0.01002 -0.00595
O27 0.00311 0.00043 -0.00974
O28 0.00045 -0.00116 -0.00694
O29 -0.00396 0.00178 -0.00948
O30 -0.00380 0.00470 0.00739
O31 -0.00334 0.00224 -0.00487
O32 0.00325 -0.00247 0.01946
Mg1 0.00142 -0.00211 0.00917
Mg2 0.01135 -0.00106 0.01735
Mg3 -0.00041 0.00039 0.00924
Mg4 -0.00043 -0.00086 -0.00024

N1 moved by -0.00205 -0.00145 -0.01479
Li1 -0.00050 -0.00071 -0.00540
Li2 -0.00200 0.02221 -0.00361
Li3 0.00053 -0.00005 -0.00291
Li4 -0.01589 -0.01401 -0.01175
Li5 0.00001 -0.00018 -0.00093
Li6 0.00034 0.00104 -0.00403
Li7 0.00030 0.00275 0.00318
Li8 0.01653 -0.01512 -0.00776
Li9 -0.00010 0.00103 -0.00390
Li10 -0.00069 -0.00333 0.00312
Li11 0.00020 -0.00109 -0.00428
Li12 0.00068 0.00207 0.00267
Li13 0.00649 -0.00022 -0.01504
Li14 0.00035 -0.00072 -0.00459
Li15 0.00022 -0.03192 -0.00847
Li16 -0.00180 0.00908 0.00290
N1 0.25973 0.13022 1.07741
N2 0.00138 -0.00018 -0.00663
N3 -0.00406 -0.00546 0.00554
N4 0.00301 -0.00359 -0.01189
N5 -0.00337 -0.00689 0.00643
N6 -0.00552 0.00179 -0.02051
N7 -0.00197 0.01667 0.04493
N8 -0.00480 0.00357 -0.01208
O1 -0.05978 -0.19247 -0.39807
O2 -0.00435 -0.00923 0.00690
O3 -0.00131 0.00679 0.00830
O4 0.00066 0.00092 0.01169
O5 -0.00178 -0.00081 0.00651
O6 0.00360 0.00830 -0.00189
O7 -0.00007 -0.00391 0.00551
O8 -0.15319 0.08840 -0.45128
O9 0.00105 -0.00083 -0.00325
O10 0.00472 -0.00582 0.00668
O11 -0.00092 0.00299 0.00413
O12 0.00052 -0.00198 0.00732
O13 -0.00098 -0.00082 0.00408
O14 -0.00077 0.00451 -0.00449
O15 0.00005 0.00095 0.00200
O16 0.00235 0.00094 -0.00711
O17 0.00038 0.00098 -0.00322
O18 0.00552 0.00809 0.00810
O19 0.00409 -0.00092 0.00630
O20 -0.00117 -0.00050 0.00746
O21 0.00157 -0.00241 0.00625
O22 -0.03781 -0.00696 -0.19424
O23 -0.00021 -0.00140 0.00144
O24 0.00244 0.00413 -0.00654
O25 -0.00153 -0.01352 -0.02124
O26 -0.00464 0.00869 0.00415
O27 -0.00247 0.00116 0.01178
O28 0.00053 0.00006 0.00809
O29 0.00436 -0.00218 0.00850
O30 0.00279 -0.00348 -0.00734
O31 0.00293 -0.00332 0.00495
O32 -0.00360 0.00295 -0.01849
Mg1 -0.00069 0.00180 -0.00814
Mg2 -0.01011 0.00044 -0.01917
Mg3 -0.00092 0.00030 -0.00735
Mg4 -0.00031 0.00119 -0.00071

N2 moved by 0.01500 0.00000 0.00000
Li1 -0.00070 0.00020 0.00125
Li2 0.00014 -0.00026 -0.00073
Li3 -0.00450 -0.00170 -0.00463
Li4 -0.00373 -0.00050 0.00237
Li5 0.00004 0.00011 -0.00132
Li6 0.00278 0.00081 0.00207
Li7 -0.00068 -0.00046 -0.00124
Li8 0.00009 -0.00180 -0.00158
Li9 -0.00550 -0.01014 0.00359
Li10 0.00022 0.00030 -0.00074
Li11 -0.00023 0.00009 0.00092
Li12 0.00137 0.00590 -0.00639
Li13 0.00086 0.00070 -0.00246
Li14 0.00313 0.01063 -0.00277
Li15 0.00001 0.00007 -0.00088
Li16 -0.00013 0.00026 0.00015
N1 -0.00125 0.00041 -0.00232
N2 -0.51050 -0.16494 0.19559
N3 0.00110 -0.00424 -0.00495
N4 0.01950 0.00117 -0.00156
N5 0.00174 -0.00165 -0.00275
N6 0.00082 0.00241 0.00186
N7 -0.00128 0.00037 -0.00169
N8 -0.00060 0.00884 0.00441
O1 0.00066 0.00079 0.00040
O2 -0.00026 0.00185 0.00323
O3 -0.00308 -0.00017 0.00068
O4 -0.00162 -0.00018 0.00170
O5 -0.00079 -0.00036 -0.00063
O6 0.00063 0.00043 0.00180
O7 0.00068 -0.00155 -0.00069
O8 0.00075 -0.00031 0.00214
O9 -0.00144 0.00231 0.00371
O10 0.00056 0.00075 0.00112
O11 0.14746 -0.00442 -0.04177
O12 -0.00205 0.00202 0.00273
O13 0.17970 0.05481 -0.12110
O14 0.00024 0.00197 0.00004
O15 -0.00157 -0.00078 -0.00016
O16 -0.00073 0.00040 0.00267
O17 0.00170 0.00085 0.00295
O18 0.00026 -0.00046 0.00146
O19 0.00288 -0.00778 -0.00221
O20 0.00096 0.00239 -0.00122
O21 0.00005 -0.00352 -0.00317
O22 0.00037 -0.00004 0.00040
O23 0.16470 0.11724 -0.02950
O24 -0.00088 0.00034 0.00250
O25 -0.00024 0.00027 0.00072
O26 -0.00041 -0.00150 0.00069
O27 -0.00027 -0.00008 -0.00109
O28 0.00413 -0.00640 0.00468
O29 -0.00004 -0.00056 -0.00206
O30 -0.00027 0.00008 0.00088
O31 0.00061 -0.00548 -0.00113
O32 0.00038 -0.00019 0.00226
Mg1 0.00589 -0.00013 -0.00378
Mg2 -0.00077 -0.00055 -0.00331
Mg3 -0.00027 0.00253 0.00153
Mg4 -0.00062 -0.00114 -0.00265

N2 moved by -0.01500 0.00000 0.00000
Li1 0.00036 0.00002 -0.00203
Li2 -0.00036 0.00019 0.00178
Li3 0.00454 0.00155 0.00563
Li4 0.00388 0.00044 -0.00249
Li5 -0.00019 0.00001 0.00030
Li6 -0.00206 -0.00051 -0.00257
Li7 -0.00007 0.00023 0.00180
Li8 -0.00029 0.00156 0.00192
Li9 0.00586 0.01012 -0.00476
Li10 0.00009 -0.00058 0.00154
Li11 0.00011 -0.00009 0.00054
Li12 -0.00139 -0.00582 0.00611
Li13 -0.00073 -0.00066 0.00100
Li14 -0.00308 -0.01009 0.00260
Li15 0.00003 -0.00046 0.00104
Li16 0.00017 -0.00020 -0.00013
N1 0.00005 -0.00044 0.00115
N2 0.51246 0.16530 -0.20496
N3 -0.00035 0.00186 0.00546
N4 -0.01933 -0.00040 -0.00267
N5 -0.00190 0.00077 0.00675
N6 -0.00101 -0.00242 -0.00354
N7 0.00149 -0.00030 0.00342
N8 0.00179 -0.00883 -0.00323
O1 -0.00038 -0.00019 -0.00111
O2 0.00057 -0.00009 -0.00562
O3 0.00248 0.00138 0.00200
O4 0.00174 0.00163 0.00004
O5 0.00027 -0.00082 0.00079
O6 -0.00063 0.00088 -0.00170
O7 0.00031 0.00041 0.00068
O8 0.00009 0.00036 -0.00030
O9 0.00180 -0.00178 -0.00430
O10 0.00011 -0.00058 -0.00261
O11 -0.14869 0.00484 0.04305
O12 0.00168 -0.00378 -0.00035
O13 -0.17992 -0.05942 0.13090
O14 -0.00025 -0.00007 -0.00045
O15 0.00143 -0.00048 0.00009
O16 0.00059 0.00014 -0.00281
O17 -0.00121 -0.00197 -0.00557
O18 -0.00126 0.00154 -0.00270
O19 -0.00324 0.00721 0.00290
O20 -0.00156 -0.00255 0.00268
O21 -0.00090 0.00351 0.00137
O22 -0.00005 0.00119 -0.00055
O23 -0.16613 -0.11377 0.02867
O24 0.00149 0.00083 -0.00260
O25 -0.00035 -0.00186 -0.00292
O26 0.00022 0.00005 -0.00252
O27 0.00089 0.00156 0.00321
O28 -0.00308 0.00527 -0.00346
O29 0.00046 0.00012 0.00113
O30 -0.00067 0.00099 -0.00089
O31 -0.00097 0.00435 0.00129
O32 -0.00080 0.00060 -0.00134
Mg1 -0.00498 -0.00024 0.00486
Mg2 0.00208 -0.00011 0.00150
Mg3 -0.00107 -0.00184 0.00030
Mg4 -0.00011 0.00142 0.00169

N2 moved by 0.00002 0.01500 0.00000
Li1 -0.00213 0.00172 -0.00128
Li2 0.00007 -0.00018 0.00074
Li3 -0.00325 -0.00307 -0.00235
Li4 0.01146 0.01265 0.01029
Li5 0.00130 -0.00011 0.00068
Li6 0.00861 0.00192 0.00644
Li7 -0.00065 -0.00051 0.00083
Li8 -0.01062 0.01025 0.00876
Li9 -0.01380 0.00726 0.03052
Li10 0.00022 0.00033 0.00082
Li11 -0.00031 0.00077 0.00140
Li12 0.00216 0.01670 -0.02224
Li13 0.00039 0.00068 -0.00136
Li14 0.00443 0.00874 -0.00939
Li15 -0.00006 0.00003 0.00024
Li16 -0.00069 0.00122 -0.00368
N1 -0.00107 0.00286 0.00051
N2 -0.17710 -1.13970 -0.06386
N3 -0.00266 -0.01489 -0.00338
N4 0.00089 -0.04029 -0.01491
N5 -0.00131 -0.01433 0.00157
N6 -0.00239 0.02173 0.00392
N7 -0.00021 0.00599 0.00453
N8 -0.00838 0.03072 0.00340
O1 0.00006 -0.00160 -0.00182
O2 0.00041 0.00284 0.00069
O3 -0.00096 0.01344 0.01348
O4 -0.00078 -0.00100 0.00192
O5 -0.00305 0.00824 -0.00126
O6 -0.00017 0.00849 -0.00253
O7 0.00538 -0.01337 -0.00007
O8 0.00058 -0.00052 0.00074
O9 -0.00098 0.00804 0.00702
O10 0.00014 0.00172 -0.00117
O11 -0.00711 0.31003 0.17909
O12 -0.00091 0.00442 -0.00040
O13 0.05211 0.22708 -0.09255
O14 0.00396 0.00686 -0.00318
O15 0.00379 0.01826 -0.00074
O16 -0.00031 0.00291 0.00170
O17 0.00108 0.00738 0.00370
O18 -0.00090 -0.00146 -0.00109
O19 0.00395 -0.01623 -0.00606
O20 -0.00106 -0.00080 -0.01288
O21 0.00391 -0.01081 0.00175
O22 0.00053 -0.00106 0.00016
O23 0.12884 0.56361 -0.03097
O24 0.00119 0.00274 0.00038
O25 -0.00063 -0.00437 -0.00407
O26 0.00070 -0.00273 -0.00200
O27 -0.00334 -0.01045 -0.00489
O28 0.00177 -0.00436 0.00391
O29 0.00084 -0.00611 0.00134
O30 0.00020 -0.00347 0.00030
O31 0.00170 -0.02034 0.00155
O32 -0.00017 -0.00084 -0.00059
Mg1 0.00726 -0.00116 -0.00681
Mg2 0.00009 -0.00003 -0.00164
Mg3 -0.00016 0.00566 0.00282
Mg4 -0.00285 -0.00150 0.00198

N2 moved by -0.00002 -0.01500 0.00000
Li1 0.00182 -0.00139 0.00056
Li2 -0.00029 0.00011 0.00027
Li3 0.00332 0.00291 0.00329
Li4 -0.01155 -0.01259 -0.01054
Li5 -0.00143 0.00024 -0.00173
Li6 -0.00783 -0.00173 -0.00695
Li7 -0.00010 0.00028 -0.00032
Li8 0.01068 -0.01038 -0.00850
Li9 0.01372 -0.00707 -0.03081
Li10 0.00009 -0.00061 -0.00007
Li11 0.00017 -0.00077 0.00011
Li12 -0.00201 -0.01617 0.02137
Li13 -0.00026 -0.00065 -0.00014
Li14 -0.00453 -0.00839 0.00954
Li15 0.00009 -0.00042 -0.00013
Li16 0.00067 -0.00124 0.00372
N1 -0.00016 -0.00286 -0.00177
N2 0.15603 1.09178 0.08561
N3 0.00343 0.01245 0.00376
N4 -0.00075 0.04094 0.01122
N5 0.00116 0.01335 0.00219
N6 0.00226 -0.02186 -0.00548
N7 0.00036 -0.00594 -0.00298
N8 0.00961 -0.03069 -0.00214
O1 0.00024 0.00222 0.00116
O2 -0.00009 -0.00108 -0.00303
O3 0.00044 -0.01232 -0.01096
O4 0.00094 0.00232 -0.00011
O5 0.00254 -0.00932 0.00118
O6 0.00018 -0.00716 0.00267
O7 -0.00452 0.01241 0.00002
O8 0.00028 0.00055 0.00116
O9 0.00126 -0.00742 -0.00750
O10 0.00052 -0.00154 -0.00025
O11 0.00795 -0.32714 -0.20220
O12 0.00061 -0.00605 0.00281
O13 -0.05563 -0.22925 0.09913
O14 -0.00399 -0.00496 0.00279
O15 -0.00378 -0.01941 0.00054
O16 0.00016 -0.00238 -0.00177
O17 -0.00050 -0.00839 -0.00609
O18 -0.00009 0.00252 -0.00006
O19 -0.00418 0.01547 0.00673
O20 0.00035 0.00069 0.01417
O21 -0.00474 0.01064 -0.00367
O22 -0.00020 0.00218 -0.00029
O23 -0.10603 -0.49744 0.02643
O24 -0.00059 -0.00155 -0.00042
O25 0.00005 0.00286 0.00201
O26 -0.00089 0.00127 0.00022
O27 0.00390 0.01194 0.00694
O28 -0.00078 0.00317 -0.00275
O29 -0.00044 0.00572 -0.00238
O30 -0.00114 0.00453 -0.00024
O31 -0.00194 0.01937 -0.00144
O32 -0.00022 0.00123 0.00162
Mg1 -0.00637 0.00077 0.00759
Mg2 0.00123 -0.00066 -0.00028
Mg3 -0.00113 -0.00491 -0.00087
Mg4 0.00210 0.00181 -0.00298

N2 moved by 0.00205 0.00145 0.01479
Li1 0.00041 -0.00289 -0.00310
Li2 -0.00041 0.00067 0.00467
Li3 0.00525 -0.00018 0.01352
Li4 0.01575 0.01478 0.00864
Li5 -0.00041 0.00003 0.00338
Li6 0.00035 0.00339 -0.00226
Li7 -0.00005 0.00057 0.00492
Li8 -0.01607 0.01350 0.01164
Li9 -0.00112 0.03076 0.00785
Li10 0.00003 -0.00104 0.00385
Li11 0.00006 0.00030 0.00118
Li12 -0.00129 -0.00700 -0.00481
Li13 -0.00010 -0.00090 0.00323
Li14 -0.00153 -0.01858 0.00486
Li15 -0.00006 -0.00092 0.00319
Li16 0.00058 -0.00186 -0.00277
N1 0.00112 0.00135 0.00530
N2 0.11775 -0.17852 -1.02930
N3 -0.00491 -0.00635 0.01154
N4 0.00315 -0.01611 -0.04612
N5 -0.00487 -0.00198 0.02031
N6 -0.00297 0.00720 -0.00488
N7 0.00261 0.00450 0.01015
N8 -0.00407 0.00640 -0.00362
O1 -0.00047 -0.00282 -0.00396
O2 0.00012 0.00028 -0.01092
O3 -0.00196 0.01330 0.02141
O4 0.00458 0.00624 -0.00615
O5 -0.00415 -0.00328 0.01885
O6 -0.00043 0.00371 -0.00494
O7 0.00400 -0.00849 0.00182
O8 -0.00048 0.00053 -0.00275
O9 0.00377 0.00153 -0.00496
O10 0.00070 -0.00028 -0.00758
O11 -0.01886 0.19458 0.39023
O12 0.00446 -0.00794 -0.00705
O13 -0.10243 -0.07376 0.41909
O14 0.00340 0.00435 -0.00506
O15 0.00299 0.00338 0.00738
O16 0.00187 0.00281 -0.00664
O17 -0.00210 -0.00066 -0.01091
O18 -0.00091 0.00124 -0.00666
O19 0.00141 -0.00104 0.00264
O20 -0.00419 -0.00902 -0.00503
O21 0.00227 -0.00170 0.00545
O22 -0.00010 0.00087 -0.00116
O23 0.00653 0.03645 0.18666
O24 0.00398 0.00231 -0.00815
O25 -0.00129 -0.00673 -0.00765
O26 -0.00005 -0.00045 -0.00672
O27 0.00029 -0.00093 0.00247
O28 -0.00359 0.00778 -0.00652
O29 0.00221 -0.00392 0.00579
O30 -0.00030 -0.00143 -0.00182
O31 -0.00052 -0.00514 0.00422
O32 -0.00165 0.00028 -0.00564
Mg1 -0.00882 -0.00071 0.01747
Mg2 0.00072 -0.00038 0.00538
Mg3 -0.00067 -0.00004 0.00131
Mg4 0.00046 0.00196 0.00871

N2 moved by -0.00205 -0.00145 -0.01479
Li1 -0.00070 0.00317 0.00229
Li2 0.00017 -0.00076 -0.00364
Li3 -0.00499 0.00002 -0.01228
Li4 -0.01608 -0.01513 -0.00882
Li5 0.00028 0.00011 -0.00445
Li6 0.00040 -0.00315 0.00163
Li7 -0.00067 -0.00082 -0.00440
Li8 0.01612 -0.01383 -0.01123
Li9 0.00118 -0.03023 -0.00900
Li10 0.00029 0.00079 -0.00309
Li11 -0.00019 -0.00030 0.00026
Li12 0.00137 0.00728 0.00457
Li13 0.00021 0.00090 -0.00472
Li14 0.00139 0.01875 -0.00488
Li15 0.00009 0.00054 -0.00307
Li16 -0.00059 0.00192 0.00293
N1 -0.00231 -0.00139 -0.00647
N2 -0.10610 0.23017 1.03114
N3 0.00573 0.00414 -0.01109
N4 -0.00303 0.01726 0.04243
N5 0.00479 0.00127 -0.01669
N6 0.00281 -0.00738 0.00315
N7 -0.00245 -0.00451 -0.00855
N8 0.00531 -0.00665 0.00478
O1 0.00077 0.00344 0.00325
O2 0.00024 0.00148 0.00848
O3 0.00139 -0.01226 -0.01900
O4 -0.00442 -0.00486 0.00804
O5 0.00359 0.00206 -0.01879
O6 0.00047 -0.00254 0.00518
O7 -0.00308 0.00750 -0.00186
O8 0.00132 -0.00047 0.00460
O9 -0.00351 -0.00107 0.00434
O10 -0.00006 0.00047 0.00617
O11 0.02639 -0.22874 -0.42926
O12 -0.00473 0.00618 0.00953
O13 0.08306 0.05878 -0.38152
O14 -0.00352 -0.00253 0.00470
O15 -0.00308 -0.00481 -0.00753
O16 -0.00199 -0.00233 0.00653
O17 0.00270 -0.00053 0.00846
O18 -0.00010 -0.00018 0.00550
O19 -0.00173 0.00054 -0.00199
O20 0.00345 0.00870 0.00644
O21 -0.00312 0.00173 -0.00724
O22 0.00042 0.00026 0.00100
O23 -0.00682 -0.03944 -0.18631
O24 -0.00346 -0.00118 0.00814
O25 0.00072 0.00526 0.00558
O26 -0.00011 -0.00101 0.00497
O27 0.00035 0.00252 -0.00036
O28 0.00454 -0.00876 0.00769
O29 -0.00181 0.00350 -0.00671
O30 -0.00065 0.00253 0.00184
O31 0.00022 0.00433 -0.00411
O32 0.00123 0.00014 0.00660
Mg1 0.00953 0.00031 -0.01664
Mg2 0.00064 -0.00032 -0.00727
Mg3 -0.00065 0.00074 0.00051
Mg4 -0.00123 -0.00159 -0.00974

N4 moved by 0.01500 0.00000 0.00000
Li1 0.00292 0.01038 -0.00219
Li2 -0.00042 -0.00050 -0.00113
Li3 0.00246 -0.00012 -0.00124
Li4 -0.00002 -0.00165 -0.00177
Li5 0.00001 -0.00055 -0.00167
Li6 -0.00488 -0.00943 0.00404
Li7 -0.00008 -0.00041 -0.00106
Li8 -0.00371 -0.00080 0.00208
Li9 0.00287 0.00092 0.00234
Li10 0.00021 0.00019 -0.00065
Li11 0.00015 0.00137 0.00105
Li12 -0.00005 0.00035 -0.00026
Li13 -0.00110 -0.00008 -0.00217
Li14 -0.00088 0.00023 0.00200
Li15 0.00004 0.00032 -0.00124
Li16 0.00125 0.00604 -0.00668
N1 -0.00203 0.00049 -0.00339
N2 0.01909 0.00190 -0.00008
N3 0.00217 -0.00241 -0.00471
N4 -0.50734 -0.17522 0.18257
N5 0.00075 -0.00386 -0.00361
N6 -0.00084 0.00883 0.00332
N7 -0.00075 0.00045 -0.00130
N8 0.00148 0.00277 0.00356
O1 0.00023 0.00131 0.00153
O2 0.00067 0.00189 0.00077
O3 0.14537 0.00011 -0.03610
O4 0.00464 -0.00588 0.00712
O5 0.17926 0.05427 -0.11378
O6 0.00028 0.00172 0.00032
O7 0.00115 -0.00529 -0.00117
O8 0.00123 -0.00048 0.00290
O9 0.00163 0.00173 0.00414
O10 -0.00035 0.00078 0.00383
O11 -0.00283 -0.00098 -0.00019
O12 0.00245 0.00282 -0.00012
O13 -0.00011 -0.00008 -0.00051
O14 0.00060 0.00080 0.00163
O15 0.16708 0.12469 -0.03035
O16 -0.00146 -0.00008 0.00258
O17 -0.00139 0.00182 0.00308
O18 -0.00110 -0.00053 0.00109
O19 -0.00080 -0.00137 -0.00195
O20 -0.00143 0.00222 0.00127
O21 -0.00082 -0.00045 -0.00256
O22 0.00038 -0.00002 0.00091
O23 -0.00207 -0.00102 0.00010
O24 -0.00025 0.00077 0.00292
O25 0.00029 -0.00012 -0.00008
O26 0.00049 -0.00158 0.00113
O27 0.00344 -0.00698 -0.00153
O28 -0.00081 -0.00185 0.00109
O29 0.00084 -0.00368 -0.00304
O30 -0.00021 -0.00016 0.00059
O31 0.00011 -0.00165 -0.00071
O32 0.00005 -0.00017 0.00196
Mg1 -0.00904 -0.00376 -0.00961
Mg2 0.00280 0.00088 -0.00449
Mg3 -0.00093 0.00086 0.00171
Mg4 -0.00069 0.00027 -0.00230

N4 moved by -0.01500 0.00000 0.00000
Li1 -0.00315 -0.00998 0.00137
Li2 0.00018 0.00042 0.00220
Li3 -0.00224 -0.00003 0.00233
Li4 -0.00013 0.00154 0.00166
Li5 -0.00017 0.00066 0.00063
Li6 0.00573 0.00958 -0.00471
Li7 -0.00065 0.00017 0.00161
Li8 0.00380 0.00063 -0.00174
Li9 -0.00265 -0.00077 -0.00334
Li10 0.00010 -0.00046 0.00145
Li11 -0.00028 -0.00140 0.00040
Li12 0.00016 -0.00017 -0.00018
Li13 0.00125 0.00011 0.00074
Li14 0.00083 0.00010 -0.00215
Li15 -0.00001 -0.00071 0.00141
Li16 -0.00134 -0.00608 0.00687
N1 0.00087 -0.00049 0.00230
N2 -0.01974 0.00030 -0.00083
N3 -0.00147 0.00007 0.00536
N4 0.50995 0.17353 -0.19520
N5 -0.00088 0.00294 0.00749
N6 0.00065 -0.00889 -0.00496
N7 0.00092 -0.00040 0.00295
N8 -0.00029 -0.00271 -0.00242
O1 0.00005 -0.00078 -0.00233
O2 -0.00035 -0.00015 -0.00326
O3 -0.14661 0.00193 0.03937
O4 -0.00436 0.00725 -0.00532
O5 -0.18011 -0.05937 0.12339
O6 -0.00023 -0.00040 -0.00020
O7 -0.00024 0.00419 0.00115
O8 -0.00041 0.00053 -0.00111
O9 -0.00136 -0.00121 -0.00485
O10 0.00102 -0.00062 -0.00524
O11 0.00244 0.00057 0.00098
O12 -0.00271 -0.00452 0.00255
O13 0.00028 -0.00045 0.00076
O14 -0.00067 0.00109 -0.00206
O15 -0.16854 -0.12020 0.02895
O16 0.00139 0.00061 -0.00277
O17 0.00197 -0.00292 -0.00559
O18 0.00011 0.00163 -0.00232
O19 0.00055 0.00074 0.00268
O20 0.00073 -0.00242 0.00016
O21 -0.00001 0.00036 0.00075
O22 -0.00005 0.00113 -0.00109
O23 0.00198 -0.00084 0.00036
O24 0.00080 0.00041 -0.00299
O25 -0.00088 -0.00139 -0.00202
O26 -0.00069 0.00014 -0.00298
O27 -0.00293 0.00853 0.00363
O28 0.00175 0.00078 0.00008
O29 -0.00044 0.00330 0.00213
O30 -0.00074 0.00126 -0.00056
O31 -0.00039 0.00048 0.00088
O32 -0.00046 0.00059 -0.00100
Mg1 0.00955 0.00342 0.01049
Mg2 -0.00152 -0.00152 0.00266
Mg3 -0.00037 -0.00017 0.00012
Mg4 -0.00002 0.00004 0.00137

N4 moved by 0.00002 0.01500 0.00000
Li1 0.00459 0.01005 -0.01095
Li2 -0.00044 -0.00046 0.00119
Li3 0.00331 -0.00056 -0.00298
Li4 -0.01047 0.01068 0.00851
Li5 -0.00127 -0.00065 0.00080
Li6 -0.01283 0.00500 0.02964
Li7 -0.00008 -0.00030 0.00057
Li8 0.01118 0.01275 0.01036
Li9 0.00922 0.00194 0.00654
Li10 0.00016 0.00010 0.00058
Li11 0.00016 0.00264 0.00179
Li12 -0.00053 0.00110 -0.00399
Li13 -0.00042 0.00013 -0.00115
Li14 -0.00174 0.00171 -0.00074
Li15 0.00001 0.00027 0.00047
Li16 0.00196 0.01623 -0.02200
N1 -0.00101 0.00576 0.00295
N2 0.00045 -0.03955 -0.01321
N3 -0.00085 -0.01506 0.00006
N4 -0.18641 -1.14611 -0.06711
N5 -0.00345 -0.01411 -0.00109
N6 -0.00849 0.03074 0.00175
N7 -0.00036 0.00291 0.00185
N8 -0.00199 0.02156 0.00552
O1 -0.00018 -0.00329 -0.00331
O2 -0.00038 0.00323 -0.00212
O3 -0.00457 0.31202 0.17962
O4 0.00141 -0.00268 0.00512
O5 0.05421 0.22355 -0.08490
O6 0.00407 0.00650 -0.00305
O7 0.00203 -0.02043 0.00160
O8 0.00046 -0.00101 -0.00005
O9 0.00094 0.00809 0.00445
O10 0.00061 0.00157 0.00131
O11 -0.00087 0.01226 0.01253
O12 -0.00072 0.00167 -0.01271
O13 -0.00173 0.00849 -0.00116
O14 -0.00036 0.00883 -0.00291
O15 0.13668 0.57367 -0.03376
O16 0.00093 0.00243 0.00016
O17 -0.00066 0.00735 0.00570
O18 -0.00040 -0.00136 -0.00129
O19 -0.00362 -0.01135 -0.00565
O20 -0.00030 0.00310 -0.00195
O21 0.00024 -0.00608 0.00088
O22 0.00089 -0.00337 0.00022
O23 0.00226 0.01832 -0.00048
O24 0.00018 0.00326 0.00150
O25 -0.00040 -0.00264 -0.00249
O26 -0.00055 -0.00252 -0.00160
O27 0.00451 -0.01548 -0.00534
O28 -0.00015 -0.00250 0.00128
O29 0.00457 -0.01091 0.00206
O30 -0.00012 -0.00108 0.00030
O31 0.00481 -0.01317 -0.00013
O32 -0.00005 -0.00035 0.00031
Mg1 -0.00665 -0.00630 -0.00593
Mg2 0.00153 0.00090 -0.00205
Mg3 -0.00109 0.00236 0.00253
Mg4 0.00174 0.00012 0.00191

N4 moved by -0.00002 -0.01500 0.00000
Li1 -0.00498 -0.00983 0.01049
Li2 0.00021 0.00039 -0.00017
Li3 -0.00309 0.00041 0.00393
Li4 0.01059 -0.01070 -0.00871
Li5 0.00112 0.00077 -0.00186
Li6 0.01328 -0.00470 -0.02945
Li7 -0.00065 0.00006 -0.00007
Li8 -0.01133 -0.01281 -0.01014
Li9 -0.00894 -0.00192 -0.00755
Li10 0.00015 -0.00038 0.00016
Li11 -0.00027 -0.00262 -0.00028
Li12 0.00057 -0.00099 0.00357
Li13 0.00053 -0.00012 -0.00035
Li14 0.00170 -0.00126 0.00068
Li15 0.00002 -0.00067 -0.00036
Li16 -0.00189 -0.01583 0.02157
N1 -0.00022 -0.00578 -0.00423
N2 -0.00117 0.04168 0.01290
N3 0.00157 0.01262 0.00033
N4 0.16527 1.09706 0.08664
N5 0.00336 0.01312 0.00483
N6 0.00835 -0.03074 -0.00331
N7 0.00050 -0.00285 -0.00030
N8 0.00323 -0.02160 -0.00426
O1 0.00047 0.00391 0.00265
O2 0.00071 -0.00146 -0.00028
O3 0.00490 -0.32825 -0.20132
O4 -0.00120 0.00401 -0.00332
O5 -0.05818 -0.22631 0.09107
O6 -0.00404 -0.00518 0.00320
O7 -0.00100 0.01948 -0.00167
O8 0.00041 0.00104 0.00196
O9 -0.00059 -0.00748 -0.00492
O10 0.00005 -0.00139 -0.00266
O11 0.00058 -0.01277 -0.01193
O12 0.00036 -0.00329 0.01499
O13 0.00193 -0.00892 0.00115
O14 0.00031 -0.00691 0.00252
O15 -0.11288 -0.50653 0.02843
O16 -0.00102 -0.00190 -0.00027
O17 0.00116 -0.00835 -0.00810
O18 -0.00060 0.00242 0.00014
O19 0.00330 0.01072 0.00629
O20 -0.00034 -0.00318 0.00335
O21 -0.00110 0.00606 -0.00280
O22 -0.00055 0.00447 -0.00034
O23 -0.00222 -0.02006 0.00082
O24 0.00035 -0.00208 -0.00149
O25 -0.00017 0.00114 0.00043
O26 0.00038 0.00105 -0.00016
O27 -0.00386 0.01683 0.00741
O28 0.00113 0.00130 -0.00012
O29 -0.00412 0.01037 -0.00311
O30 -0.00081 0.00215 -0.00024
O31 -0.00523 0.01217 0.00025
O32 -0.00034 0.00075 0.00071
Mg1 0.00724 0.00590 0.00669
Mg2 -0.00018 -0.00156 0.00011
Mg3 -0.00025 -0.00164 -0.00057
Mg4 -0.00247 0.00021 -0.00292

N4 moved by 0.00205 0.00145 0.01479
Li1 -0.00133 -0.01916 0.00259
Li2 0.00020 0.00078 0.00525
Li3 -0.00423 -0.00029 0.00884
Li4 -0.01573 0.01371 0.01121
Li5 -0.00019 0.00094 0.00423
Li6 -0.00095 0.02899 0.00908
Li7 -0.00071 0.00063 0.00437
Li8 0.01527 0.01456 0.00906
Li9 0.00013 0.00339 -0.00274
Li10 -0.00001 -0.00096 0.00347
Li11 -0.00003 -0.00015 0.00110
Li12 0.00072 -0.00189 -0.00293
Li13 0.00053 -0.00003 0.00246
Li14 0.00047 -0.00247 -0.00276
Li15 -0.00005 -0.00111 0.00367
Li16 -0.00149 -0.00720 -0.00435
N1 0.00173 0.00399 0.00864
N2 0.00289 -0.01539 -0.04446
N3 -0.00416 -0.00288 0.01861
N4 0.10652 -0.18338 -1.02278
N5 -0.00571 -0.00507 0.01363
N6 -0.00520 0.00684 -0.00537
N7 0.00204 0.00144 0.00690
N8 -0.00230 0.00704 -0.00310
O1 -0.00085 -0.00542 -0.00688
O2 -0.00039 0.00044 -0.00823
O3 -0.01553 0.19643 0.38953
O4 -0.00445 0.00959 -0.00882
O5 -0.09912 -0.06612 0.40994
O6 0.00349 0.00398 -0.00478
O7 -0.00009 -0.00582 0.00409
O8 -0.00148 0.00024 -0.00505
O9 -0.00230 0.00028 -0.00998
O10 0.00096 -0.00016 -0.01020
O11 -0.00239 0.01226 0.02038
O12 -0.00637 -0.01060 -0.00752
O13 -0.00461 -0.00303 0.01893
O14 -0.00059 0.00383 -0.00521
O15 0.00747 0.03567 0.18642
O16 0.00419 0.00218 -0.00817
O17 0.00408 0.00043 -0.00627
O18 -0.00060 0.00140 -0.00615
O19 -0.00021 -0.00202 0.00172
O20 0.00343 -0.00682 -0.00517
O21 0.00200 -0.00378 0.00503
O22 0.00042 -0.00128 -0.00201
O23 0.00302 0.00309 0.00775
O24 0.00179 0.00298 -0.00677
O25 -0.00100 -0.00398 -0.00474
O26 -0.00013 -0.00063 -0.00720
O27 0.00217 -0.00023 0.00312
O28 0.00365 0.00531 -0.00458
O29 0.00264 -0.00188 0.00625
O30 -0.00081 0.00099 -0.00108
O31 0.00331 -0.00834 0.00182
O32 -0.00078 0.00069 -0.00335
Mg1 0.01153 -0.00088 0.02712
Mg2 -0.00034 -0.00195 0.00684
Mg3 -0.00062 0.00066 0.00127
Mg4 0.00008 0.00012 0.00731

N4 moved by -0.00205 -0.00145 -0.01479
Li1 0.00093 0.01921 -0.00326
Li2 -0.00041 -0.00087 -0.00423
Li3 0.00438 0.00013 -0.00787
Li4 0.01583 -0.01391 -0.01126
Li5 0.00002 -0.00079 -0.00529
Li6 0.00153 -0.02830 -0.00968
Li7 -0.00004 -0.00088 -0.00385
Li8 -0.01565 -0.01504 -0.00878
Li9 0.00011 -0.00332 0.00160
Li10 0.00032 0.00070 -0.00271
Li11 -0.00011 0.00014 0.00035
Li12 -0.00066 0.00206 0.00263
Li13 -0.00038 0.00004 -0.00394
Li14 -0.00047 0.00287 0.00259
Li15 0.00009 0.00073 -0.00355
Li16 0.00151 0.00736 0.00456
N1 -0.00294 -0.00406 -0.00986
N2 -0.00364 0.01801 0.04413
N3 0.00494 0.00072 -0.01835
N4 -0.09382 0.23315 1.02079
N5 0.00567 0.00430 -0.00983
N6 0.00506 -0.00717 0.00370
N7 -0.00186 -0.00140 -0.00524
N8 0.00351 -0.00714 0.00420
O1 0.00114 0.00606 0.00619
O2 0.00068 0.00132 0.00582
O3 0.02220 -0.22905 -0.42594
O4 0.00458 -0.00804 0.01058
O5 0.07951 0.05116 -0.37292
O6 -0.00355 -0.00274 0.00496
O7 0.00105 0.00503 -0.00415
O8 0.00231 -0.00018 0.00689
O9 0.00268 0.00016 0.00943
O10 -0.00027 0.00037 0.00876
O11 0.00206 -0.01286 -0.01988
O12 0.00593 0.00869 0.00988
O13 0.00474 0.00245 -0.01880
O14 0.00057 -0.00207 0.00492
O15 -0.00787 -0.03823 -0.18658
O16 -0.00435 -0.00170 0.00809
O17 -0.00361 -0.00159 0.00374
O18 -0.00036 -0.00033 0.00500
O19 -0.00002 0.00149 -0.00101
O20 -0.00407 0.00663 0.00667
O21 -0.00285 0.00373 -0.00683
O22 -0.00010 0.00242 0.00185
O23 -0.00304 -0.00511 -0.00736
O24 -0.00123 -0.00185 0.00673
O25 0.00043 0.00248 0.00262
O26 -0.00008 -0.00084 0.00543
O27 -0.00163 0.00185 -0.00107
O28 -0.00267 -0.00645 0.00584
O29 -0.00223 0.00154 -0.00716
O30 -0.00014 0.00010 0.00110
O31 -0.00367 0.00730 -0.00167
O32 0.00037 -0.00027 0.00431
Mg1 -0.01056 0.00048 -0.02576
Mg2 0.00162 0.00124 -0.00874
Mg3 -0.00069 0.00005 0.00054
Mg4 -0.00077 0.00021 -0.00833

N6 moved by 0.01500 0.00000 0.00000
Li1 -0.00555 0.00990 -0.00482
Li2 -0.00017 -0.00036 0.00171
Li3 0.00034 -0.00128 0.00023
Li4 -0.00017 -0.00029 -0.00005
Li5 0.00106 -0.00056 0.00130
Li6 0.00347 -0.00955 0.00179
Li7 -0.00025 -0.00057 0.00148
Li8 0.00138 -0.00592 0.00654
Li9 -0.00055 -0.00001 -0.00258
Li10 -0.00015 0.00022 0.00186
Li11 0.00216 0.00005 0.00251
Li12 0.00035 0.00178 0.00161
Li13 -0.00022 -0.00010 0.00019
Li14 0.00221 -0.00048 -0.00273
Li15 0.00031 0.00006 0.00160
Li16 -0.00406 0.00074 -0.00194
N1 0.00134 0.00102 0.00461
N2 0.00054 -0.00116 -0.00311
N3 -0.00102 -0.00143 0.00308
N4 -0.00069 -0.00799 -0.00621
N5 -0.00089 -0.00086 0.00408
N6 -0.50403 0.15852 -0.19626
N7 0.00101 0.00327 0.00631
N8 0.01997 -0.00099 -0.00010
O1 0.00167 -0.00108 -0.00491
O2 0.00109 0.00187 -0.00333
O3 0.00281 0.00818 0.00384
O4 -0.00091 -0.00162 0.00033
O5 0.00018 0.00264 0.00264
O6 0.00025 0.00133 -0.00053
O7 0.16413 -0.11116 0.02937
O8 -0.00115 0.00039 -0.00185
O9 0.00018 -0.00091 -0.00230
O10 -0.00012 0.00081 -0.00245
O11 -0.00071 0.00052 0.00253
O12 -0.00121 0.00033 0.00070
O13 -0.00034 0.00003 0.00173
O14 0.00018 0.00133 -0.00114
O15 0.00076 0.00380 0.00123
O16 0.00065 0.00065 -0.00193
O17 0.00088 -0.00122 -0.00230
O18 -0.00112 -0.00058 -0.00495
O19 -0.00283 0.00058 0.00108
O20 0.00491 0.00604 -0.00527
O21 -0.00047 -0.00019 -0.00017
O22 0.00067 0.00085 -0.00184
O23 0.00015 -0.00015 0.00098
O24 0.00063 0.00099 -0.00159
O25 -0.00206 -0.00299 -0.00524
O26 0.00067 -0.00164 -0.00305
O27 0.14726 0.00556 0.04206
O28 0.00277 -0.00437 0.00153
O29 0.17847 -0.05753 0.12171
O30 -0.00022 -0.00049 -0.00036
O31 -0.00176 -0.00038 0.00024
O32 -0.00063 0.00009 -0.00245
Mg1 0.00002 -0.00063 -0.00022
Mg2 0.00109 0.00078 0.00144
Mg3 -0.00973 0.00380 0.01104
Mg4 -0.00251 0.00036 0.00230

N6 moved by -0.01500 0.00000 0.00000
Li1 0.00511 -0.00972 0.00391
Li2 -0.00007 0.00028 -0.00063
Li3 -0.00018 0.00113 0.00081
Li4 0.00013 0.00029 -0.00006
Li5 -0.00118 0.00072 -0.00234
Li6 -0.00280 0.00992 -0.00237
Li7 -0.00049 0.00033 -0.00091
Li8 -0.00137 0.00570 -0.00601
Li9 0.00080 0.00002 0.00152
Li10 0.00047 -0.00049 -0.00108
Li11 -0.00237 -0.00007 -0.00101
Li12 -0.00014 -0.00170 -0.00206
Li13 0.00033 0.00010 -0.00163
Li14 -0.00224 0.00094 0.00263
Li15 -0.00029 -0.00044 -0.00145
Li16 0.00390 -0.00072 0.00194
N1 -0.00248 -0.00106 -0.00565
N2 -0.00129 0.00350 0.00256
N3 0.00175 -0.00086 -0.00249
N4 0.00080 0.00884 0.00234
N5 0.00078 0.00000 -0.00019
N6 0.50128 -0.16051 0.18614
N7 -0.00081 -0.00329 -0.00466
N8 -0.01888 0.00093 0.00087
O1 -0.00133 0.00169 0.00412
O2 -0.00075 -0.00012 0.00084
O3 -0.00328 -0.00702 -0.00132
O4 0.00113 0.00304 0.00144
O5 -0.00073 -0.00376 -0.00253
O6 -0.00023 -0.00004 0.00066
O7 -0.16164 0.11507 -0.03060
O8 0.00195 -0.00032 0.00364
O9 0.00015 0.00135 0.00158
O10 0.00078 -0.00064 0.00095
O11 0.00036 -0.00106 -0.00189
O12 0.00095 -0.00205 0.00171
O13 0.00046 -0.00058 -0.00156
O14 -0.00023 0.00051 0.00071
O15 -0.00074 -0.00507 -0.00136
O16 -0.00075 -0.00014 0.00175
O17 -0.00033 0.00010 -0.00024
O18 0.00012 0.00168 0.00380
O19 0.00262 -0.00109 -0.00022
O20 -0.00565 -0.00630 0.00673
O21 -0.00041 0.00012 -0.00155
O22 -0.00032 0.00031 0.00165
O23 -0.00014 -0.00176 -0.00056
O24 -0.00008 0.00017 0.00153
O25 0.00144 0.00150 0.00316
O26 -0.00085 0.00019 0.00121
O27 -0.14585 -0.00312 -0.03928
O28 -0.00186 0.00333 -0.00035
O29 -0.17793 0.05335 -0.11336
O30 -0.00077 0.00162 0.00037
O31 0.00158 -0.00076 -0.00002
O32 0.00022 0.00035 0.00339
Mg1 0.00070 0.00030 0.00118
Mg2 0.00026 -0.00152 -0.00326
Mg3 0.00864 -0.00313 -0.00929
Mg4 0.00173 0.00001 -0.00323

N6 moved by 0.00002 0.01500 0.00000
Li1 0.01364 0.00733 0.03061
Li2 -0.00006 0.00019 0.00081
Li3 -0.00017 0.00253 0.00152
Li4 0.00065 0.00117 -0.00380
Li5 -0.00047 0.00068 -0.00113
Li6 -0.00389 0.00856 -0.00975
Li7 -0.00042 0.00042 0.00055
Li8 -0.00201 0.01641 -0.02160
Li9 0.00202 0.00166 -0.00133
Li10 0.00048 -0.00053 0.00077
Li11 -0.00320 -0.00057 -0.00270
Li12 0.01064 0.01071 0.00840
Li13 -0.00116 -0.00001 0.00051
Li14 -0.00802 0.00179 0.00660
Li15 -0.00025 -0.00037 0.00058
Li16 -0.01152 0.01274 0.01042
N1 0.00031 -0.01360 -0.00134
N2 0.00201 0.02291 0.00471
N3 0.00073 0.00481 0.00415
N4 0.00890 0.03115 0.00097
N5 0.00039 0.00246 0.00299
N6 0.16918 -1.14760 -0.06651
N7 0.00336 -0.01421 -0.00224
N8 0.00001 -0.04103 -0.01226
O1 -0.00067 0.00825 0.00486
O2 0.00038 -0.00091 -0.00161
O3 -0.00440 -0.01560 -0.00534
O4 -0.00016 0.00381 -0.00195
O5 -0.00469 -0.01106 0.00252
O6 -0.00032 -0.00099 0.00036
O7 -0.12634 0.56916 -0.03581
O8 -0.00026 0.00201 0.00169
O9 0.00048 -0.00344 -0.00348
O10 -0.00019 -0.00175 -0.00169
O11 0.00347 -0.01141 -0.00571
O12 0.00040 -0.00275 0.00192
O13 -0.00047 -0.00625 0.00188
O14 -0.00077 -0.00312 0.00000
O15 -0.00183 -0.02039 0.00152
O16 0.00005 -0.00077 -0.00124
O17 0.00036 -0.00247 -0.00270
O18 -0.00124 0.00287 0.00112
O19 0.00060 0.01240 0.01257
O20 -0.00198 -0.00336 0.00498
O21 0.00127 0.00898 -0.00229
O22 0.00051 0.00830 -0.00258
O23 -0.00489 -0.01369 0.00000
O24 0.00003 0.00004 -0.00016
O25 0.00087 0.00713 0.00599
O26 0.00022 0.00123 -0.00139
O27 0.00897 0.31601 0.18183
O28 0.00006 0.00220 -0.01307
O29 -0.05236 0.22474 -0.08799
O30 -0.00463 0.00669 -0.00310
O31 -0.00370 0.01865 -0.00055
O32 -0.00024 0.00305 0.00181
Mg1 0.00080 0.00184 0.00198
Mg2 0.00297 -0.00166 0.00151
Mg3 0.00621 -0.00576 -0.00555
Mg4 0.00035 0.00042 -0.00127

N6 moved by -0.00002 -0.01500 0.00000
Li1 -0.01364 -0.00694 -0.03063
Li2 -0.00016 -0.00027 0.00021
Li3 0.00030 -0.00263 -0.00043
Li4 -0.00062 -0.00125 0.00371
Li5 0.00031 -0.00053 0.00004
Li6 0.00469 -0.00836 0.00951
Li7 -0.00033 -0.00065 -0.00004
Li8 0.00187 -0.01619 0.02153
Li9 -0.00179 -0.00153 0.00035
Li10 -0.00017 0.00025 -0.00003
Li11 0.00300 0.00054 0.00406
Li12 -0.01071 -0.01055 -0.00894
Li13 0.00128 0.00002 -0.00198
Li14 0.00795 -0.00145 -0.00669
Li15 0.00029 -0.00001 -0.00048
Li16 0.01161 -0.01262 -0.01053
N1 -0.00146 0.01346 0.00004
N2 -0.00282 -0.02067 -0.00514
N3 0.00007 -0.00712 -0.00373
N4 -0.00884 -0.03028 -0.00475
N5 -0.00046 -0.00330 0.00079
N6 -0.14907 1.09760 0.08897
N7 -0.00320 0.01413 0.00375
N8 0.00116 0.04086 0.01362
O1 0.00091 -0.00754 -0.00541
O2 -0.00007 0.00264 -0.00079
O3 0.00380 0.01657 0.00784
O4 0.00031 -0.00227 0.00368
O5 0.00411 0.00979 -0.00256
O6 0.00032 0.00224 -0.00020
O7 0.10490 -0.50169 0.03006
O8 0.00108 -0.00194 0.00018
O9 -0.00017 0.00396 0.00291
O10 0.00086 0.00191 0.00025
O11 -0.00376 0.01087 0.00628
O12 -0.00071 0.00089 0.00049
O13 0.00061 0.00576 -0.00182
O14 0.00071 0.00494 -0.00037
O15 0.00173 0.01928 -0.00170
O16 -0.00020 0.00126 0.00118
O17 0.00017 0.00137 0.00022
O18 0.00025 -0.00176 -0.00221
O19 -0.00091 -0.01301 -0.01188
O20 0.00128 0.00307 -0.00351
O21 -0.00220 -0.00895 0.00030
O22 -0.00018 -0.00712 0.00244
O23 0.00503 0.01196 0.00037
O24 0.00051 0.00110 0.00017
O25 -0.00141 -0.00853 -0.00796
O26 -0.00041 -0.00266 -0.00036
O27 -0.00964 -0.33200 -0.20412
O28 0.00096 -0.00316 0.01411
O29 0.05608 -0.22675 0.09308
O30 0.00366 -0.00555 0.00315
O31 0.00337 -0.01966 0.00064
O32 -0.00014 -0.00262 -0.00078
Mg1 -0.00004 -0.00215 -0.00090
Mg2 -0.00164 0.00093 -0.00339
Mg3 -0.00739 0.00640 0.00718
Mg4 -0.00105 -0.00009 0.00021

N6 moved by 0.00205 0.00145 0.01479
Li1 -0.00022 0.03331 0.00652
Li2 -0.00012 -0.00098 0.00432
Li3 0.00020 -0.00050 0.00076
Li4 -0.00069 -0.00201 -0.00273
Li5 0.00096 -0.00097 0.00403
Li6 0.00260 -0.02141 0.00476
Li7 -0.00013 -0.00105 0.00382
Li8 0.00168 -0.00857 -0.00245
Li9 -0.00051 -0.00277 -0.00400
Li10 -0.00022 0.00071 0.00499
Li11 0.00483 -0.00009 0.00960
Li12 0.01584 0.01407 0.01153
Li13 -0.00049 -0.00010 0.00342
Li14 0.00043 0.00320 -0.00291
Li15 0.00043 0.00053 0.00509
Li16 -0.01661 0.01495 0.00841
N1 0.00453 -0.00144 0.01911
N2 0.00262 0.00749 -0.00504
N3 -0.00230 0.00306 0.01032
N4 0.00487 0.00458 -0.00761
N5 -0.00222 0.00085 0.00859
N6 -0.25098 -0.13535 -1.08510
N7 0.00590 -0.00381 0.01395
N8 0.00271 -0.01673 -0.04352
O1 0.00301 0.00000 -0.01118
O2 0.00081 0.00190 -0.00777
O3 -0.00110 0.00191 0.00411
O4 -0.00349 -0.00684 -0.00515
O5 -0.00268 -0.00130 0.00738
O6 0.00039 0.00125 -0.00124
O7 0.03922 0.00147 0.19496
O8 -0.00437 0.00200 -0.00787
O9 0.00103 -0.00582 -0.00737
O10 0.00016 0.00047 -0.00704
O11 -0.00027 -0.00165 0.00237
O12 -0.00386 0.00522 -0.00415
O13 -0.00238 -0.00389 0.00656
O14 -0.00020 -0.00095 -0.00233
O15 0.00053 -0.00432 0.00453
O16 0.00194 0.00050 -0.00655
O17 0.00115 -0.00398 -0.00527
O18 -0.00153 -0.00043 -0.01142
O19 0.00120 0.01246 0.02061
O20 0.00655 0.01027 -0.01051
O21 0.00441 -0.00288 0.01813
O22 0.00075 0.00356 -0.00547
O23 -0.00332 -0.00838 0.00222
O24 0.00105 0.00118 -0.00433
O25 -0.00455 -0.00047 -0.00713
O26 0.00099 -0.00149 -0.00835
O27 0.05983 0.19908 0.40053
O28 0.00648 -0.01154 -0.00795
O29 0.14924 -0.08667 0.45157
O30 -0.00377 0.00360 -0.00498
O31 -0.00375 0.00360 0.00769
O32 -0.00170 0.00263 -0.00713
Mg1 0.00007 -0.00005 0.00070
Mg2 0.00144 0.00162 0.00892
Mg3 -0.01427 0.00078 0.03045
Mg4 -0.00214 0.00020 0.00656

N6 moved by -0.00205 -0.00145 -0.01479
Li1 -0.00002 -0.03245 -0.00733
Li2 -0.00011 0.00092 -0.00329
Li3 -0.00005 0.00037 0.00027
Li4 0.00068 0.00200 0.00276
Li5 -0.00110 0.00110 -0.00510
Li6 -0.00180 0.02137 -0.00511
Li7 -0.00062 0.00082 -0.00330
Li8 -0.00172 0.00856 0.00300
Li9 0.00074 0.00285 0.00292
Li10 0.00052 -0.00100 -0.00424
Li11 -0.00494 0.00005 -0.00815
Li12 -0.01596 -0.01419 -0.01197
Li13 0.00061 0.00012 -0.00490
Li14 -0.00043 -0.00283 0.00267
Li15 -0.00038 -0.00093 -0.00498
Li16 0.01688 -0.01514 -0.00846
N1 -0.00571 0.00155 -0.02049
N2 -0.00342 -0.00533 0.00446
N3 0.00306 -0.00543 -0.00987
N4 -0.00480 -0.00403 0.00369
N5 0.00212 -0.00172 -0.00471
N6 0.23411 0.19059 1.07600
N7 -0.00581 0.00396 -0.01242
N8 -0.00150 0.01703 0.04496
O1 -0.00278 0.00053 0.01054
O2 -0.00049 -0.00019 0.00536
O3 0.00060 -0.00065 -0.00161
O4 0.00362 0.00822 0.00694
O5 0.00212 0.00020 -0.00725
O6 -0.00038 0.00002 0.00136
O7 -0.03809 -0.00396 -0.19482
O8 0.00523 -0.00198 0.00973
O9 -0.00073 0.00638 0.00678
O10 0.00050 -0.00031 0.00562
O11 -0.00009 0.00122 -0.00175
O12 0.00353 -0.00698 0.00663
O13 0.00251 0.00339 -0.00640
O14 0.00015 0.00282 0.00192
O15 -0.00057 0.00342 -0.00470
O16 -0.00206 0.00002 0.00642
O17 -0.00062 0.00288 0.00273
O18 0.00054 0.00153 0.01024
O19 -0.00142 -0.01317 -0.02008
O20 -0.00718 -0.01039 0.01196
O21 -0.00532 0.00276 -0.01998
O22 -0.00045 -0.00251 0.00539
O23 0.00340 0.00664 -0.00183
O24 -0.00048 -0.00002 0.00427
O25 0.00405 -0.00109 0.00507
O26 -0.00118 0.00006 0.00659
O27 -0.06493 -0.23291 -0.44024
O28 -0.00536 0.01031 0.00911
O29 -0.12685 0.06778 -0.40366
O30 0.00291 -0.00256 0.00508
O31 0.00348 -0.00485 -0.00755
O32 0.00130 -0.00225 0.00815
Mg1 0.00066 -0.00027 0.00025
Mg2 -0.00012 -0.00229 -0.01081
Mg3 0.01273 -0.00016 -0.02829
Mg4 0.00140 0.00013 -0.00759

O1 moved by 0.01500 0.00000 0.00000
Li1 -0.00002 0.00037 -0.00051
Li2 0.00047 0.00196 0.00044
Li3 0.00019 -0.00009 0.00030
Li4 0.00789 0.00282 0.00008
Li5 -0.00013 0.00015 -0.00040
Li6 0.00045 -0.00011 -0.00042
Li7 -0.00070 -0.00004 0.00134
Li8 0.00927 -0.00290 -0.00087
Li9 0.00002 0.00023 -0.00096
Li10 0.00082 -0.00050 0.00087
Li11 -0.00026 -0.00016 0.00038
Li12 -0.00093 0.00007 -0.00037
Li13 0.00140 0.00014 -0.00249
Li14 -0.00013 0.00000 -0.00073
Li15 -0.00097 -0.00204 0.00191
Li16 0.00121 0.00043 -0.00058
N1 0.14797 0.00847 0.04369
N2 0.00014 0.00106 -0.00095
N3 0.00342 0.00288 0.00103
N4 0.00014 0.00010 -0.00294
N5 -0.00073 -0.00394 0.00226
N6 0.00139 -0.00079 0.00195
N7 -0.00262 0.00095 0.00260
N8 -0.00105 0.00081 -0.00362
O1 -0.11877 -0.00176 -0.08254
O2 -0.00052 -0.00035 -0.00115
O3 -0.00082 0.00149 0.00232
O4 0.00022 0.00060 0.00231
O5 -0.00045 -0.00067 0.00087
O6 0.00275 0.00683 -0.00059
O7 0.00151 0.00006 -0.00218
O8 -0.02390 0.01672 0.05666
O9 -0.00058 -0.00204 -0.00150
O10 0.00096 -0.00034 -0.00055
O11 0.00061 -0.00009 0.00083
O12 0.00000 -0.00084 0.00172
O13 -0.00011 -0.00026 0.00044
O14 0.00089 -0.00605 0.00115
O15 -0.00010 -0.00041 0.00022
O16 -0.00150 -0.00166 0.00067
O17 0.00048 0.00078 -0.00088
O18 -0.00021 0.00088 -0.00110
O19 0.00153 -0.00156 0.00333
O20 -0.00058 0.00006 0.00117
O21 0.00060 -0.00070 0.00127
O22 -0.04230 -0.02363 -0.01965
O23 0.00003 -0.00098 0.00040
O24 0.00114 0.00244 -0.00221
O25 0.01292 -0.00090 -0.00280
O26 -0.00081 0.00093 0.00013
O27 0.00172 0.00293 -0.00176
O28 0.00046 -0.00058 0.00091
O29 -0.00113 0.00018 -0.00173
O30 -0.00131 0.00013 -0.00015
O31 0.00102 -0.00087 0.00336
O32 0.00043 -0.00018 0.00046
Mg1 0.00012 0.00017 -0.00016
Mg2 -0.00101 -0.00052 -0.00172
Mg3 -0.00030 0.00041 0.00054
Mg4 -0.00025 -0.00006 -0.00011

O1 moved by -0.01500 0.00000 0.00000
Li1 -0.00029 -0.00010 -0.00028
Li2 -0.00070 -0.00198 0.00059
Li3 -0.00004 -0.00006 0.00074
Li4 -0.00743 -0.00233 0.00019
Li5 -0.00001 -0.00002 -0.00066
Li6 0.00029 0.00035 -0.00013
Li7 -0.00005 -0.00022 -0.00078
Li8 -0.00984 0.00318 0.00166
Li9 0.00020 -0.00015 -0.00009
Li10 -0.00047 0.00023 -0.00009
Li11 0.00012 0.00015 0.00106
Li12 0.00099 0.00010 -0.00002
Li13 -0.00125 -0.00012 0.00099
Li14 0.00009 0.00039 0.00058
Li15 0.00095 0.00156 -0.00187
Li16 -0.00120 -0.00043 0.00073
N1 -0.14821 -0.00510 -0.04101
N2 -0.00090 0.00124 0.00043
N3 -0.00270 -0.00525 -0.00051
N4 -0.00004 0.00075 -0.00096
N5 0.00061 0.00298 0.00159
N6 -0.00161 0.00080 -0.00366
N7 0.00284 -0.00056 -0.00066
N8 0.00223 -0.00076 0.00476
O1 0.11758 -0.00301 0.07662
O2 0.00083 0.00208 -0.00127
O3 0.00027 -0.00033 0.00027
O4 -0.00002 0.00084 -0.00048
O5 -0.00012 -0.00048 -0.00079
O6 -0.00268 -0.00539 0.00069
O7 -0.00059 -0.00121 0.00222
O8 0.02572 -0.01645 -0.05498
O9 0.00092 0.00259 0.00087
O10 -0.00027 0.00050 -0.00088
O11 -0.00093 -0.00041 -0.00019
O12 -0.00032 -0.00090 0.00074
O13 0.00024 -0.00025 -0.00031
O14 -0.00092 0.00802 -0.00158
O15 0.00010 -0.00084 -0.00034
O16 0.00141 0.00222 -0.00081
O17 0.00004 -0.00184 -0.00163
O18 -0.00074 0.00023 -0.00003
O19 -0.00180 0.00090 -0.00258
O20 -0.00010 -0.00023 0.00032
O21 -0.00144 0.00064 -0.00310
O22 0.04218 0.02529 0.02015
O23 0.00002 -0.00088 0.00001
O24 -0.00057 -0.00124 0.00212
O25 -0.01353 -0.00075 0.00050
O26 0.00059 -0.00234 -0.00183
O27 -0.00115 -0.00148 0.00394
O28 0.00052 -0.00051 0.00030
O29 0.00157 -0.00061 0.00080
O30 0.00038 0.00083 0.00017
O31 -0.00134 -0.00028 -0.00318
O32 -0.00082 0.00058 0.00040
Mg1 0.00061 -0.00051 0.00114
Mg2 0.00226 -0.00015 -0.00022
Mg3 -0.00100 0.00030 0.00128
Mg4 -0.00048 0.00038 -0.00090

O1 moved by 0.00002 0.01500 0.00000
Li1 -0.00016 0.00034 -0.00187
Li2 0.00016 0.00278 0.00308
Li3 0.00032 -0.00024 -0.00038
Li4 0.00059 -0.00136 -0.00076
Li5 -0.00004 -0.00027 -0.00046
Li6 0.00046 -0.00006 -0.00146
Li7 -0.00051 0.00014 0.00187
Li8 -0.00121 0.00013 0.00011
Li9 0.00000 -0.00010 -0.00165
Li10 0.00328 -0.00120 -0.00063
Li11 -0.00059 -0.00003 -0.00077
Li12 0.00008 -0.00030 0.00083
Li13 0.00125 0.00067 -0.00331
Li14 0.00001 0.00030 -0.00141
Li15 -0.00457 -0.00391 -0.00699
Li16 0.00018 -0.00466 0.00731
N1 0.00270 0.30778 0.16983
N2 0.00011 -0.00076 -0.00332
N3 -0.00715 -0.01700 0.00201
N4 0.00110 -0.00316 -0.00755
N5 -0.00109 -0.01144 0.00137
N6 -0.00147 0.00792 -0.00160
N7 0.00091 0.01266 0.01241
N8 -0.00161 0.00783 0.00084
O1 0.00086 -0.41313 -0.29311
O2 -0.00073 -0.00115 -0.00044
O3 -0.00111 0.00731 0.00857
O4 0.00043 0.00011 0.00354
O5 -0.00096 -0.00029 0.00296
O6 0.00579 0.01212 -0.00108
O7 -0.00015 -0.00498 0.00283
O8 0.01085 -0.04308 0.02626
O9 0.00259 0.00627 0.00158
O10 0.00105 -0.00091 -0.00003
O11 -0.00033 0.00180 0.00273
O12 0.00039 -0.00035 0.00314
O13 -0.00024 -0.00025 0.00160
O14 -0.00331 0.01744 -0.00461
O15 0.00035 0.00189 0.00091
O16 0.00436 0.00619 -0.00422
O17 -0.00096 0.00404 0.00019
O18 0.00065 0.00127 0.00124
O19 -0.00139 -0.00198 -0.00235
O20 -0.00107 0.00063 0.00280
O21 0.00030 -0.00200 0.00013
O22 -0.01294 0.12683 0.09476
O23 0.00004 -0.00014 0.00064
O24 0.00110 0.00461 -0.00358
O25 -0.00037 -0.00711 -0.00819
O26 -0.00169 0.00172 0.00470
O27 0.00257 0.00067 -0.00232
O28 0.00023 -0.00118 0.00257
O29 0.00083 -0.00152 0.00081
O30 -0.00061 -0.00488 -0.00137
O31 0.00259 -0.00466 0.00302
O32 -0.00048 -0.00112 -0.00372
Mg1 -0.00017 0.00000 -0.00158
Mg2 -0.00121 0.00030 -0.00369
Mg3 0.00037 0.00067 -0.00166
Mg4 -0.00036 -0.00117 -0.00050

O1 moved by -0.00002 -0.01500 0.00000
Li1 -0.00016 -0.00006 0.00110
Li2 -0.00038 -0.00279 -0.00201
Li3 -0.00017 0.00010 0.00143
Li4 -0.00021 0.00151 0.00097
Li5 -0.00010 0.00041 -0.00058
Li6 0.00028 0.00029 0.00093
Li7 -0.00023 -0.00035 -0.00132
Li8 0.00077 -0.00019 0.00056
Li9 0.00023 0.00017 0.00061
Li10 -0.00303 0.00091 0.00144
Li11 0.00046 0.00001 0.00225
Li12 -0.00001 0.00041 -0.00125
Li13 -0.00110 -0.00066 0.00182
Li14 -0.00004 0.00010 0.00129
Li15 0.00467 0.00343 0.00721
Li16 -0.00019 0.00464 -0.00735
N1 -0.00579 -0.32286 -0.19310
N2 -0.00087 0.00306 0.00279
N3 0.00783 0.01465 -0.00157
N4 -0.00099 0.00403 0.00367
N5 0.00103 0.01063 0.00248
N6 0.00129 -0.00787 0.00010
N7 -0.00076 -0.01274 -0.01087
N8 0.00285 -0.00780 0.00047
O1 0.00023 0.43242 0.31758
O2 0.00104 0.00285 -0.00200
O3 0.00057 -0.00607 -0.00591
O4 -0.00024 0.00134 -0.00174
O5 0.00039 -0.00087 -0.00290
O6 -0.00564 -0.01070 0.00119
O7 0.00109 0.00384 -0.00286
O8 -0.00966 0.04427 -0.02313
O9 -0.00227 -0.00572 -0.00211
O10 -0.00037 0.00105 -0.00141
O11 0.00002 -0.00231 -0.00209
O12 -0.00071 -0.00139 -0.00071
O13 0.00036 -0.00026 -0.00147
O14 0.00307 -0.01535 0.00413
O15 -0.00035 -0.00314 -0.00103
O16 -0.00446 -0.00569 0.00404
O17 0.00151 -0.00515 -0.00270
O18 -0.00162 -0.00014 -0.00241
O19 0.00107 0.00138 0.00300
O20 0.00040 -0.00080 -0.00136
O21 -0.00116 0.00196 -0.00202
O22 0.01414 -0.13117 -0.09982
O23 0.00001 -0.00171 -0.00023
O24 -0.00055 -0.00343 0.00350
O25 -0.00025 0.00563 0.00616
O26 0.00150 -0.00314 -0.00656
O27 -0.00201 0.00078 0.00439
O28 0.00077 0.00009 -0.00140
O29 -0.00042 0.00110 -0.00181
O30 -0.00031 0.00603 0.00140
O31 -0.00294 0.00349 -0.00292
O32 0.00011 0.00155 0.00471
Mg1 0.00090 -0.00033 0.00257
Mg2 0.00248 -0.00099 0.00175
Mg3 -0.00169 0.00003 0.00355
Mg4 -0.00038 0.00153 -0.00045

O1 moved by 0.00205 0.00145 0.01479
Li1 -0.00035 -0.00028 -0.00362
Li2 -0.00065 0.00793 -0.00010
Li3 0.00026 -0.00024 -0.00149
Li4 -0.00059 -0.00135 -0.00078
Li5 -0.00004 -0.00030 -0.00119
Li6 0.00043 0.00059 -0.00272
Li7 -0.00034 0.00032 0.00191
Li8 0.00508 -0.00449 0.00031
Li9 -0.00009 0.00059 -0.00271
Li10 0.00188 -0.00115 0.00052
Li11 -0.00019 -0.00045 -0.00249
Li12 -0.00003 0.00152 0.00245
Li13 0.00338 0.00037 -0.00619
Li14 0.00017 -0.00036 -0.00303
Li15 -0.00165 -0.00877 -0.00501
Li16 0.00035 0.00054 0.00739
N1 0.05952 0.19980 0.39685
N2 0.00047 -0.00051 -0.00417
N3 -0.00238 -0.00831 0.00380
N4 0.00205 -0.00286 -0.00904
N5 -0.00252 -0.00778 0.00417
N6 -0.00450 0.00567 -0.01120
N7 0.00046 0.01328 0.02107
N8 -0.00382 0.00742 -0.00601
O1 -0.09141 -0.32284 -0.55575
O2 -0.00171 -0.00281 0.00177
O3 -0.00143 0.00867 0.01005
O4 0.00038 0.00044 0.00757
O5 -0.00125 -0.00046 0.00455
O6 0.00222 0.00594 -0.00142
O7 -0.00125 -0.00554 0.00592
O8 0.04541 0.04116 0.14907
O9 0.00156 0.00238 -0.00230
O10 0.00240 -0.00247 0.00249
O11 -0.00057 0.00232 0.00292
O12 0.00031 -0.00103 0.00522
O13 -0.00043 -0.00040 0.00240
O14 0.00103 0.00357 -0.00235
O15 0.00024 0.00190 0.00142
O16 0.00248 0.00365 -0.00322
O17 -0.00018 0.00150 -0.00206
O18 0.00286 0.00392 0.00427
O19 0.00290 -0.00329 0.00220
O20 -0.00099 0.00013 0.00513
O21 0.00077 -0.00274 0.00350
O22 -0.01872 0.07937 -0.00092
O23 0.00002 -0.00072 0.00076
O24 0.00164 0.00341 -0.00388
O25 -0.00005 -0.00843 -0.01250
O26 -0.00244 0.00297 0.00451
O27 -0.00209 -0.00209 0.00650
O28 0.00051 -0.00066 0.00508
O29 0.00325 -0.00205 0.00474
O30 -0.00015 -0.00460 -0.00310
O31 0.00520 -0.00414 0.00673
O32 -0.00057 0.00019 -0.00718
Mg1 -0.00014 0.00071 -0.00417
Mg2 -0.00615 0.00068 -0.01036
Mg3 -0.00029 0.00067 -0.00467
Mg4 -0.00029 -0.00046 -0.00165

O1 moved by -0.00205 -0.00145 -0.01479
Li1 0.00005 0.00056 0.00288
Li2 0.00040 -0.00817 0.00105
Li3 -0.00011 0.00010 0.00256
Li4 0.00115 0.00178 0.00091
Li5 -0.00011 0.00044 0.00012
Li6 0.00031 -0.00035 0.00220
Li7 -0.00039 -0.00057 -0.00143
Li8 -0.00542 0.00458 0.00034
Li9 0.00032 -0.00051 0.00168
Li10 -0.00157 0.00089 0.00023
Li11 0.00005 0.00046 0.00398
Li12 0.00009 -0.00137 -0.00284
Li13 -0.00334 -0.00036 0.00482
Li14 -0.00022 0.00075 0.00293
Li15 0.00165 0.00855 0.00514
Li16 -0.00035 -0.00049 -0.00735
N1 -0.06543 -0.23466 -0.43982
N2 -0.00125 0.00283 0.00373
N3 0.00327 0.00623 -0.00332
N4 -0.00198 0.00379 0.00534
N5 0.00244 0.00705 -0.00033
N6 0.00427 -0.00577 0.00968
N7 -0.00025 -0.01347 -0.01976
N8 0.00504 -0.00741 0.00722
O1 0.09819 0.36127 0.60236
O2 0.00207 0.00463 -0.00421
O3 0.00091 -0.00749 -0.00752
O4 -0.00019 0.00102 -0.00589
O5 0.00070 -0.00070 -0.00453
O6 -0.00228 -0.00480 0.00157
O7 0.00215 0.00445 -0.00589
O8 -0.04691 -0.04376 -0.15472
O9 -0.00128 -0.00194 0.00165
O10 -0.00179 0.00272 -0.00397
O11 0.00027 -0.00286 -0.00234
O12 -0.00063 -0.00071 -0.00281
O13 0.00057 -0.00010 -0.00232
O14 -0.00104 -0.00196 0.00202
O15 -0.00025 -0.00318 -0.00157
O16 -0.00266 -0.00321 0.00319
O17 0.00073 -0.00266 -0.00048
O18 -0.00392 -0.00294 -0.00551
O19 -0.00315 0.00265 -0.00151
O20 0.00032 -0.00031 -0.00371
O21 -0.00164 0.00270 -0.00537
O22 0.01926 -0.07906 0.00186
O23 0.00003 -0.00114 -0.00037
O24 -0.00110 -0.00229 0.00390
O25 -0.00044 0.00704 0.01053
O26 0.00229 -0.00449 -0.00630
O27 0.00263 0.00359 -0.00442
O28 0.00047 -0.00042 -0.00393
O29 -0.00283 0.00165 -0.00573
O30 -0.00083 0.00578 0.00317
O31 -0.00546 0.00304 -0.00649
O32 0.00012 0.00023 0.00830
Mg1 0.00087 -0.00108 0.00521
Mg2 0.00766 -0.00139 0.00869
Mg3 -0.00102 0.00003 0.00657
Mg4 -0.00045 0.00080 0.00062

O2 moved by 0.01500 0.00000 0.00000
Li1 -0.00233 -0.00004 -0.00049
Li2 0.01351 -0.00021 0.00166
Li3 0.01110 0.00105 0.00092
Li4 0.00062 0.00036 -0.00060
Li5 -0.00596 0.00030 -0.00032
Li6 -0.00291 0.00032 -0.00033
Li7 0.02508 0.00009 0.01071
Li8 -0.00064 -0.00033 0.00053
Li9 0.00332 -0.00018 -0.00042
Li10 0.00011 -0.00051 0.00057
Li11 0.00012 0.00047 0.00154
Li12 -0.00052 0.00010 -0.00047
Li13 0.01065 0.00056 -0.00040
Li14 0.00246 0.00035 -0.00002
Li15 0.00003 0.00001 -0.00010
Li16 0.00056 -0.00018 0.00006
N1 0.00263 -0.00118 0.00362
N2 -0.00079 0.00141 -0.00028
N3 -0.00148 -0.00194 0.00524
N4 0.00055 -0.00012 -0.00248
N5 0.00254 -0.00094 -0.00462
N6 0.00083 0.00020 -0.00030
N7 -0.00101 0.00058 -0.00285
N8 -0.00005 -0.00047 0.00005
O1 -0.00053 -0.00057 -0.00207
O2 -0.18183 -0.00119 -0.04245
O3 -0.00075 0.00112 0.00166
O4 0.00443 0.00922 0.00722
O5 0.00053 -0.00060 0.00053
O6 -0.00084 0.00063 0.00273
O7 0.00041 -0.00035 -0.00006
O8 0.00036 0.00266 -0.00332
O9 0.00059 -0.00087 -0.00315
O10 0.04613 0.00066 -0.00090
O11 0.00029 -0.00051 0.00036
O12 0.00521 -0.01444 0.01358
O13 -0.00082 -0.00016 -0.00021
O14 0.00128 0.00106 -0.00178
O15 0.00008 -0.00055 0.00022
O16 0.00262 -0.00135 -0.00454
O17 -0.00089 0.00142 0.00196
O18 0.00199 0.00062 -0.00061
O19 0.00001 0.00024 0.00074
O20 0.00423 0.01081 -0.00753
O21 -0.00122 -0.00012 -0.00077
O22 -0.00130 0.00241 -0.00087
O23 -0.00002 -0.00103 0.00016
O24 0.00149 0.00301 0.00623
O25 0.00011 -0.00029 0.00045
O26 -0.00280 -0.00050 -0.00091
O27 0.00003 0.00018 0.00063
O28 0.00378 -0.00736 -0.00396
O29 0.00117 -0.00007 -0.00093
O30 0.00036 -0.00089 0.00118
O31 -0.00023 -0.00048 0.00021
O32 0.00142 -0.00129 0.00370
Mg1 0.04257 -0.00054 0.02177
Mg2 -0.00727 -0.00050 -0.00049
Mg3 -0.00072 -0.00041 0.00013
Mg4 0.02166 0.00033 -0.00015

O2 moved by -0.01500 0.00000 0.00000
Li1 0.00201 0.00032 -0.00027
Li2 -0.01514 0.00001 0.00044
Li3 -0.00959 -0.00127 -0.00090
Li4 -0.00062 -0.00040 0.00054
Li5 0.00580 -0.00025 -0.00069
Li6 0.00364 -0.00010 -0.00021
Li7 -0.02375 -0.00050 -0.00847
Li8 0.00057 0.00018 -0.00014
Li9 -0.00308 0.00028 -0.00065
Li10 0.00021 0.00024 0.00020
Li11 -0.00026 -0.00047 -0.00006
Li12 0.00059 0.00005 0.00006
Li13 -0.01052 -0.00068 -0.00108
Li14 -0.00249 0.00002 -0.00013
Li15 0.00000 -0.00039 0.00024
Li16 -0.00056 0.00022 0.00000
N1 -0.00385 0.00114 -0.00482
N2 0.00004 0.00092 -0.00023
N3 0.00224 -0.00042 -0.00475
N4 -0.00046 0.00097 -0.00136
N5 -0.00261 0.00013 0.00846
N6 -0.00100 -0.00024 -0.00132
N7 0.00116 -0.00053 0.00445
N8 0.00126 0.00049 0.00115
O1 0.00082 0.00119 0.00140
O2 0.18341 0.00409 0.04144
O3 0.00022 -0.00002 0.00086
O4 -0.00415 -0.00781 -0.00551
O5 -0.00109 -0.00055 -0.00050
O6 0.00081 0.00063 -0.00261
O7 0.00054 -0.00074 0.00003
O8 0.00051 -0.00261 0.00518
O9 -0.00028 0.00141 0.00255
O10 -0.04557 -0.00056 -0.00057
O11 -0.00061 -0.00001 0.00027
O12 -0.00540 0.01275 -0.01125
O13 0.00093 -0.00036 0.00035
O14 -0.00133 0.00084 0.00140
O15 -0.00008 -0.00073 -0.00035
O16 -0.00273 0.00189 0.00445
O17 0.00143 -0.00254 -0.00447
O18 -0.00297 0.00045 -0.00058
O19 -0.00031 -0.00086 -0.00005
O20 -0.00496 -0.01094 0.00891
O21 0.00036 0.00007 -0.00110
O22 0.00164 -0.00129 0.00073
O23 0.00007 -0.00085 0.00025
O24 -0.00096 -0.00183 -0.00622
O25 -0.00069 -0.00120 -0.00253
O26 0.00261 -0.00098 -0.00088
O27 0.00054 0.00132 0.00146
O28 -0.00285 0.00624 0.00509
O29 -0.00076 -0.00034 -0.00005
O30 -0.00129 0.00197 -0.00115
O31 -0.00010 -0.00065 -0.00006
O32 -0.00183 0.00169 -0.00270
Mg1 -0.04510 -0.00006 -0.02391
Mg2 0.00858 -0.00006 -0.00134
Mg3 -0.00059 0.00112 0.00175
Mg4 -0.02241 -0.00037 -0.00074

O2 moved by 0.00002 0.01500 0.00000
Li1 -0.00034 0.00068 -0.00309
Li2 0.00051 0.01351 0.00115
Li3 -0.00016 0.01480 0.00005
Li4 0.00021 0.00155 0.00018
Li5 0.00046 -0.00003 -0.00214
Li6 0.00097 0.00045 0.00236
Li7 -0.00158 0.01354 0.00018
Li8 -0.00016 0.00139 0.00045
Li9 -0.00031 -0.00047 0.00354
Li10 -0.00015 -0.00318 -0.00017
Li11 0.00032 -0.00565 0.00097
Li12 0.00002 -0.00131 -0.00021
Li13 0.00054 -0.01559 -0.00262
Li14 0.00033 -0.00088 -0.00437
Li15 0.00030 -0.00348 -0.00068
Li16 0.00010 -0.00155 0.00021
N1 0.00554 -0.00397 0.00914
N2 0.00060 0.00313 -0.00119
N3 0.00328 0.00411 -0.00783
N4 0.00107 0.00278 -0.00275
N5 0.00366 0.00209 -0.00864
N6 0.00092 -0.00180 0.00028
N7 0.00129 -0.00180 0.00701
N8 0.00164 -0.00208 0.00180
O1 -0.00106 -0.00167 -0.00374
O2 -0.00295 -0.15316 0.01859
O3 -0.00018 -0.00018 0.00122
O4 0.01130 0.01086 0.01221
O5 -0.00059 -0.00190 0.00075
O6 0.00008 -0.00201 0.00245
O7 -0.00048 0.00125 -0.00019
O8 0.00119 0.00453 -0.00804
O9 -0.00013 0.00105 0.00324
O10 0.00093 -0.01174 -0.00065
O11 -0.00021 -0.00079 0.00042
O12 -0.01380 0.01044 -0.01484
O13 -0.00026 -0.00165 0.00106
O14 -0.00082 -0.00195 0.00082
O15 -0.00109 -0.00244 -0.00017
O16 -0.00581 0.00020 0.00748
O17 -0.00150 0.00110 0.00207
O18 -0.00038 0.00699 -0.00063
O19 -0.00012 0.00021 0.00012
O20 0.00819 0.00997 -0.00877
O21 -0.00073 0.00129 -0.00192
O22 -0.00214 0.00474 -0.00150
O23 -0.00073 -0.00250 0.00029
O24 0.00265 0.00155 0.00972
O25 -0.00062 -0.00167 -0.00336
O26 0.00019 0.01257 -0.00059
O27 0.00038 0.00115 0.00081
O28 -0.00606 0.00956 0.00804
O29 -0.00009 0.00122 -0.00131
O30 -0.00104 0.00357 -0.00189
O31 -0.00115 0.00116 0.00002
O32 -0.00336 0.00190 -0.00489
Mg1 0.00266 0.02668 0.00111
Mg2 0.00041 -0.00323 0.00132
Mg3 -0.00133 -0.00923 0.00152
Mg4 -0.00039 0.06596 -0.01441

O2 moved by -0.00002 -0.01500 0.00000
Li1 0.00002 -0.00042 0.00232
Li2 -0.00069 -0.01357 -0.00007
Li3 0.00031 -0.01493 0.00097
Li4 -0.00022 -0.00159 -0.00025
Li5 -0.00061 0.00021 0.00110
Li6 -0.00023 -0.00020 -0.00291
Li7 0.00070 -0.01375 0.00032
Li8 0.00010 -0.00155 -0.00005
Li9 0.00054 0.00057 -0.00458
Li10 0.00045 0.00291 0.00092
Li11 -0.00043 0.00565 0.00052
Li12 0.00005 0.00147 -0.00019
Li13 -0.00042 0.01478 0.00100
Li14 -0.00037 0.00125 0.00426
Li15 -0.00024 0.00310 0.00080
Li16 -0.00009 0.00159 -0.00015
N1 -0.00680 0.00393 -0.01038
N2 -0.00134 -0.00079 0.00067
N3 -0.00251 -0.00635 0.00830
N4 -0.00097 -0.00191 -0.00112
N5 -0.00369 -0.00285 0.01244
N6 -0.00108 0.00175 -0.00190
N7 -0.00109 0.00184 -0.00538
N8 -0.00043 0.00211 -0.00059
O1 0.00137 0.00233 0.00309
O2 0.00294 0.14784 -0.01912
O3 -0.00036 0.00128 0.00130
O4 -0.01122 -0.00941 -0.01056
O5 0.00003 0.00074 -0.00070
O6 -0.00010 0.00322 -0.00236
O7 0.00143 -0.00233 0.00016
O8 -0.00037 -0.00450 0.00996
O9 0.00045 -0.00054 -0.00383
O10 -0.00023 0.01200 -0.00080
O11 -0.00011 0.00028 0.00021
O12 0.01337 -0.01220 0.01711
O13 0.00038 0.00112 -0.00091
O14 0.00076 0.00378 -0.00123
O15 0.00108 0.00117 0.00004
O16 0.00563 0.00029 -0.00753
O17 0.00202 -0.00221 -0.00457
O18 -0.00061 -0.00591 -0.00056
O19 -0.00017 -0.00083 0.00056
O20 -0.00878 -0.01017 0.01012
O21 -0.00013 -0.00134 0.00006
O22 0.00249 -0.00362 0.00135
O23 0.00077 0.00063 0.00012
O24 -0.00205 -0.00041 -0.00966
O25 0.00004 0.00017 0.00128
O26 -0.00037 -0.01398 -0.00121
O27 0.00019 0.00034 0.00127
O28 0.00713 -0.01064 -0.00695
O29 0.00050 -0.00163 0.00034
O30 0.00008 -0.00247 0.00192
O31 0.00083 -0.00229 0.00013
O32 0.00298 -0.00148 0.00589
Mg1 -0.00168 -0.02699 0.00005
Mg2 0.00090 0.00246 -0.00319
Mg3 -0.00001 0.00994 0.00038
Mg4 -0.00012 -0.05786 0.01183

O2 moved by 0.00205 0.00145 0.01479
Li1 -0.00066 0.00033 -0.00240
Li2 -0.00086 0.00131 0.01519
Li3 0.00180 0.00094 0.01442
Li4 -0.00031 0.00008 -0.00450
Li5 -0.00132 -0.00075 0.00497
Li6 -0.00052 -0.00006 -0.00233
Li7 0.01438 0.00150 0.02400
Li8 0.00029 -0.00050 -0.00346
Li9 0.00088 0.00268 -0.00385
Li10 -0.00046 -0.00136 0.00339
Li11 0.00076 0.00016 0.00282
Li12 -0.00041 -0.00117 -0.00396
Li13 0.00182 -0.00553 0.01076
Li14 0.00052 -0.00256 -0.00359
Li15 0.00046 -0.00079 0.00312
Li16 0.00048 -0.00129 -0.00369
N1 -0.00362 0.00275 -0.00694
N2 0.00400 0.00318 -0.01080
N3 0.00192 -0.00235 -0.00820
N4 0.00220 -0.00033 -0.00930
N5 -0.00067 -0.01401 -0.00716
N6 -0.00192 -0.00056 -0.00688
N7 -0.00044 0.00062 -0.00447
N8 -0.00109 -0.00104 -0.00517
O1 -0.00001 0.00076 0.00199
O2 -0.06547 0.00505 -0.14497
O3 -0.00097 0.00276 0.00571
O4 0.01017 0.01257 0.00367
O5 -0.00130 -0.00124 0.00419
O6 0.00609 0.00801 0.00866
O7 0.00084 -0.00107 0.00171
O8 -0.00125 -0.00405 0.00535
O9 0.00067 0.00203 0.00442
O10 0.00668 -0.00146 -0.01395
O11 -0.00117 0.00224 0.00666
O12 0.01144 -0.01733 0.00521
O13 -0.00276 -0.00300 0.00782
O14 -0.00068 0.00199 0.00171
O15 -0.00035 -0.00105 0.00205
O16 -0.00573 0.00304 0.00472
O17 -0.00153 0.00630 0.00540
O18 -0.00017 0.00115 -0.00739
O19 0.00036 0.00172 0.00415
O20 -0.00502 -0.00823 -0.00075
O21 0.00051 -0.00047 0.00217
O22 0.00183 -0.00108 0.00091
O23 -0.00091 -0.00264 0.00288
O24 0.00407 0.00567 0.00532
O25 -0.00029 -0.00055 0.00119
O26 -0.00050 0.00069 -0.00782
O27 0.00068 0.00267 0.00489
O28 -0.00397 0.00685 0.00034
O29 0.00143 -0.00054 0.00310
O30 0.00015 -0.00069 0.00175
O31 0.00010 -0.00059 0.00180
O32 0.00289 -0.00181 0.00387
Mg1 0.02632 0.00218 0.04383
Mg2 -0.00091 0.00072 0.00762
Mg3 -0.00181 0.00006 0.00391
Mg4 0.00331 -0.00192 0.02595

O2 moved by -0.00205 -0.00145 -0.01479
Li1 0.00035 -0.00006 0.00163
Li2 -0.00001 -0.00145 -0.01370
Li3 -0.00108 -0.00112 -0.01382
Li4 0.00031 -0.00010 0.00442
Li5 0.00117 0.00093 -0.00602
Li6 0.00126 0.00029 0.00178
Li7 -0.01338 -0.00190 -0.02241
Li8 -0.00036 0.00035 0.00386
Li9 -0.00066 -0.00266 0.00281
Li10 0.00077 0.00107 -0.00261
Li11 -0.00089 -0.00016 -0.00135
Li12 0.00047 0.00130 0.00356
Li13 -0.00171 0.00537 -0.01233
Li14 -0.00056 0.00300 0.00349
Li15 -0.00043 0.00040 -0.00298
Li16 -0.00047 0.00131 0.00375
N1 0.00243 -0.00276 0.00578
N2 -0.00480 -0.00092 0.01035
N3 -0.00117 0.00001 0.00868
N4 -0.00210 0.00119 0.00543
N5 0.00056 0.01296 0.01102
N6 0.00174 0.00052 0.00524
N7 0.00063 -0.00059 0.00611
N8 0.00229 0.00108 0.00635
O1 0.00029 -0.00015 -0.00270
O2 0.06772 -0.00245 0.14367
O3 0.00043 -0.00165 -0.00317
O4 -0.01011 -0.01125 -0.00185
O5 0.00075 0.00008 -0.00414
O6 -0.00596 -0.00662 -0.00835
O7 0.00011 -0.00003 -0.00174
O8 0.00207 0.00410 -0.00353
O9 -0.00034 -0.00151 -0.00502
O10 -0.00598 0.00168 0.01252
O11 0.00087 -0.00277 -0.00608
O12 -0.01186 0.01573 -0.00269
O13 0.00291 0.00253 -0.00780
O14 0.00064 -0.00013 -0.00212
O15 0.00034 -0.00023 -0.00218
O16 0.00557 -0.00250 -0.00486
O17 0.00203 -0.00731 -0.00787
O18 -0.00083 -0.00007 0.00622
O19 -0.00065 -0.00233 -0.00345
O20 0.00436 0.00804 0.00229
O21 -0.00135 0.00042 -0.00401
O22 -0.00150 0.00222 -0.00107
O23 0.00097 0.00080 -0.00249
O24 -0.00345 -0.00443 -0.00536
O25 -0.00029 -0.00096 -0.00329
O26 0.00031 -0.00216 0.00602
O27 -0.00009 -0.00116 -0.00279
O28 0.00499 -0.00795 0.00089
O29 -0.00103 0.00012 -0.00407
O30 -0.00111 0.00179 -0.00172
O31 -0.00043 -0.00056 -0.00164
O32 -0.00328 0.00222 -0.00291
Mg1 -0.02916 -0.00272 -0.04541
Mg2 0.00224 -0.00149 -0.00952
Mg3 0.00050 0.00065 -0.00204
Mg4 -0.00404 0.00199 -0.02682

O3 moved by 0.01500 0.00000 0.00000
Li1 0.00042 -0.00156 -0.00044
Li2 0.00023 -0.00032 0.00073
Li3 -0.00064 0.00003 0.00077
Li4 0.00759 -0.00262 0.00007
Li5 -0.00066 0.00025 -0.00022
Li6 -0.00066 0.00174 -0.00234
Li7 -0.00071 0.00011 0.00091
Li8 0.00908 0.00251 0.00143
Li9 0.00082 0.00036 -0.00116
Li10 0.00006 -0.00037 0.00079
Li11 0.00001 0.00014 0.00054
Li12 -0.00093 0.00007 0.00005
Li13 0.00027 0.00002 -0.00045
Li14 -0.00027 0.00016 -0.00124
Li15 0.00010 0.00008 0.00031
Li16 0.00119 -0.00043 0.00078
N1 -0.00053 0.00031 0.00045
N2 -0.00314 0.00029 -0.00165
N3 0.00182 -0.00040 -0.00242
N4 0.14647 -0.00636 -0.04277
N5 -0.00174 -0.00135 0.00618
N6 0.00294 -0.00410 -0.00170
N7 0.00070 0.00013 0.00164
N8 -0.00005 0.00347 0.00027
O1 -0.00041 -0.00056 -0.00141
O2 -0.00033 0.00097 -0.00188
O3 -0.11624 -0.00100 0.07661
O4 -0.00087 0.00212 0.00050
O5 -0.02658 -0.01697 -0.05328
O6 0.00133 0.00101 -0.00334
O7 0.00153 0.00664 -0.00146
O8 0.00016 0.00015 0.00006
O9 0.00162 -0.00206 0.00246
O10 0.00069 0.00030 -0.00184
O11 0.01311 -0.00022 0.00193
O12 -0.00135 -0.00264 -0.00031
O13 0.00073 0.00020 0.00013
O14 0.00096 0.00032 0.00179
O15 -0.04182 0.02500 0.02009
O16 -0.00144 -0.00011 0.00108
O17 0.00189 0.00060 -0.00417
O18 -0.00011 0.00049 -0.00098
O19 0.00007 -0.00157 -0.00003
O20 -0.00019 -0.00028 0.00125
O21 0.00054 -0.00190 0.00121
O22 0.00009 0.00033 -0.00039
O23 -0.00084 -0.00044 0.00031
O24 0.00121 0.00124 -0.00225
O25 0.00043 -0.00099 -0.00165
O26 -0.00065 -0.00080 -0.00141
O27 -0.00051 0.00322 0.00227
O28 0.00097 -0.00017 0.00062
O29 -0.00120 0.00166 -0.00118
O30 -0.00050 0.00063 -0.00020
O31 0.00241 -0.00655 0.00066
O32 -0.00033 0.00022 0.00003
Mg1 0.00308 -0.00065 0.00374
Mg2 0.00027 -0.00068 -0.00026
Mg3 -0.00089 0.00015 0.00063
Mg4 0.00083 0.00016 0.00015

O3 moved by -0.01500 0.00000 0.00000
Li1 -0.00074 0.00178 -0.00032
Li2 -0.00046 0.00024 0.00034
Li3 0.00075 -0.00018 0.00032
Li4 -0.00715 0.00209 -0.00045
Li5 0.00051 -0.00011 -0.00080
Li6 0.00135 -0.00141 0.00189
Li7 -0.00004 -0.00035 -0.00036
Li8 -0.00963 -0.00308 -0.00142
Li9 -0.00055 -0.00029 0.00011
Li10 0.00025 0.00009 0.00000
Li11 -0.00014 -0.00014 0.00093
Li12 0.00100 0.00005 -0.00045
Li13 -0.00013 -0.00001 -0.00101
Li14 0.00024 0.00025 0.00108
Li15 -0.00006 -0.00048 -0.00016
Li16 -0.00119 0.00049 -0.00080
N1 -0.00067 -0.00032 -0.00160
N2 0.00242 0.00169 0.00085
N3 -0.00110 -0.00198 0.00300
N4 -0.14557 0.00367 0.03487
N5 0.00162 0.00047 -0.00227
N6 -0.00315 0.00411 0.00005
N7 -0.00052 -0.00007 0.00002
N8 0.00123 -0.00335 0.00093
O1 0.00068 0.00112 0.00066
O2 0.00064 0.00079 -0.00058
O3 0.11438 0.00763 -0.06867
O4 0.00103 -0.00065 0.00126
O5 0.02696 0.01556 0.05345
O6 -0.00130 0.00028 0.00344
O7 -0.00056 -0.00785 0.00147
O8 0.00068 -0.00010 0.00176
O9 -0.00131 0.00264 -0.00316
O10 -0.00002 -0.00012 0.00034
O11 -0.01346 -0.00016 -0.00112
O12 0.00098 0.00087 0.00264
O13 -0.00058 -0.00069 0.00010
O14 -0.00103 0.00159 -0.00226
O15 0.04135 -0.02677 -0.02085
O16 0.00135 0.00064 -0.00124
O17 -0.00133 -0.00167 0.00159
O18 -0.00087 0.00059 -0.00023
O19 -0.00037 0.00091 0.00071
O20 -0.00044 0.00008 0.00016
O21 -0.00137 0.00181 -0.00302
O22 0.00025 0.00077 0.00022
O23 0.00091 -0.00130 0.00011
O24 -0.00064 -0.00007 0.00218
O25 -0.00101 -0.00054 -0.00047
O26 0.00046 -0.00066 -0.00041
O27 0.00111 -0.00175 -0.00017
O28 0.00003 -0.00090 0.00054
O29 0.00164 -0.00213 0.00023
O30 -0.00045 0.00046 0.00022
O31 -0.00268 0.00526 -0.00049
O32 -0.00008 0.00019 0.00093
Mg1 -0.00228 0.00029 -0.00267
Mg2 0.00104 -0.00002 -0.00158
Mg3 -0.00043 0.00055 0.00125
Mg4 -0.00155 0.00016 -0.00110

O3 moved by 0.00002 0.01500 0.00000
Li1 -0.00034 0.00276 0.00252
Li2 -0.00025 0.00021 -0.00117
Li3 0.00091 0.00022 -0.00071
Li4 0.00009 -0.00180 -0.00129
Li5 0.00061 -0.00004 -0.00209
Li6 0.00499 -0.00348 -0.00723
Li7 -0.00025 -0.00010 -0.00109
Li8 0.00050 -0.00037 -0.00027
Li9 -0.00311 -0.00093 -0.00144
Li10 0.00020 -0.00019 -0.00068
Li11 -0.00006 -0.00051 0.00062
Li12 -0.00002 -0.00021 0.00083
Li13 -0.00035 -0.00013 -0.00179
Li14 -0.00003 0.00038 0.00174
Li15 0.00000 -0.00041 -0.00130
Li16 -0.00017 -0.00455 0.00735
N1 -0.00166 -0.00354 -0.00643
N2 -0.00117 0.01410 0.01160
N3 0.00179 0.00668 -0.00085
N4 -0.00144 0.32852 0.19355
N5 0.00234 0.00741 0.00181
N6 0.00748 -0.01611 0.00103
N7 -0.00057 -0.00189 -0.00237
N8 0.00159 -0.01115 -0.00005
O1 0.00105 0.00693 0.00699
O2 0.00073 0.00014 0.00102
O3 -0.00460 -0.43869 -0.31964
O4 0.00138 -0.00157 0.00260
O5 -0.01033 -0.04351 0.02576
O6 -0.00289 -0.00350 0.00317
O7 0.00385 0.01622 -0.00453
O8 0.00135 0.00022 0.00396
O9 -0.00217 0.00031 -0.00349
O10 -0.00014 -0.00047 0.00197
O11 -0.00005 -0.00664 -0.00700
O12 0.00181 0.00075 0.00771
O13 0.00039 -0.00159 -0.00427
O14 0.00059 -0.00346 0.00270
O15 0.01509 0.13234 0.09779
O16 -0.00086 -0.00112 0.00141
O17 0.00139 -0.00227 -0.00377
O18 -0.00083 0.00091 0.00126
O19 0.00117 0.00429 0.00182
O20 -0.00119 0.00109 0.00207
O21 -0.00137 0.00410 -0.00445
O22 -0.00022 0.00315 0.00100
O23 0.00025 -0.00652 -0.00127
O24 -0.00039 -0.00137 0.00119
O25 -0.00007 0.00138 0.00143
O26 0.00041 -0.00014 0.00122
O27 -0.00226 0.00698 0.00301
O28 0.00001 -0.00146 0.00076
O29 -0.00408 0.00559 -0.00471
O30 -0.00042 0.00125 0.00045
O31 -0.00560 0.01062 -0.00094
O32 -0.00001 0.00021 0.00213
Mg1 -0.00209 0.00112 -0.00449
Mg2 0.00141 -0.00012 -0.00317
Mg3 -0.00067 -0.00030 0.00120
Mg4 -0.00173 0.00029 -0.00318

O3 moved by -0.00002 -0.01500 0.00000
Li1 0.00004 -0.00255 -0.00333
Li2 0.00003 -0.00029 0.00221
Li3 -0.00079 -0.00035 0.00180
Li4 0.00028 0.00159 0.00097
Li5 -0.00076 0.00018 0.00103
Li6 -0.00419 0.00380 0.00659
Li7 -0.00049 -0.00015 0.00162
Li8 -0.00092 0.00013 0.00040
Li9 0.00328 0.00103 0.00035
Li10 0.00011 -0.00007 0.00145
Li11 -0.00007 0.00049 0.00082
Li12 0.00009 0.00040 -0.00119
Li13 0.00049 0.00015 0.00032
Li14 0.00000 -0.00001 -0.00189
Li15 0.00004 0.00003 0.00143
Li16 0.00017 0.00463 -0.00718
N1 0.00046 0.00351 0.00527
N2 0.00038 -0.01166 -0.01201
N3 -0.00104 -0.00908 0.00122
N4 -0.00015 -0.31176 -0.17472
N5 -0.00240 -0.00828 0.00194
N6 -0.00774 0.01609 -0.00261
N7 0.00075 0.00195 0.00403
N8 -0.00035 0.01112 0.00124
O1 -0.00076 -0.00645 -0.00782
O2 -0.00041 0.00160 -0.00344
O3 0.00458 0.42023 0.29635
O4 -0.00121 0.00305 -0.00082
O5 0.01006 0.04118 -0.02693
O6 0.00287 0.00482 -0.00298
O7 -0.00310 -0.01755 0.00459
O8 -0.00051 -0.00017 -0.00212
O9 0.00246 0.00025 0.00290
O10 0.00080 0.00065 -0.00343
O11 -0.00030 0.00610 0.00755
O12 -0.00215 -0.00254 -0.00522
O13 -0.00024 0.00105 0.00438
O14 -0.00065 0.00537 -0.00311
O15 -0.01414 -0.12804 -0.09304
O16 0.00073 0.00164 -0.00150
O17 -0.00088 0.00115 0.00129
O18 -0.00016 0.00018 -0.00243
O19 -0.00145 -0.00489 -0.00114
O20 0.00053 -0.00131 -0.00060
O21 0.00053 -0.00417 0.00263
O22 0.00055 -0.00204 -0.00117
O23 -0.00017 0.00459 0.00166
O24 0.00094 0.00253 -0.00120
O25 -0.00051 -0.00290 -0.00355
O26 -0.00060 -0.00131 -0.00300
O27 0.00285 -0.00551 -0.00099
O28 0.00099 0.00041 0.00043
O29 0.00451 -0.00599 0.00381
O30 -0.00053 -0.00016 -0.00043
O31 0.00540 -0.01189 0.00112
O32 -0.00040 0.00020 -0.00117
Mg1 0.00287 -0.00143 0.00555
Mg2 -0.00011 -0.00059 0.00131
Mg3 -0.00063 0.00098 0.00063
Mg4 0.00100 0.00005 0.00216

O3 moved by 0.00205 0.00145 0.01479
Li1 0.00069 0.00764 -0.00064
Li2 -0.00039 -0.00053 -0.00282
Li3 0.00315 0.00041 -0.00400
Li4 0.00329 -0.00261 -0.00108
Li5 0.00013 -0.00042 -0.00369
Li6 0.00178 -0.00817 -0.00560
Li7 -0.00006 -0.00062 -0.00253
Li8 -0.00301 -0.00410 0.00008
Li9 -0.00153 -0.00084 -0.00040
Li10 0.00027 0.00037 -0.00165
Li11 -0.00007 -0.00013 -0.00001
Li12 -0.00022 0.00155 0.00243
Li13 -0.00031 -0.00013 -0.00283
Li14 -0.00034 0.00058 0.00150
Li15 0.00005 0.00035 -0.00244
Li16 0.00001 0.00031 0.00745
N1 -0.00245 -0.00321 -0.00762
N2 -0.00146 0.01447 0.01995
N3 0.00488 0.00457 -0.01099
N4 -0.02013 0.23543 0.42416
N5 0.00424 0.00701 -0.00379
N6 0.00367 -0.00875 0.00239
N7 -0.00092 -0.00159 -0.00313
N8 0.00281 -0.00646 0.00271
O1 0.00118 0.00794 0.00818
O2 0.00054 0.00077 0.00331
O3 0.05966 -0.36376 -0.57458
O4 0.00252 -0.00296 0.00514
O5 -0.04941 0.04163 0.13930
O6 -0.00528 -0.00308 0.00589
O7 -0.00028 0.00448 -0.00263
O8 0.00176 0.00010 0.00523
O9 0.00294 -0.00330 0.00603
O10 0.00002 -0.00007 0.00572
O11 0.00330 -0.00794 -0.01085
O12 0.00307 0.00235 0.00753
O13 0.00094 -0.00005 -0.00773
O14 0.00194 -0.00400 0.00605
O15 0.00758 0.08432 0.00130
O16 -0.00375 -0.00174 0.00541
O17 -0.00223 -0.00305 -0.00019
O18 -0.00046 0.00026 0.00319
O19 0.00039 0.00142 -0.00053
O20 -0.00261 0.00340 0.00444
O21 -0.00168 0.00241 -0.00423
O22 -0.00020 0.00315 0.00145
O23 -0.00054 -0.00611 -0.00303
O24 -0.00047 -0.00194 0.00398
O25 0.00041 0.00189 0.00153
O26 0.00000 -0.00061 0.00347
O27 -0.00140 0.00377 -0.00041
O28 -0.00085 -0.00294 0.00282
O29 -0.00274 0.00363 -0.00401
O30 -0.00035 0.00065 0.00053
O31 -0.00165 0.00316 -0.00126
O32 0.00001 0.00003 0.00290
Mg1 -0.00623 0.00047 -0.00982
Mg2 0.00138 0.00053 -0.00553
Mg3 -0.00066 -0.00030 -0.00012
Mg4 -0.00092 0.00037 -0.00594

O3 moved by -0.00205 -0.00145 -0.01479
Li1 -0.00102 -0.00724 -0.00005
Li2 0.00015 0.00046 0.00383
Li3 -0.00292 -0.00054 0.00497
Li4 -0.00308 0.00238 0.00094
Li5 -0.00027 0.00054 0.00261
Li6 -0.00107 0.00827 0.00505
Li7 -0.00068 0.00038 0.00304
Li8 0.00233 0.00348 0.00000
Li9 0.00176 0.00090 -0.00062
Li10 0.00004 -0.00064 0.00241
Li11 -0.00006 0.00011 0.00149
Li12 0.00028 -0.00140 -0.00284
Li13 0.00044 0.00015 0.00135
Li14 0.00032 -0.00018 -0.00158
Li15 -0.00002 -0.00075 0.00256
Li16 -0.00002 -0.00030 -0.00735
N1 0.00123 0.00312 0.00628
N2 0.00073 -0.01191 -0.02021
N3 -0.00419 -0.00681 0.01142
N4 0.01465 -0.20138 -0.38980
N5 -0.00431 -0.00785 0.00760
N6 -0.00372 0.00848 -0.00401
N7 0.00107 0.00163 0.00471
N8 -0.00159 0.00637 -0.00151
O1 -0.00087 -0.00740 -0.00886
O2 -0.00022 0.00097 -0.00572
O3 -0.05130 0.32856 0.53463
O4 -0.00229 0.00433 -0.00334
O5 0.04627 -0.04042 -0.13320
O6 0.00535 0.00433 -0.00582
O7 0.00127 -0.00531 0.00253
O8 -0.00090 -0.00005 -0.00335
O9 -0.00268 0.00385 -0.00669
O10 0.00065 0.00023 -0.00709
O11 -0.00357 0.00732 0.01136
O12 -0.00334 -0.00402 -0.00508
O13 -0.00086 -0.00047 0.00776
O14 -0.00204 0.00585 -0.00654
O15 -0.00778 -0.08444 -0.00240
O16 0.00365 0.00225 -0.00553
O17 0.00278 0.00195 -0.00231
O18 -0.00053 0.00082 -0.00435
O19 -0.00067 -0.00198 0.00124
O20 0.00192 -0.00349 -0.00296
O21 0.00081 -0.00241 0.00231
O22 0.00052 -0.00201 -0.00158
O23 0.00055 0.00416 0.00340
O24 0.00100 0.00309 -0.00400
O25 -0.00099 -0.00338 -0.00360
O26 -0.00019 -0.00083 -0.00524
O27 0.00194 -0.00218 0.00254
O28 0.00181 0.00180 -0.00163
O29 0.00311 -0.00398 0.00297
O30 -0.00059 0.00044 -0.00049
O31 0.00127 -0.00418 0.00140
O32 -0.00042 0.00038 -0.00190
Mg1 0.00682 -0.00079 0.01067
Mg2 -0.00006 -0.00120 0.00362
Mg3 -0.00066 0.00099 0.00201
Mg4 0.00018 -0.00004 0.00492

O4 moved by 0.01500 0.00000 0.00000
Li1 0.01278 -0.00071 -0.00200
Li2 0.00319 -0.00018 0.00042
Li3 -0.00580 -0.00002 0.00021
Li4 0.00056 -0.00022 0.00031
Li5 0.00013 0.00055 -0.00134
Li6 0.00031 0.00033 -0.00007
Li7 -0.00370 0.00010 0.00039
Li8 -0.00057 0.00006 0.00008
Li9 0.00014 -0.00017 -0.00070
Li10 -0.00200 -0.00031 0.00049
Li11 0.01084 0.00105 0.00039
Li12 -0.00059 -0.00014 0.00027
Li13 0.01161 0.00103 -0.00073
Li14 0.02502 0.00007 -0.01022
Li15 0.00247 0.00006 -0.00011
Li16 0.00063 0.00033 -0.00024
N1 -0.00125 -0.00019 -0.00105
N2 -0.00207 0.00031 0.00463
N3 0.00007 -0.00036 0.00024
N4 0.00455 0.00174 -0.00727
N5 0.00054 -0.00089 0.00187
N6 -0.00111 -0.00023 -0.00424
N7 0.00084 0.00034 0.00177
N8 0.00189 0.00164 0.00484
O1 0.00026 0.00064 -0.00012
O2 0.00441 0.01214 0.00741
O3 -0.00122 0.00185 0.00371
O4 -0.18175 0.00096 0.04111
O5 -0.00012 -0.00417 0.00659
O6 0.00004 0.00061 0.00016
O7 0.00151 -0.00021 0.00134
O8 -0.00027 -0.00009 0.00139
O9 0.00062 -0.00022 -0.00039
O10 0.00620 -0.01324 -0.01277
O11 0.00050 -0.00109 -0.00205
O12 -0.00287 -0.00060 0.00115
O13 0.00269 0.00194 -0.00531
O14 -0.00019 0.00068 -0.00037
O15 -0.00205 -0.00321 0.00106
O16 -0.00110 0.00028 0.00004
O17 -0.00029 -0.00004 -0.00114
O18 0.00362 0.00933 -0.00711
O19 -0.00084 -0.00190 -0.00181
O20 0.00217 0.00000 0.00075
O21 0.00035 -0.00153 -0.00401
O22 0.00008 0.00063 -0.00003
O23 0.00124 0.00143 -0.00145
O24 0.00148 0.00052 0.00024
O25 -0.00044 -0.00133 -0.00164
O26 0.00339 -0.00743 0.00348
O27 0.00050 0.00167 0.00299
O28 0.04622 0.00003 0.00084
O29 0.00195 0.00085 0.00189
O30 -0.00042 0.00059 -0.00022
O31 -0.00076 -0.00128 -0.00211
O32 0.00043 0.00031 -0.00020
Mg1 0.02243 -0.00082 -0.00035
Mg2 0.04269 -0.00063 -0.02200
Mg3 -0.00855 -0.00012 0.00066
Mg4 -0.00042 -0.00072 0.00035

O4 moved by -0.01500 0.00000 0.00000
Li1 -0.01445 0.00092 0.00020
Li2 -0.00342 0.00013 0.00064
Li3 0.00593 -0.00020 0.00081
Li4 -0.00055 0.00019 -0.00037
Li5 -0.00028 -0.00041 0.00028
Li6 0.00042 -0.00008 -0.00047
Li7 0.00295 -0.00035 0.00014
Li8 0.00050 -0.00021 0.00033
Li9 0.00010 0.00024 -0.00034
Li10 0.00231 0.00004 0.00027
Li11 -0.01095 -0.00119 0.00109
Li12 0.00066 0.00030 -0.00066
Li13 -0.01008 -0.00112 0.00032
Li14 -0.02301 0.00016 0.00840
Li15 -0.00243 -0.00047 0.00025
Li16 -0.00063 -0.00030 0.00031
N1 0.00007 0.00014 -0.00013
N2 0.00128 0.00201 -0.00512
N3 0.00070 -0.00195 0.00024
N4 -0.00444 -0.00085 0.00339
N5 -0.00064 0.00003 0.00198
N6 0.00093 0.00023 0.00264
N7 -0.00068 -0.00029 -0.00016
N8 -0.00066 -0.00165 -0.00361
O1 0.00002 -0.00003 -0.00059
O2 -0.00417 -0.01036 -0.00976
O3 0.00069 -0.00074 -0.00119
O4 0.18313 0.00160 -0.04083
O5 -0.00041 0.00300 -0.00654
O6 -0.00003 0.00067 -0.00002
O7 -0.00055 -0.00091 -0.00140
O8 0.00111 0.00015 0.00045
O9 -0.00031 0.00074 -0.00021
O10 -0.00542 0.01348 0.01143
O11 -0.00081 0.00056 0.00265
O12 0.00254 -0.00117 0.00128
O13 -0.00257 -0.00244 0.00539
O14 0.00014 0.00117 -0.00003
O15 0.00205 0.00193 -0.00120
O16 0.00097 0.00022 -0.00015
O17 0.00082 -0.00106 -0.00138
O18 -0.00451 -0.00828 0.00600
O19 0.00055 0.00129 0.00249
O20 -0.00283 -0.00019 0.00071
O21 -0.00122 0.00148 0.00211
O22 0.00024 0.00052 -0.00013
O23 -0.00118 -0.00328 0.00184
O24 -0.00092 0.00064 -0.00027
O25 -0.00014 -0.00017 -0.00045
O26 -0.00363 0.00595 -0.00521
O27 0.00007 -0.00019 -0.00092
O28 -0.04533 -0.00119 0.00035
O29 -0.00153 -0.00128 -0.00289
O30 -0.00053 0.00050 0.00025
O31 0.00040 0.00017 0.00228
O32 -0.00084 0.00009 0.00119
Mg1 -0.02170 0.00011 0.00124
Mg2 -0.04465 -0.00033 0.02325
Mg3 0.00721 0.00095 0.00117
Mg4 -0.00030 0.00107 -0.00136

O4 moved by 0.00002 0.01500 0.00000
Li1 0.00028 0.01365 -0.00088
Li2 -0.00057 -0.00005 -0.00353
Li3 0.00031 -0.00003 0.00224
Li4 -0.00021 0.00176 -0.00003
Li5 0.00032 -0.00561 -0.00060
Li6 0.00083 -0.00321 -0.00041
Li7 -0.00012 0.00076 -0.00239
Li8 0.00010 0.00156 0.00025
Li9 -0.00027 -0.00300 -0.00043
Li10 -0.00039 -0.00018 0.00305
Li11 0.00105 -0.01477 0.00262
Li12 0.00010 -0.00150 -0.00033
Li13 0.00015 0.01484 -0.00009
Li14 -0.00141 0.01403 0.00033
Li15 0.00045 -0.00180 0.00442
Li16 -0.00013 -0.00173 0.00010
N1 -0.00102 0.00118 -0.00085
N2 -0.00128 -0.00050 0.00567
N3 -0.00039 -0.00316 0.00083
N4 -0.00653 -0.00289 0.00826
N5 -0.00091 -0.00221 0.00232
N6 -0.00241 0.00298 -0.00841
N7 -0.00083 0.00196 -0.00003
N8 -0.00175 -0.00088 -0.00844
O1 0.00002 -0.00031 -0.00057
O2 0.00872 0.01100 0.00876
O3 0.00112 -0.00178 -0.00241
O4 -0.00063 -0.15296 -0.01591
O5 -0.00213 0.00454 -0.01133
O6 0.00106 0.00232 0.00011
O7 0.00097 -0.00240 0.00129
O8 0.00054 -0.00085 0.00092
O9 0.00000 0.00103 -0.00013
O10 -0.01335 0.01021 0.01450
O11 0.00020 -0.00124 -0.00210
O12 0.00008 0.01242 0.00133
O13 0.00397 0.00163 -0.00632
O14 0.00089 0.00245 -0.00010
O15 0.00214 0.00321 -0.00168
O16 0.00008 0.00145 -0.00069
O17 0.00020 0.00004 -0.00119
O18 0.01082 0.01197 -0.01248
O19 0.00148 0.00212 0.00366
O20 -0.00022 0.00645 0.00106
O21 -0.00180 0.00109 0.00573
O22 0.00078 -0.00064 -0.00009
O23 0.00046 0.00179 -0.00160
O24 0.00046 0.00195 -0.00040
O25 -0.00045 -0.00134 -0.00099
O26 -0.00674 0.00958 -0.00805
O27 0.00045 0.00204 0.00453
O28 0.00123 -0.01235 0.00008
O29 0.00473 0.00022 0.00526
O30 0.00050 -0.00106 -0.00001
O31 -0.00126 -0.00128 0.00322
O32 0.00006 -0.00096 0.00111
Mg1 0.00005 0.06421 0.01422
Mg2 0.00285 0.02661 -0.00178
Mg3 -0.00155 -0.00291 -0.00116
Mg4 -0.00111 -0.00947 -0.00049

O4 moved by -0.00002 -0.01500 0.00000
Li1 -0.00056 -0.01338 0.00006
Li2 0.00034 0.00000 0.00458
Li3 -0.00017 -0.00006 -0.00119
Li4 0.00021 -0.00178 -0.00003
Li5 -0.00045 0.00576 -0.00047
Li6 -0.00006 0.00345 -0.00011
Li7 -0.00063 -0.00099 0.00293
Li8 -0.00017 -0.00170 0.00015
Li9 0.00048 0.00308 -0.00060
Li10 0.00070 -0.00010 -0.00228
Li11 -0.00118 0.01383 -0.00097
Li12 -0.00003 0.00165 -0.00006
Li13 -0.00002 -0.01483 -0.00135
Li14 0.00124 -0.01360 -0.00042
Li15 -0.00042 0.00139 -0.00431
Li16 0.00014 0.00175 -0.00003
N1 -0.00016 -0.00123 -0.00031
N2 0.00054 0.00282 -0.00617
N3 0.00116 0.00085 -0.00034
N4 0.00658 0.00376 -0.01208
N5 0.00082 0.00135 0.00152
N6 0.00225 -0.00310 0.00682
N7 0.00100 -0.00193 0.00166
N8 0.00300 0.00082 0.00970
O1 0.00026 0.00092 -0.00014
O2 -0.00832 -0.00928 -0.01109
O3 -0.00164 0.00285 0.00490
O4 0.00065 0.14758 0.01586
O5 0.00153 -0.00569 0.01129
O6 -0.00105 -0.00106 0.00003
O7 -0.00003 0.00134 -0.00131
O8 0.00030 0.00092 0.00090
O9 0.00031 -0.00050 -0.00047
O10 0.01390 -0.01006 -0.01580
O11 -0.00052 0.00071 0.00269
O12 -0.00039 -0.01412 0.00111
O13 -0.00380 -0.00214 0.00641
O14 -0.00094 -0.00060 -0.00030
O15 -0.00213 -0.00447 0.00154
O16 -0.00021 -0.00095 0.00058
O17 0.00034 -0.00114 -0.00132
O18 -0.01193 -0.01090 0.01145
O19 -0.00179 -0.00273 -0.00298
O20 -0.00044 -0.00663 0.00039
O21 0.00098 -0.00113 -0.00767
O22 -0.00047 0.00178 -0.00007
O23 -0.00042 -0.00365 0.00199
O24 0.00009 -0.00079 0.00035
O25 -0.00013 -0.00016 -0.00110
O26 0.00663 -0.01103 0.00635
O27 0.00013 -0.00053 -0.00245
O28 -0.00021 0.01134 0.00110
O29 -0.00437 -0.00062 -0.00629
O30 -0.00145 0.00216 0.00003
O31 0.00091 0.00021 -0.00305
O32 -0.00047 0.00138 -0.00015
Mg1 0.00076 -0.05691 -0.01170
Mg2 -0.00128 -0.02727 -0.00025
Mg3 0.00024 0.00353 0.00303
Mg4 0.00035 0.00982 -0.00055

O4 moved by 0.00205 0.00145 0.01479
Li1 0.00303 0.00038 0.01287
Li2 -0.00002 -0.00275 -0.00381
Li3 -0.00030 0.00077 0.00603
Li4 0.00015 -0.00053 -0.00448
Li5 -0.00074 -0.00097 0.00130
Li6 -0.00003 0.00013 0.00305
Li7 -0.00046 0.00026 -0.00236
Li8 -0.00017 -0.00095 -0.00362
Li9 0.00065 -0.00044 0.00259
Li10 0.00015 -0.00020 -0.00104
Li11 0.00110 0.00257 0.01324
Li12 0.00031 -0.00085 -0.00367
Li13 0.00249 0.00205 0.01403
Li14 -0.00684 0.00174 0.02031
Li15 0.00011 0.00269 -0.00262
Li16 -0.00028 -0.00057 -0.00392
N1 -0.00530 0.00219 -0.01108
N2 0.00013 0.00189 -0.00633
N3 0.00184 -0.00234 -0.00564
N4 0.00615 0.00443 -0.01262
N5 0.00197 -0.00138 -0.00456
N6 -0.00100 -0.00252 -0.00770
N7 -0.00200 -0.00025 -0.00626
N8 0.00266 -0.01332 -0.00375
O1 0.00154 0.00290 0.00597
O2 0.00789 0.01466 0.00169
O3 -0.00064 0.00219 0.00537
O4 0.01599 -0.02951 -0.13525
O5 0.00222 -0.00722 0.00930
O6 -0.00028 0.00039 0.00197
O7 0.00112 0.00143 0.00197
O8 0.00308 -0.00294 0.00891
O9 -0.00018 0.00218 0.00358
O10 -0.01238 0.01425 0.00244
O11 -0.00017 0.00020 0.00284
O12 -0.00052 0.00074 -0.00573
O13 -0.00386 -0.00250 0.00472
O14 -0.00013 0.00108 0.00158
O15 -0.00312 -0.00448 0.00170
O16 -0.00127 -0.00001 0.00304
O17 -0.00030 0.00166 0.00298
O18 -0.00748 -0.00768 -0.00174
O19 0.00088 0.00522 0.00509
O20 0.00004 0.00090 -0.00617
O21 -0.00290 0.00341 -0.00020
O22 0.00128 -0.00130 0.00254
O23 -0.00052 -0.00285 0.00220
O24 -0.00072 0.00046 0.00384
O25 0.00009 0.00119 0.00305
O26 0.00404 -0.00776 -0.00165
O27 -0.00028 0.00236 0.00513
O28 0.00667 -0.00151 -0.01265
O29 0.00450 0.00229 0.00261
O30 -0.00006 -0.00013 0.00192
O31 -0.00588 0.00733 0.00680
O32 0.00102 -0.00064 0.00445
Mg1 0.00249 0.01280 0.02820
Mg2 -0.01522 0.00218 0.03739
Mg3 -0.00109 -0.00143 0.00948
Mg4 0.00057 -0.00186 0.00267

O4 moved by -0.00205 -0.00145 -0.01479
Li1 -0.00464 -0.00015 -0.01459
Li2 -0.00019 0.00262 0.00483
Li3 0.00044 -0.00087 -0.00497
Li4 -0.00017 0.00048 0.00443
Li5 0.00059 0.00111 -0.00235
Li6 0.00077 0.00012 -0.00360
Li7 -0.00030 -0.00050 0.00290
Li8 0.00012 0.00079 0.00402
Li9 -0.00042 0.00053 -0.00364
Li10 0.00015 -0.00007 0.00182
Li11 -0.00121 -0.00272 -0.01173
Li12 -0.00024 0.00102 0.00328
Li13 -0.00122 -0.00214 -0.01463
Li14 0.00765 -0.00140 -0.02088
Li15 -0.00006 -0.00303 0.00275
Li16 0.00029 0.00061 0.00399
N1 0.00406 -0.00217 0.00984
N2 -0.00087 0.00044 0.00581
N3 -0.00109 0.00002 0.00615
N4 -0.00608 -0.00359 0.00877
N5 -0.00207 0.00052 0.00843
N6 0.00083 0.00250 0.00610
N7 0.00218 0.00029 0.00790
N8 -0.00149 0.01350 0.00489
O1 -0.00123 -0.00228 -0.00662
O2 -0.00748 -0.01279 -0.00415
O3 0.00010 -0.00109 -0.00285
O4 -0.01478 0.03099 0.13692
O5 -0.00284 0.00611 -0.00927
O6 0.00030 0.00089 -0.00184
O7 -0.00017 -0.00253 -0.00200
O8 -0.00222 0.00295 -0.00696
O9 0.00049 -0.00167 -0.00420
O10 0.01292 -0.01398 -0.00399
O11 -0.00016 -0.00071 -0.00222
O12 0.00020 -0.00251 0.00817
O13 0.00401 0.00198 -0.00458
O14 0.00007 0.00079 -0.00199
O15 0.00314 0.00323 -0.00183
O16 0.00114 0.00052 -0.00316
O17 0.00084 -0.00277 -0.00551
O18 0.00647 0.00876 0.00047
O19 -0.00118 -0.00590 -0.00442
O20 -0.00070 -0.00107 0.00762
O21 0.00209 -0.00349 -0.00161
O22 -0.00094 0.00241 -0.00268
O23 0.00056 0.00097 -0.00180
O24 0.00128 0.00071 -0.00389
O25 -0.00067 -0.00270 -0.00515
O26 -0.00420 0.00629 -0.00019
O27 0.00087 -0.00086 -0.00305
O28 -0.00566 0.00047 0.01383
O29 -0.00413 -0.00274 -0.00359
O30 -0.00089 0.00123 -0.00189
O31 0.00567 -0.00857 -0.00676
O32 -0.00143 0.00106 -0.00349
Mg1 -0.00177 -0.01285 -0.02734
Mg2 0.01480 -0.00304 -0.03819
Mg3 -0.00023 0.00205 -0.00761
Mg4 -0.00129 0.00220 -0.00367

O5 moved by 0.01500 0.00000 0.00000
Li1 0.00359 -0.00178 -0.00001
Li2 0.00001 0.00023 0.00130
Li3 -0.00190 -0.00061 0.00452
Li4 -0.00228 0.00060 0.00046
Li5 0.00097 0.00035 0.00031
Li6 0.00684 0.00441 -0.00129
Li7 -0.00050 0.00002 0.00102
Li8 0.00287 0.00160 -0.00090
Li9 -0.00247 0.00091 -0.00090
Li10 0.00012 -0.00028 0.00097
Li11 0.00001 -0.00036 0.00070
Li12 0.00032 0.00011 -0.00090
Li13 -0.00057 0.00000 -0.00015
Li14 -0.00166 -0.00065 -0.00016
Li15 0.00001 -0.00047 0.00059
Li16 -0.00092 -0.00331 0.00385
N1 -0.00009 -0.00003 0.00083
N2 -0.00099 -0.00159 -0.00381
N3 -0.00080 -0.00027 0.00406
N4 0.17982 0.05754 -0.12555
N5 -0.00056 -0.00051 0.00351
N6 0.00037 -0.00443 -0.00287
N7 0.00044 -0.00022 0.00155
N8 0.00035 -0.00073 -0.00146
O1 -0.00002 -0.00036 -0.00124
O2 0.00097 0.00057 -0.00232
O3 -0.02753 -0.00954 -0.04246
O4 0.00026 -0.00114 0.00366
O5 -0.16576 -0.11142 0.21383
O6 0.00058 0.00080 -0.00031
O7 -0.00033 0.00387 0.00051
O8 0.00006 0.00016 0.00003
O9 -0.00121 -0.00035 -0.00339
O10 -0.00040 -0.00004 -0.00337
O11 0.00034 0.00008 0.00074
O12 0.00106 0.00150 0.00464
O13 0.00536 -0.00115 0.00232
O14 -0.00057 0.00097 -0.00124
O15 -0.00793 0.05882 -0.05090
O16 0.00107 0.00041 -0.00177
O17 0.00118 -0.00121 -0.00205
O18 -0.00144 0.00081 -0.00162
O19 0.00070 0.00050 0.00152
O20 0.00187 -0.00459 -0.00298
O21 0.00033 -0.00030 0.00024
O22 0.00016 0.00074 -0.00057
O23 0.00556 0.00046 0.00223
O24 0.00034 0.00086 -0.00114
O25 -0.00044 -0.00095 -0.00132
O26 0.00111 -0.00054 -0.00208
O27 -0.00114 0.00505 0.00336
O28 0.00180 0.00273 -0.00260
O29 -0.00025 0.00082 0.00045
O30 -0.00061 0.00092 -0.00015
O31 0.00012 -0.00062 0.00054
O32 -0.00027 0.00039 -0.00007
Mg1 0.00311 0.00156 -0.00073
Mg2 0.00180 -0.00094 0.00069
Mg3 -0.00057 0.00046 0.00113
Mg4 -0.00228 0.00015 0.00072

O5 moved by -0.01500 0.00000 0.00000
Li1 -0.00383 0.00226 -0.00072
Li2 -0.00024 -0.00031 -0.00028
Li3 0.00207 0.00048 -0.00346
Li4 0.00236 -0.00068 -0.00054
Li5 -0.00112 -0.00022 -0.00138
Li6 -0.00616 -0.00414 0.00080
Li7 -0.00025 -0.00026 -0.00051
Li8 -0.00299 -0.00175 0.00130
Li9 0.00273 -0.00085 -0.00013
Li10 0.00020 0.00001 -0.00023
Li11 -0.00014 0.00037 0.00078
Li12 -0.00025 0.00003 0.00052
Li13 0.00068 0.00001 -0.00135
Li14 0.00161 0.00106 0.00005
Li15 0.00002 0.00008 -0.00048
Li16 0.00090 0.00340 -0.00383
N1 -0.00112 0.00000 -0.00207
N2 0.00008 0.00400 0.00335
N3 0.00157 -0.00206 -0.00363
N4 -0.17960 -0.05424 0.11586
N5 0.00049 -0.00034 0.00028
N6 -0.00053 0.00437 0.00127
N7 -0.00028 0.00026 0.00005
N8 0.00086 0.00077 0.00271
O1 0.00031 0.00099 0.00057
O2 -0.00065 0.00119 -0.00008
O3 0.02602 0.01077 0.04519
O4 -0.00003 0.00252 -0.00179
O5 0.16731 0.10664 -0.20752
O6 -0.00059 0.00047 0.00048
O7 0.00130 -0.00497 -0.00055
O8 0.00080 -0.00012 0.00187
O9 0.00155 0.00088 0.00282
O10 0.00106 0.00023 0.00197
O11 -0.00069 -0.00063 -0.00020
O12 -0.00139 -0.00320 -0.00219
O13 -0.00519 0.00068 -0.00232
O14 0.00053 0.00089 0.00085
O15 0.00688 -0.05942 0.05010
O16 -0.00120 0.00009 0.00168
O17 -0.00067 0.00012 -0.00043
O18 0.00044 0.00027 0.00046
O19 -0.00101 -0.00115 -0.00086
O20 -0.00254 0.00446 0.00446
O21 -0.00119 0.00026 -0.00213
O22 0.00017 0.00040 0.00043
O23 -0.00568 -0.00230 -0.00193
O24 0.00021 0.00029 0.00115
O25 -0.00014 -0.00054 -0.00076
O26 -0.00129 -0.00091 0.00032
O27 0.00172 -0.00356 -0.00129
O28 -0.00083 -0.00383 0.00377
O29 0.00066 -0.00124 -0.00145
O30 -0.00033 0.00018 0.00018
O31 -0.00045 -0.00052 -0.00040
O32 -0.00013 0.00002 0.00107
Mg1 -0.00235 -0.00192 0.00177
Mg2 -0.00045 0.00026 -0.00262
Mg3 -0.00075 0.00023 0.00075
Mg4 0.00154 0.00019 -0.00175

O5 moved by 0.00002 0.01500 0.00000
Li1 -0.00166 0.01646 -0.00048
Li2 0.00015 0.00024 0.00100
Li3 -0.00218 0.00073 0.00266
Li4 0.00045 0.00002 0.00010
Li5 0.00010 0.00050 -0.00098
Li6 0.00278 -0.00370 -0.00586
Li7 -0.00064 0.00013 0.00077
Li8 -0.00057 0.00001 -0.00072
Li9 -0.00133 0.00005 -0.00181
Li10 0.00009 -0.00040 0.00062
Li11 0.00004 -0.00141 0.00065
Li12 -0.00034 -0.00045 0.00035
Li13 0.00031 -0.00012 -0.00003
Li14 0.00054 -0.00048 -0.00037
Li15 0.00007 -0.00051 0.00032
Li16 0.00083 -0.00415 0.00616
N1 -0.00021 -0.00109 -0.00034
N2 -0.00017 0.00993 -0.00376
N3 0.00014 0.00100 0.00181
N4 0.05811 0.22551 -0.09322
N5 0.00015 0.00226 0.00408
N6 0.00310 -0.01041 -0.00100
N7 0.00049 -0.00051 0.00140
N8 0.00099 -0.00593 -0.00248
O1 0.00005 0.00061 -0.00022
O2 0.00013 -0.00044 -0.00174
O3 -0.01673 -0.04161 0.04958
O4 -0.00345 0.00577 -0.00582
O5 -0.11165 -0.28898 0.15780
O6 -0.00049 -0.00035 0.00005
O7 0.00082 0.00980 0.00077
O8 0.00017 0.00039 0.00041
O9 -0.00019 -0.00105 -0.00199
O10 0.00039 -0.00077 -0.00343
O11 0.00018 -0.00164 0.00040
O12 0.00225 0.00009 0.00589
O13 -0.00113 -0.00250 0.00283
O14 -0.00008 -0.00016 -0.00034
O15 0.06852 0.07546 -0.11661
O16 0.00009 0.00004 -0.00075
O17 0.00092 -0.00251 -0.00371
O18 -0.00037 0.00178 -0.00106
O19 0.00170 0.00371 0.00258
O20 -0.00145 0.00027 0.00303
O21 -0.00010 0.00103 -0.00023
O22 -0.00005 0.00145 -0.00040
O23 -0.00177 -0.00466 -0.00004
O24 0.00056 0.00020 -0.00129
O25 -0.00030 -0.00076 -0.00121
O26 -0.00015 0.00063 -0.00114
O27 -0.00148 0.00638 0.00394
O28 0.00195 0.00109 -0.00148
O29 -0.00082 0.00316 -0.00120
O30 -0.00058 0.00101 -0.00018
O31 -0.00148 0.00222 0.00049
O32 -0.00031 0.00044 0.00001
Mg1 0.00500 0.00429 0.00536
Mg2 0.00009 -0.00110 0.00096
Mg3 -0.00086 -0.00151 0.00093
Mg4 -0.00061 0.00056 -0.00104

O5 moved by -0.00002 -0.01500 0.00000
Li1 0.00126 -0.01810 0.00041
Li2 -0.00039 -0.00032 0.00002
Li3 0.00243 -0.00094 -0.00173
Li4 -0.00036 -0.00012 -0.00019
Li5 -0.00025 -0.00037 -0.00008
Li6 -0.00202 0.00433 0.00537
Li7 -0.00010 -0.00037 -0.00026
Li8 0.00042 -0.00023 0.00111
Li9 0.00157 0.00003 0.00076
Li10 0.00023 0.00013 0.00014
Li11 -0.00017 0.00142 0.00081
Li12 0.00041 0.00061 -0.00074
Li13 -0.00018 0.00014 -0.00146
Li14 -0.00057 0.00089 0.00025
Li15 -0.00003 0.00012 -0.00021
Li16 -0.00082 0.00421 -0.00610
N1 -0.00100 0.00105 -0.00091
N2 -0.00062 -0.00762 0.00344
N3 0.00064 -0.00329 -0.00139
N4 -0.05611 -0.22435 0.08539
N5 -0.00021 -0.00308 -0.00026
N6 -0.00330 0.01045 -0.00062
N7 -0.00033 0.00055 0.00019
N8 0.00021 0.00597 0.00368
O1 0.00024 0.00003 -0.00043
O2 0.00018 0.00220 -0.00066
O3 0.01586 0.04305 -0.04623
O4 0.00372 -0.00446 0.00771
O5 0.10698 0.28726 -0.15117
O6 0.00047 0.00161 0.00012
O7 0.00007 -0.01113 -0.00086
O8 0.00069 -0.00035 0.00148
O9 0.00052 0.00156 0.00141
O10 0.00029 0.00098 0.00209
O11 -0.00051 0.00109 0.00016
O12 -0.00259 -0.00187 -0.00350
O13 0.00125 0.00202 -0.00280
O14 0.00004 0.00200 -0.00003
O15 -0.06580 -0.07450 0.11249
O16 -0.00023 0.00047 0.00067
O17 -0.00039 0.00139 0.00119
O18 -0.00061 -0.00071 -0.00010
O19 -0.00199 -0.00433 -0.00190
O20 0.00079 -0.00046 -0.00159
O21 -0.00075 -0.00108 -0.00164
O22 0.00038 -0.00030 0.00026
O23 0.00180 0.00280 0.00040
O24 -0.00001 0.00094 0.00128
O25 -0.00028 -0.00073 -0.00087
O26 -0.00004 -0.00210 -0.00063
O27 0.00208 -0.00495 -0.00189
O28 -0.00100 -0.00227 0.00270
O29 0.00122 -0.00359 0.00021
O30 -0.00036 0.00009 0.00022
O31 0.00116 -0.00335 -0.00035
O32 -0.00010 -0.00003 0.00099
Mg1 -0.00440 -0.00481 -0.00443
Mg2 0.00122 0.00045 -0.00289
Mg3 -0.00046 0.00222 0.00092
Mg4 -0.00011 -0.00024 0.00004

O5 moved by 0.00205 0.00145 0.01479
Li1 0.00119 0.00576 0.00334
Li2 -0.00066 -0.00043 -0.00222
Li3 0.00350 0.00002 -0.00406
Li4 0.00746 -0.00672 -0.00325
Li5 0.00022 -0.00084 -0.00300
Li6 -0.00041 -0.01112 0.00557
Li7 0.00017 -0.00059 -0.00220
Li8 -0.00650 -0.00485 -0.00226
Li9 0.00134 -0.00083 0.00302
Li10 0.00027 0.00036 -0.00136
Li11 0.00012 0.00025 0.00093
Li12 -0.00002 0.00073 -0.00003
Li13 -0.00042 0.00004 -0.00258
Li14 -0.00076 0.00150 0.00225
Li15 0.00003 0.00023 -0.00198
Li16 0.00005 0.00466 -0.00434
N1 -0.00223 -0.00110 -0.00649
N2 -0.00118 0.00038 0.01791
N3 0.00270 -0.00047 -0.00758
N4 -0.07835 -0.05002 0.37123
N5 0.00279 0.00124 -0.00492
N6 0.00285 0.00082 0.00561
N7 -0.00136 -0.00022 -0.00309
N8 0.00221 0.00108 0.00612
O1 0.00092 0.00312 0.00366
O2 0.00078 0.00141 0.00260
O3 -0.05643 0.02090 0.13777
O4 0.00627 -0.01027 0.01009
O5 0.16365 0.10172 -0.51729
O6 -0.00218 -0.00086 0.00324
O7 0.00080 0.00247 -0.00206
O8 0.00167 -0.00047 0.00444
O9 0.00111 0.00138 0.00429
O10 -0.00034 0.00000 0.00637
O11 0.00006 -0.00448 -0.00691
O12 0.00642 0.00917 0.00574
O13 0.00387 0.00213 -0.00882
O14 0.00045 -0.00037 0.00229
O15 -0.03519 -0.06325 0.00216
O16 -0.00192 -0.00058 0.00384
O17 -0.00172 0.00036 0.00257
O18 -0.00073 -0.00015 0.00234
O19 -0.00198 -0.00329 -0.00253
O20 -0.00280 0.00501 0.00277
O21 -0.00171 0.00084 -0.00460
O22 0.00018 0.00082 0.00145
O23 -0.00035 0.00132 -0.00262
O24 -0.00081 -0.00067 0.00440
O25 0.00012 0.00085 0.00118
O26 0.00032 -0.00092 0.00278
O27 0.00063 -0.00222 -0.00123
O28 -0.00224 -0.00542 0.00338
O29 -0.00083 -0.00044 -0.00478
O30 -0.00012 -0.00010 0.00088
O31 -0.00057 0.00031 -0.00126
O32 0.00020 -0.00025 0.00298
Mg1 -0.01024 0.00004 -0.01738
Mg2 0.00173 0.00116 -0.00535
Mg3 -0.00096 0.00058 0.00167
Mg4 -0.00110 0.00024 -0.00467

O5 moved by -0.00205 -0.00145 -0.01479
Li1 -0.00157 -0.00555 -0.00394
Li2 0.00044 0.00036 0.00328
Li3 -0.00336 -0.00015 0.00508
Li4 -0.00761 0.00681 0.00324
Li5 -0.00036 0.00097 0.00194
Li6 0.00117 0.01149 -0.00601
Li7 -0.00092 0.00036 0.00275
Li8 0.00655 0.00478 0.00263
Li9 -0.00113 0.00090 -0.00406
Li10 0.00005 -0.00064 0.00214
Li11 -0.00025 -0.00030 0.00055
Li12 0.00008 -0.00059 -0.00039
Li13 0.00057 -0.00002 0.00114
Li14 0.00074 -0.00112 -0.00238
Li15 0.00001 -0.00063 0.00212
Li16 -0.00004 -0.00464 0.00438
N1 0.00104 0.00110 0.00535
N2 0.00032 0.00185 -0.01849
N3 -0.00196 -0.00190 0.00812
N4 0.09587 0.06493 -0.41080
N5 -0.00293 -0.00219 0.00882
N6 -0.00299 -0.00097 -0.00722
N7 0.00154 0.00027 0.00473
N8 -0.00101 -0.00108 -0.00493
O1 -0.00065 -0.00254 -0.00440
O2 -0.00046 0.00032 -0.00504
O3 0.05925 -0.02034 -0.14150
O4 -0.00603 0.01157 -0.00830
O5 -0.18567 -0.11723 0.55763
O6 0.00223 0.00218 -0.00315
O7 0.00015 -0.00347 0.00205
O8 -0.00084 0.00052 -0.00261
O9 -0.00080 -0.00084 -0.00491
O10 0.00099 0.00015 -0.00781
O11 -0.00034 0.00399 0.00757
O12 -0.00666 -0.01075 -0.00321
O13 -0.00374 -0.00266 0.00895
O14 -0.00051 0.00227 -0.00272
O15 0.03574 0.06253 -0.00113
O16 0.00181 0.00111 -0.00398
O17 0.00227 -0.00144 -0.00509
O18 -0.00025 0.00126 -0.00354
O19 0.00170 0.00269 0.00323
O20 0.00212 -0.00514 -0.00131
O21 0.00087 -0.00089 0.00276
O22 0.00015 0.00029 -0.00161
O23 0.00043 -0.00315 0.00305
O24 0.00138 0.00186 -0.00448
O25 -0.00070 -0.00237 -0.00328
O26 -0.00050 -0.00050 -0.00459
O27 -0.00006 0.00377 0.00336
O28 0.00321 0.00427 -0.00221
O29 0.00124 0.00006 0.00380
O30 -0.00083 0.00119 -0.00086
O31 0.00024 -0.00144 0.00142
O32 -0.00061 0.00067 -0.00201
Mg1 0.01109 -0.00028 0.01849
Mg2 -0.00044 -0.00185 0.00351
Mg3 -0.00036 0.00009 0.00021
Mg4 0.00036 0.00008 0.00368

O6 moved by 0.01500 0.00000 0.00000
Li1 -0.00022 -0.00013 -0.00007
Li2 -0.00447 -0.00155 -0.00274
Li3 0.00062 0.00006 0.00055
Li4 0.00250 -0.00143 0.00129
Li5 -0.00114 0.00036 0.00030
Li6 0.00018 0.00035 0.00011
Li7 0.00559 0.00076 -0.00215
Li8 -0.00156 -0.00076 0.00068
Li9 0.00030 0.00025 -0.00037
Li10 -0.00171 -0.00482 0.00130
Li11 0.00052 0.00009 0.00137
Li12 -0.00083 0.00008 -0.00034
Li13 0.00014 -0.00143 -0.00084
Li14 0.00002 -0.00004 0.00007
Li15 0.00069 -0.00008 -0.00077
Li16 0.00222 -0.00003 -0.00136
N1 -0.00040 -0.00508 -0.00380
N2 0.00025 0.00095 -0.00077
N3 -0.00117 0.00255 0.00306
N4 0.00030 0.00446 0.00120
N5 0.16698 0.12461 -0.02601
N6 0.00015 -0.00033 -0.00042
N7 0.00082 -0.00169 0.00147
N8 0.00086 -0.00075 0.00059
O1 0.00285 0.00599 0.00100
O2 -0.00065 0.00096 0.00497
O3 0.00104 -0.00231 -0.00398
O4 0.00013 0.00177 0.00049
O5 0.00030 -0.00105 -0.00224
O6 -0.13578 -0.20156 0.05805
O7 0.00052 -0.00027 -0.00016
O8 0.00083 0.00137 0.00129
O9 -0.00070 0.00013 -0.00106
O10 0.00157 -0.00040 -0.00117
O11 0.00083 0.00027 0.00198
O12 -0.00008 -0.00195 0.00095
O13 -0.00047 -0.00033 0.00057
O14 0.00675 -0.00204 0.00022
O15 -0.00042 -0.00197 -0.00036
O16 0.00466 -0.00162 -0.00070
O17 -0.04161 0.01365 0.01071
O18 0.00046 0.00117 -0.00121
O19 -0.00024 0.00003 0.00056
O20 -0.00027 -0.00097 -0.00032
O21 -0.00051 0.00023 -0.00113
O22 -0.00150 0.00394 0.00063
O23 0.00019 -0.00084 0.00033
O24 -0.00765 0.06820 -0.04186
O25 0.00098 -0.00437 0.00043
O26 -0.00214 0.00141 -0.00397
O27 0.00028 0.00071 0.00095
O28 0.00066 0.00037 0.00017
O29 0.00010 -0.00011 -0.00083
O30 0.00008 0.00127 -0.00006
O31 -0.00036 -0.00002 -0.00004
O32 -0.00102 -0.00047 0.00005
Mg1 -0.00058 -0.00027 0.00020
Mg2 0.00042 -0.00091 -0.00087
Mg3 -0.00167 0.00005 0.00246
Mg4 0.00233 0.00354 0.00161

O6 moved by -0.01500 0.00000 0.00000
Li1 -0.00009 0.00041 -0.00069
Li2 0.00430 0.00152 0.00384
Li3 -0.00048 -0.00020 0.00051
Li4 -0.00246 0.00146 -0.00156
Li5 0.00101 -0.00024 -0.00136
Li6 0.00056 -0.00012 -0.00064
Li7 -0.00629 -0.00107 0.00258
Li8 0.00149 0.00063 -0.00030
Li9 -0.00008 -0.00018 -0.00066
Li10 0.00203 0.00462 -0.00057
Li11 -0.00066 -0.00010 0.00010
Li12 0.00099 0.00011 -0.00001
Li13 -0.00001 0.00147 -0.00063
Li14 -0.00006 0.00043 -0.00019
Li15 -0.00067 -0.00033 0.00092
Li16 -0.00228 0.00006 0.00144
N1 -0.00082 0.00511 0.00258
N2 -0.00101 0.00130 0.00028
N3 0.00182 -0.00501 -0.00276
N4 -0.00021 -0.00365 -0.00507
N5 -0.16870 -0.12325 0.02924
N6 -0.00033 0.00030 -0.00120
N7 -0.00068 0.00187 0.00021
N8 0.00034 0.00080 0.00063
O1 -0.00258 -0.00543 -0.00169
O2 0.00101 0.00078 -0.00745
O3 -0.00158 0.00345 0.00660
O4 0.00006 -0.00034 0.00129
O5 -0.00086 -0.00009 0.00230
O6 0.13909 0.20055 -0.05621
O7 0.00043 -0.00083 0.00013
O8 0.00002 -0.00136 0.00059
O9 0.00103 0.00045 0.00054
O10 -0.00092 0.00058 -0.00029
O11 -0.00112 -0.00075 -0.00129
O12 -0.00024 0.00022 0.00147
O13 0.00059 -0.00016 -0.00045
O14 -0.00680 0.00405 -0.00062
O15 0.00042 0.00071 0.00021
O16 -0.00495 0.00223 0.00059
O17 0.04157 -0.01564 -0.01352
O18 -0.00146 -0.00009 0.00005
O19 -0.00005 -0.00067 0.00011
O20 -0.00040 0.00081 0.00177
O21 -0.00034 -0.00028 -0.00075
O22 0.00185 -0.00284 -0.00077
O23 -0.00015 -0.00099 0.00005
O24 0.00715 -0.06614 0.04119
O25 -0.00150 0.00269 -0.00255
O26 0.00197 -0.00287 0.00222
O27 0.00030 0.00079 0.00114
O28 0.00033 -0.00148 0.00100
O29 0.00031 -0.00030 -0.00016
O30 -0.00104 -0.00029 0.00010
O31 0.00004 -0.00114 0.00019
O32 0.00062 0.00086 0.00094
Mg1 0.00132 -0.00006 0.00082
Mg2 0.00089 0.00023 -0.00100
Mg3 0.00037 0.00064 -0.00060
Mg4 -0.00310 -0.00325 -0.00261

O6 moved by 0.00002 0.01500 0.00000
Li1 -0.00012 -0.00010 0.00001
Li2 -0.00481 -0.00023 -0.00394
Li3 0.00053 0.00027 0.00001
Li4 -0.00113 -0.00170 0.00349
Li5 -0.00204 0.00121 0.00191
Li6 0.00020 0.00033 0.00006
Li7 0.00420 0.00509 -0.00976
Li8 0.00046 -0.00036 0.00263
Li9 0.00031 0.00048 -0.00033
Li10 -0.00094 -0.01007 0.00246
Li11 0.00062 0.00017 0.00174
Li12 -0.00791 -0.00541 -0.00465
Li13 -0.00020 -0.00218 -0.00183
Li14 -0.00008 -0.00029 0.00030
Li15 0.00070 -0.00106 -0.00137
Li16 0.00719 -0.00432 -0.00382
N1 0.00045 -0.01278 -0.00738
N2 -0.00060 0.00907 0.00222
N3 0.00018 0.01782 0.00267
N4 0.00112 0.00637 0.00082
N5 0.13449 0.57387 -0.03321
N6 0.00060 -0.00166 -0.00013
N7 0.00456 -0.01993 -0.00181
N8 0.00116 -0.00390 -0.00074
O1 0.00623 0.01171 0.00319
O2 0.00017 -0.00174 0.00653
O3 0.00013 -0.00366 -0.00223
O4 0.00007 0.00243 0.00048
O5 -0.00011 -0.00157 -0.00148
O6 -0.21527 -0.79926 0.05695
O7 0.00018 0.00051 -0.00053
O8 0.00065 0.00286 0.00155
O9 0.00059 -0.00516 -0.00506
O10 0.00007 -0.00178 0.00131
O11 -0.00084 -0.00467 -0.00430
O12 -0.00007 -0.00269 0.00096
O13 0.00020 -0.00130 -0.00124
O14 -0.00221 -0.00851 0.00016
O15 -0.00136 -0.00324 0.00058
O16 0.00107 -0.00343 0.00245
O17 0.02698 0.13246 0.06942
O18 0.00098 0.00369 -0.00196
O19 0.00007 0.00224 0.00268
O20 -0.00027 -0.00152 -0.00112
O21 -0.00066 0.00086 -0.00089
O22 -0.00325 0.00821 0.00087
O23 0.00015 -0.00506 0.00114
O24 0.06053 0.07659 -0.08073
O25 -0.00777 0.01607 0.00115
O26 -0.00269 0.00315 -0.00485
O27 0.00024 0.00147 0.00113
O28 0.00067 0.00117 0.00027
O29 -0.00011 0.00025 -0.00118
O30 -0.00107 0.01353 -0.00093
O31 -0.00069 0.00263 -0.00045
O32 -0.00485 0.01123 0.00185
Mg1 -0.00037 -0.00034 -0.00033
Mg2 0.00116 -0.00237 -0.00287
Mg3 -0.00187 -0.00037 0.00334
Mg4 0.00439 0.00493 0.00481

O6 moved by -0.00002 -0.01500 0.00000
Li1 -0.00019 0.00037 -0.00077
Li2 0.00454 0.00011 0.00495
Li3 -0.00038 -0.00040 0.00105
Li4 0.00110 0.00122 -0.00280
Li5 0.00185 -0.00105 -0.00291
Li6 0.00054 -0.00008 -0.00058
Li7 -0.00476 -0.00539 0.00994
Li8 -0.00052 0.00018 -0.00220
Li9 -0.00008 -0.00040 -0.00071
Li10 0.00126 0.00966 -0.00166
Li11 -0.00076 -0.00019 -0.00027
Li12 0.00779 0.00545 0.00417
Li13 0.00032 0.00217 0.00035
Li14 0.00004 0.00067 -0.00042
Li15 -0.00067 0.00067 0.00150
Li16 -0.00702 0.00428 0.00379
N1 -0.00169 0.01259 0.00610
N2 -0.00016 -0.00657 -0.00265
N3 0.00049 -0.01986 -0.00201
N4 -0.00100 -0.00533 -0.00457
N5 -0.11210 -0.50631 0.03160
N6 -0.00076 0.00158 -0.00150
N7 -0.00431 0.01975 0.00338
N8 0.00004 0.00386 0.00189
O1 -0.00600 -0.01112 -0.00378
O2 0.00017 0.00349 -0.00884
O3 -0.00061 0.00467 0.00459
O4 0.00013 -0.00096 0.00131
O5 -0.00044 0.00039 0.00146
O6 0.18852 0.72559 -0.05184
O7 0.00077 -0.00159 0.00050
O8 0.00019 -0.00277 0.00030
O9 -0.00026 0.00558 0.00433
O10 0.00059 0.00193 -0.00274
O11 0.00048 0.00404 0.00477
O12 -0.00025 0.00092 0.00146
O13 -0.00007 0.00077 0.00132
O14 0.00212 0.01026 -0.00054
O15 0.00132 0.00189 -0.00071
O16 -0.00108 0.00386 -0.00257
O17 -0.02473 -0.12786 -0.06920
O18 -0.00194 -0.00256 0.00075
O19 -0.00036 -0.00279 -0.00192
O20 -0.00040 0.00133 0.00254
O21 -0.00018 -0.00090 -0.00095
O22 0.00357 -0.00701 -0.00102
O23 -0.00010 0.00310 -0.00072
O24 -0.05769 -0.07338 0.07806
O25 0.00734 -0.01768 -0.00308
O26 0.00246 -0.00454 0.00302
O27 0.00034 0.00005 0.00098
O28 0.00031 -0.00224 0.00091
O29 0.00052 -0.00065 0.00019
O30 0.00010 -0.01235 0.00096
O31 0.00035 -0.00371 0.00061
O32 0.00446 -0.01092 -0.00097
Mg1 0.00109 0.00000 0.00133
Mg2 0.00016 0.00166 0.00100
Mg3 0.00056 0.00105 -0.00145
Mg4 -0.00503 -0.00454 -0.00574

O6 moved by 0.00205 0.00145 0.01479
Li1 -0.00008 0.00048 -0.00125
Li2 -0.00212 -0.00142 0.00015
Li3 0.00055 -0.00026 -0.00110
Li4 0.00125 -0.00227 0.01331
Li5 0.00075 0.00010 -0.00227
Li6 0.00044 -0.00017 -0.00137
Li7 0.00152 -0.00343 0.00412
Li8 -0.00044 0.00046 0.00118
Li9 0.00004 -0.00009 -0.00181
Li10 -0.00097 0.00355 0.00003
Li11 0.00015 0.00004 0.00007
Li12 -0.00342 -0.00126 -0.00072
Li13 0.00000 -0.00075 -0.00103
Li14 -0.00003 0.00035 -0.00110
Li15 0.00037 0.00035 0.00036
Li16 0.00369 -0.00154 -0.00104
N1 0.00023 -0.00185 0.00027
N2 0.00141 -0.00072 -0.00515
N3 0.00004 0.00046 0.00838
N4 0.00044 -0.00156 -0.00585
N5 0.00489 0.03580 0.18872
N6 -0.00058 0.00006 -0.00194
N7 0.00188 -0.00044 0.00499
N8 -0.00018 -0.00015 -0.00150
O1 0.00043 0.00100 -0.00114
O2 0.00267 0.00299 0.00819
O3 -0.00344 0.00282 0.00628
O4 0.00019 0.00106 0.00269
O5 -0.00057 -0.00077 0.00283
O6 0.01819 -0.04583 -0.22018
O7 0.00060 -0.00095 0.00021
O8 -0.00002 0.00089 -0.00035
O9 0.00026 -0.00165 -0.00384
O10 -0.00087 0.00115 0.00098
O11 0.00196 0.00215 0.00581
O12 0.00014 -0.00129 0.00324
O13 -0.00117 -0.00058 0.00263
O14 0.00107 -0.00002 -0.00177
O15 -0.00047 -0.00042 0.00080
O16 0.00264 -0.00044 -0.00304
O17 0.01718 0.10907 -0.00334
O18 -0.00125 -0.00102 0.00093
O19 0.00013 0.00093 0.00196
O20 -0.00049 -0.00042 0.00305
O21 0.00016 -0.00023 0.00058
O22 -0.00097 0.00250 -0.00047
O23 0.00021 -0.00034 0.00136
O24 -0.04437 -0.09533 0.00645
O25 0.00074 -0.00429 -0.00259
O26 0.00051 -0.00168 0.00010
O27 0.00049 0.00126 0.00157
O28 0.00060 -0.00038 0.00214
O29 0.00030 -0.00036 0.00035
O30 -0.00038 0.00105 -0.00154
O31 -0.00017 -0.00069 0.00080
O32 -0.00137 0.00240 -0.00177
Mg1 -0.00052 -0.00027 -0.00218
Mg2 0.00070 -0.00063 -0.00135
Mg3 -0.00101 0.00066 -0.00066
Mg4 -0.00197 0.00192 -0.00417

O6 moved by -0.00205 -0.00145 -0.01479
Li1 -0.00024 -0.00020 0.00048
Li2 0.00190 0.00136 0.00095
Li3 -0.00040 0.00012 0.00216
Li4 -0.00126 0.00160 -0.01278
Li5 -0.00087 0.00003 0.00119
Li6 0.00031 0.00041 0.00083
Li7 -0.00191 0.00296 -0.00428
Li8 0.00037 -0.00062 -0.00082
Li9 0.00019 0.00016 0.00077
Li10 0.00130 -0.00370 0.00072
Li11 -0.00029 -0.00005 0.00139
Li12 0.00356 0.00147 0.00035
Li13 0.00012 0.00078 -0.00044
Li14 -0.00001 0.00005 0.00097
Li15 -0.00034 -0.00073 -0.00021
Li16 -0.00375 0.00163 0.00112
N1 -0.00143 0.00202 -0.00131
N2 -0.00216 0.00295 0.00462
N3 0.00072 -0.00296 -0.00794
N4 -0.00036 0.00237 0.00198
N5 -0.00623 -0.04107 -0.18459
N6 0.00040 -0.00009 0.00030
N7 -0.00173 0.00070 -0.00324
N8 0.00138 0.00020 0.00270
O1 -0.00023 -0.00053 0.00042
O2 -0.00237 -0.00127 -0.01080
O3 0.00282 -0.00168 -0.00365
O4 0.00001 0.00037 -0.00090
O5 0.00002 -0.00038 -0.00277
O6 -0.01799 0.04913 0.22005
O7 0.00035 -0.00016 -0.00023
O8 0.00087 -0.00085 0.00218
O9 0.00007 0.00222 0.00329
O10 0.00154 -0.00095 -0.00245
O11 -0.00218 -0.00261 -0.00502
O12 -0.00046 -0.00044 -0.00080
O13 0.00128 0.00008 -0.00249
O14 -0.00110 0.00198 0.00136
O15 0.00047 -0.00084 -0.00095
O16 -0.00283 0.00101 0.00290
O17 -0.01683 -0.10805 0.00026
O18 0.00024 0.00207 -0.00209
O19 -0.00043 -0.00157 -0.00128
O20 -0.00018 0.00026 -0.00158
O21 -0.00100 0.00018 -0.00244
O22 0.00134 -0.00145 0.00031
O23 -0.00016 -0.00147 -0.00096
O24 0.04584 0.09753 -0.00609
O25 -0.00123 0.00263 0.00047
O26 -0.00066 0.00017 -0.00183
O27 0.00009 0.00023 0.00054
O28 0.00039 -0.00072 -0.00095
O29 0.00011 -0.00006 -0.00132
O30 -0.00058 -0.00006 0.00156
O31 -0.00016 -0.00047 -0.00065
O32 0.00096 -0.00200 0.00270
Mg1 0.00124 -0.00007 0.00318
Mg2 0.00061 -0.00005 -0.00050
Mg3 -0.00029 0.00004 0.00250
Mg4 0.00118 -0.00162 0.00309

O7 moved by 0.01500 0.00000 0.00000
Li1 0.00698 0.00030 0.00461
Li2 -0.00005 -0.00004 0.00038
Li3 0.00009 0.00129 0.00061
Li4 -0.00155 0.00060 -0.00042
Li5 -0.00054 0.00024 -0.00129
Li6 -0.00142 0.00456 -0.00145
Li7 -0.00045 0.00032 -0.00002
Li8 0.00245 0.00121 -0.00088
Li9 0.00076 -0.00003 0.00023
Li10 0.00015 -0.00051 0.00004
Li11 -0.00102 -0.00026 -0.00005
Li12 0.00208 0.00007 0.00116
Li13 -0.00065 0.00006 -0.00054
Li14 -0.00380 0.00143 0.00291
Li15 0.00001 -0.00020 -0.00009
Li16 -0.00065 -0.00001 0.00009
N1 -0.00005 0.00053 -0.00016
N2 -0.00020 0.00608 0.00285
N3 0.00058 -0.00050 0.00031
N4 0.00073 0.00188 -0.00278
N5 0.00021 -0.00009 0.00151
N6 0.16197 -0.11611 0.02734
N7 0.00036 -0.00409 -0.00219
N8 -0.00140 -0.00239 -0.00214
O1 0.00121 -0.00034 -0.00220
O2 0.00010 -0.00007 -0.00075
O3 0.00080 0.00411 0.00001
O4 0.00111 0.00122 0.00136
O5 -0.00109 -0.00019 0.00042
O6 0.00006 0.00035 0.00022
O7 -0.12884 0.18765 -0.06099
O8 -0.00007 0.00001 0.00054
O9 0.00008 -0.00007 -0.00053
O10 0.00006 -0.00080 -0.00039
O11 0.00257 -0.00592 -0.00097
O12 0.00066 -0.00142 0.00179
O13 0.00049 -0.00153 -0.00028
O14 -0.00021 0.00048 -0.00011
O15 0.00055 -0.00117 0.00001
O16 -0.00010 0.00005 0.00003
O17 0.00024 -0.00050 -0.00114
O18 -0.00081 0.00156 0.00034
O19 -0.00099 -0.00049 0.00078
O20 -0.00264 -0.00203 0.00367
O21 0.00444 0.00167 -0.00011
O22 0.00039 0.00030 -0.00019
O23 -0.00156 -0.00423 -0.00047
O24 0.00014 0.00047 0.00037
O25 0.00113 0.00200 0.00412
O26 -0.00004 0.00024 -0.00057
O27 -0.04227 -0.01052 -0.00960
O28 -0.00071 -0.00060 -0.00521
O29 -0.01005 -0.06565 0.04072
O30 -0.00090 0.00195 0.00030
O31 0.00673 0.00165 -0.00033
O32 0.00030 0.00074 0.00259
Mg1 0.00024 0.00029 0.00045
Mg2 0.00200 -0.00058 -0.00105
Mg3 0.00185 -0.00295 -0.00122
Mg4 0.00055 -0.00001 -0.00162

O7 moved by -0.01500 0.00000 0.00000
Li1 -0.00727 0.00006 -0.00523
Li2 -0.00018 -0.00004 0.00066
Li3 0.00005 -0.00145 0.00045
Li4 0.00154 -0.00065 0.00038
Li5 0.00041 -0.00010 0.00024
Li6 0.00217 -0.00439 0.00096
Li7 -0.00029 -0.00057 0.00055
Li8 -0.00247 -0.00143 0.00148
Li9 -0.00054 0.00012 -0.00128
Li10 0.00016 0.00024 0.00073
Li11 0.00091 0.00026 0.00153
Li12 -0.00208 0.00007 -0.00158
Li13 0.00078 -0.00005 -0.00094
Li14 0.00382 -0.00108 -0.00310
Li15 0.00002 -0.00019 0.00021
Li16 0.00075 0.00001 -0.00007
N1 -0.00115 -0.00048 -0.00103
N2 -0.00057 -0.00382 -0.00331
N3 0.00019 -0.00184 0.00015
N4 -0.00066 -0.00115 -0.00113
N5 -0.00031 -0.00078 0.00233
N6 -0.16385 0.11464 -0.02841
N7 -0.00019 0.00420 0.00384
N8 0.00250 0.00257 0.00352
O1 -0.00089 0.00091 0.00142
O2 0.00022 0.00183 -0.00168
O3 -0.00129 -0.00284 0.00254
O4 -0.00094 0.00022 0.00043
O5 0.00055 -0.00094 -0.00040
O6 -0.00004 0.00094 -0.00008
O7 0.13311 -0.18741 0.05936
O8 0.00091 0.00002 0.00131
O9 0.00024 0.00061 -0.00005
O10 0.00060 0.00099 -0.00105
O11 -0.00291 0.00545 0.00158
O12 -0.00099 -0.00031 0.00063
O13 -0.00036 0.00106 0.00037
O14 0.00016 0.00141 -0.00028
O15 -0.00057 0.00001 -0.00015
O16 -0.00003 0.00046 -0.00012
O17 0.00030 -0.00060 -0.00138
O18 -0.00018 -0.00049 -0.00152
O19 0.00070 -0.00019 -0.00018
O20 0.00200 0.00186 -0.00225
O21 -0.00544 -0.00182 -0.00175
O22 -0.00007 0.00080 0.00005
O23 0.00163 0.00240 0.00086
O24 0.00042 0.00069 -0.00040
O25 -0.00172 -0.00353 -0.00631
O26 -0.00015 -0.00171 -0.00121
O27 0.04235 0.01294 0.01198
O28 0.00174 -0.00048 0.00644
O29 0.00939 0.06444 -0.04112
O30 -0.00004 -0.00087 -0.00026
O31 -0.00700 -0.00292 0.00048
O32 -0.00072 -0.00034 -0.00163
Mg1 0.00050 -0.00065 0.00055
Mg2 -0.00069 -0.00011 -0.00083
Mg3 -0.00320 0.00368 0.00309
Mg4 -0.00131 0.00036 0.00063

O7 moved by 0.00002 0.01500 0.00000
Li1 -0.00372 0.00578 -0.00829
Li2 -0.00018 -0.00035 0.00087
Li3 0.00038 -0.00211 -0.00055
Li4 -0.00057 -0.00035 0.00238
Li5 0.00044 -0.00031 0.00069
Li6 0.00142 -0.00942 0.00213
Li7 -0.00027 -0.00052 0.00066
Li8 0.00109 -0.00128 0.00276
Li9 -0.00055 -0.00089 -0.00188
Li10 -0.00002 0.00018 0.00070
Li11 0.00183 0.00116 0.00310
Li12 -0.00711 -0.00417 -0.00403
Li13 0.00043 -0.00012 -0.00119
Li14 0.00403 0.00013 -0.00429
Li15 0.00017 0.00008 0.00027
Li16 0.00788 -0.00523 -0.00439
N1 -0.00020 0.00752 0.00201
N2 -0.00139 -0.01164 -0.00691
N3 -0.00007 -0.00512 -0.00128
N4 -0.00466 -0.01940 -0.00479
N5 -0.00076 -0.00203 0.00264
N6 -0.10290 0.50115 -0.03185
N7 -0.00096 0.00605 0.00343
N8 0.00060 0.01894 0.00279
O1 0.00076 -0.00405 -0.00500
O2 0.00036 0.00265 -0.00194
O3 0.00705 0.01748 0.00349
O4 0.00045 -0.00113 0.00303
O5 0.00415 0.00992 0.00144
O6 0.00028 0.00168 -0.00047
O7 0.17576 -0.72319 0.05296
O8 0.00016 -0.00091 -0.00057
O9 -0.00008 0.00290 0.00221
O10 0.00042 0.00156 -0.00078
O11 -0.00645 0.01128 0.00374
O12 -0.00158 0.00213 -0.00012
O13 -0.00022 0.00255 0.00063
O14 0.00049 0.00416 -0.00067
O15 0.00077 0.01226 -0.00088
O16 0.00009 0.00110 0.00016
O17 0.00035 0.00014 -0.00124
O18 -0.00030 -0.00127 -0.00213
O19 -0.00049 -0.00571 -0.00428
O20 0.00277 0.00353 -0.00317
O21 -0.00140 -0.00381 0.00167
O22 0.00000 -0.00336 0.00075
O23 0.00341 0.00675 0.00109
O24 0.00065 0.00104 -0.00077
O25 -0.00072 -0.00487 -0.00439
O26 -0.00005 -0.00232 -0.00143
O27 -0.02244 0.12988 0.06877
O28 0.00087 -0.00329 0.00804
O29 -0.05622 0.07418 -0.07990
O30 0.00092 -0.00213 0.00065
O31 0.00269 -0.00993 0.00039
O32 -0.00031 -0.00083 -0.00085
Mg1 -0.00019 -0.00217 -0.00138
Mg2 -0.00008 0.00030 -0.00181
Mg3 -0.00535 0.00496 0.00640
Mg4 -0.00140 0.00048 0.00136

O7 moved by -0.00002 -0.01500 0.00000
Li1 0.00362 -0.00543 0.00792
Li2 -0.00005 0.00029 0.00016
Li3 -0.00024 0.00199 0.00161
Li4 0.00058 0.00035 -0.00247
Li5 -0.00058 0.00045 -0.00176
Li6 -0.00068 0.00978 -0.00270
Li7 -0.00047 0.00030 -0.00013
Li8 -0.00119 0.00159 -0.00313
Li9 0.00078 0.00096 0.00084
Li10 0.00034 -0.00046 0.00005
Li11 -0.00201 -0.00119 -0.00168
Li12 0.00735 0.00438 0.00373
Li13 -0.00031 0.00012 -0.00028
Li14 -0.00410 0.00030 0.00420
Li15 -0.00014 -0.00048 -0.00015
Li16 -0.00806 0.00536 0.00454
N1 -0.00101 -0.00773 -0.00328
N2 0.00057 0.01412 0.00650
N3 0.00083 0.00287 0.00182
N4 0.00483 0.02048 0.00100
N5 0.00067 0.00120 0.00122
N6 0.12381 -0.56969 0.03616
N7 0.00115 -0.00618 -0.00191
N8 0.00052 -0.01920 -0.00176
O1 -0.00051 0.00478 0.00446
O2 -0.00003 -0.00092 -0.00049
O3 -0.00744 -0.01627 -0.00113
O4 -0.00026 0.00260 -0.00126
O5 -0.00469 -0.01099 -0.00131
O6 -0.00027 -0.00042 0.00061
O7 -0.19996 0.79728 -0.05851
O8 0.00069 0.00098 0.00247
O9 0.00040 -0.00244 -0.00290
O10 0.00023 -0.00141 -0.00067
O11 0.00607 -0.01177 -0.00323
O12 0.00129 -0.00392 0.00258
O13 0.00034 -0.00309 -0.00051
O14 -0.00054 -0.00235 0.00026
O15 -0.00079 -0.01362 0.00074
O16 -0.00021 -0.00060 -0.00030
O17 0.00019 -0.00127 -0.00130
O18 -0.00070 0.00238 0.00099
O19 0.00021 0.00520 0.00508
O20 -0.00347 -0.00376 0.00467
O21 0.00067 0.00384 -0.00353
O22 0.00032 0.00459 -0.00092
O23 -0.00337 -0.00868 -0.00070
O24 -0.00009 0.00012 0.00073
O25 0.00020 0.00347 0.00246
O26 -0.00014 0.00089 -0.00035
O27 0.02462 -0.13420 -0.06939
O28 0.00013 0.00221 -0.00697
O29 0.05884 -0.07667 0.08157
O30 -0.00190 0.00329 -0.00063
O31 -0.00308 0.00891 -0.00026
O32 -0.00009 0.00127 0.00189
Mg1 0.00093 0.00185 0.00239
Mg2 0.00142 -0.00100 -0.00006
Mg3 0.00413 -0.00433 -0.00460
Mg4 0.00065 -0.00014 -0.00237

O7 moved by 0.00205 0.00145 0.01479
Li1 0.00269 -0.00123 0.01142
Li2 -0.00010 0.00025 -0.00051
Li3 0.00011 -0.00041 0.00025
Li4 0.00002 0.00073 0.00087
Li5 -0.00010 0.00029 -0.00158
Li6 0.00091 0.00497 -0.00126
Li7 -0.00046 0.00020 -0.00073
Li8 -0.00051 -0.00152 0.01277
Li9 -0.00006 0.00056 0.00002
Li10 0.00023 -0.00043 -0.00085
Li11 -0.00112 -0.00005 -0.00120
Li12 -0.00312 -0.00148 -0.00092
Li13 0.00033 -0.00002 -0.00199
Li14 0.00079 -0.00069 0.00027
Li15 -0.00005 -0.00041 -0.00123
Li16 0.00325 -0.00134 -0.00042
N1 -0.00225 -0.00190 -0.00531
N2 -0.00112 0.00044 0.00139
N3 0.00123 -0.00120 -0.00188
N4 -0.00147 0.00021 0.00173
N5 0.00048 -0.00028 0.00075
N6 0.04039 0.00560 0.19341
N7 -0.00035 -0.00299 -0.00400
N8 0.00046 0.00092 0.00786
O1 -0.00178 0.00258 0.00481
O2 0.00013 0.00075 0.00052
O3 -0.00083 -0.00176 -0.00061
O4 0.00162 0.00188 0.00285
O5 0.00056 0.00128 -0.00198
O6 -0.00010 0.00020 0.00032
O7 -0.05914 0.00592 -0.24307
O8 0.00155 -0.00024 0.00331
O9 -0.00013 0.00147 0.00130
O10 0.00033 0.00014 0.00110
O11 0.00019 -0.00097 -0.00082
O12 0.00096 -0.00252 0.00292
O13 0.00060 0.00029 -0.00133
O14 -0.00008 0.00071 0.00053
O15 0.00006 -0.00035 -0.00158
O16 -0.00063 0.00000 0.00152
O17 0.00007 -0.00004 -0.00075
O18 -0.00023 0.00054 0.00217
O19 -0.00045 -0.00225 -0.00305
O20 -0.00158 -0.00154 0.00250
O21 -0.00183 -0.00027 -0.00363
O22 0.00003 0.00118 0.00102
O23 0.00073 0.00017 -0.00039
O24 0.00013 0.00042 0.00087
O25 0.00328 0.00217 0.00532
O26 -0.00031 -0.00077 0.00103
O27 -0.02608 0.10522 -0.00412
O28 -0.00167 0.00151 0.00820
O29 0.04186 -0.11640 0.01840
O30 -0.00011 0.00110 0.00098
O31 0.00065 -0.00090 -0.00160
O32 0.00022 0.00010 0.00397
Mg1 0.00036 -0.00032 0.00001
Mg2 0.00019 -0.00075 -0.00419
Mg3 0.00160 0.00108 -0.00327
Mg4 -0.00036 0.00016 -0.00213

O7 moved by -0.00205 -0.00145 -0.01479
Li1 -0.00235 0.00198 -0.01089
Li2 -0.00013 -0.00033 0.00155
Li3 0.00004 0.00026 0.00080
Li4 -0.00003 -0.00075 -0.00090
Li5 -0.00004 -0.00015 0.00053
Li6 -0.00014 -0.00484 0.00074
Li7 -0.00028 -0.00044 0.00126
Li8 0.00051 0.00204 -0.01295
Li9 0.00028 -0.00049 -0.00108
Li10 0.00009 0.00015 0.00162
Li11 0.00101 0.00005 0.00270
Li12 0.00311 0.00157 0.00048
Li13 -0.00022 0.00003 0.00053
Li14 -0.00081 0.00108 -0.00045
Li15 0.00009 0.00003 0.00136
Li16 -0.00317 0.00130 0.00044
N1 0.00106 0.00197 0.00414
N2 0.00036 0.00166 -0.00203
N3 -0.00047 -0.00115 0.00235
N4 0.00154 0.00042 -0.00573
N5 -0.00059 -0.00060 0.00311
N6 -0.04150 -0.00131 -0.19558
N7 0.00050 0.00312 0.00566
N8 0.00073 -0.00071 -0.00663
O1 0.00214 -0.00202 -0.00564
O2 0.00020 0.00100 -0.00296
O3 0.00038 0.00303 0.00317
O4 -0.00143 -0.00046 -0.00104
O5 -0.00112 -0.00245 0.00207
O6 0.00011 0.00109 -0.00019
O7 0.05924 -0.00855 0.24271
O8 -0.00071 0.00028 -0.00147
O9 0.00045 -0.00092 -0.00189
O10 0.00032 0.00004 -0.00255
O11 -0.00061 0.00060 0.00145
O12 -0.00129 0.00081 -0.00049
O13 -0.00047 -0.00078 0.00147
O14 0.00003 0.00118 -0.00093
O15 -0.00008 -0.00082 0.00146
O16 0.00051 0.00052 -0.00163
O17 0.00047 -0.00106 -0.00178
O18 -0.00077 0.00054 -0.00336
O19 0.00017 0.00158 0.00369
O20 0.00096 0.00141 -0.00109
O21 0.00097 0.00018 0.00179
O22 0.00029 -0.00010 -0.00116
O23 -0.00064 -0.00194 0.00080
O24 0.00043 0.00075 -0.00092
O25 -0.00398 -0.00373 -0.00760
O26 0.00013 -0.00069 -0.00283
O27 0.02686 -0.10529 0.00679
O28 0.00265 -0.00260 -0.00693
O29 -0.04055 0.11370 -0.01938
O30 -0.00082 -0.00003 -0.00095
O31 -0.00097 -0.00033 0.00176
O32 -0.00063 0.00030 -0.00302
Mg1 0.00038 -0.00003 0.00097
Mg2 0.00114 0.00006 0.00232
Mg3 -0.00296 -0.00037 0.00522
Mg4 -0.00039 0.00018 0.00115

O8 moved by 0.01500 0.00000 0.00000
Li1 -0.00029 -0.00009 -0.00156
Li2 0.00368 0.00209 0.00063
Li3 -0.00065 -0.00004 -0.00020
Li4 -0.00272 -0.00098 -0.00076
Li5 0.00005 -0.00005 -0.00063
Li6 0.00037 0.00036 -0.00119
Li7 -0.00214 0.00070 0.00069
Li8 0.00321 -0.00198 0.00114
Li9 0.00007 0.00025 -0.00104
Li10 -0.00257 -0.00094 0.00121
Li11 0.00101 -0.00031 -0.00019
Li12 0.00032 0.00007 0.00043
Li13 0.00099 -0.00078 0.00012
Li14 0.00013 -0.00002 -0.00082
Li15 0.00665 -0.00408 0.00172
Li16 -0.00096 0.00363 -0.00418
N1 0.18107 -0.05577 0.12653
N2 -0.00006 0.00131 -0.00121
N3 0.00087 0.00317 0.00248
N4 0.00086 0.00046 -0.00394
N5 -0.00045 0.00023 0.00435
N6 -0.00164 -0.00068 -0.00537
N7 -0.00002 0.00171 0.00556
N8 0.00007 0.00002 -0.00133
O1 -0.02520 0.01055 0.04876
O2 0.00011 0.00169 -0.00299
O3 -0.00053 0.00147 0.00255
O4 -0.00059 0.00084 0.00363
O5 -0.00065 -0.00083 0.00136
O6 0.00041 0.00087 -0.00046
O7 -0.00002 -0.00081 0.00123
O8 -0.16692 0.11006 -0.22385
O9 -0.00135 -0.00415 -0.00264
O10 0.00244 -0.00400 0.00410
O11 -0.00030 0.00003 0.00071
O12 -0.00096 -0.00117 0.00229
O13 -0.00012 -0.00041 0.00069
O14 -0.00095 -0.00345 -0.00078
O15 -0.00009 -0.00088 0.00055
O16 -0.00047 -0.00083 -0.00111
O17 0.00121 -0.00149 -0.00255
O18 0.00290 0.00610 0.00495
O19 0.00086 0.00042 0.00133
O20 0.00070 -0.00028 0.00196
O21 -0.00028 -0.00031 0.00033
O22 -0.00716 -0.06149 0.05096
O23 -0.00009 -0.00130 0.00043
O24 0.00104 0.00090 -0.00145
O25 0.00037 -0.00104 -0.00187
O26 0.00069 -0.00213 -0.00340
O27 -0.00105 0.00152 0.00454
O28 0.00138 -0.00034 0.00212
O29 0.00143 -0.00051 0.00178
O30 0.00439 -0.00050 -0.00194
O31 0.00043 -0.00071 0.00066
O32 0.00509 0.00145 -0.00293
Mg1 0.00162 0.00050 -0.00139
Mg2 -0.00330 0.00091 -0.00907
Mg3 -0.00260 0.00028 -0.00075
Mg4 -0.00032 0.00077 -0.00020

O8 moved by -0.01500 0.00000 0.00000
Li1 -0.00003 0.00036 0.00081
Li2 -0.00384 -0.00240 0.00039
Li3 0.00077 -0.00010 0.00126
Li4 0.00280 0.00101 0.00072
Li5 -0.00019 0.00019 -0.00043
Li6 0.00037 -0.00012 0.00067
Li7 0.00139 -0.00096 -0.00016
Li8 -0.00333 0.00182 -0.00075
Li9 0.00016 -0.00019 0.00002
Li10 0.00291 0.00069 -0.00045
Li11 -0.00115 0.00030 0.00168
Li12 -0.00025 0.00009 -0.00085
Li13 -0.00086 0.00079 -0.00159
Li14 -0.00017 0.00041 0.00071
Li15 -0.00667 0.00366 -0.00162
Li16 0.00094 -0.00366 0.00428
N1 -0.18185 0.05302 -0.12137
N2 -0.00071 0.00101 0.00074
N3 -0.00009 -0.00548 -0.00201
N4 -0.00078 0.00041 0.00013
N5 0.00036 -0.00111 -0.00055
N6 0.00147 0.00065 0.00380
N7 0.00003 -0.00176 -0.00396
N8 0.00116 0.00001 0.00258
O1 0.02443 -0.01005 -0.04960
O2 0.00025 0.00012 0.00051
O3 0.00000 -0.00038 -0.00004
O4 0.00078 0.00060 -0.00191
O5 0.00010 -0.00032 -0.00134
O6 -0.00040 0.00042 0.00060
O7 0.00097 -0.00028 -0.00126
O8 0.16972 -0.10600 0.21875
O9 0.00167 0.00468 0.00204
O10 -0.00180 0.00420 -0.00555
O11 -0.00002 -0.00055 -0.00011
O12 0.00062 -0.00057 0.00012
O13 0.00025 -0.00010 -0.00060
O14 0.00091 0.00531 0.00039
O15 0.00008 -0.00040 -0.00070
O16 0.00034 0.00134 0.00102
O17 -0.00070 0.00041 0.00005
O18 -0.00390 -0.00509 -0.00619
O19 -0.00118 -0.00104 -0.00068
O20 -0.00135 0.00011 -0.00053
O21 -0.00058 0.00027 -0.00223
O22 0.00645 0.06190 -0.05043
O23 0.00014 -0.00056 -0.00004
O24 -0.00049 0.00025 0.00144
O25 -0.00101 -0.00045 -0.00016
O26 -0.00088 0.00065 0.00161
O27 0.00165 -0.00003 -0.00248
O28 -0.00039 -0.00075 -0.00096
O29 -0.00103 0.00010 -0.00278
O30 -0.00549 0.00158 0.00205
O31 -0.00078 -0.00042 -0.00054
O32 -0.00553 -0.00108 0.00402
Mg1 -0.00085 -0.00086 0.00243
Mg2 0.00468 -0.00163 0.00720
Mg3 0.00129 0.00042 0.00265
Mg4 -0.00041 -0.00046 -0.00081

O8 moved by 0.00002 0.01500 0.00000
Li1 0.00009 0.00037 0.00016
Li2 0.00110 0.01861 -0.00067
Li3 -0.00008 -0.00018 0.00133
Li4 -0.00022 0.00022 0.00022
Li5 0.00002 -0.00098 -0.00047
Li6 0.00042 -0.00014 0.00000
Li7 -0.00099 -0.00085 -0.00004
Li8 0.00029 0.00021 -0.00080
Li9 0.00009 -0.00030 -0.00023
Li10 0.00167 -0.00019 -0.00098
Li11 -0.00022 0.00043 0.00029
Li12 0.00040 -0.00050 0.00031
Li13 -0.00223 0.00224 0.00171
Li14 -0.00029 0.00051 0.00050
Li15 -0.00204 -0.00465 -0.00577
Li16 -0.00082 -0.00430 0.00631
N1 -0.05679 0.22737 -0.09212
N2 -0.00072 0.00063 0.00038
N3 -0.00315 -0.01190 0.00004
N4 -0.00046 -0.00058 -0.00152
N5 -0.00045 -0.00650 -0.00123
N6 0.00027 0.00194 0.00099
N7 -0.00009 0.00900 -0.00299
N8 0.00043 0.00274 0.00281
O1 0.01647 -0.04354 0.04431
O2 0.00282 0.00544 -0.00620
O3 -0.00014 0.00073 0.00128
O4 -0.00003 -0.00018 -0.00203
O5 -0.00014 -0.00021 -0.00055
O6 0.00137 0.00345 0.00048
O7 0.00047 -0.00148 -0.00020
O8 0.10587 -0.29048 0.15733
O9 0.00206 0.00613 0.00278
O10 -0.00181 0.00213 -0.00364
O11 -0.00016 -0.00026 0.00012
O12 -0.00025 0.00045 0.00064
O13 0.00029 -0.00003 -0.00046
O14 -0.00045 0.01217 0.00072
O15 0.00025 0.00023 -0.00040
O16 0.00103 0.00379 -0.00081
O17 -0.00159 0.00359 0.00103
O18 0.00115 0.00040 0.00235
O19 -0.00082 -0.00228 -0.00213
O20 -0.00029 0.00136 0.00040
O21 -0.00072 -0.00037 -0.00222
O22 -0.06820 0.07689 -0.11131
O23 0.00010 -0.00049 -0.00002
O24 0.00000 0.00163 0.00080
O25 -0.00075 -0.00211 -0.00076
O26 -0.00160 0.00040 0.00271
O27 0.00068 -0.00052 -0.00073
O28 0.00043 -0.00184 -0.00002
O29 -0.00005 -0.00039 -0.00133
O30 0.00127 -0.00329 -0.00007
O31 0.00035 -0.00160 -0.00007
O32 0.00065 -0.00209 0.00339
Mg1 0.00072 -0.00102 0.00264
Mg2 0.00574 0.00183 0.00398
Mg3 -0.00041 0.00074 0.00043
Mg4 -0.00058 -0.00243 -0.00065

O8 moved by -0.00002 -0.01500 0.00000
Li1 -0.00039 -0.00010 -0.00089
Li2 -0.00140 -0.01672 0.00097
Li3 0.00023 0.00004 -0.00025
Li4 0.00031 -0.00017 -0.00025
Li5 -0.00016 0.00109 -0.00058
Li6 0.00033 0.00037 -0.00052
Li7 0.00024 0.00060 0.00057
Li8 -0.00044 -0.00029 0.00121
Li9 0.00013 0.00037 -0.00080
Li10 -0.00135 -0.00008 0.00175
Li11 0.00009 -0.00043 0.00118
Li12 -0.00034 0.00064 -0.00072
Li13 0.00230 -0.00216 -0.00315
Li14 0.00025 -0.00012 -0.00060
Li15 0.00209 0.00390 0.00585
Li16 0.00083 0.00430 -0.00625
N1 0.05799 -0.22777 0.09534
N2 -0.00005 0.00170 -0.00084
N3 0.00388 0.00951 0.00044
N4 0.00055 0.00146 -0.00228
N5 0.00036 0.00563 0.00508
N6 -0.00043 -0.00202 -0.00255
N7 0.00023 -0.00895 0.00443
N8 0.00080 -0.00276 -0.00158
O1 -0.01663 0.04382 -0.04589
O2 -0.00245 -0.00359 0.00369
O3 -0.00039 0.00034 0.00120
O4 0.00022 0.00160 0.00372
O5 -0.00041 -0.00095 0.00056
O6 -0.00136 -0.00218 -0.00034
O7 0.00049 0.00041 0.00014
O8 -0.10975 0.29113 -0.16251
O9 -0.00172 -0.00555 -0.00334
O10 0.00240 -0.00181 0.00214
O11 -0.00016 -0.00027 0.00048
O12 -0.00007 -0.00217 0.00177
O13 -0.00016 -0.00048 0.00056
O14 0.00033 -0.01005 -0.00105
O15 -0.00026 -0.00153 0.00026
O16 -0.00116 -0.00326 0.00071
O17 0.00212 -0.00469 -0.00355
O18 -0.00211 0.00070 -0.00350
O19 0.00052 0.00168 0.00282
O20 -0.00038 -0.00151 0.00103
O21 -0.00014 0.00034 0.00034
O22 0.07133 -0.07807 0.11514
O23 -0.00005 -0.00138 0.00041
O24 0.00055 -0.00048 -0.00082
O25 0.00016 0.00064 -0.00127
O26 0.00140 -0.00182 -0.00447
O27 -0.00009 0.00203 0.00279
O28 0.00055 0.00073 0.00117
O29 0.00044 -0.00001 0.00032
O30 -0.00223 0.00437 0.00013
O31 -0.00070 0.00049 0.00019
O32 -0.00106 0.00246 -0.00233
Mg1 0.00001 0.00063 -0.00157
Mg2 -0.00423 -0.00232 -0.00561
Mg3 -0.00091 -0.00003 0.00145
Mg4 -0.00016 0.00273 -0.00033

O8 moved by 0.00205 0.00145 0.01479
Li1 -0.00054 -0.00027 -0.00332
Li2 -0.00007 0.00623 0.00377
Li3 0.00006 -0.00002 -0.00153
Li4 -0.00836 -0.00704 -0.00346
Li5 0.00018 0.00012 -0.00043
Li6 0.00040 0.00055 -0.00240
Li7 -0.00019 0.00156 0.00251
Li8 0.00736 -0.00540 -0.00176
Li9 -0.00004 0.00065 -0.00241
Li10 -0.00220 -0.00128 0.00390
Li11 0.00050 -0.00106 -0.00191
Li12 0.00015 0.00071 0.00026
Li13 0.00573 -0.00044 -0.00952
Li14 0.00043 -0.00040 -0.00279
Li15 0.00313 -0.01299 0.00593
Li16 -0.00029 0.00562 -0.00530
N1 0.15453 -0.08692 0.45076
N2 0.00084 0.00091 -0.00415
N3 -0.00211 0.00115 0.00693
N4 0.00210 -0.00068 -0.00835
N5 -0.00177 0.00091 0.00795
N6 -0.00300 0.00086 -0.00981
N7 0.00071 -0.00012 0.02025
N8 -0.00214 0.00156 -0.00644
O1 0.05496 0.02201 0.15638
O2 -0.00377 -0.00743 0.00399
O3 -0.00114 0.00372 0.00558
O4 0.00045 0.00067 0.00886
O5 -0.00123 -0.00111 0.00388
O6 0.00053 0.00155 -0.00134
O7 0.00002 -0.00220 0.00275
O8 -0.24348 0.15527 -0.62390
O9 -0.00065 -0.00383 -0.00318
O10 0.00527 -0.00679 0.00574
O11 -0.00053 0.00129 0.00252
O12 -0.00011 -0.00177 0.00449
O13 -0.00067 -0.00071 0.00255
O14 -0.00067 0.00261 -0.00239
O15 -0.00018 -0.00055 0.00152
O16 0.00097 -0.00038 -0.00436
O17 0.00231 -0.00380 -0.00445
O18 0.00508 0.00839 0.00508
O19 0.00210 0.00065 0.00428
O20 -0.00032 -0.00057 0.00457
O21 0.00084 -0.00137 0.00358
O22 0.03326 -0.07852 0.01162
O23 -0.00022 -0.00155 0.00112
O24 0.00153 0.00142 -0.00406
O25 -0.00039 -0.00516 -0.00844
O26 -0.00314 0.00578 -0.00043
O27 -0.00100 0.00200 0.00642
O28 0.00074 0.00008 0.00468
O29 0.00223 -0.00111 0.00406
O30 0.00120 0.00259 -0.00336
O31 0.00196 -0.00190 0.00345
O32 -0.00152 0.00293 -0.00924
Mg1 0.00021 0.00158 -0.00454
Mg2 -0.00790 0.00036 -0.01284
Mg3 -0.00161 0.00025 -0.00343
Mg4 -0.00058 0.00137 0.00017

O8 moved by -0.00205 -0.00145 -0.01479
Li1 0.00022 0.00054 0.00252
Li2 -0.00021 -0.00619 -0.00293
Li3 0.00007 -0.00012 0.00255
Li4 0.00818 0.00686 0.00334
Li5 -0.00032 0.00004 -0.00064
Li6 0.00034 -0.00031 0.00184
Li7 -0.00055 -0.00178 -0.00198
Li8 -0.00728 0.00514 0.00220
Li9 0.00026 -0.00057 0.00135
Li10 0.00248 0.00100 -0.00312
Li11 -0.00063 0.00106 0.00338
Li12 -0.00009 -0.00054 -0.00063
Li13 -0.00561 0.00043 0.00803
Li14 -0.00046 0.00078 0.00264
Li15 -0.00308 0.01242 -0.00588
Li16 0.00029 -0.00555 0.00537
N1 -0.13380 0.06758 -0.40501
N2 -0.00159 0.00140 0.00363
N3 0.00292 -0.00331 -0.00643
N4 -0.00198 0.00151 0.00442
N5 0.00167 -0.00173 -0.00406
N6 0.00278 -0.00084 0.00809
N7 -0.00062 0.00022 -0.01849
N8 0.00329 -0.00144 0.00758
O1 -0.05167 -0.02094 -0.14952
O2 0.00412 0.00921 -0.00636
O3 0.00058 -0.00256 -0.00300
O4 -0.00027 0.00080 -0.00709
O5 0.00066 -0.00005 -0.00379
O6 -0.00053 -0.00028 0.00147
O7 0.00092 0.00105 -0.00273
O8 0.21918 -0.13481 0.57255
O9 0.00094 0.00426 0.00251
O10 -0.00465 0.00707 -0.00720
O11 0.00022 -0.00179 -0.00190
O12 -0.00021 0.00001 -0.00202
O13 0.00080 0.00020 -0.00242
O14 0.00062 -0.00090 0.00197
O15 0.00017 -0.00071 -0.00165
O16 -0.00110 0.00084 0.00424
O17 -0.00176 0.00266 0.00190
O18 -0.00612 -0.00741 -0.00628
O19 -0.00237 -0.00129 -0.00358
O20 -0.00035 0.00037 -0.00308
O21 -0.00167 0.00130 -0.00540
O22 -0.03247 0.07843 -0.01255
O23 0.00027 -0.00032 -0.00072
O24 -0.00096 -0.00026 0.00399
O25 -0.00014 0.00362 0.00627
O26 0.00298 -0.00728 -0.00139
O27 0.00156 -0.00051 -0.00429
O28 0.00025 -0.00115 -0.00347
O29 -0.00179 0.00068 -0.00499
O30 -0.00210 -0.00150 0.00334
O31 -0.00224 0.00072 -0.00324
O32 0.00102 -0.00248 0.01017
Mg1 0.00053 -0.00192 0.00550
Mg2 0.00913 -0.00111 0.01092
Mg3 0.00029 0.00046 0.00527
Mg4 -0.00016 -0.00099 -0.00119

O9 moved by 0.01500 0.00000 0.00000
Li1 -0.00007 0.00043 -0.00020
Li2 -0.00119 0.00164 -0.00146
Li3 0.00059 -0.00010 0.00076
Li4 -0.00097 0.00001 0.00016
Li5 0.00129 -0.00009 0.00117
Li6 0.00072 -0.00017 -0.00014
Li7 0.00027 0.00021 -0.00021
Li8 0.00116 -0.00051 0.00088
Li9 -0.00025 0.00026 0.00007
Li10 -0.00025 -0.00020 -0.00070
Li11 -0.00017 -0.00018 0.00104
Li12 0.00817 -0.00256 -0.00037
Li13 -0.00006 -0.00011 -0.00084
Li14 -0.00011 -0.00002 0.00031
Li15 0.00046 -0.00205 0.00018
Li16 0.01002 0.00334 0.00164
N1 0.00263 -0.00433 -0.00154
N2 -0.00199 0.00005 0.00375
N3 0.14800 -0.00723 -0.04041
N4 0.00156 0.00122 -0.00477
N5 -0.00270 -0.00098 0.00026
N6 -0.00007 0.00030 0.00002
N7 -0.00044 0.00359 0.00044
N8 0.00115 0.00010 0.00127
O1 -0.00062 0.00275 0.00095
O2 0.00058 0.00059 -0.00071
O3 0.00120 -0.00179 0.00417
O4 0.00055 0.00057 0.00052
O5 -0.00168 -0.00094 0.00124
O6 -0.00087 0.00100 0.00024
O7 0.00039 -0.00077 -0.00027
O8 -0.00110 0.00194 0.00013
O9 -0.11751 -0.00148 0.07723
O10 -0.00024 -0.00156 -0.00159
O11 0.00133 0.00090 -0.00230
O12 0.00029 -0.00093 0.00015
O13 0.00108 0.00045 -0.00206
O14 -0.04217 0.02508 0.01934
O15 0.00098 -0.00132 0.00199
O16 -0.02593 -0.01600 -0.05490
O17 0.01356 -0.00053 0.00027
O18 -0.00127 0.00169 -0.00066
O19 0.00063 -0.00047 -0.00016
O20 -0.00060 -0.00006 0.00019
O21 -0.00056 -0.00002 -0.00128
O22 0.00130 0.00806 -0.00159
O23 0.00139 -0.00052 -0.00319
O24 0.00078 0.00092 0.00002
O25 -0.00013 -0.00211 -0.00145
O26 0.00055 -0.00037 -0.00102
O27 -0.00027 -0.00008 0.00014
O28 0.00007 -0.00058 0.00010
O29 0.00002 -0.00012 -0.00126
O30 0.00223 -0.00564 0.00064
O31 -0.00017 -0.00053 -0.00011
O32 0.00059 -0.00165 0.00270
Mg1 -0.00060 0.00015 0.00096
Mg2 0.00090 -0.00005 -0.00136
Mg3 -0.00045 0.00038 0.00140
Mg4 -0.00202 0.00044 0.00018

O9 moved by -0.01500 0.00000 0.00000
Li1 -0.00024 -0.00015 -0.00059
Li2 0.00102 -0.00181 0.00241
Li3 -0.00045 -0.00003 0.00027
Li4 0.00097 -0.00001 -0.00021
Li5 -0.00147 0.00024 -0.00225
Li6 0.00002 0.00041 -0.00042
Li7 -0.00105 -0.00045 0.00075
Li8 -0.00123 0.00033 -0.00040
Li9 0.00048 -0.00018 -0.00113
Li10 0.00057 -0.00009 0.00150
Li11 0.00005 0.00017 0.00042
Li12 -0.00861 0.00326 0.00034
Li13 0.00019 0.00012 -0.00064
Li14 0.00007 0.00042 -0.00045
Li15 -0.00043 0.00171 -0.00007
Li16 -0.00949 -0.00286 -0.00118
N1 -0.00379 0.00426 0.00036
N2 0.00125 0.00229 -0.00430
N3 -0.14820 0.00839 0.04485
N4 -0.00142 -0.00030 0.00083
N5 0.00257 0.00047 0.00391
N6 -0.00010 -0.00036 -0.00169
N7 0.00063 -0.00364 0.00118
N8 0.00004 -0.00009 -0.00011
O1 0.00089 -0.00211 -0.00165
O2 -0.00029 0.00118 -0.00167
O3 -0.00173 0.00284 -0.00157
O4 -0.00037 0.00089 0.00130
O5 0.00108 -0.00023 -0.00115
O6 0.00086 0.00015 -0.00011
O7 0.00055 -0.00029 0.00025
O8 0.00191 -0.00184 0.00170
O9 0.11938 -0.00354 -0.08322
O10 0.00093 0.00177 0.00022
O11 -0.00166 -0.00146 0.00296
O12 -0.00061 -0.00082 0.00233
O13 -0.00096 -0.00097 0.00220
O14 0.04253 -0.02268 -0.01907
O15 -0.00097 -0.00001 -0.00206
O16 0.02483 0.01675 0.05464
O17 -0.01301 -0.00073 -0.00300
O18 0.00030 -0.00062 -0.00051
O19 -0.00092 -0.00012 0.00088
O20 -0.00006 -0.00012 0.00129
O21 -0.00028 -0.00003 -0.00056
O22 -0.00099 -0.00681 0.00141
O23 -0.00135 -0.00137 0.00363
O24 -0.00024 0.00022 -0.00018
O25 -0.00044 0.00066 -0.00063
O26 -0.00076 -0.00109 -0.00075
O27 0.00086 0.00163 0.00201
O28 0.00093 -0.00050 0.00111
O29 0.00039 -0.00028 0.00032
O30 -0.00325 0.00690 -0.00064
O31 -0.00015 -0.00061 0.00026
O32 -0.00102 0.00211 -0.00177
Mg1 0.00135 -0.00048 -0.00001
Mg2 0.00042 -0.00067 -0.00053
Mg3 -0.00087 0.00031 0.00045
Mg4 0.00136 -0.00008 -0.00125

O9 moved by 0.00002 0.01500 0.00000
Li1 -0.00018 -0.00015 -0.00167
Li2 0.00468 -0.00397 -0.00661
Li3 -0.00044 0.00012 -0.00077
Li4 0.00000 -0.00044 0.00099
Li5 -0.00131 0.00072 -0.00313
Li6 0.00020 0.00043 -0.00180
Li7 -0.00310 -0.00110 -0.00059
Li8 -0.00028 -0.00484 0.00747
Li9 0.00027 0.00012 -0.00179
Li10 0.00038 0.00015 0.00206
Li11 0.00008 0.00009 -0.00028
Li12 -0.00098 -0.00107 -0.00066
Li13 0.00005 -0.00035 -0.00064
Li14 0.00002 0.00010 -0.00112
Li15 -0.00004 0.00279 0.00200
Li16 0.00127 0.00020 0.00002
N1 0.00697 -0.01591 0.00092
N2 0.00164 0.00888 0.00009
N3 -0.00302 0.30983 0.17276
N4 0.00153 0.00825 -0.00277
N5 -0.00082 0.01202 0.01349
N6 -0.00122 -0.00371 -0.00649
N7 0.00086 -0.01109 0.00034
N8 0.00008 -0.00187 -0.00246
O1 -0.00217 0.00632 0.00162
O2 -0.00099 0.00169 0.00066
O3 -0.00261 0.00056 -0.00205
O4 -0.00039 0.00149 0.00283
O5 -0.00090 -0.00189 0.00135
O6 -0.00017 -0.00469 -0.00134
O7 0.00013 0.00213 0.00099
O8 -0.00401 0.00587 -0.00317
O9 0.00049 -0.41831 -0.29573
O10 0.00149 0.00259 0.00475
O11 0.00103 -0.00196 -0.00235
O12 -0.00041 -0.00141 0.00384
O13 -0.00063 -0.00217 0.00106
O14 0.01203 0.12861 0.09448
O15 0.00051 -0.00502 0.00270
O16 -0.01057 -0.04260 0.02589
O17 0.00028 -0.00691 -0.00834
O18 0.00055 -0.00139 0.00023
O19 0.00002 0.00176 0.00277
O20 -0.00027 -0.00068 0.00271
O21 -0.00013 -0.00002 0.00060
O22 0.00361 0.01703 -0.00464
O23 -0.00266 -0.00505 0.00298
O24 0.00062 -0.00077 -0.00422
O25 0.00104 0.00385 0.00041
O26 -0.00092 -0.00171 -0.00022
O27 0.00117 0.00805 0.00895
O28 0.00101 0.00000 0.00267
O29 0.00094 0.00009 0.00254
O30 -0.00623 0.01214 -0.00114
O31 -0.00015 0.00021 0.00051
O32 -0.00093 0.00421 -0.00315
Mg1 0.00125 -0.00028 -0.00244
Mg2 0.00061 -0.00175 -0.00090
Mg3 -0.00086 0.00002 -0.00098
Mg4 0.00158 0.00080 -0.00329

O9 moved by -0.00002 -0.01500 0.00000
Li1 -0.00013 0.00041 0.00090
Li2 -0.00497 0.00381 0.00775
Li3 0.00059 -0.00025 0.00184
Li4 -0.00001 0.00037 -0.00109
Li5 0.00114 -0.00060 0.00205
Li6 0.00054 -0.00018 0.00127
Li7 0.00241 0.00084 0.00117
Li8 0.00022 0.00464 -0.00718
Li9 -0.00004 -0.00003 0.00076
Li10 -0.00007 -0.00040 -0.00127
Li11 -0.00020 -0.00010 0.00175
Li12 0.00067 0.00139 0.00052
Li13 0.00007 0.00036 -0.00081
Li14 -0.00006 0.00028 0.00099
Li15 0.00007 -0.00312 -0.00184
Li16 -0.00090 -0.00008 0.00030
N1 -0.00809 0.01585 -0.00216
N2 -0.00244 -0.00656 -0.00048
N3 0.00571 -0.32734 -0.19460
N4 -0.00142 -0.00731 -0.00096
N5 0.00074 -0.01301 -0.00973
N6 0.00104 0.00368 0.00484
N7 -0.00073 0.01118 0.00129
N8 0.00112 0.00188 0.00362
O1 0.00246 -0.00568 -0.00223
O2 0.00129 0.00010 -0.00309
O3 0.00209 0.00050 0.00454
O4 0.00057 -0.00004 -0.00106
O5 0.00034 0.00072 -0.00133
O6 0.00016 0.00604 0.00148
O7 0.00081 -0.00320 -0.00101
O8 0.00482 -0.00583 0.00496
O9 -0.00103 0.43776 0.32054
O10 -0.00082 -0.00238 -0.00627
O11 -0.00133 0.00146 0.00292
O12 0.00009 -0.00034 -0.00140
O13 0.00077 0.00166 -0.00098
O14 -0.01292 -0.13234 -0.09979
O15 -0.00051 0.00370 -0.00284
O16 0.01012 0.04425 -0.02476
O17 0.00030 0.00583 0.00588
O18 -0.00153 0.00244 -0.00142
O19 -0.00031 -0.00236 -0.00204
O20 -0.00040 0.00050 -0.00127
O21 -0.00071 -0.00003 -0.00245
O22 -0.00309 -0.01567 0.00441
O23 0.00274 0.00316 -0.00264
O24 -0.00009 0.00195 0.00419
O25 -0.00163 -0.00535 -0.00249
O26 0.00072 0.00023 -0.00156
O27 -0.00059 -0.00640 -0.00670
O28 -0.00001 -0.00109 -0.00150
O29 -0.00052 -0.00050 -0.00350
O30 0.00514 -0.01090 0.00114
O31 -0.00017 -0.00133 -0.00035
O32 0.00053 -0.00378 0.00409
Mg1 -0.00053 -0.00006 0.00346
Mg2 0.00072 0.00108 -0.00093
Mg3 -0.00047 0.00067 0.00285
Mg4 -0.00226 -0.00046 0.00222

O9 moved by 0.00205 0.00145 0.01479
Li1 -0.00009 0.00065 -0.00281
Li2 0.00137 -0.00827 -0.00482
Li3 0.00013 0.00015 -0.00222
Li4 -0.00018 0.00137 0.00264
Li5 -0.00308 0.00038 -0.00558
Li6 0.00008 -0.00024 -0.00347
Li7 -0.00166 -0.00096 0.00040
Li8 -0.00011 0.00010 0.00769
Li9 0.00041 -0.00041 -0.00329
Li10 0.00004 0.00032 0.00182
Li11 -0.00001 0.00044 -0.00153
Li12 0.00243 -0.00180 -0.00087
Li13 -0.00002 -0.00045 -0.00139
Li14 0.00004 0.00062 -0.00214
Li15 0.00081 0.00720 -0.00099
Li16 -0.00221 -0.00332 0.00050
N1 0.00297 -0.00810 0.00263
N2 0.00353 0.00889 -0.00555
N3 -0.01862 0.20036 0.38985
N4 0.00486 0.00586 -0.01313
N5 -0.00107 0.01262 0.02170
N6 -0.00210 -0.00344 -0.00766
N7 0.00226 -0.00641 0.00304
N8 -0.00021 -0.00154 -0.00315
O1 -0.00133 0.00299 -0.00199
O2 -0.00267 0.00436 0.00377
O3 0.00250 -0.00293 0.00764
O4 0.00002 0.00094 0.00491
O5 -0.00360 -0.00242 0.00550
O6 -0.00090 -0.00440 -0.00303
O7 0.00019 0.00219 0.00142
O8 -0.00249 0.00383 -0.00236
O9 0.05844 -0.32709 -0.53867
O10 0.00211 0.00346 0.00440
O11 -0.00244 -0.00286 0.00107
O12 -0.00008 -0.00083 0.00763
O13 -0.00091 -0.00286 0.00391
O14 0.00688 0.08581 0.00360
O15 0.00182 -0.00562 0.00614
O16 -0.05089 0.03771 0.13437
O17 0.00357 -0.00828 -0.01228
O18 0.00148 -0.00272 0.00245
O19 0.00048 0.00224 0.00282
O20 -0.00067 -0.00014 0.00499
O21 -0.00001 -0.00020 0.00133
O22 -0.00079 0.00493 -0.00261
O23 -0.00525 -0.00471 0.00601
O24 0.00087 0.00062 -0.00767
O25 0.00024 0.00094 -0.00196
O26 -0.00238 -0.00309 0.00222
O27 0.00129 0.00923 0.01014
O28 0.00078 -0.00062 0.00478
O29 0.00122 -0.00001 0.00390
O30 -0.00188 0.00418 -0.00130
O31 -0.00010 -0.00036 0.00058
O32 -0.00129 0.00253 -0.00286
Mg1 0.00010 -0.00104 -0.00565
Mg2 0.00068 -0.00098 -0.00217
Mg3 -0.00060 0.00000 -0.00308
Mg4 0.00599 0.00119 -0.00966

O9 moved by -0.00205 -0.00145 -0.01479
Li1 -0.00022 -0.00037 0.00205
Li2 -0.00157 0.00834 0.00588
Li3 0.00001 -0.00028 0.00328
Li4 0.00017 -0.00140 -0.00269
Li5 0.00300 -0.00025 0.00460
Li6 0.00067 0.00048 0.00296
Li7 0.00091 0.00074 0.00012
Li8 0.00005 -0.00023 -0.00734
Li9 -0.00018 0.00049 0.00228
Li10 0.00026 -0.00060 -0.00110
Li11 -0.00011 -0.00047 0.00302
Li12 -0.00260 0.00216 0.00055
Li13 0.00015 0.00046 -0.00009
Li14 -0.00008 -0.00023 0.00202
Li15 -0.00076 -0.00774 0.00106
Li16 0.00284 0.00382 -0.00013
N1 -0.00430 0.00830 -0.00383
N2 -0.00432 -0.00659 0.00510
N3 0.02554 -0.23578 -0.42823
N4 -0.00469 -0.00508 0.00934
N5 0.00094 -0.01372 -0.01810
N6 0.00195 0.00347 0.00620
N7 -0.00211 0.00658 -0.00143
N8 0.00142 0.00157 0.00438
O1 0.00166 -0.00247 0.00127
O2 0.00304 -0.00271 -0.00625
O3 -0.00298 0.00400 -0.00507
O4 0.00016 0.00050 -0.00314
O5 0.00301 0.00126 -0.00546
O6 0.00095 0.00577 0.00320
O7 0.00076 -0.00329 -0.00147
O8 0.00339 -0.00385 0.00429
O9 -0.06769 0.36380 0.58115
O10 -0.00147 -0.00334 -0.00585
O11 0.00211 0.00234 -0.00048
O12 -0.00025 -0.00092 -0.00528
O13 0.00106 0.00235 -0.00381
O14 -0.00672 -0.08519 -0.00307
O15 -0.00178 0.00435 -0.00620
O16 0.05352 -0.03948 -0.14055
O17 -0.00306 0.00728 0.00987
O18 -0.00250 0.00386 -0.00363
O19 -0.00077 -0.00287 -0.00215
O20 0.00001 -0.00003 -0.00357
O21 -0.00084 0.00016 -0.00321
O22 0.00108 -0.00406 0.00253
O23 0.00524 0.00287 -0.00555
O24 -0.00027 0.00055 0.00774
O25 -0.00083 -0.00249 -0.00015
O26 0.00224 0.00171 -0.00403
O27 -0.00074 -0.00764 -0.00805
O28 0.00022 -0.00047 -0.00362
O29 -0.00082 -0.00040 -0.00490
O30 0.00099 -0.00321 0.00134
O31 -0.00023 -0.00077 -0.00044
O32 0.00090 -0.00216 0.00389
Mg1 0.00064 0.00073 0.00669
Mg2 0.00064 0.00030 0.00027
Mg3 -0.00073 0.00069 0.00497
Mg4 -0.00689 -0.00086 0.00885

O10 moved by 0.01500 0.00000 0.00000
Li1 0.00310 0.00016 -0.00040
Li2 0.01912 -0.00013 0.00470
Li3 0.01131 0.00100 0.00046
Li4 -0.00079 -0.00005 0.00058
Li5 0.01083 -0.00028 -0.00076
Li6 0.00284 0.00007 -0.00024
Li7 0.01670 0.00079 -0.00285
Li8 0.00078 0.00037 0.00011
Li9 -0.00206 0.00000 -0.00036
Li10 -0.00007 -0.00043 -0.00003
Li11 0.00003 0.00050 -0.00007
Li12 0.00039 -0.00022 0.00031
Li13 -0.00573 0.00021 -0.00105
Li14 -0.00334 0.00028 0.00010
Li15 0.00017 -0.00001 0.00005
Li16 -0.00035 0.00014 -0.00001
N1 -0.00247 0.00079 -0.00486
N2 -0.00016 0.00096 0.00014
N3 0.00165 -0.00184 -0.00375
N4 -0.00063 0.00072 -0.00125
N5 -0.00113 -0.00043 0.00587
N6 -0.00053 -0.00055 -0.00087
N7 0.00536 -0.00163 0.00721
N8 0.00121 0.00103 0.00127
O1 0.00077 0.00102 0.00162
O2 0.04605 0.00141 -0.00120
O3 0.00009 0.00008 0.00095
O4 0.00584 -0.01295 -0.01146
O5 -0.00101 -0.00053 -0.00055
O6 0.00125 0.00039 -0.00129
O7 0.00020 -0.00045 0.00002
O8 0.00254 -0.00209 0.00588
O9 -0.00043 0.00141 0.00148
O10 -0.18164 -0.00228 0.02831
O11 -0.00043 -0.00020 -0.00001
O12 0.00439 0.00763 -0.00505
O13 0.00103 -0.00026 -0.00013
O14 -0.00103 0.00116 0.00156
O15 0.00006 -0.00058 -0.00024
O16 0.00041 0.00157 0.00300
O17 0.00039 -0.00140 -0.00348
O18 -0.00320 0.00068 -0.00025
O19 -0.00039 -0.00104 -0.00021
O20 0.00287 -0.00706 0.00536
O21 0.00060 0.00002 -0.00106
O22 0.00146 -0.00159 0.00129
O23 0.00003 -0.00083 0.00006
O24 0.00249 -0.00053 -0.00270
O25 -0.00134 -0.00240 -0.00401
O26 0.00241 -0.00061 -0.00088
O27 0.00048 0.00120 0.00117
O28 0.00477 0.01035 0.00887
O29 -0.00072 -0.00023 -0.00035
O30 -0.00279 0.00367 -0.00125
O31 0.00016 -0.00086 -0.00025
O32 0.00022 0.00411 -0.00679
Mg1 0.04446 -0.00031 -0.02212
Mg2 0.02271 0.00053 -0.00128
Mg3 -0.00051 -0.00046 0.00179
Mg4 -0.00843 -0.00002 -0.00110

O10 moved by -0.01500 0.00000 0.00000
Li1 -0.00342 0.00009 -0.00039
Li2 -0.01781 0.00017 -0.00235
Li3 -0.01260 -0.00104 -0.00051
Li4 0.00079 0.00001 -0.00065
Li5 -0.01097 0.00055 -0.00030
Li6 -0.00210 0.00019 -0.00031
Li7 -0.01925 -0.00093 0.00475
Li8 -0.00084 -0.00052 0.00028
Li9 0.00229 0.00007 -0.00067
Li10 0.00037 0.00016 0.00080
Li11 -0.00016 -0.00052 0.00155
Li12 -0.00032 0.00038 -0.00071
Li13 0.00587 -0.00011 -0.00038
Li14 0.00331 0.00012 -0.00022
Li15 -0.00012 -0.00038 0.00008
Li16 0.00035 -0.00010 0.00006
N1 0.00125 -0.00082 0.00367
N2 -0.00061 0.00135 -0.00061
N3 -0.00086 -0.00043 0.00421
N4 0.00075 0.00016 -0.00263
N5 0.00103 -0.00047 -0.00204
N6 0.00037 0.00050 -0.00075
N7 -0.00520 0.00165 -0.00557
N8 0.00000 -0.00101 -0.00007
O1 -0.00047 -0.00040 -0.00231
O2 -0.04564 0.00041 -0.00125
O3 -0.00063 0.00103 0.00159
O4 -0.00578 0.01434 0.01314
O5 0.00045 -0.00064 0.00061
O6 -0.00124 0.00091 0.00145
O7 0.00075 -0.00064 -0.00005
O8 -0.00171 0.00212 -0.00400
O9 0.00075 -0.00090 -0.00208
O10 0.18070 0.00138 -0.02820
O11 0.00011 -0.00032 0.00062
O12 -0.00480 -0.00933 0.00741
O13 -0.00090 -0.00025 0.00023
O14 0.00094 0.00067 -0.00198
O15 -0.00008 -0.00071 0.00011
O16 -0.00056 -0.00105 -0.00308
O17 0.00014 0.00032 0.00098
O18 0.00221 0.00043 -0.00093
O19 0.00009 0.00043 0.00090
O20 -0.00347 0.00691 -0.00395
O21 -0.00145 -0.00007 -0.00080
O22 -0.00112 0.00272 -0.00144
O23 0.00002 -0.00104 0.00033
O24 -0.00192 0.00171 0.00269
O25 0.00077 0.00092 0.00193
O26 -0.00260 -0.00083 -0.00092
O27 0.00010 0.00030 0.00092
O28 -0.00370 -0.01147 -0.00776
O29 0.00113 -0.00018 -0.00063
O30 0.00186 -0.00259 0.00129
O31 -0.00049 -0.00027 0.00041
O32 -0.00061 -0.00368 0.00777
Mg1 -0.04045 0.00024 0.02004
Mg2 -0.02140 -0.00086 -0.00048
Mg3 -0.00082 0.00115 0.00008
Mg4 0.00771 0.00022 0.00014

O10 moved by 0.00002 0.01500 0.00000
Li1 -0.00042 0.00013 -0.00447
Li2 0.00075 0.01427 0.00062
Li3 -0.00014 0.01471 0.00085
Li4 -0.00015 0.00158 0.00002
Li5 0.00021 -0.01373 0.00111
Li6 0.00062 -0.00145 0.00405
Li7 -0.00095 0.01314 0.00014
Li8 0.00019 0.00168 0.00018
Li9 0.00002 0.00009 0.00218
Li10 -0.00023 -0.00330 0.00022
Li11 0.00032 -0.00554 0.00076
Li12 0.00018 -0.00163 -0.00019
Li13 0.00026 -0.00004 0.00099
Li14 0.00042 0.00100 -0.00267
Li15 0.00037 -0.00339 0.00015
Li16 -0.00007 -0.00157 -0.00009
N1 0.00045 -0.00176 0.00543
N2 0.00028 0.00280 -0.00089
N3 0.00288 -0.00186 -0.00905
N4 0.00076 0.00192 -0.00245
N5 0.00227 0.00274 -0.00553
N6 0.00064 -0.00185 -0.00033
N7 0.00625 -0.00321 0.01074
N8 0.00148 -0.00198 0.00111
O1 -0.00028 -0.00067 -0.00281
O2 0.00083 -0.01104 -0.00173
O3 -0.00007 -0.00001 0.00115
O4 -0.01320 0.01087 0.01597
O5 -0.00042 -0.00147 0.00007
O6 -0.00049 -0.00123 0.00137
O7 -0.00042 0.00094 0.00002
O8 -0.00365 0.00200 -0.00570
O9 -0.00152 0.00274 0.00314
O10 -0.00169 -0.14693 -0.01574
O11 -0.00013 -0.00085 0.00030
O12 0.01078 0.00920 -0.00960
O13 -0.00012 -0.00139 0.00064
O14 0.00101 0.00003 0.00284
O15 -0.00090 -0.00207 -0.00015
O16 0.00142 0.00136 0.00684
O17 0.00009 0.00064 0.00215
O18 -0.00034 0.01380 -0.00050
O19 0.00000 0.00040 0.00047
O20 -0.00736 0.01118 -0.00743
O21 -0.00062 0.00141 -0.00151
O22 -0.00037 0.00344 -0.00195
O23 -0.00068 -0.00235 0.00026
O24 -0.00426 0.00094 0.00574
O25 -0.00157 -0.00289 -0.00451
O26 0.00000 0.00581 -0.00055
O27 0.00038 0.00142 0.00118
O28 0.00911 0.00974 0.01039
O29 0.00006 0.00093 -0.00098
O30 -0.00242 0.00419 -0.00157
O31 -0.00121 0.00117 0.00019
O32 0.00159 0.00518 -0.01056
Mg1 0.00204 0.02686 0.00016
Mg2 -0.00043 0.05641 0.01121
Mg3 -0.00131 -0.00958 0.00088
Mg4 -0.00026 -0.00294 -0.00258

O10 moved by -0.00002 -0.01500 0.00000
Li1 0.00010 0.00012 0.00369
Li2 -0.00106 -0.01437 0.00042
Li3 0.00029 -0.01485 0.00018
Li4 0.00015 -0.00163 -0.00008
Li5 -0.00033 0.01480 -0.00234
Li6 0.00012 0.00170 -0.00457
Li7 0.00028 -0.01339 0.00040
Li8 -0.00026 -0.00184 0.00022
Li9 0.00022 0.00000 -0.00322
Li10 0.00056 0.00303 0.00054
Li11 -0.00046 0.00552 0.00073
Li12 -0.00011 0.00179 -0.00021
Li13 -0.00013 0.00001 -0.00245
Li14 -0.00045 -0.00062 0.00253
Li15 -0.00035 0.00300 -0.00004
Li16 0.00008 0.00161 0.00015
N1 -0.00162 0.00173 -0.00662
N2 -0.00104 -0.00047 0.00038
N3 -0.00206 -0.00036 0.00947
N4 -0.00064 -0.00103 -0.00144
N5 -0.00236 -0.00353 0.00935
N6 -0.00081 0.00181 -0.00129
N7 -0.00613 0.00325 -0.00915
N8 -0.00027 0.00200 0.00010
O1 0.00057 0.00129 0.00214
O2 -0.00055 0.01270 -0.00070
O3 -0.00048 0.00112 0.00139
O4 0.01349 -0.00940 -0.01434
O5 -0.00015 0.00028 0.00001
O6 0.00049 0.00247 -0.00124
O7 0.00137 -0.00203 -0.00005
O8 0.00454 -0.00195 0.00759
O9 0.00181 -0.00223 -0.00374
O10 0.00259 0.15393 0.01611
O11 -0.00018 0.00033 0.00031
O12 -0.01099 -0.01094 0.01190
O13 0.00024 0.00087 -0.00051
O14 -0.00108 0.00176 -0.00327
O15 0.00088 0.00078 0.00002
O16 -0.00152 -0.00086 -0.00687
O17 0.00045 -0.00176 -0.00465
O18 -0.00065 -0.01276 -0.00070
O19 -0.00029 -0.00103 0.00021
O20 0.00661 -0.01134 0.00878
O21 -0.00023 -0.00146 -0.00034
O22 0.00068 -0.00231 0.00180
O23 0.00072 0.00048 0.00014
O24 0.00478 0.00020 -0.00573
O25 0.00101 0.00142 0.00245
O26 -0.00020 -0.00726 -0.00124
O27 0.00020 0.00007 0.00091
O28 -0.00819 -0.01080 -0.00932
O29 0.00035 -0.00134 0.00000
O30 0.00148 -0.00312 0.00160
O31 0.00088 -0.00229 -0.00004
O32 -0.00205 -0.00478 0.01162
Mg1 -0.00154 -0.02722 0.00099
Mg2 0.00170 -0.06475 -0.01459
Mg3 0.00001 0.01026 0.00102
Mg4 -0.00047 0.00336 0.00158

O10 moved by 0.00205 0.00145 0.01479
Li1 -0.00007 -0.00259 -0.00474
Li2 0.00886 0.00129 0.02033
Li3 0.00201 0.00200 0.01509
Li4 0.00035 -0.00089 -0.00375
Li5 0.00131 0.00258 0.01194
Li6 0.00057 0.00287 -0.00286
Li7 -0.00403 0.00063 0.01700
Li8 -0.00040 -0.00049 -0.00430
Li9 0.00004 -0.00004 -0.00196
Li10 0.00048 -0.00018 0.00348
Li11 -0.00064 -0.00115 0.00256
Li12 0.00048 -0.00074 -0.00385
Li13 -0.00030 0.00079 0.00473
Li14 0.00005 0.00057 -0.00264
Li15 -0.00045 -0.00064 0.00334
Li16 -0.00043 -0.00073 -0.00368
N1 -0.00163 0.00086 -0.00800
N2 0.00155 0.00083 -0.00734
N3 -0.00115 -0.01474 -0.00534
N4 0.00448 0.00254 -0.01215
N5 0.00057 -0.00275 -0.00399
N6 -0.00175 -0.00122 -0.00679
N7 -0.00451 0.00369 -0.00816
N8 -0.00118 -0.00092 -0.00566
O1 0.00036 0.00099 0.00282
O2 0.00630 -0.00015 -0.01448
O3 -0.00126 0.00310 0.00748
O4 -0.01227 0.01475 0.00414
O5 -0.00301 -0.00335 0.00762
O6 -0.00030 0.00242 0.00158
O7 0.00068 -0.00045 0.00178
O8 0.00510 -0.00294 0.00706
O9 -0.00098 0.00613 0.00500
O10 0.00245 -0.03043 -0.13802
O11 -0.00074 0.00165 0.00443
O12 -0.00658 -0.00804 -0.00012
O13 -0.00127 -0.00115 0.00410
O14 0.00540 0.00890 0.00690
O15 -0.00110 -0.00256 0.00253
O16 0.00257 0.00413 0.00158
O17 0.00081 0.00076 0.00226
O18 -0.00109 0.00215 -0.00747
O19 0.00025 0.00172 0.00445
O20 0.00400 -0.00794 0.00033
O21 0.00092 -0.00020 0.00268
O22 0.00112 -0.00196 0.00237
O23 -0.00038 -0.00147 0.00215
O24 -0.00353 0.00275 0.00248
O25 -0.00024 0.00040 0.00224
O26 0.00028 0.00025 -0.00779
O27 0.00082 0.00281 0.00499
O28 0.00820 0.01307 0.00344
O29 0.00113 -0.00046 0.00278
O30 0.00194 -0.00255 0.00145
O31 0.00001 -0.00073 0.00193
O32 -0.00270 -0.00532 0.00779
Mg1 -0.01333 0.00270 0.03721
Mg2 0.00295 0.01241 0.02697
Mg3 0.00042 -0.00151 0.00409
Mg4 -0.00115 -0.00145 0.00797

O10 moved by -0.00205 -0.00145 -0.01479
Li1 -0.00025 0.00293 0.00399
Li2 -0.00749 -0.00128 -0.01810
Li3 -0.00306 -0.00204 -0.01493
Li4 -0.00036 0.00087 0.00368
Li5 -0.00146 -0.00231 -0.01304
Li6 0.00016 -0.00268 0.00233
Li7 0.00260 -0.00084 -0.01609
Li8 0.00034 0.00035 0.00469
Li9 0.00019 0.00011 0.00091
Li10 -0.00017 -0.00010 -0.00270
Li11 0.00052 0.00114 -0.00109
Li12 -0.00041 0.00088 0.00345
Li13 0.00043 -0.00082 -0.00621
Li14 -0.00008 -0.00017 0.00251
Li15 0.00050 0.00024 -0.00320
Li16 0.00043 0.00075 0.00374
N1 0.00045 -0.00090 0.00681
N2 -0.00231 0.00148 0.00685
N3 0.00188 0.01226 0.00585
N4 -0.00441 -0.00172 0.00833
N5 -0.00067 0.00187 0.00785
N6 0.00158 0.00118 0.00515
N7 0.00469 -0.00363 0.00982
N8 0.00238 0.00094 0.00684
O1 -0.00007 -0.00037 -0.00352
O2 -0.00601 0.00185 0.01205
O3 0.00074 -0.00200 -0.00499
O4 0.01258 -0.01340 -0.00225
O5 0.00248 0.00223 -0.00767
O6 0.00031 -0.00114 -0.00145
O7 0.00027 -0.00065 -0.00181
O8 -0.00421 0.00297 -0.00519
O9 0.00128 -0.00554 -0.00558
O10 -0.00330 0.03055 0.13653
O11 0.00042 -0.00217 -0.00381
O12 0.00627 0.00629 0.00264
O13 0.00139 0.00064 -0.00398
O14 -0.00535 -0.00693 -0.00716
O15 0.00111 0.00130 -0.00268
O16 -0.00266 -0.00357 -0.00172
O17 -0.00026 -0.00187 -0.00478
O18 0.00010 -0.00104 0.00628
O19 -0.00054 -0.00233 -0.00375
O20 -0.00469 0.00780 0.00116
O21 -0.00177 0.00015 -0.00453
O22 -0.00080 0.00309 -0.00251
O23 0.00043 -0.00039 -0.00175
O24 0.00407 -0.00157 -0.00254
O25 -0.00035 -0.00190 -0.00434
O26 -0.00046 -0.00170 0.00601
O27 -0.00023 -0.00131 -0.00289
O28 -0.00731 -0.01429 -0.00224
O29 -0.00072 0.00004 -0.00375
O30 -0.00288 0.00363 -0.00144
O31 -0.00033 -0.00040 -0.00178
O32 0.00225 0.00573 -0.00686
Mg1 0.01576 -0.00287 -0.03725
Mg2 -0.00162 -0.01338 -0.02869
Mg3 -0.00176 0.00221 -0.00223
Mg4 0.00041 0.00185 -0.00897

O13 moved by 0.01500 0.00000 0.00000
Li1 -0.00201 -0.00068 -0.00081
Li2 -0.00018 0.00009 0.00146
Li3 0.00101 0.00072 -0.00028
Li4 0.00325 0.00189 -0.00099
Li5 -0.00126 0.00008 0.00030
Li6 -0.00221 0.00087 -0.00101
Li7 -0.00027 0.00012 0.00122
Li8 -0.00273 0.00084 0.00093
Li9 0.00674 0.00389 -0.00246
Li10 0.00012 -0.00044 0.00104
Li11 0.00008 0.00017 0.00085
Li12 -0.00097 -0.00350 0.00385
Li13 0.00077 -0.00035 0.00021
Li14 0.00362 -0.00194 -0.00009
Li15 0.00002 -0.00033 0.00082
Li16 0.00032 0.00000 -0.00060
N1 -0.00018 -0.00024 0.00041
N2 0.17956 0.05600 -0.12722
N3 -0.00027 -0.00139 0.00229
N4 -0.00022 -0.00136 -0.00645
N5 -0.00147 0.00054 0.00634
N6 -0.00048 -0.00055 -0.00316
N7 0.00078 0.00014 0.00271
N8 0.00123 -0.00431 -0.00150
O1 -0.00003 0.00001 -0.00079
O2 -0.00071 0.00056 -0.00391
O3 0.00036 0.00086 0.00202
O4 0.00272 0.00459 -0.00384
O5 0.00499 -0.00175 0.00321
O6 -0.00052 0.00077 -0.00111
O7 0.00090 -0.00084 0.00049
O8 0.00024 0.00025 0.00020
O9 0.00117 -0.00044 -0.00136
O10 0.00130 -0.00010 -0.00217
O11 -0.02606 -0.01051 -0.04804
O12 0.00251 -0.00656 -0.00430
O13 -0.16333 -0.10827 0.22316
O14 0.00063 0.00118 -0.00077
O15 0.00473 0.00044 0.00189
O16 0.00015 0.00064 -0.00150
O17 -0.00112 -0.00134 -0.00473
O18 0.00058 0.00084 -0.00178
O19 -0.00160 0.00410 0.00271
O20 0.00015 0.00140 0.00316
O21 -0.00083 0.00107 0.00006
O22 0.00001 0.00095 -0.00031
O23 -0.00887 0.05985 -0.04996
O24 0.00141 0.00074 -0.00207
O25 -0.00052 -0.00167 -0.00227
O26 -0.00113 -0.00058 -0.00197
O27 0.00120 0.00159 0.00228
O28 0.00067 -0.00140 0.00239
O29 0.00094 -0.00055 0.00091
O30 -0.00051 0.00070 -0.00057
O31 -0.00106 0.00411 0.00073
O32 -0.00054 0.00036 -0.00070
Mg1 -0.00351 -0.00134 0.00854
Mg2 -0.00075 -0.00040 0.00049
Mg3 -0.00067 -0.00024 0.00069
Mg4 0.00187 0.00075 0.00135

O13 moved by -0.01500 0.00000 0.00000
Li1 0.00168 0.00097 0.00004
Li2 -0.00004 -0.00017 -0.00045
Li3 -0.00087 -0.00086 0.00134
Li4 -0.00330 -0.00191 0.00094
Li5 0.00112 0.00006 -0.00137
Li6 0.00298 -0.00066 0.00048
Li7 -0.00048 -0.00036 -0.00071
Li8 0.00274 -0.00104 -0.00055
Li9 -0.00656 -0.00379 0.00145
Li10 0.00020 0.00017 -0.00029
Li11 -0.00020 -0.00019 0.00062
Li12 0.00102 0.00371 -0.00429
Li13 -0.00063 0.00037 -0.00170
Li14 -0.00359 0.00254 -0.00002
Li15 0.00002 -0.00005 -0.00071
Li16 -0.00032 0.00003 0.00068
N1 -0.00103 0.00022 -0.00163
N2 -0.18012 -0.05115 0.12072
N3 0.00105 -0.00092 -0.00186
N4 0.00017 0.00231 0.00263
N5 0.00138 -0.00142 -0.00254
N6 0.00032 0.00053 0.00159
N7 -0.00062 -0.00010 -0.00113
N8 -0.00001 0.00432 0.00272
O1 0.00032 0.00061 0.00011
O2 0.00104 0.00119 0.00154
O3 -0.00095 0.00023 0.00044
O4 -0.00254 -0.00317 0.00563
O5 -0.00556 0.00064 -0.00329
O6 0.00054 0.00051 0.00125
O7 0.00005 -0.00027 -0.00053
O8 0.00061 -0.00021 0.00168
O9 -0.00088 0.00097 0.00079
O10 -0.00063 0.00027 0.00075
O11 0.02469 0.01011 0.04882
O12 -0.00284 0.00489 0.00679
O13 0.16564 0.10404 -0.21653
O14 -0.00070 0.00068 0.00040
O15 -0.00489 -0.00170 -0.00211
O16 -0.00029 -0.00014 0.00143
O17 0.00168 0.00025 0.00224
O18 -0.00155 0.00024 0.00063
O19 0.00131 -0.00473 -0.00204
O20 -0.00082 -0.00154 -0.00172
O21 -0.00003 -0.00112 -0.00194
O22 0.00032 0.00018 0.00016
O23 0.00787 -0.06105 0.04974
O24 -0.00086 0.00042 0.00205
O25 -0.00006 0.00019 0.00021
O26 0.00094 -0.00087 0.00021
O27 -0.00064 -0.00012 -0.00022
O28 0.00036 0.00025 -0.00116
O29 -0.00054 0.00014 -0.00192
O30 -0.00044 0.00040 0.00061
O31 0.00076 -0.00524 -0.00059
O32 0.00014 0.00004 0.00171
Mg1 0.00430 0.00103 -0.00755
Mg2 0.00203 -0.00029 -0.00239
Mg3 -0.00065 0.00096 0.00119
Mg4 -0.00261 -0.00042 -0.00237

O13 moved by 0.00002 0.01500 0.00000
Li1 0.00054 -0.00061 -0.00070
Li2 -0.00031 0.00019 0.00106
Li3 0.00237 0.00206 0.00300
Li4 -0.00040 0.00021 -0.00100
Li5 -0.00015 0.00028 -0.00081
Li6 -0.00092 0.00013 -0.00150
Li7 -0.00014 0.00011 0.00078
Li8 0.00030 0.00008 0.00040
Li9 0.00235 -0.00472 -0.00621
Li10 0.00017 -0.00042 0.00065
Li11 -0.00015 -0.00102 0.00081
Li12 0.00082 -0.00434 0.00607
Li13 -0.00015 -0.00042 0.00039
Li14 -0.00155 0.01368 -0.00042
Li15 -0.00002 -0.00048 0.00033
Li16 -0.00034 -0.00057 0.00054
N1 -0.00023 -0.00055 -0.00005
N2 0.05819 0.22949 -0.09987
N3 0.00053 0.00151 0.00256
N4 0.00022 0.00913 -0.00551
N5 -0.00039 0.00175 0.00371
N6 0.00022 -0.00603 -0.00396
N7 0.00048 -0.00101 0.00108
N8 0.00431 -0.01086 0.00042
O1 0.00014 0.00032 -0.00049
O2 0.00026 -0.00049 -0.00385
O3 0.00017 -0.00078 0.00151
O4 0.00225 0.00254 -0.00185
O5 -0.00118 -0.00282 0.00276
O6 -0.00008 -0.00041 -0.00014
O7 -0.00082 0.00228 0.00043
O8 0.00027 0.00025 0.00048
O9 0.00086 -0.00167 -0.00286
O10 0.00032 -0.00103 -0.00151
O11 -0.01678 -0.04350 0.04631
O12 -0.00176 -0.00093 0.00423
O13 -0.10867 -0.28858 0.16675
O14 -0.00049 -0.00006 -0.00027
O15 -0.00193 -0.00428 -0.00020
O16 0.00032 -0.00010 -0.00141
O17 -0.00010 -0.00194 -0.00309
O18 -0.00065 0.00202 -0.00116
O19 -0.00207 0.00561 0.00349
O20 0.00098 0.00101 0.00433
O21 -0.00151 0.00350 -0.00175
O22 0.00007 0.00101 -0.00026
O23 0.06902 0.07751 -0.11589
O24 0.00043 0.00036 -0.00087
O25 -0.00039 -0.00049 -0.00093
O26 -0.00006 0.00046 -0.00127
O27 0.00218 0.00481 0.00332
O28 -0.00230 0.00383 -0.00426
O29 0.00049 0.00082 0.00032
O30 -0.00068 0.00141 -0.00030
O31 0.00057 0.01102 0.00133
O32 -0.00039 0.00055 -0.00002
Mg1 -0.00453 0.00183 0.00521
Mg2 0.00097 -0.00055 0.00057
Mg3 -0.00048 -0.00219 0.00081
Mg4 -0.00018 0.00109 -0.00122

O13 moved by -0.00002 -0.01500 0.00000
Li1 -0.00086 0.00090 -0.00006
Li2 0.00009 -0.00027 -0.00005
Li3 -0.00228 -0.00227 -0.00197
Li4 0.00031 -0.00032 0.00093
Li5 0.00001 -0.00015 -0.00025
Li6 0.00167 0.00011 0.00096
Li7 -0.00061 -0.00036 -0.00028
Li8 -0.00026 -0.00031 -0.00003
Li9 -0.00210 0.00516 0.00519
Li10 0.00015 0.00015 0.00010
Li11 0.00002 0.00103 0.00066
Li12 -0.00075 0.00452 -0.00646
Li13 0.00027 0.00046 -0.00190
Li14 0.00146 -0.01489 0.00104
Li15 0.00006 0.00009 -0.00021
Li16 0.00034 0.00061 -0.00046
N1 -0.00098 0.00052 -0.00118
N2 -0.05661 -0.22684 0.09493
N3 0.00027 -0.00378 -0.00211
N4 -0.00015 -0.00827 0.00183
N5 0.00031 -0.00258 0.00008
N6 -0.00039 0.00599 0.00234
N7 -0.00032 0.00103 0.00049
N8 -0.00315 0.01097 0.00079
O1 0.00016 0.00031 -0.00019
O2 0.00007 0.00228 0.00151
O3 -0.00072 0.00186 0.00095
O4 -0.00214 -0.00124 0.00369
O5 0.00063 0.00170 -0.00281
O6 0.00010 0.00166 0.00031
O7 0.00177 -0.00337 -0.00046
O8 0.00058 -0.00020 0.00140
O9 -0.00056 0.00217 0.00225
O10 0.00033 0.00122 0.00009
O11 0.01603 0.04332 -0.04479
O12 0.00147 -0.00083 -0.00183
O13 0.10422 0.28717 -0.15951
O14 0.00041 0.00190 -0.00009
O15 0.00191 0.00301 0.00002
O16 -0.00046 0.00059 0.00132
O17 0.00065 0.00082 0.00060
O18 -0.00035 -0.00096 0.00001
O19 0.00181 -0.00629 -0.00285
O20 -0.00165 -0.00121 -0.00291
O21 0.00066 -0.00356 -0.00012
O22 0.00026 0.00013 0.00011
O23 -0.06625 -0.07705 0.11226
O24 0.00011 0.00079 0.00086
O25 -0.00018 -0.00098 -0.00112
O26 -0.00012 -0.00194 -0.00049
O27 -0.00160 -0.00332 -0.00124
O28 0.00334 -0.00503 0.00552
O29 -0.00009 -0.00123 -0.00131
O30 -0.00027 -0.00029 0.00034
O31 -0.00099 -0.01243 -0.00126
O32 -0.00001 -0.00014 0.00103
Mg1 0.00546 -0.00236 -0.00444
Mg2 0.00036 -0.00013 -0.00249
Mg3 -0.00085 0.00292 0.00105
Mg4 -0.00057 -0.00077 0.00022

O13 moved by 0.00205 0.00145 0.01479
Li1 -0.00090 0.00170 0.00181
Li2 0.00037 -0.00044 -0.00196
Li3 -0.00530 -0.00036 -0.00851
Li4 -0.00651 -0.00467 -0.00222
Li5 0.00018 0.00006 -0.00249
Li6 0.00171 -0.00084 0.00283
Li7 -0.00091 -0.00040 -0.00236
Li8 0.00759 -0.00668 -0.00299
Li9 -0.00128 -0.01140 0.00566
Li10 0.00020 0.00028 -0.00148
Li11 -0.00030 0.00004 0.00084
Li12 0.00008 0.00471 -0.00444
Li13 0.00026 0.00085 -0.00312
Li14 0.00105 0.00597 0.00245
Li15 0.00007 0.00024 -0.00169
Li16 -0.00007 0.00063 0.00032
N1 -0.00185 -0.00021 -0.00421
N2 -0.08582 -0.05671 0.38208
N3 0.00299 0.00073 -0.00636
N4 -0.00063 -0.00016 0.01612
N5 0.00235 0.00009 -0.00579
N6 0.00151 0.00114 0.00463
N7 -0.00159 -0.00123 -0.00498
N8 0.00333 0.00107 0.00673
O1 0.00049 0.00177 0.00173
O2 -0.00023 0.00166 0.00591
O3 -0.00010 -0.00378 -0.00591
O4 -0.00463 -0.00489 0.00598
O5 0.00264 0.00180 -0.00874
O6 0.00042 -0.00068 0.00249
O7 0.00008 0.00025 -0.00131
O8 0.00102 -0.00043 0.00323
O9 -0.00173 0.00100 0.00336
O10 0.00029 0.00051 0.00300
O11 -0.05751 0.01901 0.13746
O12 -0.00440 0.00579 0.00544
O13 0.17348 0.11067 -0.52599
O14 -0.00214 -0.00056 0.00292
O15 -0.00016 0.00166 -0.00292
O16 -0.00143 -0.00105 0.00426
O17 0.00118 0.00065 0.00325
O18 -0.00022 -0.00020 0.00292
O19 0.00019 -0.00318 -0.00191
O20 0.00289 0.00703 0.00201
O21 -0.00164 -0.00027 -0.00496
O22 0.00045 0.00003 0.00075
O23 -0.03455 -0.06383 0.00108
O24 -0.00124 -0.00011 0.00381
O25 0.00050 0.00213 0.00291
O26 -0.00013 -0.00121 0.00206
O27 -0.00156 -0.00224 -0.00181
O28 0.00480 -0.00899 0.00634
O29 -0.00081 0.00057 -0.00418
O30 -0.00042 0.00087 0.00145
O31 0.00032 0.00249 -0.00198
O32 0.00072 -0.00019 0.00394
Mg1 0.00779 -0.00003 -0.00927
Mg2 0.00046 -0.00026 -0.00466
Mg3 -0.00040 0.00133 0.00152
Mg4 -0.00091 -0.00171 -0.00506

O13 moved by -0.00205 -0.00145 -0.01479
Li1 0.00059 -0.00143 -0.00257
Li2 -0.00060 0.00037 0.00301
Li3 0.00546 0.00026 0.00957
Li4 0.00662 0.00472 0.00213
Li5 -0.00033 0.00006 0.00144
Li6 -0.00099 0.00107 -0.00337
Li7 0.00017 0.00017 0.00291
Li8 -0.00779 0.00665 0.00344
Li9 0.00153 0.01159 -0.00662
Li10 0.00012 -0.00056 0.00226
Li11 0.00018 -0.00006 0.00064
Li12 -0.00001 -0.00457 0.00401
Li13 -0.00014 -0.00083 0.00166
Li14 -0.00115 -0.00570 -0.00238
Li15 -0.00003 -0.00064 0.00183
Li16 0.00006 -0.00061 -0.00028
N1 0.00066 0.00020 0.00303
N2 0.10295 0.07374 -0.41880
N3 -0.00226 -0.00313 0.00689
N4 0.00063 0.00094 -0.02005
N5 -0.00247 -0.00100 0.00969
N6 -0.00168 -0.00120 -0.00626
N7 0.00177 0.00131 0.00666
N8 -0.00209 -0.00116 -0.00552
O1 -0.00020 -0.00117 -0.00243
O2 0.00055 0.00007 -0.00833
O3 -0.00040 0.00492 0.00848
O4 0.00478 0.00623 -0.00418
O5 -0.00320 -0.00298 0.00878
O6 -0.00042 0.00200 -0.00238
O7 0.00086 -0.00135 0.00128
O8 -0.00017 0.00048 -0.00138
O9 0.00205 -0.00045 -0.00396
O10 0.00038 -0.00036 -0.00447
O11 0.06058 -0.01997 -0.14309
O12 0.00405 -0.00745 -0.00299
O13 -0.19505 -0.12614 0.56702
O14 0.00213 0.00247 -0.00336
O15 0.00018 -0.00289 0.00281
O16 0.00131 0.00159 -0.00441
O17 -0.00065 -0.00174 -0.00579
O18 -0.00077 0.00131 -0.00413
O19 -0.00049 0.00262 0.00264
O20 -0.00350 -0.00710 -0.00051
O21 0.00079 0.00025 0.00308
O22 -0.00013 0.00110 -0.00090
O23 0.03513 0.06247 0.00053
O24 0.00182 0.00128 -0.00388
O25 -0.00110 -0.00368 -0.00505
O26 -0.00005 -0.00023 -0.00387
O27 0.00215 0.00375 0.00392
O28 -0.00379 0.00785 -0.00518
O29 0.00123 -0.00099 0.00322
O30 -0.00052 0.00020 -0.00143
O31 -0.00063 -0.00352 0.00215
O32 -0.00114 0.00061 -0.00299
Mg1 -0.00708 -0.00030 0.01022
Mg2 0.00086 -0.00041 0.00284
Mg3 -0.00092 -0.00068 0.00037
Mg4 0.00018 0.00204 0.00405

O14 moved by 0.01500 0.00000 0.00000
Li1 -0.00016 -0.00003 -0.00033
Li2 0.00737 -0.00036 -0.00494
Li3 -0.00047 -0.00003 0.00037
Li4 -0.00149 -0.00062 0.00032
Li5 0.00112 0.00144 0.00041
Li6 0.00052 0.00027 -0.00016
Li7 -0.00423 -0.00141 -0.00265
Li8 0.00250 -0.00138 0.00124
Li9 -0.00004 0.00025 -0.00016
Li10 0.00075 -0.00005 -0.00019
Li11 -0.00042 -0.00020 0.00142
Li12 0.00217 0.00007 -0.00162
Li13 0.00000 -0.00017 -0.00064
Li14 -0.00003 -0.00003 0.00021
Li15 -0.00168 -0.00479 0.00153
Li16 -0.00075 0.00000 -0.00014
N1 0.00016 -0.00166 0.00025
N2 -0.00014 0.00511 0.00283
N3 0.16501 0.11632 -0.02765
N4 0.00068 0.00005 -0.00257
N5 -0.00213 0.00173 0.00497
N6 0.00012 -0.00074 -0.00093
N7 0.00022 -0.00491 -0.00214
N8 0.00079 -0.00032 0.00085
O1 0.00108 -0.00296 0.00088
O2 0.00146 0.00008 -0.00199
O3 0.00074 0.00119 0.00312
O4 -0.00008 0.00163 0.00072
O5 -0.00083 -0.00064 0.00059
O6 0.00681 -0.00147 0.00045
O7 0.00029 -0.00004 -0.00010
O8 -0.00050 -0.00038 0.00045
O9 -0.04245 0.01231 0.01109
O10 -0.00064 0.00113 0.00473
O11 0.00121 -0.00295 -0.00489
O12 -0.00021 -0.00162 0.00034
O13 0.00073 -0.00070 -0.00215
O14 -0.13272 -0.19097 0.06025
O15 0.00016 -0.00050 0.00008
O16 -0.00896 0.06834 -0.04115
O17 -0.00060 -0.00031 -0.00167
O18 -0.00213 0.00272 -0.00267
O19 -0.00014 -0.00030 0.00034
O20 -0.00032 -0.00078 0.00038
O21 -0.00054 0.00005 -0.00117
O22 0.00074 0.00130 -0.00018
O23 -0.00038 -0.00228 -0.00009
O24 0.00581 -0.00116 -0.00102
O25 0.00227 0.00466 0.00023
O26 0.00111 -0.00029 -0.00164
O27 0.00021 0.00112 0.00131
O28 0.00036 0.00049 0.00014
O29 0.00017 0.00001 -0.00058
O30 -0.00205 0.00392 0.00060
O31 -0.00011 -0.00031 -0.00003
O32 0.00010 0.00147 0.00079
Mg1 0.00133 0.00027 0.00055
Mg2 0.00078 -0.00274 -0.00106
Mg3 0.00001 0.00052 0.00185
Mg4 -0.00258 0.00065 0.00121

O14 moved by -0.01500 0.00000 0.00000
Li1 -0.00015 0.00030 -0.00043
Li2 -0.00757 0.00020 0.00582
Li3 0.00062 -0.00010 0.00069
Li4 0.00149 0.00061 -0.00041
Li5 -0.00128 -0.00132 -0.00146
Li6 0.00022 -0.00003 -0.00037
Li7 0.00354 0.00122 0.00324
Li8 -0.00252 0.00129 -0.00104
Li9 0.00027 -0.00017 -0.00087
Li10 -0.00044 -0.00025 0.00097
Li11 0.00030 0.00019 0.00004
Li12 -0.00217 0.00009 0.00124
Li13 0.00012 0.00019 -0.00083
Li14 -0.00001 0.00043 -0.00033
Li15 0.00171 0.00447 -0.00144
Li16 0.00085 0.00007 0.00025
N1 -0.00140 0.00177 -0.00140
N2 -0.00063 -0.00285 -0.00334
N3 -0.16588 -0.11688 0.02754
N4 -0.00058 0.00073 -0.00128
N5 0.00192 -0.00274 -0.00130
N6 -0.00029 0.00073 -0.00066
N7 -0.00006 0.00501 0.00374
N8 0.00042 0.00035 0.00036
O1 -0.00074 0.00342 -0.00160
O2 -0.00116 0.00167 -0.00045
O3 -0.00125 -0.00004 -0.00052
O4 0.00026 -0.00020 0.00106
O5 0.00027 -0.00051 -0.00055
O6 -0.00674 0.00288 -0.00031
O7 0.00066 -0.00107 0.00007
O8 0.00137 0.00040 0.00143
O9 0.04225 -0.01270 -0.01199
O10 0.00133 -0.00096 -0.00623
O11 -0.00153 0.00246 0.00560
O12 -0.00012 -0.00011 0.00209
O13 -0.00061 0.00020 0.00228
O14 0.13592 0.19109 -0.05896
O15 -0.00018 -0.00075 -0.00023
O16 0.00778 -0.06697 0.04046
O17 0.00114 -0.00073 -0.00077
O18 0.00115 -0.00164 0.00151
O19 -0.00015 -0.00032 0.00035
O20 -0.00034 0.00062 0.00106
O21 -0.00031 -0.00010 -0.00069
O22 -0.00042 -0.00028 0.00004
O23 0.00044 0.00043 0.00048
O24 -0.00543 0.00243 0.00097
O25 -0.00288 -0.00621 -0.00232
O26 -0.00132 -0.00116 -0.00013
O27 0.00037 0.00036 0.00076
O28 0.00063 -0.00160 0.00104
O29 0.00023 -0.00042 -0.00042
O30 0.00113 -0.00286 -0.00057
O31 -0.00021 -0.00084 0.00018
O32 -0.00050 -0.00108 0.00021
Mg1 -0.00060 -0.00061 0.00046
Mg2 0.00054 0.00208 -0.00081
Mg3 -0.00134 0.00016 0.00001
Mg4 0.00188 -0.00033 -0.00224

O14 moved by 0.00002 0.01500 0.00000
Li1 -0.00030 -0.00031 -0.00013
Li2 0.00355 0.00576 -0.00728
Li3 -0.00054 -0.00012 0.00007
Li4 0.00060 -0.00035 0.00236
Li5 0.00217 0.00219 0.00198
Li6 0.00053 0.00051 -0.00013
Li7 -0.00461 -0.00032 -0.00394
Li8 -0.00127 -0.00151 0.00343
Li9 0.00001 0.00022 -0.00021
Li10 0.00067 -0.00102 -0.00078
Li11 -0.00027 -0.00041 0.00189
Li12 0.00745 -0.00418 -0.00421
Li13 0.00037 -0.00096 -0.00159
Li14 0.00011 -0.00005 0.00031
Li15 -0.00090 -0.00999 0.00274
Li16 -0.00816 -0.00550 -0.00442
N1 0.00448 -0.02016 -0.00317
N2 0.00065 0.00716 0.00259
N3 0.12745 0.56335 -0.03181
N4 -0.00009 0.00840 0.00034
N5 -0.00018 0.01890 0.00430
N6 0.00032 -0.00409 -0.00241
N7 0.00087 -0.01289 -0.00570
N8 0.00127 -0.00165 0.00114
O1 -0.00682 0.01666 0.00191
O2 0.00027 -0.00202 0.00013
O3 -0.00092 -0.00391 -0.00328
O4 -0.00016 0.00226 0.00092
O5 -0.00024 -0.00168 -0.00123
O6 -0.00307 -0.00880 0.00040
O7 0.00000 0.00273 -0.00050
O8 -0.00395 0.01109 0.00218
O9 0.02481 0.13356 0.07178
O10 0.00059 -0.00076 0.00742
O11 0.00030 -0.00442 -0.00329
O12 -0.00025 -0.00245 -0.00038
O13 0.00032 -0.00125 -0.00145
O14 -0.20467 -0.79200 0.05045
O15 0.00007 -0.00476 0.00091
O16 0.06153 0.07862 -0.08144
O17 0.00070 -0.00616 -0.00604
O18 -0.00250 0.00458 -0.00296
O19 -0.00020 0.00049 0.00050
O20 -0.00023 -0.00151 0.00030
O21 -0.00080 0.00043 -0.00155
O22 -0.00072 0.01366 -0.00087
O23 -0.00134 -0.00361 0.00085
O24 0.00173 -0.00320 0.00242
O25 0.00571 0.01046 0.00247
O26 0.00228 0.00202 -0.00344
O27 0.00052 0.00348 0.00364
O28 0.00048 0.00130 -0.00002
O29 0.00007 0.00066 -0.00023
O30 -0.00380 0.00830 0.00079
O31 -0.00046 0.00048 -0.00040
O32 -0.00011 0.00301 0.00105
Mg1 0.00152 0.00067 -0.00045
Mg2 0.00006 -0.00416 -0.00309
Mg3 -0.00028 0.00065 0.00255
Mg4 -0.00461 0.00261 0.00460

O14 moved by -0.00002 -0.01500 0.00000
Li1 -0.00001 0.00057 -0.00063
Li2 -0.00357 -0.00590 0.00792
Li3 0.00068 -0.00001 0.00099
Li4 -0.00059 0.00028 -0.00240
Li5 -0.00227 -0.00203 -0.00300
Li6 0.00022 -0.00026 -0.00040
Li7 0.00383 0.00004 0.00444
Li8 0.00118 0.00089 -0.00225
Li9 0.00022 -0.00014 -0.00082
Li10 -0.00036 0.00075 0.00154
Li11 0.00015 0.00039 -0.00040
Li12 -0.00721 0.00428 0.00372
Li13 -0.00024 0.00096 0.00011
Li14 -0.00015 0.00043 -0.00043
Li15 0.00093 0.00947 -0.00258
Li16 0.00798 0.00542 0.00440
N1 -0.00561 0.01992 0.00193
N2 -0.00139 -0.00467 -0.00297
N3 -0.10521 -0.49770 0.02717
N4 0.00019 -0.00735 -0.00413
N5 0.00000 -0.01948 -0.00029
N6 -0.00050 0.00398 0.00074
N7 -0.00074 0.01277 0.00726
N8 -0.00005 0.00164 0.00005
O1 0.00725 -0.01615 -0.00245
O2 0.00005 0.00372 -0.00255
O3 0.00034 0.00491 0.00567
O4 0.00034 -0.00079 0.00086
O5 -0.00032 0.00049 0.00124
O6 0.00301 0.00997 -0.00025
O7 0.00094 -0.00377 0.00048
O8 0.00481 -0.01114 -0.00042
O9 -0.02289 -0.12734 -0.06962
O10 0.00009 0.00096 -0.00877
O11 -0.00055 0.00381 0.00373
O12 -0.00007 0.00068 0.00278
O13 -0.00018 0.00071 0.00151
O14 0.17901 0.71926 -0.04619
O15 -0.00008 0.00339 -0.00102
O16 -0.05934 -0.07596 0.07869
O17 -0.00015 0.00495 0.00341
O18 0.00148 -0.00344 0.00175
O19 -0.00009 -0.00108 0.00021
O20 -0.00043 0.00132 0.00114
O21 -0.00006 -0.00047 -0.00032
O22 0.00102 -0.01244 0.00071
O23 0.00137 0.00168 -0.00044
O24 -0.00105 0.00427 -0.00246
O25 -0.00635 -0.01199 -0.00446
O26 -0.00242 -0.00342 0.00161
O27 0.00006 -0.00192 -0.00148
O28 0.00052 -0.00236 0.00120
O29 0.00035 -0.00106 -0.00073
O30 0.00284 -0.00714 -0.00076
O31 0.00013 -0.00159 0.00054
O32 -0.00031 -0.00256 -0.00008
Mg1 -0.00077 -0.00099 0.00145
Mg2 0.00126 0.00343 0.00122
Mg3 -0.00104 0.00004 -0.00067
Mg4 0.00379 -0.00223 -0.00550

O14 moved by 0.00205 0.00145 0.01479
Li1 -0.00016 0.00032 -0.00144
Li2 -0.00091 -0.00119 0.01084
Li3 -0.00032 -0.00005 -0.00083
Li4 -0.00041 0.00056 0.00096
Li5 -0.00078 0.00085 -0.00240
Li6 0.00030 0.00000 -0.00154
Li7 -0.00228 -0.00140 -0.00017
Li8 0.00111 -0.00263 0.01395
Li9 0.00018 -0.00027 -0.00164
Li10 0.00051 0.00043 0.00077
Li11 -0.00029 0.00015 -0.00011
Li12 0.00382 -0.00149 -0.00132
Li13 0.00005 -0.00008 -0.00101
Li14 0.00005 0.00053 -0.00097
Li15 -0.00103 0.00335 -0.00061
Li16 -0.00351 -0.00134 -0.00044
N1 0.00108 -0.00057 0.00333
N2 -0.00002 -0.00070 -0.00419
N3 0.00491 0.03557 0.18696
N4 0.00195 -0.00158 -0.00687
N5 -0.00046 0.00100 0.01019
N6 -0.00094 -0.00031 -0.00299
N7 0.00094 -0.00198 0.00180
N8 0.00015 0.00010 -0.00050
O1 0.00098 -0.00294 -0.00192
O2 -0.00121 0.00152 0.00084
O3 0.00186 0.00310 0.00691
O4 -0.00012 0.00109 0.00268
O5 -0.00138 -0.00084 0.00265
O6 0.00105 -0.00018 -0.00151
O7 0.00049 -0.00063 0.00069
O8 -0.00070 0.00191 -0.00122
O9 0.01552 0.11134 -0.00082
O10 0.00196 0.00314 0.00722
O11 -0.00333 0.00177 0.00527
O12 -0.00022 -0.00104 0.00364
O13 -0.00039 -0.00050 0.00284
O14 0.02187 -0.04946 -0.22620
O15 0.00017 -0.00007 0.00110
O16 -0.04409 -0.09491 0.00496
O17 0.00029 -0.00248 -0.00484
O18 -0.00001 -0.00021 0.00022
O19 0.00004 0.00020 0.00086
O20 -0.00045 -0.00026 0.00260
O21 -0.00024 -0.00018 -0.00011
O22 0.00025 0.00096 -0.00161
O23 -0.00043 -0.00073 0.00108
O24 0.00319 -0.00021 -0.00303
O25 0.00002 0.00000 -0.00184
O26 -0.00134 -0.00218 0.00117
O27 0.00058 0.00211 0.00275
O28 0.00060 -0.00033 0.00229
O29 0.00067 -0.00039 0.00111
O30 -0.00165 0.00260 -0.00043
O31 -0.00006 -0.00093 0.00030
O32 -0.00060 0.00109 -0.00091
Mg1 0.00105 -0.00036 -0.00274
Mg2 0.00057 -0.00177 -0.00137
Mg3 -0.00016 0.00036 -0.00051
Mg4 0.00128 0.00015 -0.00391

O14 moved by -0.00205 -0.00145 -0.01479
Li1 -0.00015 -0.00004 0.00067
Li2 0.00125 0.00071 -0.01083
Li3 0.00046 -0.00009 0.00189
Li4 0.00040 -0.00060 -0.00105
Li5 0.00061 -0.00073 0.00131
Li6 0.00045 0.00024 0.00100
Li7 0.00156 0.00117 0.00075
Li8 -0.00119 0.00182 -0.01297
Li9 0.00005 0.00034 0.00060
Li10 -0.00020 -0.00069 0.00002
Li11 0.00017 -0.00016 0.00157
Li12 -0.00382 0.00169 0.00094
Li13 0.00008 0.00010 -0.00046
Li14 -0.00009 -0.00014 0.00084
Li15 0.00109 -0.00361 0.00071
Li16 0.00358 0.00143 0.00053
N1 -0.00231 0.00077 -0.00441
N2 -0.00076 0.00296 0.00368
N3 -0.00532 -0.04217 -0.18627
N4 -0.00183 0.00235 0.00298
N5 0.00036 -0.00204 -0.00639
N6 0.00076 0.00029 0.00138
N7 -0.00077 0.00221 -0.00002
N8 0.00104 -0.00006 0.00169
O1 -0.00060 0.00340 0.00121
O2 0.00154 0.00026 -0.00327
O3 -0.00230 -0.00193 -0.00420
O4 0.00031 0.00035 -0.00089
O5 0.00081 -0.00031 -0.00259
O6 -0.00103 0.00155 0.00164
O7 0.00046 -0.00049 -0.00071
O8 0.00155 -0.00187 0.00304
O9 -0.01539 -0.10866 -0.00032
O10 -0.00131 -0.00300 -0.00882
O11 0.00293 -0.00226 -0.00456
O12 -0.00010 -0.00070 -0.00118
O13 0.00052 -0.00001 -0.00272
O14 -0.02199 0.05343 0.22586
O15 -0.00017 -0.00115 -0.00124
O16 0.04483 0.09644 -0.00463
O17 0.00025 0.00142 0.00237
O18 -0.00095 0.00124 -0.00136
O19 -0.00033 -0.00082 -0.00016
O20 -0.00021 0.00009 -0.00115
O21 -0.00061 0.00013 -0.00175
O22 0.00007 0.00007 0.00144
O23 0.00050 -0.00112 -0.00069
O24 -0.00271 0.00144 0.00297
O25 -0.00070 -0.00164 -0.00028
O26 0.00112 0.00071 -0.00293
O27 -0.00001 -0.00063 -0.00067
O28 0.00039 -0.00077 -0.00110
O29 -0.00026 -0.00003 -0.00209
O30 0.00074 -0.00159 0.00044
O31 -0.00027 -0.00022 -0.00015
O32 0.00019 -0.00068 0.00186
Mg1 -0.00031 0.00002 0.00375
Mg2 0.00075 0.00110 -0.00049
Mg3 -0.00117 0.00033 0.00237
Mg4 -0.00197 0.00017 0.00284

O18 moved by 0.01500 0.00000 0.00000
Li1 0.00308 0.00023 -0.00046
Li2 -0.00024 -0.00029 0.00086
Li3 0.00019 0.00040 0.00132
Li4 -0.00074 -0.00019 0.00006
Li5 0.01054 0.00013 -0.00034
Li6 0.00284 0.00013 -0.00028
Li7 -0.00031 0.00015 0.00025
Li8 0.00071 0.00016 -0.00031
Li9 -0.00207 0.00002 -0.00064
Li10 0.01807 -0.00048 -0.00275
Li11 0.01246 0.00103 -0.00020
Li12 0.00048 -0.00026 -0.00015
Li13 -0.00593 -0.00006 -0.00026
Li14 -0.00331 0.00028 -0.00017
Li15 0.01939 -0.00002 0.00482
Li16 -0.00044 0.00009 -0.00047
N1 -0.00267 0.00116 -0.00649
N2 0.00038 0.00075 -0.00072
N3 0.00399 0.00010 -0.00450
N4 -0.00056 0.00054 -0.00197
N5 -0.00132 -0.00107 0.00536
N6 -0.00072 -0.00076 -0.00172
N7 0.00239 -0.00040 0.00654
N8 0.00079 0.00060 0.00049
O1 0.00041 0.00145 0.00295
O2 0.00264 0.00097 -0.00124
O3 0.00011 0.00021 0.00127
O4 0.00411 0.01211 -0.00789
O5 -0.00122 -0.00046 -0.00011
O6 0.00096 0.00209 -0.00096
O7 0.00016 -0.00035 0.00029
O8 0.00382 0.00166 0.00600
O9 -0.00063 0.00131 0.00173
O10 -0.00238 0.00023 -0.00096
O11 -0.00058 0.00025 0.00060
O12 0.00313 -0.00749 -0.00317
O13 0.00113 -0.00041 0.00021
O14 -0.00167 -0.00106 0.00070
O15 0.00016 -0.00046 0.00000
O16 0.00008 -0.00256 0.00455
O17 0.00074 -0.00104 -0.00262
O18 -0.18056 0.00059 -0.02742
O19 -0.00018 -0.00058 0.00039
O20 0.00395 0.00853 0.00712
O21 0.00046 -0.00008 -0.00081
O22 0.00167 0.00021 0.00155
O23 -0.00011 -0.00095 0.00033
O24 0.00160 0.00205 -0.00310
O25 -0.00110 -0.00202 -0.00357
O26 0.04563 -0.00012 -0.00105
O27 0.00042 0.00141 0.00162
O28 0.00670 -0.01364 0.01234
O29 -0.00044 -0.00015 0.00012
O30 -0.00168 0.00091 -0.00206
O31 0.00016 -0.00087 0.00009
O32 0.00061 -0.00206 -0.00522
Mg1 0.00046 -0.00099 -0.00036
Mg2 0.02275 -0.00078 0.00012
Mg3 0.03987 -0.00001 0.02031
Mg4 -0.00820 -0.00014 -0.00003

O18 moved by -0.01500 0.00000 0.00000
Li1 -0.00339 0.00007 -0.00034
Li2 0.00002 0.00021 0.00018
Li3 -0.00005 -0.00052 -0.00026
Li4 0.00074 0.00017 -0.00012
Li5 -0.01068 -0.00013 -0.00073
Li6 -0.00209 0.00009 -0.00026
Li7 -0.00045 -0.00038 0.00029
Li8 -0.00078 -0.00031 0.00071
Li9 0.00229 0.00006 -0.00039
Li10 -0.01930 0.00006 0.00484
Li11 -0.01117 -0.00113 0.00057
Li12 -0.00042 0.00041 -0.00025
Li13 0.00605 -0.00002 -0.00118
Li14 0.00327 0.00010 0.00004
Li15 -0.01751 -0.00052 -0.00332
Li16 0.00045 -0.00006 0.00052
N1 0.00147 -0.00123 0.00527
N2 -0.00114 0.00157 0.00023
N3 -0.00321 -0.00243 0.00498
N4 0.00065 0.00033 -0.00188
N5 0.00124 0.00021 -0.00153
N6 0.00053 0.00074 0.00007
N7 -0.00224 0.00049 -0.00492
N8 0.00042 -0.00058 0.00073
O1 -0.00012 -0.00082 -0.00362
O2 -0.00232 0.00076 -0.00121
O3 -0.00065 0.00089 0.00125
O4 -0.00401 -0.01063 0.00961
O5 0.00066 -0.00070 0.00014
O6 -0.00096 -0.00083 0.00110
O7 0.00079 -0.00076 -0.00031
O8 -0.00298 -0.00158 -0.00411
O9 0.00094 -0.00077 -0.00232
O10 0.00304 -0.00009 -0.00049
O11 0.00027 -0.00077 0.00001
O12 -0.00351 0.00572 0.00555
O13 -0.00100 -0.00010 -0.00009
O14 0.00161 0.00291 -0.00109
O15 -0.00017 -0.00082 -0.00013
O16 -0.00023 0.00308 -0.00466
O17 -0.00020 -0.00006 0.00011
O18 0.18107 0.00167 0.02775
O19 -0.00012 -0.00004 0.00029
O20 -0.00452 -0.00875 -0.00574
O21 -0.00131 0.00005 -0.00107
O22 -0.00135 0.00095 -0.00168
O23 0.00016 -0.00091 0.00007
O24 -0.00103 -0.00090 0.00308
O25 0.00052 0.00050 0.00147
O26 -0.04591 -0.00141 -0.00076
O27 0.00016 0.00010 0.00049
O28 -0.00560 0.01262 -0.01127
O29 0.00086 -0.00027 -0.00107
O30 0.00077 0.00017 0.00206
O31 -0.00049 -0.00026 0.00006
O32 -0.00098 0.00249 0.00623
Mg1 0.00029 0.00066 0.00137
Mg2 -0.02141 -0.00029 -0.00188
Mg3 -0.04440 0.00043 -0.02150
Mg4 0.00745 0.00061 -0.00092

O18 moved by 0.00002 0.01500 0.00000
Li1 -0.00048 -0.00040 0.00365
Li2 -0.00040 -0.00313 -0.00023
Li3 0.00045 -0.00558 0.00083
Li4 0.00004 -0.00142 -0.00001
Li5 0.00080 -0.01540 -0.00230
Li6 0.00067 -0.00094 -0.00463
Li7 -0.00002 -0.00330 -0.00025
Li8 -0.00016 -0.00160 0.00033
Li9 -0.00033 0.00053 -0.00320
Li10 0.00096 0.01400 0.00076
Li11 -0.00021 0.01472 0.00023
Li12 -0.00021 0.00163 0.00001
Li13 0.00006 -0.00005 -0.00235
Li14 0.00012 0.00063 0.00258
Li15 -0.00086 0.01308 0.00040
Li16 0.00015 0.00145 0.00028
N1 -0.00348 0.00525 -0.00836
N2 -0.00138 -0.00083 0.00081
N3 -0.00543 -0.00491 0.00978
N4 -0.00103 -0.00146 -0.00071
N5 -0.00138 -0.00233 0.00826
N6 -0.00122 0.00231 -0.00189
N7 -0.00380 0.00276 -0.01001
N8 -0.00015 0.00195 -0.00011
O1 0.00047 0.00101 0.00304
O2 0.00025 0.00731 -0.00124
O3 -0.00032 0.00091 0.00095
O4 0.00895 0.01215 -0.00986
O5 -0.00001 0.00066 -0.00086
O6 0.00064 0.00376 -0.00189
O7 0.00150 -0.00238 0.00003
O8 0.00605 -0.00015 0.00822
O9 0.00130 -0.00164 -0.00360
O10 0.00045 0.01339 -0.00043
O11 -0.00019 0.00028 0.00018
O12 -0.00691 0.00923 0.00862
O13 0.00037 0.00123 -0.00090
O14 0.00215 0.00493 -0.00163
O15 0.00092 0.00107 -0.00019
O16 -0.00088 0.00467 -0.00888
O17 0.00064 -0.00149 -0.00362
O18 -0.00135 -0.15367 0.01826
O19 -0.00018 -0.00094 0.00029
O20 0.01054 0.01018 0.01203
O21 -0.00021 -0.00131 -0.00020
O22 0.00095 -0.00222 0.00095
O23 0.00107 0.00090 0.00010
O24 0.00354 0.00226 -0.00554
O25 0.00155 0.00093 0.00240
O26 0.00061 -0.01253 -0.00082
O27 0.00028 0.00013 0.00118
O28 -0.01268 0.00923 -0.01374
O29 0.00059 -0.00160 0.00055
O30 -0.00052 -0.00224 0.00235
O31 0.00057 -0.00209 0.00006
O32 -0.00263 0.00127 0.01063
Mg1 -0.00032 -0.01004 0.00096
Mg2 -0.00092 0.06515 -0.01465
Mg3 0.00175 0.02749 0.00159
Mg4 -0.00070 -0.00276 0.00180

O18 moved by -0.00002 -0.01500 0.00000
Li1 0.00017 0.00070 -0.00441
Li2 0.00016 0.00306 0.00125
Li3 -0.00029 0.00546 0.00024
Li4 -0.00004 0.00139 -0.00006
Li5 -0.00095 0.01471 0.00109
Li6 0.00008 0.00116 0.00412
Li7 -0.00071 0.00307 0.00077
Li8 0.00009 0.00146 0.00006
Li9 0.00056 -0.00047 0.00216
Li10 -0.00057 -0.01427 0.00001
Li11 0.00007 -0.01473 0.00122
Li12 0.00027 -0.00149 -0.00041
Li13 0.00007 0.00010 0.00089
Li14 -0.00016 -0.00023 -0.00273
Li15 0.00082 -0.01345 -0.00027
Li16 -0.00015 -0.00143 -0.00022
N1 0.00227 -0.00520 0.00714
N2 0.00061 0.00315 -0.00129
N3 0.00624 0.00258 -0.00933
N4 0.00112 0.00232 -0.00313
N5 0.00125 0.00146 -0.00441
N6 0.00103 -0.00233 0.00023
N7 0.00391 -0.00261 0.01158
N8 0.00135 -0.00191 0.00130
O1 -0.00018 -0.00040 -0.00371
O2 0.00007 -0.00558 -0.00119
O3 -0.00021 0.00018 0.00157
O4 -0.00868 -0.01072 0.01153
O5 -0.00055 -0.00182 0.00090
O6 -0.00062 -0.00248 0.00203
O7 -0.00055 0.00128 -0.00005
O8 -0.00515 0.00017 -0.00630
O9 -0.00100 0.00219 0.00302
O10 0.00021 -0.01317 -0.00103
O11 -0.00012 -0.00081 0.00042
O12 0.00667 -0.01097 -0.00628
O13 -0.00024 -0.00174 0.00101
O14 -0.00221 -0.00308 0.00123
O15 -0.00093 -0.00234 0.00005
O16 0.00078 -0.00418 0.00883
O17 -0.00010 0.00039 0.00111
O18 0.00032 0.14774 -0.01760
O19 -0.00011 0.00033 0.00040
O20 -0.01131 -0.01036 -0.01072
O21 -0.00063 0.00126 -0.00164
O22 -0.00061 0.00332 -0.00110
O23 -0.00102 -0.00276 0.00030
O24 -0.00302 -0.00110 0.00553
O25 -0.00211 -0.00244 -0.00447
O26 -0.00076 0.01116 -0.00097
O27 0.00031 0.00138 0.00093
O28 0.01357 -0.01034 0.01478
O29 -0.00017 0.00117 -0.00149
O30 -0.00040 0.00326 -0.00236
O31 -0.00089 0.00095 0.00009
O32 0.00218 -0.00087 -0.00954
Mg1 0.00103 0.00972 0.00007
Mg2 0.00212 -0.05808 0.01123
Mg3 -0.00284 -0.02676 0.00042
Mg4 -0.00003 0.00302 -0.00279

O18 moved by 0.00205 0.00145 0.01479
Li1 0.00056 0.00281 -0.00366
Li2 -0.00053 -0.00070 0.00351
Li3 0.00077 -0.00002 0.00258
Li4 0.00024 -0.00143 -0.00357
Li5 0.00172 -0.00547 0.01106
Li6 0.00096 -0.00275 -0.00387
Li7 0.00022 -0.00121 0.00340
Li8 -0.00031 -0.00119 -0.00377
Li9 -0.00056 0.00027 -0.00253
Li10 -0.00338 0.00177 0.01903
Li11 0.00095 0.00104 0.01536
Li12 0.00008 0.00009 -0.00460
Li13 -0.00107 -0.00085 0.00478
Li14 -0.00081 0.00000 -0.00215
Li15 0.00915 0.00111 0.01832
Li16 -0.00005 -0.00037 -0.00372
N1 -0.00274 -0.00083 -0.01049
N2 0.00167 0.00040 -0.00653
N3 0.00433 0.00194 -0.00746
N4 0.00155 -0.00044 -0.00757
N5 0.00014 -0.00002 -0.00232
N6 -0.00457 0.00172 -0.01141
N7 0.00097 -0.01327 -0.00677
N8 -0.00129 -0.00044 -0.00668
O1 -0.00032 0.00234 0.00523
O2 0.00049 0.00147 -0.00802
O3 -0.00059 0.00236 0.00488
O4 -0.00496 -0.00841 -0.00034
O5 -0.00141 -0.00092 0.00305
O6 -0.00042 -0.00019 0.00146
O7 0.00144 -0.00222 0.00281
O8 0.00695 0.00313 0.00697
O9 0.00009 0.00103 0.00262
O10 0.00031 0.00148 -0.00766
O11 -0.00072 0.00192 0.00440
O12 -0.00481 0.00659 0.00098
O13 -0.00095 -0.00071 0.00374
O14 -0.00211 -0.00128 0.00108
O15 -0.00030 -0.00077 0.00156
O16 0.00164 -0.00454 0.00570
O17 0.00041 -0.00055 0.00052
O18 -0.05129 0.00406 -0.14134
O19 0.00015 0.00155 0.00462
O20 0.00945 0.01172 0.00347
O21 0.00124 -0.00074 0.00308
O22 0.00108 0.00147 0.00215
O23 -0.00034 -0.00136 0.00203
O24 -0.00237 -0.00111 0.00244
O25 0.00146 0.00559 0.00482
O26 0.00648 -0.00227 -0.01412
O27 0.00163 0.00351 0.00758
O28 0.01166 -0.01540 0.00392
O29 0.00271 -0.00291 0.00748
O30 -0.00645 0.00779 0.00766
O31 0.00014 -0.00095 0.00209
O32 -0.00373 0.00474 0.00437
Mg1 -0.00085 -0.00036 0.00350
Mg2 0.00439 -0.00226 0.02554
Mg3 0.02391 0.00281 0.04272
Mg4 -0.00196 0.00121 0.00804

O18 moved by -0.00205 -0.00145 -0.01479
Li1 -0.00087 -0.00259 0.00290
Li2 0.00030 0.00062 -0.00245
Li3 -0.00064 -0.00010 -0.00152
Li4 -0.00024 0.00139 0.00350
Li5 -0.00188 0.00543 -0.01221
Li6 -0.00022 0.00304 0.00336
Li7 -0.00097 0.00097 -0.00286
Li8 0.00024 0.00102 0.00416
Li9 0.00079 -0.00019 0.00149
Li10 0.00291 -0.00213 -0.01772
Li11 -0.00047 -0.00110 -0.01434
Li12 0.00000 0.00008 0.00419
Li13 0.00120 0.00090 -0.00624
Li14 0.00078 0.00039 0.00201
Li15 -0.00768 -0.00162 -0.01733
Li16 0.00005 0.00041 0.00378
N1 0.00153 0.00079 0.00925
N2 -0.00244 0.00192 0.00602
N3 -0.00356 -0.00424 0.00795
N4 -0.00144 0.00131 0.00369
N5 -0.00026 -0.00085 0.00621
N6 0.00444 -0.00182 0.00982
N7 -0.00077 0.01313 0.00844
N8 0.00248 0.00046 0.00786
O1 0.00060 -0.00171 -0.00589
O2 -0.00017 0.00027 0.00559
O3 0.00005 -0.00125 -0.00235
O4 0.00516 0.00984 0.00223
O5 0.00085 -0.00024 -0.00300
O6 0.00044 0.00148 -0.00133
O7 -0.00051 0.00115 -0.00285
O8 -0.00604 -0.00303 -0.00509
O9 0.00023 -0.00051 -0.00324
O10 0.00036 -0.00133 0.00620
O11 0.00040 -0.00244 -0.00379
O12 0.00452 -0.00836 0.00151
O13 0.00108 0.00019 -0.00361
O14 0.00204 0.00313 -0.00149
O15 0.00029 -0.00052 -0.00169
O16 -0.00173 0.00503 -0.00583
O17 0.00013 -0.00057 -0.00306
O18 0.05269 -0.00210 0.14139
O19 -0.00044 -0.00216 -0.00392
O20 -0.01022 -0.01203 -0.00199
O21 -0.00208 0.00070 -0.00494
O22 -0.00074 -0.00033 -0.00230
O23 0.00039 -0.00051 -0.00162
O24 0.00292 0.00227 -0.00251
O25 -0.00202 -0.00702 -0.00688
O26 -0.00661 0.00086 0.01235
O27 -0.00106 -0.00202 -0.00552
O28 -0.01076 0.01444 -0.00265
O29 -0.00232 0.00254 -0.00855
O30 0.00538 -0.00660 -0.00750
O31 -0.00046 -0.00018 -0.00194
O32 0.00327 -0.00428 -0.00344
Mg1 0.00160 0.00004 -0.00250
Mg2 -0.00305 0.00130 -0.02729
Mg3 -0.02873 -0.00234 -0.04339
Mg4 0.00124 -0.00095 -0.00907

O22 moved by 0.01500 0.00000 0.00000
Li1 -0.00020 0.00010 -0.00053
Li2 -0.00179 0.00484 -0.00072
Li3 0.00042 -0.00015 0.00002
Li4 0.00228 0.00005 0.00141
Li5 -0.00016 0.00027 -0.00061
Li6 0.00038 0.00013 -0.00036
Li7 0.00020 -0.00025 0.00091
Li8 -0.00098 -0.00001 0.00046
Li9 0.00008 0.00046 -0.00074
Li10 -0.00433 0.00146 0.00362
Li11 0.00067 -0.00024 0.00068
Li12 -0.00147 0.00075 -0.00065
Li13 0.00130 -0.00141 -0.00168
Li14 0.00003 -0.00018 -0.00039
Li15 0.00627 -0.00106 0.00260
Li16 0.00256 0.00143 -0.00137
N1 0.16894 -0.12100 0.02600
N2 -0.00017 0.00153 -0.00057
N3 0.00119 0.00073 -0.00040
N4 0.00026 0.00116 -0.00175
N5 0.00021 0.00462 0.00493
N6 0.00041 0.00029 -0.00031
N7 -0.00152 -0.00359 -0.00238
N8 0.00100 -0.00409 -0.00224
O1 -0.04182 -0.01364 -0.01259
O2 -0.00132 -0.00145 0.00091
O3 -0.00035 0.00016 0.00093
O4 0.00001 0.00136 0.00197
O5 -0.00028 -0.00079 0.00005
O6 -0.00168 -0.00279 -0.00053
O7 0.00070 -0.00069 -0.00017
O8 -0.00586 -0.06921 0.04173
O9 0.00127 0.00353 -0.00175
O10 0.00163 -0.00044 0.00013
O11 -0.00017 -0.00025 0.00037
O12 -0.00022 -0.00187 0.00159
O13 -0.00009 -0.00035 0.00038
O14 0.00056 0.00000 -0.00010
O15 -0.00021 -0.00117 0.00000
O16 -0.00098 0.00102 0.00049
O17 0.00282 -0.00608 -0.00256
O18 0.00103 0.00132 0.00004
O19 0.00104 0.00247 0.00536
O20 0.00000 -0.00114 0.00095
O21 0.00019 0.00051 0.00107
O22 -0.13923 0.19902 -0.05552
O23 0.00008 -0.00123 0.00033
O24 0.00056 -0.00076 -0.00033
O25 -0.00120 -0.00060 -0.00022
O26 -0.00069 -0.00182 -0.00659
O27 0.00122 0.00026 -0.00042
O28 0.00082 0.00020 0.00077
O29 -0.00024 -0.00019 -0.00087
O30 0.00639 0.00349 -0.00040
O31 -0.00067 0.00088 0.00034
O32 0.00522 0.00218 0.00129
Mg1 -0.00026 0.00015 -0.00083
Mg2 -0.00167 -0.00084 -0.00270
Mg3 -0.00203 0.00026 0.00131
Mg4 -0.00018 0.00270 -0.00038

O22 moved by -0.01500 0.00000 0.00000
Li1 -0.00012 0.00017 -0.00023
Li2 0.00156 -0.00484 0.00172
Li3 -0.00027 0.00001 0.00103
Li4 -0.00221 -0.00007 -0.00146
Li5 0.00001 -0.00013 -0.00044
Li6 0.00036 0.00011 -0.00016
Li7 -0.00094 0.00000 -0.00036
Li8 0.00082 -0.00010 -0.00002
Li9 0.00015 -0.00038 -0.00029
Li10 0.00458 -0.00169 -0.00280
Li11 -0.00079 0.00023 0.00080
Li12 0.00154 -0.00058 0.00023
Li13 -0.00116 0.00141 0.00021
Li14 -0.00007 0.00057 0.00027
Li15 -0.00627 0.00060 -0.00259
Li16 -0.00261 -0.00133 0.00123
N1 -0.16852 0.12313 -0.02783
N2 -0.00059 0.00080 0.00009
N3 -0.00039 -0.00291 0.00093
N4 -0.00017 -0.00028 -0.00208
N5 -0.00030 -0.00542 -0.00110
N6 -0.00059 -0.00040 -0.00132
N7 0.00182 0.00348 0.00381
N8 0.00022 0.00405 0.00343
O1 0.04266 0.01334 0.01160
O2 0.00163 0.00318 -0.00333
O3 -0.00019 0.00093 0.00157
O4 0.00017 0.00011 -0.00018
O5 -0.00027 -0.00037 -0.00003
O6 0.00167 0.00403 0.00067
O7 0.00025 -0.00037 0.00013
O8 0.00776 0.07020 -0.04049
O9 -0.00101 -0.00317 0.00111
O10 -0.00095 0.00061 -0.00156
O11 -0.00015 -0.00027 0.00024
O12 -0.00010 0.00011 0.00084
O13 0.00022 -0.00016 -0.00027
O14 -0.00060 0.00175 -0.00029
O15 0.00020 -0.00013 -0.00015
O16 0.00084 -0.00053 -0.00058
O17 -0.00227 0.00493 0.00004
O18 -0.00200 -0.00023 -0.00123
O19 -0.00133 -0.00305 -0.00458
O20 -0.00066 0.00095 0.00049
O21 -0.00103 -0.00054 -0.00291
O22 0.13627 -0.20012 0.05710
O23 -0.00003 -0.00064 0.00007
O24 -0.00001 0.00189 0.00031
O25 0.00061 -0.00084 -0.00179
O26 0.00047 0.00035 0.00475
O27 -0.00066 0.00128 0.00259
O28 0.00017 -0.00127 0.00040
O29 0.00066 -0.00021 -0.00011
O30 -0.00734 -0.00225 0.00043
O31 0.00033 -0.00199 -0.00019
O32 -0.00547 -0.00167 -0.00031
Mg1 0.00099 -0.00049 0.00182
Mg2 0.00295 0.00013 0.00081
Mg3 0.00070 0.00044 0.00058
Mg4 -0.00056 -0.00233 -0.00062

O22 moved by 0.00002 0.01500 0.00000
Li1 0.00005 0.00042 -0.00023
Li2 0.00071 -0.01013 0.00287
Li3 -0.00004 0.00009 0.00140
Li4 -0.00727 -0.00434 -0.00396
Li5 -0.00031 -0.00095 -0.00141
Li6 0.00038 -0.00017 0.00004
Li7 -0.00080 -0.00097 -0.00093
Li8 0.00799 -0.00576 -0.00421
Li9 0.00013 -0.00033 -0.00023
Li10 0.00498 -0.00042 -0.00402
Li11 -0.00072 0.00042 0.00020
Li12 -0.00046 -0.00017 0.00219
Li13 -0.00218 0.00211 0.00170
Li14 -0.00027 0.00053 0.00019
Li15 -0.00449 0.00515 -0.00955
Li16 0.00119 -0.00151 0.00363
N1 -0.13377 0.57151 -0.03021
N2 -0.00100 -0.00048 0.00031
N3 -0.00458 -0.02111 -0.00195
N4 -0.00053 -0.00352 -0.00336
N5 -0.00110 -0.01317 -0.00464
N6 0.00018 0.00778 0.00150
N7 0.00032 0.01931 0.00328
N8 -0.00063 0.00602 0.00305
O1 -0.02520 0.13212 0.07218
O2 0.00202 0.00507 -0.00357
O3 -0.00049 0.00318 0.00369
O4 0.00015 -0.00049 -0.00089
O5 -0.00011 0.00030 0.00019
O6 0.00340 0.00827 0.00086
O7 0.00022 -0.00457 0.00107
O8 -0.06251 0.07856 -0.07897
O9 0.00753 0.01655 0.00170
O10 -0.00184 0.00299 -0.00329
O11 -0.00012 0.00052 0.00044
O12 -0.00007 0.00086 0.00102
O13 0.00045 0.00019 -0.00058
O14 0.00078 0.01403 -0.00114
O15 0.00056 0.00255 -0.00056
O16 0.00460 0.01192 0.00115
O17 -0.00560 0.01069 0.00222
O18 -0.00087 -0.00225 0.00065
O19 -0.00047 -0.00443 -0.00293
O20 -0.00063 0.00165 0.00043
O21 -0.00057 -0.00108 -0.00216
O22 0.21334 -0.79781 0.04780
O23 0.00029 0.00011 -0.00030
O24 0.00024 0.00338 0.00060
O25 -0.00082 -0.00635 -0.00589
O26 -0.00083 -0.00146 0.00738
O27 0.00090 -0.00361 -0.00345
O28 0.00019 -0.00207 0.00039
O29 0.00011 -0.00124 -0.00179
O30 0.00185 -0.00892 0.00034
O31 0.00129 -0.00330 0.00072
O32 -0.00170 -0.00344 0.00289
Mg1 0.00059 -0.00092 0.00265
Mg2 0.00496 0.00206 0.00417
Mg3 0.00052 0.00033 0.00003
Mg4 0.00008 -0.00372 -0.00268

O22 moved by -0.00002 -0.01500 0.00000
Li1 -0.00036 -0.00013 -0.00053
Li2 -0.00094 0.00992 -0.00179
Li3 0.00019 -0.00023 -0.00034
Li4 0.00710 0.00425 0.00381
Li5 0.00017 0.00107 0.00035
Li6 0.00037 0.00039 -0.00057
Li7 0.00006 0.00073 0.00146
Li8 -0.00788 0.00550 0.00453
Li9 0.00010 0.00040 -0.00081
Li10 -0.00462 0.00010 0.00476
Li11 0.00058 -0.00042 0.00127
Li12 0.00052 0.00029 -0.00256
Li13 0.00226 -0.00207 -0.00314
Li14 0.00023 -0.00013 -0.00031
Li15 0.00434 -0.00561 0.00931
Li16 -0.00116 0.00110 -0.00281
N1 0.11027 -0.50325 0.02446
N2 0.00023 0.00276 -0.00080
N3 0.00526 0.01857 0.00240
N4 0.00063 0.00432 -0.00054
N5 0.00104 0.01214 0.00843
N6 -0.00035 -0.00764 -0.00306
N7 -0.00005 -0.01899 -0.00149
N8 0.00180 -0.00582 -0.00175
O1 0.02385 -0.12590 -0.07007
O2 -0.00167 -0.00328 0.00110
O3 -0.00005 -0.00201 -0.00109
O4 0.00004 0.00193 0.00265
O5 -0.00045 -0.00145 -0.00013
O6 -0.00338 -0.00693 -0.00072
O7 0.00072 0.00338 -0.00107
O8 0.06097 -0.07636 0.07822
O9 -0.00736 -0.01614 -0.00215
O10 0.00246 -0.00276 0.00180
O11 -0.00020 -0.00102 0.00019
O12 -0.00024 -0.00259 0.00141
O13 -0.00032 -0.00069 0.00069
O14 -0.00081 -0.01207 0.00074
O15 -0.00056 -0.00378 0.00043
O16 -0.00475 -0.01152 -0.00136
O17 0.00620 -0.01182 -0.00465
O18 -0.00013 0.00329 -0.00182
O19 0.00012 0.00371 0.00346
O20 -0.00004 -0.00180 0.00102
O21 -0.00029 0.00101 0.00024
O22 -0.18646 0.72412 -0.04398
O23 -0.00024 -0.00196 0.00070
O24 0.00033 -0.00218 -0.00065
O25 0.00022 0.00474 0.00368
O26 0.00062 0.00003 -0.00907
O27 -0.00029 0.00501 0.00541
O28 0.00079 0.00096 0.00079
O29 0.00030 0.00080 0.00078
O30 -0.00275 0.00991 -0.00029
O31 -0.00158 0.00209 -0.00056
O32 0.00117 0.00378 -0.00192
Mg1 0.00013 0.00056 -0.00162
Mg2 -0.00355 -0.00271 -0.00593
Mg3 -0.00182 0.00037 0.00184
Mg4 -0.00081 0.00403 0.00167

O22 moved by 0.00205 0.00145 0.01479
Li1 -0.00019 -0.00011 -0.00167
Li2 0.00063 0.00474 -0.00014
Li3 -0.00005 -0.00008 -0.00030
Li4 -0.00321 -0.00162 -0.00078
Li5 -0.00009 0.00004 -0.00081
Li6 0.00039 0.00041 -0.00131
Li7 -0.00058 0.00039 0.00078
Li8 0.00328 -0.00149 -0.00026
Li9 0.00002 0.00039 -0.00152
Li10 0.00105 -0.00115 0.00086
Li11 -0.00028 -0.00017 -0.00095
Li12 0.00002 0.00081 0.00068
Li13 0.00108 0.00044 -0.00284
Li14 0.00003 -0.00011 -0.00129
Li15 0.00006 -0.00329 0.00526
Li16 -0.00056 -0.00178 0.01311
N1 0.03927 0.00712 0.19337
N2 0.00006 0.00128 -0.00141
N3 -0.00116 -0.00124 0.00420
N4 0.00101 0.00044 -0.00412
N5 -0.00090 -0.00105 0.00364
N6 -0.00172 -0.00175 -0.00548
N7 0.00001 0.00071 0.00826
N8 0.00029 -0.00294 -0.00416
O1 -0.02773 0.10767 -0.00346
O2 -0.00066 -0.00047 0.00010
O3 -0.00060 0.00181 0.00289
O4 0.00014 0.00069 0.00348
O5 -0.00075 -0.00085 0.00167
O6 0.00077 0.00179 -0.00052
O7 0.00036 -0.00010 0.00109
O8 0.04309 -0.11265 0.01513
O9 -0.00049 -0.00224 -0.00226
O10 0.00166 -0.00157 0.00159
O11 -0.00034 0.00024 0.00082
O12 -0.00003 -0.00090 0.00295
O13 -0.00015 -0.00041 0.00091
O14 0.00003 0.00124 -0.00172
O15 -0.00010 -0.00094 0.00069
O16 0.00091 0.00276 -0.00217
O17 0.00066 -0.00131 -0.00242
O18 0.00127 0.00141 0.00152
O19 0.00327 0.00263 0.00668
O20 -0.00064 0.00005 0.00262
O21 0.00024 -0.00017 0.00251
O22 -0.05468 0.00040 -0.23414
O23 -0.00004 -0.00134 0.00046
O24 0.00077 0.00107 -0.00145
O25 -0.00058 -0.00269 -0.00446
O26 -0.00240 0.00214 0.00586
O27 -0.00139 0.00298 0.00579
O28 0.00052 -0.00060 0.00261
O29 0.00113 -0.00046 0.00189
O30 0.00028 0.00040 -0.00167
O31 0.00016 0.00002 0.00108
O32 -0.00160 -0.00007 -0.00232
Mg1 0.00052 0.00018 -0.00152
Mg2 -0.00158 -0.00046 -0.00480
Mg3 -0.00025 0.00037 -0.00166
Mg4 -0.00024 -0.00063 -0.00088

O22 moved by -0.00205 -0.00145 -0.01479
Li1 -0.00013 0.00038 0.00090
Li2 -0.00088 -0.00470 0.00117
Li3 0.00019 -0.00006 0.00135
Li4 0.00328 0.00165 0.00075
Li5 -0.00006 0.00010 -0.00024
Li6 0.00036 -0.00017 0.00078
Li7 -0.00015 -0.00062 -0.00023
Li8 -0.00343 0.00140 0.00070
Li9 0.00021 -0.00031 0.00048
Li10 -0.00076 0.00087 -0.00003
Li11 0.00015 0.00016 0.00242
Li12 0.00005 -0.00067 -0.00110
Li13 -0.00093 -0.00044 0.00133
Li14 -0.00006 0.00050 0.00116
Li15 -0.00050 0.00258 -0.00612
Li16 0.00048 0.00115 -0.01243
N1 -0.03942 -0.01150 -0.19416
N2 -0.00082 0.00105 0.00091
N3 0.00195 -0.00085 -0.00357
N4 -0.00091 0.00045 0.00028
N5 0.00080 0.00040 0.00034
N6 0.00154 0.00162 0.00384
N7 0.00017 -0.00085 -0.00668
N8 0.00094 0.00287 0.00532
O1 0.02777 -0.10537 0.00222
O2 0.00096 0.00216 -0.00250
O3 0.00006 -0.00072 -0.00039
O4 0.00005 0.00077 -0.00168
O5 0.00020 -0.00032 -0.00163
O6 -0.00081 -0.00061 0.00065
O7 0.00059 -0.00094 -0.00113
O8 -0.04312 0.11481 -0.01312
O9 0.00072 0.00261 0.00162
O10 -0.00097 0.00172 -0.00302
O11 0.00002 -0.00077 -0.00020
O12 -0.00029 -0.00086 -0.00052
O13 0.00028 -0.00010 -0.00080
O14 -0.00007 0.00052 0.00130
O15 0.00008 -0.00036 -0.00082
O16 -0.00104 -0.00226 0.00201
O17 -0.00003 0.00006 -0.00012
O18 -0.00226 -0.00029 -0.00270
O19 -0.00345 -0.00319 -0.00581
O20 -0.00002 -0.00023 -0.00116
O21 -0.00109 0.00014 -0.00434
O22 0.05560 0.00215 0.23396
O23 0.00009 -0.00053 -0.00005
O24 -0.00022 0.00007 0.00140
O25 -0.00002 0.00124 0.00242
O26 0.00223 -0.00361 -0.00774
O27 0.00191 -0.00143 -0.00358
O28 0.00047 -0.00048 -0.00143
O29 -0.00071 0.00006 -0.00286
O30 -0.00124 0.00079 0.00169
O31 -0.00050 -0.00112 -0.00094
O32 0.00121 0.00052 0.00328
Mg1 0.00021 -0.00051 0.00250
Mg2 0.00286 -0.00025 0.00288
Mg3 -0.00106 0.00033 0.00353
Mg4 -0.00050 0.00098 -0.00011

O25 moved by 0.01500 0.00000 0.00000
Li1 -0.00030 -0.00004 -0.00110
Li2 -0.00047 -0.00006 0.00176
Li3 -0.00013 0.00010 0.00017
Li4 0.00923 -0.00272 -0.00141
Li5 -0.00004 -0.00011 -0.00037
Li6 0.00029 0.00028 -0.00076
Li7 0.00008 0.00154 0.00028
Li8 0.00790 0.00266 0.00027
Li9 0.00019 -0.00021 -0.00070
Li10 -0.00102 -0.00172 0.00243
Li11 0.00030 0.00000 0.00046
Li12 0.00120 0.00048 -0.00085
Li13 -0.00060 -0.00005 -0.00093
Li14 0.00009 0.00044 -0.00021
Li15 0.00073 -0.00048 0.00073
Li16 -0.00095 0.00006 -0.00021
N1 -0.00324 0.00102 0.00105
N2 -0.00033 0.00081 -0.00126
N3 -0.00021 -0.00482 0.00065
N4 0.00064 0.00031 -0.00273
N5 0.00312 0.00373 0.00301
N6 -0.00185 0.00113 -0.00507
N7 0.14713 0.01077 0.04470
N8 0.00206 -0.00065 0.00325
O1 0.01336 0.00016 -0.00207
O2 0.00057 0.00054 -0.00123
O3 0.00045 0.00079 0.00186
O4 -0.00006 0.00056 0.00133
O5 -0.00043 -0.00059 0.00047
O6 0.00125 -0.00685 0.00162
O7 0.00190 -0.00102 0.00353
O8 0.00113 -0.00044 0.00070
O9 0.00031 0.00162 0.00009
O10 -0.00074 -0.00121 -0.00038
O11 -0.00073 0.00065 0.00135
O12 -0.00042 -0.00077 0.00165
O13 -0.00017 -0.00035 0.00093
O14 0.00258 0.00703 -0.00079
O15 -0.00002 -0.00069 0.00015
O16 0.00087 0.00217 -0.00227
O17 -0.00053 -0.00309 -0.00260
O18 -0.00132 0.00239 0.00116
O19 0.00128 0.00195 -0.00243
O20 -0.00014 0.00001 0.00124
O21 -0.00176 0.00035 -0.00206
O22 -0.00073 -0.00002 -0.00019
O23 -0.00005 -0.00069 0.00049
O24 -0.00114 -0.00118 0.00069
O25 -0.11694 -0.00519 -0.08189
O26 0.00013 -0.00055 -0.00150
O27 0.00184 -0.00034 0.00384
O28 0.00063 -0.00056 0.00196
O29 0.00111 -0.00097 0.00185
O30 -0.04298 -0.02265 -0.01835
O31 0.00077 0.00000 -0.00176
O32 -0.02620 0.01620 0.05383
Mg1 0.00076 -0.00019 -0.00003
Mg2 0.00332 0.00017 -0.00427
Mg3 -0.00123 0.00001 0.00012
Mg4 -0.00053 0.00027 -0.00020

O25 moved by -0.01500 0.00000 0.00000
Li1 -0.00001 0.00031 0.00031
Li2 0.00024 -0.00004 -0.00068
Li3 0.00027 -0.00023 0.00087
Li4 -0.00975 0.00311 0.00175
Li5 -0.00011 0.00023 -0.00070
Li6 0.00046 -0.00005 0.00021
Li7 -0.00083 -0.00173 0.00024
Li8 -0.00750 -0.00229 0.00046
Li9 0.00004 0.00029 -0.00036
Li10 0.00128 0.00136 -0.00174
Li11 -0.00041 -0.00001 0.00099
Li12 -0.00113 -0.00036 0.00053
Li13 0.00069 0.00007 -0.00057
Li14 -0.00013 -0.00005 0.00006
Li15 -0.00066 0.00009 -0.00059
Li16 0.00095 0.00000 0.00028
N1 0.00209 -0.00070 -0.00194
N2 -0.00043 0.00149 0.00072
N3 0.00095 0.00241 -0.00016
N4 -0.00053 0.00054 -0.00115
N5 -0.00326 -0.00464 0.00086
N6 0.00165 -0.00115 0.00339
N7 -0.14604 -0.00717 -0.03908
N8 -0.00091 0.00073 -0.00214
O1 -0.01309 0.00031 0.00118
O2 -0.00023 0.00120 -0.00119
O3 -0.00099 0.00035 0.00069
O4 0.00024 0.00088 0.00049
O5 -0.00013 -0.00057 -0.00041
O6 -0.00123 0.00826 -0.00152
O7 -0.00094 -0.00009 -0.00352
O8 -0.00025 0.00047 0.00105
O9 0.00000 -0.00105 -0.00069
O10 0.00137 0.00137 -0.00104
O11 0.00040 -0.00112 -0.00069
O12 0.00009 -0.00096 0.00082
O13 0.00029 -0.00015 -0.00078
O14 -0.00257 -0.00501 0.00037
O15 0.00001 -0.00059 -0.00028
O16 -0.00098 -0.00161 0.00211
O17 0.00109 0.00201 0.00006
O18 0.00030 -0.00128 -0.00224
O19 -0.00158 -0.00263 0.00321
O20 -0.00052 -0.00017 0.00025
O21 0.00095 -0.00042 0.00024
O22 0.00108 0.00102 0.00002
O23 0.00011 -0.00115 -0.00008
O24 0.00173 0.00238 -0.00076
O25 0.11483 -0.00190 0.07439
O26 -0.00029 -0.00087 -0.00025
O27 -0.00125 0.00180 -0.00169
O28 0.00037 -0.00053 -0.00073
O29 -0.00069 0.00054 -0.00280
O30 0.04164 0.02429 0.01903
O31 -0.00111 -0.00119 0.00197
O32 0.02674 -0.01555 -0.05300
Mg1 -0.00001 -0.00016 0.00101
Mg2 -0.00195 -0.00083 0.00233
Mg3 -0.00011 0.00068 0.00169
Mg4 -0.00021 0.00005 -0.00081

O25 moved by 0.00002 0.01500 0.00000
Li1 -0.00011 0.00026 -0.00184
Li2 -0.00022 0.00017 0.00238
Li3 -0.00041 0.00006 -0.00059
Li4 -0.00086 -0.00031 -0.00019
Li5 -0.00010 -0.00051 -0.00059
Li6 0.00027 -0.00002 -0.00147
Li7 -0.00034 0.00274 0.00254
Li8 0.00056 -0.00158 -0.00061
Li9 0.00020 -0.00018 -0.00175
Li10 -0.00469 -0.00401 -0.00659
Li11 0.00073 0.00010 -0.00061
Li12 0.00023 -0.00462 0.00702
Li13 -0.00082 0.00029 -0.00204
Li14 -0.00006 0.00043 -0.00159
Li15 0.00283 -0.00109 -0.00066
Li16 0.00004 -0.00035 0.00103
N1 0.00009 0.01273 0.01101
N2 0.00068 -0.00245 -0.00613
N3 -0.00042 -0.01233 -0.00029
N4 0.00069 -0.00147 -0.00512
N5 -0.00785 -0.01658 0.00351
N6 -0.00231 0.00781 -0.00091
N7 0.00376 0.31600 0.17572
N8 -0.00074 0.00773 -0.00027
O1 0.00008 -0.00606 -0.00752
O2 0.00062 -0.00007 -0.00099
O3 -0.00049 0.00271 0.00377
O4 -0.00049 0.00013 0.00300
O5 -0.00049 -0.00059 0.00169
O6 -0.00362 0.01762 -0.00465
O7 0.00323 -0.00474 0.00298
O8 0.00014 -0.00133 -0.00334
O9 -0.00122 0.00486 0.00118
O10 -0.00134 -0.00208 0.00089
O11 -0.00101 0.00705 0.00835
O12 -0.00074 -0.00047 0.00320
O13 -0.00087 -0.00001 0.00312
O14 0.00548 0.01222 -0.00123
O15 -0.00005 0.00008 0.00039
O16 0.00079 0.00433 -0.00363
O17 0.00276 0.00570 0.00084
O18 -0.00177 0.00225 0.00578
O19 0.00206 -0.00038 -0.00285
O20 0.00013 0.00059 0.00268
O21 0.00034 -0.00130 0.00035
O22 0.00029 -0.00494 -0.00154
O23 0.00041 0.00178 0.00128
O24 0.00460 0.00622 -0.00425
O25 -0.00176 -0.42610 -0.29888
O26 0.00084 0.00058 0.00047
O27 -0.00079 -0.00091 -0.00137
O28 0.00115 -0.00117 0.00337
O29 0.00084 -0.00220 0.00084
O30 -0.01184 0.12972 0.09304
O31 -0.00067 -0.00489 0.00280
O32 0.01003 -0.04156 0.02815
Mg1 0.00130 -0.00044 -0.00155
Mg2 0.00323 0.00100 -0.00603
Mg3 -0.00204 0.00006 -0.00210
Mg4 -0.00030 -0.00051 -0.00020

O25 moved by -0.00002 -0.01500 0.00000
Li1 -0.00020 0.00002 0.00108
Li2 0.00000 -0.00022 -0.00132
Li3 0.00054 -0.00019 0.00164
Li4 0.00051 0.00036 0.00038
Li5 -0.00005 0.00066 -0.00044
Li6 0.00047 0.00025 0.00094
Li7 -0.00040 -0.00292 -0.00198
Li8 -0.00025 0.00161 0.00127
Li9 0.00004 0.00024 0.00071
Li10 0.00506 0.00365 0.00747
Li11 -0.00085 -0.00011 0.00209
Li12 -0.00018 0.00472 -0.00753
Li13 0.00092 -0.00028 0.00054
Li14 0.00002 -0.00003 0.00147
Li15 -0.00284 0.00068 0.00084
Li16 -0.00003 0.00034 -0.00100
N1 -0.00131 -0.01289 -0.01229
N2 -0.00145 0.00478 0.00562
N3 0.00123 0.01007 0.00079
N4 -0.00059 0.00231 0.00123
N5 0.00766 0.01568 0.00030
N6 0.00218 -0.00785 -0.00062
N7 -0.00561 -0.33205 -0.19709
N8 0.00193 -0.00763 0.00159
O1 0.00018 0.00670 0.00690
O2 -0.00030 0.00178 -0.00145
O3 -0.00005 -0.00158 -0.00121
O4 0.00067 0.00131 -0.00122
O5 -0.00007 -0.00057 -0.00163
O6 0.00343 -0.01611 0.00470
O7 -0.00231 0.00361 -0.00307
O8 0.00073 0.00141 0.00521
O9 0.00155 -0.00435 -0.00178
O10 0.00198 0.00222 -0.00233
O11 0.00070 -0.00742 -0.00759
O12 0.00041 -0.00128 -0.00077
O13 0.00099 -0.00050 -0.00299
O14 -0.00540 -0.01023 0.00081
O15 0.00004 -0.00135 -0.00052
O16 -0.00092 -0.00380 0.00348
O17 -0.00221 -0.00678 -0.00329
O18 0.00076 -0.00112 -0.00702
O19 -0.00236 -0.00027 0.00351
O20 -0.00078 -0.00076 -0.00124
O21 -0.00120 0.00124 -0.00222
O22 0.00005 0.00614 0.00140
O23 -0.00035 -0.00362 -0.00087
O24 -0.00401 -0.00508 0.00413
O25 0.00215 0.44451 0.32290
O26 -0.00102 -0.00198 -0.00228
O27 0.00135 0.00242 0.00343
O28 -0.00015 0.00008 -0.00219
O29 -0.00044 0.00180 -0.00185
O30 0.01172 -0.13435 -0.09789
O31 0.00034 0.00372 -0.00265
O32 -0.01016 0.04315 -0.02598
Mg1 -0.00054 0.00009 0.00253
Mg2 -0.00186 -0.00171 0.00411
Mg3 0.00071 0.00062 0.00399
Mg4 -0.00043 0.00085 -0.00076

O25 moved by 0.00205 0.00145 0.01479
Li1 0.00005 -0.00036 -0.00341
Li2 0.00007 0.00037 0.00241
Li3 -0.00050 0.00043 -0.00190
Li4 0.00506 -0.00442 -0.00030
Li5 -0.00013 -0.00020 -0.00118
Li6 0.00017 0.00061 -0.00252
Li7 -0.00113 0.00763 -0.00055
Li8 -0.00052 -0.00144 -0.00068
Li9 0.00018 0.00048 -0.00296
Li10 -0.00178 -0.00876 -0.00416
Li11 0.00056 0.00016 -0.00205
Li12 0.00038 0.00033 0.00695
Li13 -0.00306 0.00040 -0.00525
Li14 -0.00028 -0.00011 -0.00329
Li15 0.00168 -0.00107 0.00043
Li16 -0.00003 0.00143 0.00258
N1 -0.00026 0.01335 0.01959
N2 0.00151 -0.00220 -0.00743
N3 -0.00189 -0.00849 0.00251
N4 0.00114 -0.00121 -0.00599
N5 -0.00284 -0.00757 0.00528
N6 -0.00467 0.00776 -0.00759
N7 0.05847 0.20549 0.40022
N8 -0.00353 0.00539 -0.00973
O1 0.00036 -0.00734 -0.01180
O2 0.00171 -0.00152 0.00106
O3 -0.00076 0.00324 0.00397
O4 -0.00057 0.00070 0.00532
O5 -0.00059 -0.00075 0.00251
O6 0.00133 0.00319 -0.00207
O7 0.00612 -0.00438 0.00689
O8 -0.00038 0.00009 -0.00670
O9 -0.00035 0.00229 -0.00111
O10 -0.00288 -0.00367 0.00349
O11 -0.00123 0.00832 0.00968
O12 -0.00066 -0.00104 0.00537
O13 -0.00127 -0.00015 0.00459
O14 0.00208 0.00618 -0.00165
O15 -0.00010 -0.00051 0.00052
O16 0.00137 0.00313 -0.00392
O17 0.00158 0.00163 -0.00310
O18 -0.00318 0.00430 0.00611
O19 -0.00257 -0.00330 0.00582
O20 -0.00013 0.00012 0.00488
O21 0.00294 -0.00183 0.00407
O22 0.00080 -0.00472 -0.00330
O23 0.00032 0.00188 0.00176
O24 0.00276 0.00372 -0.00317
O25 -0.09042 -0.33066 -0.55445
O26 0.00193 0.00281 0.00263
O27 0.00314 -0.00194 0.00279
O28 0.00114 -0.00048 0.00746
O29 0.00106 -0.00296 0.00419
O30 -0.01791 0.07782 -0.00341
O31 -0.00159 -0.00526 0.00542
O32 0.03998 0.04426 0.14773
Mg1 0.00144 -0.00047 -0.00367
Mg2 0.00778 0.00046 -0.01203
Mg3 -0.00162 -0.00069 -0.00538
Mg4 -0.00028 -0.00046 -0.00151

O25 moved by -0.00205 -0.00145 -0.01479
Li1 -0.00037 0.00063 0.00267
Li2 -0.00029 -0.00045 -0.00142
Li3 0.00065 -0.00058 0.00298
Li4 -0.00534 0.00463 0.00048
Li5 -0.00001 0.00034 0.00012
Li6 0.00058 -0.00038 0.00200
Li7 0.00037 -0.00803 0.00101
Li8 0.00100 0.00174 0.00126
Li9 0.00005 -0.00040 0.00194
Li10 0.00207 0.00866 0.00492
Li11 -0.00069 -0.00017 0.00353
Li12 -0.00032 -0.00015 -0.00737
Li13 0.00328 -0.00040 0.00388
Li14 0.00025 0.00050 0.00319
Li15 -0.00164 0.00070 -0.00033
Li16 0.00003 -0.00140 -0.00250
N1 -0.00090 -0.01361 -0.02108
N2 -0.00230 0.00459 0.00711
N3 0.00266 0.00630 -0.00204
N4 -0.00106 0.00208 0.00218
N5 0.00288 0.00696 -0.00144
N6 0.00452 -0.00783 0.00599
N7 -0.06297 -0.24070 -0.43962
N8 0.00467 -0.00542 0.01102
O1 0.00002 0.00806 0.01123
O2 -0.00142 0.00333 -0.00349
O3 0.00024 -0.00215 -0.00147
O4 0.00075 0.00075 -0.00356
O5 0.00004 -0.00041 -0.00250
O6 -0.00127 -0.00217 0.00228
O7 -0.00510 0.00332 -0.00682
O8 0.00119 -0.00003 0.00869
O9 0.00068 -0.00182 0.00048
O10 0.00359 0.00394 -0.00497
O11 0.00093 -0.00875 -0.00907
O12 0.00033 -0.00070 -0.00297
O13 0.00141 -0.00036 -0.00451
O14 -0.00219 -0.00446 0.00127
O15 0.00009 -0.00077 -0.00067
O16 -0.00151 -0.00266 0.00387
O17 -0.00108 -0.00282 0.00054
O18 0.00225 -0.00330 -0.00731
O19 0.00223 0.00268 -0.00514
O20 -0.00053 -0.00030 -0.00345
O21 -0.00377 0.00179 -0.00595
O22 -0.00052 0.00593 0.00318
O23 -0.00027 -0.00375 -0.00138
O24 -0.00226 -0.00262 0.00322
O25 0.09616 0.36739 0.59878
O26 -0.00216 -0.00435 -0.00444
O27 -0.00253 0.00342 -0.00070
O28 -0.00015 -0.00060 -0.00637
O29 -0.00067 0.00255 -0.00518
O30 0.01718 -0.07744 0.00458
O31 0.00122 0.00413 -0.00523
O32 -0.04252 -0.04664 -0.15423
Mg1 -0.00070 0.00012 0.00470
Mg2 -0.00665 -0.00116 0.01036
Mg3 0.00030 0.00142 0.00729
Mg4 -0.00046 0.00080 0.00048

O29 moved by 0.01500 0.00000 0.00000
Li1 0.00630 -0.00420 0.00092
Li2 -0.00012 0.00019 -0.00023
Li3 0.00012 0.00031 0.00056
Li4 0.00029 -0.00004 0.00069
Li5 0.00048 0.00037 -0.00141
Li6 0.00391 0.00239 -0.00066
Li7 -0.00041 0.00007 -0.00011
Li8 -0.00096 0.00327 -0.00349
Li9 -0.00160 0.00092 -0.00039
Li10 0.00033 -0.00030 -0.00020
Li11 -0.00203 0.00048 -0.00325
Li12 -0.00231 -0.00057 -0.00070
Li13 -0.00089 0.00003 -0.00135
Li14 -0.00247 -0.00064 0.00023
Li15 -0.00015 -0.00037 -0.00091
Li16 0.00297 -0.00168 0.00114
N1 -0.00192 -0.00080 -0.00458
N2 -0.00063 0.00181 0.00179
N3 0.00098 -0.00114 -0.00132
N4 0.00068 0.00477 0.00004
N5 0.00021 -0.00029 0.00128
N6 0.17817 -0.05337 0.11654
N7 -0.00035 -0.00003 -0.00067
N8 0.00001 0.00281 0.00391
O1 -0.00121 0.00094 0.00288
O2 0.00112 0.00057 -0.00006
O3 -0.00169 -0.00374 -0.00110
O4 0.00184 0.00529 0.00460
O5 -0.00073 -0.00160 -0.00088
O6 -0.00010 0.00032 0.00022
O7 -0.00871 -0.05774 0.04846
O8 0.00166 -0.00022 0.00283
O9 -0.00003 0.00100 0.00070
O10 -0.00059 -0.00006 0.00037
O11 0.00066 -0.00101 -0.00086
O12 0.00147 -0.00405 0.00443
O13 0.00081 0.00004 -0.00112
O14 -0.00006 0.00079 0.00030
O15 -0.00083 -0.00529 -0.00068
O16 -0.00041 0.00006 0.00097
O17 0.00015 -0.00036 -0.00104
O18 -0.00115 0.00093 0.00204
O19 0.00050 -0.00061 -0.00009
O20 0.00005 0.00171 -0.00198
O21 0.00486 0.00085 -0.00309
O22 -0.00029 0.00047 0.00093
O23 0.00033 -0.00084 -0.00025
O24 0.00021 0.00048 0.00042
O25 0.00062 -0.00011 -0.00033
O26 0.00054 -0.00045 0.00025
O27 -0.02570 0.01095 0.04559
O28 0.00130 -0.00293 -0.00282
O29 -0.16384 0.10459 -0.20652
O30 0.00004 0.00044 0.00040
O31 0.00526 -0.00200 -0.00199
O32 -0.00025 0.00002 0.00147
Mg1 0.00048 -0.00028 0.00025
Mg2 0.00242 -0.00089 -0.00253
Mg3 0.00208 -0.00142 0.00214
Mg4 -0.00142 0.00016 -0.00168

O29 moved by -0.01500 0.00000 0.00000
Li1 -0.00655 0.00452 -0.00165
Li2 -0.00011 -0.00026 0.00125
Li3 0.00002 -0.00043 0.00050
Li4 -0.00030 0.00000 -0.00074
Li5 -0.00064 -0.00023 0.00033
Li6 -0.00323 -0.00196 0.00016
Li7 -0.00033 -0.00031 0.00063
Li8 0.00091 -0.00336 0.00384
Li9 0.00184 -0.00082 -0.00063
Li10 -0.00002 0.00002 0.00094
Li11 0.00188 -0.00048 0.00473
Li12 0.00230 0.00067 0.00028
Li13 0.00101 -0.00002 -0.00014
Li14 0.00240 0.00101 -0.00034
Li15 0.00019 -0.00002 0.00102
Li16 -0.00292 0.00171 -0.00107
N1 0.00071 0.00076 0.00333
N2 -0.00014 0.00053 -0.00223
N3 -0.00020 -0.00119 0.00176
N4 -0.00060 -0.00392 -0.00387
N5 -0.00030 -0.00057 0.00254
N6 -0.17829 0.05562 -0.12373
N7 0.00050 0.00007 0.00224
N8 0.00133 -0.00269 -0.00268
O1 0.00148 -0.00031 -0.00353
O2 -0.00082 0.00117 -0.00234
O3 0.00115 0.00484 0.00360
O4 -0.00165 -0.00379 -0.00278
O5 0.00018 0.00044 0.00089
O6 0.00011 0.00095 -0.00007
O7 0.01072 0.05723 -0.04907
O8 -0.00080 0.00027 -0.00094
O9 0.00034 -0.00046 -0.00128
O10 0.00126 0.00023 -0.00179
O11 -0.00095 0.00045 0.00144
O12 -0.00178 0.00229 -0.00200
O13 -0.00067 -0.00054 0.00120
O14 0.00001 0.00108 -0.00068
O15 0.00081 0.00402 0.00054
O16 0.00027 0.00044 -0.00105
O17 0.00039 -0.00074 -0.00147
O18 0.00016 0.00017 -0.00316
O19 -0.00075 -0.00003 0.00072
O20 -0.00077 -0.00194 0.00352
O21 -0.00576 -0.00085 0.00112
O22 0.00061 0.00066 -0.00107
O23 -0.00028 -0.00103 0.00064
O24 0.00035 0.00068 -0.00044
O25 -0.00117 -0.00139 -0.00172
O26 -0.00073 -0.00099 -0.00201
O27 0.02725 -0.00933 -0.04331
O28 -0.00030 0.00190 0.00402
O29 0.16198 -0.10839 0.21148
O30 -0.00097 0.00065 -0.00034
O31 -0.00543 0.00089 0.00205
O32 -0.00015 0.00039 -0.00044
Mg1 0.00026 -0.00007 0.00076
Mg2 -0.00110 0.00019 0.00063
Mg3 -0.00341 0.00210 -0.00023
Mg4 0.00072 0.00017 0.00064

O29 moved by 0.00002 0.01500 0.00000
Li1 -0.00273 -0.00447 -0.00594
Li2 -0.00010 -0.00026 0.00075
Li3 -0.00001 -0.00149 0.00046
Li4 0.00033 -0.00056 0.00051
Li5 0.00026 -0.00034 0.00053
Li6 0.00225 0.01350 -0.00040
Li7 -0.00036 -0.00046 0.00053
Li8 -0.00080 -0.00436 0.00635
Li9 -0.00052 -0.00066 -0.00088
Li10 -0.00005 0.00013 0.00091
Li11 0.00218 0.00080 0.00287
Li12 -0.00042 0.00011 -0.00006
Li13 0.00022 0.00022 -0.00104
Li14 0.00123 0.00026 -0.00125
Li15 0.00022 -0.00002 0.00055
Li16 0.00052 0.00014 -0.00087
N1 -0.00028 0.00204 0.00112
N2 -0.00072 -0.00475 -0.00338
N3 0.00000 -0.00221 0.00044
N4 -0.00342 -0.01015 -0.00213
N5 -0.00042 -0.00098 0.00251
N6 -0.05619 0.22587 -0.09496
N7 -0.00006 0.00288 0.00301
N8 0.00033 0.00867 -0.00287
O1 0.00053 -0.00101 -0.00213
O2 0.00030 0.00228 -0.00170
O3 0.00161 0.00630 0.00427
O4 0.00116 0.00114 0.00325
O5 0.00075 0.00279 -0.00071
O6 0.00010 0.00109 -0.00014
O7 -0.06595 0.07603 -0.11704
O8 0.00013 -0.00017 0.00010
O9 0.00023 0.00057 -0.00013
O10 0.00030 0.00122 -0.00107
O11 -0.00203 0.00374 0.00255
O12 -0.00163 0.00076 -0.00076
O13 -0.00028 0.00077 0.00079
O14 0.00019 0.00180 -0.00049
O15 -0.00063 0.01031 0.00113
O16 0.00009 0.00060 -0.00050
O17 0.00028 -0.00054 -0.00144
O18 -0.00044 -0.00082 -0.00318
O19 -0.00052 -0.00166 0.00048
O20 0.00352 0.00482 -0.00586
O21 0.00085 -0.00228 0.00181
O22 0.00017 -0.00047 -0.00022
O23 0.00130 0.00185 0.00065
O24 0.00046 0.00081 -0.00052
O25 -0.00104 -0.00276 -0.00354
O26 0.00002 -0.00188 -0.00164
O27 0.01630 -0.04144 0.04955
O28 -0.00177 0.00051 0.00535
O29 0.10849 -0.28667 0.15960
O30 0.00007 -0.00052 -0.00005
O31 0.00177 -0.00418 -0.00016
O32 -0.00039 -0.00019 -0.00079
Mg1 0.00054 -0.00200 0.00053
Mg2 0.00030 0.00057 -0.00162
Mg3 -0.00537 0.00478 0.00595
Mg4 -0.00088 -0.00008 0.00092

O29 moved by -0.00002 -0.01500 0.00000
Li1 0.00240 0.00512 0.00519
Li2 -0.00013 0.00019 0.00027
Li3 0.00016 0.00138 0.00059
Li4 -0.00033 0.00054 -0.00056
Li5 -0.00041 0.00050 -0.00162
Li6 -0.00144 -0.01486 0.00059
Li7 -0.00038 0.00023 -0.00001
Li8 0.00072 0.00423 -0.00595
Li9 0.00075 0.00076 -0.00015
Li10 0.00037 -0.00041 -0.00016
Li11 -0.00241 -0.00090 -0.00152
Li12 0.00040 -0.00003 -0.00037
Li13 -0.00010 -0.00022 -0.00042
Li14 -0.00128 0.00013 0.00112
Li15 -0.00020 -0.00038 -0.00045
Li16 -0.00043 -0.00018 0.00092
N1 -0.00094 -0.00203 -0.00239
N2 -0.00004 0.00708 0.00289
N3 0.00078 -0.00013 -0.00001
N4 0.00356 0.01109 -0.00172
N5 0.00033 0.00011 0.00132
N6 0.05413 -0.22564 0.08934
N7 0.00020 -0.00279 -0.00142
N8 0.00090 -0.00864 0.00423
O1 -0.00025 0.00161 0.00147
O2 0.00003 -0.00056 -0.00072
O3 -0.00217 -0.00526 -0.00179
O4 -0.00098 0.00029 -0.00147
O5 -0.00130 -0.00396 0.00074
O6 -0.00009 0.00019 0.00028
O7 0.06426 -0.07486 0.11298
O8 0.00074 0.00021 0.00179
O9 0.00007 -0.00002 -0.00045
O10 0.00036 -0.00106 -0.00036
O11 0.00172 -0.00426 -0.00195
O12 0.00135 -0.00260 0.00323
O13 0.00041 -0.00128 -0.00069
O14 -0.00024 0.00008 0.00010
O15 0.00070 -0.01183 -0.00135
O16 -0.00023 -0.00010 0.00042
O17 0.00025 -0.00055 -0.00107
O18 -0.00056 0.00195 0.00209
O19 0.00024 0.00101 0.00015
O20 -0.00427 -0.00513 0.00742
O21 -0.00170 0.00227 -0.00375
O22 0.00015 0.00157 0.00010
O23 -0.00125 -0.00371 -0.00025
O24 0.00009 0.00034 0.00050
O25 0.00047 0.00124 0.00145
O26 -0.00020 0.00045 -0.00012
O27 -0.01538 0.04328 -0.04663
O28 0.00277 -0.00163 -0.00421
O29 -0.10406 0.28537 -0.15391
O30 -0.00100 0.00159 0.00010
O31 -0.00208 0.00305 0.00027
O32 -0.00002 0.00059 0.00179
Mg1 0.00019 0.00169 0.00046
Mg2 0.00104 -0.00128 -0.00024
Mg3 0.00419 -0.00428 -0.00416
Mg4 0.00014 0.00043 -0.00196

O29 moved by 0.00205 0.00145 0.01479
Li1 0.00250 -0.01206 0.00648
Li2 -0.00007 0.00039 -0.00158
Li3 -0.00015 0.00030 0.00074
Li4 0.00017 0.00062 0.00034
Li5 -0.00062 0.00094 -0.00317
Li6 -0.00016 0.00648 0.00258
Li7 -0.00053 0.00043 -0.00175
Li8 -0.00035 0.00551 -0.00523
Li9 0.00043 0.00166 0.00193
Li10 0.00059 -0.00061 -0.00238
Li11 -0.00397 0.00011 -0.00493
Li12 -0.00815 -0.00676 -0.00359
Li13 0.00025 0.00009 -0.00296
Li14 -0.00158 -0.00093 0.00339
Li15 -0.00043 -0.00049 -0.00281
Li16 0.00735 -0.00517 -0.00206
N1 -0.00334 0.00052 -0.00959
N2 -0.00202 0.00249 0.00599
N3 0.00219 -0.00234 -0.00616
N4 -0.00277 0.00247 0.00512
N5 0.00140 -0.00066 -0.00210
N6 0.12467 -0.06616 0.40299
N7 -0.00284 0.00152 -0.00650
N8 0.00121 -0.00004 0.01961
O1 -0.00124 0.00156 0.00518
O2 -0.00012 0.00017 0.00259
O3 -0.00096 -0.00362 -0.00172
O4 0.00281 0.00709 0.00385
O5 0.00070 -0.00107 -0.00452
O6 -0.00033 -0.00004 0.00101
O7 0.03296 -0.08006 0.01696
O8 0.00279 -0.00084 0.00537
O9 -0.00063 0.00334 0.00403
O10 0.00034 -0.00030 0.00266
O11 0.00196 -0.00353 -0.00295
O12 0.00308 -0.00648 0.00493
O13 0.00152 0.00068 -0.00398
O14 -0.00009 0.00123 0.00142
O15 -0.00062 0.00126 -0.00232
O16 -0.00128 -0.00026 0.00369
O17 -0.00019 0.00109 0.00104
O18 0.00002 0.00146 0.00735
O19 -0.00009 -0.00461 -0.00699
O20 -0.00709 -0.01033 0.00907
O21 -0.00296 0.00268 -0.01042
O22 -0.00027 -0.00079 0.00258
O23 0.00048 -0.00009 -0.00129
O24 -0.00027 0.00011 0.00260
O25 0.00204 0.00048 0.00305
O26 -0.00068 -0.00019 0.00317
O27 0.04950 0.02439 0.14908
O28 -0.00529 0.00923 0.00432
O29 -0.20611 0.13200 -0.57326
O30 0.00170 -0.00090 0.00337
O31 0.00151 0.00126 -0.00333
O32 0.00071 -0.00111 0.00529
Mg1 0.00079 0.00008 0.00111
Mg2 0.00048 -0.00221 -0.00611
Mg3 0.01057 -0.00029 -0.01668
Mg4 0.00048 0.00024 -0.00452

O29 moved by -0.00205 -0.00145 -0.01479
Li1 -0.00283 0.01253 -0.00719
Li2 -0.00016 -0.00047 0.00265
Li3 0.00030 -0.00046 0.00032
Li4 -0.00017 -0.00067 -0.00043
Li5 0.00049 -0.00080 0.00214
Li6 0.00097 -0.00642 -0.00289
Li7 -0.00020 -0.00068 0.00230
Li8 0.00029 -0.00571 0.00563
Li9 -0.00022 -0.00160 -0.00298
Li10 -0.00029 0.00035 0.00317
Li11 0.00387 -0.00011 0.00642
Li12 0.00840 0.00706 0.00325
Li13 -0.00012 -0.00008 0.00151
Li14 0.00157 0.00132 -0.00353
Li15 0.00047 0.00010 0.00297
Li16 -0.00751 0.00532 0.00210
N1 0.00218 -0.00061 0.00849
N2 0.00126 -0.00022 -0.00652
N3 -0.00144 0.00005 0.00673
N4 0.00282 -0.00177 -0.00899
N5 -0.00151 -0.00020 0.00598
N6 -0.14609 0.08486 -0.45263
N7 0.00306 -0.00157 0.00820
N8 0.00005 0.00000 -0.01860
O1 0.00155 -0.00094 -0.00591
O2 0.00045 0.00160 -0.00507
O3 0.00045 0.00483 0.00430
O4 -0.00259 -0.00560 -0.00205
O5 -0.00126 -0.00005 0.00457
O6 0.00034 0.00132 -0.00088
O7 -0.03251 0.08036 -0.01632
O8 -0.00198 0.00091 -0.00357
O9 0.00096 -0.00287 -0.00470
O10 0.00032 0.00049 -0.00415
O11 -0.00230 0.00304 0.00359
O12 -0.00339 0.00470 -0.00251
O13 -0.00141 -0.00120 0.00413
O14 0.00003 0.00061 -0.00183
O15 0.00061 -0.00238 0.00222
O16 0.00116 0.00077 -0.00385
O17 0.00073 -0.00222 -0.00358
O18 -0.00100 -0.00039 -0.00852
O19 -0.00024 0.00404 0.00777
O20 0.00640 0.01006 -0.00768
O21 0.00221 -0.00276 0.00863
O22 0.00060 0.00197 -0.00277
O23 -0.00042 -0.00177 0.00171
O24 0.00083 0.00105 -0.00266
O25 -0.00264 -0.00196 -0.00514
O26 0.00050 -0.00128 -0.00500
O27 -0.05180 -0.02345 -0.15450
O28 0.00622 -0.01022 -0.00310
O29 0.23112 -0.15229 0.62656
O30 -0.00270 0.00204 -0.00340
O31 -0.00189 -0.00239 0.00354
O32 -0.00113 0.00156 -0.00437
Mg1 -0.00006 -0.00044 -0.00009
Mg2 0.00084 0.00151 0.00426
Mg3 -0.01196 0.00104 0.01870
Mg4 -0.00123 0.00012 0.00359

Mg1 moved by 0.01500 0.00000 0.00000
Li1 0.00180 0.00697 0.00287
Li2 -0.01210 -0.00037 0.00020
Li3 0.02901 0.00005 0.00060
Li4 -0.00114 -0.00015 0.00010
Li5 0.00412 -0.01461 -0.00456
Li6 0.00222 -0.00849 0.00343
Li7 0.00824 -0.00074 0.00030
Li8 0.00108 -0.00008 0.00012
Li9 0.00176 0.00717 -0.00362
Li10 0.00065 0.00018 0.00047
Li11 0.00041 0.00028 0.00074
Li12 0.00034 0.00073 -0.00086
Li13 0.00420 -0.01400 0.00300
Li14 0.00162 -0.00808 -0.00409
Li15 -0.00048 -0.00013 0.00016
Li16 -0.00031 -0.00042 0.00076
N1 0.00101 -0.00044 0.00028
N2 0.00510 0.00799 -0.01101
N3 0.00013 -0.00364 0.00137
N4 -0.00922 -0.00647 0.01124
N5 -0.00038 0.00166 0.00219
N6 -0.00043 0.00039 -0.00111
N7 -0.00205 0.00072 -0.00077
N8 0.00091 -0.00036 0.00053
O1 -0.00010 -0.00022 -0.00076
O2 0.04566 0.00312 0.02221
O3 0.00241 -0.00194 -0.00546
O4 0.02215 0.00058 0.00010
O5 0.00237 0.00410 -0.01164
O6 -0.00094 -0.00009 -0.00062
O7 0.00034 -0.00111 0.00005
O8 0.00166 0.00038 0.00056
O9 -0.00082 0.00116 -0.00052
O10 0.04111 0.00166 -0.02000
O11 -0.00186 0.00168 0.00692
O12 0.02187 -0.00131 0.00197
O13 -0.00384 -0.00527 0.00868
O14 0.00094 0.00208 0.00024
O15 0.00270 0.00405 -0.00249
O16 0.00217 0.00044 -0.00094
O17 0.00145 -0.00191 -0.00183
O18 -0.00044 -0.00013 -0.00179
O19 -0.00003 -0.00030 0.00041
O20 -0.00839 -0.00006 0.00102
O21 -0.00037 -0.00023 -0.00113
O22 -0.00046 0.00080 0.00015
O23 -0.00221 -0.00514 0.00258
O24 -0.00163 0.00034 -0.00047
O25 0.00010 0.00018 -0.00009
O26 -0.00013 -0.00145 0.00012
O27 0.00013 0.00082 0.00116
O28 -0.00734 -0.00077 0.00007
O29 0.00031 -0.00003 -0.00008
O30 0.00046 -0.00049 0.00001
O31 0.00003 -0.00012 0.00014
O32 -0.00127 -0.00030 0.00155
Mg1 -0.16938 -0.02016 -0.00201
Mg2 0.00906 0.02531 -0.00854
Mg3 -0.00086 0.00038 0.00089
Mg4 0.00863 0.02584 0.00720

Mg1 moved by -0.01500 0.00000 0.00000
Li1 -0.00204 -0.00677 -0.00369
Li2 0.01188 0.00030 0.00057
Li3 -0.02887 -0.00018 0.00061
Li4 0.00113 0.00011 -0.00018
Li5 -0.00420 0.01492 0.00361
Li6 -0.00139 0.00881 -0.00402
Li7 -0.00898 0.00050 0.00030
Li8 -0.00114 -0.00008 0.00026
Li9 -0.00160 -0.00702 0.00253
Li10 -0.00034 -0.00045 0.00031
Li11 -0.00054 -0.00029 0.00073
Li12 -0.00027 -0.00057 0.00044
Li13 -0.00413 0.01384 -0.00437
Li14 -0.00174 0.00839 0.00390
Li15 0.00052 -0.00026 -0.00004
Li16 0.00031 0.00046 -0.00071
N1 -0.00222 0.00042 -0.00150
N2 -0.00577 -0.00563 0.01044
N3 0.00064 0.00131 -0.00090
N4 0.00935 0.00738 -0.01507
N5 0.00029 -0.00255 0.00164
N6 0.00025 -0.00045 -0.00053
N7 0.00219 -0.00068 0.00237
N8 0.00030 0.00040 0.00066
O1 0.00039 0.00084 0.00009
O2 -0.04200 -0.00108 -0.02149
O3 -0.00295 0.00303 0.00802
O4 -0.02198 0.00138 0.00183
O5 -0.00308 -0.00529 0.01167
O6 0.00095 0.00137 0.00076
O7 0.00061 0.00002 -0.00008
O8 -0.00081 -0.00032 0.00129
O9 0.00113 -0.00063 -0.00007
O10 -0.04381 -0.00178 0.02167
O11 0.00152 -0.00217 -0.00625
O12 -0.02220 -0.00096 0.00060
O13 0.00397 0.00471 -0.00847
O14 -0.00099 -0.00021 -0.00064
O15 -0.00273 -0.00535 0.00237
O16 -0.00230 0.00006 0.00083
O17 -0.00093 0.00083 -0.00066
O18 -0.00061 0.00121 0.00059
O19 -0.00027 -0.00032 0.00028
O20 0.00775 -0.00030 0.00040
O21 -0.00046 0.00019 -0.00073
O22 0.00079 0.00033 -0.00029
O23 0.00225 0.00326 -0.00216
O24 0.00219 0.00083 0.00043
O25 -0.00068 -0.00166 -0.00197
O26 -0.00001 0.00001 -0.00193
O27 0.00045 0.00069 0.00095
O28 0.00832 -0.00013 0.00109
O29 0.00008 -0.00038 -0.00089
O30 -0.00139 0.00156 0.00003
O31 -0.00035 -0.00101 0.00001
O32 0.00086 0.00072 -0.00058
Mg1 0.17019 0.01984 -0.00403
Mg2 -0.00764 -0.02628 0.00688
Mg3 -0.00045 0.00031 0.00101
Mg4 -0.00946 -0.02522 -0.00798

Mg1 moved by 0.00002 0.01500 0.00000
Li1 0.00695 0.00417 0.00786
Li2 -0.00041 -0.00818 0.00024
Li3 0.00015 -0.00659 0.00071
Li4 -0.00016 -0.00030 0.00017
Li5 -0.01447 0.01153 0.01019
Li6 -0.00803 0.00649 -0.00952
Li7 -0.00008 0.00015 0.00017
Li8 0.00009 -0.00039 0.00035
Li9 0.00721 0.00451 -0.00860
Li10 0.00029 0.00021 0.00045
Li11 -0.00017 0.01240 0.00054
Li12 -0.00007 0.00035 -0.00017
Li13 -0.01307 0.01038 -0.01059
Li14 -0.00827 0.00582 0.00867
Li15 -0.00011 0.00207 0.00013
Li16 0.00008 0.00040 -0.00011
N1 -0.00186 0.00134 -0.00252
N2 -0.00031 0.00017 -0.00068
N3 -0.00091 -0.00283 0.00240
N4 -0.00359 -0.00572 -0.00147
N5 0.00006 -0.00048 0.00188
N6 -0.00057 0.00197 -0.00084
N7 0.00026 0.00028 0.00080
N8 -0.00168 0.00538 -0.00065
O1 0.00048 0.00047 0.00049
O2 -0.00025 0.02770 -0.00152
O3 -0.00072 0.00181 0.00180
O4 -0.00039 0.05749 0.00743
O5 0.00148 0.00399 -0.00051
O6 -0.00010 0.00047 0.00000
O7 0.00095 -0.00256 -0.00003
O8 0.00110 -0.00080 0.00268
O9 0.00047 0.00015 -0.00124
O10 0.00036 0.02714 -0.00075
O11 0.00010 0.00037 0.00124
O12 0.00036 0.06491 -0.00755
O13 -0.00114 0.00186 0.00019
O14 0.00042 0.00178 -0.00054
O15 0.00341 0.00413 0.00080
O16 0.00053 0.00120 -0.00215
O17 0.00027 -0.00043 -0.00107
O18 -0.00131 -0.00933 0.00028
O19 -0.00037 -0.00167 -0.00014
O20 -0.00046 -0.00323 -0.00062
O21 0.00019 -0.00261 0.00045
O22 0.00048 -0.00018 0.00030
O23 0.00051 0.00149 -0.00011
O24 0.00026 0.00098 0.00002
O25 -0.00030 -0.00102 -0.00132
O26 -0.00099 -0.01037 -0.00189
O27 0.00040 0.00007 0.00046
O28 0.00011 -0.00344 0.00202
O29 0.00010 -0.00205 -0.00002
O30 -0.00065 0.00085 0.00000
O31 0.00234 -0.00442 -0.00070
O32 -0.00021 -0.00005 0.00058
Mg1 -0.01997 -0.24670 0.00291
Mg2 0.02620 0.02000 -0.02064
Mg3 -0.00042 0.00911 0.00064
Mg4 0.02543 0.01975 0.01911

Mg1 moved by -0.00002 -0.01500 0.00000
Li1 -0.00734 -0.00394 -0.00873
Li2 0.00019 0.00810 0.00058
Li3 -0.00001 0.00645 0.00034
Li4 0.00015 0.00028 -0.00023
Li5 0.01404 -0.01119 -0.01109
Li6 0.00868 -0.00618 0.00886
Li7 -0.00067 -0.00039 0.00037
Li8 -0.00016 0.00025 0.00006
Li9 -0.00691 -0.00439 0.00747
Li10 0.00002 -0.00048 0.00033
Li11 0.00004 -0.01242 0.00089
Li12 0.00013 -0.00020 -0.00022
Li13 0.01346 -0.01056 0.00926
Li14 0.00832 -0.00551 -0.00891
Li15 0.00015 -0.00246 0.00001
Li16 -0.00007 -0.00037 0.00018
N1 0.00067 -0.00137 0.00135
N2 -0.00045 0.00208 0.00022
N3 0.00165 0.00048 -0.00188
N4 0.00362 0.00649 -0.00232
N5 -0.00017 -0.00040 0.00199
N6 0.00037 -0.00202 -0.00080
N7 -0.00009 -0.00023 0.00084
N8 0.00293 -0.00537 0.00184
O1 -0.00020 0.00014 -0.00120
O2 0.00009 -0.02598 -0.00136
O3 0.00021 -0.00073 0.00067
O4 0.00045 -0.06363 -0.00691
O5 -0.00201 -0.00511 0.00057
O6 0.00011 0.00081 0.00014
O7 0.00001 0.00147 0.00000
O8 -0.00026 0.00085 -0.00084
O9 -0.00015 0.00037 0.00062
O10 0.00077 -0.02695 -0.00112
O11 -0.00041 -0.00089 -0.00067
O12 -0.00042 -0.05891 0.00865
O13 0.00125 -0.00231 -0.00004
O14 -0.00046 0.00011 0.00013
O15 -0.00339 -0.00534 -0.00092
O16 -0.00065 -0.00066 0.00200
O17 0.00027 -0.00067 -0.00146
O18 0.00034 0.01042 -0.00147
O19 0.00006 0.00103 0.00081
O20 -0.00019 0.00307 0.00208
O21 -0.00103 0.00255 -0.00228
O22 -0.00016 0.00131 -0.00046
O23 -0.00046 -0.00333 0.00051
O24 0.00031 0.00019 -0.00007
O25 -0.00028 -0.00049 -0.00078
O26 0.00079 0.00892 0.00010
O27 0.00019 0.00143 0.00163
O28 0.00088 0.00235 -0.00083
O29 0.00030 0.00163 -0.00094
O30 -0.00029 0.00023 0.00003
O31 -0.00269 0.00334 0.00088
O32 -0.00020 0.00046 0.00039
Mg1 0.02062 0.24621 0.00123
Mg2 -0.02540 -0.02105 0.01907
Mg3 -0.00090 -0.00841 0.00120
Mg4 -0.02566 -0.01908 -0.01982

Mg1 moved by 0.00205 0.00145 0.01479
Li1 0.00499 0.00865 0.00022
Li2 -0.00235 -0.00110 0.03833
Li3 0.00406 -0.00049 -0.01181
Li4 -0.00043 0.00269 0.00444
Li5 -0.00486 0.00982 -0.00426
Li6 0.00437 -0.00902 -0.00182
Li7 0.00095 -0.00012 0.00589
Li8 0.00032 0.00252 0.00465
Li9 -0.00321 -0.00573 -0.00292
Li10 0.00026 -0.00019 -0.00028
Li11 -0.00002 0.00104 -0.00025
Li12 -0.00010 -0.00059 0.00353
Li13 0.00285 -0.01090 -0.00518
Li14 -0.00498 0.00749 -0.00031
Li15 -0.00007 -0.00010 -0.00103
Li16 0.00002 -0.00107 0.00432
N1 0.00282 -0.00102 0.00763
N2 -0.00389 -0.00507 0.01649
N3 -0.00191 0.00079 0.00988
N4 -0.01142 -0.00725 0.02808
N5 -0.00187 0.00224 0.00975
N6 -0.00085 0.00164 -0.00064
N7 0.00253 -0.00059 0.00733
N8 -0.00023 0.00242 0.00065
O1 -0.00050 -0.00179 -0.00471
O2 0.03034 0.00437 0.04457
O3 0.00319 -0.00459 -0.00975
O4 0.00230 0.01916 0.02817
O5 -0.00096 0.00529 -0.01977
O6 -0.00044 -0.00030 -0.00258
O7 0.00045 -0.00266 -0.00031
O8 -0.00123 0.00209 -0.00392
O9 0.00053 -0.00254 -0.00636
O10 -0.01540 0.00249 0.03718
O11 0.00034 -0.00265 -0.00777
O12 0.00319 -0.00804 0.02822
O13 0.00729 0.00400 -0.01002
O14 0.00020 0.00022 -0.00333
O15 0.00275 0.00562 -0.00472
O16 0.00213 -0.00035 -0.00512
O17 0.00104 -0.00335 -0.00655
O18 -0.00143 -0.00007 0.00243
O19 0.00023 -0.00048 -0.00089
O20 -0.00206 -0.00242 0.00937
O21 -0.00006 -0.00045 -0.00020
O22 -0.00120 0.00264 -0.00204
O23 0.00146 0.00368 -0.00359
O24 0.00123 0.00004 -0.00434
O25 -0.00074 -0.00264 -0.00484
O26 0.00067 -0.00173 0.00223
O27 0.00058 0.00096 -0.00007
O28 -0.00017 0.00140 0.00891
O29 -0.00005 -0.00032 0.00022
O30 -0.00147 0.00227 -0.00165
O31 0.00022 -0.00301 -0.00019
O32 -0.00149 0.00153 -0.00338
Mg1 -0.02482 -0.02566 -0.15197
Mg2 -0.00334 -0.01443 -0.01026
Mg3 -0.00062 0.00091 -0.00138
Mg4 0.01087 0.02476 -0.00429

Mg1 moved by -0.00205 -0.00145 -0.01479
Li1 -0.00536 -0.00852 -0.00093
Li2 0.00205 0.00096 -0.03624
Li3 -0.00393 0.00035 0.01291
Li4 0.00044 -0.00276 -0.00454
Li5 0.00471 -0.00972 0.00308
Li6 -0.00364 0.00935 0.00140
Li7 -0.00167 -0.00012 -0.00536
Li8 -0.00040 -0.00271 -0.00428
Li9 0.00345 0.00584 0.00199
Li10 0.00006 -0.00008 0.00103
Li11 -0.00011 -0.00104 0.00172
Li12 0.00016 0.00076 -0.00396
Li13 -0.00274 0.01092 0.00360
Li14 0.00497 -0.00716 0.00028
Li15 0.00010 -0.00028 0.00112
Li16 -0.00002 0.00113 -0.00429
N1 -0.00401 0.00098 -0.00883
N2 0.00313 0.00744 -0.01716
N3 0.00268 -0.00311 -0.00941
N4 0.01162 0.00822 -0.03243
N5 0.00181 -0.00310 -0.00598
N6 0.00071 -0.00170 -0.00092
N7 -0.00239 0.00063 -0.00577
N8 0.00148 -0.00241 0.00063
O1 0.00079 0.00243 0.00404
O2 -0.02664 -0.00237 -0.04428
O3 -0.00377 0.00575 0.01238
O4 -0.00208 -0.01792 -0.02623
O5 0.00042 -0.00652 0.01999
O6 0.00044 0.00156 0.00273
O7 0.00050 0.00160 0.00026
O8 0.00208 -0.00201 0.00576
O9 -0.00021 0.00306 0.00578
O10 0.01457 -0.00245 -0.03747
O11 -0.00065 0.00214 0.00843
O12 -0.00349 0.00589 -0.02561
O13 -0.00727 -0.00453 0.01023
O14 -0.00024 0.00163 0.00293
O15 -0.00280 -0.00697 0.00463
O16 -0.00226 0.00084 0.00501
O17 -0.00052 0.00227 0.00409
O18 0.00041 0.00114 -0.00356
O19 -0.00054 -0.00017 0.00155
O20 0.00140 0.00225 -0.00797
O21 -0.00079 0.00042 -0.00172
O22 0.00152 -0.00150 0.00190
O23 -0.00142 -0.00559 0.00402
O24 -0.00068 0.00111 0.00435
O25 0.00018 0.00118 0.00279
O26 -0.00083 0.00028 -0.00397
O27 -0.00001 0.00052 0.00214
O28 0.00116 -0.00248 -0.00778
O29 0.00044 -0.00009 -0.00124
O30 0.00053 -0.00120 0.00169
O31 -0.00055 0.00192 0.00032
O32 0.00109 -0.00112 0.00439
Mg1 0.02354 0.02570 0.14818
Mg2 0.00476 0.01389 0.00820
Mg3 -0.00070 -0.00021 0.00327
Mg4 -0.01149 -0.02430 0.00310

Mg2 moved by 0.01500 0.00000 0.00000
Li1 -0.01206 -0.00047 -0.00007
Li2 0.00142 0.00718 0.00409
Li3 0.00435 -0.01410 0.00425
Li4 0.00156 -0.00013 -0.00032
Li5 0.00042 0.00010 -0.00054
Li6 -0.00015 0.00045 -0.00022
Li7 0.00176 -0.00813 -0.00351
Li8 -0.00161 -0.00040 0.00032
Li9 0.00061 0.00010 -0.00054
Li10 0.00186 0.00727 -0.00270
Li11 0.00462 -0.01385 -0.00304
Li12 0.00011 0.00066 -0.00077
Li13 0.02898 0.00002 -0.00083
Li14 0.00863 -0.00026 -0.00011
Li15 0.00197 -0.00847 0.00364
Li16 -0.00007 -0.00021 0.00049
N1 0.00508 -0.00705 0.01022
N2 -0.00181 0.00059 0.00006
N3 0.00079 -0.00068 0.00013
N4 0.00220 0.00128 -0.00329
N5 -0.00033 -0.00085 0.00204
N6 0.00034 0.00228 -0.00030
N7 -0.00910 0.00681 -0.01229
N8 0.00072 -0.00271 0.00112
O1 -0.00151 -0.00155 -0.00696
O2 -0.00775 0.00055 -0.00169
O3 -0.00065 0.00131 0.00196
O4 0.04544 0.00287 -0.02218
O5 0.00085 -0.00115 0.00103
O6 -0.00023 0.00113 0.00010
O7 0.00182 -0.00130 -0.00061
O8 -0.00356 0.00504 -0.00769
O9 0.00039 0.00021 -0.00031
O10 0.02239 -0.00128 -0.00142
O11 0.00005 -0.00046 0.00035
O12 -0.00020 -0.00153 0.00013
O13 -0.00132 0.00005 0.00002
O14 0.00010 0.00033 -0.00025
O15 -0.00102 -0.00184 -0.00017
O16 -0.00006 0.00044 0.00019
O17 0.00004 -0.00058 -0.00123
O18 0.02158 -0.00075 0.00020
O19 0.00020 0.00071 0.00055
O20 -0.00021 -0.00075 0.00188
O21 -0.00237 0.00023 -0.00165
O22 -0.00215 0.00484 -0.00244
O23 0.00071 -0.00054 0.00058
O24 0.00036 0.00038 -0.00032
O25 0.00235 0.00180 0.00565
O26 -0.00798 -0.00151 -0.00014
O27 -0.00027 -0.00063 0.00027
O28 0.04098 0.00153 0.01967
O29 0.00196 -0.00057 -0.00087
O30 0.00204 -0.00419 0.00244
O31 -0.00152 0.00061 0.00056
O32 0.00247 -0.00456 0.01201
Mg1 0.00866 0.02576 -0.00740
Mg2 -0.16828 -0.02147 0.00148
Mg3 0.00700 0.02703 0.00892
Mg4 -0.00057 0.00040 -0.00047

Mg2 moved by -0.01500 0.00000 0.00000
Li1 0.01175 0.00074 -0.00043
Li2 -0.00173 -0.00718 -0.00300
Li3 -0.00414 0.01413 -0.00330
Li4 -0.00156 0.00010 0.00028
Li5 -0.00057 0.00004 -0.00052
Li6 0.00090 -0.00021 -0.00031
Li7 -0.00242 0.00798 0.00411
Li8 0.00153 0.00026 0.00010
Li9 -0.00039 -0.00002 -0.00051
Li10 -0.00146 -0.00761 0.00352
Li11 -0.00480 0.01367 0.00440
Li12 -0.00005 -0.00051 0.00038
Li13 -0.02886 -0.00001 -0.00080
Li14 -0.00867 0.00065 -0.00008
Li15 -0.00200 0.00798 -0.00345
Li16 0.00007 0.00024 -0.00041
N1 -0.00619 0.00698 -0.01134
N2 0.00103 0.00173 -0.00052
N3 -0.00001 -0.00165 0.00036
N4 -0.00212 -0.00043 -0.00054
N5 0.00022 0.00000 0.00182
N6 -0.00050 -0.00232 -0.00131
N7 0.00929 -0.00682 0.01388
N8 0.00048 0.00275 0.00011
O1 0.00177 0.00214 0.00622
O2 0.00809 0.00101 -0.00072
O3 0.00012 -0.00021 0.00054
O4 -0.04190 -0.00112 0.02082
O5 -0.00139 -0.00002 -0.00098
O6 0.00024 0.00014 0.00004
O7 -0.00087 0.00020 0.00058
O8 0.00441 -0.00494 0.00945
O9 -0.00008 0.00032 -0.00030
O10 -0.02172 0.00094 -0.00016
O11 -0.00036 -0.00007 0.00024
O12 -0.00007 -0.00021 0.00233
O13 0.00146 -0.00057 0.00010
O14 -0.00014 0.00153 -0.00015
O15 0.00102 0.00058 0.00003
O16 -0.00005 0.00007 -0.00030
O17 0.00051 -0.00054 -0.00130
O18 -0.02259 0.00236 -0.00152
O19 -0.00050 -0.00135 0.00011
O20 -0.00051 0.00057 -0.00041
O21 0.00152 -0.00028 -0.00021
O22 0.00246 -0.00368 0.00226
O23 -0.00065 -0.00130 -0.00019
O24 0.00018 0.00078 0.00027
O25 -0.00293 -0.00328 -0.00777
O26 0.00778 0.00025 -0.00162
O27 0.00085 0.00212 0.00179
O28 -0.04329 -0.00293 -0.02159
O29 -0.00156 0.00017 -0.00010
O30 -0.00301 0.00530 -0.00242
O31 0.00120 -0.00174 -0.00042
O32 -0.00302 0.00501 -0.01102
Mg1 -0.00804 -0.02582 0.00818
Mg2 0.16961 0.02076 0.00364
Mg3 -0.00819 -0.02661 -0.00726
Mg4 -0.00016 -0.00007 -0.00056

Mg2 moved by 0.00002 0.01500 0.00000
Li1 -0.00049 -0.00795 -0.00074
Li2 0.00757 0.00467 0.00901
Li3 -0.01360 0.01056 -0.00964
Li4 0.00012 -0.00028 0.00000
Li5 -0.00007 0.01255 -0.00068
Li6 0.00021 0.00241 -0.00018
Li7 -0.00850 0.00492 0.00910
Li8 -0.00013 -0.00047 0.00049
Li9 0.00032 0.00034 -0.00051
Li10 0.00764 0.00524 -0.00818
Li11 -0.01330 0.00962 0.01051
Li12 0.00016 0.00039 -0.00025
Li13 0.00007 -0.00651 -0.00054
Li14 0.00035 0.00051 -0.00004
Li15 -0.00798 0.00511 -0.00829
Li16 -0.00011 0.00039 -0.00006
N1 -0.00072 -0.00083 -0.00126
N2 -0.00060 0.00147 -0.00028
N3 0.00259 0.00413 -0.00097
N4 0.00125 0.00166 -0.00384
N5 0.00045 0.00157 0.00198
N6 0.00105 -0.00130 0.00112
N7 0.00350 -0.00601 0.00135
N8 0.00055 -0.00040 0.00068
O1 -0.00004 0.00095 0.00067
O2 -0.00007 -0.00197 0.00021
O3 -0.00060 0.00079 0.00217
O4 -0.00022 0.02765 0.00111
O5 -0.00088 -0.00136 0.00172
O6 -0.00056 -0.00138 0.00005
O7 0.00025 0.00009 -0.00046
O8 0.00168 0.00207 0.00127
O9 0.00046 -0.00114 -0.00084
O10 0.00112 0.06446 0.00699
O11 -0.00012 -0.00058 -0.00001
O12 -0.00093 -0.01046 0.00196
O13 0.00001 -0.00046 0.00017
O14 -0.00244 -0.00289 -0.00096
O15 -0.00030 -0.00135 0.00036
O16 -0.00066 -0.00229 0.00128
O17 0.00007 -0.00119 -0.00182
O18 -0.00067 0.05829 -0.00776
O19 -0.00009 0.00001 0.00064
O20 -0.00113 -0.01001 -0.00008
O21 -0.00049 0.00036 -0.00106
O22 -0.00033 0.00295 -0.00035
O23 0.00021 -0.00062 0.00017
O24 0.00039 -0.00128 0.00039
O25 0.00023 0.00062 -0.00039
O26 -0.00064 -0.00395 -0.00228
O27 -0.00004 0.00047 0.00006
O28 0.00057 0.02660 0.00082
O29 -0.00033 0.00071 -0.00237
O30 -0.00377 0.00515 0.00075
O31 -0.00025 -0.00059 0.00011
O32 -0.00194 0.00471 -0.00038
Mg1 0.02643 0.02054 -0.01961
Mg2 -0.02080 -0.24797 -0.00221
Mg3 0.02590 0.02234 0.02172
Mg4 -0.00033 0.00893 -0.00078

Mg2 moved by -0.00002 -0.01500 0.00000
Li1 0.00018 0.00821 0.00020
Li2 -0.00772 -0.00469 -0.00787
Li3 0.01348 -0.01051 0.01055
Li4 -0.00012 0.00023 -0.00007
Li5 -0.00007 -0.01241 -0.00034
Li6 0.00054 -0.00218 -0.00038
Li7 0.00767 -0.00510 -0.00846
Li8 0.00006 0.00031 -0.00010
Li9 -0.00010 -0.00027 -0.00055
Li10 -0.00740 -0.00558 0.00906
Li11 0.01343 -0.00980 -0.00917
Li12 -0.00009 -0.00023 -0.00015
Li13 0.00006 0.00652 -0.00092
Li14 -0.00039 -0.00012 -0.00009
Li15 0.00809 -0.00555 0.00852
Li16 0.00011 -0.00036 0.00012
N1 -0.00048 0.00087 0.00003
N2 -0.00016 0.00084 -0.00022
N3 -0.00178 -0.00643 0.00146
N4 -0.00115 -0.00080 -0.00003
N5 -0.00058 -0.00242 0.00189
N6 -0.00124 0.00129 -0.00278
N7 -0.00340 0.00614 0.00021
N8 0.00065 0.00044 0.00050
O1 0.00033 -0.00033 -0.00133
O2 0.00040 0.00372 -0.00265
O3 0.00006 0.00032 0.00037
O4 -0.00007 -0.02623 0.00112
O5 0.00031 0.00020 -0.00166
O6 0.00058 0.00265 0.00008
O7 0.00071 -0.00121 0.00043
O8 -0.00085 -0.00209 0.00056
O9 -0.00016 0.00169 0.00026
O10 -0.00035 -0.05668 -0.00718
O11 -0.00020 0.00007 0.00063
O12 0.00060 0.00871 0.00048
O13 0.00012 -0.00005 -0.00004
O14 0.00237 0.00470 0.00054
O15 0.00029 0.00008 -0.00049
O16 0.00054 0.00282 -0.00142
O17 0.00047 0.00008 -0.00069
O18 -0.00026 -0.06494 0.00787
O19 -0.00020 -0.00063 0.00006
O20 0.00048 0.00983 0.00153
O21 -0.00035 -0.00042 -0.00078
O22 0.00065 -0.00184 0.00020
O23 -0.00015 -0.00123 0.00024
O24 0.00016 0.00245 -0.00045
O25 -0.00078 -0.00210 -0.00165
O26 0.00046 0.00249 0.00048
O27 0.00062 0.00103 0.00205
O28 0.00087 -0.02766 0.00078
O29 0.00075 -0.00114 0.00142
O30 0.00285 -0.00413 -0.00074
O31 -0.00007 -0.00055 0.00004
O32 0.00157 -0.00434 0.00133
Mg1 -0.02518 -0.02052 0.02030
Mg2 0.02200 0.24744 -0.00271
Mg3 -0.02777 -0.02204 -0.02018
Mg4 -0.00041 -0.00859 -0.00020

Mg2 moved by 0.00205 0.00145 0.01479
Li1 -0.00136 -0.00103 0.03597
Li2 0.00505 0.00906 0.00142
Li3 0.00312 -0.01120 -0.00378
Li4 -0.00015 0.00270 0.00431
Li5 0.00001 0.00108 -0.00151
Li6 0.00031 0.00025 -0.00134
Li7 -0.00536 0.00695 -0.00035
Li8 0.00019 0.00259 0.00483
Li9 0.00016 -0.00008 -0.00114
Li10 -0.00301 -0.00675 -0.00206
Li11 -0.00432 0.00894 -0.00282
Li12 0.00019 -0.00086 0.00389
Li13 0.00399 -0.00041 -0.01310
Li14 0.00115 0.00028 0.00559
Li15 0.00402 -0.00841 -0.00183
Li16 -0.00004 -0.00084 0.00402
N1 0.00461 -0.00841 0.01931
N2 -0.00298 0.00045 0.00654
N3 0.00127 0.00125 0.00021
N4 -0.00307 -0.00038 0.00609
N5 0.00076 0.00124 0.00202
N6 0.00241 0.00258 0.00876
N7 0.00920 -0.00595 0.02784
N8 0.00230 0.00200 0.00854
O1 -0.00084 -0.00258 -0.01036
O2 -0.00052 0.00279 0.00718
O3 0.00030 -0.00154 -0.00302
O4 -0.01547 0.00295 0.03832
O5 0.00144 0.00115 -0.00452
O6 -0.00002 -0.00141 -0.00017
O7 0.00053 -0.00144 -0.00329
O8 -0.00810 0.00568 -0.01153
O9 -0.00020 0.00015 -0.00151
O10 0.00300 0.01857 0.02644
O11 0.00034 -0.00222 -0.00365
O12 -0.00103 -0.00132 0.00414
O13 0.00130 0.00127 -0.00404
O14 -0.00037 -0.00167 -0.00048
O15 0.00133 0.00148 -0.00206
O16 -0.00037 -0.00009 0.00075
O17 -0.00010 -0.00032 -0.00235
O18 0.00347 -0.00627 0.02621
O19 -0.00046 -0.00272 -0.00494
O20 0.00044 -0.00120 0.00383
O21 -0.00238 -0.00045 -0.00513
O22 -0.00194 0.00641 -0.00454
O23 0.00105 0.00075 -0.00148
O24 0.00048 0.00037 0.00071
O25 -0.00314 -0.00528 -0.01034
O26 -0.00148 -0.00322 0.00788
O27 -0.00059 -0.00247 -0.00510
O28 0.02520 0.00280 0.04221
O29 -0.00117 -0.00083 -0.00563
O30 -0.00258 0.00579 -0.00407
O31 0.00000 -0.00130 -0.00242
O32 0.00118 0.00499 -0.01640
Mg1 -0.00365 -0.01431 -0.00865
Mg2 -0.02453 -0.02706 -0.14819
Mg3 0.01088 0.02671 -0.00236
Mg4 -0.00045 0.00077 -0.00282

Mg2 moved by -0.00205 -0.00145 -0.01479
Li1 0.00108 0.00137 -0.03778
Li2 -0.00522 -0.00899 -0.00044
Li3 -0.00295 0.01106 0.00495
Li4 0.00016 -0.00270 -0.00434
Li5 -0.00016 -0.00096 0.00045
Li6 0.00044 -0.00002 0.00084
Li7 0.00459 -0.00712 0.00079
Li8 -0.00027 -0.00270 -0.00440
Li9 0.00007 0.00015 0.00013
Li10 0.00332 0.00644 0.00271
Li11 0.00419 -0.00892 0.00440
Li12 -0.00012 0.00099 -0.00426
Li13 -0.00386 0.00042 0.01159
Li14 -0.00121 0.00011 -0.00571
Li15 -0.00397 0.00793 0.00185
Li16 0.00005 0.00085 -0.00393
N1 -0.00575 0.00826 -0.02021
N2 0.00219 0.00187 -0.00697
N3 -0.00047 -0.00354 0.00020
N4 0.00316 0.00126 -0.00993
N5 -0.00083 -0.00208 0.00176
N6 -0.00257 -0.00262 -0.01037
N7 -0.00902 0.00595 -0.02588
N8 -0.00107 -0.00197 -0.00726
O1 0.00112 0.00317 0.00956
O2 0.00084 -0.00105 -0.00956
O3 -0.00083 0.00262 0.00551
O4 0.01718 -0.00137 -0.03771
O5 -0.00201 -0.00233 0.00456
O6 0.00002 0.00265 0.00033
O7 0.00042 0.00036 0.00327
O8 0.00879 -0.00557 0.01321
O9 0.00050 0.00040 0.00093
O10 -0.00238 -0.01820 -0.02804
O11 -0.00065 0.00167 0.00421
O12 0.00073 -0.00041 -0.00176
O13 -0.00115 -0.00178 0.00413
O14 0.00031 0.00348 0.00010
O15 -0.00135 -0.00276 0.00192
O16 0.00023 0.00059 -0.00081
O17 0.00062 -0.00076 -0.00015
O18 -0.00450 0.00775 -0.02757
O19 0.00016 0.00207 0.00557
O20 -0.00113 0.00103 -0.00243
O21 0.00152 0.00041 0.00323
O22 0.00224 -0.00518 0.00433
O23 -0.00099 -0.00259 0.00186
O24 0.00006 0.00078 -0.00070
O25 0.00255 0.00375 0.00821
O26 0.00129 0.00177 -0.00962
O27 0.00117 0.00396 0.00717
O28 -0.02751 -0.00415 -0.04371
O29 0.00158 0.00044 0.00465
O30 0.00162 -0.00466 0.00408
O31 -0.00033 0.00017 0.00255
O32 -0.00155 -0.00455 0.01731
Mg1 0.00429 0.01382 0.00985
Mg2 0.02793 0.02601 0.15110
Mg3 -0.01233 -0.02617 0.00444
Mg4 -0.00029 -0.00043 0.00180
```

### The modes' shifts

Each relaxed mode's eigenvector was applied to the two cells' dynamical matrices, which gives its frequency in each to first order and keeps the modes paired. The bulk modulus from the two cells is 1.2882/0.02400 = 53.7 GPa. For the highest mode the slope is (1545.85 − 1539.19)/1.2882 = 5.17 cm⁻¹ per GPa, and its Grüneisen parameter, the modulus times the slope over the frequency, is 53.7 × 5.17/1542.5 = 0.18. An error bar is half the difference between the slopes from squeezing and from stretching, so it holds both the noise and the curvature.

| cm⁻¹ | Symmetry | Squeezed | Stretched | Slope (cm⁻¹ per GPa) | Grüneisen parameter | Kinetic energy and motion |
| --- | --- | --- | --- | --- | --- | --- |
| 50.50 | Au | 51.95 | 49.24 | 2.10 ± 0.09 | 2.24 | O 59%, Li 18%, Mg 17% |
| 93.75 | Ag | 95.33 | 92.31 | 2.34 ± 0.04 | 1.34 | O 79%, N 19%; shifts NO₃ groups |
| 102.70 | Au | 105.92 | 99.66 | 4.86 ± 0.01 | 2.54 | O 68%; shifts NO₃ groups |
| 105.87 | Ag | 107.61 | 104.28 | 2.58 ± 0.04 | 1.31 | O 86%; turns NO₃ groups |
| 105.89 | Au | 110.41 | 101.67 | 6.78 ± 0.06 | 3.44 | O 60%, Mg 17% |
| 109.04 | Au | 110.50 | 107.68 | 2.18 ± 0.02 | 1.08 | O 79%, N 18%; shifts NO₃ groups |
| 109.63 | Ag | 111.56 | 107.83 | 2.90 ± 0.02 | 1.42 | O 82%, N 15%; shifts NO₃ groups |
| 116.45 | Ag | 118.39 | 114.63 | 2.92 ± 0.02 | 1.34 | O 78%, N 19%; shifts NO₃ groups |
| 116.64 | Au | 118.84 | 114.56 | 3.32 ± 0.01 | 1.53 | O 67%, Mg 15% |
| 119.81 | Ag | 123.21 | 116.70 | 5.06 ± 0.10 | 2.26 | O 61% |
| 121.53 | Ag | 124.43 | 118.75 | 4.40 ± 0.03 | 1.94 | O 76%, N 17%; shifts NO₃ groups |
| 127.15 | Ag | 129.56 | 124.91 | 3.60 ± 0.04 | 1.52 | O 81%; shifts NO₃ groups |
| 127.71 | Au | 129.96 | 125.60 | 3.39 ± 0.02 | 1.42 | O 80%, N 16%; shifts NO₃ groups |
| 132.63 | Ag | 136.00 | 129.39 | 5.13 ± 0.04 | 2.08 | O 82% |
| 132.85 | Au | 134.90 | 130.92 | 3.09 ± 0.01 | 1.25 | O 78% |
| 133.89 | Ag | 137.08 | 130.86 | 4.83 ± 0.02 | 1.94 | O 78%; shifts NO₃ groups |
| 138.53 | Au | 142.67 | 134.58 | 6.28 ± 0.03 | 2.43 | O 58%, Mg 19%, Li 17% |
| 139.93 | Au | 141.71 | 138.27 | 2.67 ± 0.02 | 1.02 | O 83%; turns NO₃ groups |
| 145.21 | Ag | 148.15 | 142.38 | 4.48 ± 0.04 | 1.66 | O 88%; turns NO₃ groups |
| 145.93 | Au | 149.51 | 142.48 | 5.46 ± 0.04 | 2.01 | O 84%; shifts NO₃ groups |
| 149.60 | Ag | 152.97 | 146.41 | 5.10 ± 0.01 | 1.83 | O 78%; shifts NO₃ groups |
| 152.80 | Au | 160.91 | 144.81 | 12.50 ± 0.25 | 4.39 | O 47%, Li 45% |
| 153.89 | Au | 157.23 | 150.67 | 5.09 ± 0.05 | 1.78 | O 82% |
| 159.86 | Ag | 163.33 | 156.56 | 5.25 ± 0.02 | 1.76 | O 79%; turns NO₃ groups |
| 160.04 | Au | 164.14 | 156.07 | 6.27 ± 0.07 | 2.10 | O 76%, Li 17% |
| 163.75 | Ag | 167.41 | 160.26 | 5.55 ± 0.02 | 1.82 | O 79% |
| 169.45 | Ag | 172.93 | 166.13 | 5.28 ± 0.03 | 1.67 | O 80%; turns NO₃ groups |
| 172.18 | Au | 176.80 | 167.71 | 7.06 ± 0.07 | 2.20 | O 75% |
| 172.55 | Au | 176.84 | 168.43 | 6.53 ± 0.05 | 2.03 | O 81% |
| 176.17 | Ag | 179.81 | 172.74 | 5.49 ± 0.02 | 1.67 | O 83% |
| 177.46 | Au | 180.60 | 174.48 | 4.75 ± 0.01 | 1.44 | O 84%; turns NO₃ groups |
| 177.46 | Ag | 181.95 | 173.17 | 6.82 ± 0.04 | 2.06 | O 68%, Li 18% |
| 178.86 | Au | 182.66 | 175.21 | 5.78 ± 0.04 | 1.74 | O 86% |
| 180.61 | Ag | 184.69 | 176.69 | 6.21 ± 0.05 | 1.85 | O 68% |
| 182.20 | Au | 185.79 | 178.75 | 5.47 ± 0.04 | 1.61 | O 86% |
| 184.43 | Ag | 188.03 | 180.99 | 5.47 ± 0.03 | 1.59 | O 80%; turns NO₃ groups |
| 185.12 | Au | 188.97 | 181.47 | 5.82 ± 0.01 | 1.69 | O 88%; turns NO₃ groups |
| 188.92 | Ag | 194.56 | 183.48 | 8.60 ± 0.09 | 2.44 | O 58%, Li 23%, Mg 15% |
| 189.57 | Au | 193.84 | 185.46 | 6.51 ± 0.05 | 1.84 | O 76%; turns NO₃ groups |
| 190.09 | Ag | 193.18 | 187.11 | 4.71 ± 0.05 | 1.33 | O 91%; turns NO₃ groups |
| 200.14 | Ag | 202.33 | 198.03 | 3.33 ± 0.03 | 0.89 | O 66% |
| 201.51 | Au | 205.37 | 197.77 | 5.89 ± 0.07 | 1.57 | O 82%; turns NO₃ groups |
| 203.33 | Au | 204.57 | 202.17 | 1.86 ± 0.01 | 0.49 | O 48%, Mg 32%, Li 18% |
| 203.58 | Ag | 206.50 | 200.78 | 4.44 ± 0.04 | 1.17 | O 64%, Mg 15% |
| 205.78 | Ag | 209.13 | 202.51 | 5.14 ± 0.08 | 1.34 | O 73%; shifts NO₃ groups |
| 208.34 | Au | 211.69 | 205.09 | 5.12 ± 0.06 | 1.32 | O 85% |
| 209.81 | Ag | 214.72 | 205.08 | 7.49 ± 0.08 | 1.92 | O 70% |
| 212.60 | Au | 217.63 | 207.73 | 7.68 ± 0.10 | 1.94 | O 65%, Li 15%; shifts NO₃ groups |
| 215.86 | Ag | 220.00 | 211.85 | 6.33 ± 0.07 | 1.57 | O 89%; turns NO₃ groups |
| 221.53 | Au | 226.16 | 217.05 | 7.07 ± 0.08 | 1.71 | O 79%; turns NO₃ groups |
| 226.45 | Ag | 228.77 | 224.25 | 3.51 ± 0.01 | 0.83 | O 89%; turns NO₃ groups |
| 228.89 | Au | 233.97 | 223.97 | 7.77 ± 0.09 | 1.82 | O 53%, Li 31% |
| 230.84 | Ag | 235.86 | 226.01 | 7.64 ± 0.07 | 1.78 | O 44%, Li 41% |
| 246.43 | Au | 248.62 | 244.32 | 3.34 ± 0.04 | 0.73 | O 78%; turns NO₃ groups |
| 252.38 | Ag | 255.85 | 249.02 | 5.31 ± 0.07 | 1.13 | O 71%, Li 19% |
| 257.81 | Au | 261.91 | 253.86 | 6.25 ± 0.06 | 1.30 | O 89%; turns NO₃ groups |
| 261.54 | Au | 264.61 | 258.59 | 4.68 ± 0.04 | 0.96 | O 57%, Li 32% |
| 263.23 | Ag | 266.61 | 259.99 | 5.14 ± 0.04 | 1.05 | O 64%, Li 25% |
| 269.06 | Ag | 272.38 | 265.83 | 5.08 ± 0.07 | 1.01 | O 56%, Li 41% |
| 277.21 | Ag | 280.63 | 273.90 | 5.22 ± 0.07 | 1.01 | Mg 55%, O 30% |
| 293.51 | Au | 296.78 | 290.34 | 5.00 ± 0.07 | 0.91 | Li 52%, Mg 27%, O 21% |
| 294.65 | Ag | 297.88 | 291.52 | 4.94 ± 0.06 | 0.90 | Li 51%, Mg 28%, O 21% |
| 301.15 | Au | 307.46 | 295.01 | 9.66 ± 0.13 | 1.72 | Li 71%, O 18% |
| 303.81 | Au | 312.06 | 295.69 | 12.71 ± 0.24 | 2.25 | Li 80% |
| 309.35 | Au | 318.66 | 300.15 | 14.37 ± 0.31 | 2.49 | Li 79%, O 16% |
| 311.24 | Ag | 320.41 | 302.21 | 14.13 ± 0.28 | 2.44 | Li 84% |
| 317.70 | Au | 322.56 | 312.94 | 7.47 ± 0.13 | 1.26 | Li 64%, Mg 28% |
| 317.85 | Ag | 323.17 | 312.59 | 8.22 ± 0.17 | 1.39 | Li 71%, O 18% |
| 322.02 | Ag | 327.51 | 316.60 | 8.47 ± 0.17 | 1.41 | Li 74% |
| 326.28 | Ag | 333.72 | 318.94 | 11.47 ± 0.23 | 1.89 | Li 89% |
| 333.07 | Ag | 340.38 | 325.79 | 11.33 ± 0.29 | 1.83 | Li 74%, O 16% |
| 333.76 | Au | 341.79 | 325.74 | 12.46 ± 0.33 | 2.00 | Li 82%, O 16% |
| 334.69 | Au | 339.01 | 330.47 | 6.63 ± 0.11 | 1.06 | Li 54%, Mg 36% |
| 337.53 | Ag | 342.90 | 332.26 | 8.26 ± 0.16 | 1.31 | Li 63%, Mg 22% |
| 343.71 | Au | 353.65 | 333.93 | 15.31 ± 0.29 | 2.39 | Li 88% |
| 345.10 | Ag | 350.08 | 340.25 | 7.63 ± 0.11 | 1.19 | Li 57%, O 22%, Mg 21% |
| 347.32 | Ag | 356.28 | 338.54 | 13.77 ± 0.24 | 2.13 | Li 81% |
| 350.17 | Ag | 360.26 | 340.29 | 15.51 ± 0.26 | 2.38 | Li 71%, O 21% |
| 354.83 | Ag | 361.12 | 348.68 | 9.65 ± 0.15 | 1.46 | Li 62%, O 27% |
| 357.67 | Au | 364.13 | 351.31 | 9.95 ± 0.20 | 1.49 | Li 57%, O 38% |
| 358.48 | Ag | 366.55 | 350.66 | 12.34 ± 0.15 | 1.85 | Li 60%, O 29% |
| 362.28 | Au | 367.82 | 356.86 | 8.51 ± 0.14 | 1.26 | O 54%, Li 44% |
| 366.19 | Au | 371.00 | 361.48 | 7.39 ± 0.13 | 1.08 | O 75%, Li 24% |
| 371.87 | Au | 377.53 | 366.33 | 8.70 ± 0.15 | 1.26 | Li 77%, O 16% |
| 377.09 | Au | 384.20 | 370.06 | 10.98 ± 0.23 | 1.56 | Li 84% |
| 378.40 | Ag | 384.74 | 372.14 | 9.78 ± 0.21 | 1.39 | Li 80% |
| 382.55 | Ag | 387.66 | 377.47 | 7.92 ± 0.19 | 1.11 | Li 62%, O 34% |
| 385.50 | Au | 391.81 | 379.27 | 9.74 ± 0.20 | 1.36 | Li 77%, O 19% |
| 388.90 | Ag | 392.99 | 384.86 | 6.32 ± 0.13 | 0.87 | O 69%, Li 29% |
| 392.55 | Au | 398.38 | 386.90 | 8.91 ± 0.12 | 1.22 | Li 69%, O 27% |
| 394.63 | Ag | 399.15 | 390.16 | 6.98 ± 0.16 | 0.95 | Li 64%, O 33% |
| 402.56 | Au | 409.53 | 395.73 | 10.71 ± 0.18 | 1.43 | Li 63%, O 35% |
| 405.76 | Ag | 410.79 | 400.82 | 7.74 ± 0.15 | 1.02 | Li 51%, O 39% |
| 406.15 | Au | 412.62 | 399.74 | 10.00 ± 0.23 | 1.32 | Li 87% |
| 406.87 | Ag | 411.73 | 402.07 | 7.50 ± 0.16 | 0.99 | Li 57%, O 37% |
| 411.91 | Ag | 417.63 | 406.30 | 8.80 ± 0.17 | 1.15 | O 60%, Li 22%, Mg 18% |
| 413.07 | Au | 419.37 | 406.89 | 9.69 ± 0.17 | 1.26 | O 54%, Li 30%, Mg 16% |
| 431.47 | Ag | 438.14 | 424.86 | 10.31 ± 0.23 | 1.28 | Li 73%, O 23% |
| 431.74 | Au | 438.32 | 425.21 | 10.18 ± 0.23 | 1.27 | Li 72%, O 22% |
| 440.31 | Au | 448.37 | 432.36 | 12.43 ± 0.25 | 1.51 | Li 78% |
| 441.35 | Ag | 450.06 | 432.79 | 13.41 ± 0.25 | 1.63 | Li 88% |
| 447.92 | Ag | 452.87 | 443.03 | 7.64 ± 0.16 | 0.92 | Li 60%, Mg 34% |
| 455.17 | Au | 460.65 | 449.74 | 8.47 ± 0.20 | 1.00 | O 39%, Li 37%, Mg 24%; stretches Mg–O |
| 465.03 | Au | 470.52 | 459.62 | 8.46 ± 0.18 | 0.98 | Li 61%, O 29% |
| 466.61 | Ag | 471.74 | 461.56 | 7.90 ± 0.16 | 0.91 | Li 63%, O 27% |
| 479.80 | Au | 484.90 | 474.78 | 7.85 ± 0.15 | 0.88 | Li 75%, O 19% |
| 481.72 | Ag | 487.23 | 476.30 | 8.48 ± 0.17 | 0.95 | Li 87% |
| 485.67 | Au | 491.71 | 479.70 | 9.33 ± 0.20 | 1.03 | Li 56%, O 30% |
| 492.77 | Ag | 498.26 | 487.36 | 8.46 ± 0.17 | 0.92 | O 58%, Li 34% |
| 497.65 | Au | 505.95 | 489.48 | 12.79 ± 0.25 | 1.38 | Li 48%, O 39% |
| 501.67 | Ag | 508.55 | 494.88 | 10.61 ± 0.23 | 1.13 | Li 47%, O 41% |
| 505.37 | Ag | 512.43 | 498.43 | 10.87 ± 0.21 | 1.15 | Li 79% |
| 507.07 | Au | 515.20 | 499.10 | 12.50 ± 0.22 | 1.32 | O 51%, Li 38%; stretches Mg–O |
| 511.71 | Ag | 519.18 | 504.37 | 11.50 ± 0.23 | 1.21 | O 61%, Li 20%, Mg 20%; stretches Mg–O |
| 513.36 | Au | 519.24 | 507.51 | 9.10 ± 0.22 | 0.95 | Li 54%, O 30%, Mg 15% |
| 515.99 | Au | 521.64 | 510.43 | 8.70 ± 0.17 | 0.90 | O 50%, Li 40% |
| 525.76 | Au | 533.60 | 518.06 | 12.06 ± 0.22 | 1.23 | O 57%, Li 42% |
| 526.81 | Ag | 531.61 | 522.10 | 7.38 ± 0.13 | 0.75 | Li 59%, O 37% |
| 534.37 | Ag | 541.82 | 527.02 | 11.49 ± 0.25 | 1.15 | O 53%, Li 43% |
| 536.37 | Au | 541.43 | 531.36 | 7.82 ± 0.17 | 0.78 | Li 77%, O 17% |
| 536.94 | Ag | 544.03 | 529.98 | 10.91 ± 0.20 | 1.09 | O 64%, Li 29% |
| 561.48 | Au | 565.20 | 557.76 | 5.78 ± 0.16 | 0.55 | Li 59%, Mg 33% |
| 565.18 | Ag | 568.26 | 562.08 | 4.80 ± 0.16 | 0.46 | Mg 48%, Li 34%, O 18%; stretches Mg–O |
| 576.80 | Ag | 581.71 | 571.95 | 7.58 ± 0.17 | 0.71 | O 56%, Li 26%, Mg 18%; stretches Mg–O |
| 577.14 | Au | 582.01 | 572.33 | 7.51 ± 0.17 | 0.70 | O 59%, Li 23%, Mg 18%; stretches Mg–O |
| 592.89 | Au | 597.48 | 588.36 | 7.08 ± 0.16 | 0.64 | O 57%, Li 26%, Mg 16%; stretches Mg–O |
| 602.94 | Ag | 607.62 | 598.29 | 7.24 ± 0.19 | 0.64 | Li 43%, O 39%, Mg 17% |
| 606.26 | Au | 610.73 | 601.81 | 6.93 ± 0.18 | 0.61 | Li 41%, O 39%, Mg 19% |
| 607.85 | Ag | 613.61 | 602.13 | 8.91 ± 0.21 | 0.79 | Li 52%, O 44% |
| 705.23 | Au | 706.05 | 704.41 | 1.28 ± 0.03 | 0.10 | O 92%; bends NO₃ groups |
| 708.11 | Ag | 709.05 | 707.18 | 1.45 ± 0.03 | 0.11 | O 92%; bends NO₃ groups |
| 708.28 | Au | 709.27 | 707.31 | 1.53 ± 0.03 | 0.12 | O 92%; bends NO₃ groups |
| 710.95 | Ag | 712.04 | 709.89 | 1.67 ± 0.03 | 0.13 | O 92%; bends NO₃ groups |
| 712.72 | Au | 713.65 | 711.80 | 1.44 ± 0.04 | 0.11 | O 92%; bends NO₃ groups |
| 714.61 | Ag | 715.65 | 713.58 | 1.61 ± 0.03 | 0.12 | O 92%; bends NO₃ groups |
| 716.12 | Au | 717.21 | 715.05 | 1.68 ± 0.04 | 0.13 | O 92%; bends NO₃ groups |
| 718.85 | Ag | 720.11 | 717.62 | 1.93 ± 0.04 | 0.14 | O 92%; bends NO₃ groups |
| 757.54 | Ag | 758.64 | 756.45 | 1.70 ± 0.04 | 0.12 | O 93%; bends NO₃ groups |
| 759.12 | Ag | 760.36 | 757.89 | 1.92 ± 0.05 | 0.14 | O 93%; bends NO₃ groups |
| 760.25 | Au | 761.54 | 758.98 | 1.98 ± 0.04 | 0.14 | O 93%; bends NO₃ groups |
| 761.33 | Ag | 762.67 | 760.02 | 2.06 ± 0.04 | 0.15 | O 93%; bends NO₃ groups |
| 761.77 | Au | 763.21 | 760.37 | 2.21 ± 0.05 | 0.16 | O 92%; bends NO₃ groups |
| 762.10 | Au | 763.56 | 760.68 | 2.23 ± 0.04 | 0.16 | O 93%; bends NO₃ groups |
| 762.87 | Ag | 764.30 | 761.45 | 2.21 ± 0.05 | 0.16 | O 93%; bends NO₃ groups |
| 766.08 | Au | 767.59 | 764.61 | 2.31 ± 0.05 | 0.16 | O 92%; bends NO₃ groups |
| 805.33 | Au | 804.60 | 806.03 | -1.11 ± 0.02 | -0.07 | N 76%, O 24%; bends NO₃ groups |
| 806.19 | Ag | 805.48 | 806.88 | -1.08 ± 0.02 | -0.07 | N 76%, O 24%; bends NO₃ groups |
| 807.19 | Ag | 806.50 | 807.85 | -1.05 ± 0.02 | -0.07 | N 76%, O 24%; bends NO₃ groups |
| 807.63 | Au | 806.97 | 808.28 | -1.01 ± 0.02 | -0.07 | N 76%, O 24%; bends NO₃ groups |
| 824.04 | Ag | 823.64 | 824.41 | -0.60 ± 0.01 | -0.04 | N 76%, O 24%; bends NO₃ groups |
| 824.56 | Au | 824.14 | 824.96 | -0.63 ± 0.01 | -0.04 | N 76%, O 24%; bends NO₃ groups |
| 825.22 | Ag | 824.85 | 825.58 | -0.56 ± 0.01 | -0.04 | N 76%, O 24%; bends NO₃ groups |
| 825.35 | Au | 824.97 | 825.71 | -0.58 ± 0.01 | -0.04 | N 76%, O 24%; bends NO₃ groups |
| 1091.44 | Au | 1092.63 | 1090.22 | 1.87 ± 0.09 | 0.09 | O 99%; stretches N–O symmetrically |
| 1091.57 | Ag | 1092.77 | 1090.33 | 1.90 ± 0.09 | 0.09 | O 99%; stretches N–O symmetrically |
| 1092.66 | Ag | 1093.91 | 1091.38 | 1.97 ± 0.08 | 0.10 | O 100%; stretches N–O symmetrically |
| 1093.23 | Au | 1094.49 | 1091.94 | 1.98 ± 0.08 | 0.10 | O 99%; stretches N–O symmetrically |
| 1095.49 | Au | 1096.87 | 1094.06 | 2.18 ± 0.10 | 0.11 | O 100%; stretches N–O symmetrically |
| 1095.84 | Ag | 1097.28 | 1094.36 | 2.26 ± 0.09 | 0.11 | O 100%; stretches N–O symmetrically |
| 1096.86 | Au | 1098.29 | 1095.39 | 2.26 ± 0.10 | 0.11 | O 100%; stretches N–O symmetrically |
| 1097.27 | Ag | 1098.74 | 1095.76 | 2.31 ± 0.10 | 0.11 | O 100%; stretches N–O symmetrically |
| 1378.50 | Ag | 1380.82 | 1376.18 | 3.60 ± 0.10 | 0.14 | N 71%, O 29%; stretches N–O out of phase |
| 1384.45 | Au | 1386.93 | 1381.97 | 3.85 ± 0.11 | 0.15 | N 71%, O 28%; stretches N–O out of phase |
| 1386.69 | Ag | 1388.93 | 1384.45 | 3.48 ± 0.10 | 0.13 | N 70%, O 29%; stretches N–O out of phase |
| 1390.03 | Au | 1392.01 | 1388.05 | 3.07 ± 0.09 | 0.12 | N 71%, O 29%; stretches N–O out of phase |
| 1407.20 | Au | 1409.17 | 1405.22 | 3.07 ± 0.10 | 0.12 | N 70%, O 29%; stretches N–O out of phase |
| 1408.44 | Ag | 1410.89 | 1405.94 | 3.85 ± 0.15 | 0.15 | N 70%, O 29%; stretches N–O out of phase |
| 1410.45 | Au | 1412.60 | 1408.30 | 3.34 ± 0.11 | 0.13 | N 71%, O 29%; stretches N–O out of phase |
| 1412.27 | Ag | 1414.67 | 1409.85 | 3.75 ± 0.13 | 0.14 | N 71%, O 29%; stretches N–O out of phase |
| 1420.74 | Au | 1423.81 | 1417.64 | 4.79 ± 0.15 | 0.18 | N 70%, O 30%; stretches N–O out of phase |
| 1428.32 | Au | 1431.03 | 1425.58 | 4.23 ± 0.15 | 0.16 | N 70%, O 29%; stretches N–O out of phase |
| 1431.40 | Ag | 1433.84 | 1428.94 | 3.81 ± 0.13 | 0.14 | N 70%, O 30%; stretches N–O out of phase |
| 1435.37 | Ag | 1437.69 | 1433.03 | 3.61 ± 0.12 | 0.14 | N 71%, O 29%; stretches N–O out of phase |
| 1450.12 | Au | 1453.28 | 1446.93 | 4.93 ± 0.16 | 0.18 | N 71%, O 28%; stretches N–O out of phase |
| 1490.87 | Ag | 1493.81 | 1487.91 | 4.58 ± 0.15 | 0.16 | N 70%, O 30%; stretches N–O out of phase |
| 1491.34 | Ag | 1494.73 | 1487.93 | 5.28 ± 0.17 | 0.19 | N 70%, O 29%; stretches N–O out of phase |
| 1542.53 | Au | 1545.85 | 1539.19 | 5.17 ± 0.17 | 0.18 | N 70%, O 30%; stretches N–O out of phase |

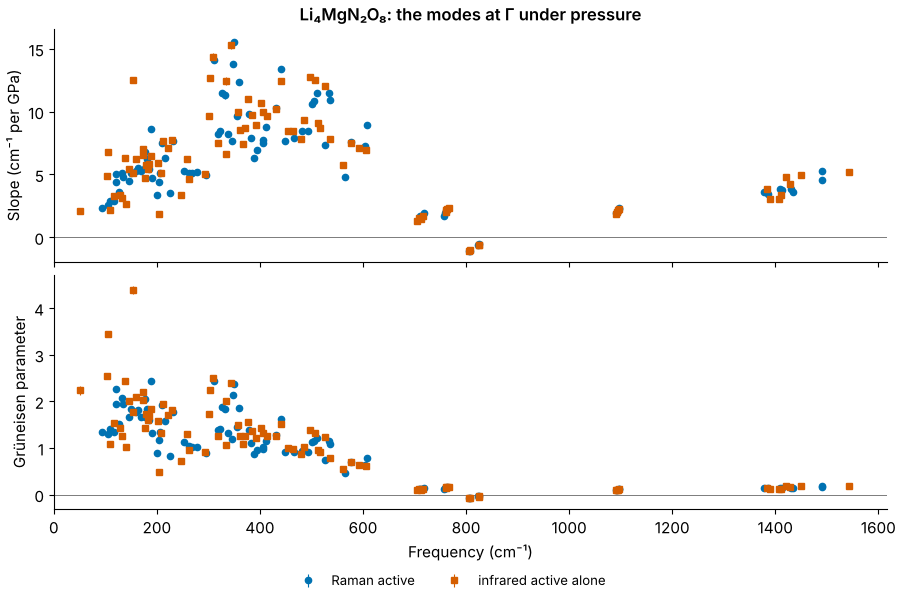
The slope with pressure (top) and the Grüneisen parameter (bottom) of each mode at Γ of ordering F1-1 (P-1). An error bar is half the difference between the slopes from squeezing and from stretching.

The error bars are numerical, and rounded up. They leave out the functional's own error, which is usually the larger, and all effects of temperature.


```
Our DFT code, r²SCAN+rVV10, the forces in the squeezed cell: 60 atoms (P-1 at rest), 5×4×3 k-points, 500 eV, 4 s (median of 181 runs) on one NVIDIA H100 GPU
Our DFT code, r²SCAN+rVV10, the forces in the stretched cell: 60 atoms (P-1 at rest), 5×4×3 k-points, 500 eV, 4 s (median of 181 runs) on one NVIDIA H100 GPU
```

## Thermal expansion and heat capacity of polymorph F1

The phonons here are calculated in the learned interatomic potential that was used for the structure search.

A harmonic crystal doesn't expand. A real one does because its frequencies change with strain, so that straining it can lower the phonons' free energy at the cost of some elastic energy. Two routes are taken. The first expands to first order about the static structure, which gives every direction. The second finds the least of the free energy over several volumes, which also gives the bulk modulus against temperature, but it keeps the static shape of the cell at each volume. Neither includes the change of frequency that the phonons' own amplitudes bring.

Polymorph F1 is an ensemble of orderings. The values are for ordering F1-1 (P-1, 60 atoms) and ordering F1-4 (P1, 60 atoms), which stand for 88% and 11% of its weight at 300 K, each for itself and for any uncalculated orderings that are assigned to it. Its values are their averages with those weights, scaled to add up to one, at every temperature, and a spread is their weighted standard deviation. Each is a periodic ordering, so disorder within a crystal isn't included.

### Ordering F1-1

The ordering (P-1, 60 atoms) was taken from DFT and relaxed again in the learned potential, since phonons need a structure at rest in the forces that are used. Its volume went from 9.454 to 9.510 Å³ per atom, a change of 0.6%, and the furthest that an atom moved within the cell was 0.046 Å. The conventional cell is then a = 6.159, b = 8.271 and c = 11.358 Å, with α = 84.6°, β = 82.2° and γ = 89.9°.

The force constants come from moving each of the 60 atoms of the primitive cell by ±0.02 Å along three axes, in a supercell of 3420 atoms whose shortest repeat is 34.0 Å. On a mesh of 8×6×4 wave vectors, which avoids Γ, the frequencies reach 47.13 THz and average 15.18 THz. The lowest is 0.45 THz, so none is imaginary.

The mesh's modes are spread as follows, per atom of the crystal. Each mode is divided among the elements by their shares of its kinetic energy.

| Frequency (THz) | All | Li | N | O | Mg |
| --- | --- | --- | --- | --- | --- |
| 0.00 to 1.57 | 0.0111 | 0.0013 | 0.0016 | 0.0072 | 0.0010 |
| 1.57 to 3.14 | 0.1050 | 0.0098 | 0.0145 | 0.0737 | 0.0070 |
| 3.14 to 4.71 | 0.3311 | 0.0301 | 0.0356 | 0.2479 | 0.0175 |
| 4.71 to 6.29 | 0.3755 | 0.0367 | 0.0269 | 0.2888 | 0.0231 |
| 6.29 to 7.86 | 0.1837 | 0.0295 | 0.0081 | 0.1253 | 0.0207 |
| 7.86 to 9.43 | 0.1661 | 0.1066 | 0.0013 | 0.0390 | 0.0193 |
| 9.43 to 11.00 | 0.2651 | 0.1831 | 0.0016 | 0.0584 | 0.0221 |
| 11.00 to 12.57 | 0.2165 | 0.1329 | 0.0008 | 0.0671 | 0.0157 |
| 12.57 to 14.14 | 0.1347 | 0.0781 | 0.0003 | 0.0414 | 0.0149 |
| 14.14 to 15.71 | 0.2099 | 0.1170 | 0.0004 | 0.0693 | 0.0232 |
| 15.71 to 17.28 | 0.0970 | 0.0392 | 0.0003 | 0.0446 | 0.0129 |
| 17.28 to 18.86 | 0.0672 | 0.0186 | 0.0002 | 0.0309 | 0.0175 |
| 18.86 to 20.43 | 0.0370 | 0.0142 | 0.0002 | 0.0176 | 0.0050 |
| 20.43 to 22.00 | 0.1333 | 0.0005 | 0.0098 | 0.1230 | 0.0000 |
| 22.00 to 23.57 | 0.1333 | 0.0008 | 0.0087 | 0.1238 | 0.0000 |
| 23.57 to 25.14 | 0.0132 | 0.0000 | 0.0101 | 0.0031 | 0.0000 |
| 25.14 to 26.71 | 0.1201 | 0.0002 | 0.0916 | 0.0283 | 0.0000 |
| 33.00 to 34.57 | 0.1333 | 0.0002 | 0.0003 | 0.1328 | 0.0000 |
| 40.85 to 42.42 | 0.0203 | 0.0001 | 0.0145 | 0.0058 | 0.0000 |
| 42.42 to 44.00 | 0.1500 | 0.0006 | 0.1058 | 0.0436 | 0.0001 |
| 44.00 to 45.57 | 0.0705 | 0.0003 | 0.0495 | 0.0207 | 0.0000 |
| 45.57 to 47.14 | 0.0259 | 0.0001 | 0.0180 | 0.0078 | 0.0000 |

#### Heat capacity and entropy

With x = hν/kT, a mode adds k·x²eˣ/(eˣ − 1)² to the heat capacity, k[x/(eˣ − 1) − ln(1 − e⁻ˣ)] to the entropy, and hν/2 + kT ln(1 − e⁻ˣ) to the free energy. These are averaged over the mesh, and given per atom. The mean square frequency is 369.46 THz², which corresponds to a Debye temperature of (h/k)·√(5⟨ν²⟩/3) = 1191 K.

| T (K) | Free energy (meV) | Energy (meV) | Entropy (k) | Cv (k) | Cv (J/(g K)) |
| --- | --- | --- | --- | --- | --- |
| 0 | 94.18 | 94.18 | 0.0000 | 0.0000 | 0.0000 |
| 30 | 94.17 | 94.23 | 0.0218 | 0.0712 | 0.0427 |
| 40 | 94.14 | 94.32 | 0.0533 | 0.1564 | 0.0937 |
| 50 | 94.07 | 94.50 | 0.0991 | 0.2596 | 0.1556 |
| 75 | 93.70 | 95.36 | 0.2560 | 0.5317 | 0.3187 |
| 100 | 92.95 | 96.78 | 0.4443 | 0.7855 | 0.4708 |
| 125 | 91.78 | 98.72 | 0.6444 | 1.0121 | 0.6066 |
| 150 | 90.17 | 101.12 | 0.8470 | 1.2111 | 0.7259 |
| 200 | 85.66 | 107.07 | 1.2420 | 1.5361 | 0.9207 |
| 250 | 79.50 | 114.25 | 1.6126 | 1.7841 | 1.0694 |
| 300 | 71.81 | 122.37 | 1.9557 | 1.9770 | 1.1850 |
| 350 | 62.69 | 131.23 | 2.2723 | 2.1301 | 1.2768 |
| 400 | 52.26 | 140.68 | 2.5651 | 2.2538 | 1.3509 |
| 450 | 40.62 | 150.62 | 2.8366 | 2.3551 | 1.4116 |
| 500 | 27.84 | 160.95 | 3.0893 | 2.4388 | 1.4618 |
| 600 | −0.79 | 182.55 | 3.5459 | 2.5671 | 1.5387 |
| 700 | −33.12 | 205.09 | 3.9489 | 2.6585 | 1.5935 |
| 800 | −68.72 | 228.30 | 4.3085 | 2.7251 | 1.6334 |
| 900 | −107.27 | 252.00 | 4.6324 | 2.7748 | 1.6632 |
| 1000 | −148.48 | 276.08 | 4.9268 | 2.8126 | 1.6858 |

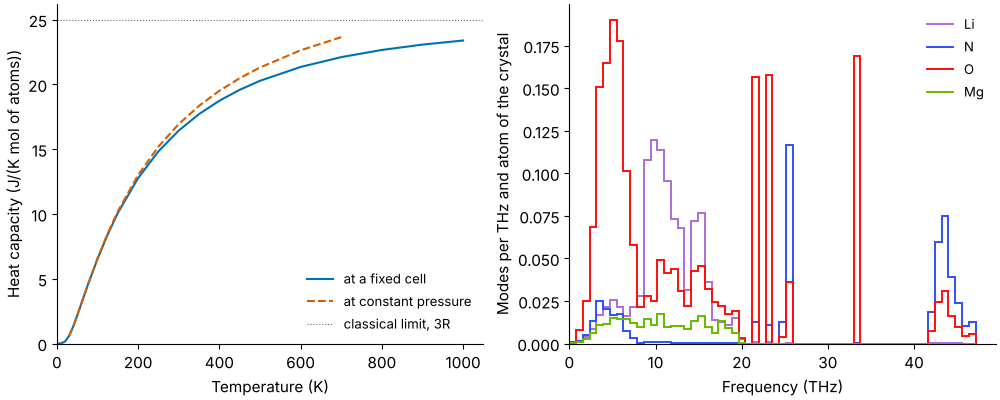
The lattice's heat capacity in ordering F1-1 (left), and the density of the phonons from which it comes, divided among the elements by their shares of each mode's kinetic energy (right). The curve at constant pressure ends before the strain from warming passes 1.7% in the mean or 3% in one direction.

#### Stiffness

The cell was strained by ±0.6% in each of the six Voigt directions, with shears as engineering strains, and its atoms were relaxed each time. x, y and z are the Cartesian axes in which the conventional cell's unit vectors are a = (1.000, 0.000, 0.000), b = (0.002, 1.000, 0.000), c = (0.136, 0.094, 0.986). Stresses are in GPa, and positive in tension.

| Strain | xx | yy | zz | yz | xz | xy | Energy (meV/atom) | Largest shift (Å) |
| --- | --- | --- | --- | --- | --- | --- | --- | --- |
| +xx | 0.668 | 0.203 | 0.089 | −0.013 | 0.000 | 0.004 | 0.120 | 0.004 |
| −xx | −0.699 | −0.206 | −0.094 | 0.012 | −0.001 | −0.004 | 0.123 | 0.004 |
| +yy | 0.201 | 0.525 | 0.255 | −0.010 | 0.000 | 0.028 | 0.094 | 0.019 |
| −yy | −0.209 | −0.549 | −0.270 | 0.011 | 0.000 | −0.027 | 0.097 | 0.020 |
| +zz | 0.088 | 0.257 | 0.499 | 0.048 | 0.000 | −0.002 | 0.089 | 0.008 |
| −zz | −0.095 | −0.268 | −0.521 | −0.048 | 0.000 | 0.002 | 0.092 | 0.008 |
| +yz | −0.015 | −0.015 | 0.044 | 0.324 | −0.001 | 0.000 | 0.057 | 0.007 |
| −yz | 0.011 | 0.006 | −0.051 | −0.324 | 0.001 | 0.000 | 0.058 | 0.007 |
| +xz | 0.001 | 0.000 | −0.001 | 0.000 | 0.089 | −0.026 | 0.016 | 0.011 |
| −xz | 0.001 | 0.000 | −0.001 | 0.002 | −0.089 | 0.026 | 0.016 | 0.011 |
| +xy | 0.005 | 0.026 | −0.004 | 0.001 | −0.026 | 0.251 | 0.044 | 0.005 |
| −xy | −0.004 | −0.029 | 0.001 | 0.001 | 0.026 | −0.251 | 0.045 | 0.005 |

Each column of the stiffness is the difference between two such stresses over 0.012. So C₁₁ = (0.668 − (−0.699))/0.012 = 113.9 GPa. Making the matrix symmetric and giving it the relaxed structure's symmetry changes no entry by more than 0.1 GPa.

| C (GPa) | xx | yy | zz | yz | xz | xy |
| --- | --- | --- | --- | --- | --- | --- |
| xx | 113.9 | 34.1 | 15.3 | −2.1 | 0.1 | 0.7 |
| yy | 34.1 | 89.5 | 43.8 | −1.7 | 0.0 | 4.5 |
| zz | 15.3 | 43.8 | 85.0 | 8.0 | 0.0 | −0.4 |
| yz | −2.1 | −1.7 | 8.0 | 54.0 | −0.2 | 0.0 |
| xz | 0.1 | 0.0 | 0.0 | −0.2 | 14.8 | −4.4 |
| xy | 0.7 | 4.5 | −0.4 | 0.0 | −4.4 | 41.8 |

Its least eigenvalue is 14.1 GPa, so it resists every strain. Its inverse is the compliance S, and one over the sum of S's upper left nine entries is the static bulk modulus under even pressure, 51.9 GPa.

#### Grüneisen parameters

The force constants were calculated again in each of the twelve strained cells. A mode with eigenvector e and angular frequency ω then has γᵢ = −⟨e|∂D/∂εᵢ|e⟩/(2ω²) = −∂ln ω/∂εᵢ, where D is the dynamical matrix, and its volume parameter is the mean of γ along x, y and z. The optical modes at Γ are these. Modes within 0.005 THz share their mean. No separate long-range electric term is added to the phonons, so the splitting of longitudinal from transverse optical modes is missing at Γ and rough near it.

| Mode | THz | Mostly | γ xx | γ yy | γ zz | γ volume |
| --- | --- | --- | --- | --- | --- | --- |
| 4 | 1.48 | O 59% | −0.32 | 1.31 | −1.60 | −0.20 |
| 5 | 2.75 | O 79% | 0.28 | −0.03 | 2.05 | 0.76 |
| 6 | 2.90 | O 67% | 2.02 | 3.21 | 3.00 | 2.74 |
| 7 | 3.01 | O 59% | 1.33 | 4.71 | 4.24 | 3.43 |
| 8 | 3.17 | O 85% | 1.16 | 1.28 | 1.77 | 1.40 |
| 9 | 3.22 | O 78% | −0.25 | 1.58 | 0.78 | 0.70 |
| 10 | 3.24 | O 81% | 1.14 | 0.76 | 1.03 | 0.98 |
| 11 | 3.38 | O 63% | 1.03 | 3.81 | 1.67 | 2.17 |
| 12 | 3.44 | O 79% | 0.86 | 1.96 | 0.99 | 1.27 |
| 13 | 3.51 | O 60% | 0.89 | 1.63 | 3.23 | 1.92 |
| 14 | 3.55 | O 78% | 2.51 | 1.86 | 1.37 | 1.91 |
| 15 | 3.77 | O 81% | 1.51 | 0.45 | 1.88 | 1.28 |
| 16 | 3.80 | O 81% | 1.89 | 0.71 | 1.62 | 1.41 |
| 17 | 3.85 | O 81% | 1.35 | 3.11 | 2.08 | 2.18 |
| 18 | 3.92 | O 75% | 0.51 | 2.66 | 1.56 | 1.58 |
| 19 | 3.95 | O 77% | 1.12 | 2.42 | 1.95 | 1.83 |
| 20 | 3.97 | O 43% | 0.74 | 9.64 | 3.08 | 4.49 |
| 21 | 4.14 | O 85% | 0.24 | 2.59 | 0.49 | 1.11 |
| 22 | 4.19 | O 90% | 2.14 | 1.15 | 1.49 | 1.59 |
| 23 | 4.25 | O 69% | 1.49 | 7.78 | 1.77 | 3.68 |
| 24 | 4.29 | O 69% | 1.39 | 7.10 | 2.04 | 3.51 |
| 25 | 4.46 | O 77% | 0.90 | 2.81 | 1.63 | 1.78 |
| 26 | 4.48 | O 83% | 0.78 | 2.22 | 2.37 | 1.79 |
| 27 | 4.67 | O 83% | 0.84 | 0.32 | 1.81 | 0.99 |
| 28 | 4.72 | O 79% | 0.93 | 3.18 | 1.33 | 1.82 |
| 29 | 4.85 | O 76% | 1.69 | 3.24 | 0.96 | 1.96 |
| 30 | 4.95 | O 79% | 1.71 | 0.91 | 2.23 | 1.61 |
| 31 | 5.02 | O 86% | 2.17 | 1.41 | 1.33 | 1.64 |
| 32 | 5.10 | O 80% | 1.09 | 2.96 | 1.46 | 1.84 |
| 33 | 5.15 | O 87% | 3.34 | 1.39 | 0.32 | 1.69 |
| 34 | 5.20 | O 60% | 1.25 | 5.85 | 1.25 | 2.78 |
| 35 | 5.21 | O 86% | 2.79 | 1.57 | 1.23 | 1.86 |
| 36 | 5.22 | O 84% | 1.91 | 1.32 | 1.54 | 1.59 |
| 37 | 5.26 | O 80% | 2.24 | 2.72 | 1.24 | 2.07 |
| 38 | 5.37 | O 84% | 2.77 | 1.56 | 0.29 | 1.54 |
| 39 | 5.42 | O 70% | 0.91 | 1.56 | 1.39 | 1.29 |
| 40 | 5.54 | O 90% | 1.81 | 2.41 | 0.87 | 1.70 |
| 41 | 5.57 | O 70% | 0.92 | 4.65 | 1.22 | 2.27 |
| 42 | 5.65 | O 74% | 0.60 | 4.09 | 1.31 | 2.00 |
| 43 | 5.70 | O 91% | 1.46 | 1.35 | 0.94 | 1.25 |
| 44 | 5.89 | O 83% | 0.83 | 1.07 | 2.07 | 1.32 |
| 45 | 5.93 | O 77% | 1.69 | 1.15 | 0.32 | 1.06 |
| 46 | 6.10 | O 73% | 1.93 | 1.85 | 0.79 | 1.53 |
| 47 | 6.13 | O 62% | 0.43 | 1.38 | 0.78 | 0.86 |
| 48 | 6.17 | O 51% | −0.01 | 1.80 | 0.73 | 0.84 |
| 49 | 6.19 | O 67% | 0.86 | 1.91 | 0.53 | 1.10 |
| 50 | 6.23 | O 70% | 0.96 | 3.58 | 0.99 | 1.84 |
| 51 | 6.32 | O 64% | 0.65 | 4.82 | 1.08 | 2.18 |
| 52 | 6.35 | O 89% | 0.77 | 1.47 | 2.14 | 1.46 |
| 53 | 6.55 | O 81% | 0.91 | 2.17 | 1.08 | 1.39 |
| 54 | 6.78 | O 88% | 1.78 | 0.51 | 0.15 | 0.81 |
| 55 | 6.80 | O 52% | 0.54 | 3.96 | 1.12 | 1.87 |
| 56 | 6.88 | O 43% | 0.68 | 4.35 | 0.88 | 1.97 |
| 57 | 7.41 | O 77% | 1.38 | 0.83 | 0.09 | 0.76 |
| 58 | 7.56 | O 70% | 1.79 | 1.05 | 0.39 | 1.08 |
| 59 | 7.71 | O 90% | 2.55 | 1.25 | 0.41 | 1.40 |
| 60 | 7.83 | O 55% | 1.28 | 0.72 | 0.69 | 0.90 |
| 61 | 7.87 | O 61% | 1.57 | 0.63 | 0.83 | 1.01 |
| 62 | 8.05 | O 51% | 1.00 | 0.50 | 1.18 | 0.89 |
| 63 | 8.25 | Mg 54% | 0.89 | 0.83 | 1.14 | 0.95 |
| 64 | 8.55 | Li 88% | 0.94 | 3.32 | 4.41 | 2.89 |
| 65 | 8.76 | Li 59% | 1.15 | 1.52 | 1.49 | 1.39 |
| 66 | 8.79 | Li 56% | 1.22 | 1.04 | 1.08 | 1.11 |
| 67 | 8.86 | Li 78% | 0.60 | 2.86 | 4.06 | 2.51 |
| 68 | 8.97 | Li 83% | 0.42 | 3.61 | 4.68 | 2.91 |
| 69 | 9.07 | Li 64% | 1.93 | 0.76 | 1.48 | 1.39 |
| 70 | 9.39 | Li 91% | 1.42 | 2.69 | 2.48 | 2.20 |
| 71 | 9.42 | Li 67% | 1.98 | 0.35 | 1.39 | 1.24 |
| 72 | 9.44 | Li 71% | 1.62 | 1.36 | 0.96 | 1.31 |
| 73 | 9.52 | Li 77% | 1.43 | 1.32 | 1.10 | 1.28 |
| 74 | 9.95 | Li 83% | 2.24 | 2.46 | 1.95 | 2.22 |
| 75 | 9.96 | Li 75% | 2.35 | 2.05 | 1.49 | 1.96 |
| 76 | 10.02 | Li 56% | 1.83 | 1.03 | 0.85 | 1.24 |
| 77 | 10.05 | Li 79% | 0.64 | 2.77 | 3.57 | 2.33 |
| 78 | 10.10 | Li 84% | 2.42 | 2.80 | 1.64 | 2.29 |
| 79 | 10.11 | Li 71% | 2.12 | 1.69 | 1.38 | 1.73 |
| 80 | 10.19 | Li 82% | 1.78 | 1.97 | 1.89 | 1.88 |
| 81 | 10.30 | Li 53% | 1.68 | 1.03 | 1.16 | 1.29 |
| 82 | 10.50 | Li 48% | 2.30 | 1.47 | 1.77 | 1.85 |
| 83 | 10.56 | Li 51% | 2.25 | 0.77 | 1.66 | 1.56 |
| 84 | 10.58 | Li 56% | 1.51 | 0.96 | 1.29 | 1.25 |
| 85 | 10.79 | Li 50% | 1.66 | 0.69 | 0.96 | 1.10 |
| 86 | 10.95 | O 64% | 1.26 | 1.31 | 0.97 | 1.18 |
| 87 | 10.97 | Li 82% | 1.04 | 1.17 | 1.30 | 1.17 |
| 88 | 11.07 | Li 77% | 1.66 | 1.45 | 1.63 | 1.58 |
| 89 | 11.16 | Li 82% | 1.11 | 1.46 | 1.50 | 1.36 |
| 90 | 11.38 | Li 78% | 1.76 | 0.88 | 1.02 | 1.22 |
| 91 | 11.38 | Li 70% | 1.76 | 0.88 | 1.02 | 1.22 |
| 92 | 11.66 | Li 64% | 1.23 | 0.79 | 1.08 | 1.03 |
| 93 | 11.76 | O 72% | 1.69 | 0.42 | 0.35 | 0.82 |
| 94 | 11.88 | Li 63% | 1.43 | 0.72 | 0.64 | 0.93 |
| 95 | 12.00 | Li 57% | 1.13 | 1.76 | 1.26 | 1.38 |
| 96 | 12.05 | Li 87% | 2.39 | 1.31 | 0.66 | 1.46 |
| 97 | 12.13 | Li 80% | 1.83 | 0.97 | 0.57 | 1.12 |
| 98 | 12.26 | O 63% | 1.66 | 0.91 | 0.61 | 1.06 |
| 99 | 12.38 | O 60% | 1.73 | 0.89 | 0.71 | 1.11 |
| 100 | 12.38 | O 63% | 1.73 | 0.89 | 0.71 | 1.11 |
| 101 | 12.88 | Li 80% | 3.04 | 0.29 | 0.63 | 1.32 |
| 102 | 12.91 | Li 82% | 3.09 | 0.10 | 0.42 | 1.20 |
| 103 | 13.00 | Li 88% | 2.98 | 0.30 | 1.21 | 1.50 |
| 104 | 13.03 | Li 89% | 3.10 | 0.38 | 1.25 | 1.58 |
| 105 | 13.48 | Li 57% | 1.04 | 1.51 | 0.31 | 0.95 |
| 106 | 13.76 | O 39% | 1.07 | 1.34 | 0.28 | 0.90 |
| 107 | 13.92 | Li 53% | 1.27 | 0.81 | 0.74 | 0.94 |
| 108 | 13.98 | Li 62% | 1.29 | 0.67 | 0.73 | 0.90 |
| 109 | 14.32 | Li 79% | 0.38 | 0.20 | 1.51 | 0.70 |
| 110 | 14.34 | Li 88% | 0.59 | 0.10 | 1.66 | 0.78 |
| 111 | 14.50 | Li 52% | 1.19 | 0.78 | 1.20 | 1.05 |
| 112 | 14.82 | O 54% | 1.61 | 0.62 | 1.09 | 1.11 |
| 113 | 14.82 | Li 47% | 1.84 | 0.24 | 1.40 | 1.16 |
| 114 | 14.96 | Li 66% | 1.18 | 0.47 | 1.53 | 1.06 |
| 115 | 15.10 | Li 50% | 1.48 | 0.33 | 0.93 | 0.92 |
| 116 | 15.16 | O 54% | 2.05 | 0.16 | 1.22 | 1.14 |
| 117 | 15.36 | Li 65% | 1.52 | 0.12 | 1.14 | 0.93 |
| 118 | 15.40 | O 57% | 1.67 | 0.39 | 0.98 | 1.01 |
| 119 | 15.65 | O 56% | 1.11 | 0.74 | 0.27 | 0.70 |
| 120 | 15.75 | O 56% | 1.54 | 0.44 | 1.06 | 1.01 |
| 121 | 15.97 | Li 46% | 1.22 | 0.39 | 0.64 | 0.75 |
| 122 | 16.06 | Li 52% | 1.48 | 0.16 | 0.89 | 0.84 |
| 123 | 16.16 | Li 64% | 1.15 | −0.05 | 0.84 | 0.65 |
| 124 | 16.18 | O 70% | 1.54 | 0.27 | 1.00 | 0.94 |
| 125 | 17.17 | Li 55% | 0.88 | 0.80 | 0.02 | 0.57 |
| 126 | 17.31 | Mg 51% | 0.64 | 1.13 | −0.03 | 0.58 |
| 127 | 17.55 | O 60% | 1.20 | 0.38 | 0.42 | 0.67 |
| 128 | 17.57 | O 62% | 1.20 | 0.42 | 0.41 | 0.68 |
| 129 | 18.08 | O 56% | 1.23 | 0.23 | 0.26 | 0.57 |
| 130 | 18.46 | Li 42% | 0.81 | 0.69 | 0.57 | 0.69 |
| 131 | 18.56 | O 38% | 0.69 | 0.74 | 0.46 | 0.63 |
| 132 | 18.58 | Li 50% | 1.06 | 0.40 | 0.79 | 0.75 |
| 133 | 21.33 | O 92% | 0.05 | 0.12 | 0.17 | 0.11 |
| 134 | 21.42 | O 92% | 0.04 | 0.13 | 0.21 | 0.13 |
| 135 | 21.43 | O 92% | 0.05 | 0.13 | 0.18 | 0.12 |
| 136 | 21.50 | O 92% | 0.06 | 0.11 | 0.24 | 0.14 |
| 137 | 21.57 | O 92% | 0.05 | 0.18 | 0.16 | 0.13 |
| 138 | 21.63 | O 92% | 0.06 | 0.20 | 0.19 | 0.15 |
| 139 | 21.68 | O 92% | 0.07 | 0.19 | 0.19 | 0.15 |
| 140 | 21.74 | O 92% | 0.09 | 0.19 | 0.22 | 0.17 |
| 141 | 22.92 | O 93% | 0.09 | 0.11 | 0.17 | 0.12 |
| 142 | 22.97 | O 93% | 0.09 | 0.15 | 0.17 | 0.14 |
| 143 | 23.00 | O 93% | 0.11 | 0.10 | 0.19 | 0.14 |
| 144 | 23.03 | O 93% | 0.11 | 0.16 | 0.19 | 0.15 |
| 145 | 23.04 | O 93% | 0.09 | 0.15 | 0.21 | 0.15 |
| 146 | 23.05 | O 93% | 0.09 | 0.15 | 0.21 | 0.15 |
| 147 | 23.08 | O 93% | 0.08 | 0.19 | 0.19 | 0.15 |
| 148 | 23.18 | O 92% | 0.09 | 0.18 | 0.21 | 0.16 |
| 149 | 25.08 | N 76% | −0.06 | 0.07 | 0.06 | 0.02 |
| 150 | 25.09 | N 76% | −0.06 | 0.07 | 0.06 | 0.02 |
| 151 | 25.13 | N 76% | −0.06 | 0.06 | 0.06 | 0.02 |
| 152 | 25.14 | N 76% | −0.05 | 0.08 | 0.05 | 0.03 |
| 153 | 25.64 | N 77% | 0.12 | 0.01 | 0.03 | 0.05 |
| 154 | 25.65 | N 77% | 0.11 | 0.02 | 0.04 | 0.06 |
| 155 | 25.67 | N 77% | 0.11 | 0.03 | 0.04 | 0.06 |
| 156 | 25.67 | N 77% | 0.11 | 0.03 | 0.04 | 0.06 |
| 157 | 33.21 | O 100% | 0.11 | 0.16 | 0.18 | 0.15 |
| 158 | 33.22 | O 100% | 0.12 | 0.15 | 0.18 | 0.15 |
| 159 | 33.25 | O 100% | 0.11 | 0.16 | 0.19 | 0.16 |
| 160 | 33.26 | O 100% | 0.11 | 0.17 | 0.19 | 0.15 |
| 161 | 33.30 | O 100% | 0.13 | 0.16 | 0.20 | 0.16 |
| 162 | 33.31 | O 100% | 0.12 | 0.15 | 0.20 | 0.16 |
| 163 | 33.35 | O 100% | 0.12 | 0.17 | 0.21 | 0.16 |
| 164 | 33.35 | O 100% | 0.12 | 0.17 | 0.21 | 0.16 |
| 165 | 42.15 | N 71% | 0.04 | 0.17 | 0.27 | 0.16 |
| 166 | 42.34 | N 71% | 0.04 | 0.21 | 0.26 | 0.17 |
| 167 | 42.45 | N 71% | 0.02 | 0.14 | 0.28 | 0.15 |
| 168 | 42.66 | N 71% | 0.03 | 0.19 | 0.21 | 0.14 |
| 169 | 43.06 | N 70% | 0.03 | 0.25 | 0.19 | 0.16 |
| 170 | 43.14 | N 71% | 0.16 | 0.10 | 0.19 | 0.15 |
| 171 | 43.19 | N 70% | 0.17 | 0.13 | 0.13 | 0.14 |
| 172 | 43.24 | N 70% | 0.12 | 0.23 | 0.17 | 0.17 |
| 173 | 43.38 | N 70% | 0.08 | 0.28 | 0.18 | 0.18 |
| 174 | 43.69 | N 70% | 0.02 | 0.32 | 0.19 | 0.18 |
| 175 | 43.77 | N 70% | 0.00 | 0.27 | 0.20 | 0.16 |
| 176 | 44.02 | N 71% | 0.19 | 0.12 | 0.16 | 0.16 |
| 177 | 44.27 | N 71% | 0.19 | 0.12 | 0.25 | 0.18 |
| 178 | 45.55 | N 70% | 0.19 | 0.27 | 0.17 | 0.21 |
| 179 | 45.81 | N 70% | 0.20 | 0.24 | 0.17 | 0.20 |
| 180 | 47.13 | N 70% | 0.15 | 0.16 | 0.24 | 0.18 |

Over the whole mesh, with the branches numbered by frequency at each wave vector:

| Branch | Range (THz) | Mean γ | Its standard deviation | Heat capacity at 300 K (k) | Mostly |
| --- | --- | --- | --- | --- | --- |
| 1 | 0.45 to 2.57 | 1.15 | 0.70 | 0.993 | O 68% |
| 2 | 0.72 to 2.74 | 1.18 | 0.55 | 0.991 | O 69% |
| 3 | 1.02 to 2.84 | 1.49 | 0.51 | 0.989 | O 70% |
| 4 | 1.63 to 2.97 | 1.70 | 0.55 | 0.986 | O 69% |
| 5 | 2.12 to 3.04 | 1.73 | 0.53 | 0.984 | O 70% |
| 6 | 2.54 to 3.23 | 1.74 | 0.56 | 0.982 | O 72% |
| 7 | 2.75 to 3.35 | 1.73 | 0.51 | 0.980 | O 72% |
| 8 | 2.88 to 3.38 | 1.76 | 0.43 | 0.979 | O 71% |
| 9 | 3.10 to 3.46 | 1.74 | 0.51 | 0.977 | O 73% |
| 10 | 3.17 to 3.55 | 1.76 | 0.49 | 0.976 | O 75% |
| 11 | 3.26 to 3.63 | 1.80 | 0.54 | 0.975 | O 75% |
| 12 | 3.34 to 3.70 | 1.85 | 0.52 | 0.974 | O 71% |
| 13 | 3.50 to 3.81 | 1.74 | 0.37 | 0.972 | O 74% |
| 14 | 3.54 to 3.88 | 1.81 | 0.44 | 0.971 | O 74% |
| 15 | 3.59 to 3.92 | 1.79 | 0.44 | 0.970 | O 74% |
| 16 | 3.71 to 3.99 | 1.87 | 0.62 | 0.969 | O 74% |
| 17 | 3.80 to 4.07 | 1.79 | 0.53 | 0.968 | O 74% |
| 18 | 3.85 to 4.17 | 1.69 | 0.45 | 0.966 | O 75% |
| 19 | 3.92 to 4.25 | 1.85 | 0.56 | 0.965 | O 74% |
| 20 | 4.03 to 4.34 | 1.86 | 0.47 | 0.964 | O 75% |
| 21 | 4.09 to 4.41 | 1.86 | 0.46 | 0.963 | O 76% |
| 22 | 4.16 to 4.45 | 1.83 | 0.41 | 0.962 | O 77% |
| 23 | 4.21 to 4.54 | 1.84 | 0.49 | 0.960 | O 77% |
| 24 | 4.28 to 4.59 | 1.92 | 0.52 | 0.959 | O 76% |
| 25 | 4.46 to 4.65 | 1.87 | 0.49 | 0.957 | O 77% |
| 26 | 4.53 to 4.69 | 1.84 | 0.44 | 0.956 | O 78% |
| 27 | 4.62 to 4.79 | 1.81 | 0.34 | 0.954 | O 78% |
| 28 | 4.68 to 4.85 | 1.76 | 0.25 | 0.953 | O 78% |
| 29 | 4.73 to 4.90 | 1.81 | 0.33 | 0.952 | O 78% |
| 30 | 4.78 to 4.96 | 1.82 | 0.32 | 0.950 | O 77% |
| 31 | 4.88 to 5.06 | 1.76 | 0.26 | 0.949 | O 78% |
| 32 | 4.92 to 5.11 | 1.81 | 0.28 | 0.948 | O 77% |
| 33 | 5.01 to 5.19 | 1.77 | 0.24 | 0.947 | O 78% |
| 34 | 5.04 to 5.25 | 1.79 | 0.24 | 0.945 | O 78% |
| 35 | 5.10 to 5.29 | 1.85 | 0.30 | 0.944 | O 76% |
| 36 | 5.17 to 5.41 | 1.82 | 0.38 | 0.943 | O 77% |
| 37 | 5.23 to 5.53 | 1.80 | 0.29 | 0.941 | O 76% |
| 38 | 5.30 to 5.58 | 1.73 | 0.30 | 0.939 | O 75% |
| 39 | 5.38 to 5.64 | 1.73 | 0.38 | 0.938 | O 74% |
| 40 | 5.40 to 5.72 | 1.66 | 0.34 | 0.936 | O 75% |
| 41 | 5.48 to 5.83 | 1.69 | 0.39 | 0.934 | O 74% |
| 42 | 5.58 to 5.89 | 1.55 | 0.28 | 0.933 | O 77% |
| 43 | 5.71 to 5.96 | 1.51 | 0.24 | 0.931 | O 78% |
| 44 | 5.77 to 6.02 | 1.49 | 0.25 | 0.930 | O 79% |
| 45 | 5.84 to 6.11 | 1.46 | 0.29 | 0.928 | O 76% |
| 46 | 5.91 to 6.17 | 1.41 | 0.26 | 0.926 | O 77% |
| 47 | 5.98 to 6.23 | 1.48 | 0.22 | 0.925 | O 78% |
| 48 | 6.04 to 6.32 | 1.45 | 0.19 | 0.923 | O 78% |
| 49 | 6.08 to 6.36 | 1.48 | 0.20 | 0.921 | O 78% |
| 50 | 6.15 to 6.42 | 1.45 | 0.19 | 0.920 | O 77% |
| 51 | 6.16 to 6.50 | 1.41 | 0.29 | 0.917 | O 77% |
| 52 | 6.28 to 6.73 | 1.43 | 0.32 | 0.915 | O 73% |
| 53 | 6.35 to 6.76 | 1.39 | 0.35 | 0.912 | O 70% |
| 54 | 6.57 to 6.88 | 1.14 | 0.23 | 0.909 | O 74% |
| 55 | 6.64 to 7.11 | 1.13 | 0.28 | 0.905 | O 70% |
| 56 | 6.76 to 7.25 | 1.24 | 0.31 | 0.901 | O 73% |
| 57 | 6.83 to 7.50 | 1.24 | 0.32 | 0.897 | O 69% |
| 58 | 6.94 to 7.76 | 1.34 | 0.34 | 0.892 | O 60% |
| 59 | 7.19 to 7.83 | 1.27 | 0.33 | 0.887 | O 64% |
| 60 | 7.31 to 7.95 | 1.27 | 0.45 | 0.883 | O 51% |
| 61 | 7.38 to 8.14 | 1.28 | 0.55 | 0.879 | O 46% |
| 62 | 7.83 to 8.69 | 1.08 | 0.32 | 0.869 | O 44% |
| 63 | 8.00 to 8.91 | 1.59 | 0.78 | 0.860 | Li 58% |
| 64 | 8.40 to 8.97 | 1.87 | 0.70 | 0.854 | Li 69% |
| 65 | 8.57 to 9.13 | 1.93 | 0.61 | 0.849 | Li 72% |
| 66 | 8.73 to 9.20 | 1.88 | 0.54 | 0.846 | Li 71% |
| 67 | 8.86 to 9.30 | 1.81 | 0.52 | 0.842 | Li 72% |
| 68 | 8.93 to 9.34 | 1.73 | 0.46 | 0.840 | Li 70% |
| 69 | 9.01 to 9.39 | 1.69 | 0.40 | 0.837 | Li 70% |
| 70 | 9.11 to 9.51 | 1.67 | 0.34 | 0.833 | Li 72% |
| 71 | 9.33 to 9.56 | 1.70 | 0.41 | 0.830 | Li 74% |
| 72 | 9.41 to 9.72 | 1.57 | 0.32 | 0.826 | Li 73% |
| 73 | 9.49 to 9.85 | 1.70 | 0.33 | 0.823 | Li 76% |
| 74 | 9.60 to 9.94 | 1.70 | 0.32 | 0.819 | Li 75% |
| 75 | 9.76 to 10.05 | 1.85 | 0.37 | 0.815 | Li 78% |
| 76 | 9.91 to 10.22 | 1.88 | 0.33 | 0.812 | Li 78% |
| 77 | 9.99 to 10.33 | 1.79 | 0.35 | 0.808 | Li 75% |
| 78 | 10.08 to 10.40 | 1.76 | 0.30 | 0.805 | Li 74% |
| 79 | 10.13 to 10.51 | 1.75 | 0.28 | 0.802 | Li 72% |
| 80 | 10.20 to 10.54 | 1.62 | 0.23 | 0.799 | Li 68% |
| 81 | 10.27 to 10.71 | 1.56 | 0.18 | 0.796 | Li 63% |
| 82 | 10.39 to 10.75 | 1.55 | 0.19 | 0.793 | Li 60% |
| 83 | 10.55 to 10.80 | 1.43 | 0.15 | 0.790 | Li 61% |
| 84 | 10.60 to 10.89 | 1.43 | 0.17 | 0.786 | Li 58% |
| 85 | 10.70 to 10.93 | 1.40 | 0.16 | 0.783 | Li 62% |
| 86 | 10.85 to 11.04 | 1.43 | 0.16 | 0.780 | Li 61% |
| 87 | 10.95 to 11.10 | 1.50 | 0.15 | 0.777 | Li 67% |
| 88 | 11.03 to 11.26 | 1.38 | 0.15 | 0.773 | Li 65% |
| 89 | 11.09 to 11.40 | 1.37 | 0.16 | 0.769 | Li 69% |
| 90 | 11.23 to 11.53 | 1.30 | 0.13 | 0.765 | Li 66% |
| 91 | 11.38 to 11.71 | 1.26 | 0.14 | 0.760 | Li 66% |
| 92 | 11.46 to 11.82 | 1.22 | 0.15 | 0.756 | Li 64% |
| 93 | 11.57 to 11.88 | 1.20 | 0.15 | 0.752 | Li 60% |
| 94 | 11.65 to 12.00 | 1.17 | 0.14 | 0.749 | Li 58% |
| 95 | 11.71 to 12.10 | 1.19 | 0.13 | 0.745 | Li 58% |
| 96 | 11.78 to 12.27 | 1.15 | 0.13 | 0.740 | Li 57% |
| 97 | 11.89 to 12.37 | 1.14 | 0.14 | 0.736 | Li 55% |
| 98 | 11.99 to 12.49 | 1.14 | 0.14 | 0.732 | Li 59% |
| 99 | 12.21 to 12.72 | 1.20 | 0.17 | 0.725 | Li 57% |
| 100 | 12.36 to 12.88 | 1.26 | 0.19 | 0.720 | Li 63% |
| 101 | 12.50 to 12.97 | 1.25 | 0.26 | 0.714 | Li 68% |
| 102 | 12.64 to 13.19 | 1.21 | 0.28 | 0.708 | Li 65% |
| 103 | 12.77 to 13.44 | 1.13 | 0.24 | 0.704 | Li 59% |
| 104 | 12.94 to 13.57 | 1.08 | 0.24 | 0.699 | Li 56% |
| 105 | 13.03 to 13.65 | 0.92 | 0.15 | 0.693 | Li 55% |
| 106 | 13.29 to 13.91 | 0.97 | 0.12 | 0.682 | Li 52% |
| 107 | 13.60 to 14.23 | 0.87 | 0.12 | 0.672 | Li 48% |
| 108 | 13.85 to 14.36 | 0.82 | 0.15 | 0.663 | Li 57% |
| 109 | 14.08 to 14.42 | 0.89 | 0.16 | 0.658 | Li 60% |
| 110 | 14.20 to 14.52 | 0.82 | 0.12 | 0.655 | Li 56% |
| 111 | 14.26 to 14.66 | 0.83 | 0.12 | 0.651 | Li 55% |
| 112 | 14.41 to 14.80 | 0.89 | 0.15 | 0.646 | Li 55% |
| 113 | 14.52 to 14.97 | 0.95 | 0.13 | 0.641 | Li 53% |
| 114 | 14.68 to 15.07 | 0.98 | 0.15 | 0.635 | Li 56% |
| 115 | 14.95 to 15.13 | 1.01 | 0.08 | 0.630 | Li 64% |
| 116 | 15.03 to 15.26 | 1.01 | 0.10 | 0.627 | Li 60% |
| 117 | 15.13 to 15.40 | 1.01 | 0.09 | 0.622 | Li 56% |
| 118 | 15.28 to 15.62 | 0.99 | 0.11 | 0.618 | Li 49% |
| 119 | 15.33 to 15.82 | 0.97 | 0.10 | 0.613 | Li 48% |
| 120 | 15.42 to 15.93 | 0.93 | 0.09 | 0.609 | Li 50% |
| 121 | 15.62 to 16.08 | 0.90 | 0.09 | 0.602 | Li 51% |
| 122 | 15.72 to 16.28 | 0.85 | 0.10 | 0.596 | Li 51% |
| 123 | 15.91 to 16.61 | 0.78 | 0.12 | 0.588 | O 44% |
| 124 | 16.07 to 17.09 | 0.73 | 0.09 | 0.579 | Li 44% |
| 125 | 16.51 to 17.48 | 0.71 | 0.07 | 0.563 | O 54% |
| 126 | 16.79 to 17.58 | 0.72 | 0.07 | 0.554 | O 61% |
| 127 | 16.95 to 17.94 | 0.60 | 0.06 | 0.541 | O 43% |
| 128 | 17.49 to 18.25 | 0.60 | 0.03 | 0.529 | O 45% |
| 129 | 17.88 to 19.02 | 0.62 | 0.03 | 0.509 | O 49% |
| 130 | 17.92 to 19.33 | 0.66 | 0.04 | 0.499 | O 47% |
| 131 | 18.54 to 19.63 | 0.70 | 0.03 | 0.481 | O 46% |
| 132 | 18.62 to 20.16 | 0.72 | 0.03 | 0.473 | O 48% |
| 133 | 21.34 to 21.44 | 0.12 | 0.00 | 0.409 | O 92% |
| 134 | 21.38 to 21.49 | 0.12 | 0.00 | 0.407 | O 92% |
| 135 | 21.42 to 21.51 | 0.13 | 0.00 | 0.406 | O 92% |
| 136 | 21.46 to 21.54 | 0.13 | 0.00 | 0.405 | O 92% |
| 137 | 21.53 to 21.62 | 0.14 | 0.00 | 0.403 | O 92% |
| 138 | 21.55 to 21.63 | 0.14 | 0.00 | 0.402 | O 92% |
| 139 | 21.58 to 21.69 | 0.15 | 0.00 | 0.401 | O 92% |
| 140 | 21.62 to 21.75 | 0.16 | 0.00 | 0.399 | O 92% |
| 141 | 22.92 to 22.94 | 0.13 | 0.00 | 0.362 | O 93% |
| 142 | 22.94 to 22.98 | 0.14 | 0.00 | 0.361 | O 93% |
| 143 | 22.99 to 23.01 | 0.14 | 0.00 | 0.360 | O 93% |
| 144 | 23.00 to 23.03 | 0.15 | 0.00 | 0.359 | O 93% |
| 145 | 23.02 to 23.06 | 0.15 | 0.00 | 0.358 | O 93% |
| 146 | 23.05 to 23.09 | 0.16 | 0.01 | 0.358 | O 93% |
| 147 | 23.08 to 23.13 | 0.16 | 0.00 | 0.356 | O 93% |
| 148 | 23.13 to 23.18 | 0.17 | 0.00 | 0.355 | O 92% |
| 149 | 25.09 to 25.37 | 0.03 | 0.01 | 0.299 | N 76% |
| 150 | 25.10 to 25.38 | 0.03 | 0.01 | 0.298 | N 76% |
| 151 | 25.12 to 25.43 | 0.03 | 0.01 | 0.297 | N 76% |
| 152 | 25.14 to 25.54 | 0.04 | 0.01 | 0.296 | N 76% |
| 153 | 25.47 to 25.64 | 0.05 | 0.00 | 0.290 | N 77% |
| 154 | 25.48 to 25.65 | 0.05 | 0.00 | 0.289 | N 77% |
| 155 | 25.52 to 25.67 | 0.06 | 0.00 | 0.289 | N 76% |
| 156 | 25.55 to 25.67 | 0.06 | 0.00 | 0.288 | N 76% |
| 157 | 33.20 to 33.22 | 0.15 | 0.00 | 0.140 | O 100% |
| 158 | 33.21 to 33.23 | 0.15 | 0.00 | 0.140 | O 100% |
| 159 | 33.23 to 33.26 | 0.15 | 0.00 | 0.140 | O 100% |
| 160 | 33.24 to 33.27 | 0.16 | 0.00 | 0.140 | O 100% |
| 161 | 33.29 to 33.32 | 0.16 | 0.00 | 0.139 | O 100% |
| 162 | 33.31 to 33.33 | 0.16 | 0.00 | 0.139 | O 100% |
| 163 | 33.34 to 33.36 | 0.16 | 0.00 | 0.139 | O 100% |
| 164 | 33.35 to 33.37 | 0.16 | 0.00 | 0.138 | O 100% |
| 165 | 42.15 to 42.62 | 0.16 | 0.00 | 0.053 | N 71% |
| 166 | 42.22 to 42.71 | 0.15 | 0.01 | 0.052 | N 71% |
| 167 | 42.46 to 42.96 | 0.16 | 0.01 | 0.050 | N 71% |
| 168 | 42.67 to 43.09 | 0.15 | 0.01 | 0.049 | N 71% |
| 169 | 42.99 to 43.37 | 0.16 | 0.01 | 0.048 | N 71% |
| 170 | 43.12 to 43.52 | 0.17 | 0.01 | 0.047 | N 70% |
| 171 | 43.16 to 43.63 | 0.17 | 0.01 | 0.047 | N 70% |
| 172 | 43.20 to 43.72 | 0.16 | 0.01 | 0.046 | N 70% |
| 173 | 43.41 to 43.89 | 0.17 | 0.01 | 0.045 | N 70% |
| 174 | 43.59 to 44.08 | 0.17 | 0.01 | 0.044 | N 70% |
| 175 | 43.79 to 44.27 | 0.17 | 0.01 | 0.043 | N 70% |
| 176 | 44.01 to 44.47 | 0.17 | 0.02 | 0.042 | N 70% |
| 177 | 44.27 to 45.51 | 0.19 | 0.01 | 0.040 | N 70% |
| 178 | 44.56 to 45.69 | 0.20 | 0.01 | 0.039 | N 70% |
| 179 | 45.12 to 46.94 | 0.19 | 0.01 | 0.036 | N 70% |
| 180 | 45.59 to 47.13 | 0.19 | 0.00 | 0.033 | N 70% |

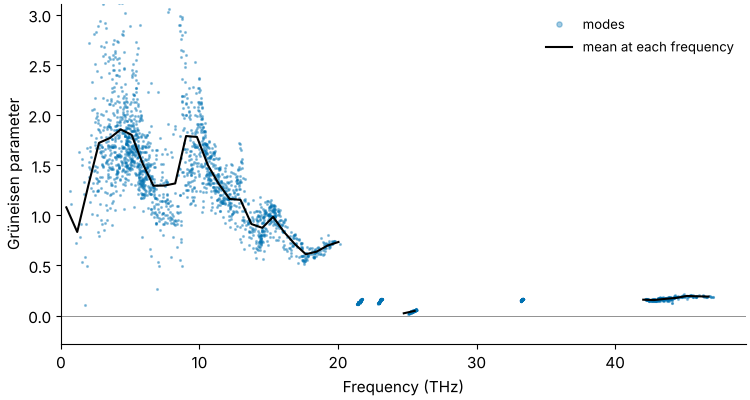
The volume Grüneisen parameters of 2,500 modes of ordering F1-1 picked at random from the mesh, of which 7 lie outside the plot. A positive one softens as the crystal swells. Modes with a negative one hold 0.1% of the heat capacity at 300 K.

#### Expansion to first order

Warming at a fixed cell builds up a thermal pressure, positive in compression, whose slope with temperature is Σ c·γᵢ/V over the modes, where c is a mode's heat capacity. Letting the cell yield turns that into α = S·Σ c·γ/V. At 300 K, Cv = 1.9770 k per atom and V = 9.510 Å³ per atom, so Cv/V = 2.8700 MPa/K.

| Direction | γ, weighted by heat capacity | Thermal pressure's slope (MPa/K) | α (10⁻⁶/K) |
| --- | --- | --- | --- |
| xx | 1.340 | 3.846 | 21.54 |
| yy | 1.542 | 4.426 | 31.55 |
| zz | 1.164 | 3.339 | 19.85 |
| yz | −0.117 | −0.336 | −7.34 |
| xz | 0.007 | 0.021 | 0.23 |
| xy | 0.002 | 0.006 | −3.44 |

The first three add up to a volume coefficient of 72.9×10⁻⁶/K, and the shears are engineering strains. The tensor's principal values are 18.7, 21.3, 32.9×10⁻⁶/K. Zero-point motion alone swells the static cell by 1.93% in volume. The heat capacity at constant pressure adds T·V·α·C·α, which is 0.0602 k per atom at 300 K.

| T (K) | γ = αBV/Cv | α along a (10⁻⁶/K) | along b | along c | α volume | Volume over the static one (%) | Cp (J/(K mol of atoms)) |
| --- | --- | --- | --- | --- | --- | --- | --- |
| 30 | 1.550 | 0.69 | 1.25 | 1.16 | 3.09 | 1.933 | 0.592 |
| 40 | 1.606 | 1.46 | 3.58 | 1.98 | 7.02 | 1.938 | 1.301 |
| 50 | 1.616 | 2.36 | 6.63 | 2.72 | 11.74 | 1.947 | 2.161 |
| 75 | 1.599 | 4.80 | 14.28 | 4.59 | 23.77 | 1.991 | 4.435 |
| 100 | 1.569 | 7.46 | 20.00 | 6.81 | 34.48 | 2.065 | 6.572 |
| 125 | 1.535 | 10.16 | 23.83 | 9.17 | 43.46 | 2.162 | 8.494 |
| 150 | 1.500 | 12.68 | 26.35 | 11.39 | 50.80 | 2.280 | 10.197 |
| 200 | 1.430 | 16.74 | 29.23 | 14.99 | 61.44 | 2.563 | 13.013 |
| 250 | 1.370 | 19.59 | 30.70 | 17.52 | 68.34 | 2.889 | 15.203 |
| 300 | 1.319 | 21.54 | 31.54 | 19.29 | 72.94 | 3.243 | 16.938 |
| 350 | 1.278 | 22.90 | 32.08 | 20.56 | 76.14 | 3.616 | 18.344 |
| 400 | 1.244 | 23.88 | 32.46 | 21.49 | 78.44 | 4.003 | 19.505 |
| 450 | 1.217 | 24.60 | 32.73 | 22.19 | 80.14 | 4.399 | 20.479 |
| 500 | 1.194 | 25.14 | 32.94 | 22.73 | 81.45 | 4.803 | 21.305 |
| 600 | 1.160 | 25.89 | 33.24 | 23.50 | 83.27 | 5.628 | 22.631 |
| 700 | 1.136 | 26.36 | 33.44 | 24.01 | 84.46 | 6.467 | 23.646 |

Under 30 K the mesh is too coarse for the few modes that count. By 800 K the strain from warming has passed 1.7% in the mean or 3% in one direction, and a theory of first order gives no value.

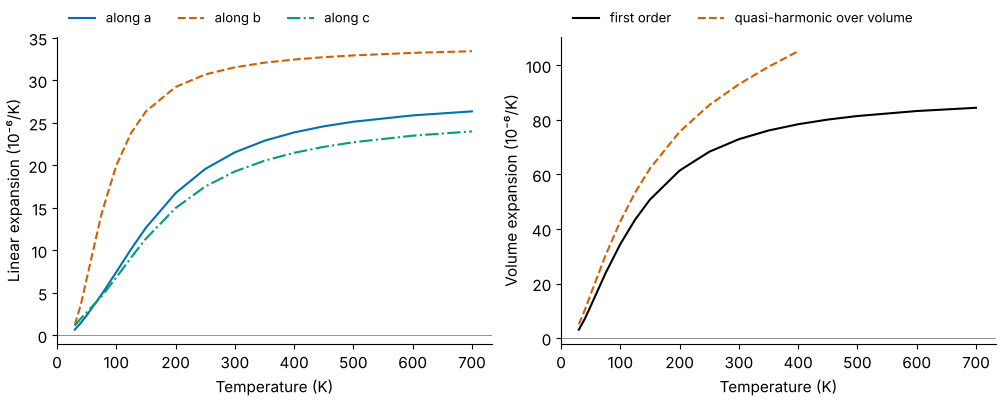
The coefficients of thermal expansion of ordering F1-1, along the conventional cell's axes to first order (left) and of its volume (right). The first-order curves end before the strain from warming passes 1.7% in the mean or 3% in one direction. The quasi-harmonic curve ends where its least free energy leaves the volumes in the fit, or at 1,000 K.

#### The quasi-harmonic approximation over volume

At each of these volumes the cell's shape and the atoms were relaxed in the static potential, and the phonons were calculated again. Energies are in meV per atom, the static one being measured from the static minimum.

| Change (%) | Volume (Å³/atom) | Static energy | Static pressure (GPa) | Lowest mode (THz) | Mean (THz) | Phonons' free energy at 0 K | 300 K | 600 K | 900 K | In the fit |
| --- | --- | --- | --- | --- | --- | --- | --- | --- | --- | --- |
| −3.5 | 9.177 | 2.02 | 2.020 | 0.48 | 15.545 | 96.43 | 75.53 | 5.64 | −97.94 | yes |
| −2.0 | 9.320 | 0.64 | 1.101 | 0.46 | 15.384 | 95.44 | 73.90 | 2.83 | −102.01 | yes |
| −1.0 | 9.415 | 0.16 | 0.534 | 0.45 | 15.279 | 94.78 | 72.81 | 0.94 | −104.76 | yes |
| 0.0 | 9.510 | 0.00 | 0.000 | 0.46 | 15.182 | 94.18 | 71.81 | −0.79 | −107.27 | yes |
| 1.0 | 9.605 | 0.15 | −0.504 | 0.45 | 15.085 | 93.58 | 70.78 | −2.58 | −109.87 | yes |
| 2.0 | 9.701 | 0.59 | −0.979 | 0.43 | 14.990 | 92.99 | 69.75 | −4.38 | −112.49 | yes |
| 3.5 | 9.843 | 1.76 | −1.640 | 0.42 | 14.848 | 92.11 | 68.15 | −7.22 | −116.63 | yes |
| 5.0 | 9.986 | 3.49 | −2.241 | 0.43 | 14.718 | 91.30 | 66.65 | −9.87 | −120.51 | yes |
| 7.0 | 10.176 | 6.59 | −2.964 | 0.80i | 14.541 | 90.21 | 64.45 | −13.80 | −126.22 | no |
| 9.5 | 10.414 | 11.38 | −3.553 | 0.38 | 14.447 | 89.62 | 63.77 | −14.93 | −127.87 | no |

Modes that are imaginary or under 0.1 THz are left out of the sums, and take their entropy with them. So the fit uses the longest run of volumes round the static one in which a real lowest mode keeps a third of its frequency, the share that is left out changes by under 0.05%, the cell relaxed, and the results lie on smooth curves.

The static energy is fitted by a third-order Birch–Murnaghan curve, which gives the calculated pressures within 0.01 GPa, and the phonons' free energy by a parabola, which misses it at 300 K by at most 0.046 meV per atom. Their sum F is least at the equilibrium volume. There B = V·∂²F/∂V², α = (∂s/∂V)/B with s the entropy, and Cp = Cv + T·V·B·α².

| T (K) | Volume (Å³/atom) | B (GPa) | α volume (10⁻⁶/K) | The same to first order | Cp (J/(K mol of atoms)) |
| --- | --- | --- | --- | --- | --- |
| 0 | 9.7017 | 49.6 | 0.0 | 0.0 | 0.000 |
| 50 | 9.7039 | 49.4 | 16.1 | 11.7 | 2.327 |
| 75 | 9.7096 | 49.1 | 30.3 | 23.8 | 4.672 |
| 100 | 9.7185 | 48.8 | 42.8 | 34.5 | 6.853 |
| 125 | 9.7302 | 48.3 | 53.4 | 43.5 | 8.805 |
| 150 | 9.7444 | 47.8 | 62.2 | 50.8 | 10.528 |
| 200 | 9.7783 | 46.7 | 75.7 | 61.4 | 13.371 |
| 250 | 9.8179 | 45.6 | 85.5 | 68.3 | 15.589 |
| 300 | 9.8618 | 44.4 | 93.1 | 72.9 | 17.365 |
| 350 | 9.9095 | 43.1 | 99.5 | 76.1 | 18.827 |
| 400 | 9.9604 | 41.9 | 105.2 | 78.4 | 20.061 |

By 450 K the least free energy has left the volumes in the fit, and no value is given.

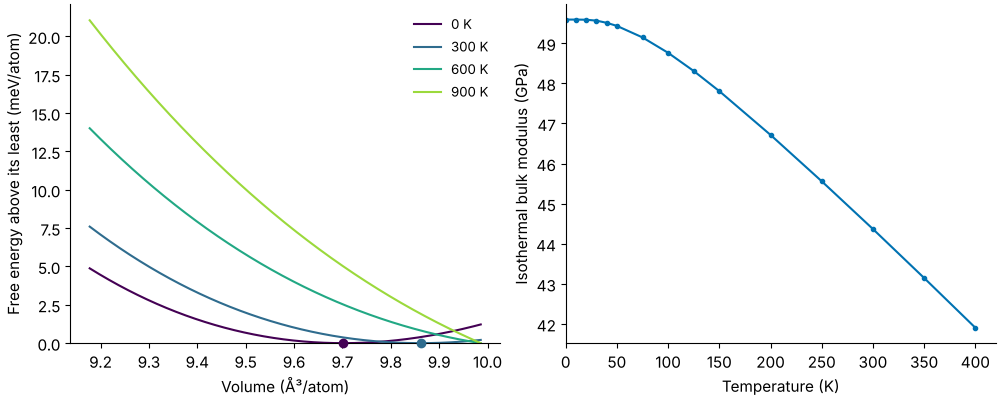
The fitted quasi-harmonic free energy of ordering F1-1 against volume, each curve measured from its own lowest value, with a dot on each minimum that lies inside the range (left). The bulk modulus is the curvature at the minimum (right).

#### Error bars

The first-order calculation was repeated with a supercell of 1800 atoms, a mesh of 6×4×4 and strains of ±1.0%. Its lowest mode is 0.36 THz. At 300 K the two runs give the following.

| Run | α along a (10⁻⁶/K) | along b | along c | α volume | γ = αBV/Cv | Static B (GPa) | Cp (J/(K mol of atoms)) | Entropy (J/(K mol of atoms)) |
| --- | --- | --- | --- | --- | --- | --- | --- | --- |
| Main | 21.54 | 31.54 | 19.29 | 72.94 | 1.32 | 51.90 | 16.94 | 16.26 |
| Repeated | 22.02 | 32.77 | 18.96 | 74.19 | 1.34 | 51.87 | 16.96 | 16.27 |

The fit over volume was repeated without an outer volume.

| Fit | B (GPa) | α volume (10⁻⁶/K) |
| --- | --- | --- |
| All volumes | 44.37 | 93.09 |
| Without the smallest | 43.40 | 96.11 |

The potential was tested against r²SCAN+rVV10 in a cell of 60 atoms of ordering F1-1, at rest and with every atom moved at random by about 0.06 Å along each axis, one way and then the opposite way. The part of the forces that changes sign is harmonic, and the part that keeps its sign is anharmonic.

| Part | DFT's rms force (eV/Å) | The potential's over DFT's, by least squares | Rms miss |
| --- | --- | --- | --- |
| Harmonic | 2.3684 | 0.98 | 3% |
| Anharmonic | 1.0591 | 0.95 | 6% |

Scaling each set of constants to match DFT gives a further row. The expansion goes as the cubic constants over the square of the harmonic ones, γ as their plain ratio, B as the harmonic ones, and the entropy as −1.5R times their logarithm.

| Value | Source | Arithmetic | Change |
| --- | --- | --- | --- |
| Volume expansion, first order (10⁻⁶/K) | supercell, mesh and strain | 74.19 − 72.94 | 1.25 |
| Volume expansion, first order (10⁻⁶/K) | the two theories | 93.09 − 72.94 | 20.15 |
| Volume expansion, first order (10⁻⁶/K) | the potential against DFT | 72.94 × (0.98²/0.95 − 1) | 0.80 |
| Volume expansion, quasi-harmonic over volume (10⁻⁶/K) | the two theories | 72.94 − 93.09 | −20.15 |
| Volume expansion, quasi-harmonic over volume (10⁻⁶/K) | the fit's range | 96.11 − 93.09 | 3.02 |
| Volume expansion, quasi-harmonic over volume (10⁻⁶/K) | the potential against DFT | 93.09 × (0.98²/0.95 − 1) | 1.02 |
| Grüneisen parameter, αBV/Cv | supercell, mesh and strain | 1.34 − 1.32 | 0.02 |
| Grüneisen parameter, αBV/Cv | the two theories | 20.15 × 0.0181, which is BV/Cv in 10⁶ K | 0.36 |
| Grüneisen parameter, αBV/Cv | the potential against DFT | 1.32 × (0.98/0.95 − 1) | 0.04 |
| Cp (J/(K mol of atoms)) | supercell, mesh and strain | 16.96 − 16.94 | 0.02 |
| Cp (J/(K mol of atoms)) | the expansion's bar | 2 × 20.20/72.94 × 0.50, which is Cp − Cv | 0.28 |
| Vibrational entropy (J/(K mol of atoms)) | supercell, mesh and strain | 16.27 − 16.26 | 0.01 |
| Vibrational entropy (J/(K mol of atoms)) | the potential against DFT | 1.5R × ln 0.98 | −0.25 |
| Static bulk modulus (GPa) | supercell, mesh and strain | 51.87 − 51.90 | −0.03 |
| Static bulk modulus (GPa) | the potential against DFT | 51.90 × (1/0.98 − 1) | 1.06 |
| Bulk modulus, quasi-harmonic over volume (GPa) | the fit's range | 43.40 − 44.37 | −0.97 |
| Bulk modulus, quasi-harmonic over volume (GPa) | the potential against DFT | 44.37 × (1/0.98 − 1) | 0.91 |

A value's bar is the root of the sum of the squares of its changes, and at least one in the last place that is printed.

### Ordering F1-4

The ordering (P1, 60 atoms) was taken from DFT and relaxed again in the learned potential, since phonons need a structure at rest in the forces that are used. Its volume went from 9.463 to 9.526 Å³ per atom, a change of 0.7%, and the furthest that an atom moved within the cell was 0.068 Å. The conventional cell is then a = 6.163, b = 8.277 and c = 11.362 Å, with α = 95.4°, β = 97.9° and γ = 90.1°.

The force constants come from moving each of the 60 atoms of the primitive cell by ±0.02 Å along three axes, in a supercell of 3420 atoms whose shortest repeat is 34.2 Å. On a mesh of 8×6×4 wave vectors, which avoids Γ, the frequencies reach 47.14 THz and average 15.22 THz. The lowest is 0.29 THz, so none is imaginary.

The mesh's modes are spread as follows, per atom of the crystal. Each mode is divided among the elements by their shares of its kinetic energy.

| Frequency (THz) | All | Li | N | O | Mg |
| --- | --- | --- | --- | --- | --- |
| 0.00 to 1.57 | 0.0106 | 0.0013 | 0.0015 | 0.0068 | 0.0010 |
| 1.57 to 3.14 | 0.1047 | 0.0091 | 0.0148 | 0.0740 | 0.0068 |
| 3.14 to 4.71 | 0.3208 | 0.0221 | 0.0361 | 0.2475 | 0.0151 |
| 4.71 to 6.29 | 0.3658 | 0.0322 | 0.0258 | 0.2849 | 0.0228 |
| 6.29 to 7.86 | 0.1877 | 0.0284 | 0.0085 | 0.1276 | 0.0231 |
| 7.86 to 9.43 | 0.1679 | 0.1028 | 0.0012 | 0.0415 | 0.0224 |
| 9.43 to 11.00 | 0.2649 | 0.1902 | 0.0016 | 0.0526 | 0.0205 |
| 11.00 to 12.57 | 0.2292 | 0.1472 | 0.0008 | 0.0649 | 0.0162 |
| 12.57 to 14.14 | 0.1408 | 0.0731 | 0.0003 | 0.0523 | 0.0151 |
| 14.14 to 15.71 | 0.2026 | 0.1120 | 0.0004 | 0.0655 | 0.0246 |
| 15.71 to 17.29 | 0.1068 | 0.0447 | 0.0003 | 0.0491 | 0.0127 |
| 17.29 to 18.86 | 0.0583 | 0.0196 | 0.0002 | 0.0254 | 0.0131 |
| 18.86 to 20.43 | 0.0399 | 0.0144 | 0.0002 | 0.0188 | 0.0065 |
| 20.43 to 22.00 | 0.1333 | 0.0005 | 0.0097 | 0.1230 | 0.0000 |
| 22.00 to 23.57 | 0.1333 | 0.0008 | 0.0087 | 0.1238 | 0.0000 |
| 23.57 to 25.14 | 0.0139 | 0.0000 | 0.0106 | 0.0033 | 0.0000 |
| 25.14 to 26.71 | 0.1194 | 0.0002 | 0.0911 | 0.0281 | 0.0000 |
| 33.00 to 34.57 | 0.1333 | 0.0002 | 0.0003 | 0.1328 | 0.0000 |
| 40.86 to 42.43 | 0.0219 | 0.0001 | 0.0156 | 0.0062 | 0.0000 |
| 42.43 to 44.00 | 0.1500 | 0.0005 | 0.1059 | 0.0435 | 0.0000 |
| 44.00 to 45.57 | 0.0688 | 0.0003 | 0.0483 | 0.0202 | 0.0000 |
| 45.57 to 47.14 | 0.0260 | 0.0001 | 0.0181 | 0.0078 | 0.0000 |

#### Heat capacity and entropy

With x = hν/kT, a mode adds k·x²eˣ/(eˣ − 1)² to the heat capacity, k[x/(eˣ − 1) − ln(1 − e⁻ˣ)] to the entropy, and hν/2 + kT ln(1 − e⁻ˣ) to the free energy. These are averaged over the mesh, and given per atom. The mean square frequency is 369.95 THz², which corresponds to a Debye temperature of (h/k)·√(5⟨ν²⟩/3) = 1192 K.

| T (K) | Free energy (meV) | Energy (meV) | Entropy (k) | Cv (k) | Cv (J/(g K)) |
| --- | --- | --- | --- | --- | --- |
| 0 | 94.39 | 94.39 | 0.0000 | 0.0000 | 0.0000 |
| 30 | 94.38 | 94.43 | 0.0216 | 0.0697 | 0.0418 |
| 40 | 94.35 | 94.53 | 0.0524 | 0.1529 | 0.0916 |
| 50 | 94.28 | 94.70 | 0.0972 | 0.2542 | 0.1524 |
| 75 | 93.92 | 95.54 | 0.2512 | 0.5236 | 0.3139 |
| 100 | 93.18 | 96.95 | 0.4372 | 0.7773 | 0.4659 |
| 125 | 92.03 | 98.87 | 0.6356 | 1.0046 | 0.6021 |
| 150 | 90.44 | 101.26 | 0.8368 | 1.2046 | 0.7220 |
| 200 | 85.98 | 107.18 | 1.2302 | 1.5312 | 0.9178 |
| 250 | 79.87 | 114.34 | 1.5999 | 1.7805 | 1.0672 |
| 300 | 72.23 | 122.45 | 1.9423 | 1.9742 | 1.1833 |
| 350 | 63.17 | 131.29 | 2.2586 | 2.1279 | 1.2755 |
| 400 | 52.80 | 140.74 | 2.5512 | 2.2521 | 1.3499 |
| 450 | 41.22 | 150.67 | 2.8225 | 2.3537 | 1.4108 |
| 500 | 28.51 | 161.00 | 3.0750 | 2.4377 | 1.4611 |
| 600 | 0.00 | 182.59 | 3.5315 | 2.5663 | 1.5382 |
| 700 | −32.20 | 205.12 | 3.9343 | 2.6579 | 1.5931 |
| 800 | −67.68 | 228.33 | 4.2938 | 2.7246 | 1.6331 |
| 900 | −106.10 | 252.03 | 4.6177 | 2.7744 | 1.6630 |
| 1000 | −147.18 | 276.11 | 4.9121 | 2.8123 | 1.6857 |

#### Stiffness

The cell was strained by ±0.6% in each of the six Voigt directions, with shears as engineering strains, and its atoms were relaxed each time. x, y and z are the Cartesian axes in which the conventional cell's unit vectors are a = (1.000, 0.000, 0.000), b = (−0.001, 1.000, 0.000), c = (−0.138, −0.095, 0.986). Stresses are in GPa, and positive in tension.

| Strain | xx | yy | zz | yz | xz | xy | Energy (meV/atom) | Largest shift (Å) |
| --- | --- | --- | --- | --- | --- | --- | --- | --- |
| +xx | 0.676 | 0.198 | 0.085 | 0.014 | −0.004 | 0.000 | 0.121 | 0.004 |
| −xx | −0.707 | −0.201 | −0.091 | −0.013 | 0.002 | 0.000 | 0.125 | 0.004 |
| +yy | 0.195 | 0.539 | 0.248 | 0.009 | −0.011 | 0.003 | 0.097 | 0.024 |
| −yy | −0.204 | −0.564 | −0.264 | −0.011 | 0.010 | −0.003 | 0.100 | 0.023 |
| +zz | 0.084 | 0.250 | 0.486 | −0.044 | −0.006 | 0.000 | 0.087 | 0.010 |
| −zz | −0.091 | −0.261 | −0.506 | 0.043 | 0.007 | 0.000 | 0.090 | 0.010 |
| +yz | 0.012 | 0.006 | −0.047 | 0.321 | 0.002 | −0.001 | 0.057 | 0.006 |
| −yz | −0.016 | −0.014 | 0.040 | −0.321 | −0.003 | 0.001 | 0.057 | 0.006 |
| +xz | −0.003 | −0.011 | −0.008 | 0.002 | 0.089 | 0.025 | 0.016 | 0.012 |
| −xz | 0.003 | 0.009 | 0.005 | −0.003 | −0.090 | −0.025 | 0.016 | 0.011 |
| +xy | 0.001 | 0.001 | −0.001 | −0.002 | 0.025 | 0.245 | 0.043 | 0.005 |
| −xy | 0.000 | −0.005 | −0.002 | 0.000 | −0.025 | −0.245 | 0.043 | 0.005 |

Each column of the stiffness is the difference between two such stresses over 0.012. So C₁₁ = (0.676 − (−0.707))/0.012 = 115.2 GPa. Making the matrix symmetric and giving it the relaxed structure's symmetry changes no entry by more than 0.1 GPa.

| C (GPa) | xx | yy | zz | yz | xz | xy |
| --- | --- | --- | --- | --- | --- | --- |
| xx | 115.2 | 33.3 | 14.6 | 2.3 | −0.5 | 0.0 |
| yy | 33.3 | 91.9 | 42.6 | 1.7 | −1.7 | 0.6 |
| zz | 14.6 | 42.6 | 82.7 | −7.3 | −1.1 | 0.0 |
| yz | 2.3 | 1.7 | −7.3 | 53.5 | 0.4 | −0.1 |
| xz | −0.5 | −1.7 | −1.1 | 0.4 | 14.9 | 4.2 |
| xy | 0.0 | 0.6 | 0.0 | −0.1 | 4.2 | 40.8 |

Its least eigenvalue is 14.2 GPa, so it resists every strain. Its inverse is the compliance S, and one over the sum of S's upper left nine entries is the static bulk modulus under even pressure, 51.2 GPa.

#### Grüneisen parameters

The force constants were calculated again in each of the twelve strained cells. A mode with eigenvector e and angular frequency ω then has γᵢ = −⟨e|∂D/∂εᵢ|e⟩/(2ω²) = −∂ln ω/∂εᵢ, where D is the dynamical matrix, and its volume parameter is the mean of γ along x, y and z. The optical modes at Γ are these. Modes within 0.005 THz share their mean. No separate long-range electric term is added to the phonons, so the splitting of longitudinal from transverse optical modes is missing at Γ and rough near it.

| Mode | THz | Mostly | γ xx | γ yy | γ zz | γ volume |
| --- | --- | --- | --- | --- | --- | --- |
| 4 | 1.57 | O 59% | 2.83 | 2.41 | 1.13 | 2.12 |
| 5 | 2.75 | O 79% | 0.58 | 0.35 | 2.22 | 1.05 |
| 6 | 2.98 | O 67% | 2.06 | 1.66 | 3.09 | 2.27 |
| 7 | 3.03 | O 67% | 1.95 | 2.07 | 3.11 | 2.38 |
| 8 | 3.15 | O 82% | 0.91 | 1.28 | 1.78 | 1.32 |
| 9 | 3.20 | O 80% | 0.31 | 1.37 | 1.33 | 1.00 |
| 10 | 3.26 | O 81% | 1.67 | 1.37 | 1.17 | 1.40 |
| 11 | 3.34 | O 70% | 1.32 | 2.31 | 1.39 | 1.67 |
| 12 | 3.44 | O 78% | 0.43 | 2.09 | 1.33 | 1.29 |
| 13 | 3.51 | O 63% | 0.65 | 2.25 | 3.04 | 1.98 |
| 14 | 3.55 | O 78% | 2.87 | 1.38 | 1.14 | 1.80 |
| 15 | 3.74 | O 82% | 1.91 | 0.05 | 1.36 | 1.11 |
| 16 | 3.84 | O 84% | 1.81 | −0.78 | 1.93 | 0.99 |
| 17 | 3.91 | O 81% | 1.01 | 2.68 | 1.68 | 1.79 |
| 18 | 3.94 | O 78% | 1.29 | 1.71 | 2.16 | 1.72 |
| 19 | 4.02 | O 77% | 0.81 | 2.14 | 1.75 | 1.57 |
| 20 | 4.07 | O 66% | 1.19 | 1.37 | 2.18 | 1.58 |
| 21 | 4.20 | O 85% | 1.95 | 1.99 | 1.54 | 1.83 |
| 22 | 4.27 | O 84% | 0.73 | 2.77 | 1.34 | 1.62 |
| 23 | 4.28 | O 85% | 2.08 | 2.18 | 1.46 | 1.91 |
| 24 | 4.47 | O 79% | 1.00 | 2.48 | 1.48 | 1.65 |
| 25 | 4.53 | O 83% | 0.90 | 2.84 | 2.39 | 2.04 |
| 26 | 4.64 | O 86% | 1.51 | 0.35 | 2.01 | 1.29 |
| 27 | 4.69 | O 78% | 1.30 | 3.13 | 1.33 | 1.92 |
| 28 | 4.80 | O 76% | 1.61 | 2.62 | 1.59 | 1.94 |
| 29 | 4.97 | O 78% | 1.80 | 0.85 | 2.26 | 1.64 |
| 30 | 5.00 | O 85% | 3.64 | 1.22 | 0.08 | 1.65 |
| 31 | 5.06 | O 86% | 2.61 | 1.29 | 1.16 | 1.69 |
| 32 | 5.14 | O 87% | 1.30 | 1.79 | 1.73 | 1.61 |
| 33 | 5.19 | O 85% | 2.28 | 1.84 | 1.53 | 1.88 |
| 34 | 5.20 | O 66% | 2.01 | 4.49 | 1.14 | 2.55 |
| 35 | 5.25 | O 78% | 1.46 | 2.94 | 1.77 | 2.06 |
| 36 | 5.30 | O 76% | 2.02 | 3.13 | 1.25 | 2.14 |
| 37 | 5.37 | O 85% | 3.00 | 1.48 | 0.55 | 1.67 |
| 38 | 5.41 | O 81% | 1.19 | 2.81 | 0.82 | 1.61 |
| 39 | 5.47 | O 78% | 1.51 | 2.58 | 1.23 | 1.77 |
| 40 | 5.60 | O 77% | 0.94 | 3.82 | 1.30 | 2.02 |
| 41 | 5.75 | O 86% | 1.14 | 1.95 | 1.30 | 1.47 |
| 42 | 5.75 | O 76% | 1.20 | 2.33 | 1.36 | 1.63 |
| 43 | 5.88 | O 75% | 1.05 | 1.98 | 1.38 | 1.47 |
| 44 | 5.92 | O 81% | 2.27 | 1.47 | 0.54 | 1.43 |
| 45 | 6.09 | O 63% | 1.51 | 2.81 | 1.18 | 1.83 |
| 46 | 6.12 | O 70% | 1.75 | 1.73 | 0.82 | 1.43 |
| 47 | 6.20 | O 63% | 0.93 | 3.21 | 1.05 | 1.73 |
| 48 | 6.23 | O 51% | 0.18 | 0.75 | 0.81 | 0.58 |
| 49 | 6.26 | O 51% | 0.36 | 1.95 | 1.19 | 1.17 |
| 50 | 6.35 | O 82% | 1.03 | 2.22 | 1.90 | 1.72 |
| 51 | 6.45 | O 72% | 0.98 | 2.20 | 1.42 | 1.53 |
| 52 | 6.55 | O 72% | 1.15 | 1.61 | 1.51 | 1.42 |
| 53 | 6.64 | O 68% | 0.94 | 1.66 | 1.54 | 1.38 |
| 54 | 6.78 | O 84% | 1.82 | 0.71 | 0.29 | 0.94 |
| 55 | 6.83 | O 59% | 1.44 | 0.58 | 1.15 | 1.06 |
| 56 | 7.42 | O 80% | 1.55 | 0.91 | 0.10 | 0.85 |
| 57 | 7.67 | O 81% | 2.10 | 1.29 | 0.56 | 1.32 |
| 58 | 7.69 | O 85% | 2.39 | 1.21 | 0.45 | 1.35 |
| 59 | 7.88 | Li 47% | 1.91 | 0.85 | 1.29 | 1.35 |
| 60 | 7.90 | O 46% | 1.65 | 1.14 | 1.23 | 1.34 |
| 61 | 8.02 | O 51% | 1.23 | 0.95 | 0.79 | 0.99 |
| 62 | 8.20 | Li 51% | 2.26 | 1.17 | 1.52 | 1.65 |
| 63 | 8.31 | Mg 36% | 1.56 | 2.18 | 1.10 | 1.61 |
| 64 | 8.42 | Li 86% | 0.62 | 3.03 | 4.61 | 2.75 |
| 65 | 8.57 | Li 57% | 1.18 | 0.90 | 0.71 | 0.93 |
| 66 | 8.62 | Li 79% | 0.23 | 2.99 | 5.05 | 2.76 |
| 67 | 8.80 | O 39% | 0.70 | 1.19 | 1.02 | 0.97 |
| 68 | 9.10 | Li 85% | 1.45 | 3.27 | 3.67 | 2.79 |
| 69 | 9.24 | Li 63% | 2.34 | 0.99 | 1.31 | 1.55 |
| 70 | 9.26 | Li 55% | 1.79 | 0.75 | 1.10 | 1.21 |
| 71 | 9.47 | Li 84% | 1.39 | 2.63 | 2.07 | 2.03 |
| 72 | 9.63 | Mg 42% | 0.85 | 0.66 | 0.56 | 0.69 |
| 73 | 9.70 | Li 71% | 1.44 | 1.14 | 0.87 | 1.15 |
| 74 | 9.78 | Li 81% | 2.46 | 2.05 | 1.45 | 1.98 |
| 75 | 9.86 | Li 80% | 2.34 | 1.89 | 1.57 | 1.94 |
| 76 | 9.95 | Li 65% | 1.56 | 1.28 | 1.02 | 1.28 |
| 77 | 10.03 | Li 79% | 1.72 | 2.31 | 2.13 | 2.06 |
| 78 | 10.06 | Li 80% | 1.13 | 2.42 | 2.48 | 2.01 |
| 79 | 10.17 | Li 78% | 2.67 | 2.74 | 1.30 | 2.24 |
| 80 | 10.19 | Li 56% | 1.67 | 1.86 | 2.26 | 1.93 |
| 81 | 10.22 | Li 79% | 1.57 | 2.72 | 2.33 | 2.21 |
| 82 | 10.47 | Li 59% | 1.30 | 1.29 | 1.19 | 1.26 |
| 83 | 10.54 | Li 56% | 2.24 | 1.24 | 1.75 | 1.74 |
| 84 | 10.71 | Li 78% | 1.36 | 1.04 | 0.98 | 1.12 |
| 85 | 10.98 | Li 76% | 0.97 | 1.77 | 1.48 | 1.41 |
| 86 | 11.02 | Li 83% | 1.07 | 1.67 | 1.63 | 1.46 |
| 87 | 11.14 | Li 62% | 1.93 | 1.21 | 1.12 | 1.42 |
| 88 | 11.30 | Li 68% | 1.64 | 1.02 | 1.16 | 1.27 |
| 89 | 11.39 | Li 71% | 1.54 | 1.60 | 0.99 | 1.38 |
| 90 | 11.51 | Li 64% | 1.60 | 0.82 | 0.89 | 1.10 |
| 91 | 11.56 | Li 77% | 1.36 | 1.70 | 1.61 | 1.55 |
| 92 | 11.66 | O 56% | 1.27 | 1.42 | 0.92 | 1.20 |
| 93 | 11.69 | Li 71% | 2.16 | 1.24 | 1.07 | 1.49 |
| 94 | 11.85 | Li 54% | 1.39 | 1.48 | 0.84 | 1.24 |
| 95 | 11.87 | Li 69% | 1.55 | 1.37 | 0.90 | 1.27 |
| 96 | 11.95 | Li 83% | 2.18 | 1.18 | 0.81 | 1.39 |
| 97 | 12.14 | Li 62% | 2.41 | 1.24 | 0.79 | 1.48 |
| 98 | 12.31 | Li 69% | 1.89 | 0.95 | 0.60 | 1.15 |
| 99 | 12.49 | Li 47% | 1.92 | 0.44 | 0.84 | 1.06 |
| 100 | 12.54 | Li 63% | 2.27 | 0.80 | 0.63 | 1.23 |
| 101 | 12.71 | Li 62% | 2.41 | 0.90 | 1.13 | 1.48 |
| 102 | 12.73 | Li 81% | 2.94 | 0.69 | 1.22 | 1.61 |
| 103 | 13.22 | Li 49% | 1.48 | 0.93 | 0.85 | 1.09 |
| 104 | 13.35 | O 47% | 2.07 | 0.67 | 0.94 | 1.23 |
| 105 | 13.49 | O 41% | 1.04 | 1.91 | 0.43 | 1.13 |
| 106 | 13.69 | Li 66% | 1.98 | 0.54 | 1.00 | 1.17 |
| 107 | 14.04 | Li 70% | 1.71 | 1.07 | 1.33 | 1.37 |
| 108 | 14.18 | Li 58% | 1.23 | 0.56 | 0.82 | 0.87 |
| 109 | 14.25 | Li 75% | 0.79 | −0.18 | 1.56 | 0.72 |
| 110 | 14.44 | Li 48% | 1.71 | 0.42 | 1.23 | 1.12 |
| 111 | 14.56 | O 45% | 1.95 | 0.25 | 1.09 | 1.09 |
| 112 | 14.62 | O 44% | 2.28 | 0.64 | 1.38 | 1.44 |
| 113 | 14.83 | Li 59% | 1.14 | 0.91 | 0.55 | 0.87 |
| 114 | 15.02 | O 44% | 1.45 | 0.42 | 1.14 | 1.01 |
| 115 | 15.13 | Li 48% | 1.53 | 0.65 | 1.40 | 1.20 |
| 116 | 15.26 | Li 83% | 1.02 | 0.49 | 1.44 | 0.98 |
| 117 | 15.34 | Li 48% | 0.84 | 0.75 | 0.52 | 0.70 |
| 118 | 15.39 | O 60% | 1.91 | 0.53 | 1.08 | 1.18 |
| 119 | 15.67 | O 52% | 1.31 | 0.70 | 0.66 | 0.89 |
| 120 | 15.85 | O 75% | 1.73 | 0.27 | 0.56 | 0.86 |
| 121 | 15.91 | Li 60% | 1.24 | 0.34 | 1.03 | 0.87 |
| 122 | 16.04 | O 48% | 1.18 | 0.19 | 0.69 | 0.69 |
| 123 | 16.25 | Li 70% | 1.10 | 0.70 | 1.02 | 0.94 |
| 124 | 16.42 | O 71% | 0.59 | 1.56 | 0.26 | 0.80 |
| 125 | 16.97 | Li 57% | 0.85 | 0.81 | 0.05 | 0.57 |
| 126 | 17.05 | O 40% | 0.89 | 0.66 | 0.30 | 0.62 |
| 127 | 17.41 | O 75% | 1.47 | 0.16 | 0.38 | 0.67 |
| 128 | 17.75 | O 45% | 1.03 | 0.40 | 0.38 | 0.60 |
| 129 | 17.98 | Li 45% | 1.02 | 0.70 | 0.20 | 0.64 |
| 130 | 18.39 | Li 54% | 1.18 | 0.45 | 0.80 | 0.81 |
| 131 | 18.65 | Li 41% | 0.61 | 0.89 | 0.32 | 0.61 |
| 132 | 18.91 | O 45% | 0.54 | 1.07 | 0.36 | 0.66 |
| 133 | 21.34 | O 92% | 0.05 | 0.12 | 0.16 | 0.11 |
| 134 | 21.41 | O 92% | 0.04 | 0.16 | 0.17 | 0.12 |
| 135 | 21.44 | O 93% | 0.05 | 0.14 | 0.19 | 0.13 |
| 136 | 21.49 | O 92% | 0.05 | 0.13 | 0.22 | 0.13 |
| 137 | 21.58 | O 92% | 0.06 | 0.17 | 0.18 | 0.14 |
| 138 | 21.64 | O 92% | 0.05 | 0.20 | 0.19 | 0.15 |
| 139 | 21.68 | O 92% | 0.07 | 0.19 | 0.20 | 0.15 |
| 140 | 21.75 | O 92% | 0.08 | 0.21 | 0.21 | 0.17 |
| 141 | 22.92 | O 93% | 0.07 | 0.12 | 0.18 | 0.12 |
| 142 | 22.96 | O 93% | 0.08 | 0.13 | 0.16 | 0.12 |
| 143 | 23.02 | O 93% | 0.10 | 0.16 | 0.20 | 0.15 |
| 144 | 23.04 | O 93% | 0.08 | 0.14 | 0.19 | 0.14 |
| 145 | 23.04 | O 93% | 0.11 | 0.17 | 0.19 | 0.16 |
| 146 | 23.06 | O 93% | 0.11 | 0.22 | 0.22 | 0.18 |
| 147 | 23.12 | O 93% | 0.10 | 0.25 | 0.22 | 0.19 |
| 148 | 23.20 | O 92% | 0.11 | 0.22 | 0.22 | 0.18 |
| 149 | 25.05 | N 76% | −0.05 | 0.06 | 0.04 | 0.02 |
| 150 | 25.08 | N 76% | −0.05 | 0.06 | 0.05 | 0.02 |
| 151 | 25.14 | N 76% | −0.07 | 0.08 | 0.06 | 0.02 |
| 152 | 25.16 | N 76% | −0.06 | 0.09 | 0.07 | 0.03 |
| 153 | 25.63 | N 77% | 0.12 | 0.03 | 0.03 | 0.06 |
| 154 | 25.64 | N 77% | 0.11 | 0.00 | 0.03 | 0.05 |
| 155 | 25.66 | N 77% | 0.10 | 0.03 | 0.03 | 0.05 |
| 156 | 25.67 | N 77% | 0.11 | 0.04 | 0.04 | 0.07 |
| 157 | 33.20 | O 100% | 0.10 | 0.14 | 0.17 | 0.14 |
| 158 | 33.22 | O 99% | 0.12 | 0.15 | 0.18 | 0.15 |
| 159 | 33.24 | O 100% | 0.11 | 0.16 | 0.17 | 0.15 |
| 160 | 33.26 | O 100% | 0.10 | 0.14 | 0.17 | 0.14 |
| 161 | 33.28 | O 100% | 0.12 | 0.19 | 0.20 | 0.17 |
| 162 | 33.30 | O 100% | 0.12 | 0.20 | 0.19 | 0.17 |
| 163 | 33.32 | O 100% | 0.12 | 0.18 | 0.20 | 0.17 |
| 164 | 33.34 | O 100% | 0.12 | 0.18 | 0.19 | 0.16 |
| 165 | 42.01 | N 71% | 0.04 | 0.11 | 0.20 | 0.11 |
| 166 | 42.29 | N 71% | 0.02 | 0.09 | 0.20 | 0.11 |
| 167 | 42.47 | N 71% | 0.04 | 0.24 | 0.28 | 0.19 |
| 168 | 42.84 | N 71% | 0.02 | 0.20 | 0.23 | 0.15 |
| 169 | 43.01 | N 70% | 0.03 | 0.27 | 0.20 | 0.17 |
| 170 | 43.08 | N 71% | 0.17 | 0.11 | 0.18 | 0.15 |
| 171 | 43.15 | N 70% | 0.15 | 0.12 | 0.12 | 0.13 |
| 172 | 43.27 | N 70% | 0.07 | 0.31 | 0.21 | 0.20 |
| 173 | 43.34 | N 70% | 0.14 | 0.20 | 0.16 | 0.16 |
| 174 | 43.72 | N 70% | 0.00 | 0.35 | 0.19 | 0.18 |
| 175 | 43.79 | N 70% | 0.00 | 0.30 | 0.21 | 0.17 |
| 176 | 43.99 | N 71% | 0.19 | 0.11 | 0.16 | 0.15 |
| 177 | 44.29 | N 71% | 0.18 | 0.13 | 0.23 | 0.18 |
| 178 | 45.51 | N 70% | 0.19 | 0.27 | 0.17 | 0.21 |
| 179 | 45.83 | N 70% | 0.19 | 0.24 | 0.16 | 0.20 |
| 180 | 47.11 | N 70% | 0.15 | 0.17 | 0.25 | 0.19 |

Over the whole mesh, with the branches numbered by frequency at each wave vector:

| Branch | Range (THz) | Mean γ | Its standard deviation | Heat capacity at 300 K (k) | Mostly |
| --- | --- | --- | --- | --- | --- |
| 1 | 0.29 to 2.56 | 1.55 | 0.46 | 0.993 | O 68% |
| 2 | 0.69 to 2.72 | 1.45 | 0.32 | 0.991 | O 69% |
| 3 | 1.02 to 2.88 | 1.69 | 0.37 | 0.989 | O 70% |
| 4 | 1.73 to 2.95 | 1.69 | 0.35 | 0.986 | O 69% |
| 5 | 2.18 to 3.04 | 1.55 | 0.28 | 0.984 | O 70% |
| 6 | 2.53 to 3.26 | 1.65 | 0.27 | 0.982 | O 72% |
| 7 | 2.74 to 3.35 | 1.60 | 0.26 | 0.980 | O 74% |
| 8 | 2.99 to 3.37 | 1.61 | 0.24 | 0.979 | O 73% |
| 9 | 3.11 to 3.45 | 1.62 | 0.15 | 0.977 | O 75% |
| 10 | 3.18 to 3.57 | 1.63 | 0.16 | 0.976 | O 77% |
| 11 | 3.27 to 3.69 | 1.61 | 0.24 | 0.975 | O 75% |
| 12 | 3.35 to 3.72 | 1.52 | 0.19 | 0.973 | O 74% |
| 13 | 3.48 to 3.83 | 1.51 | 0.22 | 0.972 | O 75% |
| 14 | 3.52 to 3.90 | 1.56 | 0.21 | 0.971 | O 77% |
| 15 | 3.56 to 3.99 | 1.51 | 0.19 | 0.969 | O 77% |
| 16 | 3.73 to 4.03 | 1.50 | 0.20 | 0.968 | O 77% |
| 17 | 3.85 to 4.09 | 1.48 | 0.23 | 0.967 | O 78% |
| 18 | 3.90 to 4.20 | 1.56 | 0.24 | 0.966 | O 77% |
| 19 | 3.99 to 4.30 | 1.59 | 0.18 | 0.964 | O 78% |
| 20 | 4.07 to 4.36 | 1.58 | 0.18 | 0.963 | O 78% |
| 21 | 4.15 to 4.41 | 1.58 | 0.15 | 0.962 | O 78% |
| 22 | 4.19 to 4.49 | 1.61 | 0.21 | 0.961 | O 78% |
| 23 | 4.24 to 4.56 | 1.62 | 0.21 | 0.959 | O 79% |
| 24 | 4.30 to 4.64 | 1.59 | 0.22 | 0.958 | O 79% |
| 25 | 4.50 to 4.68 | 1.65 | 0.17 | 0.956 | O 79% |
| 26 | 4.61 to 4.72 | 1.66 | 0.13 | 0.955 | O 81% |
| 27 | 4.68 to 4.81 | 1.64 | 0.12 | 0.954 | O 81% |
| 28 | 4.73 to 4.86 | 1.72 | 0.17 | 0.952 | O 80% |
| 29 | 4.80 to 4.94 | 1.66 | 0.16 | 0.951 | O 79% |
| 30 | 4.87 to 5.03 | 1.65 | 0.12 | 0.950 | O 80% |
| 31 | 4.94 to 5.08 | 1.68 | 0.14 | 0.948 | O 79% |
| 32 | 5.00 to 5.16 | 1.69 | 0.15 | 0.947 | O 79% |
| 33 | 5.06 to 5.29 | 1.69 | 0.17 | 0.945 | O 79% |
| 34 | 5.12 to 5.36 | 1.71 | 0.24 | 0.944 | O 78% |
| 35 | 5.21 to 5.43 | 1.78 | 0.28 | 0.943 | O 78% |
| 36 | 5.27 to 5.51 | 1.74 | 0.26 | 0.941 | O 77% |
| 37 | 5.33 to 5.56 | 1.75 | 0.25 | 0.939 | O 76% |
| 38 | 5.40 to 5.65 | 1.71 | 0.30 | 0.938 | O 75% |
| 39 | 5.48 to 5.76 | 1.66 | 0.27 | 0.936 | O 76% |
| 40 | 5.57 to 5.86 | 1.67 | 0.27 | 0.934 | O 75% |
| 41 | 5.68 to 5.92 | 1.56 | 0.19 | 0.932 | O 78% |
| 42 | 5.73 to 5.97 | 1.54 | 0.19 | 0.931 | O 80% |
| 43 | 5.80 to 6.05 | 1.54 | 0.26 | 0.929 | O 77% |
| 44 | 5.87 to 6.15 | 1.49 | 0.12 | 0.927 | O 78% |
| 45 | 5.93 to 6.21 | 1.52 | 0.17 | 0.926 | O 77% |
| 46 | 6.01 to 6.23 | 1.60 | 0.17 | 0.924 | O 78% |
| 47 | 6.06 to 6.31 | 1.59 | 0.17 | 0.922 | O 77% |
| 48 | 6.14 to 6.42 | 1.60 | 0.16 | 0.921 | O 76% |
| 49 | 6.18 to 6.49 | 1.53 | 0.19 | 0.919 | O 76% |
| 50 | 6.24 to 6.57 | 1.52 | 0.19 | 0.917 | O 75% |
| 51 | 6.31 to 6.63 | 1.55 | 0.30 | 0.915 | O 73% |
| 52 | 6.47 to 6.73 | 1.24 | 0.23 | 0.912 | O 65% |
| 53 | 6.60 to 6.91 | 1.25 | 0.20 | 0.909 | O 74% |
| 54 | 6.65 to 7.08 | 1.21 | 0.22 | 0.906 | O 66% |
| 55 | 6.77 to 7.22 | 1.13 | 0.20 | 0.902 | O 68% |
| 56 | 6.86 to 7.41 | 1.13 | 0.17 | 0.898 | O 72% |
| 57 | 6.92 to 7.63 | 1.21 | 0.10 | 0.893 | O 66% |
| 58 | 7.22 to 7.69 | 1.22 | 0.13 | 0.889 | O 66% |
| 59 | 7.48 to 7.79 | 1.12 | 0.16 | 0.885 | O 57% |
| 60 | 7.68 to 8.08 | 1.26 | 0.15 | 0.876 | O 40% |
| 61 | 7.82 to 8.52 | 1.41 | 0.28 | 0.871 | Li 46% |
| 62 | 7.92 to 8.68 | 1.58 | 0.27 | 0.866 | Li 51% |
| 63 | 8.05 to 8.77 | 1.99 | 0.56 | 0.861 | Li 64% |
| 64 | 8.36 to 8.88 | 2.22 | 0.36 | 0.857 | Li 75% |
| 65 | 8.53 to 9.00 | 1.70 | 0.37 | 0.852 | Li 63% |
| 66 | 8.65 to 9.18 | 1.57 | 0.44 | 0.846 | Li 66% |
| 67 | 8.79 to 9.28 | 1.72 | 0.53 | 0.842 | Li 65% |
| 68 | 8.99 to 9.46 | 1.83 | 0.45 | 0.838 | Li 69% |
| 69 | 9.13 to 9.55 | 1.71 | 0.41 | 0.834 | Li 67% |
| 70 | 9.26 to 9.60 | 1.64 | 0.33 | 0.831 | Li 69% |
| 71 | 9.44 to 9.71 | 1.57 | 0.27 | 0.826 | Li 69% |
| 72 | 9.56 to 9.80 | 1.65 | 0.32 | 0.823 | Li 70% |
| 73 | 9.59 to 9.88 | 1.74 | 0.27 | 0.819 | Li 74% |
| 74 | 9.78 to 9.96 | 1.82 | 0.26 | 0.816 | Li 75% |
| 75 | 9.84 to 10.02 | 1.84 | 0.24 | 0.814 | Li 77% |
| 76 | 9.95 to 10.11 | 1.70 | 0.21 | 0.811 | Li 72% |
| 77 | 10.01 to 10.24 | 1.76 | 0.27 | 0.808 | Li 73% |
| 78 | 10.07 to 10.32 | 1.74 | 0.28 | 0.805 | Li 72% |
| 79 | 10.11 to 10.43 | 1.78 | 0.24 | 0.803 | Li 73% |
| 80 | 10.20 to 10.54 | 1.83 | 0.26 | 0.799 | Li 76% |
| 81 | 10.24 to 10.64 | 1.62 | 0.24 | 0.796 | Li 71% |
| 82 | 10.44 to 10.73 | 1.55 | 0.14 | 0.792 | Li 66% |
| 83 | 10.53 to 10.82 | 1.56 | 0.13 | 0.789 | Li 69% |
| 84 | 10.66 to 10.92 | 1.49 | 0.16 | 0.785 | Li 72% |
| 85 | 10.81 to 11.05 | 1.48 | 0.12 | 0.781 | Li 70% |
| 86 | 10.89 to 11.11 | 1.44 | 0.12 | 0.777 | Li 69% |
| 87 | 10.99 to 11.22 | 1.40 | 0.10 | 0.773 | Li 68% |
| 88 | 11.10 to 11.34 | 1.40 | 0.10 | 0.770 | Li 66% |
| 89 | 11.16 to 11.47 | 1.36 | 0.09 | 0.767 | Li 65% |
| 90 | 11.26 to 11.58 | 1.34 | 0.11 | 0.763 | Li 64% |
| 91 | 11.34 to 11.70 | 1.34 | 0.10 | 0.759 | Li 65% |
| 92 | 11.42 to 11.81 | 1.33 | 0.11 | 0.756 | Li 66% |
| 93 | 11.51 to 11.89 | 1.37 | 0.09 | 0.753 | Li 67% |
| 94 | 11.63 to 12.02 | 1.31 | 0.09 | 0.749 | Li 64% |
| 95 | 11.72 to 12.18 | 1.34 | 0.10 | 0.744 | Li 67% |
| 96 | 11.81 to 12.26 | 1.28 | 0.09 | 0.740 | Li 62% |
| 97 | 11.95 to 12.34 | 1.32 | 0.10 | 0.735 | Li 62% |
| 98 | 12.10 to 12.50 | 1.31 | 0.12 | 0.730 | Li 61% |
| 99 | 12.32 to 12.69 | 1.22 | 0.09 | 0.724 | Li 57% |
| 100 | 12.46 to 12.76 | 1.23 | 0.09 | 0.720 | Li 58% |
| 101 | 12.62 to 12.89 | 1.25 | 0.18 | 0.715 | Li 62% |
| 102 | 12.74 to 13.17 | 1.23 | 0.16 | 0.709 | Li 55% |
| 103 | 12.94 to 13.35 | 1.22 | 0.17 | 0.702 | Li 51% |
| 104 | 13.10 to 13.46 | 1.14 | 0.16 | 0.696 | Li 51% |
| 105 | 13.30 to 13.64 | 1.26 | 0.23 | 0.690 | Li 53% |
| 106 | 13.40 to 13.86 | 1.06 | 0.14 | 0.683 | Li 44% |
| 107 | 13.71 to 14.16 | 0.93 | 0.15 | 0.671 | Li 46% |
| 108 | 13.88 to 14.27 | 0.87 | 0.12 | 0.665 | Li 53% |
| 109 | 13.99 to 14.40 | 0.88 | 0.09 | 0.659 | Li 55% |
| 110 | 14.16 to 14.48 | 0.84 | 0.13 | 0.655 | Li 57% |
| 111 | 14.22 to 14.66 | 0.97 | 0.25 | 0.651 | Li 53% |
| 112 | 14.41 to 14.85 | 0.93 | 0.14 | 0.645 | Li 51% |
| 113 | 14.69 to 15.02 | 0.99 | 0.11 | 0.638 | Li 51% |
| 114 | 14.79 to 15.11 | 0.97 | 0.09 | 0.634 | Li 56% |
| 115 | 14.87 to 15.23 | 1.04 | 0.09 | 0.629 | Li 59% |
| 116 | 15.08 to 15.32 | 1.02 | 0.10 | 0.624 | Li 63% |
| 117 | 15.22 to 15.39 | 1.02 | 0.10 | 0.620 | Li 58% |
| 118 | 15.35 to 15.54 | 0.99 | 0.11 | 0.616 | Li 55% |
| 119 | 15.46 to 15.69 | 0.94 | 0.08 | 0.612 | Li 51% |
| 120 | 15.56 to 15.80 | 0.94 | 0.11 | 0.607 | Li 46% |
| 121 | 15.69 to 16.12 | 0.98 | 0.08 | 0.600 | Li 51% |
| 122 | 15.90 to 16.36 | 0.90 | 0.08 | 0.593 | Li 50% |
| 123 | 15.99 to 16.74 | 0.85 | 0.12 | 0.585 | Li 50% |
| 124 | 16.21 to 16.89 | 0.87 | 0.12 | 0.578 | O 51% |
| 125 | 16.55 to 17.12 | 0.69 | 0.09 | 0.567 | O 52% |
| 126 | 16.73 to 17.49 | 0.67 | 0.06 | 0.557 | O 54% |
| 127 | 16.98 to 18.05 | 0.62 | 0.03 | 0.540 | O 49% |
| 128 | 17.27 to 18.27 | 0.60 | 0.04 | 0.527 | O 42% |
| 129 | 18.01 to 19.15 | 0.65 | 0.05 | 0.505 | O 42% |
| 130 | 18.11 to 19.31 | 0.67 | 0.04 | 0.498 | O 44% |
| 131 | 18.57 to 19.56 | 0.70 | 0.04 | 0.483 | O 45% |
| 132 | 19.01 to 20.04 | 0.71 | 0.04 | 0.469 | O 49% |
| 133 | 21.34 to 21.44 | 0.12 | 0.00 | 0.409 | O 92% |
| 134 | 21.39 to 21.48 | 0.13 | 0.01 | 0.407 | O 92% |
| 135 | 21.42 to 21.49 | 0.13 | 0.00 | 0.406 | O 92% |
| 136 | 21.45 to 21.53 | 0.13 | 0.00 | 0.405 | O 92% |
| 137 | 21.53 to 21.62 | 0.14 | 0.00 | 0.403 | O 92% |
| 138 | 21.58 to 21.65 | 0.14 | 0.00 | 0.402 | O 92% |
| 139 | 21.59 to 21.68 | 0.15 | 0.00 | 0.401 | O 92% |
| 140 | 21.62 to 21.75 | 0.16 | 0.00 | 0.399 | O 92% |
| 141 | 22.92 to 22.93 | 0.12 | 0.00 | 0.362 | O 93% |
| 142 | 22.96 to 22.98 | 0.13 | 0.00 | 0.360 | O 93% |
| 143 | 22.99 to 23.02 | 0.15 | 0.00 | 0.360 | O 93% |
| 144 | 23.00 to 23.04 | 0.15 | 0.00 | 0.359 | O 93% |
| 145 | 23.04 to 23.06 | 0.15 | 0.00 | 0.358 | O 93% |
| 146 | 23.06 to 23.12 | 0.17 | 0.01 | 0.357 | O 93% |
| 147 | 23.12 to 23.15 | 0.19 | 0.00 | 0.356 | O 92% |
| 148 | 23.16 to 23.20 | 0.19 | 0.00 | 0.354 | O 92% |
| 149 | 25.06 to 25.35 | 0.02 | 0.01 | 0.299 | N 76% |
| 150 | 25.09 to 25.38 | 0.03 | 0.01 | 0.298 | N 76% |
| 151 | 25.14 to 25.43 | 0.03 | 0.00 | 0.297 | N 76% |
| 152 | 25.16 to 25.53 | 0.04 | 0.01 | 0.295 | N 76% |
| 153 | 25.46 to 25.64 | 0.05 | 0.00 | 0.290 | N 77% |
| 154 | 25.48 to 25.64 | 0.05 | 0.00 | 0.289 | N 76% |
| 155 | 25.51 to 25.66 | 0.05 | 0.00 | 0.289 | N 76% |
| 156 | 25.54 to 25.67 | 0.06 | 0.00 | 0.288 | N 76% |
| 157 | 33.19 to 33.21 | 0.14 | 0.00 | 0.141 | O 100% |
| 158 | 33.20 to 33.23 | 0.15 | 0.00 | 0.140 | O 100% |
| 159 | 33.22 to 33.24 | 0.15 | 0.00 | 0.140 | O 100% |
| 160 | 33.26 to 33.28 | 0.15 | 0.01 | 0.140 | O 100% |
| 161 | 33.28 to 33.29 | 0.16 | 0.01 | 0.139 | O 100% |
| 162 | 33.29 to 33.31 | 0.17 | 0.00 | 0.139 | O 100% |
| 163 | 33.31 to 33.33 | 0.17 | 0.00 | 0.139 | O 100% |
| 164 | 33.34 to 33.36 | 0.16 | 0.00 | 0.139 | O 100% |
| 165 | 42.01 to 42.56 | 0.12 | 0.01 | 0.053 | N 71% |
| 166 | 42.22 to 42.69 | 0.13 | 0.01 | 0.052 | N 71% |
| 167 | 42.49 to 42.99 | 0.16 | 0.02 | 0.050 | N 71% |
| 168 | 42.77 to 43.10 | 0.15 | 0.01 | 0.049 | N 71% |
| 169 | 42.99 to 43.34 | 0.16 | 0.01 | 0.048 | N 71% |
| 170 | 43.07 to 43.49 | 0.16 | 0.01 | 0.048 | N 71% |
| 171 | 43.19 to 43.64 | 0.17 | 0.01 | 0.047 | N 70% |
| 172 | 43.25 to 43.75 | 0.17 | 0.01 | 0.046 | N 70% |
| 173 | 43.39 to 43.89 | 0.17 | 0.01 | 0.045 | N 70% |
| 174 | 43.67 to 44.09 | 0.17 | 0.01 | 0.044 | N 70% |
| 175 | 43.77 to 44.25 | 0.17 | 0.01 | 0.043 | N 70% |
| 176 | 44.01 to 44.49 | 0.17 | 0.02 | 0.042 | N 70% |
| 177 | 44.29 to 45.48 | 0.19 | 0.01 | 0.040 | N 70% |
| 178 | 44.56 to 45.74 | 0.20 | 0.01 | 0.039 | N 70% |
| 179 | 45.11 to 46.93 | 0.19 | 0.01 | 0.036 | N 70% |
| 180 | 45.57 to 47.14 | 0.19 | 0.00 | 0.033 | N 70% |

#### Expansion to first order

Warming at a fixed cell builds up a thermal pressure, positive in compression, whose slope with temperature is Σ c·γᵢ/V over the modes, where c is a mode's heat capacity. Letting the cell yield turns that into α = S·Σ c·γ/V. At 300 K, Cv = 1.9742 k per atom and V = 9.526 Å³ per atom, so Cv/V = 2.8614 MPa/K.

| Direction | γ, weighted by heat capacity | Thermal pressure's slope (MPa/K) | α (10⁻⁶/K) |
| --- | --- | --- | --- |
| xx | 1.433 | 4.099 | 26.21 |
| yy | 1.355 | 3.877 | 20.14 |
| zz | 1.201 | 3.437 | 27.19 |
| yz | 0.076 | 0.218 | 5.95 |
| xz | 0.018 | 0.052 | 8.85 |
| xy | −0.006 | −0.017 | −1.63 |

The first three add up to a volume coefficient of 73.5×10⁻⁶/K, and the shears are engineering strains. The tensor's principal values are 18.2, 23.9, 31.4×10⁻⁶/K. Zero-point motion alone swells the static cell by 1.98% in volume. The heat capacity at constant pressure adds T·V·α·C·α, which is 0.0581 k per atom at 300 K.

| T (K) | γ = αBV/Cv | α along a (10⁻⁶/K) | along b | along c | α volume | Volume over the static one (%) | Cp (J/(K mol of atoms)) |
| --- | --- | --- | --- | --- | --- | --- | --- |
| 30 | 1.606 | 1.16 | 0.22 | 1.78 | 3.17 | 1.985 | 0.579 |
| 40 | 1.596 | 2.46 | 1.06 | 3.34 | 6.91 | 1.990 | 1.272 |
| 50 | 1.584 | 3.94 | 2.43 | 4.91 | 11.40 | 1.999 | 2.115 |
| 75 | 1.562 | 7.64 | 6.58 | 8.51 | 23.15 | 2.043 | 4.366 |
| 100 | 1.540 | 11.12 | 10.23 | 11.79 | 33.89 | 2.114 | 6.497 |
| 125 | 1.513 | 14.30 | 12.99 | 14.73 | 43.05 | 2.211 | 8.422 |
| 150 | 1.483 | 17.07 | 15.02 | 17.24 | 50.60 | 2.328 | 10.130 |
| 200 | 1.421 | 21.36 | 17.64 | 21.04 | 61.60 | 2.611 | 12.957 |
| 250 | 1.364 | 24.26 | 19.17 | 23.59 | 68.76 | 2.938 | 15.156 |
| 300 | 1.316 | 26.22 | 20.15 | 25.33 | 73.54 | 3.294 | 16.898 |
| 350 | 1.276 | 27.57 | 20.81 | 26.55 | 76.86 | 3.671 | 18.308 |
| 400 | 1.243 | 28.54 | 21.28 | 27.45 | 79.25 | 4.062 | 19.473 |
| 450 | 1.216 | 29.24 | 21.63 | 28.12 | 81.02 | 4.462 | 20.449 |
| 500 | 1.193 | 29.77 | 21.91 | 28.63 | 82.37 | 4.871 | 21.278 |
| 600 | 1.159 | 30.50 | 22.30 | 29.37 | 84.26 | 5.705 | 22.605 |
| 700 | 1.136 | 30.96 | 22.56 | 29.85 | 85.49 | 6.554 | 23.621 |

Under 30 K the mesh is too coarse for the few modes that count. By 800 K the strain from warming has passed 1.7% in the mean or 3% in one direction, and a theory of first order gives no value.

#### The quasi-harmonic approximation over volume

At each of these volumes the cell's shape and the atoms were relaxed in the static potential, and the phonons were calculated again. Energies are in meV per atom, the static one being measured from the static minimum.

| Change (%) | Volume (Å³/atom) | Static energy | Static pressure (GPa) | Lowest mode (THz) | Mean (THz) | Phonons' free energy at 0 K | 300 K | 600 K | 900 K | In the fit |
| --- | --- | --- | --- | --- | --- | --- | --- | --- | --- | --- |
| −3.5 | 9.192 | 2.01 | 2.004 | 0.35 | 15.570 | 96.59 | 75.79 | 6.11 | −97.25 | yes |
| −2.0 | 9.335 | 0.64 | 1.091 | 0.34 | 15.415 | 95.63 | 74.26 | 3.50 | −101.03 | yes |
| −1.0 | 9.430 | 0.16 | 0.529 | 0.34 | 15.314 | 95.00 | 73.24 | 1.74 | −103.58 | yes |
| 0.0 | 9.526 | 0.00 | 0.000 | 0.33 | 15.216 | 94.39 | 72.23 | 0.00 | −106.10 | yes |
| 1.0 | 9.621 | 0.15 | −0.496 | 0.28 | 15.120 | 93.80 | 71.24 | −1.72 | −108.60 | yes |
| 2.0 | 9.716 | 0.58 | −0.960 | 0.30 | 15.025 | 93.21 | 70.23 | −3.48 | −111.16 | yes |
| 3.5 | 9.859 | 1.73 | −1.605 | 0.26 | 14.892 | 92.38 | 68.82 | −5.95 | −114.76 | yes |
| 5.0 | 10.002 | 3.43 | −2.196 | 0.27 | 14.759 | 91.56 | 67.34 | −8.57 | −118.58 | yes |
| 7.0 | 10.192 | 6.47 | −2.904 | 0.24 | 14.598 | 90.56 | 65.51 | −11.81 | −123.31 | yes |
| 9.5 | 10.431 | 11.33 | −3.575 | 0.22 | 14.393 | 89.29 | 62.71 | −16.95 | −130.88 | no |

Modes that are imaginary or under 0.1 THz are left out of the sums, and take their entropy with them. So the fit uses the longest run of volumes round the static one in which a real lowest mode keeps a third of its frequency, the share that is left out changes by under 0.05%, the cell relaxed, and the results lie on smooth curves.

The static energy is fitted by a third-order Birch–Murnaghan curve, which gives the calculated pressures within 0.01 GPa, and the phonons' free energy by a parabola, which misses it at 300 K by at most 0.031 meV per atom. Their sum F is least at the equilibrium volume. There B = V·∂²F/∂V², α = (∂s/∂V)/B with s the entropy, and Cp = Cv + T·V·B·α².

| T (K) | Volume (Å³/atom) | B (GPa) | α volume (10⁻⁶/K) | The same to first order | Cp (J/(K mol of atoms)) |
| --- | --- | --- | --- | --- | --- |
| 0 | 9.7164 | 48.7 | 0.0 | 0.0 | 0.000 |
| 50 | 9.7184 | 48.6 | 13.1 | 11.4 | 2.258 |
| 75 | 9.7231 | 48.4 | 26.0 | 23.2 | 4.579 |
| 100 | 9.7309 | 48.1 | 37.8 | 33.9 | 6.757 |
| 125 | 9.7414 | 47.8 | 47.9 | 43.1 | 8.708 |
| 150 | 9.7541 | 47.3 | 56.4 | 50.6 | 10.430 |
| 200 | 9.7849 | 46.4 | 69.2 | 61.6 | 13.265 |
| 250 | 9.8211 | 45.4 | 78.3 | 68.8 | 15.466 |
| 300 | 9.8614 | 44.4 | 85.1 | 73.5 | 17.218 |
| 350 | 9.9049 | 43.4 | 90.6 | 76.9 | 18.649 |
| 400 | 9.9509 | 42.4 | 95.3 | 79.2 | 19.844 |
| 450 | 9.9997 | 41.3 | 99.5 | 81.0 | 20.861 |
| 500 | 10.0504 | 40.2 | 103.4 | 82.4 | 21.742 |
| 600 | 10.1587 | 38.1 | 110.9 | 84.3 | 23.210 |

By 700 K the least free energy has left the volumes in the fit, and no value is given.

#### Error bars

The first-order calculation was repeated with a supercell of 1800 atoms, a mesh of 6×4×4 and strains of ±1.0%. Its lowest mode is 0.84i THz. At 300 K the two runs give the following.

| Run | α along a (10⁻⁶/K) | along b | along c | α volume | γ = αBV/Cv | Static B (GPa) | Cp (J/(K mol of atoms)) | Entropy (J/(K mol of atoms)) |
| --- | --- | --- | --- | --- | --- | --- | --- | --- |
| Main | 26.22 | 20.15 | 25.33 | 73.54 | 1.32 | 51.18 | 16.90 | 16.15 |
| Repeated | 26.08 | 20.28 | 26.19 | 73.84 | 1.32 | 51.20 | 16.90 | 16.13 |

The fit over volume was repeated without an outer volume.

| Fit | B (GPa) | α volume (10⁻⁶/K) |
| --- | --- | --- |
| All volumes | 44.44 | 85.11 |
| Without the smallest | 44.65 | 84.65 |
| Without the largest | 43.91 | 86.97 |

The potential was tested against r²SCAN+rVV10 in a cell of 60 atoms of ordering F1-4, at rest and with every atom moved at random by about 0.06 Å along each axis, one way and then the opposite way. The part of the forces that changes sign is harmonic, and the part that keeps its sign is anharmonic.

| Part | DFT's rms force (eV/Å) | The potential's over DFT's, by least squares | Rms miss |
| --- | --- | --- | --- |
| Harmonic | 2.0460 | 1.00 | 3% |
| Anharmonic | 0.7254 | 0.96 | 5% |

Scaling each set of constants to match DFT gives a further row. The expansion goes as the cubic constants over the square of the harmonic ones, γ as their plain ratio, B as the harmonic ones, and the entropy as −1.5R times their logarithm.

| Value | Source | Arithmetic | Change |
| --- | --- | --- | --- |
| Volume expansion, first order (10⁻⁶/K) | supercell, mesh and strain | 73.84 − 73.54 | 0.30 |
| Volume expansion, first order (10⁻⁶/K) | the two theories | 85.11 − 73.54 | 11.57 |
| Volume expansion, first order (10⁻⁶/K) | the potential against DFT | 73.54 × (1.00²/0.96 − 1) | 3.06 |
| Volume expansion, quasi-harmonic over volume (10⁻⁶/K) | the two theories | 73.54 − 85.11 | −11.57 |
| Volume expansion, quasi-harmonic over volume (10⁻⁶/K) | the fit's range | 86.97 − 85.11 | 1.86 |
| Volume expansion, quasi-harmonic over volume (10⁻⁶/K) | the potential against DFT | 85.11 × (1.00²/0.96 − 1) | 3.55 |
| Grüneisen parameter, αBV/Cv | supercell, mesh and strain | 1.32 − 1.32 | 0.00 |
| Grüneisen parameter, αBV/Cv | the two theories | 11.57 × 0.0179, which is BV/Cv in 10⁶ K | 0.21 |
| Grüneisen parameter, αBV/Cv | the potential against DFT | 1.32 × (1.00/0.96 − 1) | 0.06 |
| Cp (J/(K mol of atoms)) | supercell, mesh and strain | 16.90 − 16.90 | 0.00 |
| Cp (J/(K mol of atoms)) | the expansion's bar | 2 × 11.97/73.54 × 0.48, which is Cp − Cv | 0.16 |
| Vibrational entropy (J/(K mol of atoms)) | supercell, mesh and strain | 16.13 − 16.15 | −0.02 |
| Vibrational entropy (J/(K mol of atoms)) | the potential against DFT | 1.5R × ln 1.00 | 0.00 |
| Static bulk modulus (GPa) | supercell, mesh and strain | 51.20 − 51.18 | 0.02 |
| Static bulk modulus (GPa) | the potential against DFT | 51.18 × (1/1.00 − 1) | 0.00 |
| Bulk modulus, quasi-harmonic over volume (GPa) | the fit's range | 43.91 − 44.44 | −0.53 |
| Bulk modulus, quasi-harmonic over volume (GPa) | the potential against DFT | 44.44 × (1/1.00 − 1) | 0.00 |

A value's bar is the root of the sum of the squares of its changes, and at least one in the last place that is printed.

### The polymorph's values

| At 300 K | Value | Error bar | The bar covers | Spread among orderings |
| --- | --- | --- | --- | --- |
| Volume expansion, first order (10⁻⁶/K) | 73.0 | ±19.3 | supercell, mesh and strain; the two theories; the potential against DFT | 0.2 |
| Volume expansion, quasi-harmonic over volume (10⁻⁶/K) | 92.2 | ±19.5 | the two theories; the fit's range; the potential against DFT | 2.5 |
| Grüneisen parameter, αBV/Cv | 1.32 | ±0.35 | supercell, mesh and strain; the two theories; the potential against DFT | 0.00 |
| Cp (J/(K mol of atoms)) | 16.93 | ±0.27 | supercell, mesh and strain; the expansion's bar | 0.01 |
| Vibrational entropy (J/(K mol of atoms)) | 16.25 | ±0.22 | supercell, mesh and strain; the potential against DFT | 0.04 |
| Static bulk modulus (GPa) | 51.8 | ±0.9 | supercell, mesh and strain; the potential against DFT | 0.2 |
| Bulk modulus, quasi-harmonic over volume (GPa) | 44.4 | ±1.2 | the fit's range; the potential against DFT | 0.0 |
| Cp (J/(g K)) | 1.221 | ±0.019 | supercell, mesh and strain; the expansion's bar | 0.001 |
| Debye temperature of the hot limit, from the mean square frequency (K) | 1191 | not calculated | nothing | 0 |

The linear expansion of ordering F1-1 at 300 K, to first order and in 10⁻⁶/K, is:

| Run | Along a | Along b | Along c | Least principal value | Middle | Greatest |
| --- | --- | --- | --- | --- | --- | --- |
| Main | 21.5 | 31.5 | 19.3 | 18.7 | 21.3 | 32.9 |
| Repeated with other settings | 22.0 | 32.8 | 19.0 | 18.6 | 21.7 | 33.9 |

As a test, six supercells were drawn from the harmonic phonons' own distribution of displacements, with zero-point motion. This is the rms force that the harmonic constants miss in them, as a share of the whole, at the first of 100, 300 and 600 K where it passes 40%. The test's supercell is smaller than the phonons', and has harmonic constants of its own. A large share need not shift an element's mean frequency much.

| T (K) | All atoms of ordering F1-1 | Li | N | O | Mg |
| --- | --- | --- | --- | --- | --- |
| 300 | 28% | 41% | 21% | 33% | 25% |
| 600 | 42% | 60% | 26% | 48% | 31% |

| T (K) | All atoms of ordering F1-4 | Li | N | O | Mg |
| --- | --- | --- | --- | --- | --- |
| 600 | 41% | 51% | 27% | 48% | 29% |

Each error bar is the weighted mean of the orderings' own. No bar covers anharmonicity beyond the quasi-harmonic level or the functional's error. The test against DFT enters only as overall ratios of the forces in a fixed cell, and strains nothing, so the potential's error can be far over these bars, most of all in the bulk modulus. In ordering F1-1 42% of the rms force at 600 K isn't harmonic, so its values at that temperature and above are rough. For Li in ordering F1-1 41% of the rms force isn't harmonic at 300 K, so that element's motion is rough from there. In ordering F1-4 41% of the rms force at 600 K isn't harmonic, so its values at that temperature and above are rough. No separate long-range electric term is added to the phonons, so the splitting of longitudinal from transverse optical modes is missing at Γ and rough near it. Values above room temperature assume that the phase survives.

## Thermal conductivity of the lattice of polymorph F1

The phonons here are calculated in the learned interatomic potential that was used for the structure search.

Phonons carry heat in two ways. Each mode travels as a particle until it is scattered, which gives κ = Σ c·v·v·τ/V from its heat capacity c, group velocity v and lifetime τ. Where branches lie closer together than their widths, heat also passes between them like a wave. That second part, the coherence, comes from the terms of the Green–Kubo formula that join two different branches at one wave vector, each weighted by a Lorentzian of their difference in frequency with the sum of their widths. It is negligible in simple crystals, but its share grows with temperature, and it can dominate in large or soft cells. Both need the modes' widths, and so the cubic part of the energy.

Polymorph F1 is an ensemble of orderings. The values are for ordering F1-1 (P-1, 60 atoms) and ordering F1-4 (P1, 60 atoms), which stand for 88% and 11% of its weight at 300 K, each for itself and for any uncalculated orderings that are assigned to it. Its values are their averages with those weights, scaled to add up to one, at every temperature, and a spread is their weighted standard deviation. Each is a periodic ordering, so disorder within a crystal isn't included.

### Ordering F1-1

The structure (60 atoms in the primitive cell) is at rest in the potential, and its harmonic constants come from a supercell of 3420 atoms.

#### How anharmonic it is

Six supercells were drawn at each temperature from the harmonic phonons' own distribution of displacements, with zero-point motion and without modes under 0.3 THz. The measure is the rms of the force that the harmonic constants miss, over the rms of the whole force. The test's supercell is smaller than the phonons', and has harmonic constants of its own. Perturbation theory is taken here to be rough where that passes 0.4.

| T (K) | All atoms | Li | N | O | Mg |
| --- | --- | --- | --- | --- | --- |
| 100 | 0.226 | 0.291 | 0.204 | 0.241 | 0.202 |
| 300 | 0.283 | 0.414 | 0.209 | 0.325 | 0.253 |
| 600 | 0.420 | 0.595 | 0.261 | 0.482 | 0.307 |

#### Third-order force constants

Each atom of the primitive cell was moved by ±0.03 Å along each axis, together with each atom within 4.43 Å of it, in a supercell of 240 atoms. That took 80,496 supercells. From the force F on a third atom, Φ = −[F(+,+) − F(+,−) − F(−,+) + F(−,−)]/(4h²), where h is the step. The constants were kept for the 40,476 ordered sets of three atoms, the first in the primitive cell, that all lie within that range of one another. They should not depend on the order of the three, and averaging over the orders changed them by 0.29%. They should also sum to zero over any one atom, since moving the whole crystal costs nothing. The cut-off breaks that rule slightly, and restoring it changed them by 0.42%.

#### Widths

A mode decays into two others, or merges with one, at a rate given by the golden rule, and its width is that rate over 2π. The sum runs over a mesh of 60 wave vectors, of which 31 are distinct, with tetrahedra for the conservation of energy. Natural isotopes add a width that doesn't depend on temperature. Widths here are full widths in THz, and a lifetime is τ = 1/(2π × width). These are the optical modes at Γ. The rule fails for a mode that is wider than its frequency, and overstates the isotopes' width in a flat branch. No separate long-range electric term is added to the phonons, so the splitting of longitudinal from transverse optical modes is missing at Γ and rough near it.

| Mode | THz | Width at 100 K | 300 K | 600 K | From isotopes | Lifetime at 300 K (ps) |
| --- | --- | --- | --- | --- | --- | --- |
| 4 | 1.48 | 0.0357 | 0.1591 | 0.3359 | 0.0000 | 1.00 |
| 5 | 2.75 | 0.0149 | 0.0816 | 0.1786 | 0.0000 | 1.95 |
| 6 | 2.90 | 0.0331 | 0.1602 | 0.3428 | 0.0001 | 0.993 |
| 7 | 3.01 | 0.0315 | 0.1494 | 0.3185 | 0.0002 | 1.06 |
| 8 | 3.17 | 0.0218 | 0.1044 | 0.2233 | 0.0001 | 1.52 |
| 9 | 3.22 | 0.0176 | 0.0811 | 0.1722 | 0.0001 | 1.96 |
| 10 | 3.24 | 0.0164 | 0.0799 | 0.1717 | 0.0001 | 1.99 |
| 11 | 3.38 | 0.0205 | 0.1038 | 0.2240 | 0.0005 | 1.53 |
| 12 | 3.44 | 0.0139 | 0.0626 | 0.1325 | 0.0001 | 2.54 |
| 13 | 3.51 | 0.0125 | 0.0656 | 0.1427 | 0.0003 | 2.42 |
| 14 | 3.55 | 0.0158 | 0.0867 | 0.1890 | 0.0001 | 1.83 |
| 15 | 3.77 | 0.0200 | 0.0988 | 0.2127 | 0.0002 | 1.61 |
| 16 | 3.80 | 0.0140 | 0.0708 | 0.1542 | 0.0002 | 2.24 |
| 17 | 3.85 | 0.0283 | 0.1445 | 0.3115 | 0.0003 | 1.10 |
| 18 | 3.92 | 0.0205 | 0.1023 | 0.2223 | 0.0004 | 1.55 |
| 19 | 3.95 | 0.0240 | 0.1164 | 0.2496 | 0.0003 | 1.36 |
| 20 | 3.97 | 0.0767 | 0.3495 | 0.7435 | 0.0022 | 0.453 |
| 21 | 4.14 | 0.0163 | 0.0752 | 0.1606 | 0.0003 | 2.11 |
| 22 | 4.19 | 0.0145 | 0.0706 | 0.1514 | 0.0002 | 2.25 |
| 23 | 4.25 | 0.0679 | 0.3188 | 0.6785 | 0.0010 | 0.498 |
| 24 | 4.29 | 0.0577 | 0.2721 | 0.5811 | 0.0012 | 0.582 |
| 25 | 4.46 | 0.0159 | 0.0733 | 0.1572 | 0.0002 | 2.16 |
| 26 | 4.48 | 0.0158 | 0.0807 | 0.1737 | 0.0002 | 1.97 |
| 27 | 4.67 | 0.0233 | 0.1125 | 0.2417 | 0.0003 | 1.41 |
| 28 | 4.72 | 0.0287 | 0.1317 | 0.2825 | 0.0006 | 1.20 |
| 29 | 4.85 | 0.0240 | 0.1118 | 0.2396 | 0.0007 | 1.42 |
| 30 | 4.95 | 0.0347 | 0.1629 | 0.3492 | 0.0006 | 0.973 |
| 31 | 5.02 | 0.0310 | 0.1297 | 0.2739 | 0.0004 | 1.22 |
| 32 | 5.10 | 0.0479 | 0.2211 | 0.4721 | 0.0008 | 0.717 |
| 33 | 5.15 | 0.0251 | 0.1003 | 0.2112 | 0.0007 | 1.58 |
| 34 | 5.20 | 0.0524 | 0.2473 | 0.5294 | 0.0030 | 0.636 |
| 35 | 5.21 | 0.0461 | 0.1898 | 0.3999 | 0.0005 | 0.836 |
| 36 | 5.22 | 0.0317 | 0.1448 | 0.3092 | 0.0006 | 1.09 |
| 37 | 5.26 | 0.0472 | 0.1983 | 0.4188 | 0.0009 | 0.799 |
| 38 | 5.37 | 0.0235 | 0.0957 | 0.2022 | 0.0006 | 1.65 |
| 39 | 5.42 | 0.0403 | 0.1705 | 0.3628 | 0.0013 | 0.926 |
| 40 | 5.54 | 0.0392 | 0.1634 | 0.3461 | 0.0004 | 0.971 |
| 41 | 5.57 | 0.0520 | 0.2143 | 0.4520 | 0.0024 | 0.735 |
| 42 | 5.65 | 0.0715 | 0.2766 | 0.5801 | 0.0014 | 0.573 |
| 43 | 5.70 | 0.0298 | 0.1314 | 0.2803 | 0.0003 | 1.21 |
| 44 | 5.89 | 0.0497 | 0.2023 | 0.4260 | 0.0008 | 0.784 |
| 45 | 5.93 | 0.0400 | 0.1300 | 0.2657 | 0.0009 | 1.22 |
| 46 | 6.10 | 0.0568 | 0.1946 | 0.4015 | 0.0010 | 0.814 |
| 47 | 6.13 | 0.0441 | 0.1530 | 0.3169 | 0.0016 | 1.03 |
| 48 | 6.17 | 0.0534 | 0.2037 | 0.4277 | 0.0024 | 0.772 |
| 49 | 6.19 | 0.0511 | 0.1744 | 0.3605 | 0.0017 | 0.904 |
| 50 | 6.23 | 0.0713 | 0.2456 | 0.5068 | 0.0014 | 0.644 |
| 51 | 6.32 | 0.1232 | 0.4228 | 0.8716 | 0.0016 | 0.375 |
| 52 | 6.35 | 0.0641 | 0.2132 | 0.4370 | 0.0005 | 0.745 |
| 53 | 6.55 | 0.0783 | 0.2657 | 0.5492 | 0.0006 | 0.598 |
| 54 | 6.78 | 0.0535 | 0.1933 | 0.3999 | 0.0009 | 0.819 |
| 55 | 6.80 | 0.1413 | 0.5045 | 1.0485 | 0.0053 | 0.312 |
| 56 | 6.88 | 0.2109 | 0.7216 | 1.4921 | 0.0024 | 0.220 |
| 57 | 7.41 | 0.0487 | 0.1509 | 0.3075 | 0.0009 | 1.05 |
| 58 | 7.56 | 0.0688 | 0.2212 | 0.4575 | 0.0028 | 0.711 |
| 59 | 7.71 | 0.0790 | 0.2192 | 0.4401 | 0.0006 | 0.724 |
| 60 | 7.83 | 0.0599 | 0.2301 | 0.4918 | 0.0030 | 0.683 |
| 61 | 7.87 | 0.0795 | 0.2712 | 0.5693 | 0.0021 | 0.582 |
| 62 | 8.05 | 0.0829 | 0.3097 | 0.6574 | 0.0050 | 0.506 |
| 63 | 8.25 | 0.2088 | 0.6028 | 1.2206 | 0.0035 | 0.263 |
| 64 | 8.55 | 0.2437 | 0.8904 | 1.8375 | 0.0470 | 0.170 |
| 65 | 8.76 | 0.0856 | 0.3075 | 0.6457 | 0.0389 | 0.459 |
| 66 | 8.79 | 0.0916 | 0.3096 | 0.6454 | 0.0228 | 0.479 |
| 67 | 8.86 | 0.1426 | 0.4663 | 0.9553 | 0.0820 | 0.290 |
| 68 | 8.97 | 0.1808 | 0.5489 | 1.1118 | 0.1016 | 0.245 |
| 69 | 9.07 | 0.1151 | 0.3887 | 0.8091 | 0.0309 | 0.379 |
| 70 | 9.39 | 0.1116 | 0.3255 | 0.6616 | 0.0288 | 0.449 |
| 71 | 9.42 | 0.1239 | 0.3993 | 0.8301 | 0.1046 | 0.316 |
| 72 | 9.44 | 0.1448 | 0.4251 | 0.8679 | 0.0714 | 0.321 |
| 73 | 9.52 | 0.1918 | 0.5373 | 1.0864 | 0.0313 | 0.280 |
| 74 | 9.95 | 0.1651 | 0.4555 | 0.9167 | 0.1921 | 0.246 |
| 75 | 9.96 | 0.1531 | 0.4183 | 0.8433 | 0.1379 | 0.286 |
| 76 | 10.02 | 0.1224 | 0.3744 | 0.7713 | 0.0259 | 0.398 |
| 77 | 10.05 | 0.1918 | 0.4881 | 0.9744 | 0.0409 | 0.301 |
| 78 | 10.10 | 0.1540 | 0.4249 | 0.8562 | 0.1332 | 0.285 |
| 79 | 10.11 | 0.1436 | 0.4148 | 0.8477 | 0.0782 | 0.323 |
| 80 | 10.19 | 0.1504 | 0.4193 | 0.8469 | 0.1299 | 0.290 |
| 81 | 10.30 | 0.1377 | 0.3999 | 0.8193 | 0.0299 | 0.370 |
| 82 | 10.50 | 0.1116 | 0.3666 | 0.7602 | 0.0333 | 0.398 |
| 83 | 10.56 | 0.1878 | 0.5298 | 1.0738 | 0.0199 | 0.289 |
| 84 | 10.58 | 0.1165 | 0.3450 | 0.7080 | 0.0460 | 0.407 |
| 85 | 10.79 | 0.0939 | 0.2784 | 0.5705 | 0.0411 | 0.498 |
| 86 | 10.95 | 0.2938 | 0.7201 | 1.4221 | 0.0111 | 0.218 |
| 87 | 10.97 | 0.1208 | 0.3597 | 0.7371 | 0.0065 | 0.435 |
| 88 | 11.07 | 0.1118 | 0.3289 | 0.6750 | 0.0469 | 0.424 |
| 89 | 11.16 | 0.1183 | 0.3489 | 0.7151 | 0.0554 | 0.394 |
| 90 | 11.38 | 0.1356 | 0.3936 | 0.8076 | 0.0953 | 0.326 |
| 91 | 11.38 | 0.1519 | 0.4153 | 0.8444 | 0.0742 | 0.325 |
| 92 | 11.66 | 0.1063 | 0.3156 | 0.6624 | 0.0613 | 0.422 |
| 93 | 11.76 | 0.1171 | 0.3122 | 0.6272 | 0.0164 | 0.484 |
| 94 | 11.88 | 0.1718 | 0.4383 | 0.8795 | 0.0326 | 0.338 |
| 95 | 12.00 | 0.5229 | 1.2088 | 2.3536 | 0.0276 | 0.129 |
| 96 | 12.05 | 0.3955 | 0.9342 | 1.8345 | 0.0700 | 0.158 |
| 97 | 12.13 | 0.2519 | 0.6137 | 1.2148 | 0.0823 | 0.229 |
| 98 | 12.26 | 0.1383 | 0.3634 | 0.7268 | 0.0093 | 0.427 |
| 99 | 12.38 | 0.1455 | 0.3857 | 0.7726 | 0.0140 | 0.398 |
| 100 | 12.38 | 0.1334 | 0.3561 | 0.7144 | 0.0142 | 0.430 |
| 101 | 12.88 | 0.1449 | 0.3737 | 0.7448 | 0.0949 | 0.340 |
| 102 | 12.91 | 0.1748 | 0.4371 | 0.8652 | 0.1493 | 0.271 |
| 103 | 13.00 | 0.2465 | 0.6178 | 1.2210 | 0.1183 | 0.216 |
| 104 | 13.03 | 0.2489 | 0.6211 | 1.2273 | 0.0974 | 0.221 |
| 105 | 13.48 | 0.1891 | 0.4277 | 0.8324 | 0.0228 | 0.353 |
| 106 | 13.76 | 0.1464 | 0.3528 | 0.6945 | 0.0172 | 0.430 |
| 107 | 13.92 | 0.1731 | 0.3905 | 0.7585 | 0.0208 | 0.387 |
| 108 | 13.98 | 0.1962 | 0.4272 | 0.8235 | 0.0232 | 0.353 |
| 109 | 14.32 | 0.2345 | 0.5152 | 0.9965 | 0.0958 | 0.260 |
| 110 | 14.34 | 0.2215 | 0.4895 | 0.9458 | 0.1837 | 0.236 |
| 111 | 14.50 | 0.2224 | 0.5016 | 0.9731 | 0.0513 | 0.288 |
| 112 | 14.82 | 0.1565 | 0.3511 | 0.6808 | 0.0263 | 0.422 |
| 113 | 14.82 | 0.1890 | 0.4303 | 0.8367 | 0.0601 | 0.325 |
| 114 | 14.96 | 0.2489 | 0.5286 | 1.0104 | 0.0523 | 0.274 |
| 115 | 15.10 | 0.1630 | 0.3593 | 0.6945 | 0.0597 | 0.380 |
| 116 | 15.16 | 0.2131 | 0.4671 | 0.9011 | 0.0464 | 0.310 |
| 117 | 15.36 | 0.2072 | 0.4537 | 0.8759 | 0.1044 | 0.285 |
| 118 | 15.40 | 0.2219 | 0.4717 | 0.9024 | 0.0248 | 0.321 |
| 119 | 15.65 | 0.2127 | 0.4306 | 0.8140 | 0.0118 | 0.360 |
| 120 | 15.75 | 0.4048 | 0.7725 | 1.4429 | 0.0454 | 0.195 |
| 121 | 15.97 | 0.2957 | 0.5721 | 1.0722 | 0.0128 | 0.272 |
| 122 | 16.06 | 0.1961 | 0.3964 | 0.7509 | 0.0593 | 0.349 |
| 123 | 16.16 | 0.2016 | 0.4011 | 0.7563 | 0.0374 | 0.363 |
| 124 | 16.18 | 0.2293 | 0.4532 | 0.8523 | 0.0125 | 0.342 |
| 125 | 17.17 | 0.2952 | 0.5347 | 0.9851 | 0.0287 | 0.282 |
| 126 | 17.31 | 0.2770 | 0.5085 | 0.9385 | 0.0362 | 0.292 |
| 127 | 17.55 | 0.2176 | 0.4010 | 0.7407 | 0.0118 | 0.386 |
| 128 | 17.57 | 0.2041 | 0.3778 | 0.6984 | 0.0117 | 0.409 |
| 129 | 18.08 | 0.1965 | 0.3634 | 0.6717 | 0.0043 | 0.433 |
| 130 | 18.46 | 0.2934 | 0.5198 | 0.9512 | 0.0175 | 0.296 |
| 131 | 18.56 | 0.2720 | 0.4796 | 0.8760 | 0.0166 | 0.321 |
| 132 | 18.58 | 0.3439 | 0.6142 | 1.1250 | 0.0167 | 0.252 |
| 133 | 21.33 | 0.0226 | 0.0414 | 0.0785 | 0.0031 | 3.58 |
| 134 | 21.42 | 0.0215 | 0.0395 | 0.0752 | 0.0107 | 3.17 |
| 135 | 21.43 | 0.0512 | 0.0826 | 0.1502 | 0.0375 | 1.33 |
| 136 | 21.50 | 0.0509 | 0.0811 | 0.1472 | 0.0434 | 1.28 |
| 137 | 21.57 | 0.0346 | 0.0578 | 0.1070 | 0.0342 | 1.73 |
| 138 | 21.63 | 0.0174 | 0.0326 | 0.0632 | 0.0128 | 3.50 |
| 139 | 21.68 | 0.0483 | 0.0768 | 0.1395 | 0.0185 | 1.67 |
| 140 | 21.74 | 0.0149 | 0.0288 | 0.0570 | 0.0008 | 5.37 |
| 141 | 22.92 | 0.1490 | 0.2168 | 0.3810 | 0.0000 | 0.734 |
| 142 | 22.97 | 0.1229 | 0.1789 | 0.3143 | 0.0386 | 0.732 |
| 143 | 23.00 | 0.0876 | 0.1305 | 0.2325 | 0.0528 | 0.869 |
| 144 | 23.03 | 0.0808 | 0.1237 | 0.2227 | 0.0245 | 1.07 |
| 145 | 23.04 | 0.0855 | 0.1280 | 0.2275 | 0.0444 | 0.923 |
| 146 | 23.05 | 0.0695 | 0.1068 | 0.1935 | 0.0560 | 0.978 |
| 147 | 23.08 | 0.0773 | 0.1178 | 0.2116 | 0.0344 | 1.05 |
| 148 | 23.18 | 0.1097 | 0.1620 | 0.2859 | 0.0053 | 0.951 |
| 149 | 25.08 | 0.0104 | 0.0193 | 0.0351 | 0.0000 | 8.23 |
| 150 | 25.09 | 0.0084 | 0.0160 | 0.0292 | 0.0063 | 7.16 |
| 151 | 25.13 | 0.0095 | 0.0176 | 0.0321 | 0.0205 | 4.17 |
| 152 | 25.14 | 0.0106 | 0.0200 | 0.0365 | 0.0241 | 3.61 |
| 153 | 25.64 | 0.0100 | 0.0187 | 0.0342 | 0.0568 | 2.11 |
| 154 | 25.65 | 0.0086 | 0.0164 | 0.0305 | 0.0532 | 2.28 |
| 155 | 25.67 | 0.0103 | 0.0187 | 0.0342 | 0.0310 | 3.20 |
| 156 | 25.67 | 0.0093 | 0.0171 | 0.0313 | 0.0177 | 4.57 |
| 157 | 33.21 | 0.0293 | 0.0685 | 0.1596 | the rule fails | none |
| 158 | 33.22 | 0.0259 | 0.0704 | 0.1720 | the rule fails | none |
| 159 | 33.25 | 0.0323 | 0.0631 | 0.1363 | the rule fails | none |
| 160 | 33.26 | 0.0304 | 0.0712 | 0.1651 | 0.2015 | 0.584 |
| 161 | 33.30 | 0.0427 | 0.0766 | 0.1579 | 0.3077 | 0.414 |
| 162 | 33.31 | 0.0449 | 0.0886 | 0.1918 | the rule fails | none |
| 163 | 33.35 | 0.0355 | 0.0746 | 0.1668 | the rule fails | none |
| 164 | 33.35 | 0.0360 | 0.0695 | 0.1491 | the rule fails | none |
| 165 | 42.15 | 0.0395 | 0.0648 | 0.1128 | 0.0065 | 2.23 |
| 166 | 42.34 | 0.0609 | 0.0907 | 0.1507 | 0.0175 | 1.47 |
| 167 | 42.45 | 0.0673 | 0.1032 | 0.1739 | 0.0181 | 1.31 |
| 168 | 42.66 | 0.1024 | 0.1435 | 0.2314 | 0.0101 | 1.04 |
| 169 | 43.06 | 0.0696 | 0.1036 | 0.1730 | 0.0077 | 1.43 |
| 170 | 43.14 | 0.0816 | 0.1196 | 0.1977 | 0.0155 | 1.18 |
| 171 | 43.19 | 0.1083 | 0.1444 | 0.2262 | 0.0284 | 0.921 |
| 172 | 43.24 | 0.0796 | 0.1083 | 0.1717 | 0.0190 | 1.25 |
| 173 | 43.38 | 0.0916 | 0.1210 | 0.1884 | 0.0226 | 1.11 |
| 174 | 43.69 | 0.0482 | 0.0675 | 0.1084 | 0.0182 | 1.86 |
| 175 | 43.77 | 0.0504 | 0.0654 | 0.1005 | 0.0201 | 1.86 |
| 176 | 44.02 | 0.0799 | 0.1072 | 0.1680 | 0.0087 | 1.37 |
| 177 | 44.27 | 0.0917 | 0.1207 | 0.1873 | 0.0269 | 1.08 |
| 178 | 45.55 | 0.0468 | 0.0730 | 0.1209 | 0.0029 | 2.10 |
| 179 | 45.81 | 0.0597 | 0.1098 | 0.1926 | 0.0020 | 1.42 |
| 180 | 47.13 | 0.1357 | 0.2377 | 0.4092 | 0.0000 | 0.670 |

Over the whole mesh at 300 K, with the branches numbered by frequency and the means weighted by heat capacity:

| Branch | Mean THz | Heat capacity (kJ/(m³ K)) | Mean speed (km/s) | Mean width (THz) | Particle conductivity (mW/(m K)) |
| --- | --- | --- | --- | --- | --- |
| 1 | 1.74 | 23.6 | 2.358 | 0.0963 | 121.5 |
| 2 | 2.02 | 23.6 | 2.454 | 0.0891 | 150.2 |
| 3 | 2.27 | 23.5 | 2.200 | 0.1082 | 77.7 |
| 4 | 2.52 | 23.9 | 2.078 | 0.1173 | 121.2 |
| 5 | 2.77 | 23.8 | 1.434 | 0.1143 | 30.4 |
| 6 | 2.93 | 23.8 | 1.345 | 0.1162 | 28.6 |
| 7 | 3.07 | 23.7 | 1.196 | 0.1094 | 25.0 |
| 8 | 3.18 | 23.7 | 1.198 | 0.1138 | 22.2 |
| 9 | 3.30 | 23.6 | 0.807 | 0.1102 | 10.5 |
| 10 | 3.37 | 23.6 | 0.648 | 0.1070 | 6.8 |
| 11 | 3.45 | 23.6 | 0.748 | 0.1339 | 9.8 |
| 12 | 3.54 | 23.6 | 0.751 | 0.1153 | 8.6 |
| 13 | 3.64 | 23.5 | 0.667 | 0.1034 | 7.2 |
| 14 | 3.71 | 23.5 | 0.735 | 0.1139 | 8.4 |
| 15 | 3.80 | 23.5 | 0.569 | 0.1229 | 4.3 |
| 16 | 3.86 | 23.4 | 0.529 | 0.1192 | 3.9 |
| 17 | 3.93 | 23.4 | 0.737 | 0.1191 | 7.3 |
| 18 | 4.01 | 23.4 | 0.564 | 0.1057 | 5.0 |
| 19 | 4.07 | 23.4 | 0.573 | 0.1167 | 5.7 |
| 20 | 4.15 | 23.3 | 0.889 | 0.1314 | 11.7 |
| 21 | 4.24 | 23.3 | 0.718 | 0.1232 | 7.9 |
| 22 | 4.30 | 23.3 | 0.624 | 0.1222 | 4.8 |
| 23 | 4.36 | 23.2 | 0.548 | 0.1334 | 4.4 |
| 24 | 4.44 | 23.2 | 0.624 | 0.1298 | 5.4 |
| 25 | 4.55 | 23.2 | 0.580 | 0.1250 | 4.3 |
| 26 | 4.62 | 23.1 | 0.503 | 0.1275 | 4.0 |
| 27 | 4.70 | 23.1 | 0.475 | 0.1317 | 2.9 |
| 28 | 4.76 | 23.1 | 0.530 | 0.1362 | 3.6 |
| 29 | 4.82 | 23.0 | 0.475 | 0.1423 | 3.2 |
| 30 | 4.90 | 23.0 | 0.493 | 0.1444 | 2.6 |
| 31 | 4.96 | 23.0 | 0.502 | 0.1470 | 2.7 |
| 32 | 5.02 | 22.9 | 0.686 | 0.1593 | 4.8 |
| 33 | 5.08 | 22.9 | 0.504 | 0.1387 | 2.7 |
| 34 | 5.14 | 22.9 | 0.505 | 0.1600 | 2.4 |
| 35 | 5.21 | 22.8 | 0.652 | 0.1668 | 3.7 |
| 36 | 5.28 | 22.8 | 0.630 | 0.1689 | 3.6 |
| 37 | 5.36 | 22.8 | 0.663 | 0.1797 | 3.7 |
| 38 | 5.42 | 22.7 | 0.701 | 0.1735 | 4.5 |
| 39 | 5.50 | 22.7 | 0.673 | 0.2124 | 3.1 |
| 40 | 5.58 | 22.7 | 0.596 | 0.1955 | 3.0 |
| 41 | 5.67 | 22.6 | 0.652 | 0.2000 | 3.7 |
| 42 | 5.75 | 22.6 | 0.513 | 0.1785 | 2.2 |
| 43 | 5.81 | 22.5 | 0.684 | 0.1919 | 3.9 |
| 44 | 5.87 | 22.5 | 0.620 | 0.2031 | 3.8 |
| 45 | 5.95 | 22.4 | 0.740 | 0.2218 | 4.7 |
| 46 | 6.02 | 22.4 | 0.675 | 0.1932 | 3.9 |
| 47 | 6.09 | 22.4 | 0.500 | 0.1867 | 2.8 |
| 48 | 6.15 | 22.3 | 0.534 | 0.1965 | 3.6 |
| 49 | 6.21 | 22.3 | 0.750 | 0.2040 | 6.7 |
| 50 | 6.29 | 22.3 | 0.605 | 0.2032 | 3.2 |
| 51 | 6.38 | 22.2 | 0.663 | 0.2292 | 3.0 |
| 52 | 6.46 | 22.2 | 0.654 | 0.2510 | 2.9 |
| 53 | 6.61 | 22.1 | 0.843 | 0.2644 | 3.9 |
| 54 | 6.73 | 22.0 | 0.991 | 0.2915 | 5.1 |
| 55 | 6.86 | 21.9 | 1.303 | 0.2762 | 10.3 |
| 56 | 7.03 | 21.8 | 0.986 | 0.2806 | 6.1 |
| 57 | 7.19 | 21.7 | 1.258 | 0.3559 | 7.1 |
| 58 | 7.37 | 21.6 | 1.466 | 0.3698 | 7.9 |
| 59 | 7.55 | 21.5 | 0.921 | 0.2864 | 4.4 |
| 60 | 7.68 | 21.4 | 1.691 | 0.4753 | 11.7 |
| 61 | 7.82 | 21.3 | 1.662 | 0.4067 | 21.8 |
| 62 | 8.15 | 21.0 | 2.359 | 0.4136 | 22.5 |
| 63 | 8.46 | 20.8 | 1.313 | 0.5278 | 7.7 |
| 64 | 8.67 | 20.7 | 0.938 | 0.6352 | 2.4 |
| 65 | 8.84 | 20.5 | 0.940 | 0.5978 | 5.9 |
| 66 | 8.95 | 20.5 | 0.614 | 0.5982 | 1.0 |
| 67 | 9.05 | 20.4 | 0.814 | 0.5703 | 1.8 |
| 68 | 9.12 | 20.3 | 0.654 | 0.5307 | 1.5 |
| 69 | 9.22 | 20.2 | 0.694 | 0.5672 | 1.3 |
| 70 | 9.33 | 20.2 | 0.685 | 0.5262 | 1.3 |
| 71 | 9.43 | 20.1 | 0.506 | 0.5253 | 0.9 |
| 72 | 9.54 | 20.0 | 0.687 | 0.4768 | 1.7 |
| 73 | 9.66 | 19.9 | 0.795 | 0.4669 | 2.3 |
| 74 | 9.79 | 19.8 | 0.749 | 0.4950 | 1.5 |
| 75 | 9.91 | 19.7 | 0.616 | 0.5513 | 1.2 |
| 76 | 9.99 | 19.6 | 0.805 | 0.5486 | 2.2 |
| 77 | 10.10 | 19.5 | 0.651 | 0.4973 | 1.3 |
| 78 | 10.20 | 19.5 | 0.614 | 0.5007 | 1.1 |
| 79 | 10.28 | 19.4 | 0.529 | 0.4997 | 0.8 |
| 80 | 10.37 | 19.3 | 0.674 | 0.4848 | 1.3 |
| 81 | 10.47 | 19.3 | 0.603 | 0.4864 | 1.0 |
| 82 | 10.54 | 19.2 | 0.634 | 0.4919 | 0.9 |
| 83 | 10.64 | 19.1 | 0.575 | 0.4549 | 0.9 |
| 84 | 10.74 | 19.0 | 0.545 | 0.4774 | 0.9 |
| 85 | 10.83 | 19.0 | 0.542 | 0.4615 | 0.8 |
| 86 | 10.92 | 18.9 | 0.494 | 0.4997 | 0.6 |
| 87 | 11.02 | 18.8 | 0.495 | 0.5183 | 0.6 |
| 88 | 11.12 | 18.7 | 0.666 | 0.4710 | 1.2 |
| 89 | 11.25 | 18.6 | 0.603 | 0.5024 | 0.9 |
| 90 | 11.38 | 18.5 | 0.741 | 0.5275 | 1.2 |
| 91 | 11.51 | 18.4 | 0.800 | 0.5099 | 1.6 |
| 92 | 11.62 | 18.3 | 0.791 | 0.5193 | 1.4 |
| 93 | 11.72 | 18.2 | 0.649 | 0.4628 | 1.1 |
| 94 | 11.81 | 18.1 | 0.746 | 0.5281 | 1.3 |
| 95 | 11.94 | 18.0 | 0.772 | 0.5366 | 1.5 |
| 96 | 12.06 | 17.9 | 0.988 | 0.5405 | 2.5 |
| 97 | 12.14 | 17.8 | 0.874 | 0.5532 | 2.0 |
| 98 | 12.29 | 17.7 | 1.008 | 0.4531 | 3.0 |
| 99 | 12.48 | 17.5 | 0.952 | 0.4797 | 2.3 |
| 100 | 12.62 | 17.4 | 0.774 | 0.4785 | 1.5 |
| 101 | 12.77 | 17.3 | 1.027 | 0.5049 | 3.4 |
| 102 | 12.95 | 17.1 | 0.937 | 0.5575 | 2.1 |
| 103 | 13.06 | 17.0 | 1.071 | 0.5375 | 2.9 |
| 104 | 13.18 | 16.9 | 1.342 | 0.5506 | 3.8 |
| 105 | 13.36 | 16.8 | 1.244 | 0.5084 | 3.6 |
| 106 | 13.66 | 16.5 | 1.359 | 0.4806 | 3.7 |
| 107 | 13.92 | 16.3 | 1.509 | 0.4774 | 5.1 |
| 108 | 14.14 | 16.1 | 1.099 | 0.5020 | 3.0 |
| 109 | 14.29 | 15.9 | 0.577 | 0.5369 | 1.0 |
| 110 | 14.38 | 15.8 | 0.495 | 0.5367 | 0.6 |
| 111 | 14.51 | 15.7 | 0.919 | 0.4769 | 1.9 |
| 112 | 14.64 | 15.6 | 0.607 | 0.5011 | 0.8 |
| 113 | 14.74 | 15.5 | 0.806 | 0.5170 | 1.3 |
| 114 | 14.91 | 15.4 | 0.805 | 0.5836 | 1.4 |
| 115 | 15.05 | 15.3 | 0.438 | 0.6416 | 0.5 |
| 116 | 15.14 | 15.2 | 0.606 | 0.6237 | 0.6 |
| 117 | 15.27 | 15.0 | 0.643 | 0.6114 | 0.8 |
| 118 | 15.37 | 15.0 | 0.583 | 0.6067 | 0.7 |
| 119 | 15.51 | 14.8 | 0.796 | 0.5560 | 1.4 |
| 120 | 15.65 | 14.7 | 1.029 | 0.5455 | 1.9 |
| 121 | 15.81 | 14.6 | 0.833 | 0.5607 | 1.4 |
| 122 | 15.96 | 14.4 | 0.876 | 0.5291 | 1.6 |
| 123 | 16.21 | 14.2 | 1.038 | 0.4576 | 2.4 |
| 124 | 16.45 | 14.0 | 1.492 | 0.4776 | 4.4 |
| 125 | 16.91 | 13.6 | 1.361 | 0.4550 | 3.7 |
| 126 | 17.14 | 13.4 | 1.288 | 0.4390 | 3.4 |
| 127 | 17.51 | 13.1 | 1.852 | 0.4569 | 6.2 |
| 128 | 17.80 | 12.8 | 1.483 | 0.4694 | 3.9 |
| 129 | 18.39 | 12.3 | 1.676 | 0.5336 | 3.9 |
| 130 | 18.66 | 12.1 | 1.929 | 0.6074 | 4.4 |
| 131 | 19.19 | 11.6 | 1.258 | 0.6965 | 1.8 |
| 132 | 19.44 | 11.4 | 1.933 | 0.8040 | 6.6 |
| 133 | 21.39 | 9.9 | 0.151 | 0.0737 | 0.2 |
| 134 | 21.43 | 9.9 | 0.150 | 0.0862 | 0.2 |
| 135 | 21.47 | 9.8 | 0.123 | 0.0744 | 0.2 |
| 136 | 21.51 | 9.8 | 0.132 | 0.0923 | 0.1 |
| 137 | 21.56 | 9.8 | 0.142 | 0.0819 | 0.2 |
| 138 | 21.59 | 9.7 | 0.125 | 0.0678 | 0.2 |
| 139 | 21.64 | 9.7 | 0.185 | 0.0934 | 0.2 |
| 140 | 21.68 | 9.7 | 0.176 | 0.0662 | 0.3 |
| 141 | 22.93 | 8.8 | 0.026 | 0.3525 | 0.0 |
| 142 | 22.96 | 8.7 | 0.046 | 0.2188 | 0.0 |
| 143 | 23.00 | 8.7 | 0.051 | 0.2085 | 0.0 |
| 144 | 23.01 | 8.7 | 0.049 | 0.1956 | 0.0 |
| 145 | 23.04 | 8.7 | 0.073 | 0.1832 | 0.0 |
| 146 | 23.07 | 8.7 | 0.054 | 0.1770 | 0.0 |
| 147 | 23.11 | 8.6 | 0.069 | 0.1590 | 0.0 |
| 148 | 23.16 | 8.6 | 0.068 | 0.1732 | 0.0 |
| 149 | 25.21 | 7.2 | 0.388 | 0.0428 | 1.5 |
| 150 | 25.22 | 7.2 | 0.387 | 0.0443 | 1.6 |
| 151 | 25.27 | 7.2 | 0.417 | 0.0365 | 2.2 |
| 152 | 25.34 | 7.1 | 0.492 | 0.0378 | 3.3 |
| 153 | 25.57 | 7.0 | 0.251 | 0.0598 | 0.7 |
| 154 | 25.58 | 7.0 | 0.238 | 0.0619 | 0.5 |
| 155 | 25.61 | 7.0 | 0.200 | 0.0642 | 0.3 |
| 156 | 25.63 | 7.0 | 0.156 | 0.0584 | 0.2 |
| 157 | 33.21 | 3.4 | 0.041 | the rule fails | 0.0 |
| 158 | 33.22 | 3.4 | 0.038 | the rule fails | 0.0 |
| 159 | 33.24 | 3.4 | 0.049 | the rule fails | 0.0 |
| 160 | 33.25 | 3.4 | 0.051 | 0.5854 | 0.0 |
| 161 | 33.31 | 3.4 | 0.056 | 0.6595 | 0.0 |
| 162 | 33.32 | 3.4 | 0.042 | the rule fails | 0.0 |
| 163 | 33.35 | 3.4 | 0.036 | the rule fails | 0.0 |
| 164 | 33.36 | 3.3 | 0.056 | the rule fails | 0.0 |
| 165 | 42.32 | 1.3 | 0.598 | 0.1049 | 0.3 |
| 166 | 42.43 | 1.3 | 0.581 | 0.1178 | 0.2 |
| 167 | 42.72 | 1.2 | 0.754 | 0.1307 | 0.3 |
| 168 | 42.89 | 1.2 | 0.771 | 0.1453 | 0.4 |
| 169 | 43.15 | 1.2 | 0.816 | 0.1625 | 0.3 |
| 170 | 43.26 | 1.1 | 0.696 | 0.1364 | 0.3 |
| 171 | 43.37 | 1.1 | 0.745 | 0.1137 | 0.4 |
| 172 | 43.47 | 1.1 | 0.726 | 0.1078 | 0.4 |
| 173 | 43.69 | 1.1 | 0.966 | 0.1037 | 0.7 |
| 174 | 43.80 | 1.1 | 1.206 | 0.1087 | 1.0 |
| 175 | 44.03 | 1.0 | 1.211 | 0.1074 | 1.0 |
| 176 | 44.24 | 1.0 | 1.388 | 0.1021 | 1.5 |
| 177 | 44.72 | 1.0 | 2.416 | 0.1307 | 2.8 |
| 178 | 45.04 | 0.9 | 2.013 | 0.0950 | 2.9 |
| 179 | 45.72 | 0.9 | 2.785 | 0.1278 | 3.4 |
| 180 | 46.48 | 0.8 | 2.151 | 0.1951 | 1.5 |

The heat capacity comes to 2.87 MJ/(m³ K), and the last column to 1.07 W/(m K). The mean mode moves at 0.82 km/s and has a width of 0.32 THz, against a mean spacing between branches of 47.13/180 = 0.26 THz. Weighted by the particle conductivity, the median speed is 2.29 km/s, the median lifetime 1.6 ps and the median mean free path 3.0 nm.

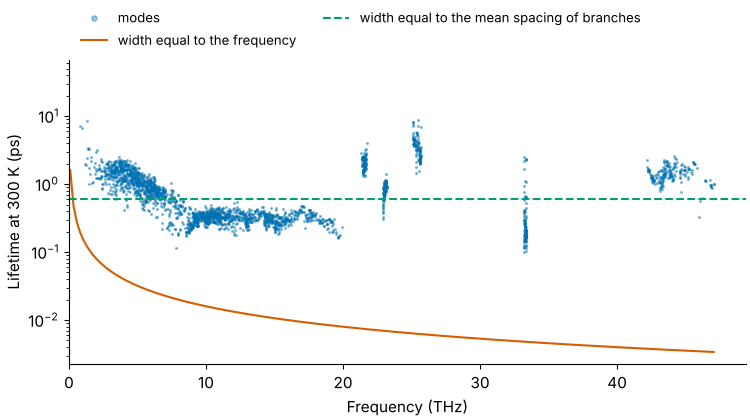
The lifetimes at 300 K of 2,500 modes of ordering F1-1, picked at random from the mesh's distinct wave vectors. Modes below the dashed line overlap their neighbours, as do some above it where branches crowd. Below the solid line a mode would hardly oscillate, and none of those drawn lies there. The short lifetimes in flat branches from 33.2 THz up are probably artefacts of the rule for isotopes, which fails there.

#### The conductivity

Conductivities are in W/(m K). x, y and z are the Cartesian axes in which the conventional cell's unit vectors are a = (1.000, 0.000, 0.000), b = (0.002, 1.000, 0.000), c = (0.136, 0.094, 0.986).

| T (K) | xx | yy | zz | yz | xz | xy | Mean as particles | Mean between branches | Mean in total | Width ÷ frequency, capped at 100%, mean by heat capacity |
| --- | --- | --- | --- | --- | --- | --- | --- | --- | --- | --- |
| 50 | 13.592 | 9.788 | 12.666 | 1.818 | −0.418 | 0.384 | 11.951 | 0.065 | 12.015 | 0.2% |
| 100 | 4.782 | 3.527 | 3.506 | 0.355 | −0.069 | 0.191 | 3.576 | 0.362 | 3.938 | 0.9% |
| 150 | 3.439 | 2.636 | 2.111 | 0.155 | −0.037 | 0.191 | 2.125 | 0.604 | 2.729 | 1.7% |
| 200 | 2.949 | 2.339 | 1.647 | 0.095 | −0.026 | 0.181 | 1.556 | 0.756 | 2.312 | 2.3% |
| 300 | 2.525 | 2.088 | 1.316 | 0.058 | −0.017 | 0.156 | 1.067 | 0.910 | 1.977 | 3.4% |
| 400 | 2.335 | 1.967 | 1.199 | 0.049 | −0.013 | 0.134 | 0.855 | 0.978 | 1.834 | 4.4% |
| 500 | 2.222 | 1.893 | 1.145 | 0.048 | −0.011 | 0.117 | 0.739 | 1.014 | 1.753 | 5.4% |
| 600 | 2.133 | 1.837 | 1.116 | 0.047 | −0.009 | 0.104 | 0.660 | 1.035 | 1.695 | 6.3% |
| 750 | 2.015 | 1.767 | 1.092 | 0.046 | −0.008 | 0.089 | 0.574 | 1.051 | 1.625 | 7.6% |
| 900 | 1.906 | 1.708 | 1.078 | 0.045 | −0.006 | 0.078 | 0.507 | 1.057 | 1.564 | 9.0% |

At 300 K the principal values are 1.31, 2.04 and 2.58, and the terms between branches give 46% of the mean. From 300 to 600 K the mean goes as T to the power −0.22, where particles with a classical heat capacity would give −1. The value at 50 K hangs on few modes, and is the least sure.

With the heat capacity C, the mean conductivity gives the diffusivity κ/C, which sets how fast a change of temperature spreads, and the effusivity √(κC), which sets how much heat a surface takes up.

| T (K) | κ (W/(m K)) | C (MJ/(m³ K)) | Diffusivity (mm²/s) | Effusivity (W √s/(m² K)) |
| --- | --- | --- | --- | --- |
| 100 | 3.94 | 1.14 | 3.46 | 2120 |
| 300 | 1.98 | 2.87 | 0.689 | 2380 |
| 600 | 1.70 | 3.73 | 0.455 | 2510 |

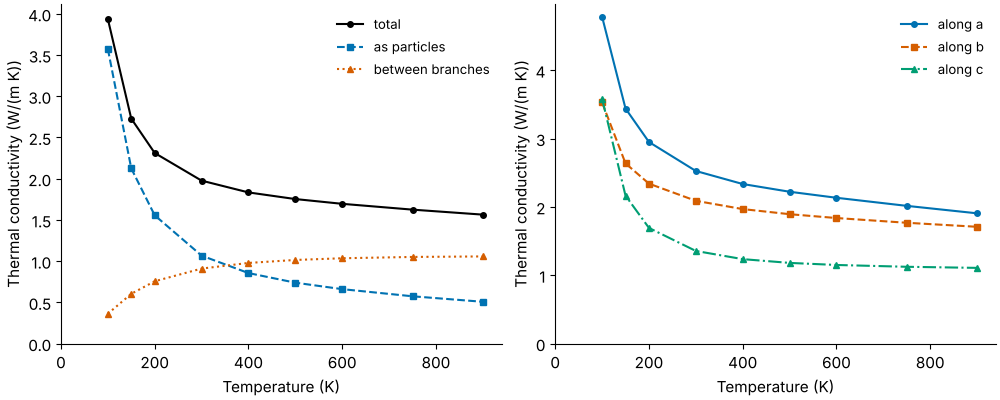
The lattice's thermal conductivity of ordering F1-1, from the first run (on a mesh, with Lorentzian lines), as the mean over directions with its two parts (left), and in total along the conventional cell's axes (right).

#### Which phonons carry it

| Frequency (THz) | Particle conductivity at 300 K (mW/(m K)) |
| --- | --- |
| 0.00 to 2.36 | 407.2 |
| 2.36 to 4.71 | 291.3 |
| 4.71 to 7.07 | 119.6 |
| 7.07 to 9.43 | 93.9 |
| 9.43 to 11.78 | 27.7 |
| 11.78 to 14.14 | 40.6 |
| 14.14 to 16.50 | 21.0 |
| 16.50 to 18.85 | 27.4 |
| 18.85 to 21.21 | 8.8 |
| 21.21 to 23.57 | 1.6 |
| 23.57 to 25.92 | 10.5 |
| 25.92 to 28.28 | 0.0 |
| 28.28 to 30.64 | 0.0 |
| 30.64 to 32.99 | 0.0 |
| 32.99 to 35.35 | 0.0 |
| 35.35 to 37.71 | 0.0 |
| 37.71 to 40.06 | 0.0 |
| 40.06 to 42.42 | 0.2 |
| 42.42 to 44.78 | 9.4 |
| 44.78 to 47.13 | 8.0 |

| Mean free path up to (nm) | Share of the particle conductivity |
| --- | --- |
| 0.24 | 1.7% |
| 0.48 | 8.0% |
| 0.96 | 23.3% |
| 1.9 | 38.0% |
| 3.9 | 59.0% |
| 7.7 | 76.1% |
| 15 | 85.2% |
| 31 | 90.1% |

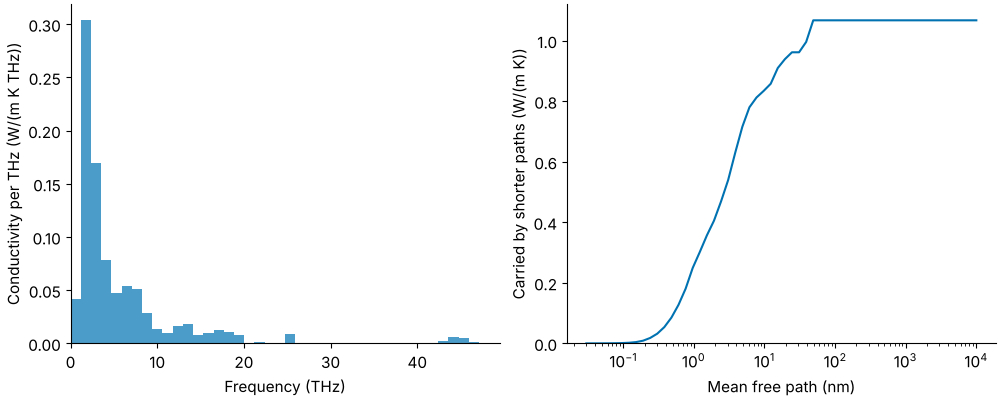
Which phonons of ordering F1-1 carry the particle part of the conductivity at 300 K, by frequency (left) and accumulated over mean free path (right). Half of it comes from under 3.0 THz, and half from paths shorter than 3.0 nm.

Walls a distance L apart add a rate of about v/L to each mode. This is the mean conductivity with them, taking the terms between branches as unchanged, beside that of an isotopically pure crystal.

| T (K) | Large crystal | L = 10 nm | L = 30 nm | L = 100 nm | L = 1,000 nm | No isotopes |
| --- | --- | --- | --- | --- | --- | --- |
| 100 | 3.94 | 1.55 | 2.25 | 2.97 | 3.76 | 3.97 |
| 300 | 1.98 | 1.66 | 1.81 | 1.91 | 1.97 | 2.00 |
| 600 | 1.70 | 1.58 | 1.64 | 1.68 | 1.69 | 1.72 |

#### Convergence

At 300 K, as means over directions in W/(m K):

| Run | Wave vectors | Range of the constants (Å) | As particles | Between branches | Total |
| --- | --- | --- | --- | --- | --- |
| Main | 60 | 4.43 | 1.067 | 0.910 | 1.977 |
| Coarser mesh | 24 | 4.43 | 0.801 | 1.013 | 1.814 |
| Coarser mesh and shorter range | 24 | 3.63 | 0.780 | 1.007 | 1.787 |

The bar below also uses the test against r²SCAN+rVV10 that was made for the thermal expansion, in which the potential's harmonic forces were 0.98 times DFT's, and its anharmonic ones 0.95 times.

The runs' differences give an error bar on the mean at 300 K. Where the finer mesh gives more, what a mesh misses is taken to go as its spacing. The particle part goes as the harmonic constants to the power 3.5, over the square of the cubic ones, and the coherence roughly as the root of the harmonic ones. Scaling each set to match DFT's forces gives the last two rows.

| Source | Arithmetic | Change (W/(m K)) |
| --- | --- | --- |
| Mesh, carried on to an endless one | (1.977 − 1.814)/(∛(60/24) − 1) | 0.456 |
| Range of the constants | 1.787 − 1.814 | −0.027 |
| The potential against DFT, in the particle part | 1.067 × (0.95²/0.98^3.5 − 1) | −0.033 |
| The potential against DFT, in the coherence | 0.910 × (1/√0.98 − 1) | 0.009 |

The root of the sum of their squares is 0.458 W/(m K).

A finite mesh misses the longest sound waves, and relaxation times treat collisions that keep the crystal momentum as if they resisted the flow. Both tend to make the value too low, and leaving out four-phonon scattering and defects makes it too high.

### Ordering F1-4

The structure (60 atoms in the primitive cell) is at rest in the potential, and its harmonic constants come from a supercell of 3420 atoms.

#### How anharmonic it is

Six supercells were drawn at each temperature from the harmonic phonons' own distribution of displacements, with zero-point motion and without modes under 0.3 THz. The measure is the rms of the force that the harmonic constants miss, over the rms of the whole force. The test's supercell is smaller than the phonons', and has harmonic constants of its own. Perturbation theory is taken here to be rough where that passes 0.4.

| T (K) | All atoms | Li | N | O | Mg |
| --- | --- | --- | --- | --- | --- |
| 100 | 0.225 | 0.266 | 0.208 | 0.238 | 0.206 |
| 300 | 0.287 | 0.354 | 0.221 | 0.333 | 0.223 |
| 600 | 0.410 | 0.512 | 0.272 | 0.479 | 0.288 |

#### Third-order force constants

Each atom of the primitive cell was moved by ±0.03 Å along each axis, together with each atom within 4.46 Å of it, in a supercell of 240 atoms. That took 82,152 supercells. From the force F on a third atom, Φ = −[F(+,+) − F(+,−) − F(−,+) + F(−,−)]/(4h²), where h is the step. The constants were kept for the 42,000 ordered sets of three atoms, the first in the primitive cell, that all lie within that range of one another. They should not depend on the order of the three, and averaging over the orders changed them by 0.29%. They should also sum to zero over any one atom, since moving the whole crystal costs nothing. The cut-off breaks that rule slightly, and restoring it changed them by 0.42%.

#### Widths

A mode decays into two others, or merges with one, at a rate given by the golden rule, and its width is that rate over 2π. The sum runs over a mesh of 60 wave vectors, of which 31 are distinct, with tetrahedra for the conservation of energy. Natural isotopes add a width that doesn't depend on temperature. Widths here are full widths in THz, and a lifetime is τ = 1/(2π × width). These are the optical modes at Γ. The rule fails for a mode that is wider than its frequency, and overstates the isotopes' width in a flat branch. No separate long-range electric term is added to the phonons, so the splitting of longitudinal from transverse optical modes is missing at Γ and rough near it.

| Mode | THz | Width at 100 K | 300 K | 600 K | From isotopes | Lifetime at 300 K (ps) |
| --- | --- | --- | --- | --- | --- | --- |
| 4 | 1.57 | 0.0262 | 0.1188 | 0.2514 | 0.0000 | 1.34 |
| 5 | 2.75 | 0.0128 | 0.0742 | 0.1642 | 0.0000 | 2.14 |
| 6 | 2.98 | 0.0217 | 0.1131 | 0.2450 | 0.0001 | 1.41 |
| 7 | 3.03 | 0.0238 | 0.1203 | 0.2601 | 0.0001 | 1.32 |
| 8 | 3.15 | 0.0199 | 0.1003 | 0.2163 | 0.0001 | 1.58 |
| 9 | 3.20 | 0.0171 | 0.0809 | 0.1725 | 0.0001 | 1.97 |
| 10 | 3.26 | 0.0170 | 0.0813 | 0.1739 | 0.0001 | 1.95 |
| 11 | 3.34 | 0.0139 | 0.0715 | 0.1553 | 0.0003 | 2.22 |
| 12 | 3.44 | 0.0125 | 0.0563 | 0.1193 | 0.0001 | 2.82 |
| 13 | 3.51 | 0.0153 | 0.0772 | 0.1674 | 0.0002 | 2.05 |
| 14 | 3.55 | 0.0151 | 0.0855 | 0.1876 | 0.0001 | 1.86 |
| 15 | 3.74 | 0.0132 | 0.0689 | 0.1498 | 0.0001 | 2.30 |
| 16 | 3.84 | 0.0143 | 0.0716 | 0.1542 | 0.0002 | 2.22 |
| 17 | 3.91 | 0.0209 | 0.1060 | 0.2302 | 0.0002 | 1.50 |
| 18 | 3.94 | 0.0193 | 0.1003 | 0.2182 | 0.0003 | 1.58 |
| 19 | 4.02 | 0.0195 | 0.0968 | 0.2082 | 0.0002 | 1.64 |
| 20 | 4.07 | 0.0208 | 0.1072 | 0.2347 | 0.0003 | 1.48 |
| 21 | 4.20 | 0.0158 | 0.0828 | 0.1790 | 0.0002 | 1.92 |
| 22 | 4.27 | 0.0161 | 0.0756 | 0.1618 | 0.0003 | 2.10 |
| 23 | 4.28 | 0.0156 | 0.0756 | 0.1620 | 0.0002 | 2.10 |
| 24 | 4.47 | 0.0157 | 0.0729 | 0.1566 | 0.0002 | 2.18 |
| 25 | 4.53 | 0.0158 | 0.0803 | 0.1730 | 0.0002 | 1.98 |
| 26 | 4.64 | 0.0186 | 0.0917 | 0.1973 | 0.0002 | 1.73 |
| 27 | 4.69 | 0.0281 | 0.1324 | 0.2840 | 0.0004 | 1.20 |
| 28 | 4.80 | 0.0245 | 0.1222 | 0.2642 | 0.0009 | 1.29 |
| 29 | 4.97 | 0.0317 | 0.1587 | 0.3430 | 0.0003 | 1.00 |
| 30 | 5.00 | 0.0214 | 0.0949 | 0.2030 | 0.0009 | 1.66 |
| 31 | 5.06 | 0.0257 | 0.1186 | 0.2541 | 0.0004 | 1.34 |
| 32 | 5.14 | 0.0247 | 0.1185 | 0.2548 | 0.0004 | 1.34 |
| 33 | 5.19 | 0.0325 | 0.1414 | 0.3005 | 0.0006 | 1.12 |
| 34 | 5.20 | 0.0362 | 0.1779 | 0.3832 | 0.0028 | 0.881 |
| 35 | 5.25 | 0.0416 | 0.1936 | 0.4146 | 0.0016 | 0.815 |
| 36 | 5.30 | 0.0375 | 0.1743 | 0.3735 | 0.0009 | 0.908 |
| 37 | 5.37 | 0.0214 | 0.0891 | 0.1891 | 0.0005 | 1.78 |
| 38 | 5.41 | 0.0360 | 0.1527 | 0.3240 | 0.0012 | 1.03 |
| 39 | 5.47 | 0.0335 | 0.1527 | 0.3273 | 0.0005 | 1.04 |
| 40 | 5.60 | 0.0327 | 0.1475 | 0.3169 | 0.0007 | 1.07 |
| 41 | 5.75 | 0.0297 | 0.1295 | 0.2763 | 0.0005 | 1.22 |
| 42 | 5.75 | 0.0449 | 0.1927 | 0.4144 | 0.0008 | 0.822 |
| 43 | 5.88 | 0.0441 | 0.1755 | 0.3717 | 0.0008 | 0.903 |
| 44 | 5.92 | 0.0413 | 0.1321 | 0.2693 | 0.0010 | 1.20 |
| 45 | 6.09 | 0.0630 | 0.2620 | 0.5592 | 0.0022 | 0.602 |
| 46 | 6.12 | 0.0452 | 0.1589 | 0.3303 | 0.0010 | 0.995 |
| 47 | 6.20 | 0.0647 | 0.2622 | 0.5578 | 0.0025 | 0.601 |
| 48 | 6.23 | 0.0315 | 0.1266 | 0.2692 | 0.0020 | 1.24 |
| 49 | 6.26 | 0.0389 | 0.1776 | 0.3828 | 0.0020 | 0.886 |
| 50 | 6.35 | 0.0537 | 0.1869 | 0.3885 | 0.0010 | 0.847 |
| 51 | 6.45 | 0.0428 | 0.1563 | 0.3275 | 0.0010 | 1.01 |
| 52 | 6.55 | 0.0458 | 0.1733 | 0.3671 | 0.0017 | 0.909 |
| 53 | 6.64 | 0.0464 | 0.1845 | 0.3907 | 0.0015 | 0.856 |
| 54 | 6.78 | 0.0480 | 0.1782 | 0.3705 | 0.0014 | 0.886 |
| 55 | 6.83 | 0.0467 | 0.1891 | 0.4047 | 0.0022 | 0.832 |
| 56 | 7.42 | 0.0547 | 0.1627 | 0.3302 | 0.0011 | 0.972 |
| 57 | 7.67 | 0.0741 | 0.2213 | 0.4507 | 0.0010 | 0.716 |
| 58 | 7.69 | 0.0723 | 0.2104 | 0.4268 | 0.0007 | 0.754 |
| 59 | 7.88 | 0.0807 | 0.3338 | 0.7213 | 0.0088 | 0.465 |
| 60 | 7.90 | 0.0759 | 0.3222 | 0.6969 | 0.0074 | 0.483 |
| 61 | 8.02 | 0.0713 | 0.3012 | 0.6509 | 0.0076 | 0.515 |
| 62 | 8.20 | 0.0783 | 0.3552 | 0.7747 | 0.0207 | 0.423 |
| 63 | 8.31 | 0.0930 | 0.3984 | 0.8608 | 0.0125 | 0.387 |
| 64 | 8.42 | 0.2313 | 0.8195 | 1.6871 | 0.1722 | 0.160 |
| 65 | 8.57 | 0.0832 | 0.3419 | 0.7354 | 0.0154 | 0.445 |
| 66 | 8.62 | 0.1922 | 0.6288 | 1.2840 | 0.1365 | 0.208 |
| 67 | 8.80 | 0.1081 | 0.3479 | 0.7186 | 0.0066 | 0.449 |
| 68 | 9.10 | 0.1936 | 0.5972 | 1.2120 | 0.1912 | 0.202 |
| 69 | 9.24 | 0.0842 | 0.3209 | 0.6845 | 0.0271 | 0.457 |
| 70 | 9.26 | 0.0764 | 0.2860 | 0.6075 | 0.0258 | 0.510 |
| 71 | 9.47 | 0.1050 | 0.3207 | 0.6565 | 0.0219 | 0.465 |
| 72 | 9.63 | 0.0578 | 0.1903 | 0.3961 | 0.0268 | 0.733 |
| 73 | 9.70 | 0.1065 | 0.3482 | 0.7258 | 0.0346 | 0.416 |
| 74 | 9.78 | 0.1483 | 0.4273 | 0.8688 | 0.0755 | 0.317 |
| 75 | 9.86 | 0.1606 | 0.4599 | 0.9346 | 0.0651 | 0.303 |
| 76 | 9.95 | 0.1345 | 0.4070 | 0.8362 | 0.0358 | 0.359 |
| 77 | 10.03 | 0.1837 | 0.5024 | 1.0103 | 0.0500 | 0.288 |
| 78 | 10.06 | 0.1850 | 0.4956 | 0.9980 | 0.1130 | 0.261 |
| 79 | 10.17 | 0.1616 | 0.4315 | 0.8663 | 0.1506 | 0.273 |
| 80 | 10.19 | 0.1556 | 0.4409 | 0.8989 | 0.0273 | 0.340 |
| 81 | 10.22 | 0.1529 | 0.4233 | 0.8615 | 0.1145 | 0.296 |
| 82 | 10.47 | 0.0970 | 0.2830 | 0.5803 | 0.0330 | 0.504 |
| 83 | 10.54 | 0.1158 | 0.3531 | 0.7267 | 0.0543 | 0.391 |
| 84 | 10.71 | 0.1282 | 0.3715 | 0.7597 | 0.0605 | 0.368 |
| 85 | 10.98 | 0.1062 | 0.3072 | 0.6339 | 0.0650 | 0.428 |
| 86 | 11.02 | 0.1131 | 0.3229 | 0.6601 | 0.1011 | 0.375 |
| 87 | 11.14 | 0.1183 | 0.3476 | 0.7144 | 0.0553 | 0.395 |
| 88 | 11.30 | 0.1484 | 0.4097 | 0.8338 | 0.0463 | 0.349 |
| 89 | 11.39 | 0.1622 | 0.4782 | 0.9861 | 0.0396 | 0.307 |
| 90 | 11.51 | 0.1612 | 0.4471 | 0.9094 | 0.0644 | 0.311 |
| 91 | 11.56 | 0.2319 | 0.6280 | 1.2725 | 0.0381 | 0.239 |
| 92 | 11.66 | 0.2174 | 0.5517 | 1.1003 | 0.0151 | 0.281 |
| 93 | 11.69 | 0.2228 | 0.6010 | 1.2191 | 0.0443 | 0.247 |
| 94 | 11.85 | 0.1705 | 0.4390 | 0.8798 | 0.0198 | 0.347 |
| 95 | 11.87 | 0.2136 | 0.5472 | 1.0956 | 0.0299 | 0.276 |
| 96 | 11.95 | 0.1968 | 0.5067 | 1.0113 | 0.0377 | 0.292 |
| 97 | 12.14 | 0.1753 | 0.4590 | 0.9174 | 0.0314 | 0.325 |
| 98 | 12.31 | 0.2258 | 0.5488 | 1.0868 | 0.0279 | 0.276 |
| 99 | 12.49 | 0.1495 | 0.3936 | 0.7882 | 0.0166 | 0.388 |
| 100 | 12.54 | 0.1839 | 0.4658 | 0.9255 | 0.0358 | 0.317 |
| 101 | 12.71 | 0.2855 | 0.6963 | 1.3719 | 0.0372 | 0.217 |
| 102 | 12.73 | 0.1811 | 0.4707 | 0.9397 | 0.0878 | 0.285 |
| 103 | 13.22 | 0.2666 | 0.6366 | 1.2517 | 0.0216 | 0.242 |
| 104 | 13.35 | 0.1267 | 0.3298 | 0.6577 | 0.0334 | 0.438 |
| 105 | 13.49 | 0.1504 | 0.3712 | 0.7334 | 0.0207 | 0.406 |
| 106 | 13.69 | 0.1862 | 0.4115 | 0.7945 | 0.0124 | 0.375 |
| 107 | 14.04 | 0.1834 | 0.4123 | 0.7992 | 0.1853 | 0.266 |
| 108 | 14.18 | 0.1732 | 0.3829 | 0.7411 | 0.0479 | 0.369 |
| 109 | 14.25 | 0.2310 | 0.5013 | 0.9649 | 0.0833 | 0.272 |
| 110 | 14.44 | 0.1858 | 0.4048 | 0.7796 | 0.0272 | 0.368 |
| 111 | 14.56 | 0.2037 | 0.4431 | 0.8531 | 0.0392 | 0.330 |
| 112 | 14.62 | 0.2455 | 0.5225 | 1.0000 | 0.0394 | 0.283 |
| 113 | 14.83 | 0.2745 | 0.5789 | 1.1075 | 0.0448 | 0.255 |
| 114 | 15.02 | 0.2000 | 0.4247 | 0.8127 | 0.0669 | 0.324 |
| 115 | 15.13 | 0.1952 | 0.4199 | 0.8061 | 0.1738 | 0.268 |
| 116 | 15.26 | 0.2483 | 0.5068 | 0.9614 | 0.1128 | 0.257 |
| 117 | 15.34 | 0.2439 | 0.5008 | 0.9528 | 0.0666 | 0.280 |
| 118 | 15.39 | 0.1850 | 0.3866 | 0.7369 | 0.0255 | 0.386 |
| 119 | 15.67 | 0.2096 | 0.4332 | 0.8240 | 0.0303 | 0.343 |
| 120 | 15.85 | 0.1734 | 0.3429 | 0.6446 | 0.0084 | 0.453 |
| 121 | 15.91 | 0.3497 | 0.6655 | 1.2439 | 0.0494 | 0.223 |
| 122 | 16.04 | 0.2390 | 0.4621 | 0.8658 | 0.0244 | 0.327 |
| 123 | 16.25 | 0.2866 | 0.5587 | 1.0507 | 0.0432 | 0.264 |
| 124 | 16.42 | 0.2773 | 0.5333 | 0.9987 | 0.0082 | 0.294 |
| 125 | 16.97 | 0.2671 | 0.4889 | 0.9031 | 0.0646 | 0.287 |
| 126 | 17.05 | 0.2159 | 0.3949 | 0.7304 | 0.0113 | 0.392 |
| 127 | 17.41 | 0.2750 | 0.4917 | 0.9026 | 0.0052 | 0.320 |
| 128 | 17.75 | 0.2911 | 0.5196 | 0.9544 | 0.0077 | 0.302 |
| 129 | 17.98 | 0.3555 | 0.6176 | 1.1266 | 0.0243 | 0.248 |
| 130 | 18.39 | 0.3433 | 0.6161 | 1.1307 | 0.0101 | 0.254 |
| 131 | 18.65 | 0.3040 | 0.5272 | 0.9597 | 0.0478 | 0.277 |
| 132 | 18.91 | 0.3730 | 0.6366 | 1.1540 | 0.0186 | 0.243 |
| 133 | 21.34 | 0.0274 | 0.0493 | 0.0930 | 0.0024 | 3.07 |
| 134 | 21.41 | 0.0237 | 0.0432 | 0.0821 | 0.0099 | 3.00 |
| 135 | 21.44 | 0.0485 | 0.0788 | 0.1439 | 0.0510 | 1.23 |
| 136 | 21.49 | 0.0541 | 0.0855 | 0.1546 | 0.0504 | 1.17 |
| 137 | 21.58 | 0.0321 | 0.0543 | 0.1010 | 0.0340 | 1.80 |
| 138 | 21.64 | 0.0221 | 0.0401 | 0.0763 | 0.0276 | 2.35 |
| 139 | 21.68 | 0.0435 | 0.0694 | 0.1259 | 0.0127 | 1.94 |
| 140 | 21.75 | 0.0167 | 0.0318 | 0.0619 | 0.0000 | 5.00 |
| 141 | 22.92 | 0.1120 | 0.1643 | 0.2899 | 0.4601 | 0.255 |
| 142 | 22.96 | 0.1383 | 0.2006 | 0.3515 | 0.0209 | 0.718 |
| 143 | 23.02 | 0.0871 | 0.1296 | 0.2305 | 0.0581 | 0.848 |
| 144 | 23.04 | 0.0743 | 0.1133 | 0.2038 | 0.0000 | 1.40 |
| 145 | 23.04 | 0.0800 | 0.1212 | 0.2184 | 0.0000 | 1.31 |
| 146 | 23.06 | 0.1010 | 0.1519 | 0.2726 | 0.0542 | 0.772 |
| 147 | 23.12 | 0.0855 | 0.1280 | 0.2287 | 0.0047 | 1.20 |
| 148 | 23.20 | 0.1379 | 0.2025 | 0.3571 | 0.0118 | 0.743 |
| 149 | 25.05 | 0.0091 | 0.0175 | 0.0320 | 0.0000 | 9.11 |
| 150 | 25.08 | 0.0091 | 0.0174 | 0.0318 | 0.0026 | 7.98 |
| 151 | 25.14 | 0.0102 | 0.0185 | 0.0335 | 0.0182 | 4.34 |
| 152 | 25.16 | 0.0105 | 0.0193 | 0.0350 | 0.0207 | 3.98 |
| 153 | 25.63 | 0.0104 | 0.0195 | 0.0358 | 0.0614 | 1.97 |
| 154 | 25.64 | 0.0101 | 0.0190 | 0.0351 | 0.0525 | 2.22 |
| 155 | 25.66 | 0.0114 | 0.0211 | 0.0388 | 0.0186 | 4.00 |
| 156 | 25.67 | 0.0111 | 0.0205 | 0.0376 | 0.0000 | 7.77 |
| 157 | 33.20 | 0.0333 | 0.0776 | 0.1796 | the rule fails | none |
| 158 | 33.22 | 0.0323 | 0.0639 | 0.1385 | 0.1658 | 0.693 |
| 159 | 33.24 | 0.0359 | 0.0766 | 0.1722 | 0.4755 | 0.288 |
| 160 | 33.26 | 0.0322 | 0.0688 | 0.1543 | 0.4690 | 0.296 |
| 161 | 33.28 | 0.0508 | 0.0894 | 0.1824 | 0.1523 | 0.658 |
| 162 | 33.30 | 0.0389 | 0.0731 | 0.1548 | 0.3217 | 0.403 |
| 163 | 33.32 | 0.0300 | 0.0630 | 0.1401 | the rule fails | none |
| 164 | 33.34 | 0.0416 | 0.0849 | 0.1871 | 0.2736 | 0.444 |
| 165 | 42.01 | 0.0259 | 0.0504 | 0.0935 | 0.0068 | 2.79 |
| 166 | 42.29 | 0.0569 | 0.0937 | 0.1628 | 0.0364 | 1.22 |
| 167 | 42.47 | 0.0347 | 0.0551 | 0.0947 | 0.0071 | 2.56 |
| 168 | 42.84 | 0.0924 | 0.1267 | 0.2020 | 0.0066 | 1.19 |
| 169 | 43.01 | 0.0673 | 0.1016 | 0.1708 | 0.0171 | 1.34 |
| 170 | 43.08 | 0.0821 | 0.1173 | 0.1912 | 0.0127 | 1.22 |
| 171 | 43.15 | 0.0909 | 0.1227 | 0.1935 | 0.0221 | 1.10 |
| 172 | 43.27 | 0.0849 | 0.1139 | 0.1792 | 0.0188 | 1.20 |
| 173 | 43.34 | 0.1092 | 0.1430 | 0.2215 | 0.0174 | 0.992 |
| 174 | 43.72 | 0.0374 | 0.0536 | 0.0870 | 0.0212 | 2.13 |
| 175 | 43.79 | 0.0351 | 0.0472 | 0.0739 | 0.0236 | 2.25 |
| 176 | 43.99 | 0.0712 | 0.0962 | 0.1514 | 0.0101 | 1.50 |
| 177 | 44.29 | 0.0906 | 0.1171 | 0.1797 | 0.0208 | 1.15 |
| 178 | 45.51 | 0.0481 | 0.0739 | 0.1216 | 0.0030 | 2.07 |
| 179 | 45.83 | 0.0678 | 0.1189 | 0.2055 | 0.0023 | 1.31 |
| 180 | 47.11 | 0.1329 | 0.2266 | 0.3866 | 0.0007 | 0.700 |

Over the whole mesh at 300 K, with the branches numbered by frequency and the means weighted by heat capacity:

| Branch | Mean THz | Heat capacity (kJ/(m³ K)) | Mean speed (km/s) | Mean width (THz) | Particle conductivity (mW/(m K)) |
| --- | --- | --- | --- | --- | --- |
| 1 | 1.74 | 23.6 | 2.389 | 0.0712 | 143.8 |
| 2 | 2.02 | 23.5 | 2.487 | 0.0676 | 183.9 |
| 3 | 2.28 | 23.5 | 2.228 | 0.0823 | 118.0 |
| 4 | 2.53 | 23.8 | 2.077 | 0.0853 | 124.0 |
| 5 | 2.78 | 23.8 | 1.368 | 0.0878 | 33.8 |
| 6 | 2.95 | 23.7 | 1.223 | 0.0903 | 26.8 |
| 7 | 3.08 | 23.7 | 1.058 | 0.0881 | 20.5 |
| 8 | 3.19 | 23.6 | 1.037 | 0.0869 | 24.3 |
| 9 | 3.31 | 23.6 | 0.696 | 0.0919 | 10.1 |
| 10 | 3.38 | 23.6 | 0.626 | 0.0887 | 7.3 |
| 11 | 3.46 | 23.5 | 0.761 | 0.0904 | 15.2 |
| 12 | 3.57 | 23.5 | 0.737 | 0.0800 | 10.9 |
| 13 | 3.65 | 23.5 | 0.647 | 0.0875 | 7.2 |
| 14 | 3.74 | 23.4 | 0.683 | 0.0831 | 11.5 |
| 15 | 3.82 | 23.4 | 0.609 | 0.0813 | 8.5 |
| 16 | 3.91 | 23.4 | 0.595 | 0.0819 | 9.6 |
| 17 | 3.98 | 23.4 | 0.532 | 0.0833 | 5.8 |
| 18 | 4.05 | 23.3 | 0.516 | 0.0834 | 5.4 |
| 19 | 4.12 | 23.3 | 0.516 | 0.0860 | 5.2 |
| 20 | 4.19 | 23.3 | 0.549 | 0.0876 | 5.6 |
| 21 | 4.26 | 23.2 | 0.559 | 0.0856 | 6.1 |
| 22 | 4.34 | 23.2 | 0.541 | 0.0858 | 5.7 |
| 23 | 4.43 | 23.2 | 0.655 | 0.0907 | 7.7 |
| 24 | 4.51 | 23.1 | 0.644 | 0.0932 | 7.4 |
| 25 | 4.60 | 23.1 | 0.512 | 0.1030 | 4.2 |
| 26 | 4.67 | 23.1 | 0.389 | 0.1016 | 2.2 |
| 27 | 4.74 | 23.0 | 0.449 | 0.1050 | 3.0 |
| 28 | 4.80 | 23.0 | 0.411 | 0.1045 | 2.6 |
| 29 | 4.86 | 23.0 | 0.444 | 0.1076 | 3.3 |
| 30 | 4.93 | 22.9 | 0.421 | 0.1073 | 2.5 |
| 31 | 5.00 | 22.9 | 0.452 | 0.1169 | 2.6 |
| 32 | 5.07 | 22.9 | 0.344 | 0.1188 | 1.7 |
| 33 | 5.14 | 22.8 | 0.460 | 0.1275 | 2.6 |
| 34 | 5.21 | 22.8 | 0.428 | 0.1276 | 2.6 |
| 35 | 5.28 | 22.8 | 0.488 | 0.1338 | 2.7 |
| 36 | 5.35 | 22.7 | 0.526 | 0.1396 | 3.1 |
| 37 | 5.43 | 22.7 | 0.547 | 0.1500 | 3.4 |
| 38 | 5.51 | 22.7 | 0.599 | 0.1534 | 4.4 |
| 39 | 5.61 | 22.6 | 0.517 | 0.1529 | 3.3 |
| 40 | 5.68 | 22.6 | 0.555 | 0.1593 | 2.9 |
| 41 | 5.75 | 22.5 | 0.560 | 0.1509 | 3.5 |
| 42 | 5.83 | 22.5 | 0.443 | 0.1542 | 1.9 |
| 43 | 5.90 | 22.4 | 0.513 | 0.1591 | 2.8 |
| 44 | 5.97 | 22.4 | 0.557 | 0.1596 | 3.5 |
| 45 | 6.04 | 22.4 | 0.426 | 0.1645 | 2.5 |
| 46 | 6.11 | 22.3 | 0.554 | 0.1718 | 2.8 |
| 47 | 6.17 | 22.3 | 0.502 | 0.1696 | 2.8 |
| 48 | 6.25 | 22.2 | 0.407 | 0.1748 | 1.4 |
| 49 | 6.32 | 22.2 | 0.565 | 0.1768 | 2.8 |
| 50 | 6.40 | 22.2 | 0.632 | 0.1868 | 3.2 |
| 51 | 6.48 | 22.1 | 0.662 | 0.2030 | 3.7 |
| 52 | 6.60 | 22.0 | 0.710 | 0.1970 | 3.9 |
| 53 | 6.70 | 22.0 | 0.717 | 0.2063 | 3.5 |
| 54 | 6.83 | 21.9 | 0.726 | 0.2194 | 3.4 |
| 55 | 7.00 | 21.8 | 0.947 | 0.2106 | 6.2 |
| 56 | 7.16 | 21.7 | 0.788 | 0.2122 | 4.6 |
| 57 | 7.31 | 21.6 | 1.030 | 0.2305 | 7.7 |
| 58 | 7.49 | 21.5 | 1.284 | 0.2356 | 14.9 |
| 59 | 7.63 | 21.4 | 0.895 | 0.2291 | 6.3 |
| 60 | 7.91 | 21.2 | 1.103 | 0.3113 | 6.9 |
| 61 | 8.10 | 21.0 | 0.933 | 0.3803 | 3.3 |
| 62 | 8.28 | 20.9 | 1.130 | 0.4207 | 4.7 |
| 63 | 8.43 | 20.8 | 0.871 | 0.5786 | 4.0 |
| 64 | 8.57 | 20.7 | 0.640 | 0.6353 | 1.1 |
| 65 | 8.74 | 20.6 | 0.724 | 0.4611 | 1.7 |
| 66 | 8.91 | 20.4 | 0.722 | 0.4757 | 1.7 |
| 67 | 9.06 | 20.3 | 0.729 | 0.4855 | 2.4 |
| 68 | 9.19 | 20.2 | 0.632 | 0.5166 | 1.6 |
| 69 | 9.31 | 20.1 | 0.744 | 0.4965 | 2.7 |
| 70 | 9.42 | 20.1 | 0.431 | 0.4338 | 0.6 |
| 71 | 9.55 | 20.0 | 0.516 | 0.4484 | 1.0 |
| 72 | 9.66 | 19.9 | 0.518 | 0.4342 | 1.1 |
| 73 | 9.77 | 19.8 | 0.508 | 0.4500 | 0.8 |
| 74 | 9.86 | 19.7 | 0.487 | 0.4658 | 0.8 |
| 75 | 9.94 | 19.7 | 0.431 | 0.5011 | 0.6 |
| 76 | 10.02 | 19.6 | 0.382 | 0.4746 | 0.5 |
| 77 | 10.11 | 19.5 | 0.379 | 0.4623 | 0.5 |
| 78 | 10.19 | 19.4 | 0.347 | 0.4965 | 0.3 |
| 79 | 10.27 | 19.4 | 0.417 | 0.4958 | 0.5 |
| 80 | 10.37 | 19.3 | 0.481 | 0.4924 | 0.6 |
| 81 | 10.46 | 19.2 | 0.613 | 0.4410 | 1.1 |
| 82 | 10.58 | 19.1 | 0.428 | 0.4300 | 0.6 |
| 83 | 10.68 | 19.0 | 0.425 | 0.4477 | 0.5 |
| 84 | 10.78 | 19.0 | 0.419 | 0.4471 | 0.5 |
| 85 | 10.92 | 18.9 | 0.484 | 0.4549 | 0.6 |
| 86 | 11.00 | 18.8 | 0.450 | 0.4433 | 0.6 |
| 87 | 11.11 | 18.7 | 0.410 | 0.4527 | 0.5 |
| 88 | 11.23 | 18.6 | 0.445 | 0.4781 | 0.5 |
| 89 | 11.32 | 18.5 | 0.526 | 0.5084 | 0.7 |
| 90 | 11.42 | 18.4 | 0.608 | 0.4874 | 0.9 |
| 91 | 11.51 | 18.3 | 0.637 | 0.5026 | 1.0 |
| 92 | 11.60 | 18.3 | 0.467 | 0.5125 | 0.6 |
| 93 | 11.70 | 18.2 | 0.554 | 0.5449 | 0.7 |
| 94 | 11.83 | 18.1 | 0.565 | 0.5256 | 0.7 |
| 95 | 11.94 | 18.0 | 0.680 | 0.5354 | 1.1 |
| 96 | 12.07 | 17.9 | 0.815 | 0.4987 | 1.6 |
| 97 | 12.20 | 17.8 | 0.536 | 0.4893 | 0.8 |
| 98 | 12.33 | 17.6 | 0.616 | 0.5270 | 0.8 |
| 99 | 12.50 | 17.5 | 0.558 | 0.4896 | 0.7 |
| 100 | 12.62 | 17.4 | 0.611 | 0.5223 | 1.0 |
| 101 | 12.75 | 17.3 | 0.558 | 0.5229 | 0.7 |
| 102 | 12.91 | 17.1 | 0.848 | 0.4855 | 2.3 |
| 103 | 13.10 | 17.0 | 0.632 | 0.4923 | 1.1 |
| 104 | 13.28 | 16.8 | 0.565 | 0.4691 | 0.9 |
| 105 | 13.44 | 16.7 | 0.510 | 0.4497 | 0.6 |
| 106 | 13.65 | 16.5 | 0.881 | 0.4696 | 2.1 |
| 107 | 13.94 | 16.2 | 0.526 | 0.3961 | 1.0 |
| 108 | 14.09 | 16.1 | 0.419 | 0.4950 | 0.5 |
| 109 | 14.27 | 15.9 | 0.481 | 0.5295 | 0.7 |
| 110 | 14.37 | 15.8 | 0.385 | 0.5160 | 0.3 |
| 111 | 14.49 | 15.7 | 0.692 | 0.5321 | 1.1 |
| 112 | 14.63 | 15.6 | 0.793 | 0.5099 | 1.6 |
| 113 | 14.85 | 15.4 | 0.471 | 0.5822 | 0.5 |
| 114 | 14.95 | 15.3 | 0.549 | 0.5611 | 0.6 |
| 115 | 15.10 | 15.2 | 0.489 | 0.6288 | 0.5 |
| 116 | 15.20 | 15.1 | 0.596 | 0.5880 | 0.7 |
| 117 | 15.32 | 15.0 | 0.356 | 0.6746 | 0.2 |
| 118 | 15.42 | 14.9 | 0.475 | 0.6118 | 0.4 |
| 119 | 15.56 | 14.8 | 0.419 | 0.5643 | 0.4 |
| 120 | 15.70 | 14.6 | 0.456 | 0.5524 | 0.4 |
| 121 | 15.86 | 14.5 | 0.688 | 0.5984 | 0.8 |
| 122 | 16.05 | 14.3 | 0.591 | 0.6178 | 0.6 |
| 123 | 16.26 | 14.1 | 0.956 | 0.5845 | 1.8 |
| 124 | 16.48 | 13.9 | 0.991 | 0.5736 | 1.7 |
| 125 | 16.77 | 13.7 | 0.682 | 0.4830 | 1.0 |
| 126 | 17.05 | 13.4 | 1.161 | 0.5098 | 2.3 |
| 127 | 17.51 | 13.0 | 1.433 | 0.5542 | 3.5 |
| 128 | 17.88 | 12.7 | 1.469 | 0.5541 | 3.5 |
| 129 | 18.51 | 12.2 | 1.216 | 0.6222 | 2.0 |
| 130 | 18.69 | 12.0 | 1.205 | 0.6160 | 1.9 |
| 131 | 19.15 | 11.7 | 1.303 | 0.7505 | 2.1 |
| 132 | 19.52 | 11.3 | 1.466 | 0.8992 | 3.7 |
| 133 | 21.39 | 9.9 | 0.123 | 0.0785 | 0.1 |
| 134 | 21.44 | 9.8 | 0.106 | 0.0899 | 0.1 |
| 135 | 21.46 | 9.8 | 0.111 | 0.0999 | 0.1 |
| 136 | 21.50 | 9.8 | 0.113 | 0.1194 | 0.1 |
| 137 | 21.57 | 9.7 | 0.121 | 0.0793 | 0.1 |
| 138 | 21.61 | 9.7 | 0.111 | 0.0855 | 0.1 |
| 139 | 21.64 | 9.7 | 0.146 | 0.0966 | 0.1 |
| 140 | 21.68 | 9.6 | 0.169 | 0.0680 | 0.3 |
| 141 | 22.92 | 8.7 | 0.024 | 0.4652 | 0.0 |
| 142 | 22.97 | 8.7 | 0.036 | 0.2613 | 0.0 |
| 143 | 23.00 | 8.7 | 0.053 | 0.2078 | 0.0 |
| 144 | 23.02 | 8.7 | 0.060 | 0.2149 | 0.0 |
| 145 | 23.05 | 8.6 | 0.033 | 0.2069 | 0.0 |
| 146 | 23.09 | 8.6 | 0.085 | 0.1779 | 0.0 |
| 147 | 23.13 | 8.6 | 0.039 | 0.2456 | 0.0 |
| 148 | 23.18 | 8.6 | 0.062 | 0.2444 | 0.0 |
| 149 | 25.19 | 7.2 | 0.407 | 0.0513 | 1.7 |
| 150 | 25.22 | 7.2 | 0.395 | 0.0391 | 1.8 |
| 151 | 25.28 | 7.2 | 0.400 | 0.0407 | 1.9 |
| 152 | 25.34 | 7.1 | 0.462 | 0.0417 | 2.7 |
| 153 | 25.56 | 7.0 | 0.243 | 0.0671 | 0.5 |
| 154 | 25.57 | 7.0 | 0.237 | 0.0578 | 0.6 |
| 155 | 25.60 | 7.0 | 0.205 | 0.0696 | 0.3 |
| 156 | 25.63 | 7.0 | 0.154 | 0.0616 | 0.2 |
| 157 | 33.20 | 3.4 | 0.037 | the rule fails | 0.0 |
| 158 | 33.22 | 3.4 | 0.055 | 0.4089 | 0.0 |
| 159 | 33.23 | 3.4 | 0.045 | 0.4409 | 0.0 |
| 160 | 33.27 | 3.4 | 0.041 | 0.4693 | 0.0 |
| 161 | 33.29 | 3.4 | 0.029 | 0.5304 | 0.0 |
| 162 | 33.29 | 3.4 | 0.041 | 0.5111 | 0.0 |
| 163 | 33.32 | 3.4 | 0.042 | the rule fails | 0.0 |
| 164 | 33.35 | 3.3 | 0.035 | 0.7405 | 0.0 |
| 165 | 42.23 | 1.3 | 0.730 | 0.1018 | 0.4 |
| 166 | 42.41 | 1.3 | 0.607 | 0.1036 | 0.3 |
| 167 | 42.71 | 1.2 | 0.819 | 0.1119 | 0.5 |
| 168 | 42.96 | 1.2 | 0.716 | 0.1518 | 0.3 |
| 169 | 43.11 | 1.2 | 0.722 | 0.1581 | 0.3 |
| 170 | 43.24 | 1.1 | 0.753 | 0.1538 | 0.3 |
| 171 | 43.35 | 1.1 | 0.774 | 0.1291 | 0.4 |
| 172 | 43.48 | 1.1 | 0.839 | 0.1128 | 0.5 |
| 173 | 43.69 | 1.1 | 1.224 | 0.0922 | 1.2 |
| 174 | 43.83 | 1.1 | 1.011 | 0.0942 | 0.8 |
| 175 | 44.02 | 1.0 | 1.139 | 0.0955 | 1.1 |
| 176 | 44.25 | 1.0 | 1.411 | 0.0994 | 1.5 |
| 177 | 44.70 | 1.0 | 2.279 | 0.1503 | 2.2 |
| 178 | 45.06 | 0.9 | 1.947 | 0.0964 | 2.7 |
| 179 | 45.70 | 0.9 | 2.786 | 0.1111 | 3.8 |
| 180 | 46.47 | 0.8 | 2.115 | 0.1917 | 1.4 |

The heat capacity comes to 2.86 MJ/(m³ K), and the last column to 1.06 W/(m K). The mean mode moves at 0.66 km/s and has a width of 0.30 THz, against a mean spacing between branches of 47.14/180 = 0.26 THz. Weighted by the particle conductivity, the median speed is 2.40 km/s, the median lifetime 2.0 ps and the median mean free path 4.7 nm.

#### The conductivity

Conductivities are in W/(m K). x, y and z are the Cartesian axes in which the conventional cell's unit vectors are a = (1.000, 0.000, 0.000), b = (−0.001, 1.000, 0.000), c = (−0.138, −0.095, 0.986).

| T (K) | xx | yy | zz | yz | xz | xy | Mean as particles | Mean between branches | Mean in total | Width ÷ frequency, capped at 100%, mean by heat capacity |
| --- | --- | --- | --- | --- | --- | --- | --- | --- | --- | --- |
| 50 | 17.903 | 13.032 | 15.075 | −1.992 | 0.145 | 0.081 | 15.296 | 0.040 | 15.337 | 0.2% |
| 100 | 5.916 | 3.799 | 3.761 | −0.445 | 0.042 | 0.005 | 4.193 | 0.299 | 4.492 | 0.7% |
| 150 | 3.950 | 2.548 | 2.140 | −0.216 | 0.031 | 0.002 | 2.322 | 0.557 | 2.879 | 1.4% |
| 200 | 3.258 | 2.175 | 1.628 | −0.139 | 0.025 | 0.003 | 1.622 | 0.732 | 2.354 | 1.9% |
| 300 | 2.712 | 1.926 | 1.281 | −0.086 | 0.018 | 0.005 | 1.055 | 0.918 | 1.973 | 3.0% |
| 400 | 2.491 | 1.837 | 1.165 | −0.069 | 0.014 | 0.006 | 0.827 | 1.004 | 1.831 | 3.8% |
| 500 | 2.367 | 1.790 | 1.113 | −0.062 | 0.013 | 0.007 | 0.707 | 1.050 | 1.757 | 4.7% |
| 600 | 2.272 | 1.758 | 1.086 | −0.059 | 0.011 | 0.006 | 0.629 | 1.076 | 1.705 | 5.5% |
| 750 | 2.143 | 1.717 | 1.065 | −0.055 | 0.010 | 0.006 | 0.545 | 1.096 | 1.642 | 6.7% |
| 900 | 2.024 | 1.680 | 1.054 | −0.052 | 0.010 | 0.005 | 0.481 | 1.104 | 1.586 | 7.9% |

At 300 K the principal values are 1.27, 1.94 and 2.71, and the terms between branches give 47% of the mean. From 300 to 600 K the mean goes as T to the power −0.21, where particles with a classical heat capacity would give −1. The value at 50 K hangs on few modes, and is the least sure.

With the heat capacity C, the mean conductivity gives the diffusivity κ/C, which sets how fast a change of temperature spreads, and the effusivity √(κC), which sets how much heat a surface takes up.

| T (K) | κ (W/(m K)) | C (MJ/(m³ K)) | Diffusivity (mm²/s) | Effusivity (W √s/(m² K)) |
| --- | --- | --- | --- | --- |
| 100 | 4.49 | 1.13 | 3.99 | 2250 |
| 300 | 1.97 | 2.86 | 0.690 | 2380 |
| 600 | 1.71 | 3.72 | 0.459 | 2520 |

#### Which phonons carry it

| Frequency (THz) | Particle conductivity at 300 K (mW/(m K)) |
| --- | --- |
| 0.00 to 2.36 | 474.5 |
| 2.36 to 4.72 | 336.6 |
| 4.72 to 7.07 | 92.0 |
| 7.07 to 9.43 | 58.9 |
| 9.43 to 11.79 | 17.4 |
| 11.79 to 14.15 | 15.6 |
| 14.15 to 16.51 | 11.1 |
| 16.51 to 18.86 | 14.6 |
| 18.86 to 21.22 | 6.2 |
| 21.22 to 23.58 | 1.1 |
| 23.58 to 25.94 | 9.8 |
| 25.94 to 28.30 | 0.0 |
| 28.30 to 30.66 | 0.0 |
| 30.66 to 33.01 | 0.0 |
| 33.01 to 35.37 | 0.0 |
| 35.37 to 37.73 | 0.0 |
| 37.73 to 40.09 | 0.0 |
| 40.09 to 42.45 | 0.4 |
| 42.45 to 44.80 | 9.0 |
| 44.80 to 47.16 | 8.0 |

| Mean free path up to (nm) | Share of the particle conductivity |
| --- | --- |
| 0.12 | 0.3% |
| 0.24 | 1.8% |
| 0.48 | 6.2% |
| 0.96 | 15.8% |
| 1.9 | 27.8% |
| 3.9 | 44.2% |
| 7.7 | 66.7% |
| 15 | 81.9% |
| 31 | 95.2% |

Walls a distance L apart add a rate of about v/L to each mode. This is the mean conductivity with them, taking the terms between branches as unchanged, beside that of an isotopically pure crystal.

| T (K) | Large crystal | L = 10 nm | L = 30 nm | L = 100 nm | L = 1,000 nm | No isotopes |
| --- | --- | --- | --- | --- | --- | --- |
| 100 | 4.49 | 1.47 | 2.31 | 3.26 | 4.28 | 4.53 |
| 300 | 1.97 | 1.61 | 1.79 | 1.90 | 1.96 | 2.00 |
| 600 | 1.71 | 1.58 | 1.65 | 1.69 | 1.70 | 1.73 |

#### Convergence

At 300 K, as means over directions in W/(m K):

| Run | Wave vectors | Range of the constants (Å) | As particles | Between branches | Total |
| --- | --- | --- | --- | --- | --- |
| Main | 60 | 4.46 | 1.055 | 0.918 | 1.973 |
| Coarser mesh | 24 | 4.46 | 0.781 | 1.001 | 1.782 |
| Coarser mesh and shorter range | 24 | 3.66 | 0.757 | 1.000 | 1.757 |

The bar below also uses the test against r²SCAN+rVV10 that was made for the thermal expansion, in which the potential's harmonic forces were 1.00 times DFT's, and its anharmonic ones 0.96 times.

The runs' differences give an error bar on the mean at 300 K. Where the finer mesh gives more, what a mesh misses is taken to go as its spacing. The particle part goes as the harmonic constants to the power 3.5, over the square of the cubic ones, and the coherence roughly as the root of the harmonic ones. Scaling each set to match DFT's forces gives the last two rows.

| Source | Arithmetic | Change (W/(m K)) |
| --- | --- | --- |
| Mesh, carried on to an endless one | (1.973 − 1.782)/(∛(60/24) − 1) | 0.535 |
| Range of the constants | 1.757 − 1.782 | −0.025 |
| The potential against DFT, in the particle part | 1.055 × (0.96²/1.00^3.5 − 1) | −0.083 |
| The potential against DFT, in the coherence | 0.918 × (1/√1.00 − 1) | 0.000 |

The root of the sum of their squares is 0.542 W/(m K).

A finite mesh misses the longest sound waves, and relaxation times treat collisions that keep the crystal momentum as if they resisted the flow. Both tend to make the value too low, and leaving out four-phonon scattering and defects makes it too high.

### The polymorph's values

| T (K) | Mean over directions (W/(m K)) | Share from coherence between branches | Spread among orderings |
| --- | --- | --- | --- |
| 100 | 4.00 | 9% | 0.18 |
| 200 | 2.32 | 33% | 0.013 |
| 300 | 1.98 | 46% | 0.0010 |
| 600 | 1.70 | 61% | 0.0032 |
| 900 | 1.57 | 68% | 0.0069 |

At 300 K the mean is 2.0 ± 0.5 W/(m K). That bar is the mean's alone, and covers the mesh and the range of the third-order constants, and the potential's difference from DFT. It doesn't cover the harmonic supercell's size, four-phonon scattering, the shift of frequencies with temperature or defects, which may matter more.

At 300 K ordering F1-1 conducts 2.53, 2.09 and 1.36 W/(m K) along its conventional axes a, b and c. Half of its particle part comes from mean free paths under 3.0 nm, and grains of 30 nm would bring the average over the orderings down to 1.81 W/(m K).

The error bar is the weighted mean of the orderings' own, which are 0.458 for ordering F1-1 and 0.542 for ordering F1-4. In ordering F1-1 42% of the rms force at 600 K isn't harmonic, so its values at that temperature and above are rough. For Li in ordering F1-1 41% of the rms force isn't harmonic at 300 K, so that element's motion is rough from there. In ordering F1-4 41% of the rms force at 600 K isn't harmonic, so its values at that temperature and above are rough. No separate long-range electric term is added to the phonons, so the splitting of longitudinal from transverse optical modes is missing at Γ and rough near it. The values are for a perfect crystal, and assume that the phase survives at each temperature.



## Optical properties of Li4MgN2O8 in polymorph F1

Values are for ordering F1-1 (P-1) alone. It stands for 88% of this polymorph's weight at 300 K, which includes any orderings that have no DFT of their own.

#### Set-up

The cell has 60 atoms, and these vectors in Å, which fix the axes x, y and z and all fractional coordinates: a₁ = (6.1530, -0.0001, 0.0029); a₂ = (0.0143, 8.2799, 0.0068); a₃ = (1.5427, 1.0803, 11.1358). The ground state is that of r²SCAN+rVV10 in VASP, at 600 eV on a 3×2×2 mesh, with 288 valence electrons.

```
       N       E                     dE             d eps       ncg     rms          rms(c)
DAV:   1    -0.426169664579E+03   -0.42617E+03   -0.86651E+00  4488   0.210E+01    0.435E+00
DAV:   2    -0.425976952748E+03    0.19271E+00   -0.99294E-01  4760   0.796E+00    0.241E+00
DAV:   3    -0.425942228215E+03    0.34725E-01   -0.15752E-01  4984   0.186E+00    0.119E+00
DAV:   4    -0.425920913249E+03    0.21315E-01   -0.40407E-02  4824   0.116E+00    0.334E-01
DAV:   5    -0.425916924586E+03    0.39887E-02   -0.84582E-03  5016   0.592E-01    0.181E-01
DAV:   6    -0.425915862895E+03    0.10617E-02   -0.24418E-03  4848   0.229E-01    0.721E-02
DAV:   7    -0.425915744640E+03    0.11826E-03   -0.77943E-04  4696   0.112E-01    0.326E-02
DAV:   8    -0.425915718883E+03    0.25757E-04   -0.12928E-04  3656   0.535E-02    0.155E-02
DAV:   9    -0.425915714132E+03    0.47509E-05   -0.21188E-05  2720   0.301E-02
   1 F= -.42591571E+03 E0= -.42591571E+03  d E =-.655309E-17
```

Its density was then held while many empty bands were found on other meshes. ε₂ is the sum of the squared dipoles of all the vertical transitions at each energy, integrated by tetrahedra, and ε₁ follows from it by the Kramers–Kronig relation. This treats electrons and holes as independent, so it has no excitons, no local fields and no transitions that need a phonon. These are the optical run's main settings.

```
ENCUT = 600
NBANDS = 311
ISMEAR = -5
SIGMA = 0.03
METAGGA = R2SCAN
LUSE_VDW = True
BPARAM = 11.95
CPARAM = 0.0093
ICHARG = 11
LOPTICS = True
OMEGAMAX = 120
NEDOS = 12001
CSHIFT = 1e-06
```

#### Convergence

On the 3×2×2 mesh VASP's real part begins with the static tensor:

```
  frequency dependent      REAL DIELECTRIC FUNCTION (independent particle, no local field effects) density-density
     E(ev)        X           Y           Z          XY          YZ          ZX
    0.000000    2.340531    3.409008    3.484344    0.003303   -0.005000    0.000638
```

On the 4×3×3 mesh VASP's real part begins with the static tensor:

```
  frequency dependent      REAL DIELECTRIC FUNCTION (independent particle, no local field effects) density-density
     E(ev)        X           Y           Z          XY          YZ          ZX
    0.000000    2.350470    3.412668    3.493021    0.003173   -0.002402   -0.001906
```

| Mesh | Distinct points | Bands | Complete to (eV) | Least direct gap (eV) | ε₁(0) along x | Along y | Along z | Mean |
| --- | --- | --- | --- | --- | --- | --- | --- | --- |
| 3×2×2 | 8 | 312 | 23.51 | 1.934 | 2.341 | 3.409 | 3.484 | 3.078 |
| 4×3×3 | 19 | 320 | 24.43 | 1.934 | 2.350 | 3.413 | 3.493 | 3.085 |

A run is complete up to its top band's lowest level, measured from the valence top. VASP rounds the number of bands up to suit its processors, so two meshes can have unlike numbers. The finer mesh is the one used from here on. As a check, the static limit was also summed directly from the dipoles at the mesh's points, as ε = 1 + (8π e²/V) Σ w r²/ΔE, where r² is the squared dipole as a mean over x, y and z, with e² = 14.400 eV Å, V = 567.24 Å³ and w each point's weight with its spins. That gives 3.081, against 3.085 from VASP. Up to 21 eV, where both runs are complete, this sum is 2.942 on the coarser mesh and 2.941 on the finer. The table shows how this sum and the oscillator strengths build up with the transitions' energy.

| Up to (eV) | ε₁(0) so far | Electrons' worth of strength |
| --- | --- | --- |
| 2 | 1.000 | 0.00 |
| 3 | 1.225 | 0.66 |
| 4 | 1.278 | 0.92 |
| 5 | 1.325 | 1.30 |
| 6 | 1.723 | 6.49 |
| 7 | 1.885 | 9.22 |
| 8 | 1.946 | 10.63 |
| 9 | 2.027 | 13.04 |
| 10 | 2.108 | 16.10 |
| 12 | 2.270 | 24.14 |
| 14 | 2.413 | 34.14 |
| 16 | 2.588 | 50.34 |
| 18 | 2.776 | 72.71 |
| 20 | 2.901 | 91.01 |
| 22 | 2.971 | 103.66 |
| 24 | 3.014 | 113.08 |
| 26 | 3.040 | 119.75 |
| 28 | 3.054 | 123.70 |
| 30 | 3.059 | 125.61 |
| all | 3.081 | 142.10 |

A complete set of bands would give about the cell's 288 electrons, so 146 are missing, all in transitions above 24.43 eV. One electron's strength at the energy ΔE adds (4π e² ħ²/mV)/ΔE² = 2.43 eV²/ΔE² to the static permittivity. So the permittivity here is too low, by at most 146 × 2.43/24.43² = 0.59, and by less as far as those transitions lie higher.

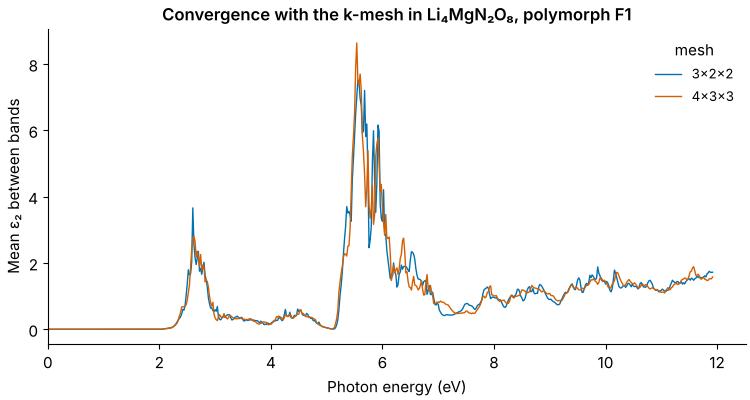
The mean ε₂ of transitions between bands on each k-mesh, as calculated, with no shift and no further smoothing.

#### The gap

The band edges were sought on the finer mesh and in a further run at the held density, at Γ and at the band edges' own points. These are VASP's levels in eV round the gap, where the edges and the least direct gap lie.

```
 k-point     1 :       0.0000    0.0000    0.0000
  band No.  band energies     occupation
    143       2.1528      2.00000
    144       2.3639      2.00000
    145       4.2975      0.00000
    146       4.4258      0.00000
```

So r²SCAN+rVV10 has the valence top at Γ and the conduction bottom at Γ, and its gap is 4.2975 − 2.3639 = 1.934 eV. The least direct gap is 1.934 eV, at Γ.

A semilocal functional tends to make gaps too narrow, so the levels were calculated again in the hybrid HSE06. A gap needs fewer k-points than a spectrum does. It was run at 500 eV on a 3×2×2 mesh, with the band edges' own points added at no weight where the mesh lacks them. r²SCAN was run first with the same settings and no rVV10, to give the starting orbitals and a gap to compare with.

```
 k-point     1 :       0.0000    0.0000    0.0000
  band No.  band energies     occupation
    143       2.1725      2.00000
    144       2.3818      2.00000
    145       4.3087      0.00000
    146       4.4343      0.00000
```

Its gap is 4.3087 − 2.3818 = 1.927 eV, and its least direct gap among these few points 1.927 eV. The hybrid then took these settings and cycles.

```
ENCUT = 500
NBANDS = 156
GGA = PE
LHFCALC = True
HFSCREEN = 0.20787
PRECFOCK = Fast
```

```
       N       E                     dE             d eps       ncg     rms          rms(c)
DAV:   1    -0.455947093047E+03   -0.45595E+03   -0.34519E+00  3008   0.941E+00    0.172E+00
DAV:   2    -0.455992564659E+03   -0.45472E-01   -0.25592E-01  3576   0.227E+00    0.133E+00
DAV:   3    -0.455985588372E+03    0.69763E-02   -0.29858E-02  3440   0.838E-01    0.899E-01
DAV:   4    -0.455983236561E+03    0.23518E-02   -0.69937E-03  2744   0.398E-01    0.628E-01
DAV:   5    -0.455982121344E+03    0.11152E-02   -0.13699E-03  1528   0.184E-01    0.457E-01
DAV:   6    -0.455981366018E+03    0.75533E-03   -0.83252E-04  1416   0.145E-01    0.339E-01
DAV:   7    -0.455980904490E+03    0.46153E-03   -0.49844E-04  1344   0.122E-01
   1 F= -.45598090E+03 E0= -.45598090E+03  d E =-.102247E-10
```

These are its levels at every point that was run.

```
 k-point     1 :       0.0000    0.0000    0.0000
  band No.  band energies     occupation
    143       1.3959      2.00000
    144       1.5990      2.00000
    145       4.7869      0.00000
    146       4.9334      0.00000
 k-point     2 :       0.3333    0.0000    0.0000
  band No.  band energies     occupation
    143       1.3412      2.00000
    144       1.3673      2.00000
    145       4.8905      0.00000
    146       4.9541      0.00000
 k-point     3 :       0.0000    0.5000    0.0000
  band No.  band energies     occupation
    143       1.5076      2.00000
    144       1.5173      2.00000
    145       4.8533      0.00000
    146       4.8802      0.00000
 k-point     4 :       0.3333    0.5000    0.0000
  band No.  band energies     occupation
    143       1.3083      2.00000
    144       1.3246      2.00000
    145       4.9300      0.00000
    146       4.9480      0.00000
 k-point     5 :       0.0000    0.0000    0.5000
  band No.  band energies     occupation
    143       1.3958      2.00000
    144       1.5980      2.00000
    145       4.7876      0.00000
    146       4.9310      0.00000
 k-point     6 :       0.3333    0.0000    0.5000
  band No.  band energies     occupation
    143       1.3442      2.00000
    144       1.3706      2.00000
    145       4.8727      0.00000
    146       4.9587      0.00000
 k-point     7 :       0.0000    0.5000    0.5000
  band No.  band energies     occupation
    143       1.5077      2.00000
    144       1.5174      2.00000
    145       4.8541      0.00000
    146       4.8777      0.00000
 k-point     8 :       0.3333    0.5000    0.5000
  band No.  band energies     occupation
    143       1.3088      2.00000
    144       1.3260      2.00000
    145       4.9350      0.00000
    146       4.9489      0.00000
```

The valence top lies at Γ and the conduction bottom at Γ, so the gap is 4.7869 − 1.5990 = 3.188 eV. Among these points the least direct gap is 3.188 eV, at Γ. At the same settings the hybrid thus changes the gap by +1.261 eV. Those settings, with no rVV10, a lower cutoff and fewer points, take the gap from r²SCAN+rVV10's 1.934 to 1.927 eV, which no error bar here covers. Against the gap of the spectrum's own bands, HSE06's lies 3.1879 − 1.9336 = 1.2543 eV higher. Moving all their empty levels up by that puts their least direct gap at 1.934 + 1.254 = 3.19 eV.

For an error bar both were run again on a 2×2×1 mesh. First r²SCAN, then HSE06:

```
 k-point     1 :       0.0000    0.0000    0.0000
  band No.  band energies     occupation
    143       2.1735      2.00000
    144       2.3830      2.00000
    145       4.3088      0.00000
    146       4.4344      0.00000
```

```
 k-point     1 :       0.0000    0.0000    0.0000
  band No.  band energies     occupation
    143       1.3962      2.00000
    144       1.5978      2.00000
    145       4.7877      0.00000
    146       4.9343      0.00000
```

Here the gaps are 4.3088 − 2.3830 = 1.926 eV and 4.7877 − 1.5978 = 3.190 eV, so the hybrid's change is +1.264 eV. HSE06's gaps on the two meshes differ by |3.1879 − 3.1899| = 0.0020 eV.

Spin–orbit coupling was left out, since no p, d or f shell of arsenic or a heavier element makes up 5% of either band edge.

#### Which transitions are allowed

A transition's oscillator strength along an axis is f = ΔE |r|² / (ħ²/2m), with r the dipole between its two states, read from VASP's file WAVEDER. It is added up over degenerate levels, for one spin. ħ²/2m is 3.810 eV Å². Here and below, physical constants are CODATA's. V1 is the highest filled band and C1 the lowest empty one. Here a transition counts as allowed if f reaches 0.05 along some axis, as forbidden if it stays under 0.001, and as weak in between. These are the lowest at the points of the further run, among those from at most the 11 highest filled bands to at most the 7 lowest empty ones, with r²SCAN+rVV10's own energies.

At Γ:

| ΔE (eV) | From | To | r² along x, y, z (Å²) | f along x | f along y | f along z | Kind |
| --- | --- | --- | --- | --- | --- | --- | --- |
| 1.934 | V1 (O p 97%) | C1 (N p 48% and O p 47%) | 0.0000, 0.0000, 0.0000 | 0.0000 | 0.0000 | 0.0000 | forbidden |
| 2.062 | V1 (O p 97%) | C2 (O p 48% and N p 47%) | 0.0000, 0.0000, 0.0000 | 0.0000 | 0.0000 | 0.0000 | forbidden |
| 2.136 | V1 (O p 97%) | C3 (O p 51% and N p 44%) | 0.0017, 0.0007, 0.0023 | 0.0010 | 0.0004 | 0.0013 | weak |
| 2.145 | V2 (O p 96%) | C1 (N p 48% and O p 47%) | 0.0000, 0.0000, 0.0000 | 0.0000 | 0.0000 | 0.0000 | forbidden |
| 2.151 | V3 (O p 97%) | C1 (N p 48% and O p 47%) | 0.0000, 0.0011, 0.0030 | 0.0000 | 0.0006 | 0.0017 | weak |
| 2.157 | V1 (O p 97%) | C4 (O p 53% and N p 43%) | 0.0033, 0.0002, 0.0019 | 0.0019 | 0.0001 | 0.0011 | weak |
| 2.219 | V4 (O p 96%) | C1 (N p 48% and O p 47%) | 0.0000, 0.0000, 0.0000 | 0.0000 | 0.0000 | 0.0000 | forbidden |
| 2.232 | V5 (O p 96%) | C1 (N p 48% and O p 47%) | 0.0002, 0.0103, 0.0203 | 0.0001 | 0.0060 | 0.0119 | weak |
| 2.248 | V1 (O p 97%) | C5 (O p 52% and N p 44%) | 0.0032, 0.0030, 0.0000 | 0.0019 | 0.0018 | 0.0000 | weak |
| 2.265 | V6 (O p 96%) | C1 (N p 48% and O p 47%) | 0.0000, 0.0000, 0.0000 | 0.0000 | 0.0000 | 0.0000 | forbidden |
| 2.273 | V2 (O p 96%) | C2 (O p 48% and N p 47%) | 0.0000, 0.0000, 0.0000 | 0.0000 | 0.0000 | 0.0000 | forbidden |
| 2.279 | V3 (O p 97%) | C2 (O p 48% and N p 47%) | 0.0000, 0.0000, 0.0002 | 0.0000 | 0.0000 | 0.0001 | forbidden |

The lowest transition, at Γ, goes from O p 97% to N p 48% and O p 47%. It is forbidden. None of the transitions listed is allowed.

#### The spectrum

These are rows of VASP's imaginary part, every 0.1 eV and then every 0.5, on the 4×3×3 mesh, from just under the gap, before any shift.

```
  frequency dependent IMAGINARY DIELECTRIC FUNCTION (independent particle, no local field effects) density-density
     E(ev)      X         Y         Z        XY        YZ        ZX
    1.700000    0.000000    0.000000    0.000000    0.000000    0.000000    0.000000
    1.800000    0.000000    0.000000    0.000000    0.000000    0.000000    0.000000
    1.900000    0.000000    0.000000    0.000000    0.000000    0.000000    0.000000
    2.000000    0.000126    0.000672    0.002184    0.000009   -0.001065    0.000097
    2.100000    0.008077    0.014210    0.020409    0.003171   -0.006762   -0.001002
    2.200000    0.012160    0.039187    0.053398    0.002708   -0.016479   -0.001988
    2.300000    0.038500    0.205845    0.269129   -0.005758   -0.092799   -0.003144
    2.400000    0.172928    0.772511    1.226274   -0.029098   -0.358743    0.020993
    2.500000    0.257529    1.290592    1.378553   -0.098646   -0.482685    0.015766
    2.600000    0.627957    4.185794    4.451103    0.155708   -1.607023   -0.162470
    2.700000    0.614254    1.977452    3.722471    0.054779   -0.909373   -0.017261
    2.800000    0.383210    2.661905    3.301392   -0.027757   -0.270486    0.037172
    2.900000    0.147474    0.660804    2.051394    0.059131   -0.306457   -0.001682
    3.000000    0.112920    0.315124    0.609564    0.018569   -0.142013   -0.010633
    3.100000    0.064207    0.325397    0.744272   -0.001324   -0.161166   -0.004792
    3.200000    0.065515    0.280521    0.762183   -0.008546   -0.164460    0.001744
    3.300000    0.053548    0.284272    0.787106    0.003286   -0.173215   -0.005808
    3.400000    0.068218    0.276701    0.578295   -0.010407   -0.151458    0.002142
    3.500000    0.078250    0.244066    0.599756    0.004803   -0.149965    0.002220
    3.600000    0.071436    0.253922    0.591126    0.007227   -0.166440   -0.002794
    3.700000    0.077580    0.156956    0.457862    0.000666   -0.095739    0.001309
    3.800000    0.050132    0.117274    0.309863   -0.001947   -0.077606   -0.002623
    3.900000    0.049819    0.189225    0.375723    0.001886   -0.140319   -0.004579
    4.000000    0.032696    0.166924    0.261930   -0.001763   -0.108191    0.004128
    4.100000    0.065982    0.694065    0.396481    0.012028   -0.259150    0.001291
    4.200000    0.051422    0.627052    0.418905   -0.014654   -0.292906    0.011072
    4.300000    0.056951    0.747070    0.362517    0.027609   -0.193945   -0.009722
    4.400000    0.053263    0.597325    0.335203   -0.015793   -0.150425    0.007684
    4.500000    0.109674    0.649893    0.574755    0.016536   -0.166273   -0.033506
    4.600000    0.087600    0.687636    0.513303   -0.004674   -0.136403    0.006652
    4.700000    0.089583    0.617014    0.389129   -0.004327   -0.209300    0.012628
    4.800000    0.089691    0.420903    0.343370    0.004801   -0.202548    0.006955
    4.900000    0.040836    0.140550    0.126274    0.000369   -0.048697    0.000477
    5.000000    0.009651    0.046199    0.071150    0.001661   -0.019360   -0.002428
    5.100000    0.004597    0.028592    0.019125    0.006375    0.002825    0.001642
    5.200000    0.051880    1.083391    0.264759   -0.018575    0.429846   -0.005160
    5.300000    0.084214    4.601044    2.017503   -0.022989    2.163017    0.007793
    5.400000    0.235365    4.247174    3.233820    0.073338    1.679002   -0.033339
    5.500000    1.080835   11.138955    7.086365    0.133312   -1.313399    0.015414
    5.600000    1.577886   10.423546   10.700188   -0.028246   -1.115008   -0.265852
    5.700000    2.181918    5.039437    3.228573    0.046205   -1.593279    0.162541
    5.800000    1.588905    6.006775    3.169143   -0.164410    0.655113    0.043358
    5.900000    2.168453    6.124922    8.856330   -0.062624   -1.627401    0.162850
    6.000000    2.677516    3.843630    4.849640   -0.213529   -0.446739   -0.328577
    6.100000    1.238287    3.722745    3.376948   -0.014944    1.355479   -0.018262
    6.200000    1.511110    1.871285    2.690185    0.149273    0.204288    0.065610
    6.300000    0.544272    2.037433    2.857056    0.052276    0.898792   -0.009559
    6.400000    0.470180    2.652302    3.884567    0.094261    1.405441   -0.002588
    6.500000    0.414278    1.465012    1.934544    0.048570    0.802285   -0.009939
    6.600000    0.312261    1.975471    1.697885    0.057236    0.907957   -0.003008
    6.700000    0.346436    1.674584    1.775803    0.062928    1.066665   -0.002696
    6.800000    0.406879    1.941205    1.947467    0.088173    1.310380    0.006857
    6.900000    0.655464    1.433670    1.120527    0.005594    0.466338   -0.052835
    7.000000    0.538318    1.102959    0.822297   -0.017884    0.051958   -0.007127
    7.100000    0.488480    1.100670    0.841242   -0.094168    0.068306    0.017491
    7.200000    0.347193    0.967084    0.723247   -0.087775    0.001598    0.018119
    7.300000    0.278040    0.610487    0.584388    0.011563   -0.041628    0.011105
    7.400000    0.398616    0.603011    0.434316   -0.030736   -0.022043   -0.005929
    7.500000    0.853366    0.444520    0.359455   -0.026413   -0.003533   -0.013962
    7.600000    0.544836    0.485426    0.378676    0.008415   -0.015615   -0.005425
    7.700000    0.627093    0.782684    0.386727    0.055226    0.024055   -0.001365
    7.800000    1.020564    1.256099    0.693226   -0.351145   -0.012142    0.036904
    7.900000    1.243329    1.479253    0.642976    0.115358    0.005318   -0.042930
    8.000000    0.878772    1.410032    0.722556    0.094286    0.106194    0.025705
    8.100000    0.709342    0.974578    0.807326   -0.045096    0.020680   -0.026222
    8.200000    0.571442    1.049451    0.849852    0.007740    0.036559   -0.008668
    8.300000    0.837424    1.006431    1.121969    0.061459    0.097622   -0.021528
    8.400000    0.922134    0.835137    1.207525   -0.045683    0.122596   -0.004877
    8.500000    1.091166    1.025165    1.498735   -0.063193    0.150059    0.011748
    8.600000    0.845149    0.953225    1.506109   -0.059011    0.073927    0.005364
    8.700000    0.820523    1.106058    1.888361   -0.021818    0.158815    0.000752
    8.800000    0.869901    1.099191    1.684992   -0.037630    0.082116    0.031400
    8.900000    0.940745    1.055901    1.447005    0.062881    0.079641    0.024648
    9.000000    0.911235    1.023465    1.353229    0.180196    0.044691   -0.033248
    9.100000    0.714096    0.771563    1.228975    0.060476    0.002185    0.001704
    9.200000    0.663638    0.734282    1.215058   -0.002053   -0.051646   -0.008386
    9.300000    0.774970    0.954635    1.530167   -0.136696   -0.078747   -0.006153
    9.400000    0.910987    1.199995    1.851353    0.034005   -0.156554   -0.028996
    9.500000    0.781962    1.180841    1.747914   -0.094413   -0.041437   -0.077471
    9.600000    0.865387    1.128875    1.706843   -0.025299   -0.146256    0.013460
    9.700000    0.862394    1.388755    1.786639   -0.001427    0.015958    0.022023
    9.800000    0.830875    1.561436    2.081868    0.033907    0.157576   -0.036954
    9.900000    0.945798    1.733380    1.947435   -0.062342    0.157605   -0.007635
   10.000000    0.793498    1.461392    1.993527    0.053555    0.149094    0.002143
   10.100000    0.818820    1.165997    1.783005   -0.001403    0.087004   -0.001257
   10.200000    0.925743    1.815343    2.389266    0.085537    0.179088   -0.001604
   10.300000    0.769165    1.332424    2.054726    0.065589    0.249955    0.025285
   10.400000    0.864055    1.508228    1.978740    0.026738    0.359589   -0.019525
   10.500000    0.913549    1.442593    1.787313    0.026678    0.252179    0.039551
   10.600000    0.752599    1.238359    1.749992    0.011217    0.104692   -0.010365
   10.700000    0.851277    1.376403    1.712702    0.035930    0.009366   -0.022900
   10.800000    0.926204    1.303450    1.401534    0.049137    0.048129   -0.006215
   10.900000    0.867756    1.291073    1.319666    0.057512    0.080746   -0.016627
   11.000000    0.908155    1.266174    1.163640   -0.012360    0.057347    0.003301
   11.100000    1.168918    1.229147    1.182517   -0.021502    0.121334    0.017310
   11.200000    1.205655    1.311086    1.285189   -0.010761    0.225347   -0.007324
   11.300000    1.168621    1.368941    1.503228   -0.043654    0.201051    0.005547
   11.400000    1.389600    1.642805    1.512506   -0.052711    0.324401    0.056390
   11.500000    1.700893    1.679500    1.490097   -0.003086    0.211276    0.003472
   11.600000    2.205714    1.734315    1.406633    0.109939    0.112257   -0.022231
   11.700000    1.536600    1.694885    1.372296    0.084455    0.205194   -0.001385
   11.800000    1.358307    1.680194    1.484931    0.075839    0.287579   -0.000766
   11.900000    1.398779    1.719132    1.454521    0.071353    0.316915    0.009523
   12.000000    1.278628    1.604081    1.634856   -0.017953    0.120118   -0.008806
   12.500000    1.393934    1.380539    1.182082   -0.018175   -0.105791    0.005512
   13.000000    1.284284    1.393926    1.156859    0.003381    0.102351    0.003216
   13.500000    1.378966    1.317181    1.501510    0.072359    0.154716    0.008626
   14.000000    4.051449    1.672712    1.615344    0.023051   -0.084429   -0.035015
   14.500000    1.935299    1.829817    1.730556   -0.023813   -0.145780   -0.011292
   15.000000    1.980559    1.934934    1.804397   -0.057709    0.222128    0.052766
   15.500000    2.261298    2.180741    2.197485    0.013160   -0.087195    0.079731
   16.000000    2.046069    2.428570    2.036390    0.046412   -0.172321   -0.040053
   16.500000    2.215308    2.834299    2.977790    0.044694    0.377406   -0.026179
   17.000000    2.355692    2.470680    2.562705    0.014916   -0.058038    0.058278
   17.500000    2.153422    3.013075    2.512923   -0.178720    0.149084   -0.041659
   18.000000    1.664017    2.628946    2.457060    0.019167    0.187195    0.047373
   18.500000    1.576494    2.310715    2.455125   -0.025558    0.238325    0.073031
   19.000000    1.432628    2.389837    2.268387    0.063269   -0.121182   -0.031835
   19.500000    1.191871    1.752450    1.856055    0.040308    0.031139   -0.048348
   20.000000    1.112404    1.707254    1.363304    0.015375    0.129781    0.034747
   20.500000    1.102162    1.427396    1.550568    0.013173   -0.148179   -0.006387
   21.000000    1.006705    1.147098    1.214571   -0.018253   -0.106479   -0.046037
   21.500000    0.983554    1.066111    1.077673   -0.025541   -0.098793    0.005638
   22.000000    0.807786    0.873088    0.814574   -0.000601   -0.051187   -0.029823
   22.500000    0.810440    1.026037    0.821122   -0.001220    0.027487    0.012041
   23.000000    0.797239    0.826776    0.914720    0.019997    0.038869    0.004432
   23.500000    0.727876    0.671843    0.687797   -0.007838   -0.000307   -0.014640
```

Every transition under 30 eV was moved up by the 1.254 eV that brings the gap to HSE06's, with its dipole kept, and ε₁ was found again. That takes the mean static permittivity from 3.09 to 2.79, with principal values from 2.21 to 3.11.

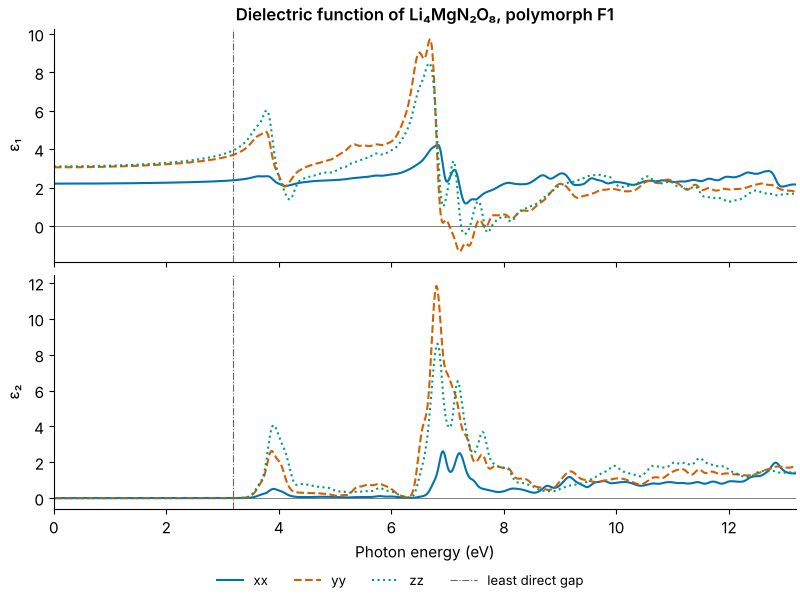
The real (top) and imaginary (bottom) diagonal parts of the dielectric tensor from independent transitions in r²SCAN+rVV10, moved up by 1.25 eV to HSE06's gap, smoothed by 0.05 eV.

The table gives the tensor that results, in the axes above, each value as a mean over 0.02 eV. The complex index is n + ik = √ε, the absorption coefficient is α = 4πk/λ, and the reflectance face on is |(√ε − 1)/(√ε + 1)|². In the table n, k and α are those of the mean of the tensor's diagonal, and R is the mean over its three principal polarisations.

| Energy (eV) | ε₁ xx | ε₁ yy | ε₁ zz | ε₁ xy | ε₁ xz | ε₁ yz | ε₂ xx | ε₂ yy | ε₂ zz | ε₂ xy | ε₂ xz | ε₂ yz | n | k | α (1/µm) | R (%) |
| --- | --- | --- | --- | --- | --- | --- | --- | --- | --- | --- | --- | --- | --- | --- | --- | --- |
| 0.0 | 2.21 | 3.06 | 3.10 | 0.00 | 0.00 | 0.02 | 0.00 | 0.00 | 0.00 | 0.00 | 0.00 | 0.00 | 1.670 | 0.000 | 0.00 | 6.3 |
| 0.5 | 2.21 | 3.06 | 3.11 | 0.00 | 0.00 | 0.02 | 0.00 | 0.00 | 0.00 | 0.00 | 0.00 | 0.00 | 1.672 | 0.000 | 0.00 | 6.3 |
| 1.0 | 2.22 | 3.09 | 3.14 | 0.00 | 0.00 | 0.01 | 0.00 | 0.00 | 0.00 | 0.00 | 0.00 | 0.00 | 1.678 | 0.000 | 0.00 | 6.4 |
| 1.5 | 2.23 | 3.14 | 3.20 | 0.00 | 0.00 | 0.01 | 0.00 | 0.00 | 0.00 | 0.00 | 0.00 | 0.00 | 1.690 | 0.000 | 0.00 | 6.6 |
| 2.0 | 2.25 | 3.21 | 3.29 | 0.00 | 0.00 | 0.00 | 0.00 | 0.00 | 0.00 | 0.00 | 0.00 | 0.00 | 1.709 | 0.000 | 0.00 | 6.8 |
| 2.2 | 2.27 | 3.25 | 3.34 | 0.00 | 0.00 | -0.01 | 0.00 | 0.00 | 0.00 | 0.00 | 0.00 | 0.00 | 1.719 | 0.000 | 0.00 | 7.0 |
| 2.3 | 2.27 | 3.28 | 3.37 | 0.00 | 0.00 | -0.01 | 0.00 | 0.00 | 0.00 | 0.00 | 0.00 | 0.00 | 1.724 | 0.000 | 0.00 | 7.0 |
| 2.4 | 2.28 | 3.30 | 3.40 | 0.00 | 0.00 | -0.02 | 0.00 | 0.00 | 0.00 | 0.00 | 0.00 | 0.00 | 1.731 | 0.000 | 0.00 | 7.1 |
| 2.5 | 2.29 | 3.33 | 3.44 | 0.00 | 0.00 | -0.02 | 0.00 | 0.00 | 0.00 | 0.00 | 0.00 | 0.00 | 1.738 | 0.000 | 0.00 | 7.2 |
| 2.6 | 2.30 | 3.37 | 3.48 | 0.00 | 0.00 | -0.03 | 0.00 | 0.00 | 0.00 | 0.00 | 0.00 | 0.00 | 1.746 | 0.000 | 0.00 | 7.3 |
| 2.7 | 2.31 | 3.40 | 3.53 | 0.00 | 0.00 | -0.04 | 0.00 | 0.00 | 0.00 | 0.00 | 0.00 | 0.00 | 1.755 | 0.000 | 0.00 | 7.5 |
| 2.8 | 2.32 | 3.45 | 3.59 | 0.00 | 0.00 | -0.04 | 0.00 | 0.00 | 0.00 | 0.00 | 0.00 | 0.00 | 1.766 | 0.000 | 0.00 | 7.6 |
| 2.9 | 2.33 | 3.50 | 3.65 | 0.00 | 0.00 | -0.06 | 0.00 | 0.00 | 0.00 | 0.00 | 0.00 | 0.00 | 1.777 | 0.000 | 0.00 | 7.8 |
| 3.0 | 2.34 | 3.55 | 3.73 | 0.00 | 0.00 | -0.07 | 0.00 | 0.00 | 0.00 | 0.00 | 0.00 | 0.00 | 1.791 | 0.000 | 0.00 | 8.0 |
| 3.1 | 2.36 | 3.62 | 3.83 | 0.00 | 0.00 | -0.09 | 0.00 | 0.00 | 0.00 | 0.00 | 0.00 | 0.00 | 1.808 | 0.000 | 0.00 | 8.2 |
| 3.2 | 2.38 | 3.71 | 3.95 | 0.00 | 0.00 | -0.11 | 0.00 | 0.00 | 0.00 | 0.00 | 0.00 | 0.00 | 1.830 | 0.000 | 0.00 | 8.5 |
| 3.3 | 2.41 | 3.84 | 4.11 | 0.00 | 0.00 | -0.15 | 0.00 | 0.00 | 0.00 | 0.00 | 0.00 | 0.00 | 1.858 | 0.001 | 0.02 | 8.9 |
| 3.4 | 2.45 | 4.00 | 4.34 | -0.01 | 0.00 | -0.20 | 0.01 | 0.03 | 0.03 | 0.00 | 0.00 | -0.01 | 1.896 | 0.006 | 0.20 | 9.4 |
| 3.5 | 2.50 | 4.29 | 4.72 | -0.02 | 0.00 | -0.30 | 0.02 | 0.08 | 0.11 | 0.00 | 0.00 | -0.03 | 1.959 | 0.018 | 0.65 | 10.3 |
| 3.6 | 2.59 | 4.67 | 5.22 | -0.03 | 0.01 | -0.43 | 0.09 | 0.41 | 0.47 | -0.05 | 0.01 | -0.20 | 2.042 | 0.079 | 2.90 | 11.5 |
| 3.7 | 2.58 | 4.73 | 5.33 | 0.00 | -0.01 | -0.36 | 0.22 | 0.98 | 0.84 | -0.02 | 0.01 | -0.35 | 2.059 | 0.166 | 6.21 | 11.9 |
| 3.8 | 2.66 | 5.40 | 6.42 | 0.01 | -0.07 | -0.48 | 0.24 | 1.85 | 2.37 | -0.12 | -0.01 | -0.70 | 2.222 | 0.335 | 12.89 | 14.7 |
| 3.9 | 2.35 | 2.95 | 3.78 | 0.12 | -0.04 | 0.29 | 0.55 | 2.63 | 4.37 | 0.04 | -0.05 | -0.46 | 1.866 | 0.674 | 26.65 | 13.7 |
| 4.0 | 2.22 | 2.88 | 2.23 | 0.08 | -0.04 | 0.46 | 0.41 | 2.14 | 3.80 | -0.11 | -0.07 | -0.43 | 1.685 | 0.629 | 25.48 | 12.2 |
| 4.1 | 2.07 | 1.93 | 2.03 | 0.03 | 0.03 | 0.27 | 0.33 | 1.13 | 2.95 | 0.12 | 0.08 | -0.23 | 1.500 | 0.490 | 20.38 | 8.3 |
| 4.2 | 2.14 | 2.35 | 1.42 | -0.02 | 0.00 | 0.31 | 0.11 | 0.48 | 1.60 | 0.06 | -0.01 | -0.32 | 1.427 | 0.257 | 10.92 | 5.9 |
| 4.3 | 2.20 | 2.79 | 2.26 | -0.02 | 0.01 | 0.23 | 0.06 | 0.29 | 0.54 | 0.02 | -0.02 | -0.14 | 1.558 | 0.095 | 4.13 | 5.0 |
| 4.4 | 2.27 | 2.95 | 2.51 | -0.01 | 0.01 | 0.22 | 0.06 | 0.29 | 0.85 | 0.02 | -0.01 | -0.17 | 1.611 | 0.124 | 5.54 | 5.9 |
| 4.5 | 2.30 | 3.12 | 2.67 | -0.01 | 0.00 | 0.21 | 0.06 | 0.30 | 0.75 | 0.00 | -0.01 | -0.18 | 1.646 | 0.113 | 5.15 | 6.3 |
| 4.6 | 2.34 | 3.21 | 2.56 | -0.01 | 0.01 | 0.23 | 0.06 | 0.25 | 0.66 | 0.00 | 0.00 | -0.16 | 1.646 | 0.098 | 4.56 | 6.2 |
| 4.7 | 2.35 | 3.27 | 2.72 | 0.01 | 0.01 | 0.23 | 0.08 | 0.29 | 0.68 | 0.00 | 0.00 | -0.17 | 1.671 | 0.105 | 4.98 | 6.6 |
| 4.8 | 2.37 | 3.37 | 2.75 | 0.00 | 0.00 | 0.24 | 0.07 | 0.23 | 0.57 | 0.01 | 0.00 | -0.15 | 1.685 | 0.086 | 4.18 | 6.7 |
| 4.9 | 2.38 | 3.42 | 2.76 | -0.01 | 0.01 | 0.27 | 0.08 | 0.23 | 0.62 | -0.01 | 0.00 | -0.16 | 1.693 | 0.092 | 4.55 | 6.8 |
| 5.0 | 2.38 | 3.57 | 2.79 | 0.00 | 0.00 | 0.25 | 0.06 | 0.12 | 0.39 | 0.00 | -0.01 | -0.08 | 1.708 | 0.055 | 2.79 | 6.9 |
| 5.1 | 2.42 | 3.78 | 3.07 | 0.00 | 0.01 | 0.17 | 0.06 | 0.15 | 0.42 | 0.00 | 0.00 | -0.13 | 1.759 | 0.059 | 3.06 | 7.6 |
| 5.2 | 2.44 | 3.93 | 3.04 | 0.00 | 0.01 | 0.23 | 0.03 | 0.13 | 0.27 | 0.00 | 0.01 | -0.11 | 1.771 | 0.041 | 2.15 | 7.7 |
| 5.3 | 2.49 | 4.28 | 3.31 | 0.01 | 0.00 | 0.16 | 0.05 | 0.33 | 0.36 | 0.00 | 0.00 | -0.15 | 1.835 | 0.067 | 3.61 | 8.6 |
| 5.4 | 2.50 | 4.11 | 3.36 | 0.00 | 0.00 | 0.24 | 0.06 | 0.75 | 0.33 | 0.00 | 0.00 | -0.22 | 1.827 | 0.104 | 5.67 | 8.6 |
| 5.5 | 2.54 | 4.28 | 3.55 | 0.01 | -0.01 | 0.27 | 0.06 | 0.69 | 0.37 | 0.00 | 0.00 | -0.22 | 1.862 | 0.100 | 5.60 | 9.1 |
| 5.6 | 2.57 | 4.14 | 3.56 | -0.02 | 0.01 | 0.37 | 0.05 | 0.86 | 0.40 | -0.02 | 0.00 | -0.22 | 1.854 | 0.118 | 6.71 | 9.0 |
| 5.7 | 2.64 | 4.26 | 3.81 | 0.01 | -0.01 | 0.36 | 0.08 | 0.76 | 0.40 | 0.00 | 0.01 | -0.15 | 1.893 | 0.109 | 6.30 | 9.6 |
| 5.8 | 2.61 | 4.13 | 3.71 | 0.01 | 0.01 | 0.44 | 0.14 | 0.91 | 0.61 | 0.00 | 0.00 | -0.18 | 1.872 | 0.148 | 8.71 | 9.4 |
| 5.9 | 2.65 | 4.28 | 3.76 | 0.00 | 0.01 | 0.40 | 0.07 | 0.67 | 0.40 | 0.01 | 0.00 | -0.14 | 1.890 | 0.101 | 6.01 | 9.5 |
| 6.0 | 2.69 | 4.37 | 3.95 | 0.01 | 0.00 | 0.50 | 0.10 | 0.53 | 0.41 | 0.00 | 0.01 | -0.22 | 1.918 | 0.089 | 5.44 | 9.9 |
| 6.1 | 2.71 | 4.72 | 4.11 | 0.01 | -0.01 | 0.64 | 0.06 | 0.19 | 0.22 | 0.00 | 0.01 | -0.10 | 1.962 | 0.040 | 2.48 | 10.4 |
| 6.2 | 2.80 | 5.34 | 4.55 | 0.01 | -0.01 | 0.67 | 0.02 | 0.10 | 0.11 | 0.00 | 0.00 | -0.04 | 2.056 | 0.018 | 1.12 | 11.6 |
| 6.3 | 2.92 | 6.21 | 5.10 | 0.01 | 0.00 | 0.78 | 0.00 | 0.02 | 0.05 | 0.00 | 0.00 | -0.01 | 2.178 | 0.005 | 0.34 | 13.3 |
| 6.4 | 3.09 | 7.94 | 6.06 | 0.00 | -0.01 | 1.20 | 0.01 | 0.24 | 0.03 | 0.01 | 0.00 | 0.07 | 2.386 | 0.020 | 1.28 | 15.9 |
| 6.5 | 3.27 | 9.32 | 7.31 | 0.03 | 0.00 | 1.29 | 0.08 | 3.09 | 1.33 | 0.00 | -0.01 | 1.72 | 2.592 | 0.289 | 19.04 | 19.1 |
| 6.6 | 3.56 | 7.98 | 7.95 | 0.06 | 0.00 | -0.42 | 0.12 | 4.53 | 2.11 | 0.02 | 0.02 | 1.73 | 2.586 | 0.435 | 29.13 | 20.4 |
| 6.7 | 4.07 | 11.20 | 8.99 | 0.01 | 0.00 | -2.22 | 0.46 | 7.27 | 5.55 | 0.00 | 0.08 | 1.75 | 2.942 | 0.752 | 51.10 | 25.8 |
| 6.8 | 3.99 | 4.32 | 4.87 | -0.08 | -0.06 | -0.84 | 1.05 | 13.71 | 10.16 | 0.00 | -0.12 | -2.02 | 2.626 | 1.582 | 109.00 | 30.4 |
| 6.9 | 4.01 | -0.67 | -0.85 | -0.12 | 0.33 | 0.60 | 3.63 | 7.54 | 5.96 | -0.06 | -0.03 | -0.77 | 1.817 | 1.571 | 109.86 | 31.8 |
| 7.0 | 2.13 | -0.07 | 1.62 | 0.10 | 0.04 | 1.03 | 1.42 | 8.74 | 4.62 | 0.05 | 0.06 | -0.09 | 1.775 | 1.387 | 98.42 | 24.0 |
| 7.1 | 2.92 | -0.75 | 4.13 | 0.27 | -0.06 | -0.58 | 1.32 | 5.20 | 3.22 | -0.14 | -0.04 | 0.11 | 1.727 | 0.940 | 67.63 | 21.0 |
| 7.2 | 2.21 | -1.96 | -0.07 | 0.09 | -0.25 | 0.54 | 3.15 | 4.64 | 6.50 | -0.10 | -0.17 | -0.82 | 1.553 | 1.534 | 111.93 | 30.7 |
| 7.3 | 0.94 | -0.08 | -0.44 | 0.14 | 0.09 | 1.88 | 1.72 | 3.32 | 4.00 | -0.05 | 0.20 | 0.21 | 1.257 | 1.200 | 88.80 | 24.9 |
| 7.4 | 1.38 | -1.61 | -0.62 | 0.11 | 0.03 | 0.37 | 0.87 | 2.53 | 2.79 | 0.10 | 0.18 | 1.01 | 0.948 | 1.088 | 81.57 | 26.8 |
| 7.5 | 1.23 | 0.08 | 1.27 | 0.01 | 0.00 | 1.11 | 0.78 | 2.06 | 2.60 | 0.04 | -0.04 | 0.69 | 1.197 | 0.757 | 57.51 | 15.9 |
| 7.6 | 1.60 | 0.61 | 1.45 | 0.03 | 0.01 | 0.86 | 0.54 | 2.55 | 4.06 | 0.07 | -0.02 | 1.33 | 1.396 | 0.854 | 65.77 | 14.9 |
| 7.7 | 1.79 | -0.10 | -0.70 | -0.01 | -0.01 | 0.02 | 0.52 | 1.57 | 2.87 | 0.03 | 0.02 | 0.91 | 1.004 | 0.823 | 64.20 | 18.5 |
| 7.8 | 1.87 | 0.76 | 0.38 | 0.00 | 0.00 | 0.31 | 0.43 | 1.93 | 2.06 | 0.08 | 0.02 | 1.15 | 1.180 | 0.624 | 49.36 | 11.1 |
| 7.9 | 2.07 | 0.55 | 0.45 | -0.02 | 0.00 | -0.01 | 0.31 | 1.60 | 1.68 | 0.08 | 0.01 | 0.96 | 1.139 | 0.526 | 42.08 | 9.3 |
| 8.0 | 2.22 | 0.58 | 0.54 | -0.02 | 0.01 | -0.32 | 0.37 | 1.37 | 1.37 | 0.08 | 0.00 | 0.74 | 1.148 | 0.451 | 36.55 | 8.2 |
| 8.1 | 2.28 | 0.48 | 0.20 | -0.07 | 0.00 | -0.86 | 0.51 | 1.63 | 1.48 | 0.10 | 0.01 | 0.89 | 1.128 | 0.536 | 43.97 | 11.5 |
| 8.2 | 2.20 | 0.57 | 0.52 | -0.13 | 0.02 | -0.77 | 0.50 | 1.00 | 0.82 | 0.04 | 0.00 | 0.09 | 1.103 | 0.351 | 29.15 | 10.2 |
| 8.3 | 2.17 | 0.80 | 0.85 | -0.12 | 0.02 | -0.47 | 0.48 | 1.10 | 0.95 | -0.05 | 0.01 | 0.11 | 1.183 | 0.357 | 30.02 | 6.3 |
| 8.4 | 2.18 | 0.82 | 0.94 | -0.04 | 0.00 | -0.41 | 0.40 | 1.08 | 0.77 | -0.10 | 0.01 | 0.03 | 1.188 | 0.316 | 26.89 | 5.2 |
| 8.5 | 2.29 | 0.79 | 1.06 | 0.04 | -0.01 | -0.32 | 0.29 | 0.73 | 0.70 | -0.01 | 0.02 | -0.03 | 1.199 | 0.239 | 20.61 | 4.0 |
| 8.6 | 2.53 | 1.15 | 1.20 | -0.03 | -0.02 | -0.21 | 0.32 | 0.62 | 0.48 | -0.01 | 0.00 | -0.04 | 1.287 | 0.184 | 16.06 | 3.0 |
| 8.7 | 2.70 | 1.29 | 1.44 | -0.01 | -0.01 | -0.15 | 0.54 | 0.55 | 0.40 | -0.03 | -0.01 | -0.01 | 1.358 | 0.183 | 16.09 | 3.2 |
| 8.8 | 2.38 | 1.62 | 1.70 | 0.00 | 0.01 | -0.13 | 0.70 | 0.43 | 0.38 | -0.01 | 0.01 | 0.00 | 1.391 | 0.180 | 16.06 | 3.3 |
| 8.9 | 2.55 | 1.99 | 1.88 | 0.01 | 0.01 | -0.07 | 0.51 | 0.54 | 0.38 | -0.02 | -0.01 | 0.00 | 1.473 | 0.162 | 14.62 | 4.1 |
| 9.0 | 2.74 | 2.22 | 2.21 | -0.17 | 0.02 | -0.07 | 0.65 | 0.97 | 0.52 | 0.02 | 0.04 | 0.03 | 1.563 | 0.227 | 20.74 | 5.7 |
| 9.1 | 2.66 | 2.07 | 2.20 | 0.19 | -0.06 | -0.02 | 0.99 | 1.32 | 0.55 | -0.13 | -0.01 | 0.08 | 1.551 | 0.308 | 28.43 | 6.3 |
| 9.2 | 2.03 | 1.61 | 2.28 | 0.01 | 0.03 | 0.03 | 1.30 | 1.58 | 0.83 | -0.13 | -0.03 | 0.05 | 1.466 | 0.421 | 39.23 | 6.7 |
| 9.3 | 2.12 | 1.39 | 2.39 | -0.03 | -0.03 | -0.08 | 0.93 | 1.32 | 0.76 | -0.09 | 0.03 | 0.06 | 1.445 | 0.346 | 32.64 | 5.8 |
| 9.4 | 2.14 | 1.62 | 2.48 | 0.10 | 0.03 | -0.01 | 0.76 | 1.00 | 0.83 | 0.10 | -0.05 | 0.03 | 1.471 | 0.293 | 27.95 | 5.1 |
| 9.5 | 2.41 | 1.61 | 2.61 | 0.00 | 0.00 | 0.03 | 0.52 | 0.88 | 0.94 | -0.05 | -0.01 | 0.05 | 1.509 | 0.259 | 24.93 | 5.3 |
| 9.6 | 2.46 | 1.65 | 2.59 | -0.06 | 0.02 | 0.01 | 0.87 | 0.89 | 1.11 | 0.00 | -0.01 | 0.12 | 1.527 | 0.313 | 30.48 | 5.9 |
| 9.7 | 2.37 | 1.88 | 2.68 | 0.00 | 0.02 | -0.01 | 0.82 | 0.91 | 1.33 | -0.05 | -0.01 | 0.12 | 1.555 | 0.327 | 32.19 | 6.3 |
| 9.8 | 2.21 | 1.86 | 2.55 | 0.00 | 0.01 | -0.07 | 1.00 | 1.02 | 1.46 | 0.01 | 0.01 | 0.11 | 1.533 | 0.379 | 37.65 | 6.5 |
| 9.9 | 2.25 | 1.98 | 2.67 | 0.04 | 0.01 | -0.01 | 0.80 | 1.02 | 1.69 | -0.04 | 0.02 | 0.12 | 1.562 | 0.375 | 37.63 | 6.8 |
| 10.0 | 2.31 | 1.89 | 2.10 | 0.04 | 0.01 | -0.10 | 0.86 | 1.11 | 1.75 | 0.00 | 0.01 | 0.15 | 1.506 | 0.411 | 41.70 | 6.8 |
| 10.1 | 2.26 | 1.84 | 1.99 | 0.10 | -0.01 | -0.09 | 0.87 | 1.09 | 1.46 | -0.05 | 0.03 | 0.06 | 1.475 | 0.387 | 39.57 | 6.1 |
| 10.2 | 2.19 | 1.80 | 2.05 | 0.07 | -0.03 | -0.11 | 0.88 | 0.96 | 1.40 | 0.08 | 0.01 | 0.09 | 1.466 | 0.368 | 38.07 | 5.7 |
| 10.3 | 2.14 | 1.83 | 2.13 | -0.05 | 0.00 | -0.13 | 0.79 | 0.88 | 1.37 | 0.06 | -0.02 | 0.02 | 1.466 | 0.346 | 36.12 | 5.5 |
| 10.4 | 2.21 | 2.01 | 2.26 | -0.08 | -0.01 | -0.12 | 0.69 | 0.74 | 1.15 | 0.04 | 0.01 | -0.03 | 1.498 | 0.287 | 30.28 | 5.3 |
| 10.5 | 2.37 | 2.32 | 2.58 | -0.11 | -0.01 | -0.09 | 0.69 | 0.79 | 1.37 | -0.07 | -0.01 | -0.07 | 1.586 | 0.300 | 31.94 | 6.4 |
| 10.6 | 2.38 | 2.39 | 2.63 | 0.10 | -0.03 | -0.04 | 0.76 | 1.07 | 1.75 | -0.05 | 0.01 | -0.13 | 1.613 | 0.370 | 39.73 | 7.4 |
| 10.7 | 2.27 | 2.26 | 2.27 | -0.07 | -0.01 | 0.08 | 0.80 | 1.15 | 1.77 | -0.03 | -0.03 | -0.15 | 1.557 | 0.398 | 43.14 | 7.2 |
| 10.8 | 2.40 | 2.24 | 2.23 | 0.02 | 0.08 | 0.09 | 0.82 | 1.06 | 1.68 | -0.06 | 0.00 | -0.06 | 1.560 | 0.381 | 41.65 | 7.0 |
| 10.9 | 2.34 | 2.48 | 2.32 | 0.08 | 0.01 | 0.22 | 0.92 | 1.30 | 1.67 | -0.07 | 0.05 | -0.06 | 1.596 | 0.406 | 44.84 | 7.7 |
| 11.0 | 2.28 | 2.34 | 2.33 | 0.07 | -0.04 | 0.25 | 0.92 | 1.50 | 2.05 | 0.06 | 0.01 | 0.10 | 1.592 | 0.468 | 52.21 | 8.3 |
| 11.1 | 2.30 | 2.19 | 1.98 | 0.01 | 0.01 | 0.17 | 0.80 | 1.57 | 1.82 | -0.02 | -0.06 | 0.20 | 1.538 | 0.455 | 51.14 | 7.7 |
| 11.2 | 2.26 | 1.92 | 2.01 | 0.09 | 0.02 | 0.11 | 0.83 | 1.63 | 2.00 | 0.08 | 0.00 | 0.15 | 1.518 | 0.490 | 55.57 | 8.0 |
| 11.3 | 2.36 | 1.85 | 1.83 | 0.00 | 0.00 | 0.06 | 0.80 | 1.28 | 1.78 | 0.05 | 0.00 | 0.17 | 1.483 | 0.432 | 49.53 | 7.0 |
| 11.4 | 2.42 | 2.26 | 2.16 | 0.06 | 0.04 | 0.14 | 0.89 | 1.40 | 1.97 | -0.03 | 0.03 | 0.10 | 1.575 | 0.451 | 52.12 | 8.0 |
| 11.5 | 2.29 | 1.76 | 1.59 | 0.03 | 0.02 | 0.20 | 0.88 | 1.61 | 2.29 | 0.09 | 0.00 | 0.24 | 1.473 | 0.540 | 62.89 | 8.6 |
| 11.6 | 2.47 | 2.01 | 1.52 | -0.02 | -0.02 | 0.11 | 0.77 | 1.31 | 1.86 | -0.03 | -0.02 | 0.29 | 1.482 | 0.444 | 52.17 | 7.4 |
| 11.7 | 2.43 | 1.86 | 1.41 | -0.03 | 0.01 | -0.10 | 0.94 | 1.52 | 1.87 | 0.02 | 0.00 | 0.34 | 1.463 | 0.492 | 58.39 | 8.0 |
| 11.8 | 2.31 | 1.79 | 1.48 | -0.03 | -0.03 | -0.18 | 0.88 | 1.37 | 1.79 | 0.09 | 0.07 | 0.23 | 1.441 | 0.468 | 55.94 | 7.4 |
| 11.9 | 2.54 | 2.01 | 1.41 | 0.00 | -0.03 | -0.12 | 0.80 | 1.39 | 1.83 | -0.01 | -0.01 | 0.03 | 1.481 | 0.453 | 54.63 | 7.7 |
| 12.0 | 2.57 | 1.88 | 1.19 | 0.00 | 0.01 | -0.03 | 0.98 | 1.36 | 1.60 | 0.02 | 0.02 | 0.10 | 1.445 | 0.455 | 55.34 | 7.4 |
| 12.1 | 2.53 | 1.92 | 1.35 | 0.00 | 0.00 | 0.02 | 0.95 | 1.33 | 1.45 | 0.03 | 0.00 | 0.02 | 1.455 | 0.428 | 52.44 | 6.9 |
| 12.2 | 2.62 | 1.92 | 1.36 | -0.07 | 0.01 | 0.02 | 0.92 | 1.33 | 1.27 | 0.00 | -0.01 | 0.05 | 1.459 | 0.402 | 49.70 | 6.5 |
| 12.3 | 2.80 | 1.95 | 1.56 | -0.03 | 0.01 | 0.09 | 0.93 | 1.26 | 1.15 | -0.02 | 0.00 | 0.09 | 1.498 | 0.371 | 46.31 | 6.4 |
| 12.4 | 2.70 | 2.07 | 1.76 | 0.03 | 0.00 | 0.12 | 1.19 | 1.28 | 1.19 | -0.05 | 0.01 | 0.18 | 1.528 | 0.399 | 50.19 | 6.8 |
| 12.5 | 2.66 | 2.13 | 1.92 | -0.03 | 0.00 | 0.07 | 1.25 | 1.39 | 1.46 | -0.03 | -0.03 | 0.27 | 1.559 | 0.438 | 55.52 | 7.6 |
| 12.6 | 2.81 | 2.27 | 1.78 | 0.03 | 0.03 | 0.06 | 1.30 | 1.50 | 1.49 | 0.02 | 0.04 | 0.28 | 1.578 | 0.454 | 58.01 | 8.1 |
| 12.7 | 2.83 | 2.08 | 1.64 | 0.09 | -0.03 | -0.13 | 1.54 | 1.55 | 1.47 | -0.05 | 0.04 | 0.26 | 1.556 | 0.489 | 62.94 | 8.4 |
| 12.8 | 2.79 | 2.14 | 1.58 | 0.15 | -0.03 | -0.13 | 2.02 | 1.76 | 1.56 | 0.07 | 0.00 | 0.20 | 1.577 | 0.564 | 73.16 | 9.5 |
| 12.9 | 2.04 | 1.97 | 1.65 | 0.04 | 0.00 | -0.02 | 1.71 | 1.78 | 1.42 | 0.06 | -0.03 | 0.17 | 1.481 | 0.552 | 72.23 | 8.3 |
| 13.0 | 2.10 | 1.86 | 1.70 | 0.00 | -0.01 | -0.06 | 1.47 | 1.74 | 1.44 | 0.15 | 0.02 | 0.24 | 1.471 | 0.527 | 69.46 | 7.9 |
| 13.1 | 2.17 | 1.87 | 1.72 | -0.04 | -0.01 | -0.09 | 1.38 | 1.70 | 1.39 | 0.08 | 0.02 | 0.22 | 1.475 | 0.505 | 67.09 | 7.7 |
| 13.5 | 2.59 | 1.78 | 1.41 | -0.06 | 0.03 | -0.27 | 1.56 | 1.49 | 1.13 | -0.02 | -0.01 | 0.02 | 1.467 | 0.475 | 65.05 | 7.3 |
| 14.0 | 2.28 | 1.73 | 1.76 | -0.01 | 0.01 | -0.04 | 1.39 | 1.47 | 1.29 | -0.01 | -0.01 | 0.01 | 1.464 | 0.472 | 67.00 | 7.0 |
| 14.5 | 2.54 | 1.71 | 1.90 | 0.05 | 0.00 | -0.05 | 1.57 | 1.37 | 1.56 | 0.01 | -0.03 | 0.05 | 1.515 | 0.495 | 72.73 | 7.9 |
| 15.0 | 3.67 | 2.00 | 2.00 | -0.06 | 0.00 | -0.26 | 1.81 | 1.28 | 1.32 | 0.00 | 0.00 | 0.10 | 1.659 | 0.443 | 67.31 | 8.8 |
| 15.5 | 1.10 | 2.03 | 1.99 | -0.03 | 0.00 | -0.02 | 3.16 | 1.55 | 1.71 | 0.00 | 0.02 | -0.24 | 1.491 | 0.718 | 112.78 | 11.8 |
| 16.0 | 1.28 | 1.97 | 1.97 | -0.01 | -0.02 | 0.07 | 2.23 | 2.00 | 1.73 | -0.03 | 0.02 | -0.05 | 1.480 | 0.670 | 108.71 | 10.6 |
| 16.5 | 1.37 | 1.99 | 1.87 | -0.04 | -0.04 | -0.09 | 1.77 | 2.11 | 1.85 | 0.04 | -0.03 | 0.03 | 1.471 | 0.650 | 108.62 | 10.0 |
| 17.0 | 1.14 | 1.97 | 1.76 | 0.00 | 0.05 | -0.06 | 2.34 | 2.49 | 1.86 | 0.07 | -0.03 | 0.03 | 1.480 | 0.753 | 129.74 | 12.1 |
| 17.5 | 1.17 | 1.65 | 2.06 | 0.01 | -0.02 | 0.23 | 2.24 | 2.41 | 2.18 | 0.02 | 0.04 | -0.09 | 1.487 | 0.765 | 135.75 | 12.5 |
| 18.0 | 1.26 | 1.32 | 0.88 | -0.06 | 0.00 | 0.20 | 2.35 | 2.80 | 3.42 | 0.02 | -0.03 | 0.15 | 1.455 | 0.981 | 179.02 | 16.7 |
| 18.5 | 0.63 | 1.04 | 0.87 | -0.05 | 0.03 | 0.05 | 2.38 | 2.51 | 2.52 | -0.08 | 0.02 | 0.05 | 1.315 | 0.940 | 176.25 | 15.8 |
| 19.0 | 0.22 | 0.39 | 0.54 | 0.06 | 0.03 | -0.15 | 1.98 | 2.86 | 2.56 | -0.06 | 0.05 | 0.30 | 1.200 | 1.028 | 197.92 | 18.6 |
| 19.5 | 0.20 | 0.28 | 0.62 | -0.05 | 0.02 | -0.04 | 1.47 | 2.06 | 2.32 | -0.08 | -0.01 | -0.01 | 1.085 | 0.899 | 177.70 | 16.1 |
| 20.0 | 0.14 | -0.04 | 0.13 | 0.08 | -0.01 | -0.23 | 1.55 | 2.15 | 2.41 | -0.01 | 0.03 | 0.00 | 1.028 | 0.990 | 200.74 | 19.3 |
| 20.5 | 0.06 | -0.27 | -0.42 | -0.01 | 0.01 | -0.07 | 1.52 | 1.80 | 2.03 | 0.08 | 0.01 | -0.08 | 0.891 | 1.002 | 208.16 | 22.0 |
| 21.0 | 0.15 | -0.10 | -0.52 | -0.02 | 0.04 | -0.05 | 1.26 | 1.68 | 1.59 | 0.02 | 0.02 | -0.02 | 0.825 | 0.915 | 194.73 | 20.9 |
| 21.5 | 0.20 | -0.24 | -0.19 | -0.02 | -0.01 | -0.21 | 1.10 | 1.49 | 1.40 | 0.00 | -0.02 | -0.06 | 0.793 | 0.839 | 182.92 | 19.2 |
| 22.0 | 0.21 | -0.37 | -0.26 | -0.02 | 0.02 | -0.06 | 1.11 | 1.33 | 1.35 | -0.03 | 0.03 | -0.17 | 0.751 | 0.841 | 187.53 | 20.7 |
| 22.5 | 0.19 | -0.28 | -0.29 | -0.03 | 0.02 | -0.05 | 1.02 | 1.03 | 1.02 | -0.01 | 0.03 | -0.10 | 0.673 | 0.761 | 173.65 | 21.0 |
| 23.0 | 0.19 | -0.23 | -0.25 | 0.02 | 0.00 | 0.07 | 0.87 | 1.02 | 1.04 | 0.00 | 0.00 | -0.06 | 0.665 | 0.734 | 171.14 | 19.7 |
| 23.5 | 0.21 | -0.08 | -0.16 | 0.01 | 0.02 | -0.01 | 0.84 | 1.02 | 0.87 | 0.00 | 0.02 | 0.00 | 0.671 | 0.678 | 161.39 | 17.7 |
| 24.0 | 0.26 | -0.25 | -0.08 | 0.01 | -0.01 | 0.00 | 0.78 | 1.02 | 0.83 | 0.00 | -0.01 | 0.00 | 0.653 | 0.672 | 163.48 | 18.1 |
| 24.5 | 0.18 | -0.22 | -0.09 | 0.01 | 0.00 | -0.03 | 0.75 | 0.69 | 0.75 | 0.01 | 0.00 | 0.02 | 0.588 | 0.623 | 154.72 | 19.7 |
| 25.0 | 0.21 | -0.13 | -0.14 | 0.02 | 0.00 | -0.07 | 0.62 | 0.65 | 0.67 | 0.00 | -0.01 | -0.04 | 0.562 | 0.578 | 146.41 | 19.5 |

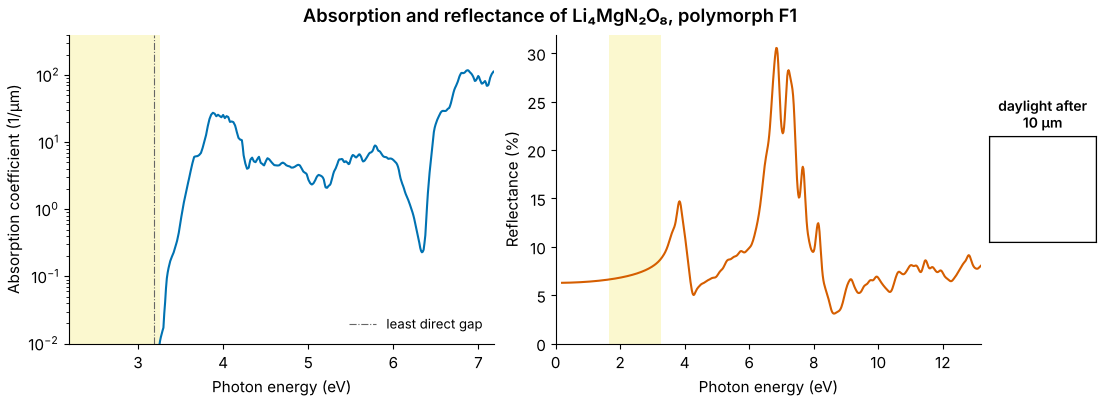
The absorption coefficient of the mean permittivity (left), and the reflectance face on as a mean over polarisations, smoothed by 0.05 eV (middle), moved up by 1.25 eV to HSE06's gap. Yellow marks the visible range. The square is the colour of daylight after 10 µm of the crystal, with no loss to reflection.

Daylight that has passed 10 µm of the crystal has the CIELAB coordinates L* 100, a* 0, b* 0, which is colourless. With no shift it has L* 56, a* 72, b* 97, which is orange. Daylight and the eye are the CIE's standards, D65 and the observer of 1931. Excitons, which are left out, absorb below the gap, and so could colour it.

These are the most prominent peaks of the mean ε₂ between bands below 13 eV, after smoothing by 0.1 eV. The shares are those of the transitions within 0.25 eV of each, by the shells on which they start and end.

| Energy (eV) | ε₂ | Largest shares |
| --- | --- | --- |
| 3.92 | 2.04 | O p → O p 48% and O p → N p 42% |
| 5.78 | 0.44 | O p → O p 49% and O p → N p 41% |
| 6.84 | 6.09 | O p → O p 49% and O p → N p 41% |
| 9.98 | 1.20 | O p → O p 33%, O p → O s 18% and O p → N s 12% |
| 11.48 | 1.48 | O p → O p 35%, O p → O s 17% and O p → N s 8% |

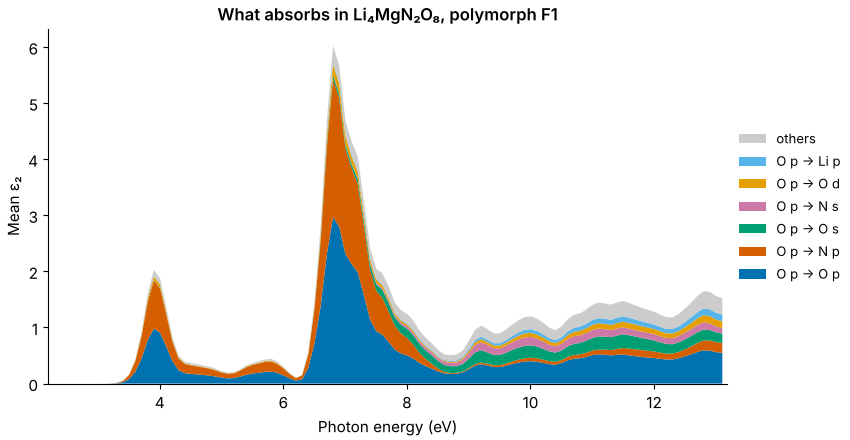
The mean ε₂, moved up by 1.25 eV to HSE06's gap, smoothed by 0.1 eV and split by the shells on which its transitions start and end. The shares are those at the coarser mesh's points, by the states' weights in the atoms' spheres.

#### Energy loss and films

A fast electron loses energy in proportion to −Im(1/ε), which peaks at a plasmon, where ε₁ passes through zero. A peak at which ε₁ stays far from zero comes from transitions between bands, and the main plasmon can lie above the range shown. Local fields, which are left out, move such peaks, and transitions above 30 eV count here only by their static part. The curve is highest near the end of its range, and isn't reliable there, since local fields can damp such a rise strongly and the calculated bands are running out.

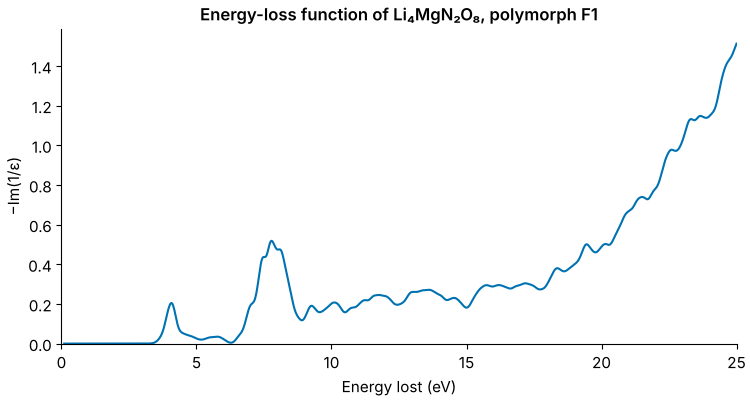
The loss function of the mean permittivity, as fast electrons would see it at small angles, moved up by 1.25 eV to HSE06's gap, smoothed by 0.1 eV.

| Peak (eV) | −Im(1/ε) | ε₁ there | ε₂ there |
| --- | --- | --- | --- |
| 4.08 | 0.20 | 1.99 | 1.45 |
| 7.78 | 0.52 | 0.95 | 1.25 |

A free-standing film of thickness d passes the share |(1 − r²) e^(iδ) / (1 − r² e^(2iδ))|² of the light, with r = (√ε − 1)/(√ε + 1) and δ = 2π √ε d/λ. The table gives it in %, for the mean permittivity.

| Wavelength (nm) | 50 nm | 200 nm | 1000 nm |
| --- | --- | --- | --- |
| 193 | 53.1 | 40.5 | 2.4 |
| 248 | 72.9 | 50.0 | 5.3 |
| 355 | 64.9 | 74.8 | 50.9 |
| 405 | 72.6 | 86.3 | 96.2 |
| 486 | 78.2 | 75.4 | 91.9 |
| 589 | 83.3 | 92.8 | 91.5 |
| 656 | 85.8 | 99.5 | 90.7 |
| 1064 | 93.7 | 80.2 | 93.5 |
| 1550 | 96.9 | 78.3 | 93.6 |
| 2500 | 98.8 | 86.2 | 82.0 |

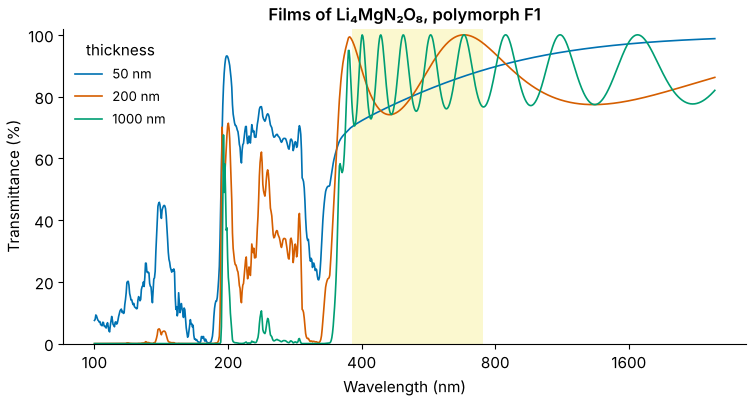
The transmittance of free-standing films of fine grains, with their interference fringes, moved up by 1.25 eV to HSE06's gap. Yellow marks the visible range.

#### Refractive index

Under the gap the principal indices are the roots of the tensor's eigenvalues, and the birefringence is the greatest less the least. The lattice's part, which lowers the index in the infrared, is left out.

| Wavelength (nm) | Least | Middle | Greatest | Mean | Birefringence |
| --- | --- | --- | --- | --- | --- |
| 405 | 1.534 | 1.889 | 1.953 | 1.792 | 0.419 |
| 486 | 1.514 | 1.829 | 1.862 | 1.735 | 0.348 |
| 589 | 1.503 | 1.798 | 1.821 | 1.707 | 0.318 |
| 656 | 1.499 | 1.787 | 1.807 | 1.698 | 0.308 |
| 1064 | 1.491 | 1.761 | 1.777 | 1.676 | 0.287 |
| 1550 | 1.488 | 1.753 | 1.769 | 1.670 | 0.281 |
| 2500 | 1.486 | 1.749 | 1.765 | 1.667 | 0.279 |
| 5000 | 1.486 | 1.747 | 1.763 | 1.665 | 0.277 |

The Abbe number is (n₅₈₉ − 1)/(n₄₈₆ − n₆₅₆) = 0.7075/0.03717 = 19. Infrared phonons and excitons, which are missing, would both lower it.

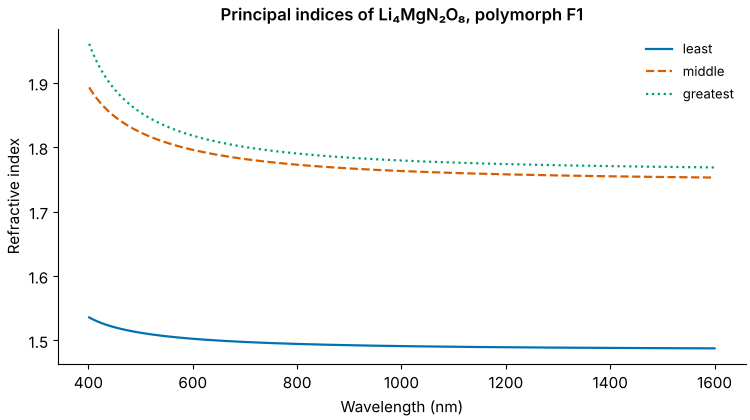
The three principal refractive indices where the crystal doesn't absorb by direct transitions, moved up by 1.25 eV to HSE06's gap. The lattice's part is left out.

Up to 2.39 eV the mean permittivity fits Sellmeier's form n² = 2.1526 + 0.6355 λ²/(λ² − 0.06569), with λ in µm, and misses by 1.4e-04 as a root mean square. From it come the group index, n − λ dn/dλ, and the dispersion of the group velocity, λ³/(2πc²) d²n/dλ². The lattice's part, which turns the dispersion negative in the infrared, is left out.

| Wavelength (nm) | Index | Group index | Dispersion (fs²/mm) |
| --- | --- | --- | --- |
| 589 | 1.714 | 1.821 | 432 |
| 656 | 1.704 | 1.783 | 339 |
| 1064 | 1.681 | 1.706 | 151 |
| 1550 | 1.675 | 1.686 | 93 |
| 2500 | 1.672 | 1.676 | 55 |

#### Excitons

The band structure's run gave the edges' curvatures along x, y and z, as inverse masses in units of the free electron's: 0.871, 0.157, 0.000 for holes and 0.210, 0.157, 0.000 for electrons. Their means are 0.343 and 0.122, so the reduced mass is μ = 1/(0.343 + 0.122) = 2.151. With the electronic permittivity ε = 2.79, the hydrogen model binds an exciton by 13.606 eV × μ/ε² = 3764 meV, at a radius of 0.529 Å × ε/μ = 0.7 Å. That radius is under 8 Å, the least at which the model is trusted here, so the number only says that the exciton is tightly bound.

#### As a solar absorber

A film of thickness d with a mirror behind it absorbs the share 1 − exp(−2αd) of each energy in the standard spectrum AM1.5G (ASTM G173, 1000 W/m²), which gives its short-circuit current J. Its dark current is taken as the emission of a perfect absorber with its gap of 3.1879 eV, without spin–orbit coupling, at 300 K: J₀ = 2πq (kT)³ (x² + 2x + 2) exp(−x)/(h³c²) = 1.18e-47 mA/cm², with q the electron's charge and x the gap over kT. So a weak edge lowers the current, and isn't allowed to raise the open-circuit voltage, V = kT ln(J/J₀ + 1)/q. The efficiency is the greatest power on the diode's curve, J × V × the fill factor, over the sunlight's. All the sunlight above the gap would give 1.1 mA/cm² and 2.9%, which is Shockley and Queisser's limit. Defects, reflection and transport are left out.

| Thickness (nm) | J (mA/cm²) | Share of the light above the gap (%) | V (V) | Fill factor | Efficiency (%) |
| --- | --- | --- | --- | --- | --- |
| 50 | 0.20 | 18 | 2.752 | 0.947 | 0.5 |
| 100 | 0.28 | 26 | 2.761 | 0.947 | 0.7 |
| 200 | 0.37 | 34 | 2.768 | 0.947 | 1.0 |
| 500 | 0.47 | 43 | 2.774 | 0.948 | 1.2 |
| 1000 | 0.55 | 51 | 2.778 | 0.948 | 1.5 |
| 2000 | 0.64 | 59 | 2.782 | 0.948 | 1.7 |
| 5000 | 0.75 | 69 | 2.786 | 0.948 | 2.0 |

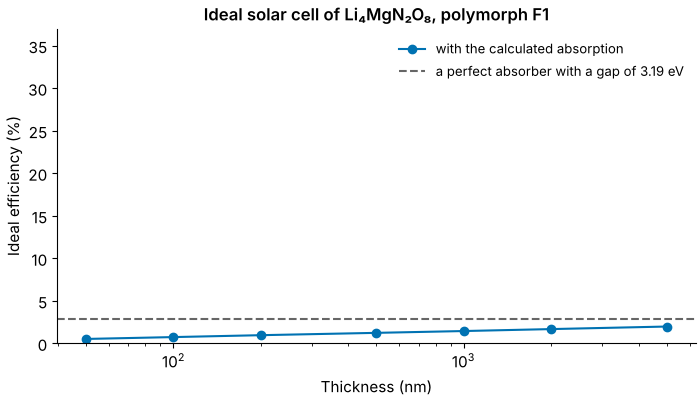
An ideal solar cell's efficiency against the film's thickness, with two passes of the light and a perfect absorber's dark current.

#### Error bars

Each value was found again from the coarser mesh's spectrum, and with the gap raised by its own error bar. Its error bar is the root of the sum of the two changes' squares. That covers the sampling of the Brillouin zone alone. The last column has each value with r²SCAN+rVV10's own gap, and so shows how much it hangs on the functional. Neither covers excitons, local fields or the lattice's motion.

|  | Finer mesh | Coarser mesh | Gap raised by its error bar | ± | With no shift |
| --- | --- | --- | --- | --- | --- |
| Mean electronic permittivity after the shift | 2.788 | 2.789 | 2.788 | 0.001 | 3.085 |
| Least principal permittivity | 2.207 | 2.206 | 2.207 | 0.001 | 2.350 |
| Greatest principal permittivity | 3.106 | 3.105 | 3.105 | 0.001 | 3.493 |
| Mean index at 589 nm | 1.7075 | 1.7078 | 1.7073 | 0.0004 | – |
| Birefringence at 589 nm without local fields | 0.3175 | 0.3179 | 0.3174 | 0.0004 | – |
| Abbe number | 19.0 | 19.1 | 19.1 | 0.0 | – |
| Energy at which absorption first reaches 1 per µm (eV) | 3.524 | 3.529 | 3.526 | 0.005 | 2.301 |
| Absorption 0.5 eV above the least direct gap (1/µm) | 6.19 | 5.31 | 6.18 | 0.87 | 3.99 |
| Absorption 1 eV above the least direct gap (1/µm) | 11.33 | 9.22 | 11.26 | 2.11 | 7.43 |
| Ideal solar efficiency of a 500 nm film (%) | 1.24 | 1.26 | 1.23 | 0.02 | 14.18 |
| Ideal solar efficiency of a 2 µm film (%) | 1.68 | 1.75 | 1.67 | 0.07 | 16.80 |
| Solar limit of a perfect absorber with the same gap (%) | 2.89 | 2.89 | 2.88 | 0.01 | 24.27 |
| Reflectance at 589 nm (%) | 6.88 | 6.89 | 6.88 | 0.01 | 9.76 |

The error bar of HSE06's gaps is the 0.0020 eV between its two meshes, and covers the mesh alone.

#### Limits

The shift rests on HSE06. Another hybrid can give another gap, which the error bars don't cover.

The exciton's radius is too small for the hydrogen model, so its binding is only a rough size.

Local fields differ between the axes, so they can change the birefringence by far more than its error bar here. A self-consistent response to a field includes them, and this spectrum doesn't.

HSE06's cycles stopped before the gap had settled. Another HSE06 run in VASP, of F1-1 (P-1) at 500 eV on the 2×2×1 mesh, had Pulay's mixing, a slightly finer grid and a tighter tolerance. These are its cycles and its levels at the band edges.

```
       N       E                     dE             d eps       ncg     rms          rms(c)
DAV:   1    -0.456024710110E+03   -0.45602E+03   -0.80832E+00  2355   0.176E+01    0.365E+00
DAV:   2    -0.456092783242E+03   -0.68073E-01   -0.67713E-01  2505   0.325E+00    0.295E+00
DAV:   3    -0.456087217691E+03    0.55656E-02   -0.81017E-01  2640   0.399E+00    0.201E+00
DAV:   4    -0.456032479549E+03    0.54738E-01   -0.10045E-01  2235   0.142E+00    0.153E+00
DAV:   5    -0.456264306960E+03   -0.23183E+00   -0.21044E-01  2640   0.214E+00    0.340E+00
DAV:   6    -0.455943052671E+03    0.32125E+00   -0.52549E-01  2640   0.362E+00    0.372E-01
DAV:   7    -0.455993502787E+03   -0.50450E-01   -0.12439E-01  2670   0.107E+00    0.280E-01
DAV:   8    -0.455996736130E+03   -0.32333E-02   -0.43774E-03  2640   0.215E-01    0.373E-01
DAV:   9    -0.455993365380E+03    0.33708E-02   -0.35022E-03  2625   0.277E-01    0.131E-01
DAV:  10    -0.455993955284E+03   -0.58990E-03   -0.61947E-04  2205   0.883E-02    0.135E-01
DAV:  11    -0.455993837174E+03    0.11811E-03   -0.37121E-03  2610   0.274E-01    0.114E-01
DAV:  12    -0.455993780934E+03    0.56241E-04   -0.43485E-04  2250   0.778E-02    0.975E-02
DAV:  13    -0.455993649771E+03    0.13116E-03   -0.88618E-05  2505   0.428E-02    0.623E-02
DAV:  14    -0.455993636352E+03    0.13419E-04   -0.34869E-05  2100   0.200E-02    0.460E-02
DAV:  15    -0.455993596772E+03    0.39580E-04   -0.10611E-04  2580   0.428E-02    0.860E-03
DAV:  16    -0.455993610709E+03   -0.13937E-04   -0.52544E-05  2190   0.249E-02    0.151E-02
DAV:  17    -0.455993610098E+03    0.61082E-06   -0.31273E-06  1050   0.914E-03
   1 F= -.45599361E+03 E0= -.45599361E+03  d E =-.994916E-47
```

```
 k-point     1 :       0.0000    0.0000    0.0000
  band No.  band energies     occupation
    143       1.4259      2.00000
    144       1.6283      2.00000
    145       4.7757      0.00000
    146       4.9215      0.00000
```

The earlier run on that mesh ended on this energy, and had these edges among the mesh's own points.

```
   1 F= -.45599508E+03 E0= -.45599508E+03  d E =-.140186E-38
```

```
 k-point     1 :       0.0000    0.0000    0.0000
  band No.  band energies     occupation
    143       1.3962      2.00000
    144       1.5978      2.00000
    145       4.7877      0.00000
    146       4.9343      0.00000
```

The gap at those points thus goes from 4.7877 − 1.5978 = 3.190 eV to 4.7757 − 1.6283 = 3.147 eV. The error bars don't cover that, either in the gap or in the shift.



Further known sources of error: the limited number of empty bands; the electrons' incomplete convergence.

## Molecular dynamics of Li4MgN2O8, polymorph F1

Classical molecular dynamics in a learned interatomic potential, by velocity Verlet with stochastic rescaling of the velocities and of the cell, which sample the constant-temperature, constant-pressure ensemble. It asks whether the structure survives heat, where it melts, and how its atoms move. The nuclei are classical, which overstates the heat capacity and the expansion of light or stiffly bound atoms near room temperature, and understates their motion. The potential has no explicit electrons. The runs last tens of picoseconds in small boxes, so surviving them shows that nothing happens quickly, and says nothing of slow decomposition.

Polymorph F1 has several orderings. Only F1-1 was run, and it stands for orderings that have 88% of the weight at 300 K. No run is long enough for the orderings to come to equilibrium, so each keeps the one that it began with unless atoms are seen to move.

### The box

Relaxed again in the learned potential, the cell has 60 atoms, with a = 6.159, b = 8.272 and c = 11.356 Å, α = 84.6°, β = 82.2° and γ = 89.9°. Its volume is 9.510 Å³ per atom, 0.6% more than in r²SCAN+rVV10. This is the smallest cell with its shortest edges, and all directions below refer to it.

| Atom | Element | x | y | z |
| --- | --- | --- | --- | --- |
| 1 | Li | 0.1629 | 0.6515 | 0.8165 |
| 2 | Li | 0.3213 | 0.8506 | 0.1834 |
| 3 | Li | 0.8812 | 0.8804 | 0.9645 |
| 4 | Li | 0.6005 | 0.7491 | 0.5006 |
| 5 | Li | 0.1188 | 0.1196 | 0.0355 |
| 6 | Li | 0.1760 | 0.1486 | 0.8253 |
| 7 | Li | 0.8240 | 0.8514 | 0.1747 |
| 8 | Li | 0.1023 | 0.7510 | 0.4993 |
| 9 | Li | 0.6787 | 0.1494 | 0.8166 |
| 10 | Li | 0.8371 | 0.3485 | 0.1835 |
| 11 | Li | 0.3864 | 0.3811 | 0.9645 |
| 12 | Li | 0.8977 | 0.2490 | 0.5007 |
| 13 | Li | 0.6136 | 0.6189 | 0.0355 |
| 14 | Li | 0.6611 | 0.6470 | 0.8257 |
| 15 | Li | 0.3389 | 0.3530 | 0.1743 |
| 16 | Li | 0.3995 | 0.2509 | 0.4994 |
| 17 | N | 0.3751 | 0.5499 | 0.3365 |
| 18 | N | 0.7931 | 0.9476 | 0.6630 |
| 19 | N | 0.2069 | 0.0524 | 0.3370 |
| 20 | N | 0.2942 | 0.9517 | 0.6634 |
| 21 | N | 0.7058 | 0.0483 | 0.3366 |
| 22 | N | 0.1249 | 0.4493 | 0.6631 |
| 23 | N | 0.8751 | 0.5507 | 0.3369 |
| 24 | N | 0.6249 | 0.4501 | 0.6635 |
| 25 | O | 0.3710 | 0.6305 | 0.4241 |
| 26 | O | 0.6010 | 0.8781 | 0.0740 |
| 27 | O | 0.3324 | 0.8694 | 0.5767 |
| 28 | O | 0.3879 | 0.6473 | 0.9267 |
| 29 | O | 0.1908 | 0.8913 | 0.7602 |
| 30 | O | 0.6440 | 0.9048 | 0.3444 |
| 31 | O | 0.0702 | 0.5940 | 0.6547 |
| 32 | O | 0.3191 | 0.6120 | 0.2406 |
| 33 | O | 0.1666 | 0.1330 | 0.4245 |
| 34 | O | 0.1054 | 0.8534 | 0.0733 |
| 35 | O | 0.8334 | 0.8670 | 0.5755 |
| 36 | O | 0.3990 | 0.1219 | 0.9260 |
| 37 | O | 0.6912 | 0.8856 | 0.7592 |
| 38 | O | 0.1481 | 0.9078 | 0.3443 |
| 39 | O | 0.3560 | 0.0952 | 0.6556 |
| 40 | O | 0.3088 | 0.1144 | 0.2408 |
| 41 | O | 0.6676 | 0.1306 | 0.4233 |
| 42 | O | 0.1076 | 0.3784 | 0.0737 |
| 43 | O | 0.6290 | 0.3695 | 0.5759 |
| 44 | O | 0.8946 | 0.1466 | 0.9267 |
| 45 | O | 0.6809 | 0.3880 | 0.7594 |
| 46 | O | 0.4330 | 0.4060 | 0.3430 |
| 47 | O | 0.8519 | 0.0922 | 0.6557 |
| 48 | O | 0.8092 | 0.1087 | 0.2398 |
| 49 | O | 0.8716 | 0.6328 | 0.4235 |
| 50 | O | 0.6121 | 0.3527 | 0.0733 |
| 51 | O | 0.1284 | 0.3672 | 0.5765 |
| 52 | O | 0.8924 | 0.6216 | 0.9263 |
| 53 | O | 0.1782 | 0.3885 | 0.7602 |
| 54 | O | 0.9298 | 0.4060 | 0.3453 |
| 55 | O | 0.5670 | 0.5940 | 0.6570 |
| 56 | O | 0.8218 | 0.6115 | 0.2398 |
| 57 | Mg | 0.3827 | 0.8807 | 0.9593 |
| 58 | Mg | 0.1116 | 0.6199 | 0.0410 |
| 59 | Mg | 0.8884 | 0.3801 | 0.9590 |
| 60 | Mg | 0.6173 | 0.1193 | 0.0407 |

It was repeated 2×2×2 times, which gives 480 atoms and a box 12.2 Å wide at its narrowest. The time step was 2 fs, set by the lightest atom.

### Heating until it flows

Three independent runs began at 100 K and were heated at 20 K/ps at zero pressure, with the cell free to change size and shape. The first run's table has every element. Each row is a mean over 2 ps. An element's order is the projection of its 20 strongest Bragg amplitudes on those of the crystal at rest, Re Σ F(hkl) F₀(hkl)* / Σ |F₀(hkl)|². Vibration lowers it gently, and melting takes it to 0. Its move is the mean squared shift, in Å², of its atoms' mean positions since two rows before. The order counts as lost from where its mean over the atoms stays under 0.25, which sliding layers or turning groups can bring about too. The box flows from where every element's move stays over 1.5 Å².

| T (K) | Enthalpy (meV/atom) | V (Å³/atom) | Li order | N order | O order | Mg order | Mean order | Li move | N move | O move | Mg move |
| --- | --- | --- | --- | --- | --- | --- | --- | --- | --- | --- | --- |
| 120 | 0.0 | 9.609 | 0.98 | 0.99 | 0.98 | 1.00 | 0.98 | 0.00 | 0.00 | 0.00 | 0.00 |
| 160 | 10.0 | 9.657 | 0.98 | 0.99 | 0.97 | 0.99 | 0.97 | 0.00 | 0.00 | 0.00 | 0.00 |
| 200 | 21.7 | 9.697 | 0.97 | 0.98 | 0.96 | 0.99 | 0.97 | 0.00 | 0.00 | 0.00 | 0.00 |
| 240 | 30.8 | 9.735 | 0.97 | 0.98 | 0.95 | 0.99 | 0.96 | 0.00 | 0.00 | 0.00 | 0.00 |
| 280 | 41.9 | 9.751 | 0.96 | 0.98 | 0.94 | 0.99 | 0.95 | 0.00 | 0.00 | 0.00 | 0.00 |
| 320 | 53.2 | 9.793 | 0.95 | 0.97 | 0.93 | 0.99 | 0.95 | 0.00 | 0.00 | 0.00 | 0.00 |
| 360 | 62.8 | 9.835 | 0.94 | 0.97 | 0.92 | 0.99 | 0.94 | 0.00 | 0.00 | 0.00 | 0.00 |
| 400 | 73.8 | 9.863 | 0.94 | 0.97 | 0.92 | 0.99 | 0.93 | 0.00 | 0.00 | 0.00 | 0.00 |
| 440 | 89.2 | 9.955 | 0.92 | 0.96 | 0.90 | 0.98 | 0.92 | 0.00 | 0.00 | 0.00 | 0.00 |
| 480 | 94.7 | 9.921 | 0.92 | 0.96 | 0.90 | 0.98 | 0.92 | 0.00 | 0.00 | 0.00 | 0.00 |
| 520 | 108.4 | 10.049 | 0.91 | 0.95 | 0.88 | 0.98 | 0.90 | 0.00 | 0.00 | 0.00 | 0.00 |
| 560 | 115.9 | 9.976 | 0.91 | 0.95 | 0.88 | 0.98 | 0.90 | 0.00 | 0.00 | 0.00 | 0.00 |
| 600 | 127.9 | 10.050 | 0.89 | 0.94 | 0.86 | 0.98 | 0.89 | 0.00 | 0.00 | 0.00 | 0.00 |
| 640 | 139.3 | 10.110 | 0.89 | 0.95 | 0.86 | 0.98 | 0.88 | 0.00 | 0.00 | 0.00 | 0.00 |
| 680 | 154.1 | 10.195 | 0.88 | 0.94 | 0.84 | 0.98 | 0.87 | 0.00 | 0.00 | 0.00 | 0.00 |
| 720 | 167.0 | 10.242 | 0.87 | 0.92 | 0.82 | 0.97 | 0.86 | 0.00 | 0.00 | 0.00 | 0.00 |
| 760 | 176.5 | 10.259 | 0.86 | 0.92 | 0.81 | 0.97 | 0.85 | 0.00 | 0.00 | 0.00 | 0.00 |
| 800 | 190.4 | 10.350 | 0.85 | 0.91 | 0.79 | 0.97 | 0.83 | 0.00 | 0.00 | 0.02 | 0.00 |
| 840 | 190.7 | 10.502 | 0.83 | 0.89 | 0.76 | 0.97 | 0.81 | 0.01 | 0.01 | 0.06 | 0.00 |
| 880 | 213.5 | 10.572 | 0.82 | 0.89 | 0.74 | 0.98 | 0.80 | 0.01 | 0.01 | 0.07 | 0.00 |
| 920 | 224.5 | 10.647 | 0.79 | 0.86 | 0.70 | 0.95 | 0.76 | 0.02 | 0.01 | 0.08 | 0.01 |
| 960 | 244.2 | 10.691 | 0.78 | 0.85 | 0.66 | 0.95 | 0.74 | 0.02 | 0.01 | 0.11 | 0.01 |
| 1000 | 259.3 | 10.777 | 0.73 | 0.83 | 0.63 | 0.94 | 0.70 | 0.04 | 0.02 | 0.33 | 0.01 |
| 1040 | 273.4 | 11.008 | 0.68 | 0.77 | 0.57 | 0.95 | 0.65 | 0.08 | 0.04 | 0.54 | 0.01 |
| 1080 | 293.6 | 11.187 | 0.57 | 0.62 | 0.45 | 0.89 | 0.53 | 0.59 | 0.22 | 1.14 | 0.09 |
| 1120 | 322.3 | 11.406 | 0.39 | 0.47 | 0.31 | 0.77 | 0.38 | 2.96 | 0.44 | 1.49 | 0.30 |
| 1160 | 340.7 | 12.092 | 0.16 | 0.24 | 0.18 | 0.73 | 0.22 | 8.43 | 1.09 | 2.12 | 0.30 |
| 1200 | 367.7 | 12.584 | 0.04 | 0.11 | 0.09 | 0.43 | 0.10 | 10.34 | 4.20 | 4.77 | 0.75 |
| 1240 | 377.4 | 13.145 | 0.08 | 0.06 | 0.05 | 0.24 | 0.07 | 13.85 | 6.53 | 6.33 | 1.03 |
| 1280 | 395.8 | 13.268 | 0.00 | 0.05 | 0.01 | 0.02 | 0.01 | 16.05 | 5.83 | 6.25 | 2.34 |
| 1320 | 405.1 | 13.307 | -0.01 | 0.03 | 0.00 | 0.08 | 0.00 | 14.21 | 7.09 | 7.40 | 3.33 |
| 1360 | 435.2 | 13.714 | 0.00 | 0.04 | -0.02 | 0.03 | 0.00 | 12.95 | 7.38 | 7.11 | 1.77 |
| 1400 | 437.4 | 13.916 | 0.00 | 0.00 | 0.02 | 0.25 | 0.03 | 20.91 | 11.30 | 10.57 | 2.76 |
| 1440 | 451.7 | 14.035 | 0.01 | 0.00 | 0.02 | 0.20 | 0.03 | 22.60 | 11.24 | 10.73 | 4.85 |
| 1480 | 457.8 | 14.067 | 0.02 | 0.02 | 0.00 | 0.16 | 0.02 | 21.36 | 12.40 | 11.37 | 3.80 |
| 1520 | 476.9 | 14.672 | 0.00 | 0.02 | 0.00 | 0.07 | 0.01 | 25.44 | 14.97 | 14.07 | 8.42 |
| 1560 | 495.1 | 14.559 | 0.00 | 0.03 | -0.01 | 0.03 | 0.00 | 27.19 | 15.37 | 14.44 | 7.81 |
| 1600 | 500.1 | 14.544 | 0.01 | 0.02 | -0.01 | 0.06 | 0.00 | 26.00 | 19.35 | 16.98 | 4.65 |

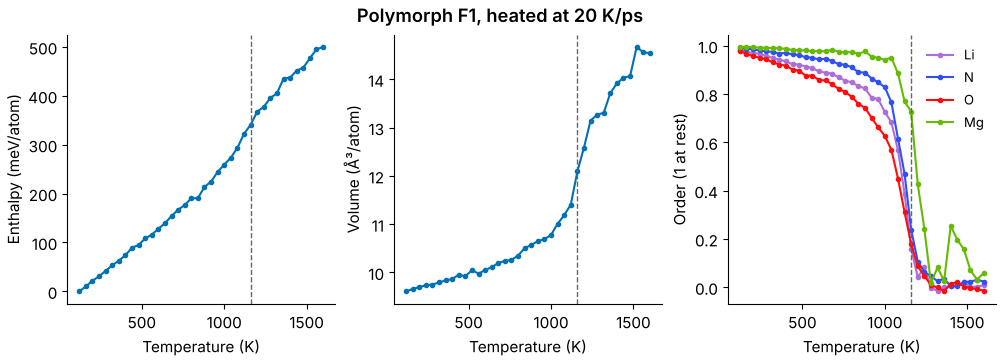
The enthalpy (from the first point), volume and each element's order as polymorph F1 is heated at 20 K/ps in the learned potential. The dashed line, at 1160 K, is where the order's mean over the atoms falls under 0.25 for good.

Heated at 20 K/ps, the crystal lost its order at about 1160 K, and all its atoms flowed from about 1280 K. A perfect crystal with no surface superheats at this rate, so it would melt below where it flowed.

Another run, with the order's mean over the atoms, and the least move among the elements:

| T (K) | Enthalpy (meV/atom) | V (Å³/atom) | Mean order | Move |
| --- | --- | --- | --- | --- |
| 120 | 0.0 | 9.625 | 0.98 | 0.00 |
| 160 | 10.2 | 9.651 | 0.97 | 0.00 |
| 200 | 21.9 | 9.697 | 0.97 | 0.00 |
| 240 | 30.8 | 9.716 | 0.96 | 0.00 |
| 280 | 41.8 | 9.727 | 0.96 | 0.00 |
| 320 | 54.4 | 9.795 | 0.95 | 0.00 |
| 360 | 65.0 | 9.831 | 0.94 | 0.00 |
| 400 | 75.2 | 9.929 | 0.93 | 0.00 |
| 440 | 87.1 | 9.923 | 0.92 | 0.00 |
| 480 | 96.1 | 9.953 | 0.92 | 0.00 |
| 520 | 105.9 | 9.986 | 0.91 | 0.00 |
| 560 | 121.0 | 10.103 | 0.89 | 0.00 |
| 600 | 134.3 | 10.136 | 0.89 | 0.00 |
| 640 | 142.9 | 10.133 | 0.88 | 0.00 |
| 680 | 153.8 | 10.233 | 0.87 | 0.00 |
| 720 | 162.1 | 10.233 | 0.86 | 0.00 |
| 760 | 182.0 | 10.318 | 0.85 | 0.00 |
| 800 | 190.4 | 10.464 | 0.82 | 0.00 |
| 840 | 208.1 | 10.500 | 0.80 | 0.00 |
| 880 | 214.0 | 10.482 | 0.80 | 0.00 |
| 920 | 227.8 | 10.612 | 0.76 | 0.00 |
| 960 | 249.0 | 10.804 | 0.72 | 0.01 |
| 1000 | 266.1 | 10.961 | 0.65 | 0.01 |
| 1040 | 280.4 | 11.096 | 0.56 | 0.06 |
| 1080 | 301.2 | 11.668 | 0.41 | 0.12 |
| 1120 | 329.7 | 12.227 | 0.22 | 0.32 |
| 1160 | 342.5 | 12.708 | 0.14 | 0.30 |
| 1200 | 364.5 | 13.002 | 0.06 | 1.15 |
| 1240 | 379.3 | 13.097 | 0.06 | 1.12 |
| 1280 | 397.7 | 13.861 | 0.06 | 0.64 |
| 1320 | 400.4 | 13.713 | 0.01 | 1.10 |
| 1360 | 412.5 | 13.559 | 0.03 | 0.87 |
| 1400 | 421.9 | 13.792 | 0.01 | 0.61 |
| 1440 | 441.4 | 13.965 | 0.00 | 1.42 |
| 1480 | 458.8 | 13.985 | 0.01 | 1.02 |
| 1520 | 476.1 | 14.301 | 0.01 | 2.40 |
| 1560 | 496.2 | 14.607 | 0.00 | 8.34 |
| 1600 | 503.5 | 14.716 | -0.01 | 5.99 |
| 1640 | 510.0 | 14.940 | 0.01 | 5.63 |
| 1680 | 544.6 | 15.422 | 0.01 | 10.86 |

Another run, with the order's mean over the atoms, and the least move among the elements:

| T (K) | Enthalpy (meV/atom) | V (Å³/atom) | Mean order | Move |
| --- | --- | --- | --- | --- |
| 120 | 0.0 | 9.609 | 0.98 | 0.00 |
| 160 | 9.1 | 9.658 | 0.97 | 0.00 |
| 200 | 19.1 | 9.685 | 0.97 | 0.00 |
| 240 | 29.5 | 9.719 | 0.96 | 0.00 |
| 280 | 41.2 | 9.746 | 0.95 | 0.00 |
| 320 | 52.8 | 9.798 | 0.94 | 0.00 |
| 360 | 63.3 | 9.810 | 0.94 | 0.00 |
| 400 | 72.0 | 9.828 | 0.93 | 0.00 |
| 440 | 84.1 | 9.890 | 0.92 | 0.00 |
| 480 | 91.7 | 9.975 | 0.91 | 0.00 |
| 520 | 113.2 | 9.978 | 0.91 | 0.00 |
| 560 | 121.3 | 10.104 | 0.89 | 0.00 |
| 600 | 129.5 | 10.189 | 0.89 | 0.00 |
| 640 | 145.5 | 10.212 | 0.88 | 0.00 |
| 680 | 152.1 | 10.237 | 0.87 | 0.00 |
| 720 | 165.6 | 10.270 | 0.86 | 0.00 |
| 760 | 176.3 | 10.317 | 0.84 | 0.00 |
| 800 | 186.4 | 10.390 | 0.82 | 0.00 |
| 840 | 204.2 | 10.492 | 0.82 | 0.00 |
| 880 | 212.6 | 10.574 | 0.78 | 0.01 |
| 920 | 233.9 | 10.735 | 0.72 | 0.01 |
| 960 | 252.8 | 11.044 | 0.60 | 0.05 |
| 1000 | 280.3 | 11.402 | 0.50 | 0.02 |
| 1040 | 301.4 | 12.077 | 0.30 | 0.22 |
| 1080 | 316.5 | 12.563 | 0.13 | 1.09 |
| 1120 | 342.4 | 12.922 | 0.09 | 0.85 |
| 1160 | 355.1 | 13.037 | 0.00 | 0.94 |
| 1200 | 366.7 | 13.404 | 0.01 | 1.02 |
| 1240 | 375.8 | 14.007 | 0.03 | 2.46 |
| 1280 | 390.4 | 13.778 | 0.02 | 0.86 |
| 1320 | 407.4 | 13.985 | 0.04 | 2.07 |
| 1360 | 429.3 | 14.159 | 0.06 | 2.70 |
| 1400 | 438.8 | 14.515 | 0.04 | 5.26 |
| 1440 | 462.3 | 14.880 | -0.01 | 7.96 |
| 1480 | 471.1 | 15.251 | 0.01 | 5.47 |
| 1520 | 490.4 | 15.404 | 0.00 | 3.42 |
| 1560 | 504.9 | 15.192 | 0.00 | 3.92 |
| 1600 | 518.8 | 15.370 | 0.01 | 6.07 |

Read in the same way, the runs give:

| Run | Order lost (K) | Flows (K) |
| --- | --- | --- |
| 1 | 1160 | 1280 |
| 2 | 1120 | 1520 |
| 3 | 1080 | 1320 |

Over 3 independent heating runs the order was lost at 1120 ± 23 K. That error is the runs' scatter, and leaves out the potential's own. It is the standard error of the mean, or half the step between rows if that is larger.

### The crystal beside its own melt

A second copy of the box was melted, and cooled to 1000 K. That melt and the crystal were each followed there for 8 ps at zero pressure. The enthalpy is from the crystal at rest. Errors are from five blocks, and are doubled, since blocks so short are correlated.

|  | Enthalpy (meV/atom) | V (Å³/atom) |
| --- | --- | --- |
| Crystal | 313.8 ± 8.0 | 11.589 ± 0.338 |
| Melt | 341.6 ± 5.0 | 12.993 ± 0.095 |

So the heat of melting at that temperature is 341.6 − 313.8 = 28 ± 9 meV per atom, and the volume changes by 12.993/11.589 − 1 = 12%. A melt that is thick at that temperature may not have had time to settle, which those errors leave out.

A surface takes away the barrier to melting, so such a melt was stacked on a slab of the crystal 25.3 Å thick, cut across the a axis where that leaves the least dipole. That gave 1440 atoms, 41.3 Å long, with two interfaces of 409 Å². Copies settled for 4 ps at each temperature and then ran for 40 ps at zero pressure. Melting takes up heat and freezing gives it out, so the enthalpy shows which side grows. The table has it in meV per atom, from the mean of each run's first three values.

| Time (ps) | 500 K | 600 K | 710 K | 810 K | 910 K | 1010 K | 1110 K | 1210 K | 1310 K |
| --- | --- | --- | --- | --- | --- | --- | --- | --- | --- |
| 1 | 1.5 | 1.7 | 2.0 | -0.6 | 1.5 | 0.1 | -3.7 | -2.7 | -4.3 |
| 3 | -0.7 | 0.2 | -1.7 | -0.2 | 3.6 | 1.8 | 3.7 | 1.5 | -1.4 |
| 5 | -0.8 | -1.9 | -0.3 | 0.8 | -5.0 | -1.9 | 0.0 | 1.2 | 5.7 |
| 7 | -2.5 | -1.3 | -3.7 | 7.2 | 0.1 | -1.5 | -0.9 | 16.0 | 1.4 |
| 9 | -3.6 | -0.9 | -2.9 | 6.2 | 4.6 | 2.9 | -1.7 | 12.8 | 4.3 |
| 11 | -4.2 | 0.7 | -3.3 | 5.5 | 4.3 | 11.2 | 4.5 | 10.6 | 2.6 |
| 13 | -6.1 | -2.5 | -0.4 | 9.1 | 2.5 | 7.4 | 2.2 | 3.3 | 4.6 |
| 15 | -4.8 | -5.7 | -3.7 | 4.8 | 1.2 | 11.1 | 5.7 | 8.2 | 0.4 |
| 17 | -7.7 | -4.8 | -3.2 | 4.1 | 5.1 | 10.4 | 3.1 | 12.3 | -0.1 |
| 19 | -5.1 | -3.9 | -2.5 | 5.3 | 4.7 | 10.2 | 5.7 | 10.3 | 2.7 |
| 21 | -5.2 | -3.9 | -2.4 | 5.9 | 9.9 | 7.8 | 3.8 | 18.1 | -6.1 |
| 23 | -7.1 | -2.8 | -1.1 | 6.0 | 9.3 | 6.2 | 3.3 | 17.5 | 0.7 |
| 25 | -5.0 | -3.2 | -3.0 | 3.1 | 6.0 | 11.0 | 2.3 | 17.7 | -0.3 |
| 27 | -6.7 | -4.5 | -3.3 | 6.9 | 9.4 | 9.7 | 7.3 | 14.5 | 2.8 |
| 29 | -7.0 | -2.9 | -0.5 | 7.7 | 5.0 | 8.7 | 1.7 | 5.5 | 5.1 |
| 31 | -7.0 | -5.3 | -2.1 | 6.4 | 11.1 | 8.9 | -2.1 | 7.9 | 1.3 |
| 33 | -7.3 | -5.3 | -4.7 | 8.5 | 12.6 | 9.2 | -0.9 | 12.4 | -3.6 |
| 35 | -6.8 | -2.5 | -4.5 | 8.6 | 12.7 | 1.4 | 0.5 | 10.4 | -7.5 |
| 37 | -6.5 | -4.5 | -2.4 | 4.5 | 9.9 | 8.6 | 9.7 | 13.5 | -0.7 |
| 39 | -8.1 | -5.7 | -3.0 | 7.1 | 9.8 | 11.6 | 1.4 | 17.3 | 5.2 |

The mean of the last three values, over the heat of melting of 28 meV per atom, is the run's rise, which is about the share of the box that melted between those times. It misses what melted sooner, so it can be small in a hot run whose slab has gone. Its error is from the scatter between successive values, taken 1.6 times since they are correlated. The table also gives the share of each element's atoms in the slab that ended within 1.5 Å of where they began, and the share of the melt's atoms within 0.7 Å of the crystal's lattice, carried on beyond its faces, at the start and at the end. A run melts if its rise is over 6% and over twice its error. If instead no element kept 30% of its places, its slab counts as gone, by melting while it settled, provided that a colder run melted. Otherwise it has only left its places, as sliding would do too. It grows if half the melt ends on the lattice, or if the enthalpy fell by 6% and the share on the lattice rose by 10 points, since a cold melt also gives out heat by relaxing.

| T (K) | Rise (%) | Li kept (%) | N kept (%) | O kept (%) | Mg kept (%) | Melt on the lattice (%) | Verdict |
| --- | --- | --- | --- | --- | --- | --- | --- |
| 500 | -26 ± 5 | 92 | 93 | 88 | 100 | 9 to 11 | steady |
| 600 | -15 ± 6 | 88 | 91 | 79 | 100 | 8 to 11 | steady |
| 710 | -12 ± 7 | 76 | 66 | 52 | 100 | 7 to 9 | steady |
| 810 | 24 ± 9 | 42 | 29 | 29 | 69 | 8 to 6 | melts |
| 910 | 39 ± 12 | 6 | 3 | 12 | 38 | 10 to 6 | melts |
| 1010 | 26 ± 13 | 1 | 2 | 4 | 11 | 5 to 4 | melts |
| 1110 | 14 ± 15 | 1 | 0 | 3 | 9 | 5 to 4 | slab gone |
| 1210 | 49 ± 18 | 0 | 0 | 2 | 3 | 6 to 4 | melts |
| 1310 | -4 ± 15 | 0 | 0 | 0 | 2 | 4 to 4 | slab gone |

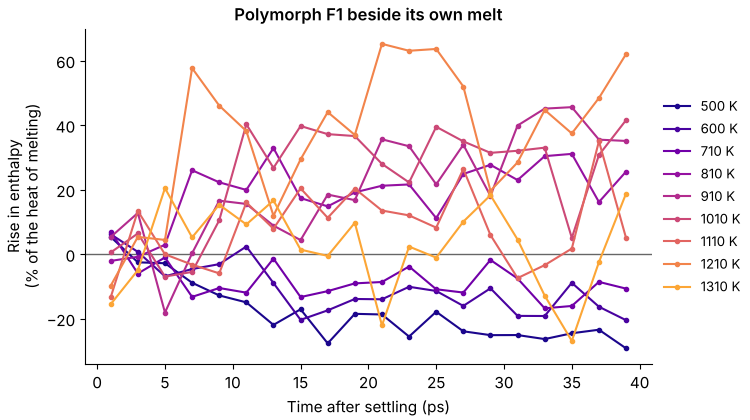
The enthalpy of a box of polymorph F1 and its melt against time, at 9 temperatures, from each run's start and as a share of the heat of melting. A rising line is melting, and a falling one is growth or a relaxing melt. A level line is a slab that neither melts nor grows, or one that has already gone. At 1110 and 1310 K the slab had gone, but any rise from the run's start to its end is too small or too uncertain to show by itself that it melted.

Beside its own melt it melted from 810 K, and at 710 K did not clearly melt in 40 ps. It was never seen to grow, so the melting point may be well below 810 K, and below runs in which the slab stood. A complex crystal grows far more slowly than it melts, and a slab this thin can melt a little below the bulk. This is melting to a liquid of the same composition, and a real sample may first split into other compounds, which takes longer than any of these runs.

### Runs at fixed temperatures

Independent runs began from the crystal at rest. Each settled for 10 ps and was measured for 20 ps at zero pressure, and then ran for 20 ps in its mean cell with a weak thermostat, so that the vibrations are undisturbed. The temperatures were chosen from the runs above. The enthalpy is measured from the crystal at rest, and errors are from five blocks.

| T set (K) | T found (K) | Enthalpy (meV/atom) | V (Å³/atom) | a (Å) | b (Å) | c (Å) | α (°) | β (°) | γ (°) |
| --- | --- | --- | --- | --- | --- | --- | --- | --- | --- |
| 300 | 300 | 79.3 ± 0.8 | 9.787 ± 0.010 | 6.222 ± 0.003 | 8.340 ± 0.007 | 11.475 ± 0.012 | 84.68 ± 0.07 | 82.06 ± 0.14 | 89.89 ± 0.06 |
| 400 | 399 | 106.5 ± 1.2 | 9.886 ± 0.010 | 6.242 ± 0.003 | 8.385 ± 0.011 | 11.476 ± 0.025 | 84.70 ± 0.10 | 82.69 ± 0.07 | 90.00 ± 0.06 |
| 525 | 529 | 142.6 ± 1.0 | 10.034 ± 0.009 | 6.274 ± 0.004 | 8.416 ± 0.013 | 11.559 ± 0.018 | 84.89 ± 0.09 | 82.18 ± 0.31 | 90.16 ± 0.10 |
| 650 | 657 | 179.4 ± 2.0 | 10.205 ± 0.016 | 6.314 ± 0.011 | 8.417 ± 0.012 | 11.672 ± 0.012 | 85.03 ± 0.09 | 82.30 ± 0.26 | 90.13 ± 0.14 |
| 750 | 741 | 204.3 ± 0.6 | 10.327 ± 0.014 | 6.334 ± 0.005 | 8.459 ± 0.010 | 11.723 ± 0.011 | 85.23 ± 0.08 | 81.96 ± 0.43 | 89.72 ± 0.07 |

A run that is still changing shows a drift. These are successive tenths of each measured stretch, as the enthalpy in meV per atom and V in Å³ per atom.

| Tenth | 300 K | 400 K | 525 K | 650 K | 750 K |
| --- | --- | --- | --- | --- | --- |
| 1 | 79.8, 9.744 | 107.2, 9.890 | 144.4, 10.002 | 176.7, 10.163 | 205.7, 10.258 |
| 2 | 79.0, 9.805 | 109.0, 9.911 | 142.9, 10.032 | 176.1, 10.140 | 205.0, 10.296 |
| 3 | 81.2, 9.831 | 109.3, 9.849 | 143.2, 10.076 | 177.2, 10.194 | 199.8, 10.367 |
| 4 | 81.6, 9.789 | 108.8, 9.862 | 145.4, 10.054 | 186.2, 10.207 | 206.1, 10.312 |
| 5 | 77.4, 9.731 | 109.1, 9.839 | 147.6, 10.043 | 188.8, 10.232 | 200.3, 10.305 |
| 6 | 77.1, 9.783 | 105.4, 9.915 | 140.9, 10.036 | 183.5, 10.265 | 210.1, 10.321 |
| 7 | 78.4, 9.790 | 102.4, 9.874 | 138.0, 10.009 | 176.6, 10.205 | 204.6, 10.335 |
| 8 | 77.4, 9.781 | 102.7, 9.891 | 140.8, 10.046 | 173.4, 10.206 | 200.4, 10.354 |
| 9 | 80.4, 9.835 | 106.3, 9.886 | 141.6, 9.982 | 176.4, 10.255 | 202.7, 10.295 |
| 10 | 80.9, 9.776 | 104.6, 9.938 | 141.0, 10.059 | 179.4, 10.179 | 207.8, 10.423 |

Straight lines were put through the runs at 300, 400, 525, 650 and 750 K. They take the two coldest runs, and further ones for as long as the framework stands, no element diffuses and the relaxed frame stays within 3 meV per atom of the coldest's (below). A line's slope is Σ (T − T̄) y / Σ (T − T̄)², where T is the temperature found and Σ (T − T̄)² = 130597 K². With y = ln V, the volume's expansion is 15.931/130597 = 122 ± 4 × 10⁻⁶/K. The same for a, b and c gives 41 ± 2, 28 ± 5 and 53 ± 7 × 10⁻⁶/K. With y the enthalpy in meV, the heat capacity is 36964/130597 = 0.2830 meV/K per atom, or 3.28 ± 0.03 k. The errors are from the blocks' errors, or from the points' scatter about the line where that is larger. These are means over that range with classical nuclei, and a classical harmonic crystal has exactly 3 k.

### Whether it survives

The last frame of each run was relaxed at 0 K, cell and all. A crystal that only vibrated returns to its starting energy, one that gathered defects ends above it, and an end below it is a lower structure or distortion that this box can hold. The framework counts as standing if the order's mean over the atoms is over 0.2 and some element's is over 0.3.

| T (K) | Li order | N order | O order | Mg order | Mean order | Relaxed energy (meV/atom) | Relaxed V (Å³/atom) | Atoms off their sites |
| --- | --- | --- | --- | --- | --- | --- | --- | --- |
| 300 | 0.96 | 0.98 | 0.94 | 0.99 | 0.95 | 0.0 | 9.510 | 0 |
| 400 | 0.93 | 0.96 | 0.91 | 0.98 | 0.92 | 0.0 | 9.510 | 0 |
| 525 | 0.91 | 0.95 | 0.88 | 0.99 | 0.91 | 0.0 | 9.510 | 0 |
| 650 | 0.87 | 0.93 | 0.83 | 0.97 | 0.86 | 0.0 | 9.510 | 0 |
| 750 | 0.86 | 0.93 | 0.81 | 0.98 | 0.85 | 0.0 | 9.510 | 0 |

The framework stood for 50 ps at 300, 400, 525, 650 and 750 K. Relaxed at 0 K, the last frame from 300, 400, 525, 650 and 750 K returned to the starting structure. No element's own diffusion was resolved while the framework stood.

### Thermal motion

The atoms' paths were followed over the last 40 ps of each run.

The mean squared displacement of Li, in Å²:

| Time (ps) | 300 K | 400 K | 525 K | 650 K | 750 K |
| --- | --- | --- | --- | --- | --- |
| 0.05 | 0.098 | 0.135 | 0.183 | 0.239 | 0.273 |
| 0.10 | 0.083 | 0.120 | 0.170 | 0.237 | 0.286 |
| 0.15 | 0.100 | 0.141 | 0.192 | 0.258 | 0.308 |
| 0.25 | 0.087 | 0.125 | 0.177 | 0.252 | 0.304 |
| 0.45 | 0.089 | 0.128 | 0.176 | 0.252 | 0.305 |
| 0.75 | 0.088 | 0.126 | 0.173 | 0.244 | 0.301 |
| 1.35 | 0.086 | 0.124 | 0.169 | 0.237 | 0.288 |
| 2.30 | 0.085 | 0.121 | 0.174 | 0.235 | 0.293 |
| 4.00 | 0.086 | 0.123 | 0.176 | 0.245 | 0.293 |
| 6.00 | 0.089 | 0.124 | 0.173 | 0.242 | 0.298 |
| 8.00 | 0.087 | 0.123 | 0.178 | 0.237 | 0.300 |
| 10.00 | 0.089 | 0.120 | 0.169 | 0.241 | 0.301 |
| 12.00 | 0.083 | 0.121 | 0.171 | 0.237 | 0.296 |
| 14.00 | 0.085 | 0.127 | 0.169 | 0.233 | 0.294 |
| 16.00 | 0.089 | 0.121 | 0.175 | 0.241 | 0.290 |

The mean squared displacement of N, in Å²:

| Time (ps) | 300 K | 400 K | 525 K | 650 K | 750 K |
| --- | --- | --- | --- | --- | --- |
| 0.05 | 0.027 | 0.036 | 0.048 | 0.060 | 0.067 |
| 0.10 | 0.065 | 0.090 | 0.119 | 0.155 | 0.175 |
| 0.15 | 0.071 | 0.104 | 0.142 | 0.194 | 0.224 |
| 0.25 | 0.053 | 0.081 | 0.115 | 0.175 | 0.207 |
| 0.45 | 0.056 | 0.081 | 0.109 | 0.156 | 0.183 |
| 0.75 | 0.050 | 0.075 | 0.103 | 0.146 | 0.181 |
| 1.35 | 0.054 | 0.077 | 0.101 | 0.144 | 0.170 |
| 2.30 | 0.052 | 0.075 | 0.104 | 0.149 | 0.172 |
| 4.00 | 0.051 | 0.075 | 0.102 | 0.153 | 0.186 |
| 6.00 | 0.051 | 0.074 | 0.106 | 0.148 | 0.189 |
| 8.00 | 0.053 | 0.074 | 0.106 | 0.154 | 0.190 |
| 10.00 | 0.055 | 0.074 | 0.100 | 0.145 | 0.175 |
| 12.00 | 0.053 | 0.075 | 0.104 | 0.149 | 0.182 |
| 14.00 | 0.054 | 0.072 | 0.109 | 0.150 | 0.175 |
| 16.00 | 0.052 | 0.076 | 0.106 | 0.140 | 0.190 |

The mean squared displacement of O, in Å²:

| Time (ps) | 300 K | 400 K | 525 K | 650 K | 750 K |
| --- | --- | --- | --- | --- | --- |
| 0.05 | 0.051 | 0.069 | 0.092 | 0.118 | 0.132 |
| 0.10 | 0.102 | 0.143 | 0.194 | 0.255 | 0.290 |
| 0.15 | 0.101 | 0.147 | 0.207 | 0.288 | 0.337 |
| 0.25 | 0.075 | 0.113 | 0.161 | 0.237 | 0.285 |
| 0.45 | 0.081 | 0.119 | 0.164 | 0.235 | 0.279 |
| 0.75 | 0.078 | 0.114 | 0.156 | 0.222 | 0.272 |
| 1.35 | 0.078 | 0.113 | 0.154 | 0.219 | 0.261 |
| 2.30 | 0.078 | 0.111 | 0.159 | 0.224 | 0.265 |
| 4.00 | 0.076 | 0.114 | 0.157 | 0.229 | 0.272 |
| 6.00 | 0.078 | 0.112 | 0.162 | 0.224 | 0.278 |
| 8.00 | 0.079 | 0.111 | 0.161 | 0.227 | 0.274 |
| 10.00 | 0.079 | 0.109 | 0.153 | 0.220 | 0.267 |
| 12.00 | 0.078 | 0.112 | 0.158 | 0.222 | 0.275 |
| 14.00 | 0.081 | 0.112 | 0.166 | 0.224 | 0.264 |
| 16.00 | 0.078 | 0.112 | 0.162 | 0.218 | 0.275 |

The mean squared displacement of Mg, in Å²:

| Time (ps) | 300 K | 400 K | 525 K | 650 K | 750 K |
| --- | --- | --- | --- | --- | --- |
| 0.05 | 0.032 | 0.044 | 0.058 | 0.074 | 0.084 |
| 0.10 | 0.047 | 0.064 | 0.086 | 0.110 | 0.124 |
| 0.15 | 0.045 | 0.064 | 0.086 | 0.112 | 0.127 |
| 0.25 | 0.043 | 0.061 | 0.084 | 0.113 | 0.129 |
| 0.45 | 0.045 | 0.065 | 0.081 | 0.115 | 0.129 |
| 0.75 | 0.043 | 0.063 | 0.077 | 0.107 | 0.127 |
| 1.35 | 0.041 | 0.057 | 0.071 | 0.100 | 0.116 |
| 2.30 | 0.038 | 0.055 | 0.080 | 0.097 | 0.121 |
| 4.00 | 0.043 | 0.059 | 0.079 | 0.108 | 0.119 |
| 6.00 | 0.043 | 0.059 | 0.079 | 0.104 | 0.125 |
| 8.00 | 0.043 | 0.059 | 0.082 | 0.102 | 0.121 |
| 10.00 | 0.042 | 0.058 | 0.077 | 0.108 | 0.124 |
| 12.00 | 0.039 | 0.054 | 0.078 | 0.107 | 0.121 |
| 14.00 | 0.039 | 0.060 | 0.080 | 0.106 | 0.121 |
| 16.00 | 0.042 | 0.058 | 0.080 | 0.113 | 0.118 |

U is the variance of an atom's position along one direction, for the atoms that kept to one site, with their mean position over each picosecond within 1 Å of it, and B = 8π²U is the thermal factor that diffraction would measure. Their errors are from the scatter among copies of one site, and from how far the run was off its temperature, and are doubled, since the copies don't move independently. The counts and the furthest move compare an atom's mean position in the last picosecond with that in the first, so they leave out vibration and fast turning. D is a sixth of the slope of the mean squared displacement, between a tenth and four tenths of the run. It is resolved if it's over three times its error, from resampling the atoms, and ten atoms went beyond 2 Å, or if it's over twice its error and five went beyond 6 Å. The element then diffuses if two went beyond 6 Å, and otherwise D is an upper limit. Short of that, it changes place if any atom went beyond 2 Å, and strays if over a quarter of its atoms didn't keep to one site. Otherwise it vibrates, off its site if half its atoms ended over 0.5 Å from any.

| T (K) | Element | Atoms | Kept one site | Median from a site (Å) | U (Å²) | B (Å²) | Over 2 Å | Over 6 Å | Furthest (Å) | D (cm²/s) | Verdict |
| --- | --- | --- | --- | --- | --- | --- | --- | --- | --- | --- | --- |
| 300 | Li | 128 | 128 | 0.02 | 0.0144 ± 0.0001 | 1.14 ± 0.01 | 0 | 0 | 0.1 | not resolved | vibrates |
| 300 | N | 64 | 64 | 0.03 | 0.0085 ± 0.0001 | 0.67 ± 0.01 | 0 | 0 | 0.1 | not resolved | vibrates |
| 300 | O | 256 | 256 | 0.03 | 0.0128 ± 0.0001 | 1.01 ± 0.01 | 0 | 0 | 0.1 | not resolved | vibrates |
| 300 | Mg | 32 | 32 | 0.02 | 0.0069 ± 0.0001 | 0.54 ± 0.01 | 0 | 0 | 0.0 | not resolved | vibrates |
| 400 | Li | 128 | 128 | 0.03 | 0.0206 ± 0.0002 | 1.63 ± 0.01 | 0 | 0 | 0.1 | not resolved | vibrates |
| 400 | N | 64 | 64 | 0.03 | 0.0125 ± 0.0001 | 0.98 ± 0.01 | 0 | 0 | 0.1 | not resolved | vibrates |
| 400 | O | 256 | 256 | 0.04 | 0.0187 ± 0.0001 | 1.48 ± 0.01 | 0 | 0 | 0.1 | not resolved | vibrates |
| 400 | Mg | 32 | 32 | 0.02 | 0.0098 ± 0.0001 | 0.78 ± 0.01 | 0 | 0 | 0.1 | not resolved | vibrates |
| 525 | Li | 128 | 128 | 0.04 | 0.0288 ± 0.0005 | 2.28 ± 0.04 | 0 | 0 | 0.1 | not resolved | vibrates |
| 525 | N | 64 | 64 | 0.05 | 0.0172 ± 0.0003 | 1.36 ± 0.03 | 0 | 0 | 0.1 | not resolved | vibrates |
| 525 | O | 256 | 256 | 0.06 | 0.0262 ± 0.0004 | 2.07 ± 0.03 | 0 | 0 | 0.2 | not resolved | vibrates |
| 525 | Mg | 32 | 32 | 0.04 | 0.0130 ± 0.0003 | 1.02 ± 0.02 | 0 | 0 | 0.1 | not resolved | vibrates |
| 650 | Li | 128 | 128 | 0.06 | 0.0406 ± 0.0010 | 3.21 ± 0.08 | 0 | 0 | 0.3 | not resolved | vibrates |
| 650 | N | 64 | 64 | 0.07 | 0.0249 ± 0.0006 | 1.97 ± 0.05 | 0 | 0 | 0.1 | not resolved | vibrates |
| 650 | O | 256 | 256 | 0.08 | 0.0375 ± 0.0009 | 2.96 ± 0.07 | 0 | 0 | 0.2 | not resolved | vibrates |
| 650 | Mg | 32 | 32 | 0.06 | 0.0177 ± 0.0005 | 1.40 ± 0.04 | 0 | 0 | 0.1 | not resolved | vibrates |
| 750 | Li | 128 | 128 | 0.06 | 0.0493 ± 0.0013 | 3.89 ± 0.10 | 0 | 0 | 0.3 | not resolved | vibrates |
| 750 | N | 64 | 64 | 0.08 | 0.0296 ± 0.0008 | 2.34 ± 0.06 | 0 | 0 | 0.2 | not resolved | vibrates |
| 750 | O | 256 | 256 | 0.09 | 0.0448 ± 0.0011 | 3.54 ± 0.09 | 0 | 0 | 0.5 | not resolved | vibrates |
| 750 | Mg | 32 | 32 | 0.06 | 0.0203 ± 0.0006 | 1.60 ± 0.04 | 0 | 0 | 0.1 | not resolved | vibrates |

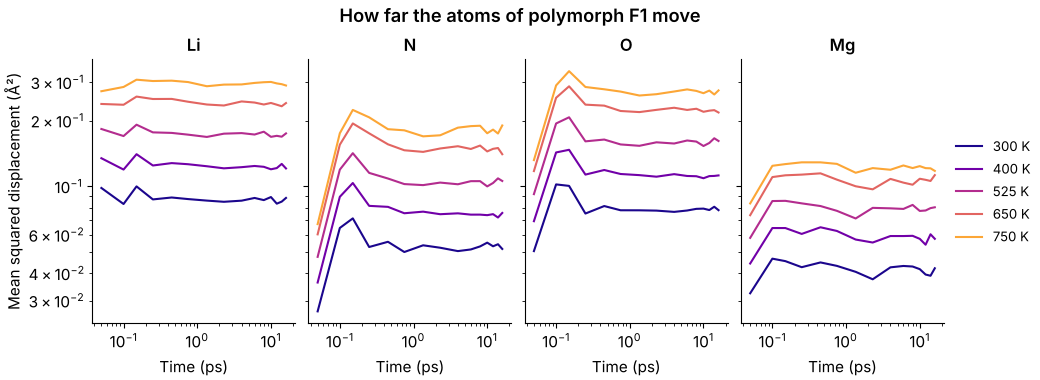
Each element's mean squared displacement against time in polymorph F1, with no defects put in. A level line is bounded motion, such as vibration or a group's turning, and one that keeps rising is hopping, diffusion or the sliding of layers or chains.

### Radial distributions

g(r) is the density of one element's atoms at a distance r from another's, over their mean density. It was gathered in the mean cell in steps of 0.05 Å, and is printed in steps of 0.1 Å from the first that isn't empty.

At 300 K:

| r (Å) | Li–Li | Li–N | Li–O | Li–Mg | N–N | N–O | N–Mg | O–O | O–Mg | Mg–Mg |
| --- | --- | --- | --- | --- | --- | --- | --- | --- | --- | --- |
| 1.15 | 0 | 0 | 0 | 0 | 0 | 0.48 | 0 | 0 | 0 | 0 |
| 1.25 | 0 | 0 | 0 | 0 | 0 | 27.15 | 0 | 0 | 0 | 0 |
| 1.35 | 0 | 0 | 0 | 0 | 0 | 0.51 | 0 | 0 | 0 | 0 |
| 1.45 | 0 | 0 | 0 | 0 | 0 | 0 | 0 | 0 | 0 | 0 |
| 1.55 | 0 | 0 | 0 | 0 | 0 | 0 | 0 | 0 | 0 | 0 |
| 1.65 | 0 | 0 | 0 | 0 | 0 | 0 | 0 | 0 | 0 | 0 |
| 1.75 | 0 | 0 | 0.21 | 0 | 0 | 0 | 0 | 0 | 0 | 0 |
| 1.85 | 0 | 0 | 1.71 | 0 | 0 | 0 | 0 | 0 | 0.54 | 0 |
| 1.95 | 0 | 0 | 3.93 | 0 | 0 | 0 | 0 | 0 | 6.59 | 0 |
| 2.05 | 0.01 | 0 | 4.31 | 0 | 0 | 0 | 0 | 0.23 | 6.45 | 0 |
| 2.15 | 0.13 | 0 | 3.00 | 0 | 0 | 0 | 0 | 3.79 | 0.91 | 0 |
| 2.25 | 0.58 | 0 | 1.73 | 0.02 | 0 | 0 | 0 | 0.68 | 0.05 | 0 |
| 2.35 | 1.00 | 0.10 | 0.97 | 0.25 | 0 | 0 | 0 | 0 | 0.04 | 0 |
| 2.45 | 0.86 | 0.60 | 0.55 | 1.65 | 0 | 0 | 0 | 0.01 | 0.23 | 0 |
| 2.55 | 0.53 | 1.44 | 0.32 | 2.78 | 0 | 0.04 | 0 | 0.09 | 0.44 | 0.24 |
| 2.65 | 0.54 | 1.35 | 0.29 | 2.90 | 0 | 0.20 | 0 | 0.37 | 0.79 | 6.06 |
| 2.75 | 0.80 | 1.16 | 0.32 | 2.88 | 0 | 0.48 | 0 | 0.91 | 0.96 | 16.97 |
| 2.85 | 1.29 | 2.06 | 0.37 | 2.94 | 0.14 | 0.80 | 0 | 1.59 | 0.78 | 6.87 |
| 2.95 | 2.13 | 3.65 | 0.39 | 4.69 | 1.58 | 0.89 | 0 | 2.24 | 0.43 | 0.61 |
| 3.05 | 2.75 | 3.52 | 0.44 | 6.39 | 3.99 | 0.97 | 0 | 2.90 | 0.16 | 0 |
| 3.15 | 2.50 | 2.13 | 0.48 | 4.48 | 4.04 | 1.22 | 0.03 | 2.87 | 0.04 | 0 |
| 3.25 | 1.44 | 0.85 | 0.55 | 1.72 | 1.93 | 1.57 | 0.24 | 2.06 | 0 | 0 |
| 3.35 | 0.63 | 0.47 | 0.66 | 0.34 | 0.33 | 1.77 | 0.75 | 1.34 | 0 | 0 |
| 3.45 | 0.23 | 0.56 | 0.92 | 0.05 | 0.03 | 1.76 | 1.36 | 0.91 | 0.05 | 0 |
| 3.55 | 0.23 | 0.82 | 1.19 | 0.01 | 0.01 | 1.72 | 1.42 | 0.66 | 0.24 | 0 |
| 3.65 | 0.41 | 0.99 | 1.44 | 0.04 | 0.15 | 1.71 | 0.78 | 0.46 | 0.84 | 0 |
| 3.75 | 0.64 | 1.11 | 1.64 | 0.44 | 0.70 | 1.71 | 0.59 | 0.34 | 2.02 | 0 |
| 3.85 | 0.88 | 1.15 | 1.55 | 1.21 | 1.07 | 1.84 | 0.87 | 0.39 | 2.28 | 0 |
| 3.95 | 1.12 | 1.25 | 1.25 | 1.71 | 1.18 | 2.00 | 0.99 | 0.52 | 1.19 | 0 |
| 4.05 | 1.04 | 0.99 | 0.94 | 1.42 | 0.98 | 1.74 | 0.90 | 0.66 | 0.35 | 0 |
| 4.15 | 1.07 | 0.66 | 0.65 | 0.92 | 1.69 | 1.04 | 0.41 | 0.83 | 0.15 | 0 |
| 4.25 | 0.93 | 0.49 | 0.56 | 0.68 | 3.16 | 0.55 | 0.13 | 0.98 | 0.31 | 0 |
| 4.35 | 0.85 | 0.58 | 0.74 | 0.43 | 2.90 | 0.36 | 0.05 | 1.05 | 0.72 | 0 |
| 4.45 | 0.70 | 0.86 | 1.08 | 0.23 | 1.78 | 0.33 | 0.19 | 1.00 | 1.28 | 0 |
| 4.55 | 0.66 | 1.01 | 1.41 | 0.17 | 1.68 | 0.41 | 0.59 | 0.87 | 1.49 | 0 |
| 4.65 | 0.83 | 0.99 | 1.60 | 0.37 | 1.73 | 0.57 | 1.07 | 0.87 | 1.36 | 0 |
| 4.75 | 1.01 | 0.85 | 1.71 | 0.69 | 1.27 | 0.62 | 1.07 | 0.97 | 1.79 | 0 |
| 4.85 | 1.05 | 0.57 | 1.60 | 0.78 | 0.38 | 0.63 | 1.06 | 1.01 | 2.25 | 0.02 |
| 4.95 | 1.03 | 0.34 | 1.23 | 0.60 | 0.11 | 0.73 | 0.82 | 1.01 | 2.00 | 0.62 |
| 5.05 | 1.13 | 0.30 | 0.87 | 0.66 | 0.31 | 0.89 | 0.60 | 1.03 | 1.43 | 3.35 |
| 5.15 | 1.49 | 0.55 | 0.70 | 1.13 | 0.70 | 0.97 | 1.23 | 1.20 | 1.02 | 9.54 |
| 5.25 | 1.76 | 0.91 | 0.61 | 1.68 | 0.70 | 1.10 | 2.01 | 1.33 | 0.73 | 8.74 |
| 5.35 | 1.72 | 1.04 | 0.56 | 1.66 | 0.40 | 1.27 | 2.25 | 1.30 | 0.48 | 3.23 |
| 5.45 | 1.47 | 0.98 | 0.51 | 1.23 | 0.35 | 1.38 | 2.14 | 1.14 | 0.38 | 0.42 |
| 5.55 | 1.22 | 0.85 | 0.55 | 0.90 | 0.55 | 1.34 | 1.84 | 0.96 | 0.38 | 0.03 |
| 5.65 | 1.02 | 0.76 | 0.60 | 1.01 | 0.72 | 1.13 | 1.55 | 0.88 | 0.49 | 0 |
| 5.75 | 0.85 | 0.73 | 0.68 | 1.33 | 0.95 | 1.07 | 1.21 | 0.88 | 0.63 | 0 |
| 5.85 | 0.79 | 0.74 | 0.72 | 1.27 | 1.66 | 1.13 | 1.28 | 0.95 | 0.76 | 0 |
| 5.95 | 0.77 | 0.80 | 0.76 | 0.94 | 2.28 | 1.22 | 1.34 | 1.01 | 0.73 | 0.08 |

At 400 K:

| r (Å) | Li–Li | Li–N | Li–O | Li–Mg | N–N | N–O | N–Mg | O–O | O–Mg | Mg–Mg |
| --- | --- | --- | --- | --- | --- | --- | --- | --- | --- | --- |
| 1.15 | 0 | 0 | 0 | 0 | 0 | 1.19 | 0 | 0 | 0 | 0 |
| 1.25 | 0 | 0 | 0 | 0 | 0 | 25.91 | 0 | 0 | 0 | 0 |
| 1.35 | 0 | 0 | 0 | 0 | 0 | 1.28 | 0 | 0 | 0 | 0 |
| 1.45 | 0 | 0 | 0 | 0 | 0 | 0 | 0 | 0 | 0 | 0 |
| 1.55 | 0 | 0 | 0 | 0 | 0 | 0 | 0 | 0 | 0 | 0 |
| 1.65 | 0 | 0 | 0.02 | 0 | 0 | 0 | 0 | 0 | 0 | 0 |
| 1.75 | 0 | 0 | 0.35 | 0 | 0 | 0 | 0 | 0 | 0 | 0 |
| 1.85 | 0 | 0 | 1.85 | 0 | 0 | 0 | 0 | 0 | 0.95 | 0 |
| 1.95 | 0 | 0 | 3.73 | 0 | 0 | 0 | 0 | 0 | 6.32 | 0 |
| 2.05 | 0.02 | 0 | 3.97 | 0 | 0 | 0 | 0 | 0.31 | 5.83 | 0 |
| 2.15 | 0.20 | 0 | 2.88 | 0 | 0 | 0 | 0 | 3.57 | 1.40 | 0 |
| 2.25 | 0.53 | 0.01 | 1.73 | 0.02 | 0 | 0 | 0 | 0.85 | 0.18 | 0 |
| 2.35 | 0.87 | 0.15 | 1.10 | 0.42 | 0 | 0 | 0 | 0 | 0.09 | 0 |
| 2.45 | 0.82 | 0.60 | 0.68 | 1.61 | 0 | 0.01 | 0 | 0.02 | 0.22 | 0.02 |
| 2.55 | 0.66 | 1.32 | 0.44 | 2.65 | 0 | 0.06 | 0 | 0.14 | 0.49 | 0.62 |
| 2.65 | 0.62 | 1.29 | 0.34 | 2.75 | 0 | 0.23 | 0 | 0.41 | 0.65 | 6.57 |
| 2.75 | 0.88 | 1.37 | 0.32 | 2.71 | 0.02 | 0.47 | 0 | 0.89 | 0.77 | 14.19 |
| 2.85 | 1.33 | 2.21 | 0.35 | 3.16 | 0.34 | 0.73 | 0 | 1.52 | 0.76 | 8.33 |
| 2.95 | 2.00 | 3.33 | 0.39 | 4.47 | 1.55 | 0.83 | 0 | 2.21 | 0.48 | 1.16 |
| 3.05 | 2.46 | 3.16 | 0.43 | 5.45 | 3.53 | 0.95 | 0.01 | 2.66 | 0.25 | 0.06 |
| 3.15 | 2.16 | 2.16 | 0.49 | 4.54 | 3.72 | 1.20 | 0.07 | 2.66 | 0.09 | 0 |
| 3.25 | 1.59 | 1.12 | 0.58 | 2.35 | 2.15 | 1.49 | 0.31 | 2.10 | 0.03 | 0 |
| 3.35 | 0.87 | 0.68 | 0.68 | 0.80 | 0.65 | 1.74 | 0.77 | 1.48 | 0.03 | 0 |
| 3.45 | 0.44 | 0.62 | 0.91 | 0.15 | 0.13 | 1.79 | 1.16 | 1.00 | 0.11 | 0 |
| 3.55 | 0.33 | 0.81 | 1.18 | 0.04 | 0.09 | 1.76 | 1.13 | 0.71 | 0.32 | 0 |
| 3.65 | 0.44 | 0.97 | 1.41 | 0.09 | 0.23 | 1.72 | 0.99 | 0.52 | 0.83 | 0 |
| 3.75 | 0.65 | 1.07 | 1.54 | 0.55 | 0.50 | 1.75 | 0.79 | 0.43 | 1.58 | 0 |
| 3.85 | 0.84 | 1.15 | 1.46 | 1.15 | 1.00 | 1.83 | 0.83 | 0.44 | 2.05 | 0 |
| 3.95 | 1.00 | 1.08 | 1.27 | 1.53 | 1.12 | 1.91 | 0.84 | 0.54 | 1.45 | 0 |
| 4.05 | 0.99 | 0.97 | 1.00 | 1.27 | 1.07 | 1.63 | 0.82 | 0.66 | 0.57 | 0 |
| 4.15 | 1.01 | 0.75 | 0.75 | 0.95 | 1.68 | 1.16 | 0.48 | 0.78 | 0.27 | 0 |
| 4.25 | 0.92 | 0.60 | 0.66 | 0.68 | 2.67 | 0.69 | 0.22 | 0.90 | 0.36 | 0 |
| 4.35 | 0.86 | 0.66 | 0.75 | 0.46 | 2.78 | 0.44 | 0.13 | 0.98 | 0.67 | 0 |
| 4.45 | 0.75 | 0.81 | 1.01 | 0.31 | 2.10 | 0.39 | 0.28 | 0.99 | 1.17 | 0 |
| 4.55 | 0.73 | 0.93 | 1.34 | 0.29 | 1.73 | 0.43 | 0.69 | 0.95 | 1.43 | 0 |
| 4.65 | 0.80 | 0.95 | 1.50 | 0.37 | 1.72 | 0.51 | 0.99 | 0.93 | 1.45 | 0 |
| 4.75 | 0.93 | 0.83 | 1.66 | 0.59 | 1.24 | 0.56 | 1.03 | 0.95 | 1.74 | 0.02 |
| 4.85 | 1.04 | 0.63 | 1.55 | 0.69 | 0.63 | 0.63 | 1.00 | 0.99 | 2.08 | 0.09 |
| 4.95 | 1.07 | 0.42 | 1.26 | 0.68 | 0.29 | 0.73 | 0.76 | 1.00 | 1.94 | 0.62 |
| 5.05 | 1.20 | 0.41 | 0.96 | 0.79 | 0.32 | 0.85 | 0.79 | 1.06 | 1.47 | 2.91 |
| 5.15 | 1.45 | 0.57 | 0.77 | 1.08 | 0.61 | 0.98 | 1.18 | 1.16 | 1.09 | 7.64 |
| 5.25 | 1.63 | 0.77 | 0.65 | 1.43 | 0.62 | 1.10 | 1.82 | 1.28 | 0.82 | 8.67 |
| 5.35 | 1.66 | 0.97 | 0.58 | 1.56 | 0.48 | 1.23 | 2.14 | 1.27 | 0.56 | 4.64 |
| 5.45 | 1.48 | 0.97 | 0.55 | 1.27 | 0.42 | 1.30 | 2.09 | 1.15 | 0.46 | 1.27 |
| 5.55 | 1.24 | 0.85 | 0.55 | 1.07 | 0.49 | 1.32 | 1.85 | 1.01 | 0.43 | 0.14 |
| 5.65 | 1.09 | 0.81 | 0.60 | 1.03 | 0.66 | 1.21 | 1.63 | 0.91 | 0.51 | 0 |
| 5.75 | 0.94 | 0.77 | 0.66 | 1.23 | 0.97 | 1.12 | 1.36 | 0.90 | 0.63 | 0 |
| 5.85 | 0.83 | 0.75 | 0.71 | 1.22 | 1.45 | 1.13 | 1.26 | 0.95 | 0.69 | 0.01 |
| 5.95 | 0.81 | 0.85 | 0.76 | 1.01 | 2.04 | 1.16 | 1.35 | 1.01 | 0.67 | 0.14 |

At 525 K:

| r (Å) | Li–Li | Li–N | Li–O | Li–Mg | N–N | N–O | N–Mg | O–O | O–Mg | Mg–Mg |
| --- | --- | --- | --- | --- | --- | --- | --- | --- | --- | --- |
| 1.15 | 0 | 0 | 0 | 0 | 0 | 1.62 | 0 | 0 | 0 | 0 |
| 1.25 | 0 | 0 | 0 | 0 | 0 | 25.29 | 0 | 0 | 0 | 0 |
| 1.35 | 0 | 0 | 0 | 0 | 0 | 1.84 | 0 | 0 | 0 | 0 |
| 1.45 | 0 | 0 | 0 | 0 | 0 | 0 | 0 | 0 | 0 | 0 |
| 1.55 | 0 | 0 | 0 | 0 | 0 | 0 | 0 | 0 | 0 | 0 |
| 1.65 | 0 | 0 | 0.04 | 0 | 0 | 0 | 0 | 0 | 0 | 0 |
| 1.75 | 0 | 0 | 0.49 | 0 | 0 | 0 | 0 | 0 | 0.03 | 0 |
| 1.85 | 0 | 0 | 2.09 | 0 | 0 | 0 | 0 | 0 | 1.23 | 0 |
| 1.95 | 0 | 0 | 3.49 | 0 | 0 | 0 | 0 | 0 | 5.95 | 0 |
| 2.05 | 0.07 | 0 | 3.49 | 0 | 0 | 0 | 0 | 0.40 | 5.52 | 0 |
| 2.15 | 0.23 | 0 | 2.66 | 0 | 0 | 0 | 0 | 3.40 | 1.78 | 0 |
| 2.25 | 0.60 | 0.02 | 1.82 | 0.07 | 0 | 0 | 0 | 0.98 | 0.32 | 0 |
| 2.35 | 0.76 | 0.16 | 1.21 | 0.47 | 0 | 0 | 0 | 0.02 | 0.13 | 0 |
| 2.45 | 0.76 | 0.61 | 0.82 | 1.54 | 0 | 0.03 | 0 | 0.05 | 0.22 | 0.05 |
| 2.55 | 0.72 | 1.15 | 0.56 | 2.49 | 0 | 0.08 | 0 | 0.18 | 0.44 | 0.68 |
| 2.65 | 0.71 | 1.37 | 0.41 | 2.68 | 0.01 | 0.27 | 0 | 0.46 | 0.62 | 6.76 |
| 2.75 | 0.98 | 1.70 | 0.36 | 2.69 | 0.06 | 0.48 | 0 | 0.92 | 0.71 | 13.22 |
| 2.85 | 1.41 | 2.24 | 0.35 | 3.21 | 0.44 | 0.64 | 0 | 1.44 | 0.68 | 8.38 |
| 2.95 | 1.82 | 2.86 | 0.40 | 4.37 | 1.59 | 0.78 | 0.01 | 2.05 | 0.48 | 2.05 |
| 3.05 | 2.11 | 2.82 | 0.42 | 4.95 | 3.12 | 0.94 | 0.01 | 2.38 | 0.29 | 0.16 |
| 3.15 | 2.04 | 2.05 | 0.49 | 4.40 | 3.18 | 1.14 | 0.12 | 2.48 | 0.17 | 0 |
| 3.25 | 1.56 | 1.39 | 0.56 | 2.77 | 2.27 | 1.39 | 0.34 | 2.11 | 0.08 | 0 |
| 3.35 | 1.01 | 0.92 | 0.72 | 1.16 | 1.06 | 1.65 | 0.65 | 1.57 | 0.06 | 0 |
| 3.45 | 0.60 | 0.75 | 0.92 | 0.35 | 0.34 | 1.74 | 0.91 | 1.16 | 0.12 | 0 |
| 3.55 | 0.47 | 0.81 | 1.16 | 0.12 | 0.15 | 1.78 | 1.16 | 0.83 | 0.32 | 0 |
| 3.65 | 0.47 | 0.95 | 1.35 | 0.18 | 0.22 | 1.74 | 0.99 | 0.60 | 0.73 | 0 |
| 3.75 | 0.62 | 1.05 | 1.46 | 0.59 | 0.48 | 1.80 | 0.91 | 0.51 | 1.43 | 0 |
| 3.85 | 0.79 | 1.12 | 1.38 | 1.20 | 0.78 | 1.85 | 0.85 | 0.50 | 1.84 | 0 |
| 3.95 | 0.96 | 1.00 | 1.26 | 1.36 | 1.01 | 1.81 | 0.86 | 0.56 | 1.49 | 0 |
| 4.05 | 0.97 | 0.97 | 1.04 | 1.19 | 1.19 | 1.60 | 0.75 | 0.65 | 0.80 | 0 |
| 4.15 | 0.96 | 0.78 | 0.85 | 0.93 | 1.66 | 1.26 | 0.45 | 0.75 | 0.44 | 0 |
| 4.25 | 0.95 | 0.67 | 0.73 | 0.65 | 2.36 | 0.81 | 0.36 | 0.85 | 0.40 | 0 |
| 4.35 | 0.88 | 0.74 | 0.81 | 0.49 | 2.61 | 0.57 | 0.22 | 0.92 | 0.62 | 0 |
| 4.45 | 0.81 | 0.78 | 1.00 | 0.37 | 2.36 | 0.45 | 0.32 | 0.97 | 1.04 | 0 |
| 4.55 | 0.74 | 0.85 | 1.24 | 0.35 | 1.96 | 0.45 | 0.57 | 0.95 | 1.40 | 0 |
| 4.65 | 0.83 | 0.89 | 1.45 | 0.40 | 1.60 | 0.48 | 0.89 | 0.97 | 1.48 | 0 |
| 4.75 | 0.92 | 0.83 | 1.54 | 0.61 | 1.31 | 0.54 | 1.07 | 0.95 | 1.68 | 0.01 |
| 4.85 | 1.01 | 0.68 | 1.49 | 0.68 | 0.80 | 0.61 | 0.99 | 0.97 | 1.93 | 0.13 |
| 4.95 | 1.07 | 0.52 | 1.27 | 0.70 | 0.45 | 0.71 | 0.87 | 1.00 | 1.87 | 0.65 |
| 5.05 | 1.21 | 0.51 | 1.05 | 0.78 | 0.38 | 0.81 | 0.81 | 1.05 | 1.56 | 2.70 |
| 5.15 | 1.39 | 0.56 | 0.84 | 1.03 | 0.53 | 0.94 | 1.15 | 1.12 | 1.14 | 6.21 |
| 5.25 | 1.55 | 0.73 | 0.71 | 1.34 | 0.61 | 1.08 | 1.62 | 1.21 | 0.91 | 8.09 |
| 5.35 | 1.55 | 0.88 | 0.63 | 1.37 | 0.51 | 1.21 | 1.93 | 1.24 | 0.65 | 5.66 |
| 5.45 | 1.46 | 0.91 | 0.59 | 1.33 | 0.37 | 1.27 | 2.09 | 1.18 | 0.52 | 2.11 |
| 5.55 | 1.34 | 0.86 | 0.57 | 1.11 | 0.45 | 1.31 | 1.90 | 1.06 | 0.49 | 0.48 |
| 5.65 | 1.12 | 0.81 | 0.59 | 1.12 | 0.65 | 1.21 | 1.67 | 0.97 | 0.53 | 0.08 |
| 5.75 | 1.00 | 0.81 | 0.64 | 1.18 | 0.95 | 1.15 | 1.50 | 0.92 | 0.62 | 0.01 |
| 5.85 | 0.88 | 0.80 | 0.70 | 1.16 | 1.42 | 1.14 | 1.34 | 0.94 | 0.63 | 0.02 |
| 5.95 | 0.86 | 0.83 | 0.76 | 1.04 | 1.85 | 1.15 | 1.32 | 0.99 | 0.64 | 0.10 |

At 650 K:

| r (Å) | Li–Li | Li–N | Li–O | Li–Mg | N–N | N–O | N–Mg | O–O | O–Mg | Mg–Mg |
| --- | --- | --- | --- | --- | --- | --- | --- | --- | --- | --- |
| 1.15 | 0 | 0 | 0 | 0 | 0 | 2.21 | 0 | 0 | 0 | 0 |
| 1.25 | 0 | 0 | 0 | 0 | 0 | 24.44 | 0 | 0 | 0 | 0 |
| 1.35 | 0 | 0 | 0 | 0 | 0 | 2.54 | 0 | 0 | 0 | 0 |
| 1.45 | 0 | 0 | 0 | 0 | 0 | 0 | 0 | 0 | 0 | 0 |
| 1.55 | 0 | 0 | 0 | 0 | 0 | 0 | 0 | 0 | 0 | 0 |
| 1.65 | 0 | 0 | 0.08 | 0 | 0 | 0 | 0 | 0 | 0 | 0 |
| 1.75 | 0 | 0 | 0.67 | 0 | 0 | 0 | 0 | 0 | 0.05 | 0 |
| 1.85 | 0.01 | 0 | 2.12 | 0 | 0 | 0 | 0 | 0 | 1.58 | 0 |
| 1.95 | 0.01 | 0 | 3.28 | 0 | 0 | 0 | 0 | 0 | 5.68 | 0 |
| 2.05 | 0.07 | 0 | 3.21 | 0 | 0 | 0 | 0 | 0.52 | 5.15 | 0 |
| 2.15 | 0.23 | 0 | 2.54 | 0 | 0 | 0 | 0 | 3.17 | 2.01 | 0 |
| 2.25 | 0.48 | 0.03 | 1.81 | 0.09 | 0 | 0 | 0 | 1.15 | 0.53 | 0 |
| 2.35 | 0.72 | 0.24 | 1.28 | 0.57 | 0 | 0.01 | 0 | 0.05 | 0.22 | 0 |
| 2.45 | 0.83 | 0.64 | 0.90 | 1.53 | 0 | 0.04 | 0 | 0.09 | 0.27 | 0.13 |
| 2.55 | 0.77 | 1.05 | 0.65 | 2.40 | 0 | 0.12 | 0 | 0.25 | 0.38 | 1.50 |
| 2.65 | 0.83 | 1.38 | 0.49 | 2.62 | 0 | 0.27 | 0 | 0.50 | 0.48 | 6.79 |
| 2.75 | 1.05 | 1.67 | 0.42 | 2.84 | 0.13 | 0.44 | 0 | 0.90 | 0.52 | 11.87 |
| 2.85 | 1.34 | 2.29 | 0.40 | 3.23 | 0.56 | 0.61 | 0 | 1.39 | 0.59 | 8.42 |
| 2.95 | 1.78 | 2.66 | 0.39 | 3.95 | 1.40 | 0.73 | 0.01 | 1.87 | 0.50 | 2.64 |
| 3.05 | 1.91 | 2.54 | 0.44 | 4.58 | 2.43 | 0.87 | 0.06 | 2.16 | 0.36 | 0.40 |
| 3.15 | 1.83 | 2.11 | 0.51 | 4.16 | 3.12 | 1.11 | 0.13 | 2.30 | 0.28 | 0.05 |
| 3.25 | 1.47 | 1.46 | 0.59 | 2.96 | 2.33 | 1.36 | 0.33 | 2.04 | 0.16 | 0 |
| 3.35 | 1.11 | 1.10 | 0.71 | 1.57 | 1.38 | 1.59 | 0.53 | 1.64 | 0.13 | 0 |
| 3.45 | 0.77 | 0.90 | 0.92 | 0.69 | 0.61 | 1.70 | 0.84 | 1.24 | 0.18 | 0 |
| 3.55 | 0.57 | 0.86 | 1.12 | 0.25 | 0.26 | 1.72 | 0.92 | 0.94 | 0.29 | 0 |
| 3.65 | 0.56 | 0.92 | 1.30 | 0.28 | 0.24 | 1.78 | 0.99 | 0.71 | 0.71 | 0 |
| 3.75 | 0.63 | 0.99 | 1.36 | 0.67 | 0.32 | 1.82 | 0.93 | 0.61 | 1.21 | 0 |
| 3.85 | 0.80 | 1.03 | 1.36 | 1.03 | 0.70 | 1.82 | 0.81 | 0.60 | 1.65 | 0 |
| 3.95 | 0.92 | 0.98 | 1.25 | 1.27 | 0.94 | 1.75 | 0.79 | 0.60 | 1.50 | 0 |
| 4.05 | 0.96 | 0.96 | 1.06 | 1.24 | 1.22 | 1.54 | 0.67 | 0.65 | 1.00 | 0 |
| 4.15 | 0.98 | 0.77 | 0.92 | 0.96 | 1.63 | 1.26 | 0.63 | 0.72 | 0.57 | 0 |
| 4.25 | 0.89 | 0.74 | 0.81 | 0.67 | 2.30 | 0.97 | 0.47 | 0.80 | 0.45 | 0 |
| 4.35 | 0.83 | 0.71 | 0.87 | 0.52 | 2.46 | 0.74 | 0.33 | 0.88 | 0.65 | 0 |
| 4.45 | 0.78 | 0.76 | 0.99 | 0.45 | 2.53 | 0.56 | 0.45 | 0.92 | 0.99 | 0 |
| 4.55 | 0.82 | 0.83 | 1.19 | 0.44 | 2.13 | 0.50 | 0.62 | 0.96 | 1.31 | 0 |
| 4.65 | 0.88 | 0.83 | 1.35 | 0.45 | 1.73 | 0.49 | 0.77 | 0.96 | 1.43 | 0 |
| 4.75 | 0.94 | 0.82 | 1.45 | 0.52 | 1.27 | 0.52 | 0.91 | 0.96 | 1.65 | 0.02 |
| 4.85 | 1.03 | 0.74 | 1.41 | 0.65 | 0.86 | 0.59 | 0.94 | 0.98 | 1.84 | 0.15 |
| 4.95 | 1.11 | 0.62 | 1.27 | 0.64 | 0.57 | 0.68 | 0.98 | 0.99 | 1.78 | 0.79 |
| 5.05 | 1.17 | 0.58 | 1.08 | 0.79 | 0.49 | 0.80 | 0.91 | 1.02 | 1.54 | 2.55 |
| 5.15 | 1.34 | 0.59 | 0.92 | 0.93 | 0.50 | 0.91 | 1.13 | 1.10 | 1.21 | 5.38 |
| 5.25 | 1.46 | 0.70 | 0.77 | 1.18 | 0.47 | 1.05 | 1.44 | 1.17 | 0.96 | 7.40 |
| 5.35 | 1.48 | 0.80 | 0.68 | 1.27 | 0.48 | 1.16 | 1.84 | 1.20 | 0.74 | 5.99 |
| 5.45 | 1.47 | 0.85 | 0.63 | 1.28 | 0.40 | 1.24 | 1.91 | 1.19 | 0.64 | 2.91 |
| 5.55 | 1.35 | 0.87 | 0.59 | 1.28 | 0.45 | 1.26 | 1.87 | 1.09 | 0.57 | 0.98 |
| 5.65 | 1.19 | 0.84 | 0.62 | 1.22 | 0.63 | 1.25 | 1.75 | 1.01 | 0.56 | 0.23 |
| 5.75 | 1.05 | 0.83 | 0.64 | 1.13 | 0.88 | 1.16 | 1.50 | 0.96 | 0.59 | 0.02 |
| 5.85 | 0.93 | 0.81 | 0.69 | 1.14 | 1.28 | 1.12 | 1.41 | 0.94 | 0.61 | 0.02 |
| 5.95 | 0.88 | 0.86 | 0.74 | 1.00 | 1.70 | 1.11 | 1.36 | 0.98 | 0.61 | 0.12 |

At 750 K:

| r (Å) | Li–Li | Li–N | Li–O | Li–Mg | N–N | N–O | N–Mg | O–O | O–Mg | Mg–Mg |
| --- | --- | --- | --- | --- | --- | --- | --- | --- | --- | --- |
| 1.15 | 0 | 0 | 0 | 0 | 0 | 2.46 | 0 | 0 | 0 | 0 |
| 1.25 | 0 | 0 | 0 | 0 | 0 | 23.88 | 0 | 0 | 0 | 0 |
| 1.35 | 0 | 0 | 0 | 0 | 0 | 3.13 | 0 | 0 | 0 | 0 |
| 1.45 | 0 | 0 | 0 | 0 | 0 | 0.02 | 0 | 0 | 0 | 0 |
| 1.55 | 0 | 0 | 0 | 0 | 0 | 0 | 0 | 0 | 0 | 0 |
| 1.65 | 0 | 0 | 0.11 | 0 | 0 | 0 | 0 | 0 | 0 | 0 |
| 1.75 | 0 | 0 | 0.79 | 0 | 0 | 0 | 0 | 0 | 0.07 | 0 |
| 1.85 | 0 | 0 | 2.15 | 0 | 0 | 0 | 0 | 0 | 1.68 | 0 |
| 1.95 | 0.01 | 0 | 3.08 | 0 | 0 | 0 | 0 | 0 | 5.49 | 0 |
| 2.05 | 0.07 | 0 | 3.04 | 0 | 0 | 0 | 0 | 0.55 | 5.08 | 0 |
| 2.15 | 0.26 | 0 | 2.47 | 0.01 | 0 | 0 | 0 | 3.07 | 2.18 | 0 |
| 2.25 | 0.52 | 0.08 | 1.82 | 0.12 | 0 | 0 | 0 | 1.25 | 0.62 | 0 |
| 2.35 | 0.68 | 0.28 | 1.30 | 0.66 | 0 | 0.02 | 0 | 0.08 | 0.25 | 0 |
| 2.45 | 0.76 | 0.67 | 0.96 | 1.50 | 0 | 0.05 | 0 | 0.10 | 0.26 | 0.05 |
| 2.55 | 0.83 | 1.00 | 0.70 | 2.46 | 0 | 0.14 | 0 | 0.26 | 0.37 | 1.17 |
| 2.65 | 0.91 | 1.39 | 0.56 | 2.60 | 0.04 | 0.28 | 0 | 0.55 | 0.44 | 6.17 |
| 2.75 | 1.01 | 1.75 | 0.46 | 2.64 | 0.12 | 0.45 | 0 | 0.90 | 0.49 | 11.38 |
| 2.85 | 1.39 | 2.15 | 0.44 | 3.07 | 0.56 | 0.58 | 0 | 1.36 | 0.47 | 9.04 |
| 2.95 | 1.64 | 2.61 | 0.41 | 3.84 | 1.46 | 0.72 | 0.02 | 1.75 | 0.49 | 3.49 |
| 3.05 | 1.79 | 2.43 | 0.47 | 4.38 | 2.36 | 0.87 | 0.02 | 2.11 | 0.40 | 0.40 |
| 3.15 | 1.69 | 2.06 | 0.52 | 3.87 | 2.77 | 1.08 | 0.17 | 2.15 | 0.28 | 0.14 |
| 3.25 | 1.43 | 1.52 | 0.59 | 3.05 | 2.32 | 1.28 | 0.32 | 2.02 | 0.22 | 0.03 |
| 3.35 | 1.17 | 1.11 | 0.71 | 1.85 | 1.49 | 1.51 | 0.48 | 1.61 | 0.16 | 0 |
| 3.45 | 0.88 | 0.99 | 0.90 | 0.92 | 0.79 | 1.69 | 0.83 | 1.29 | 0.20 | 0 |
| 3.55 | 0.66 | 0.94 | 1.10 | 0.49 | 0.32 | 1.72 | 0.86 | 1.01 | 0.35 | 0 |
| 3.65 | 0.65 | 0.92 | 1.27 | 0.40 | 0.28 | 1.75 | 0.89 | 0.79 | 0.65 | 0 |
| 3.75 | 0.65 | 0.99 | 1.32 | 0.72 | 0.35 | 1.80 | 0.92 | 0.68 | 1.12 | 0 |
| 3.85 | 0.80 | 0.97 | 1.33 | 1.08 | 0.59 | 1.77 | 0.81 | 0.65 | 1.48 | 0 |
| 3.95 | 0.90 | 0.93 | 1.22 | 1.19 | 0.85 | 1.74 | 0.81 | 0.64 | 1.50 | 0 |
| 4.05 | 0.92 | 0.92 | 1.09 | 1.13 | 1.21 | 1.55 | 0.75 | 0.65 | 1.09 | 0 |
| 4.15 | 0.91 | 0.84 | 0.93 | 0.86 | 1.73 | 1.32 | 0.55 | 0.71 | 0.71 | 0 |
| 4.25 | 0.87 | 0.80 | 0.89 | 0.71 | 2.10 | 1.02 | 0.49 | 0.77 | 0.53 | 0 |
| 4.35 | 0.86 | 0.75 | 0.89 | 0.59 | 2.37 | 0.80 | 0.48 | 0.84 | 0.65 | 0 |
| 4.45 | 0.79 | 0.74 | 1.00 | 0.45 | 2.37 | 0.62 | 0.42 | 0.93 | 0.94 | 0 |
| 4.55 | 0.81 | 0.83 | 1.15 | 0.44 | 2.19 | 0.54 | 0.61 | 0.95 | 1.28 | 0 |
| 4.65 | 0.85 | 0.82 | 1.28 | 0.45 | 1.76 | 0.50 | 0.84 | 0.96 | 1.46 | 0 |
| 4.75 | 0.92 | 0.78 | 1.40 | 0.52 | 1.39 | 0.53 | 0.96 | 0.97 | 1.63 | 0.06 |
| 4.85 | 1.02 | 0.73 | 1.36 | 0.66 | 0.99 | 0.59 | 0.95 | 0.99 | 1.71 | 0.21 |
| 4.95 | 1.14 | 0.64 | 1.27 | 0.68 | 0.66 | 0.67 | 0.90 | 0.98 | 1.72 | 0.96 |
| 5.05 | 1.24 | 0.64 | 1.12 | 0.76 | 0.57 | 0.79 | 0.92 | 1.03 | 1.52 | 2.31 |
| 5.15 | 1.30 | 0.64 | 0.95 | 0.94 | 0.49 | 0.90 | 1.14 | 1.09 | 1.25 | 4.83 |
| 5.25 | 1.45 | 0.71 | 0.82 | 1.06 | 0.49 | 1.03 | 1.37 | 1.15 | 1.01 | 6.49 |
| 5.35 | 1.51 | 0.78 | 0.72 | 1.24 | 0.46 | 1.12 | 1.71 | 1.18 | 0.81 | 6.22 |
| 5.45 | 1.37 | 0.84 | 0.65 | 1.27 | 0.47 | 1.21 | 1.76 | 1.17 | 0.68 | 3.75 |
| 5.55 | 1.35 | 0.86 | 0.64 | 1.23 | 0.45 | 1.21 | 1.87 | 1.09 | 0.59 | 1.39 |
| 5.65 | 1.20 | 0.82 | 0.63 | 1.19 | 0.62 | 1.25 | 1.74 | 1.04 | 0.60 | 0.32 |
| 5.75 | 1.08 | 0.81 | 0.64 | 1.15 | 0.88 | 1.19 | 1.64 | 0.98 | 0.57 | 0.05 |
| 5.85 | 1.00 | 0.82 | 0.67 | 1.16 | 1.20 | 1.14 | 1.45 | 0.96 | 0.62 | 0.05 |
| 5.95 | 0.91 | 0.85 | 0.72 | 1.01 | 1.58 | 1.11 | 1.33 | 0.97 | 0.63 | 0.10 |

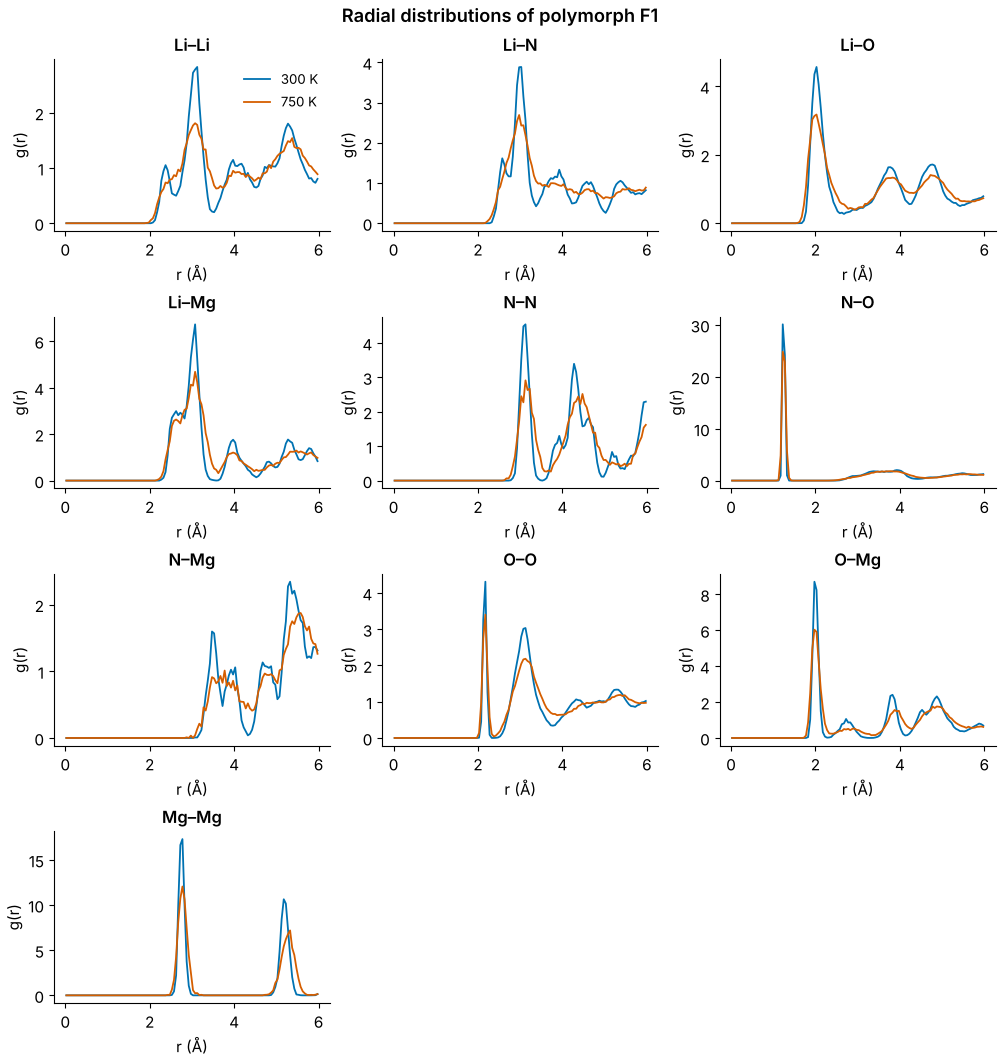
The radial distribution of each pair of elements in polymorph F1, at 300 and 750 K.

The number of neighbours is the integral of 4πr²ρ g(r) out to the minimum after the first peak, on the finer steps. A peak under 0.8 doesn't count, and a pair is left out unless g(r), smoothed, then falls to under 1 and under 0.6 of the peak within the range gathered.

| T (K) | Pair | Peak (Å) | Height | Minimum (Å) | Of the second round the first | Of the first round the second |
| --- | --- | --- | --- | --- | --- | --- |
| 300 | Li–Li | 2.38 | 1.1 | 2.65 | 0.66 | 0.66 |
| 400 | Li–Li | 3.08 | 2.5 | 3.60 | 4.65 | 4.65 |
| 525 | Li–Li | 3.08 | 2.2 | 3.60 | 4.61 | 4.61 |
| 650 | Li–Li | 3.03 | 2.0 | 3.65 | 4.66 | 4.66 |
| 750 | Li–Li | 3.08 | 1.8 | 3.65 | 4.61 | 4.61 |
| 300 | Li–N | 3.03 | 3.9 | 3.40 | 2.54 | 5.08 |
| 400 | Li–N | 2.98 | 3.6 | 3.45 | 2.59 | 5.19 |
| 525 | Li–N | 2.98 | 3.0 | 3.50 | 2.64 | 5.29 |
| 650 | Li–N | 2.98 | 2.7 | 5.10 | 6.55 | 13.10 |
| 750 | Li–N | 2.98 | 2.7 | 5.10 | 6.50 | 13.00 |
| 300 | Li–O | 2.02 | 4.6 | 2.70 | 5.13 | 2.57 |
| 400 | Li–O | 2.02 | 4.2 | 2.75 | 5.21 | 2.61 |
| 525 | Li–O | 1.98 | 3.7 | 2.85 | 5.37 | 2.68 |
| 650 | Li–O | 1.98 | 3.4 | 2.90 | 5.44 | 2.72 |
| 750 | Li–O | 2.02 | 3.2 | 2.95 | 5.53 | 2.77 |
| 300 | Li–Mg | 3.08 | 6.7 | 3.60 | 2.25 | 9.00 |
| 400 | Li–Mg | 3.08 | 5.7 | 3.60 | 2.25 | 9.00 |
| 525 | Li–Mg | 3.08 | 5.0 | 3.60 | 2.25 | 8.99 |
| 650 | Li–Mg | 3.03 | 4.6 | 3.60 | 2.24 | 8.97 |
| 750 | Li–Mg | 3.08 | 4.7 | 3.65 | 2.25 | 9.00 |
| 300 | N–N | 3.12 | 4.5 | 3.55 | 2.00 | 2.00 |
| 400 | N–N | 3.08 | 4.1 | 3.55 | 2.00 | 2.00 |
| 525 | N–N | 3.08 | 3.4 | 3.60 | 2.01 | 2.01 |
| 650 | N–N | 3.12 | 3.2 | 3.65 | 2.03 | 2.03 |
| 750 | N–N | 3.12 | 2.9 | 3.65 | 2.01 | 2.01 |
| 300 | N–O | 1.23 | 30.1 | 1.55 | 3.00 | 0.75 |
| 400 | N–O | 1.23 | 28.2 | 1.55 | 3.00 | 0.75 |
| 525 | N–O | 1.23 | 26.8 | 1.60 | 3.00 | 0.75 |
| 650 | N–O | 1.23 | 25.6 | 1.60 | 3.00 | 0.75 |
| 750 | N–O | 1.23 | 24.8 | 1.60 | 3.00 | 0.75 |
| 300 | N–Mg | 3.48 | 1.6 | 3.75 | 0.51 | 1.01 |
| 400 | N–Mg | 3.58 | 1.2 | 4.35 | 1.00 | 1.99 |
| 525 | N–Mg | 3.53 | 1.2 | 4.40 | 1.00 | 2.01 |
| 650 | N–Mg | 3.62 | 1.0 | 4.40 | 0.99 | 1.97 |
| 750 | N–Mg | 3.78 | 1.0 | 4.45 | 1.01 | 2.02 |
| 300 | O–O | 2.18 | 4.3 | 2.45 | 1.50 | 1.50 |
| 400 | O–O | 2.18 | 4.0 | 2.45 | 1.50 | 1.50 |
| 525 | O–O | 2.18 | 3.8 | 2.45 | 1.51 | 1.51 |
| 650 | O–O | 2.18 | 3.5 | 2.45 | 1.52 | 1.52 |
| 750 | O–O | 2.18 | 3.4 | 2.45 | 1.52 | 1.52 |
| 300 | O–Mg | 1.98 | 8.7 | 2.35 | 0.50 | 4.01 |
| 400 | O–Mg | 1.98 | 7.7 | 2.35 | 0.50 | 4.02 |
| 525 | O–Mg | 1.98 | 7.1 | 3.35 | 0.75 | 6.00 |
| 650 | O–Mg | 1.98 | 6.3 | 3.35 | 0.75 | 5.98 |
| 750 | O–Mg | 1.98 | 6.0 | 3.40 | 0.75 | 5.98 |
| 300 | Mg–Mg | 2.78 | 17.3 | 3.15 | 2.00 | 2.00 |
| 400 | Mg–Mg | 2.78 | 14.7 | 3.20 | 2.00 | 2.00 |
| 525 | Mg–Mg | 2.78 | 13.5 | 3.25 | 2.00 | 2.00 |
| 650 | Mg–Mg | 2.78 | 12.6 | 3.35 | 2.00 | 2.00 |
| 750 | Mg–Mg | 2.78 | 12.0 | 3.40 | 2.00 | 2.00 |

### Vibrational spectra

Each element's spectrum is the power of the Fourier transform of its velocities, in overlapping windows of 4 ps, with the frequencies corrected for the time step. For comparison the 1440 harmonic modes of the same box were found at 0 K by finite displacements, up to 47.1 THz, and none is imaginary beyond 0.3i THz. The difference between the two is from expansion and anharmonic motion.

The spectrum of Li in 1/THz, smoothed by a Gaussian of σ = 0.60 THz, up to 53.5 THz and without the empty rows:

| THz | Harmonic | 300 K | 400 K | 525 K | 650 K | 750 K |
| --- | --- | --- | --- | --- | --- | --- |
| 0.50 | 0.001 | 0.001 | 0.001 | 0.001 | 0.001 | 0.002 |
| 1.50 | 0.003 | 0.003 | 0.004 | 0.005 | 0.006 | 0.007 |
| 2.50 | 0.009 | 0.010 | 0.011 | 0.013 | 0.015 | 0.017 |
| 3.50 | 0.021 | 0.020 | 0.023 | 0.023 | 0.025 | 0.028 |
| 4.50 | 0.028 | 0.027 | 0.028 | 0.030 | 0.033 | 0.037 |
| 5.50 | 0.027 | 0.030 | 0.032 | 0.037 | 0.044 | 0.048 |
| 6.50 | 0.025 | 0.036 | 0.041 | 0.050 | 0.059 | 0.065 |
| 7.50 | 0.029 | 0.057 | 0.065 | 0.074 | 0.080 | 0.082 |
| 8.50 | 0.071 | 0.098 | 0.103 | 0.101 | 0.100 | 0.096 |
| 9.50 | 0.135 | 0.126 | 0.121 | 0.113 | 0.105 | 0.103 |
| 10.50 | 0.146 | 0.123 | 0.112 | 0.109 | 0.101 | 0.096 |
| 11.50 | 0.118 | 0.099 | 0.093 | 0.088 | 0.084 | 0.079 |
| 12.50 | 0.081 | 0.076 | 0.075 | 0.072 | 0.073 | 0.070 |
| 13.50 | 0.069 | 0.076 | 0.075 | 0.073 | 0.070 | 0.068 |
| 14.50 | 0.081 | 0.075 | 0.071 | 0.065 | 0.057 | 0.056 |
| 15.50 | 0.074 | 0.051 | 0.049 | 0.044 | 0.040 | 0.040 |
| 16.50 | 0.033 | 0.028 | 0.029 | 0.029 | 0.029 | 0.029 |
| 17.50 | 0.017 | 0.020 | 0.021 | 0.022 | 0.022 | 0.023 |
| 18.50 | 0.015 | 0.016 | 0.016 | 0.016 | 0.016 | 0.016 |
| 19.50 | 0.011 | 0.010 | 0.010 | 0.010 | 0.011 | 0.011 |
| 20.50 | 0.003 | 0.005 | 0.005 | 0.006 | 0.006 | 0.007 |
| 21.50 | 0.001 | 0.003 | 0.004 | 0.004 | 0.004 | 0.005 |
| 22.50 | 0.001 | 0.002 | 0.003 | 0.003 | 0.003 | 0.004 |
| 23.50 | 0.001 | 0.002 | 0.002 | 0.002 | 0.003 | 0.003 |
| 24.50 | 0.000 | 0.001 | 0.001 | 0.002 | 0.002 | 0.002 |
| 25.50 | 0.000 | 0.001 | 0.001 | 0.001 | 0.001 | 0.002 |
| 26.50 | 0.000 | 0.001 | 0.001 | 0.001 | 0.001 | 0.001 |
| 27.50 | 0.000 | 0.000 | 0.001 | 0.001 | 0.001 | 0.001 |
| 28.50 | 0.000 | 0.000 | 0.000 | 0.001 | 0.001 | 0.001 |
| 29.50 | 0.000 | 0.000 | 0.000 | 0.000 | 0.001 | 0.001 |

The spectrum of N in 1/THz, smoothed by a Gaussian of σ = 0.60 THz, up to 53.5 THz and without the empty rows:

| THz | Harmonic | 300 K | 400 K | 525 K | 650 K | 750 K |
| --- | --- | --- | --- | --- | --- | --- |
| 0.50 | 0.002 | 0.001 | 0.001 | 0.002 | 0.003 | 0.004 |
| 1.50 | 0.008 | 0.009 | 0.011 | 0.013 | 0.018 | 0.019 |
| 2.50 | 0.028 | 0.034 | 0.035 | 0.040 | 0.046 | 0.046 |
| 3.50 | 0.052 | 0.058 | 0.056 | 0.056 | 0.059 | 0.056 |
| 4.50 | 0.050 | 0.051 | 0.047 | 0.046 | 0.047 | 0.044 |
| 5.50 | 0.040 | 0.040 | 0.035 | 0.034 | 0.034 | 0.032 |
| 6.50 | 0.027 | 0.022 | 0.019 | 0.018 | 0.017 | 0.015 |
| 7.50 | 0.008 | 0.007 | 0.006 | 0.007 | 0.007 | 0.006 |
| 8.50 | 0.003 | 0.003 | 0.003 | 0.003 | 0.004 | 0.004 |
| 9.50 | 0.003 | 0.002 | 0.002 | 0.002 | 0.003 | 0.003 |
| 10.50 | 0.002 | 0.002 | 0.002 | 0.002 | 0.002 | 0.002 |
| 11.50 | 0.002 | 0.001 | 0.001 | 0.001 | 0.001 | 0.001 |
| 12.50 | 0.001 | 0.001 | 0.001 | 0.001 | 0.001 | 0.001 |
| 13.50 | 0.000 | 0.001 | 0.001 | 0.001 | 0.001 | 0.001 |
| 14.50 | 0.001 | 0.001 | 0.001 | 0.001 | 0.001 | 0.001 |
| 15.50 | 0.001 | 0.001 | 0.001 | 0.001 | 0.001 | 0.001 |
| 16.50 | 0.000 | 0.001 | 0.001 | 0.001 | 0.001 | 0.001 |
| 17.50 | 0.000 | 0.001 | 0.001 | 0.001 | 0.001 | 0.001 |
| 18.50 | 0.000 | 0.001 | 0.001 | 0.001 | 0.001 | 0.001 |
| 19.50 | 0.000 | 0.001 | 0.001 | 0.001 | 0.001 | 0.001 |
| 20.50 | 0.004 | 0.006 | 0.006 | 0.006 | 0.007 | 0.007 |
| 21.50 | 0.016 | 0.019 | 0.018 | 0.016 | 0.018 | 0.017 |
| 22.50 | 0.014 | 0.016 | 0.015 | 0.015 | 0.017 | 0.016 |
| 23.50 | 0.012 | 0.014 | 0.014 | 0.016 | 0.019 | 0.020 |
| 24.50 | 0.055 | 0.085 | 0.092 | 0.103 | 0.107 | 0.108 |
| 25.50 | 0.159 | 0.152 | 0.137 | 0.127 | 0.114 | 0.104 |
| 26.50 | 0.039 | 0.027 | 0.021 | 0.017 | 0.015 | 0.013 |
| 27.50 | 0.001 | 0.001 | 0.001 | 0.002 | 0.003 | 0.003 |
| 28.50 | 0.000 | 0.001 | 0.001 | 0.002 | 0.003 | 0.003 |
| 29.50 | 0.000 | 0.001 | 0.001 | 0.002 | 0.002 | 0.003 |
| 30.50 | 0.000 | 0.001 | 0.001 | 0.002 | 0.002 | 0.002 |
| 31.50 | 0.000 | 0.001 | 0.001 | 0.001 | 0.001 | 0.001 |
| 32.50 | 0.000 | 0.001 | 0.001 | 0.001 | 0.001 | 0.001 |
| 33.50 | 0.000 | 0.001 | 0.001 | 0.001 | 0.001 | 0.001 |
| 34.50 | 0.000 | 0.000 | 0.000 | 0.001 | 0.001 | 0.001 |
| 35.50 | 0.000 | 0.000 | 0.001 | 0.001 | 0.001 | 0.002 |
| 36.50 | 0.000 | 0.001 | 0.001 | 0.001 | 0.002 | 0.002 |
| 37.50 | 0.000 | 0.001 | 0.001 | 0.002 | 0.003 | 0.003 |
| 38.50 | 0.000 | 0.001 | 0.002 | 0.003 | 0.004 | 0.005 |
| 39.50 | 0.000 | 0.002 | 0.003 | 0.005 | 0.009 | 0.013 |
| 40.50 | 0.001 | 0.008 | 0.014 | 0.022 | 0.031 | 0.042 |
| 41.50 | 0.021 | 0.052 | 0.070 | 0.087 | 0.088 | 0.100 |
| 42.50 | 0.113 | 0.128 | 0.146 | 0.138 | 0.123 | 0.121 |
| 43.50 | 0.162 | 0.122 | 0.117 | 0.099 | 0.089 | 0.081 |
| 44.50 | 0.093 | 0.067 | 0.056 | 0.051 | 0.049 | 0.044 |
| 45.50 | 0.048 | 0.030 | 0.027 | 0.023 | 0.022 | 0.023 |
| 46.50 | 0.021 | 0.016 | 0.015 | 0.010 | 0.009 | 0.009 |
| 47.50 | 0.010 | 0.004 | 0.003 | 0.003 | 0.003 | 0.003 |
| 48.50 | 0.001 | 0.001 | 0.001 | 0.001 | 0.002 | 0.002 |
| 49.50 | 0.000 | 0.000 | 0.001 | 0.001 | 0.001 | 0.001 |
| 50.50 | 0.000 | 0.000 | 0.000 | 0.001 | 0.001 | 0.001 |
| 51.50 | 0.000 | 0.000 | 0.000 | 0.000 | 0.001 | 0.001 |
| 52.50 | 0.000 | 0.000 | 0.000 | 0.000 | 0.001 | 0.001 |
| 53.50 | 0.000 | 0.000 | 0.001 | 0.001 | 0.001 | 0.001 |

The spectrum of O in 1/THz, smoothed by a Gaussian of σ = 0.60 THz, up to 53.5 THz and without the empty rows:

| THz | Harmonic | 300 K | 400 K | 525 K | 650 K | 750 K |
| --- | --- | --- | --- | --- | --- | --- |
| 0.50 | 0.002 | 0.002 | 0.002 | 0.003 | 0.004 | 0.005 |
| 1.50 | 0.009 | 0.011 | 0.014 | 0.018 | 0.022 | 0.025 |
| 2.50 | 0.037 | 0.044 | 0.048 | 0.057 | 0.063 | 0.069 |
| 3.50 | 0.082 | 0.092 | 0.096 | 0.100 | 0.105 | 0.105 |
| 4.50 | 0.107 | 0.111 | 0.109 | 0.110 | 0.108 | 0.106 |
| 5.50 | 0.109 | 0.103 | 0.096 | 0.093 | 0.086 | 0.082 |
| 6.50 | 0.079 | 0.065 | 0.059 | 0.054 | 0.052 | 0.049 |
| 7.50 | 0.035 | 0.030 | 0.029 | 0.029 | 0.030 | 0.030 |
| 8.50 | 0.017 | 0.019 | 0.021 | 0.022 | 0.024 | 0.025 |
| 9.50 | 0.017 | 0.022 | 0.024 | 0.025 | 0.026 | 0.026 |
| 10.50 | 0.026 | 0.028 | 0.027 | 0.027 | 0.027 | 0.026 |
| 11.50 | 0.029 | 0.025 | 0.025 | 0.024 | 0.023 | 0.023 |
| 12.50 | 0.021 | 0.020 | 0.021 | 0.021 | 0.022 | 0.022 |
| 13.50 | 0.018 | 0.021 | 0.023 | 0.023 | 0.024 | 0.023 |
| 14.50 | 0.024 | 0.025 | 0.025 | 0.024 | 0.023 | 0.022 |
| 15.50 | 0.026 | 0.022 | 0.021 | 0.019 | 0.018 | 0.018 |
| 16.50 | 0.017 | 0.016 | 0.015 | 0.015 | 0.015 | 0.015 |
| 17.50 | 0.014 | 0.013 | 0.013 | 0.013 | 0.012 | 0.012 |
| 18.50 | 0.011 | 0.010 | 0.010 | 0.009 | 0.009 | 0.009 |
| 19.50 | 0.007 | 0.007 | 0.007 | 0.007 | 0.007 | 0.008 |
| 20.50 | 0.014 | 0.019 | 0.022 | 0.021 | 0.024 | 0.026 |
| 21.50 | 0.052 | 0.059 | 0.060 | 0.052 | 0.057 | 0.055 |
| 22.50 | 0.049 | 0.052 | 0.050 | 0.050 | 0.051 | 0.049 |
| 23.50 | 0.039 | 0.031 | 0.028 | 0.026 | 0.024 | 0.021 |
| 24.50 | 0.007 | 0.009 | 0.010 | 0.011 | 0.011 | 0.011 |
| 25.50 | 0.012 | 0.012 | 0.011 | 0.011 | 0.010 | 0.009 |
| 26.50 | 0.003 | 0.002 | 0.002 | 0.002 | 0.002 | 0.002 |
| 27.50 | 0.000 | 0.001 | 0.001 | 0.001 | 0.001 | 0.001 |
| 28.50 | 0.000 | 0.001 | 0.001 | 0.001 | 0.001 | 0.001 |
| 29.50 | 0.000 | 0.000 | 0.001 | 0.001 | 0.001 | 0.001 |
| 30.50 | 0.000 | 0.001 | 0.001 | 0.001 | 0.002 | 0.002 |
| 31.50 | 0.001 | 0.004 | 0.006 | 0.009 | 0.011 | 0.015 |
| 32.50 | 0.024 | 0.039 | 0.040 | 0.043 | 0.038 | 0.040 |
| 33.50 | 0.051 | 0.038 | 0.030 | 0.025 | 0.018 | 0.016 |
| 34.50 | 0.007 | 0.004 | 0.003 | 0.003 | 0.002 | 0.002 |
| 35.50 | 0.000 | 0.000 | 0.001 | 0.001 | 0.001 | 0.001 |
| 36.50 | 0.000 | 0.000 | 0.000 | 0.001 | 0.001 | 0.001 |
| 37.50 | 0.000 | 0.000 | 0.000 | 0.001 | 0.001 | 0.001 |
| 38.50 | 0.000 | 0.000 | 0.000 | 0.001 | 0.001 | 0.001 |
| 39.50 | 0.000 | 0.000 | 0.000 | 0.001 | 0.001 | 0.001 |
| 40.50 | 0.000 | 0.001 | 0.001 | 0.002 | 0.003 | 0.004 |
| 41.50 | 0.002 | 0.005 | 0.007 | 0.009 | 0.008 | 0.010 |
| 42.50 | 0.011 | 0.012 | 0.015 | 0.014 | 0.012 | 0.012 |
| 43.50 | 0.017 | 0.012 | 0.012 | 0.010 | 0.009 | 0.008 |
| 44.50 | 0.010 | 0.007 | 0.006 | 0.005 | 0.005 | 0.005 |
| 45.50 | 0.005 | 0.003 | 0.003 | 0.002 | 0.002 | 0.002 |
| 46.50 | 0.002 | 0.002 | 0.002 | 0.001 | 0.001 | 0.001 |
| 47.50 | 0.001 | 0.000 | 0.000 | 0.000 | 0.000 | 0.000 |

The spectrum of Mg in 1/THz, smoothed by a Gaussian of σ = 0.60 THz, up to 53.5 THz and without the empty rows:

| THz | Harmonic | 300 K | 400 K | 525 K | 650 K | 750 K |
| --- | --- | --- | --- | --- | --- | --- |
| 0.50 | 0.004 | 0.001 | 0.002 | 0.002 | 0.003 | 0.003 |
| 1.50 | 0.008 | 0.008 | 0.009 | 0.012 | 0.013 | 0.013 |
| 2.50 | 0.025 | 0.025 | 0.029 | 0.031 | 0.031 | 0.032 |
| 3.50 | 0.052 | 0.049 | 0.054 | 0.050 | 0.049 | 0.052 |
| 4.50 | 0.062 | 0.062 | 0.060 | 0.061 | 0.061 | 0.063 |
| 5.50 | 0.067 | 0.073 | 0.071 | 0.074 | 0.075 | 0.075 |
| 6.50 | 0.072 | 0.080 | 0.079 | 0.079 | 0.079 | 0.081 |
| 7.50 | 0.061 | 0.066 | 0.067 | 0.067 | 0.068 | 0.070 |
| 8.50 | 0.058 | 0.063 | 0.068 | 0.069 | 0.065 | 0.064 |
| 9.50 | 0.071 | 0.067 | 0.066 | 0.065 | 0.060 | 0.060 |
| 10.50 | 0.068 | 0.065 | 0.061 | 0.059 | 0.059 | 0.060 |
| 11.50 | 0.053 | 0.052 | 0.052 | 0.051 | 0.055 | 0.055 |
| 12.50 | 0.049 | 0.051 | 0.053 | 0.056 | 0.059 | 0.058 |
| 13.50 | 0.055 | 0.061 | 0.064 | 0.065 | 0.066 | 0.064 |
| 14.50 | 0.063 | 0.067 | 0.067 | 0.063 | 0.059 | 0.057 |
| 15.50 | 0.067 | 0.053 | 0.050 | 0.048 | 0.047 | 0.046 |
| 16.50 | 0.043 | 0.045 | 0.044 | 0.046 | 0.048 | 0.046 |
| 17.50 | 0.054 | 0.049 | 0.045 | 0.045 | 0.042 | 0.041 |
| 18.50 | 0.043 | 0.034 | 0.030 | 0.027 | 0.026 | 0.025 |
| 19.50 | 0.019 | 0.015 | 0.013 | 0.013 | 0.012 | 0.012 |
| 20.50 | 0.003 | 0.005 | 0.005 | 0.005 | 0.006 | 0.006 |
| 21.50 | 0.000 | 0.002 | 0.003 | 0.003 | 0.004 | 0.004 |
| 22.50 | 0.000 | 0.001 | 0.002 | 0.002 | 0.003 | 0.003 |
| 23.50 | 0.000 | 0.001 | 0.001 | 0.002 | 0.002 | 0.002 |
| 24.50 | 0.000 | 0.001 | 0.001 | 0.001 | 0.002 | 0.002 |
| 25.50 | 0.000 | 0.001 | 0.001 | 0.001 | 0.001 | 0.001 |
| 26.50 | 0.000 | 0.001 | 0.001 | 0.001 | 0.001 | 0.001 |
| 27.50 | 0.000 | 0.000 | 0.001 | 0.001 | 0.001 | 0.001 |
| 28.50 | 0.000 | 0.000 | 0.000 | 0.001 | 0.001 | 0.001 |
| 29.50 | 0.000 | 0.000 | 0.000 | 0.000 | 0.001 | 0.001 |

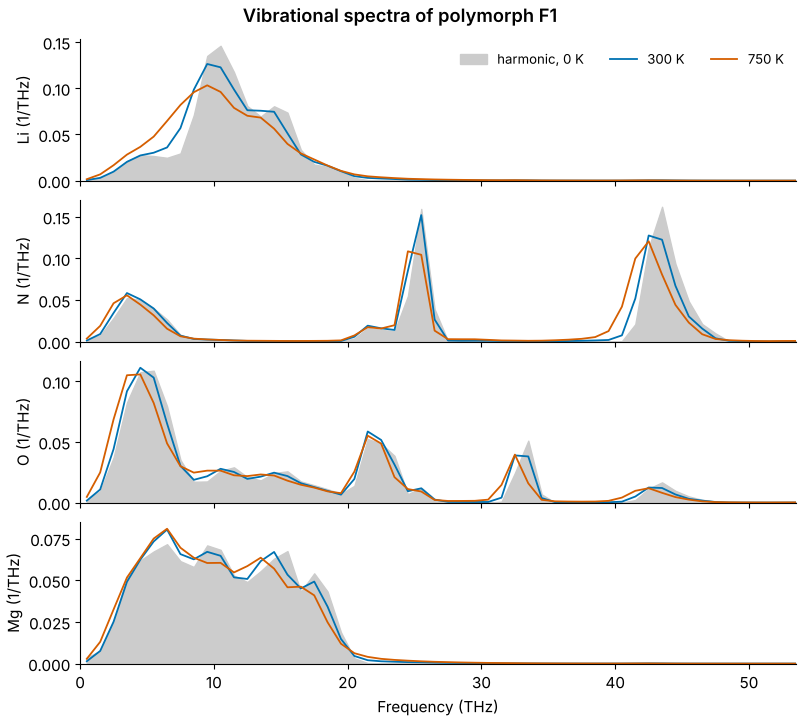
Each element's vibrational spectrum in polymorph F1, from its velocities at 300 and 750 K, over the harmonic spectrum of the same box at 0 K (grey). Each curve has an area of 1.

Each element's mean frequency is the first moment of its spectrum before smoothing, from 0.2 THz to a quarter above the highest harmonic mode. Broad tails count in it, so it can rise while the peaks fall. The table has it in THz, with the error from the scatter between parts of the run, and its change from the harmonic one.

| Element | Harmonic | 300 K | 400 K | 525 K | 650 K | 750 K |
| --- | --- | --- | --- | --- | --- | --- |
| Li | 11.29 | 11.11 ± 0.01 (−1.6%) | 11.02 ± 0.03 (−2.4%) | 10.89 ± 0.02 (−3.5%) | 10.75 ± 0.02 (−4.8%) | 10.66 ± 0.04 (−5.6%) |
| N | 29.18 | 28.12 ± 0.30 (−3.7%) | 28.78 ± 0.37 (−1.4%) | 28.32 ± 0.08 (−3.0%) | 27.68 ± 0.37 (−5.2%) | 28.05 ± 0.34 (−3.9%) |
| O | 14.19 | 14.07 ± 0.14 (−0.9%) | 14.07 ± 0.22 (−0.8%) | 13.81 ± 0.06 (−2.7%) | 13.42 ± 0.17 (−5.4%) | 13.48 ± 0.23 (−5.0%) |
| Mg | 10.56 | 10.49 ± 0.04 (−0.6%) | 10.37 ± 0.10 (−1.7%) | 10.35 ± 0.05 (−2.0%) | 10.35 ± 0.05 (−1.9%) | 10.26 ± 0.07 (−2.8%) |

Further known sources of error: the dynamics' short sampling or drift.

## NMR shieldings of Li4MgN2O8, polymorph F1

A magnetic field drives currents in the electrons, whose own field at a nucleus is −σB. The shielding tensor σ has principal values σ₁₁ ≤ σ₂₂ ≤ σ₃₃. Their mean is the isotropic shielding, which places a line under fast spinning. The span σ₃₃ − σ₁₁ and the skew, 3(mean − σ₂₂)/span, give the shape of a powder's line at rest. A spectrum shows shifts and not shieldings, δ = σ(reference) − σ, so each reference here is calculated too.

VASP finds the currents by linear response with gauge-including projectors (GIPAW), at a cutoff of 600 eV and with scalar relativity. It has that response neither for hybrids nor with the kinetic-energy density, so the functional is r²SCAN-L, the form of r²SCAN that takes the density's Laplacian in its place, on the structures as r²SCAN+rVV10 relaxed them. Its gaps are too narrow, which tends to stretch the differences between sites. The k-meshes are moved off Γ, which makes them converge faster, and each crystal is run on two. Their difference is the error bar, which leaves out the functional's error, vibrations and spin–orbit coupling.

VASP lists each atom's tensor without and with the field of the sample's own magnetisation. The first is used here, and that field is added for a sphere from the valence electrons' susceptibility, since spherical cores add nothing to another nucleus's isotropic shielding. VASP has two approximations to that susceptibility, and this is the one called vGv, whereas its own second column takes pGv. The tensors are then averaged over the crystal's symmetry, of which VASP may use only a part.

Ordering of polymorph F1: F1-1, P-1, 60 atoms, standing for orderings with 88% of the polymorph's weight at 300 K.

For reference, LiNO3, Li2O and MgO are relaxed in the same way and put through the same calculation. They made up the lowest mixture of competing phases at 0 K in the learned potential of the structure search. DFT may favour another mixture, so a sample that split could hold other phases, with other spectra.

### Li4MgN2O8, polymorph F1, ordering F1-1

Within 0.02 Å its space group is P-1, and its cell of 60 atoms has these vectors in Å, which fix x, y and z: a₁ = (6.1530, 0.0000, 0.0000); a₂ = (0.0142, 8.2799, 0.0000); a₃ = (1.5480, 1.0895, 11.1342). Each atom's number in VASP's tables for this cell (a supercell has its own), its site and its fractional coordinates are:

```
  1 Li1   0.16391 0.65204 0.81644
  2 Li2   0.32204 0.85117 0.18362
  3 Li3   0.88204 0.88111 0.96166
  4 Li4   0.59929 0.74868 0.50136
  5 Li3   0.11796 0.11889 0.03834
  6 Li5   0.17634 0.14870 0.82493
  7 Li5   0.82366 0.85130 0.17507
  8 Li6   0.10139 0.75012 0.49969
  9 Li2   0.67796 0.14883 0.81638
 10 Li1   0.83610 0.34796 0.18356
 11 Li7   0.38789 0.38219 0.96142
 12 Li6   0.89861 0.24988 0.50031
 13 Li7   0.61211 0.61781 0.03858
 14 Li8   0.66220 0.64820 0.82553
 15 Li8   0.33780 0.35180 0.17447
 16 Li4   0.40071 0.25132 0.49864
 17 N1    0.37654 0.54901 0.33526
 18 N2    0.79408 0.94880 0.66411
 19 N2    0.20592 0.05120 0.33589
 20 N3    0.29509 0.95282 0.66421
 21 N3    0.70491 0.04718 0.33579
 22 N4    0.12347 0.44996 0.66405
 23 N4    0.87653 0.55004 0.33595
 24 N1    0.62347 0.45099 0.66474
 25 O1    0.37052 0.62846 0.42415
 26 O2    0.60079 0.87736 0.07379
 27 O3    0.33127 0.87043 0.57688
 28 O4    0.38751 0.64658 0.92695
 29 O5    0.19370 0.89206 0.76285
 30 O6    0.64281 0.90317 0.34426
 31 O7    0.06841 0.59506 0.65568
 32 O8    0.32243 0.61258 0.23820
 33 O9    0.16773 0.13338 0.42321
 34 O10   0.10533 0.85410 0.07331
 35 O9    0.83227 0.86662 0.57679
 36 O2    0.39922 0.12264 0.92621
 37 O11   0.69310 0.88801 0.76243
 38 O12   0.14583 0.90630 0.34477
 39 O6    0.35719 0.09683 0.65574
 40 O11   0.30689 0.11199 0.23757
 41 O3    0.66874 0.12957 0.42312
 42 O13   0.10759 0.37747 0.07342
 43 O1    0.62948 0.37154 0.57585
 44 O10   0.89467 0.14590 0.92669
 45 O8    0.67757 0.38742 0.76180
 46 O14   0.43481 0.40471 0.34132
 47 O12   0.85417 0.09370 0.65523
 48 O5    0.80630 0.10794 0.23715
 49 O15   0.87067 0.63144 0.42355
 50 O4    0.61249 0.35342 0.07305
 51 O15   0.12933 0.36856 0.57645
 52 O13   0.89241 0.62253 0.92658
 53 O16   0.17434 0.38826 0.76255
 54 O7    0.93159 0.40494 0.34432
 55 O14   0.56519 0.59529 0.65868
 56 O16   0.82566 0.61174 0.23745
 57 Mg1   0.38298 0.88090 0.95764
 58 Mg2   0.11058 0.61958 0.04308
 59 Mg2   0.88942 0.38042 0.95692
 60 Mg1   0.61702 0.11909 0.04236
```

| Site | Atoms in the cell | Neighbours (within 1.2 times either atom's nearest, as they are or scaled by covalent radii, with no atom but hydrogen between; a cation among anions lists only those) |
| --- | --- | --- |
| Li1 | 2 | 5 O at 1.94–2.32 Å |
| Li2 | 2 | 5 O at 1.94–2.30 Å |
| Li3 | 2 | 4 O at 1.99–2.21 Å |
| Li4 | 2 | 6 O at 2.06–2.07 Å |
| Li5 | 2 | 4 O at 1.90–2.16 Å |
| Li6 | 2 | 6 O at 2.05–2.06 Å |
| Li7 | 2 | 4 O at 1.99–2.22 Å |
| Li8 | 2 | 4 O at 1.91–2.14 Å |
| N1 | 2 | 3 O at 1.25–1.26 Å |
| N2 | 2 | 3 O at 1.25–1.26 Å |
| N3 | 2 | 3 O at 1.24–1.26 Å |
| N4 | 2 | 3 O at 1.25–1.26 Å |
| O1 | 2 | 1 N at 1.25 Å; 2 Li at 2.06 Å |
| O2 | 2 | 4 Li at 1.90–2.22 Å; 2 Mg at 2.00 Å |
| O3 | 2 | 1 N at 1.25 Å; 2 Li at 2.06–2.06 Å |
| O4 | 2 | 4 Li at 1.91–2.19 Å; 2 Mg at 2.00 Å |
| O5 | 2 | 1 N at 1.26 Å; 1 Li at 2.02 Å |
| O6 | 2 | 1 N at 1.24 Å; 2 Li at 2.07–2.16 Å |
| O7 | 2 | 1 N at 1.25 Å; 2 Li at 2.06–2.08 Å |
| O8 | 2 | 1 N at 1.26 Å; 1 Li at 2.01 Å |
| O9 | 2 | 1 N at 1.25 Å; 2 Li at 2.05–2.06 Å |
| O10 | 2 | 4 Li at 1.94–2.19 Å; 2 Mg at 2.00 Å |
| O11 | 2 | 1 N at 1.26 Å; 2 Li at 2.04–2.30 Å |
| O12 | 2 | 1 N at 1.25 Å; 2 Li at 2.06–2.08 Å |
| O13 | 2 | 4 Li at 1.94–2.21 Å; 2 Mg at 2.00 Å |
| O14 | 2 | 1 N at 1.25 Å; 2 Li at 2.07–2.14 Å |
| O15 | 2 | 1 N at 1.25 Å; 2 Li at 2.06–2.06 Å |
| O16 | 2 | 1 N at 1.26 Å; 2 Li at 2.04–2.32 Å |
| Mg1 | 2 | 4 O at 2.00–2.00 Å |
| Mg2 | 2 | 4 O at 2.00 Å |

The main mesh makes the crystal repeat after at least 16.6 Å, with 12 k-points. On it r²SCAN-L's least direct gap is 1.81 eV. VASP's susceptibility, in 10⁻⁶ cm³ per mole of cells, and its tensors, in ppm, are:

```
Approximate magnetic susceptibility, vGv (10^-6 cm^3/mole)
     1       -306.446955          0.624645          0.171983
     2         -0.030531       -274.439762          0.574085
     3          0.171066          1.314631       -273.652890

CSA tensor (J. Mason, Solid State Nucl. Magn. Reson. 2, 285 (1993))
  for chemical shielding  (including the isotropic core contribution)
  BDIR labels direction of applied magnetic field (i.e. B0)
  For BDIR==1, B0 along x-axis, etc.
  Induced field listed along cartesian directions for each BDIR
 ------------------------------------------------------------------------------------------
                 EXCLUDING G=0 CONTRIBUTION              INCLUDING G=0 CONTRIBUTION
 ------------------------------------------------------------------------------------------
  ion  BDIR            X           Y           Z                X           Y           Z
          (   iso_shield        span        skew ) (   iso_shield        span        skew )
 ------------------------------------------------------------------------------------------
    1     1      83.4932      1.5167      0.5077          90.7093      1.4973      0.5029
          2       1.9184     77.0865      0.5539           1.9214     83.7691      0.5626
          3      -0.1238     -0.4887     82.7726          -0.1302     -0.4997     89.4426
          (      81.1174      7.3014     -0.6670 ) (      87.9737      7.7576     -0.5599 )
    2     1      83.4839      1.0044     -0.5930          90.7000      0.9850     -0.5978
          2       0.6188     77.0381      0.7782           0.6218     83.7208      0.7869
          3      -0.0129     -0.2582     82.7830          -0.0193     -0.2692     89.4530
          (      81.1017      6.7447     -0.7176 ) (      87.9579      7.2321     -0.6032 )
    3     1      82.6349     -1.2096      0.1424          89.8510     -1.2289      0.1375
          2      -1.6014     82.3343     -0.0876          -1.5984     89.0170     -0.0788
          3      -0.0484     -0.1746     77.5317          -0.0548     -0.1856     84.2017
          (      80.8337      6.3724     -0.1124 ) (      87.6899      6.7118     -0.1216 )
    4     1      82.0429      0.0029     -0.0114          89.2590     -0.0165     -0.0162
          2       0.0068     84.6486     -1.0124           0.0098     91.3312     -1.0037
          3       0.0475      0.7972     85.9690           0.0411      0.7861     92.6389
          (      84.2201      3.9349     -0.3200 ) (      91.0764      3.3890     -0.2176 )
    5     1      82.6349     -1.2096      0.1424          89.8510     -1.2289      0.1375
          2      -1.6014     82.3343     -0.0876          -1.5984     89.0170     -0.0788
          3      -0.0484     -0.1746     77.5317          -0.0548     -0.1856     84.2017
          (      80.8337      6.3724     -0.1124 ) (      87.6899      6.7118     -0.1216 )
    6     1      85.5047     -1.5764     -0.2292          92.7209     -1.5958     -0.2341
          2      -1.9702     76.8794      0.5310          -1.9672     83.5621      0.5397
          3       0.3789     -0.4949     81.1830           0.3725     -0.5059     87.8529
          (      81.1890      9.3273      0.0022 ) (      88.0453      9.8284      0.0589 )
    7     1      85.5047     -1.5764     -0.2292          92.7209     -1.5958     -0.2341
          2      -1.9702     76.8794      0.5310          -1.9672     83.5621      0.5397
          3       0.3789     -0.4949     81.1830           0.3725     -0.5059     87.8529
          (      81.1890      9.3273      0.0022 ) (      88.0453      9.8284      0.0589 )
    8     1      81.9379      0.0031     -0.0254          89.1540     -0.0163     -0.0302
          2      -0.0129     84.6379     -1.0428          -0.0099     91.3206     -1.0340
          3      -0.0522      0.7920     85.8430          -0.0586      0.7809     92.5129
          (      84.1396      3.9188     -0.3716 ) (      90.9958      3.3734     -0.2771 )
    9     1      83.4839      1.0044     -0.5930          90.7000      0.9850     -0.5978
          2       0.6188     77.0381      0.7782           0.6218     83.7208      0.7869
          3      -0.0129     -0.2582     82.7830          -0.0193     -0.2692     89.4530
          (      81.1017      6.7447     -0.7176 ) (      87.9579      7.2321     -0.6032 )
   10     1      83.4932      1.5167      0.5077          90.7093      1.4973      0.5029
          2       1.9184     77.0865      0.5539           1.9214     83.7691      0.5626
          3      -0.1238     -0.4887     82.7726          -0.1302     -0.4997     89.4426
          (      81.1174      7.3014     -0.6670 ) (      87.9737      7.7576     -0.5599 )
   11     1      82.7588     -1.5325     -0.1173          89.9749     -1.5519     -0.1222
          2      -1.3600     82.2838     -0.1638          -1.3571     88.9664     -0.1551
          3       0.0887     -0.2436     77.5632           0.0823     -0.2546     84.2332
          (      80.8686      6.4360     -0.0908 ) (      87.7248      6.7886     -0.0950 )
   12     1      81.9379      0.0031     -0.0254          89.1540     -0.0163     -0.0302
          2      -0.0129     84.6379     -1.0428          -0.0099     91.3206     -1.0340
          3      -0.0522      0.7920     85.8430          -0.0586      0.7809     92.5129
          (      84.1396      3.9188     -0.3716 ) (      90.9958      3.3734     -0.2771 )
   13     1      82.7588     -1.5325     -0.1173          89.9749     -1.5519     -0.1222
          2      -1.3600     82.2838     -0.1638          -1.3571     88.9664     -0.1551
          3       0.0887     -0.2436     77.5632           0.0823     -0.2546     84.2332
          (      80.8686      6.4360     -0.0908 ) (      87.7248      6.7886     -0.0950 )
   14     1      85.5189     -1.2278      0.4340          92.7350     -1.2472      0.4291
          2      -0.8117     76.7423      0.6742          -0.8087     83.4250      0.6829
          3      -0.1419     -0.3536     81.1639          -0.1483     -0.3646     87.8338
          (      81.1417      9.0209     -0.0084 ) (      87.9980      9.5440      0.0504 )
   15     1      85.5189     -1.2278      0.4340          92.7350     -1.2472      0.4291
          2      -0.8117     76.7423      0.6742          -0.8087     83.4250      0.6829
          3      -0.1419     -0.3536     81.1639          -0.1483     -0.3646     87.8338
          (      81.1417      9.0209     -0.0084 ) (      87.9980      9.5440      0.0504 )
   16     1      82.0429      0.0029     -0.0114          89.2590     -0.0165     -0.0162
          2       0.0068     84.6486     -1.0124           0.0098     91.3312     -1.0037
          3       0.0475      0.7972     85.9690           0.0411      0.7861     92.6389
          (      84.2201      3.9349     -0.3200 ) (      91.0764      3.3890     -0.2176 )
   17     1     -35.5791     42.0354    -52.3214         -28.3630     42.0160    -52.3262
          2      41.3745   -162.6373     -8.0001          41.3775   -155.9546     -7.9914
          3     -50.7285    -15.2264   -174.1146         -50.7349    -15.2375   -167.4446
          (    -124.1103    184.8819      0.8156 ) (    -117.2541    185.2801      0.8162 )
   18     1     -34.1519    -40.8920     51.7233         -26.9358    -40.9114     51.7185
          2     -39.6552   -164.5927     -6.7224         -39.6522   -157.9100     -6.7137
          3      50.1859    -13.7218   -172.7732          50.1794    -13.7329   -166.1032
          (    -123.8393    183.4488      0.8358 ) (    -116.9830    183.8442      0.8366 )
   19     1     -34.1519    -40.8920     51.7233         -26.9358    -40.9114     51.7185
          2     -39.6552   -164.5927     -6.7224         -39.6522   -157.9100     -6.7137
          3      50.1859    -13.7218   -172.7732          50.1794    -13.7329   -166.1032
          (    -123.8393    183.4488      0.8358 ) (    -116.9830    183.8442      0.8366 )
   20     1     -34.7840    -42.8241     51.5532         -27.5678    -42.8435     51.5484
          2     -40.6915   -160.6151     -6.7338         -40.6885   -153.9324     -6.7250
          3      49.8187    -14.0818   -175.4694          49.8122    -14.0928   -168.7994
          (    -123.6228    185.7718      0.7840 ) (    -116.7665    186.1695      0.7848 )
   21     1     -34.7840    -42.8241     51.5532         -27.5678    -42.8435     51.5484
          2     -40.6915   -160.6151     -6.7338         -40.6885   -153.9324     -6.7250
          3      49.8187    -14.0818   -175.4694          49.8122    -14.0928   -168.7994
          (    -123.6228    185.7718      0.7840 ) (    -116.7665    186.1695      0.7848 )
   22     1     -33.0264     41.6082    -50.8214         -25.8102     41.5888    -50.8262
          2      39.1902   -164.4930     -5.4752          39.1932   -157.8103     -5.4665
          3     -49.1326    -12.5300   -173.0857         -49.1390    -12.5410   -166.4158
          (    -123.5350    183.7085      0.8297 ) (    -116.6788    184.1092      0.8305 )
   23     1     -33.0264     41.6082    -50.8214         -25.8102     41.5888    -50.8262
          2      39.1902   -164.4930     -5.4752          39.1932   -157.8103     -5.4665
          3     -49.1326    -12.5300   -173.0857         -49.1390    -12.5410   -166.4158
          (    -123.5350    183.7085      0.8297 ) (    -116.6788    184.1092      0.8305 )
   24     1     -35.5791     42.0354    -52.3214         -28.3630     42.0160    -52.3262
          2      41.3745   -162.6373     -8.0001          41.3775   -155.9546     -7.9914
          3     -50.7285    -15.2264   -174.1146         -50.7349    -15.2375   -167.4446
          (    -124.1103    184.8819      0.8156 ) (    -117.2541    185.2801      0.8162 )
   25     1     -18.8884     84.2676    -71.3410         -11.6723     84.2482    -71.3458
          2      98.7251   -196.7932     29.4901          98.7281   -190.1105     29.4988
          3     -90.9192     18.8866   -162.5427         -90.9256     18.8756   -155.8728
          (    -126.0748    309.3796      0.2553 ) (    -119.2185    309.7022      0.2568 )
   26     1     196.7095     -0.0624      5.4018         203.9256     -0.0818      5.3970
          2      -4.5723    216.3756     -9.6939          -4.5693    223.0583     -9.6852
          3       8.5066     -4.8476    204.6715           8.5002     -4.8586    211.3414
          (     205.9188     28.4456      0.1791 ) (     212.7751     28.0942      0.1873 )
   27     1     -15.9185    -84.5434     69.6463          -8.7023    -84.5628     69.6414
          2     -97.3297   -195.0741     32.1420         -97.3267   -188.3914     32.1508
          3      87.9812     16.2893   -167.4812          87.9748     16.2782   -160.8112
          (    -126.1579    308.2994      0.2776 ) (    -119.3017    308.6382      0.2790 )
   28     1     188.8402     -5.5793     -0.8727         196.0563     -5.5987     -0.8776
          2      -3.3546    212.2086      3.8729          -3.3516    218.8913      3.8816
          3      -5.0653      4.0400    201.8724          -5.0717      4.0289    208.5423
          (     200.9737     26.9428      0.0340 ) (     207.8300     26.4639      0.0548 )
   29     1      -8.4383    -64.7802     39.9190          -1.2222    -64.7996     39.9142
          2     -48.3899   -257.3554    -78.3490         -48.3869   -250.6727    -78.3403
          3      32.7473    -81.8006   -137.1677          32.7409    -81.8116   -130.4978
          (    -134.3205    324.6878     -0.0920 ) (    -127.4642    325.1140     -0.0911 )
   30     1      -1.9868    -40.1287     89.6554           5.2294    -40.1481     89.6506
          2     -52.2973   -185.6462    -47.9699         -52.2943   -178.9635    -47.9612
          3      96.4919    -18.5330   -284.0784          96.4855    -18.5441   -277.4084
          (    -157.2371    353.7842      0.3266 ) (    -150.3809    354.2150      0.3274 )
   31     1      -1.6377     32.8321    -89.9004           5.5784     32.8127    -89.9053
          2      44.6901   -177.6187    -46.7147          44.6931   -170.9360    -46.7060
          3     -97.7001    -18.5875   -284.3541         -97.7065    -18.5986   -277.6841
          (    -154.5368    352.5087      0.2568 ) (    -147.6806    352.9486      0.2577 )
   32     1      -6.6920     63.7522    -44.3716           0.5241     63.7329    -44.3764
          2      45.8753   -255.5434    -75.7148          45.8783   -248.8607    -75.7061
          3     -39.7129    -83.3291   -145.4647         -39.7193    -83.3401   -138.7948
          (    -135.9000    326.4480     -0.0216 ) (    -129.0438    326.8717     -0.0207 )
   33     1     -16.0394    -80.4765     73.2841          -8.8233    -80.4959     73.2792
          2     -94.4656   -196.8501     29.0459         -94.4626   -190.1675     29.0546
          3      92.5200     20.5593   -169.0858          92.5136     20.5482   -162.4158
          (    -127.3251    309.7363      0.2821 ) (    -120.4689    310.0758      0.2835 )
   34     1     192.4321      3.4140    -13.3400         199.6482      3.3946    -13.3449
          2      -0.4139    212.3130      4.0441          -0.4109    218.9957      4.0528
          3     -13.8623      3.6506    203.7403         -13.8687      3.6396    210.4103
          (     202.8285     32.1493     -0.7073 ) (     209.6847     31.8617     -0.7075 )
   35     1     -16.0394    -80.4765     73.2841          -8.8233    -80.4959     73.2792
          2     -94.4656   -196.8501     29.0459         -94.4626   -190.1675     29.0546
          3      92.5200     20.5593   -169.0858          92.5136     20.5482   -162.4158
          (    -127.3251    309.7363      0.2821 ) (    -120.4689    310.0758      0.2835 )
   36     1     196.7095     -0.0624      5.4018         203.9256     -0.0818      5.3970
          2      -4.5723    216.3756     -9.6939          -4.5693    223.0583     -9.6852
          3       8.5066     -4.8476    204.6715           8.5002     -4.8586    211.3414
          (     205.9188     28.4456      0.1791 ) (     212.7751     28.0942      0.1873 )
   37     1      -3.4221    -61.7285     48.0100           3.7941    -61.7479     48.0051
          2     -46.1779   -261.8594    -69.5714         -46.1749   -255.1768    -69.5627
          3      42.9852    -79.5702   -149.2772          42.9788    -79.5812   -142.6073
          (    -138.1862    330.5958      0.0298 ) (    -131.3300    331.0325      0.0306 )
   38     1      -4.4486    -36.3670     94.1277           2.7675    -36.3864     94.1229
          2     -43.6192   -171.6774    -46.4398         -43.6162   -164.9947    -46.4310
          3      95.0276    -20.0259   -283.8571          95.0212    -20.0369   -277.1872
          (    -153.3277    351.5027      0.2269 ) (    -146.4714    351.9302      0.2278 )
   39     1      -1.9868    -40.1287     89.6554           5.2294    -40.1481     89.6506
          2     -52.2973   -185.6462    -47.9699         -52.2943   -178.9635    -47.9612
          3      96.4919    -18.5330   -284.0784          96.4855    -18.5441   -277.4084
          (    -157.2371    353.7842      0.3266 ) (    -150.3809    354.2150      0.3274 )
   40     1      -3.4221    -61.7285     48.0100           3.7941    -61.7479     48.0051
          2     -46.1779   -261.8594    -69.5714         -46.1749   -255.1768    -69.5627
          3      42.9852    -79.5702   -149.2772          42.9788    -79.5812   -142.6073
          (    -138.1862    330.5958      0.0298 ) (    -131.3300    331.0325      0.0306 )
   41     1     -15.9185    -84.5434     69.6463          -8.7023    -84.5628     69.6414
          2     -97.3297   -195.0741     32.1420         -97.3267   -188.3914     32.1508
          3      87.9812     16.2893   -167.4812          87.9748     16.2782   -160.8112
          (    -126.1579    308.2994      0.2776 ) (    -119.3017    308.6382      0.2790 )
   42     1     200.0991     -3.6603      8.6135         207.3152     -3.6797      8.6087
          2       1.8712    217.2644     -8.2297           1.8742    223.9471     -8.2210
          3      10.8333     -3.8351    205.0923          10.8269     -3.8461    211.7622
          (     207.4853     28.7890     -0.1899 ) (     214.3415     28.5170     -0.1919 )
   43     1     -18.8884     84.2676    -71.3410         -11.6723     84.2482    -71.3458
          2      98.7251   -196.7932     29.4901          98.7281   -190.1105     29.4988
          3     -90.9192     18.8866   -162.5427         -90.9256     18.8756   -155.8728
          (    -126.0748    309.3796      0.2553 ) (    -119.2185    309.7022      0.2568 )
   44     1     192.4321      3.4140    -13.3400         199.6482      3.3946    -13.3449
          2      -0.4139    212.3130      4.0441          -0.4109    218.9957      4.0528
          3     -13.8623      3.6506    203.7403         -13.8687      3.6396    210.4103
          (     202.8285     32.1493     -0.7073 ) (     209.6847     31.8617     -0.7075 )
   45     1      -6.6920     63.7522    -44.3716           0.5241     63.7329    -44.3764
          2      45.8753   -255.5434    -75.7148          45.8783   -248.8607    -75.7061
          3     -39.7129    -83.3291   -145.4647         -39.7193    -83.3401   -138.7948
          (    -135.9000    326.4480     -0.0216 ) (    -129.0438    326.8717     -0.0207 )
   46     1      -6.9549     42.6104    -95.5128           0.2613     42.5910    -95.5177
          2      48.6407   -172.1266    -44.2416          48.6437   -165.4439    -44.2329
          3     -95.1942    -17.6881   -283.4618         -95.2007    -17.6991   -276.7918
          (    -154.1811    351.2115      0.2517 ) (    -147.3248    351.6377      0.2525 )
   47     1      -4.4486    -36.3670     94.1277           2.7675    -36.3864     94.1229
          2     -43.6192   -171.6774    -46.4398         -43.6162   -164.9947    -46.4310
          3      95.0276    -20.0259   -283.8571          95.0212    -20.0369   -277.1872
          (    -153.3277    351.5027      0.2269 ) (    -146.4714    351.9302      0.2278 )
   48     1      -8.4383    -64.7802     39.9190          -1.2222    -64.7996     39.9142
          2     -48.3899   -257.3554    -78.3490         -48.3869   -250.6727    -78.3403
          3      32.7473    -81.8006   -137.1677          32.7409    -81.8116   -130.4978
          (    -134.3205    324.6878     -0.0920 ) (    -127.4642    325.1140     -0.0911 )
   49     1     -11.4635     81.8141    -70.1062          -4.2474     81.7947    -70.1110
          2      92.4943   -198.7311     29.1173          92.4973   -192.0484     29.1260
          3     -89.1780     17.5487   -172.3037         -89.1844     17.5377   -165.6337
          (    -127.4994    309.5297      0.3173 ) (    -120.6432    309.8722      0.3187 )
   50     1     188.8402     -5.5793     -0.8727         196.0563     -5.5987     -0.8776
          2      -3.3546    212.2086      3.8729          -3.3516    218.8913      3.8816
          3      -5.0653      4.0400    201.8724          -5.0717      4.0289    208.5423
          (     200.9737     26.9428      0.0340 ) (     207.8300     26.4639      0.0548 )
   51     1     -11.4635     81.8141    -70.1062          -4.2474     81.7947    -70.1110
          2      92.4943   -198.7311     29.1173          92.4973   -192.0484     29.1260
          3     -89.1780     17.5487   -172.3037         -89.1844     17.5377   -165.6337
          (    -127.4994    309.5297      0.3173 ) (    -120.6432    309.8722      0.3187 )
   52     1     200.0991     -3.6603      8.6135         207.3152     -3.6797      8.6087
          2       1.8712    217.2644     -8.2297           1.8742    223.9471     -8.2210
          3      10.8333     -3.8351    205.0923          10.8269     -3.8461    211.7622
          (     207.4853     28.7890     -0.1899 ) (     214.3415     28.5170     -0.1919 )
   53     1      -5.5653     61.1902    -46.8468           1.6508     61.1709    -46.8517
          2      46.3581   -259.8011    -74.0439          46.3611   -253.1185    -74.0352
          3     -38.7346    -80.4298   -149.1491         -38.7410    -80.4408   -142.4792
          (    -138.1719    328.2533     -0.0014 ) (    -131.3156    328.6842     -0.0006 )
   54     1      -1.6377     32.8321    -89.9004           5.5784     32.8127    -89.9053
          2      44.6901   -177.6187    -46.7147          44.6931   -170.9360    -46.7060
          3     -97.7001    -18.5875   -284.3541         -97.7065    -18.5986   -277.6841
          (    -154.5368    352.5087      0.2568 ) (    -147.6806    352.9486      0.2577 )
   55     1      -6.9549     42.6104    -95.5128           0.2613     42.5910    -95.5177
          2      48.6407   -172.1266    -44.2416          48.6437   -165.4439    -44.2329
          3     -95.1942    -17.6881   -283.4618         -95.2007    -17.6991   -276.7918
          (    -154.1811    351.2115      0.2517 ) (    -147.3248    351.6377      0.2525 )
   56     1      -5.5653     61.1902    -46.8468           1.6508     61.1709    -46.8517
          2      46.3581   -259.8011    -74.0439          46.3611   -253.1185    -74.0352
          3     -38.7346    -80.4298   -149.1491         -38.7410    -80.4408   -142.4792
          (    -138.1719    328.2533     -0.0014 ) (    -131.3156    328.6842     -0.0006 )
   57     1     500.5476      4.5404     -0.5505         507.7638      4.5210     -0.5553
          2       5.0824    547.5196      0.0692           5.0854    554.2023      0.0779
          3      -1.2198      0.3078    494.2927          -1.2262      0.2968    500.9626
          (     514.1200     53.8521      0.7756 ) (     520.9762     53.8589      0.7562 )
   58     1     500.3333      3.9805      1.5541         507.5494      3.9612      1.5493
          2       5.1088    548.4503      0.1397           5.1118    555.1330      0.1484
          3       1.8766      0.4511    494.2940           1.8702      0.4400    500.9640
          (     514.3592     55.0535      0.7622 ) (     521.2155     55.0308      0.7452 )
   59     1     500.3333      3.9805      1.5541         507.5494      3.9612      1.5493
          2       5.1088    548.4503      0.1397           5.1118    555.1330      0.1484
          3       1.8766      0.4511    494.2940           1.8702      0.4400    500.9640
          (     514.3592     55.0535      0.7622 ) (     521.2155     55.0308      0.7452 )
   60     1     500.5476      4.5404     -0.5505         507.7638      4.5210     -0.5553
          2       5.0824    547.5196      0.0692           5.0854    554.2023      0.0779
          3      -1.2198      0.3078    494.2927          -1.2262      0.2968    500.9626
          (     514.1200     53.8521      0.7756 ) (     520.9762     53.8589      0.7562 )
```

The susceptibility's mean is -284.8. For a cell of 567.2 Å³ that is -0.834×10⁻⁶ by volume, so the sample's own field adds −(8π/3) × (-0.834) = 6.99 ppm. Atom 1's tensor without that term has the diagonal 83.49, 77.09, 82.77, whose mean is 81.12. With the term, and averaged over like atoms, Li1 has 88.10 ppm. Like atoms differ by at most 0.00 ppm before they are averaged.

| Site | σ₁₁ | σ₂₂ | σ₃₃ | Isotropic |
| --- | --- | --- | --- | --- |
| Li1 | 83.4 | 89.5 | 91.4 | 88.1 |
| Li2 | 83.7 | 89.5 | 91.1 | 88.1 |
| Li3 | 84.2 | 88.1 | 91.1 | 87.8 |
| Li4 | 89.6 | 91.4 | 92.7 | 91.2 |
| Li5 | 83.3 | 87.9 | 93.3 | 88.2 |
| Li6 | 89.5 | 91.4 | 92.6 | 91.1 |
| Li7 | 84.3 | 88.1 | 91.2 | 87.9 |
| Li8 | 83.4 | 87.9 | 93.1 | 88.1 |
| N1 | -184.6 | -167.6 | 0.9 | -117.1 |
| N2 | -183.2 | -168.2 | 0.8 | -116.9 |
| N3 | -185.4 | -165.4 | 0.9 | -116.6 |
| N4 | -183.2 | -167.6 | 1.1 | -116.5 |
| O1 | -260.7 | -145.7 | 49.1 | -119.1 |
| O2 | 199.8 | 211.1 | 227.8 | 212.9 |
| O3 | -259.2 | -148.0 | 49.6 | -119.2 |
| O4 | 195.1 | 207.4 | 221.3 | 208.0 |
| O5 | -294.9 | -117.5 | 30.4 | -127.3 |
| O6 | -308.1 | -189.0 | 46.3 | -150.3 |
| O7 | -308.9 | -177.9 | 44.2 | -147.6 |
| O8 | -293.6 | -126.7 | 33.5 | -128.9 |
| O9 | -260.7 | -149.7 | 49.5 | -120.3 |
| O10 | 190.2 | 217.3 | 221.9 | 209.8 |
| O11 | -295.1 | -134.6 | 36.1 | -131.2 |
| O12 | -309.0 | -173.1 | 43.1 | -146.3 |
| O13 | 199.4 | 216.3 | 227.8 | 214.5 |
| O14 | -308.3 | -176.8 | 43.6 | -147.2 |
| O15 | -259.0 | -153.5 | 51.0 | -120.5 |
| O16 | -295.7 | -131.2 | 33.3 | -131.2 |
| Mg1 | 500.9 | 507.7 | 554.7 | 521.1 |
| Mg2 | 500.6 | 507.8 | 555.6 | 521.3 |

The coarser mesh makes the crystal repeat after at least 11.3 Å, with 4 k-points. On it r²SCAN-L's least direct gap is 1.92 eV. VASP's susceptibility, in 10⁻⁶ cm³ per mole of cells, and its tensors, in ppm, are:

```
Approximate magnetic susceptibility, vGv (10^-6 cm^3/mole)
     1       -304.147375          1.500172         -0.555723
     2          0.588528       -271.683491         -0.397022
     3          0.039812          0.263570       -272.474571

CSA tensor (J. Mason, Solid State Nucl. Magn. Reson. 2, 285 (1993))
  for chemical shielding  (including the isotropic core contribution)
  BDIR labels direction of applied magnetic field (i.e. B0)
  For BDIR==1, B0 along x-axis, etc.
  Induced field listed along cartesian directions for each BDIR
 ------------------------------------------------------------------------------------------
                 EXCLUDING G=0 CONTRIBUTION              INCLUDING G=0 CONTRIBUTION
 ------------------------------------------------------------------------------------------
  ion  BDIR            X           Y           Z                X           Y           Z
          (   iso_shield        span        skew ) (   iso_shield        span        skew )
 ------------------------------------------------------------------------------------------
    1     1      83.4823      1.4739      0.5001          90.6268      1.4227      0.5125
          2       1.8519     77.1532      0.5551           1.8249     83.7629      0.5966
          3      -0.1143     -0.4791     82.7438          -0.1106     -0.4578     89.3741
          (      81.1265      7.1824     -0.6619 ) (      87.9213      7.6207     -0.5613 )
    2     1      83.4901      0.9561     -0.6078          90.6346      0.9049     -0.5954
          2       0.6103     77.0533      0.8037           0.5833     83.6630      0.8452
          3      -0.0179     -0.2577     82.7587          -0.0142     -0.2364     89.3890
          (      81.1007      6.7272     -0.7083 ) (      87.8956      7.2019     -0.6077 )
    3     1      82.6471     -1.2310      0.1558          89.7916     -1.2822      0.1683
          2      -1.6059     82.3604     -0.0811          -1.6329     88.9701     -0.0396
          3      -0.0678     -0.1985     77.5165          -0.0641     -0.1772     84.1468
          (      80.8413      6.4194     -0.1114 ) (      87.6362      6.7526     -0.1027 )
    4     1      82.0422      0.0098     -0.0357          89.1867     -0.0414     -0.0233
          2      -0.0245     84.7140     -1.0461          -0.0515     91.3237     -1.0046
          3       0.0499      0.7945     85.9603           0.0536      0.8158     92.5906
          (      84.2388      3.9307     -0.3531 ) (      91.0337      3.4120     -0.2497 )
    5     1      82.6471     -1.2310      0.1558          89.7916     -1.2822      0.1683
          2      -1.6059     82.3604     -0.0811          -1.6329     88.9701     -0.0396
          3      -0.0678     -0.1985     77.5165          -0.0641     -0.1772     84.1468
          (      80.8413      6.4194     -0.1114 ) (      87.6362      6.7526     -0.1027 )
    6     1      85.5167     -1.6134     -0.2372          92.6612     -1.6646     -0.2248
          2      -1.9018     76.9888      0.5037          -1.9288     83.5985      0.5452
          3       0.3647     -0.4893     81.1484           0.3684     -0.4679     87.7787
          (      81.2180      9.2248      0.0229 ) (      88.0128      9.7504      0.0721 )
    7     1      85.5167     -1.6134     -0.2372          92.6612     -1.6646     -0.2248
          2      -1.9018     76.9888      0.5037          -1.9288     83.5985      0.5452
          3       0.3647     -0.4893     81.1484           0.3684     -0.4679     87.7787
          (      81.2180      9.2248      0.0229 ) (      88.0128      9.7504      0.0721 )
    8     1      81.9475     -0.0167     -0.0460          89.0920     -0.0679     -0.0335
          2      -0.0552     84.6869     -1.0592          -0.0822     91.2966     -1.0177
          3      -0.0486      0.7893     85.8347          -0.0449      0.8106     92.4650
          (      84.1564      3.9044     -0.3961 ) (      90.9512      3.3855     -0.3005 )
    9     1      83.4901      0.9561     -0.6078          90.6346      0.9049     -0.5954
          2       0.6103     77.0533      0.8037           0.5833     83.6630      0.8452
          3      -0.0179     -0.2577     82.7587          -0.0142     -0.2364     89.3890
          (      81.1007      6.7272     -0.7083 ) (      87.8956      7.2019     -0.6077 )
   10     1      83.4823      1.4739      0.5001          90.6268      1.4227      0.5125
          2       1.8519     77.1532      0.5551           1.8249     83.7629      0.5966
          3      -0.1143     -0.4791     82.7438          -0.1106     -0.4578     89.3741
          (      81.1265      7.1824     -0.6619 ) (      87.9213      7.6207     -0.5613 )
   11     1      82.7591     -1.5231     -0.0905          89.9036     -1.5743     -0.0780
          2      -1.3652     82.2740     -0.1489          -1.3922     88.8837     -0.1074
          3       0.0857     -0.2715     77.5489           0.0894     -0.2502     84.1792
          (      80.8607      6.4451     -0.0926 ) (      87.6555      6.7920     -0.0774 )
   12     1      81.9475     -0.0167     -0.0460          89.0920     -0.0679     -0.0335
          2      -0.0552     84.6869     -1.0592          -0.0822     91.2966     -1.0177
          3      -0.0486      0.7893     85.8347          -0.0449      0.8106     92.4650
          (      84.1564      3.9044     -0.3961 ) (      90.9512      3.3855     -0.3005 )
   13     1      82.7591     -1.5231     -0.0905          89.9036     -1.5743     -0.0780
          2      -1.3652     82.2740     -0.1489          -1.3922     88.8837     -0.1074
          3       0.0857     -0.2715     77.5489           0.0894     -0.2502     84.1792
          (      80.8607      6.4451     -0.0926 ) (      87.6555      6.7920     -0.0774 )
   14     1      85.4984     -1.2752      0.4560          92.6429     -1.3265      0.4685
          2      -0.8134     76.8441      0.6565          -0.8404     83.4538      0.6981
          3      -0.1384     -0.3463     81.1264          -0.1347     -0.3250     87.7567
          (      81.1563      8.9138      0.0092 ) (      87.9511      9.4546      0.0600 )
   15     1      85.4984     -1.2752      0.4560          92.6429     -1.3265      0.4685
          2      -0.8134     76.8441      0.6565          -0.8404     83.4538      0.6981
          3      -0.1384     -0.3463     81.1264          -0.1347     -0.3250     87.7567
          (      81.1563      8.9138      0.0092 ) (      87.9511      9.4546      0.0600 )
   16     1      82.0422      0.0098     -0.0357          89.1867     -0.0414     -0.0233
          2      -0.0245     84.7140     -1.0461          -0.0515     91.3237     -1.0046
          3       0.0499      0.7945     85.9603           0.0536      0.8158     92.5906
          (      84.2388      3.9307     -0.3531 ) (      91.0337      3.4120     -0.2497 )
   17     1     -35.0614     42.3182    -51.7788         -27.9169     42.2670    -51.7663
          2      41.5893   -163.0217     -8.0943          41.5623   -156.4120     -8.0528
          3     -50.7168    -15.2090   -173.9752         -50.7131    -15.1876   -167.3449
          (    -124.0194    184.9375      0.8244 ) (    -117.2246    185.2798      0.8250 )
   18     1     -34.3193    -41.8038     52.7262         -27.1748    -41.8551     52.7386
          2     -39.8723   -165.0273     -7.1803         -39.8993   -158.4177     -7.1388
          3      50.2756    -13.6244   -173.0534          50.2793    -13.6031   -166.4231
          (    -124.1334    184.4800      0.8368 ) (    -117.3385    184.8899      0.8376 )
   19     1     -34.3193    -41.8038     52.7262         -27.1748    -41.8551     52.7386
          2     -39.8723   -165.0273     -7.1803         -39.8993   -158.4177     -7.1388
          3      50.2756    -13.6244   -173.0534          50.2793    -13.6031   -166.4231
          (    -124.1334    184.4800      0.8368 ) (    -117.3385    184.8899      0.8376 )
   20     1     -34.8253    -43.7480     52.3426         -27.6808    -43.7992     52.3550
          2     -40.8910   -161.0832     -7.0795         -40.9180   -154.4735     -7.0380
          3      49.8887    -13.7217   -175.5629          49.8924    -13.7004   -168.9327
          (    -123.8238    186.6250      0.7870 ) (    -117.0290    187.0337      0.7879 )
   21     1     -34.8253    -43.7480     52.3426         -27.6808    -43.7992     52.3550
          2     -40.8910   -161.0832     -7.0795         -40.9180   -154.4735     -7.0380
          3      49.8887    -13.7217   -175.5629          49.8924    -13.7004   -168.9327
          (    -123.8238    186.6250      0.7870 ) (    -117.0290    187.0337      0.7879 )
   22     1     -32.8976     41.4579    -50.1612         -25.7531     41.4067    -50.1488
          2      39.2649   -165.3629     -5.7429          39.2379   -158.7532     -5.7014
          3     -49.0492    -12.5280   -172.9902         -49.0455    -12.5067   -166.3599
          (    -123.7502    183.2299      0.8423 ) (    -116.9554    183.5817      0.8430 )
   23     1     -32.8976     41.4579    -50.1612         -25.7531     41.4067    -50.1488
          2      39.2649   -165.3629     -5.7429          39.2379   -158.7532     -5.7014
          3     -49.0492    -12.5280   -172.9902         -49.0455    -12.5067   -166.3599
          (    -123.7502    183.2299      0.8423 ) (    -116.9554    183.5817      0.8430 )
   24     1     -35.0614     42.3182    -51.7788         -27.9169     42.2670    -51.7663
          2      41.5893   -163.0217     -8.0943          41.5623   -156.4120     -8.0528
          3     -50.7168    -15.2090   -173.9752         -50.7131    -15.1876   -167.3449
          (    -124.0194    184.9375      0.8244 ) (    -117.2246    185.2798      0.8250 )
   25     1     -16.2424     82.1256    -72.6027          -9.0979     82.0744    -72.5903
          2     100.0048   -198.0800     28.3222          99.9778   -191.4703     28.3637
          3     -90.9892     19.4018   -162.6544         -90.9855     19.4232   -156.0241
          (    -125.6590    311.5804      0.2666 ) (    -118.8641    311.8693      0.2677 )
   26     1     197.7612      2.0444     10.5509         204.9057      1.9932     10.5634
          2      -1.1761    214.0473     -8.3801          -1.2031    220.6570     -8.3386
          3       6.9513     -5.8964    204.8716           6.9550     -5.8750    211.5019
          (     205.5600     27.7857     -0.1464 ) (     212.3548     27.4632     -0.1493 )
   27     1     -15.5566    -84.2852     71.1927          -8.4121    -84.3364     71.2052
          2     -97.5790   -195.8641     31.8910         -97.6060   -189.2544     31.9325
          3      87.8266     16.3153   -168.0350          87.8303     16.3366   -161.4047
          (    -126.4852    309.5991      0.2811 ) (    -119.6904    310.0022      0.2820 )
   28     1     187.9929      0.1413      6.4086         195.1374      0.0901      6.4211
          2      -0.1588    213.7582      5.0417          -0.1858    220.3679      5.0832
          3      -6.8141      2.9892    202.1679          -6.8104      3.0106    208.7982
          (     201.3064     27.0237      0.0434 ) (     208.1012     26.5087      0.0651 )
   29     1      -7.4899    -64.5422     39.6083          -0.3454    -64.5934     39.6207
          2     -48.9904   -256.1681    -78.3621         -49.0174   -249.5584    -78.3206
          3      32.6606    -81.7139   -136.8853          32.6643    -81.6926   -130.2550
          (    -133.5144    324.5427     -0.0899 ) (    -126.7196    324.9676     -0.0888 )
   30     1      -2.7021    -42.6684     91.8269           4.4424    -42.7196     91.8393
          2     -52.0855   -185.0414    -48.4805         -52.1125   -178.4318    -48.4390
          3      96.9374    -17.3812   -284.2943          96.9411    -17.3598   -277.6640
          (    -157.3459    355.0688      0.3261 ) (    -150.5511    355.4822      0.3272 )
   31     1      -1.0045     36.6203    -89.0385           6.1400     36.5690    -89.0261
          2      46.8637   -174.2357    -47.2350          46.8367   -167.6260    -47.1934
          3     -98.0023    -19.1538   -284.4112         -97.9986    -19.1324   -277.7809
          (    -153.2171    354.0673      0.2515 ) (    -146.4223    354.4398      0.2523 )
   32     1      -5.7840     64.4740    -46.0150           1.3605     64.4228    -46.0026
          2      47.1933   -255.4000    -75.8256          47.1663   -248.7903    -75.7840
          3     -39.8277    -83.1126   -145.0817         -39.8240    -83.0912   -138.4515
          (    -135.4219    328.1501     -0.0124 ) (    -128.6271    328.5114     -0.0117 )
   33     1     -16.2408    -81.4621     74.1964          -9.0963    -81.5133     74.2089
          2     -94.2650   -196.5687     28.9380         -94.2920   -189.9590     28.9795
          3      92.4308     20.4467   -169.5719          92.4345     20.4680   -162.9416
          (    -127.4605    310.4008      0.2831 ) (    -120.6656    310.8028      0.2840 )
   34     1     190.9075     15.6249     -5.1911         198.0520     15.5737     -5.1787
          2       8.9319    210.5650      3.1267           8.9049    217.1747      3.1682
          3     -16.4104      2.5293    203.4742         -16.4067      2.5506    210.1045
          (     201.6489     37.0428     -0.5246 ) (     208.4437     36.7397     -0.5207 )
   35     1     -16.2408    -81.4621     74.1964          -9.0963    -81.5133     74.2089
          2     -94.2650   -196.5687     28.9380         -94.2920   -189.9590     28.9795
          3      92.4308     20.4467   -169.5719          92.4345     20.4680   -162.9416
          (    -127.4605    310.4008      0.2831 ) (    -120.6656    310.8028      0.2840 )
   36     1     197.7612      2.0444     10.5509         204.9057      1.9932     10.5634
          2      -1.1761    214.0473     -8.3801          -1.2031    220.6570     -8.3386
          3       6.9513     -5.8964    204.8716           6.9550     -5.8750    211.5019
          (     205.5600     27.7857     -0.1464 ) (     212.3548     27.4632     -0.1493 )
   37     1      -3.0350    -61.2827     47.8722           4.1095    -61.3339     47.8846
          2     -46.3552   -260.9886    -69.2917         -46.3822   -254.3789    -69.2501
          3      42.6787    -79.7217   -148.9559          42.6824    -79.7003   -142.3256
          (    -137.6598    329.9715      0.0297 ) (    -130.8650    330.4049      0.0307 )
   38     1      -4.8934    -37.4495     96.0017           2.2511    -37.5007     96.0141
          2     -42.6970   -171.2847    -46.5992         -42.7240   -164.6750    -46.5577
          3      95.4084    -19.4673   -284.2883          95.4121    -19.4459   -277.6580
          (    -153.4888    352.6732      0.2229 ) (    -146.6940    353.0849      0.2241 )
   39     1      -2.7021    -42.6684     91.8269           4.4424    -42.7196     91.8393
          2     -52.0855   -185.0414    -48.4805         -52.1125   -178.4318    -48.4390
          3      96.9374    -17.3812   -284.2943          96.9411    -17.3598   -277.6640
          (    -157.3459    355.0688      0.3261 ) (    -150.5511    355.4822      0.3272 )
   40     1      -3.0350    -61.2827     47.8722           4.1095    -61.3339     47.8846
          2     -46.3552   -260.9886    -69.2917         -46.3822   -254.3789    -69.2501
          3      42.6787    -79.7217   -148.9559          42.6824    -79.7003   -142.3256
          (    -137.6598    329.9715      0.0297 ) (    -130.8650    330.4049      0.0307 )
   41     1     -15.5566    -84.2852     71.1927          -8.4121    -84.3364     71.2052
          2     -97.5790   -195.8641     31.8910         -97.6060   -189.2544     31.9325
          3      87.8266     16.3153   -168.0350          87.8303     16.3366   -161.4047
          (    -126.4852    309.5991      0.2811 ) (    -119.6904    310.0022      0.2820 )
   42     1     203.5763     -2.2952     12.4948         210.7208     -2.3464     12.5072
          2       4.7187    218.8058     -7.1995           4.6917    225.4155     -7.1580
          3       8.5041     -5.5655    206.2556           8.5078     -5.5442    212.8858
          (     209.5459     28.8739     -0.3817 ) (     216.3407     28.6079     -0.3915 )
   43     1     -16.2424     82.1256    -72.6027          -9.0979     82.0744    -72.5903
          2     100.0048   -198.0800     28.3222          99.9778   -191.4703     28.3637
          3     -90.9892     19.4018   -162.6544         -90.9855     19.4232   -156.0241
          (    -125.6590    311.5804      0.2666 ) (    -118.8641    311.8693      0.2677 )
   44     1     190.9075     15.6249     -5.1911         198.0520     15.5737     -5.1787
          2       8.9319    210.5650      3.1267           8.9049    217.1747      3.1682
          3     -16.4104      2.5293    203.4742         -16.4067      2.5506    210.1045
          (     201.6489     37.0428     -0.5246 ) (     208.4437     36.7397     -0.5207 )
   45     1      -5.7840     64.4740    -46.0150           1.3605     64.4228    -46.0026
          2      47.1933   -255.4000    -75.8256          47.1663   -248.7903    -75.7840
          3     -39.8277    -83.1126   -145.0817         -39.8240    -83.0912   -138.4515
          (    -135.4219    328.1501     -0.0124 ) (    -128.6271    328.5114     -0.0117 )
   46     1      -5.3924     45.4028    -94.7809           1.7521     45.3516    -94.7684
          2      50.7732   -168.7009    -44.6717          50.7463   -162.0912    -44.6302
          3     -95.7403    -17.7680   -283.4799         -95.7366    -17.7467   -276.8496
          (    -152.5244    353.5830      0.2471 ) (    -145.7296    353.9413      0.2479 )
   47     1      -4.8934    -37.4495     96.0017           2.2511    -37.5007     96.0141
          2     -42.6970   -171.2847    -46.5992         -42.7240   -164.6750    -46.5577
          3      95.4084    -19.4673   -284.2883          95.4121    -19.4459   -277.6580
          (    -153.4888    352.6732      0.2229 ) (    -146.6940    353.0849      0.2241 )
   48     1      -7.4899    -64.5422     39.6083          -0.3454    -64.5934     39.6207
          2     -48.9904   -256.1681    -78.3621         -49.0174   -249.5584    -78.3206
          3      32.6606    -81.7139   -136.8853          32.6643    -81.6926   -130.2550
          (    -133.5144    324.5427     -0.0899 ) (    -126.7196    324.9676     -0.0888 )
   49     1      -8.5785     78.4801    -71.7739          -1.4340     78.4289    -71.7614
          2      93.6266   -200.0201     28.0987          93.5996   -193.4104     28.1402
          3     -89.2957     18.4313   -172.0515         -89.2920     18.4526   -165.4212
          (    -126.8834    311.5259      0.3266 ) (    -120.0886    311.8380      0.3277 )
   50     1     187.9929      0.1413      6.4086         195.1374      0.0901      6.4211
          2      -0.1588    213.7582      5.0417          -0.1858    220.3679      5.0832
          3      -6.8141      2.9892    202.1679          -6.8104      3.0106    208.7982
          (     201.3064     27.0237      0.0434 ) (     208.1012     26.5087      0.0651 )
   51     1      -8.5785     78.4801    -71.7739          -1.4340     78.4289    -71.7614
          2      93.6266   -200.0201     28.0987          93.5996   -193.4104     28.1402
          3     -89.2957     18.4313   -172.0515         -89.2920     18.4526   -165.4212
          (    -126.8834    311.5259      0.3266 ) (    -120.0886    311.8380      0.3277 )
   52     1     203.5763     -2.2952     12.4948         210.7208     -2.3464     12.5072
          2       4.7187    218.8058     -7.1995           4.6917    225.4155     -7.1580
          3       8.5041     -5.5655    206.2556           8.5078     -5.5442    212.8858
          (     209.5459     28.8739     -0.3817 ) (     216.3407     28.6079     -0.3915 )
   53     1      -3.3658     62.1932    -48.3417           3.7787     62.1420    -48.3293
          2      48.7549   -259.8586    -73.5710          48.7279   -253.2489    -73.5295
          3     -39.2373    -80.4148   -148.9180         -39.2336    -80.3935   -142.2877
          (    -137.3808    331.4709      0.0130 ) (    -130.5860    331.8415      0.0137 )
   54     1      -1.0045     36.6203    -89.0385           6.1400     36.5690    -89.0261
          2      46.8637   -174.2357    -47.2350          46.8367   -167.6260    -47.1934
          3     -98.0023    -19.1538   -284.4112         -97.9986    -19.1324   -277.7809
          (    -153.2171    354.0673      0.2515 ) (    -146.4223    354.4398      0.2523 )
   55     1      -5.3924     45.4028    -94.7809           1.7521     45.3516    -94.7684
          2      50.7732   -168.7009    -44.6717          50.7463   -162.0912    -44.6302
          3     -95.7403    -17.7680   -283.4799         -95.7366    -17.7467   -276.8496
          (    -152.5244    353.5830      0.2471 ) (    -145.7296    353.9413      0.2479 )
   56     1      -3.3658     62.1932    -48.3417           3.7787     62.1420    -48.3293
          2      48.7549   -259.8586    -73.5710          48.7279   -253.2489    -73.5295
          3     -39.2373    -80.4148   -148.9180         -39.2336    -80.3935   -142.2877
          (    -137.3808    331.4709      0.0130 ) (    -130.5860    331.8415      0.0137 )
   57     1     500.7519      4.3916      0.5866         507.8964      4.3404      0.5990
          2       4.6664    548.7852     -0.1938           4.6395    555.3949     -0.1523
          3      -1.3481      0.1780    493.9087          -1.3445      0.1993    500.5390
          (     514.4819     55.3221      0.7663 ) (     521.2768     55.2966      0.7477 )
   58     1     500.2550      4.2566      2.4984         507.3995      4.2054      2.5109
          2       5.1138    548.9603      0.1274           5.0868    555.5700      0.1689
          3       1.8189      0.4228    494.1603           1.8226      0.4441    500.7905
          (     514.4585     55.9634      0.7474 ) (     521.2533     55.8955      0.7318 )
   59     1     500.2550      4.2566      2.4984         507.3995      4.2054      2.5109
          2       5.1138    548.9603      0.1274           5.0868    555.5700      0.1689
          3       1.8189      0.4228    494.1603           1.8226      0.4441    500.7905
          (     514.4585     55.9634      0.7474 ) (     521.2533     55.8955      0.7318 )
   60     1     500.7519      4.3916      0.5866         507.8964      4.3404      0.5990
          2       4.6664    548.7852     -0.1938           4.6395    555.3949     -0.1523
          3      -1.3481      0.1780    493.9087          -1.3445      0.1993    500.5390
          (     514.4819     55.3221      0.7663 ) (     521.2768     55.2966      0.7477 )
```

The susceptibility's mean is -282.8. For a cell of 567.2 Å³ that is -0.828×10⁻⁶ by volume, so the sample's own field adds −(8π/3) × (-0.828) = 6.93 ppm. Atom 1's tensor without that term has the diagonal 83.48, 77.15, 82.74, whose mean is 81.13. With the term, and averaged over like atoms, Li1 has 88.06 ppm. Like atoms differ by at most 0.00 ppm before they are averaged.

| Site | σ₁₁ | σ₂₂ | σ₃₃ | Isotropic |
| --- | --- | --- | --- | --- |
| Li1 | 83.5 | 89.4 | 91.3 | 88.1 |
| Li2 | 83.6 | 89.4 | 91.1 | 88.0 |
| Li3 | 84.2 | 88.0 | 91.1 | 87.8 |
| Li4 | 89.5 | 91.4 | 92.7 | 91.2 |
| Li5 | 83.3 | 87.8 | 93.3 | 88.2 |
| Li6 | 89.4 | 91.3 | 92.5 | 91.1 |
| Li7 | 84.2 | 88.0 | 91.2 | 87.8 |
| Li8 | 83.4 | 87.8 | 93.1 | 88.1 |
| N1 | -184.3 | -168.1 | 1.2 | -117.1 |
| N2 | -183.9 | -168.9 | 1.2 | -117.2 |
| N3 | -185.9 | -166.1 | 1.3 | -116.9 |
| N4 | -182.9 | -168.5 | 0.9 | -116.8 |
| O1 | -260.8 | -146.7 | 51.3 | -118.7 |
| O2 | 198.1 | 213.9 | 225.5 | 212.5 |
| O3 | -260.0 | -148.8 | 50.1 | -119.6 |
| O4 | 195.4 | 207.6 | 221.7 | 208.2 |
| O5 | -294.0 | -117.0 | 31.2 | -126.6 |
| O6 | -308.8 | -189.2 | 46.8 | -150.4 |
| O7 | -308.7 | -176.2 | 46.0 | -146.3 |
| O8 | -293.5 | -127.2 | 35.3 | -128.5 |
| O9 | -261.2 | -150.1 | 49.7 | -120.5 |
| O10 | 187.1 | 214.9 | 223.8 | 208.6 |
| O11 | -294.3 | -134.1 | 36.3 | -130.7 |
| O12 | -310.0 | -173.0 | 43.3 | -146.6 |
| O13 | 200.3 | 220.2 | 228.9 | 216.5 |
| O14 | -308.0 | -174.9 | 46.1 | -145.6 |
| O15 | -258.9 | -154.1 | 53.1 | -119.9 |
| O16 | -295.7 | -132.0 | 36.4 | -130.4 |
| Mg1 | 500.6 | 507.8 | 555.9 | 521.4 |
| Mg2 | 500.2 | 507.9 | 556.1 | 521.4 |

| Site | Atoms | Isotropic shielding (ppm) | Span (ppm) | Skew |
| --- | --- | --- | --- | --- |
| Li1 | 2 | 88.1 ± <0.1 | 8.0 ± 0.1 | -0.51 |
| Li2 | 2 | 88.1 ± 0.1 | 7.5 ± <0.1 | -0.55 |
| Li3 | 2 | 87.8 ± <0.1 | 6.9 ± <0.1 | -0.12 |
| Li4 | 2 | 91.2 ± <0.1 | 3.1 ± <0.1 | -0.15 |
| Li5 | 2 | 88.2 ± <0.1 | 10.1 ± 0.1 | +0.08 |
| Li6 | 2 | 91.1 ± <0.1 | 3.1 ± <0.1 | -0.22 |
| Li7 | 2 | 87.9 ± 0.1 | 7.0 ± <0.1 | -0.09 |
| Li8 | 2 | 88.1 ± <0.1 | 9.8 ± 0.1 | +0.08 |
| N1 | 2 | -117.1 ± <0.1 | 185.5 ± <0.1 | +0.82 |
| N2 | 2 | -116.9 ± 0.3 | 184.0 ± 1.0 | +0.84 |
| N3 | 2 | -116.6 ± 0.3 | 186.4 ± 0.9 | +0.79 |
| N4 | 2 | -116.5 ± 0.3 | 184.3 ± 0.5 | +0.83 |
| O1 | 2 | -119.1 ± 0.4 | 309.8 ± 2.2 | +0.26 |
| O2 | 2 | 212.9 ± 0.4 | 28.0 ± 0.6 | +0.19 |
| O3 | 2 | -119.2 ± 0.4 | 308.8 ± 1.3 | +0.28 |
| O4 | 2 | 208.0 ± 0.3 | 26.2 ± <0.1 | +0.06 |
| O5 | 2 | -127.3 ± 0.8 | 325.3 ± 0.1 | -0.09 |
| O6 | 2 | -150.3 ± 0.2 | 354.4 ± 1.3 | +0.33 |
| O7 | 2 | -147.6 ± 1.3 | 353.2 ± 1.5 | +0.26 |
| O8 | 2 | -128.9 ± 0.4 | 327.1 ± 1.7 | -0.02 |
| O9 | 2 | -120.3 ± 0.2 | 310.2 ± 0.7 | +0.28 |
| O10 | 2 | 209.8 ± 1.2 | 31.7 ± 4.9 | -0.71 |
| O11 | 2 | -131.2 ± 0.5 | 331.3 ± 0.6 | +0.03 |
| O12 | 2 | -146.3 ± 0.2 | 352.1 ± 1.2 | +0.23 |
| O13 | 2 | 214.5 ± 2.0 | 28.4 ± 0.1 | -0.19 |
| O14 | 2 | -147.2 ± 1.6 | 351.8 ± 2.3 | +0.25 |
| O15 | 2 | -120.5 ± 0.6 | 310.0 ± 2.0 | +0.32 |
| O16 | 2 | -131.2 ± 0.7 | 328.9 ± 3.2 | +0.00 |
| Mg1 | 2 | 521.1 ± 0.3 | 53.9 ± 1.4 | +0.75 |
| Mg2 | 2 | 521.3 ± <0.1 | 55.0 ± 0.9 | +0.74 |

### LiNO3, a competing phase

Within 0.02 Å its space group is R-3c, and its cell of 10 atoms has these vectors in Å, which fix x, y and z: a₁ = (-2.3241, 4.0255, 0.0000); a₂ = (2.3241, 4.0255, 0.0000); a₃ = (2.3241, -1.3418, -4.9362). Each atom's number in VASP's tables for this cell (a supercell has its own), its site and its fractional coordinates are:

```
  1 Li1   0.00000 0.50000 0.50000
  2 Li1   0.00000 0.00000 0.00000
  3 N1    0.50000 0.25000 0.25000
  4 N1    0.50000 0.75000 0.75000
  5 O1    0.76906 0.25000 0.25000
  6 O1    0.23094 0.51906 0.25000
  7 O1    0.50000 0.98094 0.25000
  8 O1    0.23094 0.75000 0.75000
  9 O1    0.76906 0.48094 0.75000
 10 O1    0.50000 0.01906 0.75000
```

| Site | Atoms in the cell | Neighbours (within 1.2 times either atom's nearest, as they are or scaled by covalent radii, with no atom but hydrogen between; a cation among anions lists only those) |
| --- | --- | --- |
| Li1 | 2 | 6 O at 2.12 Å |
| N1 | 2 | 3 O at 1.25 Å |
| O1 | 6 | 1 N at 1.25 Å; 2 Li at 2.12 Å |

The main mesh makes the crystal repeat after at least 29.6 Å, with 294 k-points. On it r²SCAN-L's least direct gap is 3.65 eV. VASP's susceptibility, in 10⁻⁶ cm³ per mole of cells, and its tensors, in ppm, are:

```
Approximate magnetic susceptibility, vGv (10^-6 cm^3/mole)
     1        -41.632830          0.000000         -0.000000
     2          0.000000        -41.678807          0.016961
     3         -0.000000          0.013324        -49.958250

CSA tensor (J. Mason, Solid State Nucl. Magn. Reson. 2, 285 (1993))
  for chemical shielding  (including the isotropic core contribution)
  BDIR labels direction of applied magnetic field (i.e. B0)
  For BDIR==1, B0 along x-axis, etc.
  Induced field listed along cartesian directions for each BDIR
 ------------------------------------------------------------------------------------------
                 EXCLUDING G=0 CONTRIBUTION              INCLUDING G=0 CONTRIBUTION
 ------------------------------------------------------------------------------------------
  ion  BDIR            X           Y           Z                X           Y           Z
          (   iso_shield        span        skew ) (   iso_shield        span        skew )
 ------------------------------------------------------------------------------------------
    1     1      85.2319     -0.5753     -0.0000          91.7199     -0.5753     -0.0000
          2       0.5755     85.2327      0.0002           0.5755     91.7291      0.0285
          3       0.0004      0.0001     82.6048           0.0004     -0.0014     89.7904
          (      84.3565      2.6280     -0.9994 ) (      91.0798      1.9388     -0.9904 )
    2     1      85.2319      0.5753      0.0000          91.7199      0.5753      0.0000
          2      -0.5755     85.2327      0.0002          -0.5755     91.7291      0.0285
          3      -0.0004      0.0001     82.6048          -0.0004     -0.0014     89.7904
          (      84.3565      2.6280     -0.9994 ) (      91.0798      1.9388     -0.9904 )
    3     1    -190.6349     -0.0000     -0.0000        -184.1469     -0.0000     -0.0000
          2       0.0000   -190.6420     -0.0008           0.0000   -184.1457      0.0274
          3      -0.0000     -0.0017     -8.4471          -0.0000     -0.0032     -1.2614
          (    -129.9080    182.1950      0.9999 ) (    -123.1847    182.8855      1.0000 )
    4     1    -190.6349     -0.0000     -0.0000        -184.1469     -0.0000     -0.0000
          2       0.0000   -190.6420     -0.0008           0.0000   -184.1457      0.0274
          3      -0.0000     -0.0017     -8.4471          -0.0000     -0.0032     -1.2614
          (    -129.9080    182.1950      0.9999 ) (    -123.1847    182.8855      1.0000 )
    5     1    -271.0878    -58.6886     34.4419        -264.5998    -58.6886     34.4419
          2     -58.7016   -203.2799     19.8826         -58.7016   -196.7835     19.9108
          3      -0.0179     -0.0085     31.9002          -0.0179     -0.0100     39.0859
          (    -147.4891    339.2045      0.1938 ) (    -140.7658    339.8968      0.1954 )
    6     1    -169.4031     -0.0000     -0.0000        -162.9151     -0.0000     -0.0000
          2      -0.0000   -304.9619    -39.7760          -0.0000   -298.4656    -39.7478
          3      -0.0000      0.0100     31.9018          -0.0000      0.0085     39.0874
          (    -147.4878    339.2028      0.1938 ) (    -140.7644    339.8842      0.1955 )
    7     1    -271.0878     58.6886    -34.4419        -264.5998     58.6886    -34.4419
          2      58.7016   -203.2799     19.8826          58.7016   -196.7835     19.9108
          3       0.0179     -0.0085     31.9002           0.0179     -0.0100     39.0859
          (    -147.4891    339.2045      0.1938 ) (    -140.7658    339.8968      0.1954 )
    8     1    -271.0878    -58.6886     34.4419        -264.5998    -58.6886     34.4419
          2     -58.7016   -203.2799     19.8826         -58.7016   -196.7835     19.9108
          3      -0.0179     -0.0085     31.9002          -0.0179     -0.0100     39.0859
          (    -147.4891    339.2045      0.1938 ) (    -140.7658    339.8968      0.1954 )
    9     1    -169.4031     -0.0000     -0.0000        -162.9151     -0.0000     -0.0000
          2      -0.0000   -304.9619    -39.7760          -0.0000   -298.4656    -39.7478
          3      -0.0000      0.0100     31.9018          -0.0000      0.0085     39.0874
          (    -147.4878    339.2028      0.1938 ) (    -140.7644    339.8842      0.1955 )
   10     1    -271.0878     58.6886    -34.4419        -264.5998     58.6886    -34.4419
          2      58.7016   -203.2799     19.8826          58.7016   -196.7835     19.9108
          3       0.0179     -0.0085     31.9002           0.0179     -0.0100     39.0859
          (    -147.4891    339.2045      0.1938 ) (    -140.7658    339.8968      0.1954 )
```

The susceptibility's mean is -44.4. For a cell of 92.4 Å³ that is -0.799×10⁻⁶ by volume, so the sample's own field adds −(8π/3) × (-0.799) = 6.69 ppm. Atom 1's tensor without that term has the diagonal 85.23, 85.23, 82.60, whose mean is 84.36. With the term, and averaged over like atoms, Li1 has 91.05 ppm. Like atoms differ by at most 0.00 ppm before they are averaged.

| Site | σ₁₁ | σ₂₂ | σ₃₃ | Isotropic |
| --- | --- | --- | --- | --- |
| Li1 | 90.1 | 91.5 | 91.5 | 91.0 |
| N1 | -184.4 | -184.4 | -0.9 | -123.2 |
| O1 | -299.9 | -163.1 | 40.6 | -140.8 |

The coarser mesh makes the crystal repeat after at least 23.2 Å, with 150 k-points. On it r²SCAN-L's least direct gap is 3.65 eV. VASP's susceptibility, in 10⁻⁶ cm³ per mole of cells, and its tensors, in ppm, are:

```
Approximate magnetic susceptibility, vGv (10^-6 cm^3/mole)
     1        -41.667236          0.000000         -0.000000
     2          0.000000        -41.616160          0.212657
     3         -0.000000          0.013573        -49.835478

CSA tensor (J. Mason, Solid State Nucl. Magn. Reson. 2, 285 (1993))
  for chemical shielding  (including the isotropic core contribution)
  BDIR labels direction of applied magnetic field (i.e. B0)
  For BDIR==1, B0 along x-axis, etc.
  Induced field listed along cartesian directions for each BDIR
 ------------------------------------------------------------------------------------------
                 EXCLUDING G=0 CONTRIBUTION              INCLUDING G=0 CONTRIBUTION
 ------------------------------------------------------------------------------------------
  ion  BDIR            X           Y           Z                X           Y           Z
          (   iso_shield        span        skew ) (   iso_shield        span        skew )
 ------------------------------------------------------------------------------------------
    1     1      85.2321     -0.5754      0.0002          91.7267     -0.5754      0.0002
          2       0.5754     85.2327      0.0002           0.5754     91.7223     -0.0011
          3       0.0004      0.0002     82.6048           0.0004     -0.0007     89.7711
          (      84.3565      2.6279     -0.9995 ) (      91.0734      1.9556     -0.9954 )
    2     1      85.2321      0.5754     -0.0002          91.7267      0.5754     -0.0002
          2      -0.5754     85.2327      0.0002          -0.5754     91.7223     -0.0011
          3      -0.0004      0.0002     82.6048          -0.0004     -0.0007     89.7711
          (      84.3565      2.6279     -0.9995 ) (      91.0734      1.9556     -0.9954 )
    3     1    -190.6386     -0.0000     -0.0000        -184.1440     -0.0000     -0.0000
          2      -0.0000   -190.6397     -0.0012          -0.0000   -184.1501     -0.0024
          3      -0.0000     -0.0002     -8.4321          -0.0000     -0.0010     -1.2657
          (    -129.9034    182.2076      1.0000 ) (    -123.1866    182.8844      0.9999 )
    4     1    -190.6386     -0.0000     -0.0000        -184.1440     -0.0000     -0.0000
          2      -0.0000   -190.6397     -0.0012          -0.0000   -184.1501     -0.0024
          3      -0.0000     -0.0002     -8.4321          -0.0000     -0.0010     -1.2657
          (    -129.9034    182.2076      1.0000 ) (    -123.1866    182.8844      0.9999 )
    5     1    -271.0865    -58.6896     34.4420        -264.5918    -58.6896     34.4420
          2     -58.7023   -203.2815     19.8826         -58.7023   -196.7920     19.8813
          3      -0.0158     -0.0090     31.9123          -0.0158     -0.0098     39.0786
          (    -147.4852    339.2168      0.1938 ) (    -140.7684    339.8850      0.1954 )
    6     1    -169.4158     -0.0000     -0.0000        -162.9212     -0.0000     -0.0000
          2      -0.0000   -304.9581    -39.7765          -0.0000   -298.4686    -39.7777
          3      -0.0000      0.0142     31.9147          -0.0000      0.0134     39.0810
          (    -147.4864    339.2113      0.1939 ) (    -140.7696    339.8837      0.1955 )
    7     1    -271.0865     58.6896    -34.4420        -264.5918     58.6896    -34.4420
          2      58.7023   -203.2815     19.8826          58.7023   -196.7920     19.8813
          3       0.0158     -0.0090     31.9123           0.0158     -0.0098     39.0786
          (    -147.4852    339.2168      0.1938 ) (    -140.7684    339.8850      0.1954 )
    8     1    -271.0865    -58.6896     34.4420        -264.5918    -58.6896     34.4420
          2     -58.7023   -203.2815     19.8826         -58.7023   -196.7920     19.8813
          3      -0.0158     -0.0090     31.9123          -0.0158     -0.0098     39.0786
          (    -147.4852    339.2168      0.1938 ) (    -140.7684    339.8850      0.1954 )
    9     1    -169.4158     -0.0000     -0.0000        -162.9212     -0.0000     -0.0000
          2      -0.0000   -304.9581    -39.7765          -0.0000   -298.4686    -39.7777
          3      -0.0000      0.0142     31.9147          -0.0000      0.0134     39.0810
          (    -147.4864    339.2113      0.1939 ) (    -140.7696    339.8837      0.1955 )
   10     1    -271.0865     58.6896    -34.4420        -264.5918     58.6896    -34.4420
          2      58.7023   -203.2815     19.8826          58.7023   -196.7920     19.8813
          3       0.0158     -0.0090     31.9123           0.0158     -0.0098     39.0786
          (    -147.4852    339.2168      0.1938 ) (    -140.7684    339.8850      0.1954 )
```

The susceptibility's mean is -44.4. For a cell of 92.4 Å³ that is -0.798×10⁻⁶ by volume, so the sample's own field adds −(8π/3) × (-0.798) = 6.68 ppm. Atom 1's tensor without that term has the diagonal 85.23, 85.23, 82.60, whose mean is 84.36. With the term, and averaged over like atoms, Li1 has 91.04 ppm. Like atoms differ by at most 0.00 ppm before they are averaged.

| Site | σ₁₁ | σ₂₂ | σ₃₃ | Isotropic |
| --- | --- | --- | --- | --- |
| Li1 | 90.1 | 91.5 | 91.5 | 91.0 |
| N1 | -184.4 | -184.4 | -0.9 | -123.2 |
| O1 | -299.9 | -163.1 | 40.6 | -140.8 |

| Site | Atoms | Isotropic shielding (ppm) | Span (ppm) | Skew |
| --- | --- | --- | --- | --- |
| Li1 | 2 | 91.0 ± <0.1 | 1.4 ± <0.1 | -1.00 |
| N1 | 2 | -123.2 ± <0.1 | 183.4 ± <0.1 | +1.00 |
| O1 | 6 | -140.8 ± <0.1 | 340.4 ± <0.1 | +0.20 |

### Li2O, a competing phase

Within 0.02 Å its space group is Fm-3m, and its cell of 3 atoms has these vectors in Å, which fix x, y and z: a₁ = (0.0000, 2.2863, 2.2863); a₂ = (2.2863, 0.0000, 2.2863); a₃ = (2.2863, 2.2863, 0.0000). Each atom's number in VASP's tables for this cell (a supercell has its own), its site and its fractional coordinates are:

```
  1 Li1   0.25000 0.25000 0.25000
  2 Li1   0.75000 0.75000 0.75000
  3 O1    0.50000 0.50000 0.50000
```

| Site | Atoms in the cell | Neighbours (within 1.2 times either atom's nearest, as they are or scaled by covalent radii, with no atom but hydrogen between; a cation among anions lists only those) |
| --- | --- | --- |
| Li1 | 2 | 4 O at 1.98 Å |
| O1 | 1 | 8 Li at 1.98 Å |

The main mesh makes the crystal repeat after at least 27.4 Å, with 864 k-points. On it r²SCAN-L's least direct gap is 6.04 eV. VASP's susceptibility, in 10⁻⁶ cm³ per mole of cells, and its tensors, in ppm, are:

```
Approximate magnetic susceptibility, vGv (10^-6 cm^3/mole)
     1        -13.459893          0.000000         -0.000000
     2         -0.000000        -13.459893          0.000000
     3          0.000000          0.000000        -13.459893

CSA tensor (J. Mason, Solid State Nucl. Magn. Reson. 2, 285 (1993))
  for chemical shielding  (including the isotropic core contribution)
  BDIR labels direction of applied magnetic field (i.e. B0)
  For BDIR==1, B0 along x-axis, etc.
  Induced field listed along cartesian directions for each BDIR
 ------------------------------------------------------------------------------------------
                 EXCLUDING G=0 CONTRIBUTION              INCLUDING G=0 CONTRIBUTION
 ------------------------------------------------------------------------------------------
  ion  BDIR            X           Y           Z                X           Y           Z
          (   iso_shield        span        skew ) (   iso_shield        span        skew )
 ------------------------------------------------------------------------------------------
    1     1      78.2007     -0.0000     -0.0000          85.4743      0.0000     -0.0000
          2      -0.0000     78.2007      0.0000           0.0000     85.4743     -0.0000
          3       0.0000      0.0000     78.2007           0.0000      0.0000     85.4743
          (      78.2007      0.0000      0.0000 ) (      85.4743      0.0000      0.0000 )
    2     1      78.2007     -0.0000     -0.0000          85.4743      0.0000     -0.0000
          2      -0.0000     78.2007     -0.0000           0.0000     85.4743     -0.0000
          3       0.0000      0.0000     78.2007           0.0000      0.0000     85.4743
          (      78.2007      0.0000      0.0000 ) (      85.4743      0.0000      0.0000 )
    3     1     223.7530      0.0000      0.0000         231.0267      0.0000      0.0000
          2       0.0000    223.7530      0.0000           0.0000    231.0267      0.0000
          3      -0.0000     -0.0000    223.7530          -0.0000     -0.0000    231.0267
          (     223.7530      0.0000      0.0000 ) (     231.0267      0.0000      0.0000 )
```

The susceptibility's mean is -13.5. For a cell of 23.9 Å³ that is -0.935×10⁻⁶ by volume, so the sample's own field adds −(8π/3) × (-0.935) = 7.83 ppm. Atom 1's tensor without that term has the diagonal 78.20, 78.20, 78.20, whose mean is 78.20. With the term, and averaged over like atoms, Li1 has 86.03 ppm. Like atoms differ by at most 0.00 ppm before they are averaged.

| Site | σ₁₁ | σ₂₂ | σ₃₃ | Isotropic |
| --- | --- | --- | --- | --- |
| Li1 | 86.0 | 86.0 | 86.0 | 86.0 |
| O1 | 231.6 | 231.6 | 231.6 | 231.6 |

The coarser mesh makes the crystal repeat after at least 18.3 Å, with 256 k-points. On it r²SCAN-L's least direct gap is 6.30 eV. VASP's susceptibility, in 10⁻⁶ cm³ per mole of cells, and its tensors, in ppm, are:

```
Approximate magnetic susceptibility, vGv (10^-6 cm^3/mole)
     1        -13.538455          0.000000         -0.000000
     2          0.000000        -13.538455         -0.000000
     3         -0.000000          0.000000        -13.538455

CSA tensor (J. Mason, Solid State Nucl. Magn. Reson. 2, 285 (1993))
  for chemical shielding  (including the isotropic core contribution)
  BDIR labels direction of applied magnetic field (i.e. B0)
  For BDIR==1, B0 along x-axis, etc.
  Induced field listed along cartesian directions for each BDIR
 ------------------------------------------------------------------------------------------
                 EXCLUDING G=0 CONTRIBUTION              INCLUDING G=0 CONTRIBUTION
 ------------------------------------------------------------------------------------------
  ion  BDIR            X           Y           Z                X           Y           Z
          (   iso_shield        span        skew ) (   iso_shield        span        skew )
 ------------------------------------------------------------------------------------------
    1     1      78.1977      0.0000     -0.0000          85.5661      0.0000     -0.0000
          2      -0.0000     78.1977      0.0000          -0.0000     85.5661      0.0000
          3       0.0000     -0.0000     78.1977           0.0000     -0.0000     85.5661
          (      78.1977      0.0000      0.0000 ) (      85.5661      0.0000      0.0000 )
    2     1      78.1977     -0.0000      0.0000          85.5661     -0.0000     -0.0000
          2      -0.0000     78.1977     -0.0000          -0.0000     85.5661      0.0000
          3       0.0000     -0.0000     78.1977           0.0000     -0.0000     85.5661
          (      78.1977      0.0000      0.0000 ) (      85.5661      0.0000      0.0000 )
    3     1     223.9357     -0.0000      0.0000         231.3040     -0.0000      0.0000
          2      -0.0000    223.9357      0.0000          -0.0000    231.3040      0.0000
          3       0.0000     -0.0000    223.9357           0.0000     -0.0000    231.3040
          (     223.9357      0.0000      0.0000 ) (     231.3040      0.0000      0.0000 )
```

The susceptibility's mean is -13.5. For a cell of 23.9 Å³ that is -0.941×10⁻⁶ by volume, so the sample's own field adds −(8π/3) × (-0.941) = 7.88 ppm. Atom 1's tensor without that term has the diagonal 78.20, 78.20, 78.20, whose mean is 78.20. With the term, and averaged over like atoms, Li1 has 86.08 ppm. Like atoms differ by at most 0.00 ppm before they are averaged.

| Site | σ₁₁ | σ₂₂ | σ₃₃ | Isotropic |
| --- | --- | --- | --- | --- |
| Li1 | 86.1 | 86.1 | 86.1 | 86.1 |
| O1 | 231.8 | 231.8 | 231.8 | 231.8 |

| Site | Atoms | Isotropic shielding (ppm) | Span (ppm) | Skew |
| --- | --- | --- | --- | --- |
| Li1 | 2 | 86.0 ± <0.1 | 0.0 ± <0.1 | none |
| O1 | 1 | 231.6 ± 0.2 | 0.0 ± <0.1 | none |

### MgO, a competing phase

Within 0.02 Å its space group is Fm-3m, and its cell of 2 atoms has these vectors in Å, which fix x, y and z: a₁ = (0.0000, 2.0935, 2.0935); a₂ = (2.0935, 0.0000, 2.0935); a₃ = (2.0935, 2.0935, 0.0000). Each atom's number in VASP's tables for this cell (a supercell has its own), its site and its fractional coordinates are:

```
  1 O1    0.00000 0.00000 0.00000
  2 Mg1   0.50000 0.50000 0.50000
```

| Site | Atoms in the cell | Neighbours (within 1.2 times either atom's nearest, as they are or scaled by covalent radii, with no atom but hydrogen between; a cation among anions lists only those) |
| --- | --- | --- |
| O1 | 1 | 6 Mg at 2.09 Å |
| Mg1 | 1 | 6 O at 2.09 Å |

The main mesh makes the crystal repeat after at least 29.3 Å, with 1372 k-points. On it r²SCAN-L's least direct gap is 5.85 eV. VASP's susceptibility, in 10⁻⁶ cm³ per mole of cells, and its tensors, in ppm, are:

```
Approximate magnetic susceptibility, vGv (10^-6 cm^3/mole)
     1        -12.504754         -0.000000          0.000000
     2         -0.000000        -12.504754         -0.000000
     3          0.000000         -0.000000        -12.504754

CSA tensor (J. Mason, Solid State Nucl. Magn. Reson. 2, 285 (1993))
  for chemical shielding  (including the isotropic core contribution)
  BDIR labels direction of applied magnetic field (i.e. B0)
  For BDIR==1, B0 along x-axis, etc.
  Induced field listed along cartesian directions for each BDIR
 ------------------------------------------------------------------------------------------
                 EXCLUDING G=0 CONTRIBUTION              INCLUDING G=0 CONTRIBUTION
 ------------------------------------------------------------------------------------------
  ion  BDIR            X           Y           Z                X           Y           Z
          (   iso_shield        span        skew ) (   iso_shield        span        skew )
 ------------------------------------------------------------------------------------------
    1     1     216.7690      0.0000      0.0000         226.0919      0.0000      0.0000
          2       0.0000    216.7690      0.0000           0.0000    226.0919      0.0000
          3      -0.0000     -0.0000    216.7690          -0.0000     -0.0000    226.0919
          (     216.7690      0.0000      0.0000 ) (     226.0919      0.0000      0.0000 )
    2     1     534.7023     -0.0000      0.0000         544.0253     -0.0000      0.0000
          2       0.0000    534.7023      0.0000           0.0000    544.0253      0.0000
          3      -0.0000     -0.0000    534.7023          -0.0000     -0.0000    544.0253
          (     534.7023      0.0000      0.0000 ) (     544.0253      0.0000      0.0000 )
```

The susceptibility's mean is -12.5. For a cell of 18.3 Å³ that is -1.132×10⁻⁶ by volume, so the sample's own field adds −(8π/3) × (-1.132) = 9.48 ppm. Atom 1's tensor without that term has the diagonal 216.77, 216.77, 216.77, whose mean is 216.77. With the term, and averaged over like atoms, O1 has 226.25 ppm. Like atoms differ by at most 0.00 ppm before they are averaged.

| Site | σ₁₁ | σ₂₂ | σ₃₃ | Isotropic |
| --- | --- | --- | --- | --- |
| O1 | 226.2 | 226.2 | 226.2 | 226.2 |
| Mg1 | 544.2 | 544.2 | 544.2 | 544.2 |

The coarser mesh makes the crystal repeat after at least 20.9 Å, with 500 k-points. On it r²SCAN-L's least direct gap is 6.15 eV. VASP's susceptibility, in 10⁻⁶ cm³ per mole of cells, and its tensors, in ppm, are:

```
Approximate magnetic susceptibility, vGv (10^-6 cm^3/mole)
     1        -12.437660         -0.000000         -0.000000
     2         -0.000000        -12.437660         -0.000000
     3         -0.000000          0.000000        -12.437660

CSA tensor (J. Mason, Solid State Nucl. Magn. Reson. 2, 285 (1993))
  for chemical shielding  (including the isotropic core contribution)
  BDIR labels direction of applied magnetic field (i.e. B0)
  For BDIR==1, B0 along x-axis, etc.
  Induced field listed along cartesian directions for each BDIR
 ------------------------------------------------------------------------------------------
                 EXCLUDING G=0 CONTRIBUTION              INCLUDING G=0 CONTRIBUTION
 ------------------------------------------------------------------------------------------
  ion  BDIR            X           Y           Z                X           Y           Z
          (   iso_shield        span        skew ) (   iso_shield        span        skew )
 ------------------------------------------------------------------------------------------
    1     1     216.9805      0.0000     -0.0000         226.2325     -0.0000     -0.0000
          2      -0.0000    216.9805      0.0000          -0.0000    226.2325      0.0000
          3      -0.0000      0.0000    216.9805          -0.0000      0.0000    226.2325
          (     216.9805      0.0000      0.0000 ) (     226.2325      0.0000      0.0000 )
    2     1     534.7528     -0.0000     -0.0000         544.0048     -0.0000     -0.0000
          2      -0.0000    534.7528     -0.0000          -0.0000    544.0048     -0.0000
          3       0.0000      0.0000    534.7528           0.0000     -0.0000    544.0048
          (     534.7528      0.0000      0.0000 ) (     544.0048      0.0000      0.0000 )
```

The susceptibility's mean is -12.4. For a cell of 18.3 Å³ that is -1.126×10⁻⁶ by volume, so the sample's own field adds −(8π/3) × (-1.126) = 9.43 ppm. Atom 1's tensor without that term has the diagonal 216.98, 216.98, 216.98, whose mean is 216.98. With the term, and averaged over like atoms, O1 has 226.41 ppm. Like atoms differ by at most 0.00 ppm before they are averaged.

| Site | σ₁₁ | σ₂₂ | σ₃₃ | Isotropic |
| --- | --- | --- | --- | --- |
| O1 | 226.4 | 226.4 | 226.4 | 226.4 |
| Mg1 | 544.2 | 544.2 | 544.2 | 544.2 |

| Site | Atoms | Isotropic shielding (ppm) | Span (ppm) | Skew |
| --- | --- | --- | --- | --- |
| O1 | 1 | 226.2 ± 0.2 | 0.0 ± <0.1 | none |
| Mg1 | 1 | 544.2 ± <0.1 | 0.0 ± <0.1 | none |

### Shifts

Li's mean shielding in LiNO3 is 91.0 ppm, so Li1 has a shift of 91.0 − (88.1) = +2.9 ppm. The others follow in the same way.

| Element | Reference | Its mean shielding (ppm) |
| --- | --- | --- |
| Li | LiNO3 | 91.0 |
| N | LiNO3 | -123.2 |
| O | LiNO3 | -140.8 |
| Mg | MgO | 544.2 |

| Phase | Site | Reference | Shift (ppm) |
| --- | --- | --- | --- |
| F1-1 | Li1 | LiNO3 | +2.9 ± <0.1 |
| F1-1 | Li2 | LiNO3 | +3.0 ± <0.1 |
| F1-1 | Li3 | LiNO3 | +3.2 ± <0.1 |
| F1-1 | Li4 | LiNO3 | -0.2 ± <0.1 |
| F1-1 | Li5 | LiNO3 | +2.9 ± <0.1 |
| F1-1 | Li6 | LiNO3 | -0.1 ± <0.1 |
| F1-1 | Li7 | LiNO3 | +3.2 ± 0.1 |
| F1-1 | Li8 | LiNO3 | +2.9 ± <0.1 |
| Li2O | Li1 | LiNO3 | +5.0 ± 0.1 |
| F1-1 | N1 | LiNO3 | -6.1 ± <0.1 |
| F1-1 | N2 | LiNO3 | -6.4 ± 0.3 |
| F1-1 | N3 | LiNO3 | -6.6 ± 0.2 |
| F1-1 | N4 | LiNO3 | -6.7 ± 0.3 |
| F1-1 | O1 | LiNO3 | -21.7 ± 0.4 |
| F1-1 | O2 | LiNO3 | -353.7 ± 0.4 |
| F1-1 | O3 | LiNO3 | -21.6 ± 0.4 |
| F1-1 | O4 | LiNO3 | -348.8 ± 0.3 |
| F1-1 | O5 | LiNO3 | -13.5 ± 0.8 |
| F1-1 | O6 | LiNO3 | +9.5 ± 0.2 |
| F1-1 | O7 | LiNO3 | +6.8 ± 1.3 |
| F1-1 | O8 | LiNO3 | -11.9 ± 0.4 |
| F1-1 | O9 | LiNO3 | -20.5 ± 0.2 |
| F1-1 | O10 | LiNO3 | -350.6 ± 1.2 |
| F1-1 | O11 | LiNO3 | -9.6 ± 0.5 |
| F1-1 | O12 | LiNO3 | +5.5 ± 0.2 |
| F1-1 | O13 | LiNO3 | -355.3 ± 2.0 |
| F1-1 | O14 | LiNO3 | +6.4 ± 1.6 |
| F1-1 | O15 | LiNO3 | -20.3 ± 0.6 |
| F1-1 | O16 | LiNO3 | -9.6 ± 0.7 |
| Li2O | O1 | LiNO3 | -372.4 ± 0.2 |
| MgO | O1 | LiNO3 | -367.0 ± 0.2 |
| F1-1 | Mg1 | MgO | +23.1 ± 0.3 |
| F1-1 | Mg2 | MgO | +22.8 ± <0.1 |

### Pictures

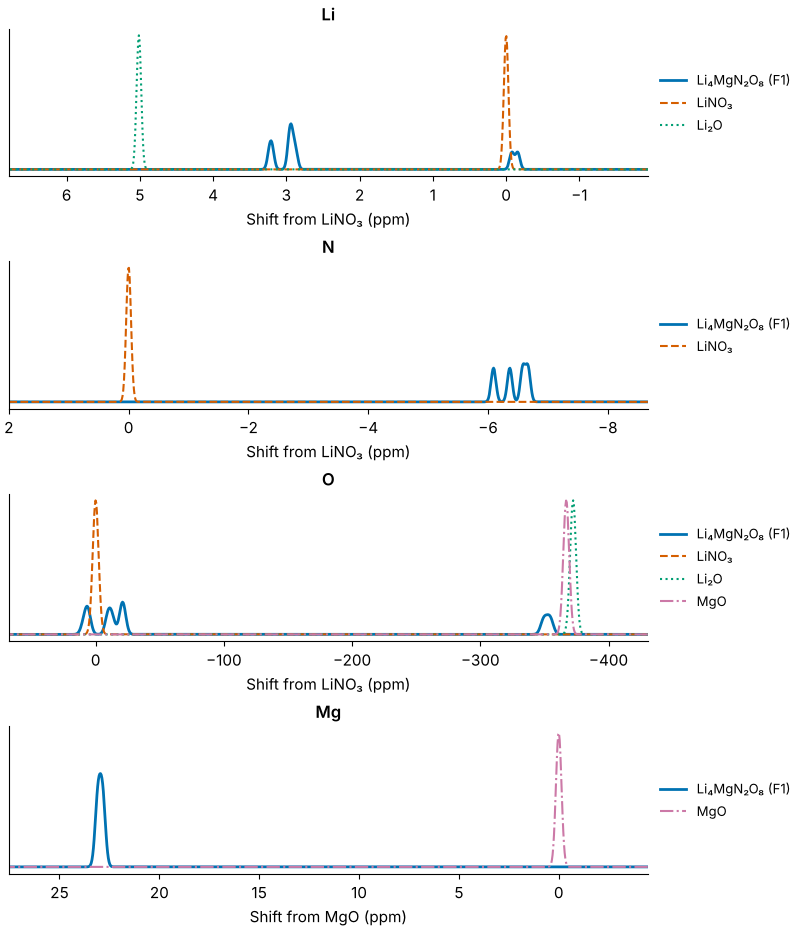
The isotropic NMR lines of Li4MgN2O8 (F1) and of its competing phases, as fast spinning would leave them, in r²SCAN-L. Areas follow the numbers of atoms. The widths are only for drawing, and quadrupolar shifts and broadening are left out.

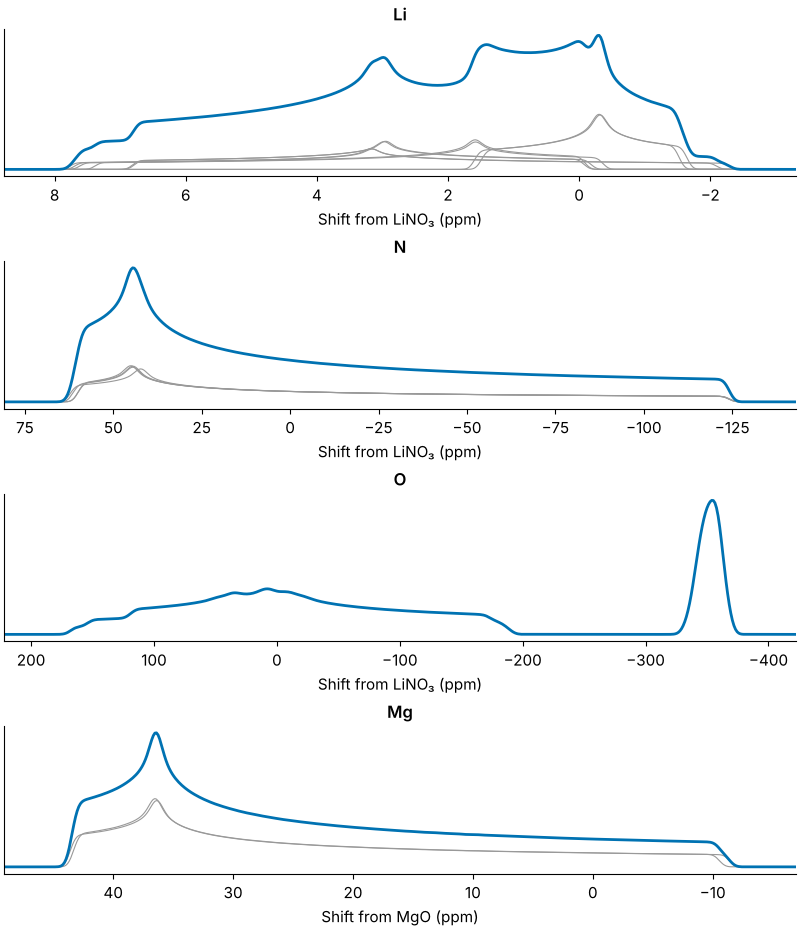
The lines of a powder of Li4MgN2O8 (F1-1) at rest, from the shieldings' anisotropy alone. Thick lines are the sums, and thin ones single sites. Quadrupolar and dipolar broadening are left out.


Each is the whole time from the start to the converged result. Like runs can differ several times over from one machine to another.

```
```

## Core-level photoemission of Li4MgN2O8, polymorph F1

A core electron's binding energy is the cost of taking it out, and has two parts. The first is the depth of its level in the ground state, which follows the electrostatic potential at the atom. The second is the energy that the other electrons gain as they screen the hole. The second's change between crystals can outweigh the first's, so both are calculated. What the hole adds to the depth is E(hole) − E(ground) + the level in that supercell + the images' correction, or in a metal less the Fermi level in place of that correction. Softer PAW files move the zero of all levels, so a supercell's level differs from that in the crystal's own cell.

The depths come from the crystal's own cell, in r²SCAN at a cutoff of 500 eV, on the structure that r²SCAN+rVV10 relaxed. They are repeated in LAK, a meta-GGA of another design, for an error bar. A level includes exchange and correlation, and feels the potential over its own shell, so its shifts differ from shell to shell, and from those of the electrostatic potential at the core. The holes are made one at a time in supercells, in the same functional at 450 eV with the atoms held, and with softer PAW files for the atoms that only screen. They are made on sites that are picked to differ in depth and in neighbours, and each other site takes the screening of the one that is most like it in both.

Every energy with a hole holds a constant of that atom's PAW file, so the sums below aren't binding energies, and only their differences between crystals or sites have meaning. Each crystal's energies are counted from its own valence top, or from its Fermi level if it has no gap. A spectrometer counts from the Fermi level, whose place in a gap depends on the sample, so a measurement would shift all of one insulator's lines together, and their spacings are the safer test. Spin–orbit partners, multiplets and satellites aren't calculated.

Ordering of polymorph F1: F1-1, P-1, 60 atoms, standing for orderings with 88% of the polymorph's weight at 300 K.

For reference, LiNO3, Li2O and MgO are relaxed in the same way and put through the same calculation. They made up the lowest mixture of competing phases at 0 K in the learned potential of the structure search. DFT may favour another mixture, so a sample that split could hold other phases, with other spectra.

### Li4MgN2O8, polymorph F1, ordering F1-1

Within 0.02 Å its space group is P-1, and its cell of 60 atoms has these vectors in Å, which fix x, y and z: a₁ = (6.1530, -0.0001, 0.0029); a₂ = (0.0143, 8.2799, 0.0068); a₃ = (1.5427, 1.0803, 11.1358). Each atom's number in VASP's tables for this cell (a supercell has its own), its site and its fractional coordinates are:

```
  1 Li1   0.16391 0.65204 0.81644
  2 Li2   0.32204 0.85117 0.18362
  3 Li3   0.88204 0.88111 0.96166
  4 Li4   0.59929 0.74868 0.50136
  5 Li3   0.11796 0.11889 0.03834
  6 Li5   0.17634 0.14870 0.82493
  7 Li5   0.82366 0.85130 0.17507
  8 Li6   0.10139 0.75012 0.49969
  9 Li2   0.67796 0.14883 0.81638
 10 Li1   0.83610 0.34796 0.18356
 11 Li7   0.38789 0.38219 0.96142
 12 Li6   0.89861 0.24988 0.50031
 13 Li7   0.61211 0.61781 0.03858
 14 Li8   0.66220 0.64820 0.82553
 15 Li8   0.33780 0.35180 0.17447
 16 Li4   0.40071 0.25132 0.49864
 17 N1    0.37654 0.54901 0.33526
 18 N2    0.79407 0.94880 0.66411
 19 N2    0.20592 0.05120 0.33589
 20 N3    0.29509 0.95282 0.66421
 21 N3    0.70491 0.04718 0.33579
 22 N4    0.12347 0.44996 0.66405
 23 N4    0.87653 0.55004 0.33595
 24 N1    0.62347 0.45099 0.66474
 25 O1    0.37052 0.62846 0.42415
 26 O2    0.60079 0.87736 0.07379
 27 O3    0.33127 0.87043 0.57688
 28 O4    0.38751 0.64658 0.92695
 29 O5    0.19370 0.89206 0.76285
 30 O6    0.64281 0.90317 0.34426
 31 O7    0.06841 0.59506 0.65568
 32 O8    0.32243 0.61258 0.23820
 33 O9    0.16773 0.13338 0.42321
 34 O10   0.10533 0.85410 0.07331
 35 O9    0.83227 0.86662 0.57679
 36 O2    0.39921 0.12264 0.92621
 37 O11   0.69311 0.88801 0.76243
 38 O12   0.14583 0.90630 0.34477
 39 O6    0.35719 0.09683 0.65574
 40 O11   0.30689 0.11199 0.23757
 41 O3    0.66874 0.12957 0.42312
 42 O13   0.10759 0.37747 0.07342
 43 O1    0.62948 0.37154 0.57585
 44 O10   0.89468 0.14590 0.92669
 45 O8    0.67757 0.38742 0.76180
 46 O14   0.43481 0.40471 0.34132
 47 O12   0.85417 0.09370 0.65523
 48 O5    0.80630 0.10794 0.23715
 49 O15   0.87067 0.63144 0.42355
 50 O4    0.61249 0.35342 0.07305
 51 O15   0.12933 0.36856 0.57645
 52 O13   0.89241 0.62253 0.92658
 53 O16   0.17434 0.38826 0.76255
 54 O7    0.93159 0.40494 0.34432
 55 O14   0.56519 0.59529 0.65868
 56 O16   0.82566 0.61174 0.23745
 57 Mg1   0.38298 0.88090 0.95764
 58 Mg2   0.11058 0.61958 0.04308
 59 Mg2   0.88942 0.38042 0.95692
 60 Mg1   0.61702 0.11909 0.04236
```

(This table is printed above, under “NMR shieldings of Li4MgN2O8, polymorph F1”.)

The ground state in r²SCAN, on a 4×3×2 mesh, where the highest filled level is at 1.3938 and the lowest empty one at 3.3137 eV. Its core levels, by atom, are:

```
       N       E                     dE             d eps       ncg     rms          rms(c)
DAV:   8    -0.405638299610E+03    0.64303E-05   -0.85596E-05  5968   0.552E-02
   1 F= -.40563830E+03 E0= -.40563830E+03  d E =-.241639E-13

the core state eigenenergies are
   1-  1s    -45.4572
   2-  1s    -45.4252
   3-  1s    -45.2169
   4-  1s    -46.9216
   5-  1s    -45.2168
   6-  1s    -45.3025
   7-  1s    -45.3025
   8-  1s    -46.8974
   9-  1s    -45.4251
  10-  1s    -45.4573
  11-  1s    -45.2191
  12-  1s    -46.8975
  13-  1s    -45.2191
  14-  1s    -45.3015
  15-  1s    -45.3013
  16-  1s    -46.9216
  17-  1s   -393.7793
  18-  1s   -393.7921
  19-  1s   -393.7921
  20-  1s   -393.7755
  21-  1s   -393.7755
  22-  1s   -393.7859
  23-  1s   -393.7859
  24-  1s   -393.7793
  25-  1s   -518.6788
  26-  1s   -514.2565
  27-  1s   -518.6918
  28-  1s   -514.2804
  29-  1s   -518.8028
  30-  1s   -518.7685
  31-  1s   -518.7738
  32-  1s   -518.7826
  33-  1s   -518.6805
  34-  1s   -514.2836
  35-  1s   -518.6805
  36-  1s   -514.2565
  37-  1s   -518.7910
  38-  1s   -518.7595
  39-  1s   -518.7685
  40-  1s   -518.7910
  41-  1s   -518.6918
  42-  1s   -514.2786
  43-  1s   -518.6788
  44-  1s   -514.2836
  45-  1s   -518.7826
  46-  1s   -518.7570
  47-  1s   -518.7595
  48-  1s   -518.8028
  49-  1s   -518.6939
  50-  1s   -514.2804
  51-  1s   -518.6939
  52-  1s   -514.2786
  53-  1s   -518.8046
  54-  1s   -518.7738
  55-  1s   -518.7570
  56-  1s   -518.8046
  57-  1s  -1272.4637  2s    -77.0661  2p    -43.1920
  58-  1s  -1272.4890  2s    -77.0871  2p    -43.2131
  59-  1s  -1272.4890  2s    -77.0871  2p    -43.2131
  60-  1s  -1272.4637  2s    -77.0661  2p    -43.1922
```

The ground state in LAK, on a 4×3×2 mesh, where the highest filled level is at 1.4667 and the lowest empty one at 3.4347 eV. Its core levels, by atom, are:

```
       N       E                     dE             d eps       ncg     rms          rms(c)
DAV:   9    -0.346276773712E+03    0.55180E-06   -0.23241E-05  4584   0.222E-02
   1 F= -.34627677E+03 E0= -.34627677E+03  d E =-.206680E-26

the core state eigenenergies are
   1-  1s    -45.2767
   2-  1s    -45.2462
   3-  1s    -45.0739
   4-  1s    -46.7154
   5-  1s    -45.0739
   6-  1s    -45.1064
   7-  1s    -45.1064
   8-  1s    -46.6929
   9-  1s    -45.2462
  10-  1s    -45.2767
  11-  1s    -45.0746
  12-  1s    -46.6929
  13-  1s    -45.0746
  14-  1s    -45.1040
  15-  1s    -45.1040
  16-  1s    -46.7154
  17-  1s   -394.3666
  18-  1s   -394.3788
  19-  1s   -394.3788
  20-  1s   -394.3623
  21-  1s   -394.3623
  22-  1s   -394.3726
  23-  1s   -394.3726
  24-  1s   -394.3666
  25-  1s   -519.4082
  26-  1s   -514.8431
  27-  1s   -519.4219
  28-  1s   -514.8682
  29-  1s   -519.5188
  30-  1s   -519.4906
  31-  1s   -519.4959
  32-  1s   -519.5012
  33-  1s   -519.4098
  34-  1s   -514.8721
  35-  1s   -519.4098
  36-  1s   -514.8431
  37-  1s   -519.5090
  38-  1s   -519.4824
  39-  1s   -519.4906
  40-  1s   -519.5090
  41-  1s   -519.4219
  42-  1s   -514.8668
  43-  1s   -519.4082
  44-  1s   -514.8721
  45-  1s   -519.5012
  46-  1s   -519.4789
  47-  1s   -519.4824
  48-  1s   -519.5188
  49-  1s   -519.4232
  50-  1s   -514.8682
  51-  1s   -519.4232
  52-  1s   -514.8668
  53-  1s   -519.5208
  54-  1s   -519.4959
  55-  1s   -519.4789
  56-  1s   -519.5208
  57-  1s  -1274.3038  2s    -78.7873  2p    -44.4828
  58-  1s  -1274.3302  2s    -78.8098  2p    -44.5052
  59-  1s  -1274.3302  2s    -78.8098  2p    -44.5052
  60-  1s  -1274.3038  2s    -78.7873  2p    -44.4828
```

A level's depth is the highest filled level less its own energy:

| Site | Shell | Depth in r²SCAN (eV) | Depth in LAK (eV) |
| --- | --- | --- | --- |
| Li1 | 1s | 46.851 | 46.743 |
| Li2 | 1s | 46.819 | 46.713 |
| Li3 | 1s | 46.611 | 46.541 |
| Li4 | 1s | 48.315 | 48.182 |
| Li5 | 1s | 46.696 | 46.573 |
| Li6 | 1s | 48.291 | 48.160 |
| Li7 | 1s | 46.613 | 46.541 |
| Li8 | 1s | 46.695 | 46.571 |
| N1 | 1s | 395.173 | 395.833 |
| N2 | 1s | 395.186 | 395.846 |
| N3 | 1s | 395.169 | 395.829 |
| N4 | 1s | 395.180 | 395.839 |
| O1 | 1s | 520.073 | 520.875 |
| O2 | 1s | 515.650 | 516.310 |
| O3 | 1s | 520.086 | 520.889 |
| O4 | 1s | 515.674 | 516.335 |
| O5 | 1s | 520.197 | 520.986 |
| O6 | 1s | 520.162 | 520.957 |
| O7 | 1s | 520.168 | 520.963 |
| O8 | 1s | 520.176 | 520.968 |
| O9 | 1s | 520.074 | 520.876 |
| O10 | 1s | 515.677 | 516.339 |
| O11 | 1s | 520.185 | 520.976 |
| O12 | 1s | 520.153 | 520.949 |
| O13 | 1s | 515.672 | 516.333 |
| O14 | 1s | 520.151 | 520.946 |
| O15 | 1s | 520.088 | 520.890 |
| O16 | 1s | 520.198 | 520.987 |
| Mg1 | 2p | 44.586 | 45.950 |
| Mg2 | 2p | 44.607 | 45.972 |

Its holes are made in a supercell of 120 atoms, in which a hole's images lie at least 10.3 Å away. The electron leaves the cell, whose charge a uniform background cancels.

The charge's images are screened by the electrons' permittivity, which r²SCAN gives, for independent particles and at zero frequency, as:

```
  frequency dependent      REAL DIELECTRIC FUNCTION (independent particle, no local field effects) density-density
     E(ev)        X           Y           Z          XY          YZ          ZX
  --------------------------------------------------------------------------------------------------------------
    0.000000    2.453832    3.501355    3.591545    0.005032   -0.008821   -0.001039
```

With it, Ewald's sum for a point charge in this supercell gives 0.630 eV, which the images have taken off the hole's energy and is added back.

A hole in Li2's 1s shell, on a 3×2×2 mesh. The settings with the hole are below, and then the last cycles without it and with it.

```
ENCUT = 450
LREAL = Auto
NBANDS = 274
ISMEAR = 0
SIGMA = 0.03
METAGGA = R2SCAN
ICORELEVEL = 2
CLNT = 1
CLN = 1
CLL = 0
CLZ = 1
NELECT = 512.0

       N       E                     dE             d eps       ncg     rms          rms(c)
DAV:   6    -0.807368806186E+03    0.33336E-03   -0.16857E-03  4410   0.117E-01    0.578E-02
DAV:   7    -0.807368747867E+03    0.58319E-04   -0.34888E-04  3060   0.447E-02
   1 F= -.80736875E+03 E0= -.80736875E+03  d E =-.316956E-21
the core state eigenenergies are
   1-  1s    -45.1894

       N       E                     dE             d eps       ncg     rms          rms(c)
DAV:  11    -0.802597280387E+03    0.19608E-03   -0.20957E-03  4770   0.132E-01    0.667E-02
DAV:  12    -0.802597204266E+03    0.76120E-04   -0.39318E-04  3260   0.590E-02
   1 F= -.80259720E+03 E0= -.80259720E+03  d E =-.413526E-17
```

VASP's list of core levels for the supercell without the hole has it at -45.1894 eV. So the hole adds (-802.597) − (-807.369) + (-45.189) + 0.630 = -39.787 eV to the level's depth.

A hole in Li3's 1s shell, on a 3×2×2 mesh. The settings with the hole are below, and then the last cycles without it and with it.

```
ENCUT = 450
LREAL = Auto
NBANDS = 274
ISMEAR = 0
SIGMA = 0.03
METAGGA = R2SCAN
ICORELEVEL = 2
CLNT = 1
CLN = 1
CLL = 0
CLZ = 1
NELECT = 512.0

       N       E                     dE             d eps       ncg     rms          rms(c)
DAV:   6    -0.807374952524E+03    0.33402E-03   -0.16936E-03  4430   0.118E-01    0.581E-02
DAV:   7    -0.807374892995E+03    0.59529E-04   -0.35148E-04  3060   0.450E-02
   1 F= -.80737489E+03 E0= -.80737489E+03  d E =-.647070E-22
the core state eigenenergies are
   1-  1s    -44.9742

       N       E                     dE             d eps       ncg     rms          rms(c)
DAV:  11    -0.802872663262E+03    0.82621E-04   -0.33494E-03  4620   0.113E-01    0.829E-02
DAV:  12    -0.802872647314E+03    0.15947E-04   -0.11248E-03  3965   0.779E-02
   1 F= -.80287265E+03 E0= -.80287265E+03  d E =-.677225E-12
```

VASP's list of core levels for the supercell without the hole has it at -44.9742 eV. So the hole adds (-802.873) − (-807.375) + (-44.974) + 0.630 = -39.842 eV to the level's depth.

A hole in Li4's 1s shell, on a 3×2×2 mesh. The settings with the hole are below, and then the last cycles without it and with it.

```
ENCUT = 450
LREAL = Auto
NBANDS = 274
ISMEAR = 0
SIGMA = 0.03
METAGGA = R2SCAN
ICORELEVEL = 2
CLNT = 1
CLN = 1
CLL = 0
CLZ = 1
NELECT = 512.0

       N       E                     dE             d eps       ncg     rms          rms(c)
DAV:   6    -0.807365704183E+03    0.33160E-03   -0.16859E-03  4400   0.117E-01    0.576E-02
DAV:   7    -0.807365646158E+03    0.58025E-04   -0.34705E-04  3060   0.446E-02
   1 F= -.80736565E+03 E0= -.80736565E+03  d E =-.341409E-21
the core state eigenenergies are
   1-  1s    -46.6753

       N       E                     dE             d eps       ncg     rms          rms(c)
DAV:  22    -0.800932052370E+03    0.31829E-04   -0.24766E-03  3900   0.626E-02    0.115E-02
DAV:  23    -0.800932052590E+03   -0.22042E-06   -0.57914E-05  2700   0.998E-03
   1 F= -.80093205E+03 E0= -.80093205E+03  d E =-.171249E-26
```

VASP's list of core levels for the supercell without the hole has it at -46.6753 eV. So the hole adds (-800.932) − (-807.366) + (-46.675) + 0.630 = -39.611 eV to the level's depth.

A hole in Li8's 1s shell, on a 3×2×2 mesh. The settings with the hole are below, and then the last cycles without it and with it.

```
ENCUT = 450
LREAL = Auto
NBANDS = 274
ISMEAR = 0
SIGMA = 0.03
METAGGA = R2SCAN
ICORELEVEL = 2
CLNT = 1
CLN = 1
CLL = 0
CLZ = 1
NELECT = 512.0

       N       E                     dE             d eps       ncg     rms          rms(c)
DAV:   6    -0.807368827900E+03    0.33460E-03   -0.16943E-03  4410   0.118E-01    0.581E-02
DAV:   7    -0.807368768745E+03    0.59155E-04   -0.35152E-04  3060   0.449E-02
   1 F= -.80736877E+03 E0= -.80736877E+03  d E =-.293155E-21
the core state eigenenergies are
   1-  1s    -45.0628

       N       E                     dE             d eps       ncg     rms          rms(c)
DAV:  14    -0.802688148986E+03    0.50221E-03   -0.35046E-03  3990   0.881E-02    0.249E-02
DAV:  15    -0.802688127931E+03    0.21055E-04   -0.89048E-05  2600   0.288E-02
   1 F= -.80268813E+03 E0= -.80268813E+03  d E =-.132751E-11
```

VASP's list of core levels for the supercell without the hole has it at -45.0628 eV. So the hole adds (-802.688) − (-807.369) + (-45.063) + 0.630 = -39.752 eV to the level's depth.

A hole in N1's 1s shell, on a 3×2×2 mesh. The hole pulls an empty level down to the valence top or below it, and the gap, which is negative if an empty level of one spin lies under a filled one of the other, goes from 1.87 to 0.03 eV. Electrons flow into that level, and the charge may spread. The settings with the hole are below, and then the last cycles without it and with it.

```
ENCUT = 450
LREAL = Auto
NBANDS = 274
ISMEAR = 0
SIGMA = 0.03
METAGGA = R2SCAN
ICORELEVEL = 2
CLNT = 2
CLN = 1
CLL = 0
CLZ = 1
NELECT = 512.0

       N       E                     dE             d eps       ncg     rms          rms(c)
DAV:   6    -0.807412915787E+03    0.35710E-03   -0.17203E-03  4970   0.123E-01    0.600E-02
DAV:   7    -0.807412849314E+03    0.66473E-04   -0.42942E-04  3210   0.511E-02
   1 F= -.80741285E+03 E0= -.80741285E+03  d E =-.294544E-20
the core state eigenenergies are
  33-  1s   -393.5881

       N       E                     dE             d eps       ncg     rms          rms(c)
DAV:  41    -0.884301759074E+03   -0.19312E-02   -0.73272E-04  3655   0.688E-02    0.390E-01
DAV:  42    -0.884301775994E+03   -0.16920E-04   -0.77009E-05  2480   0.259E-02
   1 F= -.88430178E+03 E0= -.88429331E+03  d E =-.169232E-01
```

VASP's list of core levels for the supercell without the hole has it at -393.5881 eV. So the hole adds (-884.293) − (-807.413) + (-393.588) + 0.630 = -469.838 eV to the level's depth.

A hole in O1's 1s shell, on a 3×2×2 mesh. The hole pulls an empty level down to the valence top or below it, and the gap, which is negative if an empty level of one spin lies under a filled one of the other, goes from 1.87 to 0.03 eV. Electrons flow into that level, and the charge may spread. The settings with the hole are below, and then the last cycles without it and with it.

```
ENCUT = 450
LREAL = Auto
NBANDS = 274
ISMEAR = 0
SIGMA = 0.03
METAGGA = R2SCAN
ICORELEVEL = 2
CLNT = 3
CLN = 1
CLL = 0
CLZ = 1
NELECT = 512.0

       N       E                     dE             d eps       ncg     rms          rms(c)
DAV:   6    -0.807451176045E+03    0.35606E-03   -0.18272E-03  4920   0.127E-01    0.588E-02
DAV:   7    -0.807451117980E+03    0.58065E-04   -0.42465E-04  3200   0.513E-02
   1 F= -.80745112E+03 E0= -.80745112E+03  d E =-.318739E-20
the core state eigenenergies are
  49-  1s   -518.5573

       N       E                     dE             d eps       ncg     rms          rms(c)
DAV:  15    -0.933591987348E+03    0.12309E-02   -0.19150E-03  4490   0.104E-01    0.204E-01
DAV:  16    -0.933592000001E+03   -0.12653E-04   -0.95870E-04  3700   0.676E-02
   1 F= -.93359200E+03 E0= -.93358800E+03  d E =-.799204E-02
```

VASP's list of core levels for the supercell without the hole has it at -518.5573 eV. So the hole adds (-933.588) − (-807.451) + (-518.557) + 0.630 = -644.064 eV to the level's depth.

A hole in O2's 1s shell, on a 3×2×2 mesh. The settings with the hole are below, and then the last cycles without it and with it.

```
ENCUT = 450
LREAL = Auto
NBANDS = 274
ISMEAR = 0
SIGMA = 0.03
METAGGA = R2SCAN
ICORELEVEL = 2
CLNT = 3
CLN = 1
CLL = 0
CLZ = 1
NELECT = 512.0

       N       E                     dE             d eps       ncg     rms          rms(c)
DAV:   6    -0.807378717370E+03    0.32857E-03   -0.12812E-03  4170   0.110E-01    0.574E-02
DAV:   7    -0.807378654001E+03    0.63369E-04   -0.41593E-04  3170   0.568E-02
   1 F= -.80737865E+03 E0= -.80737865E+03  d E =-.277092E-20
the core state eigenenergies are
  49-  1s   -514.0896

       N       E                     dE             d eps       ncg     rms          rms(c)
DAV:  12    -0.938195863568E+03    0.41803E-03   -0.21276E-03  4120   0.814E-02    0.754E-02
DAV:  13    -0.938195774629E+03    0.88939E-04   -0.49370E-04  3840   0.652E-02
   1 F= -.93819577E+03 E0= -.93819577E+03  d E =-.336835E-21
```

VASP's list of core levels for the supercell without the hole has it at -514.0896 eV. So the hole adds (-938.196) − (-807.379) + (-514.090) + 0.630 = -644.276 eV to the level's depth.

A hole in O16's 1s shell, on a 3×2×2 mesh. The hole pulls an empty level down to the valence top or below it, and the gap, which is negative if an empty level of one spin lies under a filled one of the other, goes from 1.87 to 0.07 eV. Electrons flow into that level, and the charge may spread. The settings with the hole are below, and then the last cycles without it and with it.

```
ENCUT = 450
LREAL = Auto
NBANDS = 274
ISMEAR = 0
SIGMA = 0.03
METAGGA = R2SCAN
ICORELEVEL = 2
CLNT = 3
CLN = 1
CLL = 0
CLZ = 1
NELECT = 512.0

       N       E                     dE             d eps       ncg     rms          rms(c)
DAV:   6    -0.807451119054E+03    0.35648E-03   -0.17529E-03  4780   0.124E-01    0.583E-02
DAV:   7    -0.807451063727E+03    0.55327E-04   -0.42386E-04  3220   0.514E-02
   1 F= -.80745106E+03 E0= -.80745106E+03  d E =-.352850E-20
the core state eigenenergies are
  49-  1s   -518.6783

       N       E                     dE             d eps       ncg     rms          rms(c)
DAV:  22    -0.933484431245E+03    0.12585E-03   -0.31336E-04  2480   0.272E-02    0.957E-02
DAV:  23    -0.933484481340E+03   -0.50096E-04   -0.25193E-04  2560   0.234E-02
   1 F= -.93348448E+03 E0= -.93347901E+03  d E =-.109442E-01
```

VASP's list of core levels for the supercell without the hole has it at -518.6783 eV. So the hole adds (-933.479) − (-807.451) + (-518.678) + 0.630 = -644.076 eV to the level's depth.

A hole in Mg1's 2p shell, on a 3×2×2 mesh. The settings with the hole are below, and then the last cycles without it and with it.

```
ENCUT = 450
LREAL = Auto
NBANDS = 274
ISMEAR = 0
SIGMA = 0.03
METAGGA = R2SCAN
ICORELEVEL = 2
CLNT = 4
CLN = 2
CLL = 1
CLZ = 1
NELECT = 512.0

       N       E                     dE             d eps       ncg     rms          rms(c)
DAV:   6    -0.807399562179E+03    0.26845E-03   -0.16152E-03  4786   0.111E-01    0.510E-02
DAV:   7    -0.807399517476E+03    0.44704E-04   -0.24340E-04  2254   0.407E-02
   1 F= -.80739952E+03 E0= -.80739952E+03  d E =-.736906E-11
the core state eigenenergies are
 113-  1s  -1272.1942  2s    -76.7960  2p    -42.9218

       N       E                     dE             d eps       ncg     rms          rms(c)
DAV:  40    -0.801871306387E+03   -0.14598E-03   -0.74872E-04  3332   0.394E-02    0.561E-02
DAV:  41    -0.801871412113E+03   -0.10573E-03   -0.23087E-05  2336   0.894E-03
   1 F= -.80187141E+03 E0= -.80187141E+03  d E =-.480909E-27
```

VASP's list of core levels for the supercell without the hole has it at -42.9218 eV. So the hole adds (-801.871) − (-807.400) + (-42.922) + 0.630 = -36.763 eV to the level's depth.

| Site | Depth (eV) | Hole taken from | What it adds (eV) | Sum (eV) |
| --- | --- | --- | --- | --- |
| Li1 | 46.851 | Li2 | -39.787 | 7.064 |
| Li2 | 46.819 | Li2 | -39.787 | 7.032 |
| Li3 | 46.611 | Li3 | -39.842 | 6.769 |
| Li4 | 48.315 | Li4 | -39.611 | 8.704 |
| Li5 | 46.696 | Li8 | -39.752 | 6.945 |
| Li6 | 48.291 | Li4 | -39.611 | 8.680 |
| Li7 | 46.613 | Li3 | -39.842 | 6.771 |
| Li8 | 46.695 | Li8 | -39.752 | 6.943 |
| N1 | 395.173 | N1 | -469.838 | -74.665 |
| N2 | 395.186 | N1 | -469.838 | -74.652 |
| N3 | 395.169 | N1 | -469.838 | -74.669 |
| N4 | 395.180 | N1 | -469.838 | -74.658 |
| O1 | 520.073 | O1 | -644.064 | -123.991 |
| O2 | 515.650 | O2 | -644.276 | -128.626 |
| O3 | 520.086 | O1 | -644.064 | -123.978 |
| O4 | 515.674 | O2 | -644.276 | -128.602 |
| O5 | 520.197 | O16 | -644.076 | -123.879 |
| O6 | 520.162 | O1 | -644.064 | -123.901 |
| O7 | 520.168 | O1 | -644.064 | -123.896 |
| O8 | 520.176 | O16 | -644.076 | -123.899 |
| O9 | 520.074 | O1 | -644.064 | -123.989 |
| O10 | 515.677 | O2 | -644.276 | -128.599 |
| O11 | 520.185 | O16 | -644.076 | -123.891 |
| O12 | 520.153 | O1 | -644.064 | -123.910 |
| O13 | 515.672 | O2 | -644.276 | -128.604 |
| O14 | 520.151 | O1 | -644.064 | -123.913 |
| O15 | 520.088 | O1 | -644.064 | -123.976 |
| O16 | 520.198 | O16 | -644.076 | -123.877 |
| Mg1 | 44.586 | Mg1 | -36.763 | 7.823 |
| Mg2 | 44.607 | Mg1 | -36.763 | 7.844 |

### LiNO3, a competing phase

Within 0.02 Å its space group is R-3c, and its cell of 10 atoms has these vectors in Å, which fix x, y and z: a₁ = (-2.3241, 4.0255, 0.0000); a₂ = (2.3241, 4.0255, 0.0000); a₃ = (2.3241, -1.3418, -4.9362). Each atom's number in VASP's tables for this cell (a supercell has its own), its site and its fractional coordinates are:

(This output is printed above, under “NMR shieldings of Li4MgN2O8, polymorph F1”.)

(This table is printed above, under “NMR shieldings of Li4MgN2O8, polymorph F1”.)

The ground state in r²SCAN, on a 7×6×5 mesh, where the highest filled level is at 0.6147 and the lowest empty one at 4.2704 eV. Its core levels, by atom, are:

```
       N       E                     dE             d eps       ncg     rms          rms(c)
DAV:   6    -0.694076240190E+02    0.73665E-06   -0.27197E-06  6360   0.206E-02
   1 F= -.69407624E+02 E0= -.69407624E+02  d E =-.137129E-30

the core state eigenenergies are
   1-  1s    -45.8802
   2-  1s    -45.8802
   3-  1s   -392.6426
   4-  1s   -392.6426
   5-  1s   -517.6463
   6-  1s   -517.6463
   7-  1s   -517.6463
   8-  1s   -517.6463
   9-  1s   -517.6463
  10-  1s   -517.6463
```

The ground state in LAK, on a 7×6×5 mesh, where the highest filled level is at 0.6160 and the lowest empty one at 4.3932 eV. Its core levels, by atom, are:

```
       N       E                     dE             d eps       ncg     rms          rms(c)
DAV:   6    -0.604556520794E+02    0.14451E-06   -0.11334E-05  9456   0.418E-02
   1 F= -.60455652E+02 E0= -.60455652E+02  d E =-.608546E-22

the core state eigenenergies are
   1-  1s    -45.6692
   2-  1s    -45.6692
   3-  1s   -393.2384
   4-  1s   -393.2376
   5-  1s   -518.3767
   6-  1s   -518.3767
   7-  1s   -518.3765
   8-  1s   -518.3767
   9-  1s   -518.3767
  10-  1s   -518.3765
```

A level's depth is the highest filled level less its own energy:

| Site | Shell | Depth in r²SCAN (eV) | Depth in LAK (eV) |
| --- | --- | --- | --- |
| Li1 | 1s | 46.495 | 46.285 |
| N1 | 1s | 393.257 | 393.854 |
| O1 | 1s | 518.261 | 518.993 |

Its holes are made in a supercell of 60 atoms, in which a hole's images lie at least 8.6 Å away. The electron leaves the cell, whose charge a uniform background cancels.

The charge's images are screened by the electrons' permittivity, which r²SCAN gives, for independent particles and at zero frequency, as:

```
  frequency dependent      REAL DIELECTRIC FUNCTION (independent particle, no local field effects) density-density
     E(ev)        X           Y           Z          XY          YZ          ZX
  --------------------------------------------------------------------------------------------------------------
    0.000000    3.631741    3.631741    2.094361    0.000000    0.000000   -0.000000
```

With it, Ewald's sum for a point charge in this supercell gives 0.830 eV, which the images have taken off the hole's energy and is added back.

A hole in Li1's 1s shell, on a 3×2×2 mesh. The settings with the hole are below, and then the last cycles without it and with it.

```
ENCUT = 450
LREAL = Auto
NBANDS = 153
ISMEAR = 0
SIGMA = 0.03
METAGGA = R2SCAN
ICORELEVEL = 2
CLNT = 1
CLN = 1
CLL = 0
CLZ = 1
NELECT = 288.0

       N       E                     dE             d eps       ncg     rms          rms(c)
DAV:   5    -0.413356076404E+03   -0.58126E-03   -0.27193E-03  3000   0.167E-01    0.539E-02
DAV:   6    -0.413356040358E+03    0.36045E-04   -0.25237E-04  1816   0.535E-02
   1 F= -.41335604E+03 E0= -.41335604E+03  d E =-.419436E-14
the core state eigenenergies are
   1-  1s    -46.1354

       N       E                     dE             d eps       ncg     rms          rms(c)
DAV:  11    -0.407553470200E+03    0.52859E-03   -0.66123E-03  2560   0.178E-01    0.299E-02
DAV:  12    -0.407553474672E+03   -0.44719E-05   -0.20545E-04  2000   0.466E-02
   1 F= -.40755347E+03 E0= -.40755347E+03  d E =-.569210E-13
```

VASP's list of core levels for the supercell without the hole has it at -46.1354 eV. So the hole adds (-407.553) − (-413.356) + (-46.135) + 0.830 = -39.502 eV to the level's depth.

A hole in N1's 1s shell, on a 3×2×2 mesh. The settings with the hole are below, and then the last cycles without it and with it.

```
ENCUT = 450
LREAL = Auto
NBANDS = 153
ISMEAR = 0
SIGMA = 0.03
METAGGA = R2SCAN
ICORELEVEL = 2
CLNT = 2
CLN = 1
CLL = 0
CLZ = 1
NELECT = 288.0

       N       E                     dE             d eps       ncg     rms          rms(c)
DAV:   6    -0.413398762735E+03    0.16330E-03   -0.70509E-04  2752   0.915E-02    0.202E-02
DAV:   7    -0.413398778084E+03   -0.15349E-04   -0.11340E-04  1482   0.348E-02
   1 F= -.41339878E+03 E0= -.41339878E+03  d E =-.565669E-14
the core state eigenenergies are
  13-  1s   -392.8988

       N       E                     dE             d eps       ncg     rms          rms(c)
DAV: 139    -0.490118741323E+03   -0.31189E-02   -0.13925E-03  2568   0.185E-01    0.181E+00
DAV: 140    -0.490118721664E+03    0.19659E-04   -0.24442E-04  2000   0.535E-02
   1 F= -.49011872E+03 E0= -.49011872E+03  d E =-.244831E-13
```

VASP's list of core levels for the supercell without the hole has it at -392.8988 eV. So the hole adds (-490.119) − (-413.399) + (-392.899) + 0.830 = -468.788 eV to the level's depth.

A hole in O1's 1s shell, on a 3×2×2 mesh. The settings with the hole are below, and then the last cycles without it and with it.

```
ENCUT = 450
LREAL = Auto
NBANDS = 153
ISMEAR = 0
SIGMA = 0.03
METAGGA = R2SCAN
ICORELEVEL = 2
CLNT = 3
CLN = 1
CLL = 0
CLZ = 1
NELECT = 288.0

       N       E                     dE             d eps       ncg     rms          rms(c)
DAV:   6    -0.413438349278E+03    0.18103E-03   -0.72549E-04  2760   0.978E-02    0.234E-02
DAV:   7    -0.413438361951E+03   -0.12673E-04   -0.12168E-04  1482   0.369E-02
   1 F= -.41343836E+03 E0= -.41343836E+03  d E =-.403118E-14
the core state eigenenergies are
  25-  1s   -517.9754

       N       E                     dE             d eps       ncg     rms          rms(c)
DAV:  15    -0.540065363553E+03    0.17742E-03   -0.73401E-04  2584   0.113E-01    0.335E-02
DAV:  16    -0.540065378732E+03   -0.15179E-04   -0.92722E-05  1776   0.323E-02
   1 F= -.54006538E+03 E0= -.54006538E+03  d E =-.263147E-18
```

VASP's list of core levels for the supercell without the hole has it at -517.9754 eV. So the hole adds (-540.065) − (-413.438) + (-517.975) + 0.830 = -643.772 eV to the level's depth.

| Site | Depth (eV) | Hole taken from | What it adds (eV) | Sum (eV) |
| --- | --- | --- | --- | --- |
| Li1 | 46.495 | Li1 | -39.502 | 6.992 |
| N1 | 393.257 | N1 | -468.788 | -75.531 |
| O1 | 518.261 | O1 | -643.772 | -125.511 |

### Li2O, a competing phase

Within 0.02 Å its space group is Fm-3m, and its cell of 3 atoms has these vectors in Å, which fix x, y and z: a₁ = (0.0000, 2.2863, 2.2863); a₂ = (2.2863, 0.0000, 2.2863); a₃ = (2.2863, 2.2863, 0.0000). Each atom's number in VASP's tables for this cell (a supercell has its own), its site and its fractional coordinates are:

```
  1 Li1   0.25000 0.25000 0.25000
  2 Li1   0.75000 0.75000 0.75000
  3 O1    0.50000 0.50000 0.50000
```

| Site | Atoms in the cell | Neighbours (within 1.2 times either atom's nearest, as they are or scaled by covalent radii, with no atom but hydrogen between; a cation among anions lists only those) |
| --- | --- | --- |
| Li1 | 2 | 4 O at 1.98 Å |
| O1 | 1 | 8 Li at 1.98 Å |

The ground state in r²SCAN, on a 9×9×9 mesh, where the highest filled level is at -2.1204 and the lowest empty one at 3.7338 eV. Its core levels, by atom, are:

```
       N       E                     dE             d eps       ncg     rms          rms(c)
DAV:   7    -0.166175113622E+02    0.31010E-06   -0.72065E-09   848   0.595E-04
   1 F= -.16617511E+02 E0= -.16617511E+02  d E =-.164090E-18

the core state eigenenergies are
   1-  1s    -48.3335
   2-  1s    -48.3335
   3-  1s   -517.9378
```

The ground state in LAK, on a 9×9×9 mesh, where the highest filled level is at -2.0122 and the lowest empty one at 4.0945 eV. Its core levels, by atom, are:

```
       N       E                     dE             d eps       ncg     rms          rms(c)
DAV:  10    -0.153015902304E+02    0.17194E-07   -0.56421E-10   736   0.255E-04
   1 F= -.15301590E+02 E0= -.15301590E+02  d E =-.495207E-12

the core state eigenenergies are
   1-  1s    -48.1909
   2-  1s    -48.1909
   3-  1s   -518.4889
```

A level's depth is the highest filled level less its own energy:

| Site | Shell | Depth in r²SCAN (eV) | Depth in LAK (eV) |
| --- | --- | --- | --- |
| Li1 | 1s | 46.213 | 46.179 |
| O1 | 1s | 515.817 | 516.477 |

Its holes are made in a supercell of 60 atoms, in which a hole's images lie at least 8.6 Å away. The electron leaves the cell, whose charge a uniform background cancels.

The charge's images are screened by the electrons' permittivity, which r²SCAN gives, for independent particles and at zero frequency, as:

```
  frequency dependent      REAL DIELECTRIC FUNCTION (independent particle, no local field effects) density-density
     E(ev)        X           Y           Z          XY          YZ          ZX
  --------------------------------------------------------------------------------------------------------------
    0.000000    2.696329    2.696329    2.696329    0.000000    0.000000   -0.000000
```

With it, Ewald's sum for a point charge in this supercell gives 0.986 eV, which the images have taken off the hole's energy and is added back.

A hole in Li1's 1s shell, on a 3×3×3 mesh. The settings with the hole are below, and then the last cycles without it and with it.

```
ENCUT = 450
LREAL = Auto
NBANDS = 89
ISMEAR = 0
SIGMA = 0.03
METAGGA = R2SCAN
ICORELEVEL = 2
CLNT = 1
CLN = 1
CLL = 0
CLZ = 1
NELECT = 160.0

       N       E                     dE             d eps       ncg     rms          rms(c)
DAV:   7    -0.333055112123E+03    0.87251E-04   -0.30334E-04  1084   0.524E-02    0.201E-02
DAV:   8    -0.333055105946E+03    0.61771E-05   -0.60782E-05   672   0.245E-02
   1 F= -.33305511E+03 E0= -.33305511E+03  d E =-.138553E-12
the core state eigenenergies are
   1-  1s    -45.5925

       N       E                     dE             d eps       ncg     rms          rms(c)
DAV:  11    -0.328474182099E+03    0.60379E-03   -0.78288E-03  1048   0.161E-01    0.765E-02
DAV:  12    -0.328474237282E+03   -0.55184E-04   -0.19793E-04   792   0.250E-02
   1 F= -.32847424E+03 E0= -.32847424E+03  d E =-.177823E-20
```

VASP's list of core levels for the supercell without the hole has it at -45.5925 eV. So the hole adds (-328.474) − (-333.055) + (-45.593) + 0.986 = -40.026 eV to the level's depth.

A hole in O1's 1s shell, on a 3×3×3 mesh. The settings with the hole are below, and then the last cycles without it and with it.

```
ENCUT = 450
LREAL = Auto
NBANDS = 89
ISMEAR = 0
SIGMA = 0.03
METAGGA = R2SCAN
ICORELEVEL = 2
CLNT = 2
CLN = 1
CLL = 0
CLZ = 1
NELECT = 160.0

       N       E                     dE             d eps       ncg     rms          rms(c)
DAV:   6    -0.333059670086E+03    0.19314E-03   -0.16051E-03  1560   0.221E-01    0.336E-02
DAV:   7    -0.333059660474E+03    0.96119E-05   -0.30632E-05   696   0.399E-02
   1 F= -.33305966E+03 E0= -.33305966E+03  d E =-.857726E-12
the core state eigenenergies are
  41-  1s   -515.1938

       N       E                     dE             d eps       ncg     rms          rms(c)
DAV:  13    -0.462915336025E+03    0.79182E-04   -0.28124E-04   864   0.709E-02    0.221E-02
DAV:  14    -0.462915330909E+03    0.51154E-05   -0.32278E-05   704   0.292E-02
   1 F= -.46291533E+03 E0= -.46291533E+03  d E =-.101558E-24
```

VASP's list of core levels for the supercell without the hole has it at -515.1938 eV. So the hole adds (-462.915) − (-333.060) + (-515.194) + 0.986 = -644.063 eV to the level's depth.

| Site | Depth (eV) | Hole taken from | What it adds (eV) | Sum (eV) |
| --- | --- | --- | --- | --- |
| Li1 | 46.213 | Li1 | -40.026 | 6.188 |
| O1 | 515.817 | O1 | -644.063 | -128.246 |

### MgO, a competing phase

Within 0.02 Å its space group is Fm-3m, and its cell of 2 atoms has these vectors in Å, which fix x, y and z: a₁ = (0.0000, 2.0935, 2.0935); a₂ = (2.0935, 0.0000, 2.0935); a₃ = (2.0935, 2.0935, 0.0000). Each atom's number in VASP's tables for this cell (a supercell has its own), its site and its fractional coordinates are:

```
  1 O1    0.00000 0.00000 0.00000
  2 Mg1   0.50000 0.50000 0.50000
```

| Site | Atoms in the cell | Neighbours (within 1.2 times either atom's nearest, as they are or scaled by covalent radii, with no atom but hydrogen between; a cation among anions lists only those) |
| --- | --- | --- |
| O1 | 1 | 6 Mg at 2.09 Å |
| Mg1 | 1 | 6 O at 2.09 Å |

The ground state in r²SCAN, on a 10×10×10 mesh, where the highest filled level is at 3.5416 and the lowest empty one at 9.3278 eV. Its core levels, by atom, are:

```
       N       E                     dE             d eps       ncg     rms          rms(c)
DAV:   8    -0.161828542259E+02    0.97794E-07   -0.43287E-09   912   0.608E-04
   1 F= -.16182854E+02 E0= -.16182854E+02  d E =-.585239E-49

the core state eigenenergies are
   1-  1s   -512.4794
   2-  1s  -1270.3066  2s    -74.8086  2p    -40.9342
```

The ground state in LAK, on a 10×10×10 mesh, where the highest filled level is at 3.6551 and the lowest empty one at 9.7101 eV. Its core levels, by atom, are:

```
       N       E                     dE             d eps       ncg     rms          rms(c)
DAV:  10    -0.115933824086E+02    0.15304E-06   -0.17280E-09   944   0.316E-04
   1 F= -.11593382E+02 E0= -.11593382E+02  d E =-.539000E-13

the core state eigenenergies are
   1-  1s   -512.9854
   2-  1s  -1272.1199  2s    -76.5052  2p    -42.1994
```

A level's depth is the highest filled level less its own energy:

| Site | Shell | Depth in r²SCAN (eV) | Depth in LAK (eV) |
| --- | --- | --- | --- |
| O1 | 1s | 516.021 | 516.640 |
| Mg1 | 2p | 44.476 | 45.854 |

Its holes are made in a supercell of 54 atoms, in which a hole's images lie at least 8.9 Å away. The electron leaves the cell, whose charge a uniform background cancels.

The charge's images are screened by the electrons' permittivity, which r²SCAN gives, for independent particles and at zero frequency, as:

```
  frequency dependent      REAL DIELECTRIC FUNCTION (independent particle, no local field effects) density-density
     E(ev)        X           Y           Z          XY          YZ          ZX
  --------------------------------------------------------------------------------------------------------------
    0.000000    2.880023    2.880023    2.880023   -0.000000   -0.000000   -0.000000
```

With it, Ewald's sum for a point charge in this supercell gives 0.912 eV, which the images have taken off the hole's energy and is added back.

A hole in O1's 1s shell, on a 3×3×3 mesh. The settings with the hole are below, and then the last cycles without it and with it.

```
ENCUT = 450
LREAL = Auto
NBANDS = 117
ISMEAR = 0
SIGMA = 0.03
METAGGA = R2SCAN
ICORELEVEL = 2
CLNT = 1
CLN = 1
CLL = 0
CLZ = 1
NELECT = 216.0

       N       E                     dE             d eps       ncg     rms          rms(c)
DAV:   5    -0.436468300279E+03    0.83049E-03   -0.36758E-03  1576   0.207E-01    0.443E-02
DAV:   6    -0.436468310772E+03   -0.10493E-04   -0.65479E-05  1000   0.504E-02
   1 F= -.43646831E+03 E0= -.43646831E+03  d E =-.184407E-13
the core state eigenenergies are
   1-  1s   -513.2169

       N       E                     dE             d eps       ncg     rms          rms(c)
DAV:  13    -0.568140794953E+03   -0.93018E-05   -0.57397E-04  1576   0.945E-02    0.374E-02
DAV:  14    -0.568140778567E+03    0.16386E-04   -0.68373E-05  1008   0.367E-02
   1 F= -.56814078E+03 E0= -.56814078E+03  d E =-.699600E-14
```

VASP's list of core levels for the supercell without the hole has it at -513.2169 eV. So the hole adds (-568.141) − (-436.468) + (-513.217) + 0.912 = -643.977 eV to the level's depth.

A hole in Mg1's 2p shell, on a 3×3×3 mesh. The settings with the hole are below, and then the last cycles without it and with it.

```
ENCUT = 450
LREAL = Auto
NBANDS = 117
ISMEAR = 0
SIGMA = 0.03
METAGGA = R2SCAN
ICORELEVEL = 2
CLNT = 2
CLN = 2
CLL = 1
CLZ = 1
NELECT = 216.0

       N       E                     dE             d eps       ncg     rms          rms(c)
DAV:   7    -0.436496467177E+03    0.93849E-04   -0.49590E-04  1568   0.617E-02    0.144E-02
DAV:   8    -0.436496480371E+03   -0.13194E-04   -0.78017E-06   920   0.123E-02
   1 F= -.43649648E+03 E0= -.43649648E+03  d E =-.498685E-13
the core state eigenenergies are
  28-  1s  -1270.9386  2s    -75.4418  2p    -41.5674

       N       E                     dE             d eps       ncg     rms          rms(c)
DAV:  14    -0.432516111571E+03   -0.29409E-04   -0.10595E-03  1600   0.105E-01    0.602E-02
DAV:  15    -0.432516097095E+03    0.14477E-04   -0.50928E-05  1032   0.281E-02
   1 F= -.43251610E+03 E0= -.43251610E+03  d E =-.952963E-26
```

VASP's list of core levels for the supercell without the hole has it at -41.5674 eV. So the hole adds (-432.516) − (-436.496) + (-41.567) + 0.912 = -36.675 eV to the level's depth.

| Site | Depth (eV) | Hole taken from | What it adds (eV) | Sum (eV) |
| --- | --- | --- | --- | --- |
| O1 | 516.021 | O1 | -643.977 | -127.956 |
| Mg1 | 44.476 | Mg1 | -36.675 | 7.801 |

### Shifts

The mean of Li's sums in LiNO3, weighted by atoms, is 6.992 eV. So Li1's line lies at 7.064 − (6.992) = +0.07 eV from it. The column without the hole is the same difference of the depths alone, and the error bar is how much that changes in LAK.

| Element | Reference | Mean of its sums (eV) |
| --- | --- | --- |
| Li | LiNO3 | 6.992 |
| N | LiNO3 | -75.531 |
| O | LiNO3 | -125.511 |
| Mg | MgO | 7.801 |

| Line | Phase | Site | Atoms | Reference | Shift (eV) | That shell's level, without the hole (eV) | Own hole |
| --- | --- | --- | --- | --- | --- | --- | --- |
| Li 1s | F1-1 | Li1 | 2 | LiNO3 | +0.07 ± 0.10 | +0.36 | no |
| Li 1s | F1-1 | Li2 | 2 | LiNO3 | +0.04 ± 0.10 | +0.32 | yes |
| Li 1s | F1-1 | Li3 | 2 | LiNO3 | -0.22 ± 0.14 | +0.12 | yes |
| Li 1s | F1-1 | Li4 | 2 | LiNO3 | +1.71 ± 0.08 | +1.82 | yes |
| Li 1s | F1-1 | Li5 | 2 | LiNO3 | -0.05 ± 0.09 | +0.20 | no |
| Li 1s | F1-1 | Li6 | 2 | LiNO3 | +1.69 ± 0.08 | +1.80 | no |
| Li 1s | F1-1 | Li7 | 2 | LiNO3 | -0.22 ± 0.14 | +0.12 | no |
| Li 1s | F1-1 | Li8 | 2 | LiNO3 | -0.05 ± 0.09 | +0.20 | yes |
| Li 1s | Li2O | Li1 | 2 | LiNO3 | -0.80 ± 0.18 | -0.28 | yes |
| N 1s | F1-1 | N1 | 2 | LiNO3 | +0.87 ± 0.69 | +1.92 | yes |
| N 1s | F1-1 | N2 | 2 | LiNO3 | +0.88 ± 0.69 | +1.93 | no |
| N 1s | F1-1 | N3 | 2 | LiNO3 | +0.86 ± 0.69 | +1.91 | no |
| N 1s | F1-1 | N4 | 2 | LiNO3 | +0.87 ± 0.69 | +1.92 | no |
| O 1s | F1-1 | O1 | 2 | LiNO3 | +1.52 ± 0.70 | +1.81 | yes |
| O 1s | F1-1 | O2 | 2 | LiNO3 | -3.11 ± 0.70 | -2.61 | yes |
| O 1s | F1-1 | O3 | 2 | LiNO3 | +1.53 ± 0.70 | +1.82 | no |
| O 1s | F1-1 | O4 | 2 | LiNO3 | -3.09 ± 0.70 | -2.59 | no |
| O 1s | F1-1 | O5 | 2 | LiNO3 | +1.63 ± 0.69 | +1.94 | no |
| O 1s | F1-1 | O6 | 2 | LiNO3 | +1.61 ± 0.69 | +1.90 | no |
| O 1s | F1-1 | O7 | 2 | LiNO3 | +1.61 ± 0.69 | +1.91 | no |
| O 1s | F1-1 | O8 | 2 | LiNO3 | +1.61 ± 0.69 | +1.92 | no |
| O 1s | F1-1 | O9 | 2 | LiNO3 | +1.52 ± 0.70 | +1.81 | no |
| O 1s | F1-1 | O10 | 2 | LiNO3 | -3.09 ± 0.70 | -2.58 | no |
| O 1s | F1-1 | O11 | 2 | LiNO3 | +1.62 ± 0.69 | +1.92 | no |
| O 1s | F1-1 | O12 | 2 | LiNO3 | +1.60 ± 0.69 | +1.89 | no |
| O 1s | F1-1 | O13 | 2 | LiNO3 | -3.09 ± 0.70 | -2.59 | no |
| O 1s | F1-1 | O14 | 2 | LiNO3 | +1.60 ± 0.69 | +1.89 | no |
| O 1s | F1-1 | O15 | 2 | LiNO3 | +1.54 ± 0.70 | +1.83 | no |
| O 1s | F1-1 | O16 | 2 | LiNO3 | +1.63 ± 0.69 | +1.94 | yes |
| O 1s | Li2O | O1 | 1 | LiNO3 | -2.73 ± 0.07 | -2.44 | yes |
| O 1s | MgO | O1 | 1 | LiNO3 | -2.44 ± 0.11 | -2.24 | yes |
| Mg 2p | F1-1 | Mg1 | 2 | MgO | +0.02 ± 0.02 | +0.11 | yes |
| Mg 2p | F1-1 | Mg2 | 2 | MgO | +0.04 ± 0.01 | +0.13 | no |

Where a hole closes the gap in one of two crystals that are compared, that crystal's correction for images is added to the ± of that line's shifts and spacings, and where it does in both, the difference between their corrections is.

The spacing of two elements' lines needs no valence top, and no correction for images while both holes stay compact, so its change from a competing phase is the surer mark. Its error bar is how much the same change, taken from the depths alone, differs in LAK.

| Lines | Phase | Competing phase | Difference of the mean sums (eV) | The same in the competing phase (eV) | Change (eV) |
| --- | --- | --- | --- | --- | --- |
| N 1s − Li 1s | F1-1 | LiNO3 | -82.025 | -82.524 | +0.50 ± 0.67 |
| O 1s − Li 1s | F1-1 | LiNO3 | -132.459 | -132.503 | +0.04 ± 0.70 |
| O 1s − Li 1s | F1-1 | Li2O | -132.459 | -134.434 | +1.97 ± 0.81 |
| O 1s − N 1s | F1-1 | LiNO3 | -50.435 | -49.980 | -0.45 ± 0.66 |
| Mg 2p − O 1s | F1-1 | MgO | 132.929 | 135.757 | -2.83 ± 0.79 |

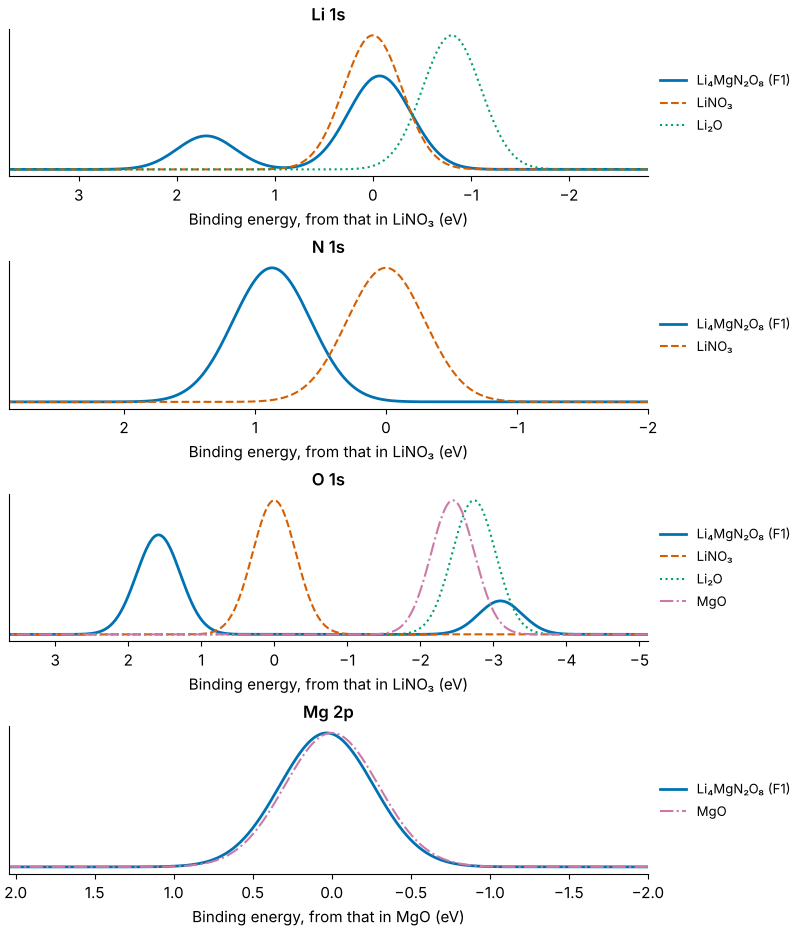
The core-level photoemission lines of Li4MgN2O8 (F1) and of its competing phases, with a core hole, in r²SCAN. Each crystal's energies are counted from its own valence top, or Fermi level if it has no gap, so unless both are metals, an offset between two crystals' lines includes the difference between those zeros. Each panel's zero is the mean line of the phase that its axis names. Lines are drawn 0.7 eV wide, without spin–orbit partners or satellites.


Each is the whole time from the start to the converged result. Like runs can differ several times over from one machine to another.

```
```

## Valence photoemission of Li4MgN2O8, polymorph F1

An X-ray ejects a valence electron from close to a nucleus, where its orbital is much as in the free atom. So the spectrum is the density of filled states, with each element's s, p, d and f parts weighted by that atomic shell's cross-section: I(E) = Σ (σ/s) × D(E), with s the share that is explained below. The weights fall at different rates as the photons harden, so two photon energies tell the orbitals apart.

The states are from r²SCAN, at a cutoff of 500 eV, on the structure that r²SCAN+rVV10 relaxed, and are repeated in LAK, a meta-GGA of another design, for an error bar. Their energies are Kohn–Sham levels, which put localised bands at too small a binding energy. Spin–orbit splitting, satellites, lifetimes and the angle of emission are left out. Spectra are broadened to 0.6 eV at half height.

A cross-section is for a whole electron, while D(E) counts only the part of each state that lies inside the atoms' spheres. So each cross-section is divided by the share of the free atom's orbital that lies inside the same sphere. That is rough where the share is small, as for a cation's empty outer shells.

Nothing bound by more than 34 eV is shown.

Ordering of polymorph F1: F1-1, P-1, 60 atoms, standing for orderings with 88% of the polymorph's weight at 300 K.

For reference, LiNO3, Li2O and MgO are relaxed in the same way and put through the same calculation. They made up the lowest mixture of competing phases at 0 K in the learned potential of the structure search. DFT may favour another mixture, so a sample that split could hold other phases, with other spectra.

The cross-sections are calculated for free atoms in their ground configurations, in the Hartree–Fock–Slater model, without relativity. For each electron of a shell l they are σ = (4π²αω/3)[l R(l − 1)² + (l + 1) R(l + 1)²]/(2l + 1), with R the radial dipole integral to the continuum. Each orbital is given the cross-section of the element's outermost shell of that kind. Where the filled s or p shell beneath is in the valence too, states within 6 eV of that deep band's peak are given the deep shell's cross-section instead. A d or f part with no such shell in the valence is mostly the neighbours' tails, and gets no weight.

| Shell | Level in the free atom (eV) | Barns per electron at 1.5 keV | Barns per electron at 6 keV | Radius set for the sphere (Å) | Share inside it |
| --- | --- | --- | --- | --- | --- |
| Li 2s | -5.5 | 10.7 | 0.123 | 1.28 | 0.203 |
| Li 2p | -3.5 | 0.0302 | 0.0000921 | 1.28 | 0.132 |
| N 2s | -23.1 | 576 | 10.3 | 0.85 | 0.757 |
| N 2p | -11.5 | 28.1 | 0.124 | 0.85 | 0.681 |
| O 2s | -29.2 | 934 | 18.3 | 0.85 | 0.85 |
| O 2p | -14.2 | 63.5 | 0.31 | 0.85 | 0.778 |
| Mg 3s | -6.9 | 190 | 5.1 | 1.41 | 0.42 |
| Mg 3p | -3.6 | 13.9 | 0.0991 | 1.41 | 0.15 |

### Li4MgN2O8, polymorph F1, ordering F1-1

In r²SCAN, on a 5×4×3 mesh, the highest filled level is at 2.3809 eV. The settings and the last cycles are below, and then, as a sample of VASP's projections, those of the highest filled band at the first k-point. The atoms are 16 Li, 8 N, 32 O, 4 Mg, in that order.

```
ENCUT = 500
ISMEAR = 0
SIGMA = 0.03
METAGGA = R2SCAN
LORBIT = 1
RWIGS = 1.28 0.85 0.85 1.41

       N       E                     dE             d eps       ncg     rms          rms(c)
DAV:   7    -0.434760016698E+03    0.26948E-03   -0.72882E-04 16928   0.103E-01    0.303E-02
DAV:   8    -0.434759961876E+03    0.54822E-04   -0.10966E-04 11216   0.470E-02
   1 F= -.43475996E+03 E0= -.43475996E+03  d E =-.255794E-22

band   144 # energy    2.38094055 # occ.  2.00000000
ion      s     py     pz     px    dxy    dyz    dz2    dxz  x2-y2    tot
    1  0.000  0.000  0.000  0.005  0.000  0.000  0.000  0.003  0.000  0.008
    2  0.000  0.000  0.000  0.004  0.000  0.000  0.000  0.003  0.000  0.008
    3  0.000  0.000  0.000  0.002  0.000  0.000  0.000  0.003  0.000  0.006
    4  0.000  0.000  0.000  0.000  0.000  0.000  0.000  0.000  0.000  0.000
    5  0.000  0.000  0.000  0.002  0.000  0.000  0.000  0.003  0.000  0.006
    6  0.000  0.000  0.000  0.009  0.000  0.000  0.000  0.004  0.000  0.014
    7  0.000  0.000  0.000  0.009  0.000  0.000  0.000  0.004  0.000  0.014
    8  0.000  0.000  0.000  0.000  0.000  0.000  0.000  0.000  0.000  0.000
    9  0.000  0.000  0.000  0.004  0.000  0.000  0.000  0.003  0.000  0.008
   10  0.000  0.000  0.000  0.005  0.000  0.000  0.000  0.003  0.000  0.008
   11  0.000  0.000  0.000  0.003  0.000  0.000  0.000  0.003  0.000  0.006
   12  0.000  0.000  0.000  0.000  0.000  0.000  0.000  0.000  0.000  0.000
   13  0.000  0.000  0.000  0.003  0.000  0.000  0.000  0.003  0.000  0.006
   14  0.000  0.000  0.000  0.008  0.000  0.000  0.000  0.004  0.000  0.013
   15  0.000  0.000  0.000  0.008  0.000  0.000  0.000  0.004  0.000  0.013
   16  0.000  0.000  0.000  0.000  0.000  0.000  0.000  0.000  0.000  0.000
   17  0.000  0.000  0.000  0.000  0.000  0.000  0.000  0.000  0.000  0.000
   18  0.000  0.000  0.000  0.000  0.000  0.000  0.000  0.000  0.000  0.000
   19  0.000  0.000  0.000  0.000  0.000  0.000  0.000  0.000  0.000  0.000
   20  0.000  0.000  0.000  0.000  0.000  0.000  0.000  0.000  0.000  0.000
   21  0.000  0.000  0.000  0.000  0.000  0.000  0.000  0.000  0.000  0.000
   22  0.000  0.000  0.000  0.000  0.000  0.000  0.000  0.000  0.000  0.000
   23  0.000  0.000  0.000  0.000  0.000  0.000  0.000  0.000  0.000  0.000
   24  0.000  0.000  0.000  0.000  0.000  0.000  0.000  0.000  0.000  0.000
   25  0.000  0.000  0.000  0.000  0.000  0.000  0.000  0.000  0.000  0.000
   26  0.000  0.000  0.001  0.087  0.000  0.000  0.000  0.000  0.000  0.088
   27  0.000  0.000  0.000  0.000  0.000  0.000  0.000  0.000  0.000  0.000
   28  0.000  0.000  0.000  0.083  0.000  0.000  0.000  0.000  0.000  0.083
   29  0.000  0.000  0.000  0.000  0.000  0.000  0.000  0.000  0.000  0.000
   30  0.000  0.000  0.000  0.000  0.000  0.000  0.000  0.000  0.000  0.000
   31  0.000  0.000  0.000  0.000  0.000  0.000  0.000  0.000  0.000  0.000
   32  0.000  0.000  0.000  0.000  0.000  0.000  0.000  0.000  0.000  0.000
   33  0.000  0.000  0.000  0.000  0.000  0.000  0.000  0.000  0.000  0.000
   34  0.000  0.000  0.000  0.084  0.000  0.000  0.000  0.000  0.000  0.084
   35  0.000  0.000  0.000  0.000  0.000  0.000  0.000  0.000  0.000  0.000
   36  0.000  0.000  0.001  0.087  0.000  0.000  0.000  0.000  0.000  0.088
   37  0.000  0.000  0.000  0.000  0.000  0.000  0.000  0.000  0.000  0.000
   38  0.000  0.000  0.000  0.000  0.000  0.000  0.000  0.000  0.000  0.000
   39  0.000  0.000  0.000  0.000  0.000  0.000  0.000  0.000  0.000  0.000
   40  0.000  0.000  0.000  0.000  0.000  0.000  0.000  0.000  0.000  0.000
   41  0.000  0.000  0.000  0.000  0.000  0.000  0.000  0.000  0.000  0.000
   42  0.000  0.000  0.000  0.083  0.000  0.000  0.000  0.000  0.000  0.084
   43  0.000  0.000  0.000  0.000  0.000  0.000  0.000  0.000  0.000  0.000
   44  0.000  0.000  0.000  0.084  0.000  0.000  0.000  0.000  0.000  0.084
   45  0.000  0.000  0.000  0.000  0.000  0.000  0.000  0.000  0.000  0.000
   46  0.000  0.000  0.000  0.000  0.000  0.000  0.000  0.000  0.000  0.000
   47  0.000  0.000  0.000  0.000  0.000  0.000  0.000  0.000  0.000  0.000
   48  0.000  0.000  0.000  0.000  0.000  0.000  0.000  0.000  0.000  0.000
   49  0.000  0.000  0.000  0.000  0.000  0.000  0.000  0.000  0.000  0.000
   50  0.000  0.000  0.000  0.083  0.000  0.000  0.000  0.000  0.000  0.083
   51  0.000  0.000  0.000  0.000  0.000  0.000  0.000  0.000  0.000  0.000
   52  0.000  0.000  0.000  0.083  0.000  0.000  0.000  0.000  0.000  0.084
   53  0.000  0.000  0.000  0.000  0.000  0.000  0.000  0.000  0.000  0.000
   54  0.000  0.000  0.000  0.000  0.000  0.000  0.000  0.000  0.000  0.000
   55  0.000  0.000  0.000  0.000  0.000  0.000  0.000  0.000  0.000  0.000
   56  0.000  0.000  0.000  0.000  0.000  0.000  0.000  0.000  0.000  0.000
   57  0.000  0.000  0.000  0.001  0.000  0.000  0.000  0.009  0.000  0.011
   58  0.000  0.000  0.000  0.001  0.000  0.000  0.000  0.009  0.000  0.010
   59  0.000  0.000  0.000  0.001  0.000  0.000  0.000  0.009  0.000  0.010
   60  0.000  0.000  0.000  0.001  0.000  0.000  0.000  0.009  0.000  0.011
tot    0.000  0.003  0.004  0.744  0.000  0.001  0.000  0.079  0.000  0.832
```

In LAK, on a 5×4×3 mesh, the highest filled level is at 2.4541 eV. The settings and the last cycles are below, and then, as a sample of VASP's projections, those of the highest filled band at the first k-point. The atoms are 16 Li, 8 N, 32 O, 4 Mg, in that order.

```
ENCUT = 500
ISMEAR = 0
SIGMA = 0.03
METAGGA = LAK
LORBIT = 1
RWIGS = 1.28 0.85 0.85 1.41

       N       E                     dE             d eps       ncg     rms          rms(c)
DAV:   8    -0.375486333511E+03    0.68702E-04   -0.19893E-04 12304   0.822E-02    0.199E-02
DAV:   9    -0.375486370594E+03   -0.37083E-04   -0.46265E-05  9544   0.344E-02
   1 F= -.37548637E+03 E0= -.37548637E+03  d E =-.564964E-40

band   144 # energy    2.45405504 # occ.  2.00000000
ion      s     py     pz     px    dxy    dyz    dz2    dxz  x2-y2    tot
    1  0.000  0.000  0.000  0.005  0.000  0.000  0.000  0.003  0.000  0.008
    2  0.000  0.000  0.000  0.005  0.000  0.000  0.000  0.003  0.000  0.008
    3  0.000  0.000  0.000  0.003  0.000  0.000  0.000  0.003  0.000  0.006
    4  0.000  0.000  0.000  0.000  0.000  0.000  0.000  0.000  0.000  0.000
    5  0.000  0.000  0.000  0.003  0.000  0.000  0.000  0.003  0.000  0.006
    6  0.000  0.000  0.000  0.009  0.000  0.000  0.000  0.004  0.000  0.014
    7  0.000  0.000  0.000  0.009  0.000  0.000  0.000  0.004  0.000  0.014
    8  0.000  0.000  0.000  0.000  0.000  0.000  0.000  0.000  0.000  0.000
    9  0.000  0.000  0.000  0.005  0.000  0.000  0.000  0.003  0.000  0.008
   10  0.000  0.000  0.000  0.005  0.000  0.000  0.000  0.003  0.000  0.008
   11  0.000  0.000  0.000  0.003  0.000  0.000  0.000  0.003  0.000  0.006
   12  0.000  0.000  0.000  0.000  0.000  0.000  0.000  0.000  0.000  0.000
   13  0.000  0.000  0.000  0.003  0.000  0.000  0.000  0.003  0.000  0.006
   14  0.000  0.000  0.000  0.008  0.000  0.000  0.000  0.004  0.000  0.013
   15  0.000  0.000  0.000  0.008  0.000  0.000  0.000  0.004  0.000  0.013
   16  0.000  0.000  0.000  0.000  0.000  0.000  0.000  0.000  0.000  0.000
   17  0.000  0.000  0.000  0.000  0.000  0.000  0.000  0.000  0.000  0.000
   18  0.000  0.000  0.000  0.000  0.000  0.000  0.000  0.000  0.000  0.000
   19  0.000  0.000  0.000  0.000  0.000  0.000  0.000  0.000  0.000  0.000
   20  0.000  0.000  0.000  0.000  0.000  0.000  0.000  0.000  0.000  0.000
   21  0.000  0.000  0.000  0.000  0.000  0.000  0.000  0.000  0.000  0.000
   22  0.000  0.000  0.000  0.000  0.000  0.000  0.000  0.000  0.000  0.000
   23  0.000  0.000  0.000  0.000  0.000  0.000  0.000  0.000  0.000  0.000
   24  0.000  0.000  0.000  0.000  0.000  0.000  0.000  0.000  0.000  0.000
   25  0.000  0.000  0.000  0.000  0.000  0.000  0.000  0.000  0.000  0.000
   26  0.000  0.000  0.001  0.087  0.000  0.000  0.000  0.000  0.000  0.087
   27  0.000  0.000  0.000  0.000  0.000  0.000  0.000  0.000  0.000  0.000
   28  0.000  0.000  0.000  0.083  0.000  0.000  0.000  0.000  0.000  0.083
   29  0.000  0.000  0.000  0.000  0.000  0.000  0.000  0.000  0.000  0.000
   30  0.000  0.000  0.000  0.000  0.000  0.000  0.000  0.000  0.000  0.000
   31  0.000  0.000  0.000  0.000  0.000  0.000  0.000  0.000  0.000  0.000
   32  0.000  0.000  0.000  0.000  0.000  0.000  0.000  0.000  0.000  0.000
   33  0.000  0.000  0.000  0.000  0.000  0.000  0.000  0.000  0.000  0.000
   34  0.000  0.000  0.000  0.083  0.000  0.000  0.000  0.000  0.000  0.084
   35  0.000  0.000  0.000  0.000  0.000  0.000  0.000  0.000  0.000  0.000
   36  0.000  0.000  0.001  0.087  0.000  0.000  0.000  0.000  0.000  0.087
   37  0.000  0.000  0.000  0.000  0.000  0.000  0.000  0.000  0.000  0.000
   38  0.000  0.000  0.000  0.000  0.000  0.000  0.000  0.000  0.000  0.000
   39  0.000  0.000  0.000  0.000  0.000  0.000  0.000  0.000  0.000  0.000
   40  0.000  0.000  0.000  0.000  0.000  0.000  0.000  0.000  0.000  0.000
   41  0.000  0.000  0.000  0.000  0.000  0.000  0.000  0.000  0.000  0.000
   42  0.000  0.000  0.000  0.083  0.000  0.000  0.000  0.000  0.000  0.083
   43  0.000  0.000  0.000  0.000  0.000  0.000  0.000  0.000  0.000  0.000
   44  0.000  0.000  0.000  0.083  0.000  0.000  0.000  0.000  0.000  0.084
   45  0.000  0.000  0.000  0.000  0.000  0.000  0.000  0.000  0.000  0.000
   46  0.000  0.000  0.000  0.000  0.000  0.000  0.000  0.000  0.000  0.000
   47  0.000  0.000  0.000  0.000  0.000  0.000  0.000  0.000  0.000  0.000
   48  0.000  0.000  0.000  0.000  0.000  0.000  0.000  0.000  0.000  0.000
   49  0.000  0.000  0.000  0.000  0.000  0.000  0.000  0.000  0.000  0.000
   50  0.000  0.000  0.000  0.083  0.000  0.000  0.000  0.000  0.000  0.083
   51  0.000  0.000  0.000  0.000  0.000  0.000  0.000  0.000  0.000  0.000
   52  0.000  0.000  0.000  0.083  0.000  0.000  0.000  0.000  0.000  0.083
   53  0.000  0.000  0.000  0.000  0.000  0.000  0.000  0.000  0.000  0.000
   54  0.000  0.000  0.000  0.000  0.000  0.000  0.000  0.000  0.000  0.000
   55  0.000  0.000  0.000  0.000  0.000  0.000  0.000  0.000  0.000  0.000
   56  0.000  0.000  0.000  0.000  0.000  0.000  0.000  0.000  0.000  0.000
   57  0.000  0.000  0.000  0.001  0.000  0.000  0.000  0.009  0.000  0.011
   58  0.000  0.000  0.000  0.001  0.000  0.000  0.000  0.009  0.000  0.010
   59  0.000  0.000  0.000  0.001  0.000  0.000  0.000  0.009  0.000  0.010
   60  0.000  0.000  0.000  0.001  0.000  0.000  0.000  0.009  0.000  0.011
tot    0.000  0.003  0.004  0.743  0.000  0.001  0.000  0.080  0.000  0.831
```

The filled states of r²SCAN, per eV and atom, summed from VASP's projections with a Gaussian of standard deviation 0.15 eV, and the two spectra in barns per eV and atom, are below. Rows with next to no filled states are left out.

| Binding energy (eV) | Li s | Li p | Li d | N s | N p | N d | O s | O p | O d | Mg s | Mg p | Mg d | At 1.5 keV | At 6 keV |
| --- | --- | --- | --- | --- | --- | --- | --- | --- | --- | --- | --- | --- | --- | --- |
| -0.2 | 0.000 | 0.001 | 0.000 | 0.000 | 0.000 | 0.000 | 0.000 | 0.008 | 0.000 | 0.000 | 0.000 | 0.000 | 3.17 | 0.0174 |
| 0.0 | 0.001 | 0.005 | 0.004 | 0.000 | 0.000 | 0.000 | 0.000 | 0.068 | 0.000 | 0.000 | 0.002 | 0.003 | 10 | 0.056 |
| 0.2 | 0.004 | 0.018 | 0.011 | 0.000 | 0.000 | 0.000 | 0.000 | 0.247 | 0.000 | 0.001 | 0.008 | 0.011 | 20.5 | 0.117 |
| 0.4 | 0.008 | 0.030 | 0.016 | 0.000 | 0.001 | 0.000 | 0.001 | 0.395 | 0.000 | 0.002 | 0.014 | 0.019 | 28.3 | 0.166 |
| 0.6 | 0.009 | 0.030 | 0.013 | 0.000 | 0.001 | 0.000 | 0.001 | 0.353 | 0.000 | 0.002 | 0.014 | 0.018 | 27.6 | 0.165 |
| 0.8 | 0.006 | 0.018 | 0.007 | 0.000 | 0.001 | 0.000 | 0.000 | 0.192 | 0.000 | 0.001 | 0.010 | 0.009 | 21.1 | 0.13 |
| 1.0 | 0.005 | 0.013 | 0.004 | 0.000 | 0.000 | 0.000 | 0.000 | 0.135 | 0.000 | 0.001 | 0.010 | 0.006 | 16.1 | 0.105 |
| 1.2 | 0.007 | 0.014 | 0.004 | 0.000 | 0.000 | 0.000 | 0.001 | 0.142 | 0.000 | 0.002 | 0.012 | 0.006 | 14.8 | 0.106 |
| 1.4 | 0.009 | 0.013 | 0.004 | 0.000 | 0.000 | 0.000 | 0.001 | 0.140 | 0.000 | 0.003 | 0.012 | 0.005 | 15.6 | 0.121 |
| 1.6 | 0.009 | 0.011 | 0.004 | 0.000 | 0.000 | 0.000 | 0.001 | 0.141 | 0.000 | 0.003 | 0.012 | 0.004 | 18.5 | 0.15 |
| 1.8 | 0.009 | 0.011 | 0.004 | 0.000 | 0.001 | 0.000 | 0.001 | 0.210 | 0.000 | 0.005 | 0.013 | 0.004 | 25.1 | 0.212 |
| 2.0 | 0.009 | 0.014 | 0.007 | 0.000 | 0.001 | 0.000 | 0.002 | 0.349 | 0.000 | 0.010 | 0.013 | 0.003 | 34.2 | 0.31 |
| 2.2 | 0.009 | 0.018 | 0.007 | 0.000 | 0.001 | 0.001 | 0.002 | 0.406 | 0.000 | 0.019 | 0.010 | 0.004 | 39.8 | 0.398 |
| 2.4 | 0.009 | 0.022 | 0.006 | 0.000 | 0.001 | 0.001 | 0.002 | 0.352 | 0.000 | 0.024 | 0.009 | 0.003 | 36.3 | 0.398 |
| 2.6 | 0.006 | 0.015 | 0.003 | 0.000 | 0.000 | 0.001 | 0.002 | 0.168 | 0.000 | 0.016 | 0.006 | 0.002 | 24.7 | 0.287 |
| 2.8 | 0.001 | 0.003 | 0.001 | 0.000 | 0.000 | 0.001 | 0.000 | 0.043 | 0.000 | 0.003 | 0.001 | 0.000 | 14.7 | 0.154 |
| 3.0 | 0.000 | 0.001 | 0.001 | 0.000 | 0.000 | 0.003 | 0.000 | 0.107 | 0.000 | 0.000 | 0.000 | 0.000 | 15.7 | 0.106 |
| 3.2 | 0.001 | 0.004 | 0.003 | 0.000 | 0.001 | 0.009 | 0.000 | 0.311 | 0.000 | 0.000 | 0.000 | 0.000 | 26.2 | 0.146 |
| 3.4 | 0.002 | 0.006 | 0.004 | 0.000 | 0.003 | 0.016 | 0.001 | 0.514 | 0.000 | 0.001 | 0.001 | 0.000 | 36.9 | 0.205 |
| 3.6 | 0.003 | 0.008 | 0.004 | 0.000 | 0.003 | 0.017 | 0.001 | 0.516 | 0.000 | 0.002 | 0.001 | 0.000 | 40.3 | 0.229 |
| 3.8 | 0.003 | 0.010 | 0.004 | 0.000 | 0.003 | 0.015 | 0.001 | 0.412 | 0.000 | 0.001 | 0.001 | 0.000 | 37.3 | 0.217 |
| 4.0 | 0.004 | 0.012 | 0.004 | 0.000 | 0.004 | 0.015 | 0.001 | 0.373 | 0.000 | 0.001 | 0.001 | 0.000 | 33.4 | 0.196 |
| 4.2 | 0.005 | 0.013 | 0.003 | 0.000 | 0.004 | 0.014 | 0.001 | 0.342 | 0.000 | 0.001 | 0.001 | 0.000 | 30.5 | 0.183 |
| 4.4 | 0.007 | 0.010 | 0.002 | 0.000 | 0.004 | 0.012 | 0.002 | 0.290 | 0.000 | 0.000 | 0.000 | 0.000 | 29.1 | 0.18 |
| 4.6 | 0.011 | 0.012 | 0.003 | 0.000 | 0.004 | 0.016 | 0.002 | 0.348 | 0.000 | 0.001 | 0.001 | 0.000 | 27.5 | 0.174 |
| 4.8 | 0.010 | 0.011 | 0.002 | 0.000 | 0.003 | 0.013 | 0.002 | 0.279 | 0.000 | 0.001 | 0.000 | 0.000 | 21.2 | 0.135 |
| 5.0 | 0.003 | 0.003 | 0.000 | 0.000 | 0.001 | 0.004 | 0.000 | 0.076 | 0.000 | 0.000 | 0.000 | 0.000 | 11.1 | 0.0704 |
| 5.2 | 0.000 | 0.000 | 0.000 | 0.000 | 0.000 | 0.000 | 0.000 | 0.006 | 0.000 | 0.000 | 0.000 | 0.000 | 3.59 | 0.0227 |
| 8.6 | 0.000 | 0.000 | 0.000 | 0.000 | 0.001 | 0.000 | 0.000 | 0.001 | 0.000 | 0.000 | 0.000 | 0.000 | 4.22 | 0.0623 |
| 8.8 | 0.000 | 0.000 | 0.000 | 0.000 | 0.014 | 0.000 | 0.002 | 0.015 | 0.001 | 0.000 | 0.000 | 0.000 | 19.9 | 0.304 |
| 9.0 | 0.000 | 0.002 | 0.001 | 0.000 | 0.079 | 0.000 | 0.025 | 0.106 | 0.004 | 0.000 | 0.000 | 0.000 | 58.5 | 0.91 |
| 9.2 | 0.001 | 0.007 | 0.005 | 0.000 | 0.189 | 0.000 | 0.089 | 0.315 | 0.010 | 0.000 | 0.000 | 0.000 | 107 | 1.69 |
| 9.4 | 0.002 | 0.010 | 0.005 | 0.001 | 0.217 | 0.000 | 0.113 | 0.388 | 0.011 | 0.000 | 0.000 | 0.000 | 128 | 2.01 |
| 9.6 | 0.003 | 0.008 | 0.003 | 0.000 | 0.159 | 0.000 | 0.069 | 0.263 | 0.008 | 0.000 | 0.000 | 0.000 | 107 | 1.68 |
| 9.8 | 0.004 | 0.006 | 0.002 | 0.001 | 0.114 | 0.000 | 0.043 | 0.178 | 0.005 | 0.000 | 0.000 | 0.000 | 73 | 1.12 |
| 10.0 | 0.004 | 0.004 | 0.001 | 0.001 | 0.084 | 0.000 | 0.025 | 0.120 | 0.004 | 0.000 | 0.000 | 0.000 | 45.5 | 0.672 |
| 10.2 | 0.002 | 0.002 | 0.000 | 0.001 | 0.075 | 0.000 | 0.011 | 0.083 | 0.003 | 0.000 | 0.000 | 0.000 | 26.7 | 0.363 |
| 10.4 | 0.000 | 0.001 | 0.000 | 0.000 | 0.073 | 0.000 | 0.004 | 0.066 | 0.003 | 0.000 | 0.000 | 0.000 | 14.8 | 0.173 |
| 10.6 | 0.000 | 0.001 | 0.000 | 0.000 | 0.043 | 0.000 | 0.001 | 0.038 | 0.002 | 0.000 | 0.000 | 0.000 | 7.44 | 0.074 |
| 10.8 | 0.000 | 0.000 | 0.000 | 0.000 | 0.008 | 0.000 | 0.000 | 0.007 | 0.000 | 0.000 | 0.000 | 0.000 | 2.97 | 0.0268 |
| 11.0 | 0.000 | 0.000 | 0.000 | 0.000 | 0.000 | 0.000 | 0.000 | 0.000 | 0.000 | 0.000 | 0.000 | 0.000 | 1.55 | 0.021 |
| 11.4 | 0.000 | 0.000 | 0.000 | 0.002 | 0.000 | 0.000 | 0.004 | 0.003 | 0.000 | 0.000 | 0.000 | 0.000 | 32 | 0.593 |
| 11.6 | 0.000 | 0.002 | 0.001 | 0.022 | 0.000 | 0.000 | 0.046 | 0.035 | 0.001 | 0.000 | 0.000 | 0.000 | 88.4 | 1.64 |
| 11.8 | 0.002 | 0.005 | 0.003 | 0.062 | 0.001 | 0.000 | 0.128 | 0.098 | 0.004 | 0.000 | 0.000 | 0.000 | 148 | 2.75 |
| 12.0 | 0.002 | 0.006 | 0.002 | 0.062 | 0.002 | 0.000 | 0.127 | 0.100 | 0.004 | 0.000 | 0.000 | 0.000 | 162 | 3 |
| 12.2 | 0.003 | 0.004 | 0.001 | 0.041 | 0.001 | 0.000 | 0.082 | 0.067 | 0.002 | 0.000 | 0.000 | 0.000 | 126 | 2.33 |
| 12.4 | 0.003 | 0.002 | 0.000 | 0.023 | 0.001 | 0.000 | 0.043 | 0.037 | 0.001 | 0.000 | 0.000 | 0.000 | 75 | 1.38 |
| 12.6 | 0.001 | 0.000 | 0.000 | 0.007 | 0.000 | 0.000 | 0.013 | 0.012 | 0.000 | 0.000 | 0.000 | 0.000 | 33.9 | 0.625 |
| 12.8 | 0.000 | 0.000 | 0.000 | 0.001 | 0.000 | 0.000 | 0.001 | 0.001 | 0.000 | 0.000 | 0.000 | 0.000 | 10.7 | 0.198 |
| 15.6 | 0.000 | 0.000 | 0.000 | 0.000 | 0.000 | 0.000 | 0.002 | 0.000 | 0.000 | 0.000 | 0.000 | 0.000 | 32.3 | 0.63 |
| 15.8 | 0.001 | 0.002 | 0.001 | 0.000 | 0.000 | 0.000 | 0.048 | 0.000 | 0.000 | 0.000 | 0.002 | 0.002 | 111 | 2.17 |
| 16.0 | 0.004 | 0.009 | 0.005 | 0.000 | 0.000 | 0.000 | 0.254 | 0.000 | 0.000 | 0.001 | 0.009 | 0.008 | 221 | 4.31 |
| 16.2 | 0.005 | 0.012 | 0.006 | 0.000 | 0.000 | 0.000 | 0.321 | 0.000 | 0.000 | 0.003 | 0.013 | 0.008 | 266 | 5.2 |
| 16.4 | 0.004 | 0.006 | 0.003 | 0.000 | 0.000 | 0.000 | 0.182 | 0.000 | 0.000 | 0.007 | 0.006 | 0.002 | 216 | 4.22 |
| 16.6 | 0.003 | 0.004 | 0.001 | 0.000 | 0.000 | 0.000 | 0.115 | 0.000 | 0.000 | 0.008 | 0.002 | 0.001 | 132 | 2.59 |
| 16.8 | 0.001 | 0.001 | 0.000 | 0.000 | 0.000 | 0.000 | 0.035 | 0.000 | 0.000 | 0.003 | 0.000 | 0.000 | 61.8 | 1.22 |
| 17.0 | 0.000 | 0.000 | 0.000 | 0.000 | 0.000 | 0.000 | 0.003 | 0.000 | 0.000 | 0.000 | 0.000 | 0.000 | 19.8 | 0.39 |
| 22.4 | 0.000 | 0.000 | 0.000 | 0.000 | 0.000 | 0.000 | 0.001 | 0.000 | 0.000 | 0.000 | 0.000 | 0.000 | 36.1 | 0.694 |
| 22.6 | 0.000 | 0.000 | 0.000 | 0.000 | 0.013 | 0.001 | 0.034 | 0.004 | 0.000 | 0.000 | 0.000 | 0.000 | 156 | 2.99 |
| 22.8 | 0.000 | 0.001 | 0.001 | 0.000 | 0.122 | 0.008 | 0.332 | 0.036 | 0.004 | 0.000 | 0.000 | 0.000 | 381 | 7.32 |
| 23.0 | 0.001 | 0.003 | 0.001 | 0.000 | 0.267 | 0.017 | 0.721 | 0.079 | 0.008 | 0.000 | 0.000 | 0.000 | 538 | 10.3 |
| 23.2 | 0.001 | 0.002 | 0.001 | 0.000 | 0.172 | 0.011 | 0.459 | 0.051 | 0.005 | 0.000 | 0.000 | 0.000 | 444 | 8.53 |
| 23.4 | 0.000 | 0.000 | 0.000 | 0.000 | 0.035 | 0.002 | 0.093 | 0.010 | 0.001 | 0.000 | 0.000 | 0.000 | 217 | 4.16 |
| 23.6 | 0.000 | 0.000 | 0.000 | 0.000 | 0.002 | 0.000 | 0.005 | 0.001 | 0.000 | 0.000 | 0.000 | 0.000 | 62.5 | 1.2 |
| 28.4 | 0.000 | 0.000 | 0.000 | 0.004 | 0.000 | 0.000 | 0.003 | 0.001 | 0.000 | 0.000 | 0.000 | 0.000 | 58.6 | 1.09 |
| 28.6 | 0.000 | 0.000 | 0.000 | 0.066 | 0.000 | 0.001 | 0.060 | 0.017 | 0.002 | 0.000 | 0.000 | 0.000 | 174 | 3.25 |
| 28.8 | 0.000 | 0.001 | 0.000 | 0.245 | 0.000 | 0.004 | 0.222 | 0.063 | 0.008 | 0.000 | 0.000 | 0.000 | 291 | 5.43 |
| 29.0 | 0.000 | 0.001 | 0.000 | 0.208 | 0.000 | 0.004 | 0.189 | 0.053 | 0.007 | 0.000 | 0.000 | 0.000 | 274 | 5.1 |
| 29.2 | 0.000 | 0.000 | 0.000 | 0.041 | 0.000 | 0.001 | 0.037 | 0.010 | 0.001 | 0.000 | 0.000 | 0.000 | 145 | 2.7 |
| 29.4 | 0.000 | 0.000 | 0.000 | 0.002 | 0.000 | 0.000 | 0.002 | 0.000 | 0.000 | 0.000 | 0.000 | 0.000 | 43.1 | 0.804 |

The peaks at 1.5 keV are below. A peak's place in LAK is the energy that has the same share of the electrons above it.

| Phase | Binding energy (eV) | In LAK (eV) | Height (b/eV per atom) | Made of |
| --- | --- | --- | --- | --- |
| F1-1 | 0.5 ± <0.1 | 0.5 | 29.1 | O p 90% |
| F1-1 | 2.2 ± <0.1 | 2.2 | 39.8 | O p 72%, Mg s 19% |
| F1-1 | 3.6 ± 0.1 | 3.7 | 40.3 | O p 95% |
| F1-1 | 9.4 ± 0.2 | 9.6 | 128 | O s 74%, O p 20% |
| F1-1 | 11.9 ± 0.3 | 12.2 | 163 | O s 72%, N s 24% |
| F1-1 | 16.2 ± 0.5 | 16.7 | 266 | O s 99% |
| F1-1 | 23.0 ± 0.5 | 23.5 | 538 | O s 98% |
| F1-1 | 28.9 ± 0.5 | 29.4 | 303 | O s 56%, N s 43% |

### LiNO3, a competing phase

In r²SCAN, on a 8×7×6 mesh, the highest filled level is at 1.3753 eV. The settings and the last cycles are below, and then, as a sample of VASP's projections, those of the highest filled band at the first k-point. The atoms are 2 Li, 2 N, 6 O, in that order.

```
ENCUT = 500
ISMEAR = 0
SIGMA = 0.03
METAGGA = R2SCAN
LORBIT = 1
RWIGS = 1.28 0.85 0.85

       N       E                     dE             d eps       ncg     rms          rms(c)
DAV:   8    -0.730502092226E+02   -0.25008E-04   -0.19062E-06  9168   0.156E-02    0.133E-03
DAV:   9    -0.730502061612E+02    0.30614E-05   -0.41416E-07  8056   0.100E-02
   1 F= -.73050206E+02 E0= -.73050206E+02  d E =-.962482E-19

band    26 # energy    0.56588192 # occ.  2.00000000
ion      s     py     pz     px    dxy    dyz    dz2    dxz  x2-y2    tot
    1  0.000  0.000  0.023  0.000  0.000  0.000  0.000  0.000  0.000  0.023
    2  0.000  0.000  0.023  0.000  0.000  0.000  0.000  0.000  0.000  0.023
    3  0.000  0.000  0.003  0.000  0.000  0.000  0.000  0.000  0.000  0.003
    4  0.000  0.000  0.003  0.000  0.000  0.000  0.000  0.000  0.000  0.003
    5  0.000  0.029  0.001  0.087  0.000  0.000  0.000  0.000  0.000  0.117
    6  0.000  0.116  0.001  0.000  0.000  0.000  0.000  0.000  0.000  0.117
    7  0.000  0.029  0.000  0.086  0.000  0.000  0.000  0.000  0.000  0.115
    8  0.000  0.029  0.001  0.087  0.000  0.000  0.000  0.000  0.000  0.117
    9  0.000  0.116  0.001  0.000  0.000  0.000  0.000  0.000  0.000  0.117
   10  0.000  0.029  0.000  0.086  0.000  0.000  0.000  0.000  0.000  0.115
tot    0.000  0.347  0.055  0.346  0.000  0.000  0.000  0.000  0.000  0.749
```

In LAK, on a 8×7×6 mesh, the highest filled level is at 1.3822 eV. The settings and the last cycles are below, and then, as a sample of VASP's projections, those of the highest filled band at the first k-point. The atoms are 2 Li, 2 N, 6 O, in that order.

```
ENCUT = 500
ISMEAR = 0
SIGMA = 0.03
METAGGA = LAK
LORBIT = 1
RWIGS = 1.28 0.85 0.85

       N       E                     dE             d eps       ncg     rms          rms(c)
DAV:  11    -0.641112697666E+02   -0.17841E-03   -0.20337E-04 13219   0.144E-01    0.999E-03
DAV:  12    -0.641112640853E+02    0.56813E-05   -0.44415E-06 11573   0.232E-02
   1 F= -.64111264E+02 E0= -.64111264E+02  d E =-.285554E-30

band    26 # energy    0.57379602 # occ.  2.00000000
ion      s     py     pz     px    dxy    dyz    dz2    dxz  x2-y2    tot
    1  0.000  0.001  0.000  0.000  0.000  0.000  0.000  0.000  0.000  0.001
    2  0.000  0.000  0.000  0.001  0.000  0.000  0.000  0.000  0.000  0.001
    3  0.000  0.001  0.000  0.000  0.007  0.001  0.000  0.004  0.002  0.014
    4  0.000  0.001  0.000  0.000  0.007  0.001  0.000  0.004  0.002  0.014
    5  0.000  0.040  0.095  0.039  0.000  0.000  0.000  0.000  0.000  0.174
    6  0.000  0.080  0.102  0.004  0.000  0.000  0.000  0.000  0.000  0.187
    7  0.000  0.016  0.000  0.004  0.000  0.000  0.000  0.000  0.000  0.020
    8  0.000  0.040  0.095  0.039  0.000  0.000  0.000  0.000  0.000  0.174
    9  0.000  0.080  0.102  0.004  0.000  0.000  0.000  0.000  0.000  0.187
   10  0.000  0.016  0.000  0.004  0.000  0.000  0.000  0.000  0.000  0.020
tot    0.000  0.274  0.394  0.096  0.014  0.002  0.000  0.008  0.004  0.792
```

The filled states of r²SCAN, per eV and atom, summed from VASP's projections with a Gaussian of standard deviation 0.15 eV, and the two spectra in barns per eV and atom, are below. Rows with next to no filled states are left out.

| Binding energy (eV) | Li s | Li p | Li d | N s | N p | N d | O s | O p | O d | At 1.5 keV | At 6 keV |
| --- | --- | --- | --- | --- | --- | --- | --- | --- | --- | --- | --- |
| -0.4 | 0.000 | 0.000 | 0.000 | 0.000 | 0.000 | 0.000 | 0.000 | 0.003 | 0.000 | 3.32 | 0.0163 |
| -0.2 | 0.000 | 0.001 | 0.001 | 0.000 | 0.000 | 0.000 | 0.000 | 0.069 | 0.000 | 11.3 | 0.0558 |
| 0.0 | 0.001 | 0.006 | 0.005 | 0.000 | 0.001 | 0.000 | 0.000 | 0.337 | 0.000 | 22.9 | 0.113 |
| 0.2 | 0.002 | 0.010 | 0.005 | 0.000 | 0.001 | 0.000 | 0.000 | 0.463 | 0.000 | 29 | 0.143 |
| 0.4 | 0.004 | 0.008 | 0.003 | 0.000 | 0.001 | 0.001 | 0.000 | 0.308 | 0.000 | 25.5 | 0.127 |
| 0.6 | 0.004 | 0.005 | 0.001 | 0.000 | 0.001 | 0.001 | 0.000 | 0.188 | 0.000 | 19.7 | 0.0997 |
| 0.8 | 0.003 | 0.003 | 0.001 | 0.000 | 0.000 | 0.002 | 0.000 | 0.163 | 0.000 | 19.9 | 0.103 |
| 1.0 | 0.001 | 0.002 | 0.002 | 0.000 | 0.001 | 0.008 | 0.001 | 0.314 | 0.000 | 27.9 | 0.148 |
| 1.2 | 0.001 | 0.004 | 0.003 | 0.000 | 0.003 | 0.014 | 0.001 | 0.508 | 0.001 | 37.4 | 0.201 |
| 1.4 | 0.001 | 0.004 | 0.004 | 0.000 | 0.004 | 0.016 | 0.002 | 0.525 | 0.001 | 41.7 | 0.227 |
| 1.6 | 0.001 | 0.005 | 0.006 | 0.000 | 0.005 | 0.015 | 0.001 | 0.469 | 0.001 | 41.9 | 0.231 |
| 1.8 | 0.002 | 0.007 | 0.007 | 0.000 | 0.006 | 0.017 | 0.002 | 0.462 | 0.001 | 43.3 | 0.244 |
| 2.0 | 0.003 | 0.012 | 0.007 | 0.000 | 0.009 | 0.020 | 0.002 | 0.536 | 0.001 | 49.1 | 0.282 |
| 2.2 | 0.004 | 0.020 | 0.007 | 0.000 | 0.011 | 0.027 | 0.003 | 0.671 | 0.002 | 56.9 | 0.335 |
| 2.4 | 0.008 | 0.026 | 0.006 | 0.001 | 0.012 | 0.032 | 0.004 | 0.747 | 0.002 | 60.5 | 0.369 |
| 2.6 | 0.014 | 0.024 | 0.005 | 0.001 | 0.009 | 0.030 | 0.005 | 0.668 | 0.002 | 53.8 | 0.343 |
| 2.8 | 0.013 | 0.013 | 0.003 | 0.000 | 0.004 | 0.018 | 0.004 | 0.398 | 0.001 | 36.5 | 0.243 |
| 3.0 | 0.004 | 0.003 | 0.001 | 0.000 | 0.001 | 0.005 | 0.001 | 0.099 | 0.000 | 17.3 | 0.118 |
| 3.2 | 0.000 | 0.000 | 0.000 | 0.000 | 0.000 | 0.000 | 0.000 | 0.006 | 0.000 | 5.22 | 0.0367 |
| 6.8 | 0.000 | 0.000 | 0.000 | 0.000 | 0.004 | 0.000 | 0.001 | 0.005 | 0.000 | 14.4 | 0.219 |
| 7.0 | 0.000 | 0.001 | 0.001 | 0.000 | 0.052 | 0.000 | 0.015 | 0.069 | 0.003 | 51.1 | 0.788 |
| 7.2 | 0.002 | 0.006 | 0.004 | 0.000 | 0.192 | 0.000 | 0.072 | 0.286 | 0.010 | 117 | 1.83 |
| 7.4 | 0.005 | 0.013 | 0.006 | 0.001 | 0.300 | 0.000 | 0.147 | 0.523 | 0.016 | 183 | 2.88 |
| 7.6 | 0.010 | 0.015 | 0.006 | 0.001 | 0.314 | 0.000 | 0.172 | 0.591 | 0.017 | 198 | 3.11 |
| 7.8 | 0.007 | 0.009 | 0.004 | 0.001 | 0.232 | 0.000 | 0.100 | 0.384 | 0.012 | 151 | 2.35 |
| 8.0 | 0.003 | 0.004 | 0.002 | 0.002 | 0.177 | 0.000 | 0.035 | 0.211 | 0.008 | 88.9 | 1.31 |
| 8.2 | 0.001 | 0.003 | 0.002 | 0.002 | 0.150 | 0.000 | 0.018 | 0.158 | 0.006 | 47.3 | 0.634 |
| 8.4 | 0.000 | 0.003 | 0.001 | 0.001 | 0.100 | 0.000 | 0.009 | 0.102 | 0.004 | 25 | 0.303 |
| 8.6 | 0.000 | 0.001 | 0.000 | 0.000 | 0.043 | 0.000 | 0.003 | 0.043 | 0.002 | 11.7 | 0.13 |
| 8.8 | 0.000 | 0.000 | 0.000 | 0.000 | 0.009 | 0.000 | 0.000 | 0.009 | 0.000 | 4.17 | 0.0433 |
| 9.0 | 0.000 | 0.000 | 0.000 | 0.000 | 0.001 | 0.000 | 0.000 | 0.001 | 0.000 | 1.33 | 0.0155 |
| 9.4 | 0.000 | 0.000 | 0.000 | 0.000 | 0.000 | 0.000 | 0.001 | 0.001 | 0.000 | 22.2 | 0.412 |
| 9.6 | 0.000 | 0.001 | 0.001 | 0.011 | 0.000 | 0.000 | 0.022 | 0.017 | 0.001 | 81.7 | 1.51 |
| 9.8 | 0.001 | 0.004 | 0.003 | 0.062 | 0.001 | 0.000 | 0.129 | 0.098 | 0.004 | 178 | 3.3 |
| 10.0 | 0.003 | 0.009 | 0.004 | 0.103 | 0.003 | 0.000 | 0.211 | 0.165 | 0.006 | 243 | 4.5 |
| 10.2 | 0.004 | 0.007 | 0.002 | 0.079 | 0.003 | 0.000 | 0.157 | 0.127 | 0.005 | 224 | 4.13 |
| 10.4 | 0.004 | 0.004 | 0.001 | 0.049 | 0.002 | 0.000 | 0.092 | 0.078 | 0.003 | 152 | 2.8 |
| 10.6 | 0.003 | 0.001 | 0.000 | 0.022 | 0.001 | 0.000 | 0.040 | 0.035 | 0.001 | 79.1 | 1.46 |
| 10.8 | 0.001 | 0.000 | 0.000 | 0.004 | 0.000 | 0.000 | 0.007 | 0.007 | 0.000 | 30.3 | 0.557 |
| 11.0 | 0.000 | 0.000 | 0.000 | 0.000 | 0.000 | 0.000 | 0.000 | 0.000 | 0.000 | 7.76 | 0.143 |
| 20.6 | 0.000 | 0.000 | 0.000 | 0.000 | 0.004 | 0.000 | 0.010 | 0.001 | 0.000 | 128 | 2.47 |
| 20.8 | 0.000 | 0.001 | 0.001 | 0.000 | 0.076 | 0.005 | 0.206 | 0.023 | 0.003 | 415 | 7.97 |
| 21.0 | 0.001 | 0.003 | 0.002 | 0.000 | 0.343 | 0.022 | 0.928 | 0.102 | 0.011 | 761 | 14.6 |
| 21.2 | 0.002 | 0.004 | 0.002 | 0.000 | 0.381 | 0.024 | 1.034 | 0.112 | 0.012 | 793 | 15.2 |
| 21.4 | 0.001 | 0.001 | 0.000 | 0.000 | 0.102 | 0.006 | 0.277 | 0.030 | 0.003 | 469 | 9.01 |
| 21.6 | 0.000 | 0.000 | 0.000 | 0.000 | 0.006 | 0.000 | 0.016 | 0.002 | 0.000 | 157 | 3.01 |
| 26.4 | 0.000 | 0.000 | 0.000 | 0.001 | 0.000 | 0.000 | 0.001 | 0.000 | 0.000 | 55.7 | 1.04 |
| 26.6 | 0.000 | 0.000 | 0.000 | 0.046 | 0.000 | 0.001 | 0.042 | 0.012 | 0.001 | 202 | 3.76 |
| 26.8 | 0.000 | 0.001 | 0.000 | 0.297 | 0.000 | 0.005 | 0.270 | 0.076 | 0.010 | 404 | 7.52 |
| 27.0 | 0.000 | 0.001 | 0.000 | 0.388 | 0.000 | 0.007 | 0.354 | 0.100 | 0.013 | 448 | 8.35 |
| 27.2 | 0.000 | 0.000 | 0.000 | 0.108 | 0.000 | 0.002 | 0.099 | 0.028 | 0.003 | 276 | 5.15 |
| 27.4 | 0.000 | 0.000 | 0.000 | 0.006 | 0.000 | 0.000 | 0.006 | 0.002 | 0.000 | 94.8 | 1.77 |

The peaks at 1.5 keV are below. A peak's place in LAK is the energy that has the same share of the electrons above it.

| Phase | Binding energy (eV) | In LAK (eV) | Height (b/eV per atom) | Made of |
| --- | --- | --- | --- | --- |
| LiNO3 | 0.2 ± <0.1 | 0.2 | 29 | O p 99% |
| LiNO3 | 2.4 ± <0.1 | 2.4 | 60.5 | O p 90% |
| LiNO3 | 7.5 ± 0.1 | 7.6 | 199 | O s 74%, O p 20% |
| LiNO3 | 10.1 ± 0.3 | 10.4 | 244 | O s 71%, N s 24% |
| LiNO3 | 21.1 ± 0.4 | 21.5 | 833 | O s 98% |
| LiNO3 | 26.9 ± 0.4 | 27.3 | 458 | O s 56%, N s 43% |

### Li2O, a competing phase

In r²SCAN, on a 10×10×10 mesh, the highest filled level is at 0.8314 eV. The settings and the last cycles are below, and then, as a sample of VASP's projections, those of the highest filled band at the first k-point. The atoms are 2 Li, 1 O, in that order.

```
ENCUT = 500
ISMEAR = 0
SIGMA = 0.03
METAGGA = R2SCAN
LORBIT = 1
RWIGS = 1.28 0.85

       N       E                     dE             d eps       ncg     rms          rms(c)
DAV:   6    -0.202587307055E+02   -0.89042E-05   -0.22071E-07  1152   0.309E-03    0.859E-04
DAV:   7    -0.202587332157E+02   -0.25102E-05   -0.29589E-08   832   0.195E-03
   1 F= -.20258733E+02 E0= -.20258733E+02  d E =-.106898E-47

band     6 # energy    0.83140243 # occ.  2.00000000
ion      s     py     pz     px    dxy    dyz    dz2    dxz  x2-y2    tot
    1  0.000  0.009  0.000  0.009  0.000  0.027  0.000  0.027  0.000  0.072
    2  0.000  0.009  0.000  0.009  0.000  0.027  0.000  0.027  0.000  0.072
    3  0.000  0.344  0.000  0.342  0.000  0.000  0.000  0.000  0.000  0.686
tot    0.000  0.361  0.000  0.359  0.000  0.054  0.000  0.055  0.000  0.829
```

In LAK, on a 10×10×10 mesh, the highest filled level is at 0.9565 eV. The settings and the last cycles are below, and then, as a sample of VASP's projections, those of the highest filled band at the first k-point. The atoms are 2 Li, 1 O, in that order.

```
ENCUT = 500
ISMEAR = 0
SIGMA = 0.03
METAGGA = LAK
LORBIT = 1
RWIGS = 1.28 0.85

       N       E                     dE             d eps       ncg     rms          rms(c)
DAV:   6    -0.189483637701E+02    0.38231E-04   -0.16403E-04  2288   0.975E-02    0.458E-03
DAV:   7    -0.189483662502E+02   -0.24801E-05   -0.11297E-06  1712   0.842E-03
   1 F= -.18948366E+02 E0= -.18948366E+02  d E =-.700641E-21

band     6 # energy    0.95654976 # occ.  2.00000000
ion      s     py     pz     px    dxy    dyz    dz2    dxz  x2-y2    tot
    1  0.000  0.006  0.006  0.006  0.018  0.018  0.000  0.018  0.000  0.072
    2  0.000  0.006  0.006  0.006  0.018  0.018  0.000  0.018  0.000  0.072
    3  0.000  0.229  0.226  0.229  0.000  0.000  0.000  0.000  0.000  0.683
tot    0.000  0.241  0.237  0.241  0.036  0.037  0.000  0.037  0.000  0.828
```

The filled states of r²SCAN, per eV and atom, summed from VASP's projections with a Gaussian of standard deviation 0.15 eV, and the two spectra in barns per eV and atom, are below. Rows with next to no filled states are left out.

| Binding energy (eV) | Li s | Li p | Li d | O s | O p | At 1.5 keV | At 6 keV |
| --- | --- | --- | --- | --- | --- | --- | --- |
| -0.4 | 0.000 | 0.000 | 0.000 | 0.000 | 0.001 | 1.02 | 0.00504 |
| -0.2 | 0.000 | 0.001 | 0.002 | 0.000 | 0.016 | 4.52 | 0.0225 |
| 0.0 | 0.000 | 0.010 | 0.016 | 0.000 | 0.112 | 13.1 | 0.0654 |
| 0.2 | 0.003 | 0.036 | 0.042 | 0.000 | 0.318 | 26.5 | 0.133 |
| 0.4 | 0.006 | 0.078 | 0.062 | 0.000 | 0.523 | 40.5 | 0.205 |
| 0.6 | 0.014 | 0.116 | 0.070 | 0.000 | 0.650 | 50.6 | 0.26 |
| 0.8 | 0.027 | 0.138 | 0.065 | 0.001 | 0.681 | 55.2 | 0.289 |
| 1.0 | 0.037 | 0.148 | 0.053 | 0.001 | 0.644 | 55.5 | 0.296 |
| 1.2 | 0.059 | 0.154 | 0.045 | 0.001 | 0.641 | 52.7 | 0.29 |
| 1.4 | 0.074 | 0.121 | 0.036 | 0.001 | 0.538 | 45.4 | 0.26 |
| 1.6 | 0.064 | 0.066 | 0.022 | 0.001 | 0.329 | 35.5 | 0.213 |
| 1.8 | 0.052 | 0.065 | 0.014 | 0.001 | 0.251 | 29 | 0.181 |
| 2.0 | 0.059 | 0.095 | 0.012 | 0.001 | 0.292 | 27.4 | 0.173 |
| 2.2 | 0.065 | 0.103 | 0.009 | 0.001 | 0.294 | 26.1 | 0.163 |
| 2.4 | 0.061 | 0.085 | 0.006 | 0.001 | 0.240 | 21.3 | 0.133 |
| 2.6 | 0.039 | 0.047 | 0.002 | 0.000 | 0.134 | 13.9 | 0.0862 |
| 2.8 | 0.016 | 0.017 | 0.001 | 0.000 | 0.050 | 6.87 | 0.0425 |
| 3.0 | 0.002 | 0.002 | 0.000 | 0.000 | 0.007 | 2.41 | 0.0149 |
| 15.8 | 0.001 | 0.003 | 0.001 | 0.031 | 0.000 | 211 | 4.12 |
| 16.0 | 0.012 | 0.040 | 0.020 | 0.439 | 0.000 | 555 | 10.8 |
| 16.2 | 0.044 | 0.099 | 0.050 | 1.184 | 0.000 | 807 | 15.8 |
| 16.4 | 0.038 | 0.048 | 0.024 | 0.665 | 0.000 | 653 | 12.7 |
| 16.6 | 0.008 | 0.005 | 0.002 | 0.089 | 0.000 | 296 | 5.77 |
| 16.8 | 0.000 | 0.000 | 0.000 | 0.003 | 0.000 | 75.7 | 1.48 |

The peaks at 1.5 keV are below. A peak's place in LAK is the energy that has the same share of the electrons above it.

| Phase | Binding energy (eV) | In LAK (eV) | Height (b/eV per atom) | Made of |
| --- | --- | --- | --- | --- |
| Li2O | 0.9 ± <0.1 | 0.9 | 55.7 | O p 95% |
| Li2O | 16.2 ± 0.5 | 16.7 | 807 | O s 100% |

### MgO, a competing phase

In r²SCAN, on a 11×11×11 mesh, the highest filled level is at 3.5399 eV. The settings and the last cycles are below, and then, as a sample of VASP's projections, those of the highest filled band at the first k-point. The atoms are 1 O, 1 Mg, in that order.

```
ENCUT = 500
ISMEAR = 0
SIGMA = 0.03
METAGGA = R2SCAN
LORBIT = 1
RWIGS = 0.85 1.41

       N       E                     dE             d eps       ncg     rms          rms(c)
DAV:   6    -0.161709444328E+02   -0.99449E-05   -0.12326E-05  2408   0.345E-02    0.437E-04
DAV:   7    -0.161709427924E+02    0.16404E-05   -0.11753E-07  1080   0.290E-03
   1 F= -.16170943E+02 E0= -.16170943E+02  d E =-.154861E-28

band     4 # energy    3.53986461 # occ.  2.00000000
ion      s     py     pz     px    dxy    dyz    dz2    dxz  x2-y2    tot
    1  0.000  0.363  0.000  0.363  0.000  0.000  0.000  0.000  0.000  0.726
    2  0.000  0.024  0.000  0.024  0.000  0.000  0.000  0.000  0.000  0.048
tot    0.000  0.387  0.000  0.387  0.000  0.000  0.000  0.000  0.000  0.774
```

In LAK, on a 11×11×11 mesh, the highest filled level is at 3.6531 eV. The settings and the last cycles are below, and then, as a sample of VASP's projections, those of the highest filled band at the first k-point. The atoms are 1 O, 1 Mg, in that order.

```
ENCUT = 500
ISMEAR = 0
SIGMA = 0.03
METAGGA = LAK
LORBIT = 1
RWIGS = 0.85 1.41

       N       E                     dE             d eps       ncg     rms          rms(c)
DAV:   7    -0.115806022782E+02   -0.79517E-05   -0.23413E-06  2096   0.116E-02    0.791E-04
DAV:   8    -0.115806042510E+02   -0.19728E-05   -0.28001E-08  1160   0.151E-03
   1 F= -.11580604E+02 E0= -.11580604E+02  d E =-.433999E-29

band     4 # energy    3.65312971 # occ.  2.00000000
ion      s     py     pz     px    dxy    dyz    dz2    dxz  x2-y2    tot
    1  0.000  0.120  0.483  0.120  0.000  0.000  0.000  0.000  0.000  0.723
    2  0.000  0.008  0.032  0.008  0.000  0.000  0.000  0.000  0.000  0.048
tot    0.000  0.128  0.515  0.128  0.000  0.000  0.000  0.000  0.000  0.771
```

The filled states of r²SCAN, per eV and atom, summed from VASP's projections with a Gaussian of standard deviation 0.15 eV, and the two spectra in barns per eV and atom, are below. Rows with next to no filled states are left out.

| Binding energy (eV) | O s | O p | Mg s | Mg p | Mg d | At 1.5 keV | At 6 keV |
| --- | --- | --- | --- | --- | --- | --- | --- |
| -0.2 | 0.000 | 0.012 | 0.000 | 0.001 | 0.000 | 3.61 | 0.0183 |
| 0.0 | 0.000 | 0.084 | 0.000 | 0.005 | 0.003 | 10.7 | 0.0549 |
| 0.2 | 0.000 | 0.239 | 0.000 | 0.012 | 0.015 | 23.1 | 0.121 |
| 0.4 | 0.000 | 0.432 | 0.001 | 0.020 | 0.041 | 39.8 | 0.215 |
| 0.6 | 0.001 | 0.689 | 0.002 | 0.033 | 0.083 | 57.8 | 0.319 |
| 0.8 | 0.001 | 0.855 | 0.003 | 0.050 | 0.111 | 71.9 | 0.415 |
| 1.0 | 0.001 | 0.885 | 0.007 | 0.076 | 0.102 | 78.6 | 0.495 |
| 1.2 | 0.002 | 0.779 | 0.014 | 0.089 | 0.071 | 77.9 | 0.555 |
| 1.4 | 0.003 | 0.677 | 0.020 | 0.090 | 0.057 | 70.8 | 0.566 |
| 1.6 | 0.002 | 0.515 | 0.020 | 0.077 | 0.041 | 57.7 | 0.501 |
| 1.8 | 0.002 | 0.287 | 0.012 | 0.048 | 0.024 | 44.2 | 0.41 |
| 2.0 | 0.002 | 0.257 | 0.011 | 0.053 | 0.021 | 38.9 | 0.39 |
| 2.2 | 0.004 | 0.325 | 0.021 | 0.067 | 0.025 | 38.8 | 0.423 |
| 2.4 | 0.003 | 0.216 | 0.017 | 0.046 | 0.017 | 36.5 | 0.432 |
| 2.6 | 0.004 | 0.198 | 0.020 | 0.044 | 0.016 | 34.1 | 0.441 |
| 2.8 | 0.003 | 0.178 | 0.023 | 0.038 | 0.014 | 34.3 | 0.492 |
| 3.0 | 0.006 | 0.167 | 0.033 | 0.028 | 0.014 | 37.7 | 0.594 |
| 3.2 | 0.005 | 0.155 | 0.035 | 0.025 | 0.014 | 47.8 | 0.789 |
| 3.4 | 0.007 | 0.284 | 0.066 | 0.054 | 0.025 | 67.4 | 1.12 |
| 3.6 | 0.009 | 0.442 | 0.100 | 0.097 | 0.037 | 85.9 | 1.42 |
| 3.8 | 0.007 | 0.451 | 0.105 | 0.108 | 0.035 | 86.9 | 1.44 |
| 4.0 | 0.003 | 0.293 | 0.075 | 0.070 | 0.022 | 69.3 | 1.18 |
| 4.2 | 0.001 | 0.160 | 0.057 | 0.025 | 0.015 | 47.1 | 0.847 |
| 4.4 | 0.001 | 0.093 | 0.042 | 0.007 | 0.010 | 29 | 0.557 |
| 4.6 | 0.000 | 0.040 | 0.020 | 0.001 | 0.005 | 15.3 | 0.309 |
| 4.8 | 0.000 | 0.010 | 0.005 | 0.000 | 0.001 | 6.23 | 0.129 |
| 5.0 | 0.000 | 0.001 | 0.000 | 0.000 | 0.000 | 1.74 | 0.0363 |
| 16.2 | 0.001 | 0.000 | 0.000 | 0.000 | 0.000 | 41.8 | 0.816 |
| 16.4 | 0.038 | 0.000 | 0.000 | 0.002 | 0.003 | 188 | 3.68 |
| 16.6 | 0.387 | 0.000 | 0.003 | 0.018 | 0.028 | 495 | 9.67 |
| 16.8 | 0.963 | 0.000 | 0.009 | 0.054 | 0.057 | 791 | 15.4 |
| 17.0 | 0.874 | 0.000 | 0.016 | 0.062 | 0.036 | 822 | 16.1 |
| 17.2 | 0.510 | 0.000 | 0.020 | 0.039 | 0.013 | 622 | 12.2 |
| 17.4 | 0.308 | 0.000 | 0.022 | 0.022 | 0.005 | 405 | 7.96 |
| 17.6 | 0.206 | 0.000 | 0.021 | 0.012 | 0.002 | 263 | 5.19 |
| 17.8 | 0.144 | 0.000 | 0.019 | 0.007 | 0.001 | 176 | 3.48 |
| 18.0 | 0.092 | 0.000 | 0.015 | 0.003 | 0.000 | 112 | 2.23 |
| 18.2 | 0.044 | 0.000 | 0.008 | 0.001 | 0.000 | 60.5 | 1.21 |
| 18.4 | 0.010 | 0.000 | 0.002 | 0.000 | 0.000 | 24.6 | 0.492 |
| 18.6 | 0.001 | 0.000 | 0.000 | 0.000 | 0.000 | 6.74 | 0.135 |

The peaks at 1.5 keV are below. A peak's place in LAK is the energy that has the same share of the electrons above it.

| Phase | Binding energy (eV) | In LAK (eV) | Height (b/eV per atom) | Made of |
| --- | --- | --- | --- | --- |
| MgO | 1.1 ± <0.1 | 1.1 | 79.1 | O p 83% |
| MgO | 3.7 ± 0.1 | 3.6 | 89.2 | Mg s 46%, O p 36% |
| MgO | 16.9 ± 0.5 | 17.4 | 846 | O s 99% |

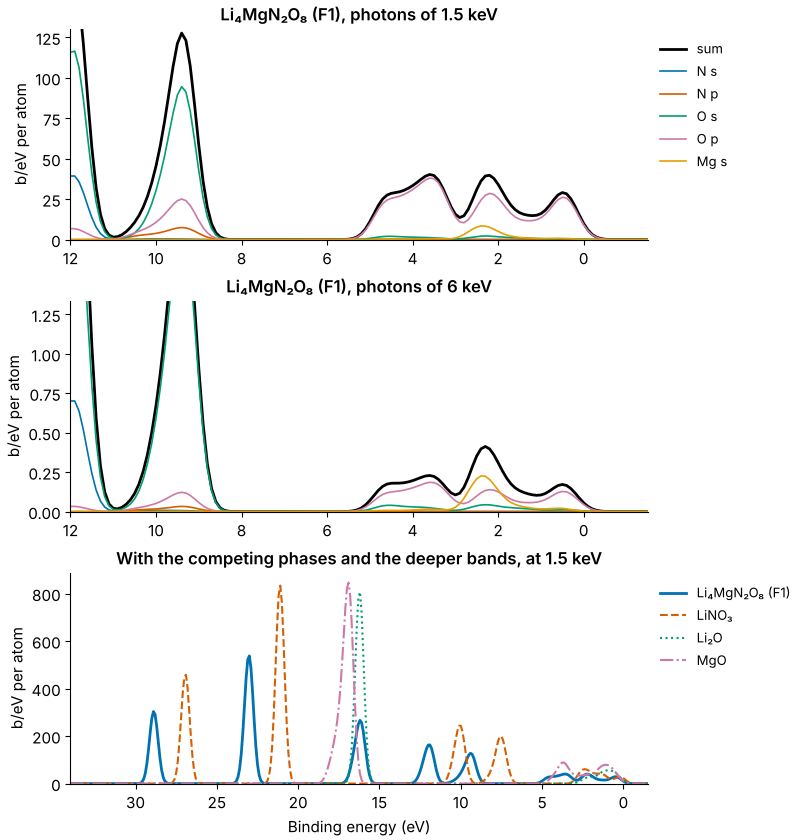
The valence photoemission of Li4MgN2O8 (F1) in r²SCAN without spin–orbit coupling, by orbital at two photon energies, and beside its competing phases. Each crystal's energies are counted from its own valence top, or Fermi level if it has no gap, and lines are drawn 0.6 eV wide. The first two panels are scaled to the upper band, so a deeper peak may run off them.


Each is the whole time from the start to the converged result. Like runs can differ several times over from one machine to another.

```
```

## X-ray absorption at the K edges of Li4MgN2O8, polymorph F1

At a K edge an X-ray lifts a 1s electron into the empty states that have p character at the same atom. The edge's place follows the atom's charge, and its shape the neighbours' arrangement, so it is a fingerprint of the site that needs no long-range order. An electron-loss spectrum at small angles has the same shape.

The hole pulls those states down, so it is put in. For each absorbing site a supercell is converged in r²SCAN at a cutoff of 450 eV, with the atoms held and one electron taken from that atom's 1s shell. With that density held, many more bands are found on a mesh at least as fine, and VASP sums the dipole transitions into the imaginary permittivity ε₂. It prints that multiplied by the factor CH_AMPLIFICATION, and the cross-section is σ = ωε₂V/c, with V the supercell's volume.

A transition's energy is the cost of making the hole, plus the empty level's own energy, which in a metal is counted from the Fermi level. That holds a constant of the absorber's PAW file, so only differences between crystals have meaning. The absorbing atom can have a fuller PAW file than the others, with its hole or without, so one supercell's energy and count of electrons can differ from one absorbing element to the next. The holes are made on sites that are picked to differ in the ground state's core levels and in neighbours, and each stands for the sites that are most like it in both. Quadrupole transitions, spin–orbit coupling, vibrations, multiplets and the hole's lifetime are left out.

Ordering of polymorph F1: F1-1, P-1, 60 atoms, standing for orderings with 88% of the polymorph's weight at 300 K.

For reference, LiNO3, Li2O and MgO are relaxed in the same way and put through the same calculation. They made up the lowest mixture of competing phases at 0 K in the learned potential of the structure search. DFT may favour another mixture, so a sample that split could hold other phases, with other spectra.

### Li4MgN2O8, polymorph F1, ordering F1-1

Within 0.02 Å its space group is P-1, and its cell of 60 atoms has these vectors in Å, which fix x, y and z: a₁ = (6.1530, -0.0001, 0.0029); a₂ = (0.0143, 8.2799, 0.0068); a₃ = (1.5427, 1.0803, 11.1358). Each atom's number in VASP's tables for this cell (a supercell has its own), its site and its fractional coordinates are:

(This output is printed above, under “Core-level photoemission of Li4MgN2O8, polymorph F1”.)

(This table is printed above, under “NMR shieldings of Li4MgN2O8, polymorph F1”.)

Its holes are made in a supercell of 120 atoms, in which a hole's images lie at least 10.3 Å away. The electron leaves the cell, whose charge a uniform background cancels.

With this electronic permittivity, from r²SCAN for independent particles, the images' energy is 0.630 eV.

(This output is printed above, under “Core-level photoemission of Li4MgN2O8, polymorph F1”.)

A hole in Li2's 1s shell, on a 3×2×2 mesh. The settings with the hole are below, and then the last cycles without it and with it.

(This output is printed above, under “Core-level photoemission of Li4MgN2O8, polymorph F1”.)

The transitions use 900 bands on a 3×3×3 mesh, and are amplified 80 times. These are VASP's rows round the strongest, with the energy in eV on its own scale and ε₂ along xx, yy and zz, cut of the off-diagonal columns, which aren't used:

```
     59.522309629989      0.002802135980      0.025573453546      0.003729044452
     59.542817808803      0.013355514552      0.123434442832      0.017842236595
     59.563325987616      0.046859522351      0.438046128294      0.063027000253
     59.583834166429      0.122018445727      1.151441624115      0.166018945043
     59.604342345243      0.238052788237      2.262065251902      0.329856679570
     59.624850524056      0.351439982739      3.354604460806      0.499886333099
     59.645358702869      0.395908287251      3.790322141017      0.582346236639
     59.665866881683      0.341812578876      3.282481291010      0.522313928089
     59.686375060496      0.225857410964      2.179611447924      0.358720993728
     59.706883239310      0.113445138332      1.103417774017      0.186688534472
     59.727391418123      0.042881429380      0.421678181661      0.072734133206
     59.747899596936      0.012067984482      0.120287391254      0.020985043567
     59.768407775750      0.002510195358      0.025425567184      0.004513737623
```

In the strongest row the mean of xx, yy and zz is 1.59, so before any further broadening σ = 59.6 eV × (1.59/80) × 1134 Å³/(ħc = 1973.3 eV Å) = 68.1 Mb, as 1 Å² is 100 Mb. The table's scale differs from the bands' by a constant, and on theirs that row is at 7.43 eV.

With the PAW file's arbitrary constant, the hole changes the energy by (-802.597) − (-807.369) = 4.772 eV, and the lowest empty level is at 2.960 eV. So on the scale with that constant, which isn't the photon's energy, the transitions begin at 7.732 eV. This site stands for Li1, Li2.

A hole in Li3's 1s shell, on a 3×2×2 mesh. The settings with the hole are below, and then the last cycles without it and with it.

(This output is printed above, under “Core-level photoemission of Li4MgN2O8, polymorph F1”.)

The transitions use 900 bands on a 3×3×3 mesh, and are amplified 80 times. These are VASP's rows round the strongest, with the energy in eV on its own scale and ε₂ along xx, yy and zz, cut of the off-diagonal columns, which aren't used:

```
     58.377710068046      0.001317768837      0.000094605392      0.160000486242
     58.398005785859      0.002629570386      0.000191164926      0.308672388425
     58.418301503672      0.005114940847      0.000384580107      0.577784555343
     58.438597221485      0.009567458426      0.000747405503      1.047413334772
     58.458892939298      0.016073024873      0.001289216329      1.723966110164
     58.479188657111      0.022841411453      0.001851560122      2.418706387797
     58.499484374924      0.026540484806      0.002143532665      2.785395244762
     58.519780092737      0.024722828886      0.001966578692      2.575999049044
     58.540075810549      0.018151571154      0.001410438687      1.879424112497
     58.560371528362      0.010316382960      0.000779572024      1.062241192860
     58.580667246175      0.004459290283      0.000327330531      0.456953752977
     58.600962963988      0.001444059204      0.000103084251      0.147372808078
     58.621258681801      0.000346327629      0.000024099305      0.035222854562
```

In the strongest row the mean of xx, yy and zz is 0.938, so before any further broadening σ = 58.5 eV × (0.938/80) × 1134 Å³/(ħc = 1973.3 eV Å) = 39.4 Mb, as 1 Å² is 100 Mb. The table's scale differs from the bands' by a constant, and on theirs that row is at 6.29 eV.

With the PAW file's arbitrary constant, the hole changes the energy by (-802.873) − (-807.375) = 4.502 eV, and the lowest empty level is at 3.569 eV. So on the scale with that constant, which isn't the photon's energy, the transitions begin at 8.071 eV. This site stands for Li3, Li7.

A hole in Li4's 1s shell, on a 3×2×2 mesh. The settings with the hole are below, and then the last cycles without it and with it.

(This output is printed above, under “Core-level photoemission of Li4MgN2O8, polymorph F1”.)

The transitions use 900 bands on a 3×3×3 mesh, and are amplified 80 times. These are VASP's rows round the strongest, with the energy in eV on its own scale and ε₂ along xx, yy and zz, cut of the off-diagonal columns, which aren't used:

```
     59.726028806542      1.002707105558      0.558978022272      0.319905771273
     59.746403552833      1.640262187544      0.646472487802      0.319997027602
     59.766778299123      2.280318025688      0.699667440914      0.304884884562
     59.787153045413      2.772893811803      0.730063418541      0.281241835403
     59.807527791704      3.072853767330      0.800283274759      0.276482627027
     59.827902537994      3.186532761522      0.945388490529      0.321380313214
     59.848277284285      3.070841800229      1.098675209532      0.412142861788
     59.868652030575      2.658072037825      1.148849710135      0.500842132392
     59.889026776866      1.994453707065      1.051557127639      0.527333073165
     59.909401523156      1.273052999468      0.846634490345      0.464878606681
     59.929776269447      0.691366263193      0.604237404504      0.345469520796
     59.950151015737      0.330450405766      0.389319242928      0.246434795923
     59.970525762027      0.169353948013      0.250028934177      0.243207296715
```

In the strongest row the mean of xx, yy and zz is 1.53, so before any further broadening σ = 59.8 eV × (1.53/80) × 1134 Å³/(ħc = 1973.3 eV Å) = 65.7 Mb, as 1 Å² is 100 Mb. The table's scale differs from the bands' by a constant, and on theirs that row is at 7.64 eV.

With the PAW file's arbitrary constant, the hole changes the energy by (-800.932) − (-807.366) = 6.434 eV, and the lowest empty level is at 3.041 eV. So on the scale with that constant, which isn't the photon's energy, the transitions begin at 9.474 eV. This site stands for Li4, Li6.

A hole in Li8's 1s shell, on a 3×2×2 mesh. The settings with the hole are below, and then the last cycles without it and with it.

(This output is printed above, under “Core-level photoemission of Li4MgN2O8, polymorph F1”.)

The transitions use 900 bands on a 3×3×3 mesh, and are amplified 80 times. These are VASP's rows round the strongest, with the energy in eV on its own scale and ε₂ along xx, yy and zz, cut of the off-diagonal columns, which aren't used:

```
     59.423559752432      0.001280272834      0.023988594487      0.002311161697
     59.444040390616      0.006085929708      0.118235680896      0.011231155080
     59.464521028799      0.021400465153      0.432893324373      0.040568988235
     59.485001666983      0.056020409502      1.183974510612      0.109670103564
     59.505482305167      0.109880238004      2.431671804972      0.223289973127
     59.525962943350      0.162446026122      3.766185164148      0.344105204794
     59.546443581534      0.181814726921      4.410305331236      0.402450302360
     59.566924219717      0.154383787783      3.907260095848      0.357184871393
     59.587404857901      0.099403177052      2.614982719761      0.239916242187
     59.607885496084      0.048387154408      1.317646364364      0.121388416775
     59.628366134268      0.017721187139      0.497486990028      0.045994427431
     59.648846772451      0.004854222719      0.139944637098      0.012969312318
     59.669327410635      0.000988268030      0.029155461587      0.002704781530
```

In the strongest row the mean of xx, yy and zz is 1.66, so before any further broadening σ = 59.5 eV × (1.66/80) × 1134 Å³/(ħc = 1973.3 eV Å) = 71.2 Mb, as 1 Å² is 100 Mb. The table's scale differs from the bands' by a constant, and on theirs that row is at 7.33 eV.

With the PAW file's arbitrary constant, the hole changes the energy by (-802.688) − (-807.369) = 4.681 eV, and the lowest empty level is at 3.039 eV. So on the scale with that constant, which isn't the photon's energy, the transitions begin at 7.720 eV. This site stands for Li5, Li8.

A hole in N1's 1s shell, on a 3×2×2 mesh. The hole pulls an empty level down to the valence top or below it, and the gap, which is negative if an empty level of one spin lies under a filled one of the other, goes from 1.87 to 0.03 eV. Electrons flow into that level, and the charge may spread. The settings with the hole are below, and then the last cycles without it and with it.

(This output is printed above, under “Core-level photoemission of Li4MgN2O8, polymorph F1”.)

The transitions use 900 bands on a 3×3×3 mesh, and are amplified 6000 times. These are VASP's rows round the strongest, with the energy in eV on its own scale and ε₂ along xx, yy and zz, cut of the off-diagonal columns, which aren't used:

```
    385.934539697404      0.116248233507      0.009656347473      0.012917943064
    385.956342802429      0.698406463991      0.057317243202      0.075564673678
    385.978145907454      3.090842538124      0.251891520490      0.329445596555
    385.999949012479      9.761194745571      0.792374954111      1.031998396303
    386.021752117503     21.669941962065      1.754873052867      2.280226913382
    386.043555222528     33.587030023644      2.715289173359      3.522813707169
    386.065358327553     36.243005420430      2.925611492305      3.791001944423
    386.087161432578     27.216525315351      2.193406034694      2.838515561486
    386.108964537603     14.248383289106      1.145843116079      1.480292455284
    386.130767642628      5.225248598817      0.418849440206      0.539650173534
    386.152570747652      1.355276086840      0.108059267400      0.138595402375
    386.174373852677      0.252797287070      0.019979179476      0.025429499740
    386.196176957702      0.034751881394      0.002709396572      0.003406918063
```

In the strongest row the mean of xx, yy and zz is 14.3, so before any further broadening σ = 386.1 eV × (14.3/6000) × 1134 Å³/(ħc = 1973.3 eV Å) = 53 Mb, as 1 Å² is 100 Mb. The table's scale differs from the bands' by a constant, and on theirs that row is at 1.34 eV.

With the PAW file's arbitrary constant, the hole changes the energy by (-884.293) − (-807.413) = -76.880 eV, and the lowest empty level is at 1.322 eV. So on the scale with that constant, which isn't the photon's energy, the transitions begin at -75.558 eV. This site stands for N1, N2, N3, N4.

A hole in O1's 1s shell, on a 3×2×2 mesh. The hole pulls an empty level down to the valence top or below it, and the gap, which is negative if an empty level of one spin lies under a filled one of the other, goes from 1.87 to 0.03 eV. Electrons flow into that level, and the charge may spread. The settings with the hole are below, and then the last cycles without it and with it.

(This output is printed above, under “Core-level photoemission of Li4MgN2O8, polymorph F1”.)

The transitions use 900 bands on a 3×3×3 mesh, and are amplified 10000 times. These are VASP's rows round the strongest, with the energy in eV on its own scale and ε₂ along xx, yy and zz, cut of the off-diagonal columns, which aren't used:

```
    520.420833602445      0.000342722404      0.016467889464      0.031864814340
    520.443120144875      0.002574457734      0.123679652044      0.239110517058
    520.465406687304      0.013607982328      0.653607828680      1.262560612662
    520.487693229734      0.050338952816      2.417356827577      4.665942452079
    520.509979772163      0.129484652148      6.216928476438     11.991644044527
    520.532266314593      0.230153129343     11.048578961643     21.298872701361
    520.554552857022      0.281164438871     13.495643874397     26.003440780724
    520.576839399452      0.235064465183     11.281709048365     21.728647749960
    520.599125941881      0.134055563699      6.433348650472     12.386325803049
    520.621412484311      0.052024840967      2.496522113233      4.805178684991
    520.643699026740      0.013715125623      0.658117551605      1.266375790640
    520.665985569170      0.002452937801      0.117699497814      0.226428617527
    520.688272111599      0.000297333583      0.014266609460      0.027440049451
```

In the strongest row the mean of xx, yy and zz is 13.3, so before any further broadening σ = 520.6 eV × (13.3/10000) × 1134 Å³/(ħc = 1973.3 eV Å) = 39.7 Mb, as 1 Å² is 100 Mb. The table's scale differs from the bands' by a constant, and on theirs that row is at 5.85 eV.

With the PAW file's arbitrary constant, the hole changes the energy by (-933.588) − (-807.451) = -126.137 eV, and the lowest empty level is at 1.714 eV. So on the scale with that constant, which isn't the photon's energy, the transitions begin at -124.422 eV. This site stands for O1, O3, O6, O7, O9, O12, O14, O15.

A hole in O2's 1s shell, on a 3×2×2 mesh. The settings with the hole are below, and then the last cycles without it and with it.

(This output is printed above, under “Core-level photoemission of Li4MgN2O8, polymorph F1”.)

The transitions use 900 bands on a 3×3×3 mesh, and are amplified 10000 times. These are VASP's rows round the strongest, with the energy in eV on its own scale and ε₂ along xx, yy and zz, cut of the off-diagonal columns, which aren't used:

```
    522.587956971019      0.074660758203      0.226751336916      0.350894713959
    522.609627066397      0.077350693393      0.212338914190      0.363082612644
    522.631297161776      0.075612388050      0.247670390490      0.444231685279
    522.652967257155      0.072406266870      0.341215407945      0.591466448865
    522.674637352534      0.073735946499      0.481030169400      0.845399943124
    522.696307447913      0.079746511997      0.603961565284      1.224689198018
    522.717977543292      0.082870930704      0.639936686886      1.570409039292
    522.739647638670      0.074596463608      0.579965562107      1.609911086925
    522.761317734049      0.056442451947      0.484536763523      1.274601611690
    522.782987829428      0.042486758072      0.450848805661      0.800143836613
    522.804657924807      0.048445418365      0.578125223026      0.469633314718
    522.826328020186      0.082083985345      0.883282829325      0.395231423603
    522.847998115565      0.137453970800      1.205525979957      0.500409664478
```

In the strongest row the mean of xx, yy and zz is 0.764, so before any further broadening σ = 522.7 eV × (0.764/10000) × 1134 Å³/(ħc = 1973.3 eV Å) = 2.3 Mb, as 1 Å² is 100 Mb. The table's scale differs from the bands' by a constant, and on theirs that row is at 8.01 eV.

With the PAW file's arbitrary constant, the hole changes the energy by (-938.196) − (-807.379) = -130.817 eV, and the lowest empty level is at 3.521 eV. So on the scale with that constant, which isn't the photon's energy, the transitions begin at -127.296 eV. This site stands for O2, O4, O10, O13.

A hole in O16's 1s shell, on a 3×2×2 mesh. The hole pulls an empty level down to the valence top or below it, and the gap, which is negative if an empty level of one spin lies under a filled one of the other, goes from 1.87 to 0.07 eV. Electrons flow into that level, and the charge may spread. The settings with the hole are below, and then the last cycles without it and with it.

(This output is printed above, under “Core-level photoemission of Li4MgN2O8, polymorph F1”.)

The transitions use 900 bands on a 3×3×3 mesh, and are amplified 10000 times. These are VASP's rows round the strongest, with the energy in eV on its own scale and ε₂ along xx, yy and zz, cut of the off-diagonal columns, which aren't used:

```
    520.332164644373      0.003472006486      0.002479657598      0.018944118069
    520.354442677504      0.029177697788      0.020837839459      0.159273003665
    520.376720710636      0.171841889329      0.122721654659      0.938416772574
    520.398998743767      0.705843152369      0.504071555491      3.855890650399
    520.421276776899      2.010712602509      1.435912193151     10.987301153544
    520.443554810030      3.950879540624      2.821420515356     21.594214682924
    520.465832843162      5.329618979860      3.805996082017     29.135651989075
    520.488110876293      4.917138902938      3.511432327077     26.885146070874
    520.510388909425      3.093698721472      2.209278374557     16.917607296031
    520.532666942556      1.324475548374      0.945839353783      7.243657738989
    520.554944975687      0.385215435831      0.275092084102      2.106999547980
    520.577223008819      0.076019866827      0.054287784639      0.415843108347
    520.599501041950      0.010169703447      0.007262452397      0.055634982364
```

In the strongest row the mean of xx, yy and zz is 12.8, so before any further broadening σ = 520.5 eV × (12.8/10000) × 1134 Å³/(ħc = 1973.3 eV Å) = 38.2 Mb, as 1 Å² is 100 Mb. The table's scale differs from the bands' by a constant, and on theirs that row is at 5.76 eV.

With the PAW file's arbitrary constant, the hole changes the energy by (-933.479) − (-807.451) = -126.028 eV, and the lowest empty level is at 1.614 eV. So on the scale with that constant, which isn't the photon's energy, the transitions begin at -124.414 eV. This site stands for O5, O8, O11, O16.

A hole in Mg1's 1s shell, on a 3×2×2 mesh. The settings with the hole are below, and then the last cycles without it and with it.

```
ENCUT = 450
LREAL = Auto
NBANDS = 278
ISMEAR = 0
SIGMA = 0.03
NELECT = 520.0
METAGGA = R2SCAN
ICORELEVEL = 2
CLNT = 4
CLN = 1
CLL = 0
CLZ = 1

       N       E                     dE             d eps       ncg     rms          rms(c)
DAV:   5    -0.821502887589E+03   -0.41974E-03   -0.11560E-02  4800   0.253E-01    0.101E-01
DAV:   6    -0.821502779797E+03    0.10779E-03   -0.77936E-04  4020   0.982E-02
   1 F= -.82150278E+03 E0= -.82150278E+03  d E =-.349875E-30
the core state eigenenergies are
 113-  1s  -1271.6141

       N       E                     dE             d eps       ncg     rms          rms(c)
DAV:  12    -0.115621164607E+04    0.19859E-03   -0.17034E-03  4350   0.107E-01    0.134E-01
DAV:  13    -0.115621159476E+04    0.51309E-04   -0.19171E-04  2920   0.418E-02
   1 F= -.11562116E+04 E0= -.11562116E+04  d E =-.993444E-37
```

The transitions use 900 bands on a 3×3×3 mesh, and are amplified 60000 times. These are VASP's rows round the strongest, with the energy in eV on its own scale and ε₂ along xx, yy and zz, cut of the off-diagonal columns, which aren't used:

```
   1278.716284888908      0.000040633503      0.000000357542      0.002827421495
   1278.748531983990      0.000364974655      0.000003181550      0.025321478804
   1278.780779079071      0.001735584094      0.000015148426      0.119309538551
   1278.813026174152      0.005687498989      0.000053160218      0.382673851006
   1278.845273269233      0.015804177708      0.000168079144      1.035083135154
   1278.877520364314      0.033546612863      0.000391064090      2.153405174953
   1278.909767459395      0.045799288852      0.000551544431      2.901088178527
   1278.942014554477      0.036235914340      0.000431928232      2.274756144339
   1278.974261649558      0.015235005228      0.000175638127      0.950757121539
   1279.006508744639      0.003156666588      0.000034946098      0.196246740012
   1279.038755839720      0.000306065703      0.000003258639      0.018979903395
   1279.071002934801      0.000013477163      0.000000138629      0.000834276713
   1279.103250029882      0.000000265196      0.000000002649      0.000016394841
```

In the strongest row the mean of xx, yy and zz is 0.982, so before any further broadening σ = 1278.9 eV × (0.982/60000) × 1134 Å³/(ħc = 1973.3 eV Å) = 1.2 Mb, as 1 Å² is 100 Mb. The table's scale differs from the bands' by a constant, and on theirs that row is at 6.27 eV.

With the PAW file's arbitrary constant, the hole changes the energy by (-1156.212) − (-821.503) = -334.709 eV, and the lowest empty level is at 3.571 eV. So on the scale with that constant, which isn't the photon's energy, the transitions begin at -331.138 eV. This site stands for Mg1, Mg2.

### LiNO3, a competing phase

Within 0.02 Å its space group is R-3c, and its cell of 10 atoms has these vectors in Å, which fix x, y and z: a₁ = (-2.3241, 4.0255, 0.0000); a₂ = (2.3241, 4.0255, 0.0000); a₃ = (2.3241, -1.3418, -4.9362). Each atom's number in VASP's tables for this cell (a supercell has its own), its site and its fractional coordinates are:

(This output is printed above, under “NMR shieldings of Li4MgN2O8, polymorph F1”.)

(This table is printed above, under “NMR shieldings of Li4MgN2O8, polymorph F1”.)

Its holes are made in a supercell of 60 atoms, in which a hole's images lie at least 8.6 Å away. The electron leaves the cell, whose charge a uniform background cancels.

With this electronic permittivity, from r²SCAN for independent particles, the images' energy is 0.830 eV.

(This output is printed above, under “Core-level photoemission of Li4MgN2O8, polymorph F1”.)

A hole in Li1's 1s shell, on a 3×2×2 mesh. The settings with the hole are below, and then the last cycles without it and with it.

(This output is printed above, under “Core-level photoemission of Li4MgN2O8, polymorph F1”.)

The transitions use 464 bands on a 4×3×3 mesh, and are amplified 80 times. These are VASP's rows round the strongest, with the energy in eV on its own scale and ε₂ along xx, yy and zz, cut of the off-diagonal columns, which aren't used:

```
     60.737504598937      1.022972841858      2.509541102323      0.386206132972
     60.757838463173      1.593978670106      3.253448085069      0.488869594684
     60.778172327410      2.545569049647      3.898388338724      0.561918336336
     60.798506191646      4.080864285725      4.383356941956      0.714238491688
     60.818840055883      5.913912482205      4.624427230447      1.051069427542
     60.839173920120      7.193157752846      4.618980466123      1.555123906722
     60.859507784356      7.217179942514      4.518855266133      2.157828980986
     60.879841648593      6.137503070294      4.516820469791      2.900138040379
     60.900175512829      4.750712626358      4.596334703448      3.864397839530
     60.920509377066      3.747964575519      4.499384775850      4.909092653960
     60.940843241302      3.351192033963      4.032243281658      5.683850992318
     60.961177105539      3.466469969134      3.297428228944      6.040629159713
     60.981510969776      3.806887737050      2.573542770933      6.275072236900
```

In the strongest row the mean of xx, yy and zz is 4.63, so before any further broadening σ = 60.9 eV × (4.63/80) × 554 Å³/(ħc = 1973.3 eV Å) = 98.9 Mb, as 1 Å² is 100 Mb. The table's scale differs from the bands' by a constant, and on theirs that row is at 8.65 eV.

With the PAW file's arbitrary constant, the hole changes the energy by (-407.553) − (-413.356) = 5.803 eV, and the lowest empty level is at 3.750 eV. So on the scale with that constant, which isn't the photon's energy, the transitions begin at 9.553 eV. This site stands for Li1.

A hole in N1's 1s shell, on a 3×2×2 mesh. The settings with the hole are below, and then the last cycles without it and with it.

(This output is printed above, under “Core-level photoemission of Li4MgN2O8, polymorph F1”.)

The transitions use 464 bands on a 4×3×3 mesh, and are amplified 6000 times. These are VASP's rows round the strongest, with the energy in eV on its own scale and ε₂ along xx, yy and zz, cut of the off-diagonal columns, which aren't used:

```
    393.739813209379     10.394861944655     11.826108651357      0.000029186632
    393.761910428857     12.765993994238     14.714303730368      0.000027994868
    393.784007648334     18.184092574977     20.005221650127      0.000028908948
    393.806104867812     28.704410047157     30.022182659327      0.000036306573
    393.828202087289     43.538164279759     43.850057412359      0.000048894414
    393.850299306767     58.636915844634     55.917728239370      0.000059490610
    393.872396526244     68.347828796510     60.956963405691      0.000061910187
    393.894493745722     68.377709820703     58.476307385088      0.000055790149
    393.916590965199     58.268885406387     50.422138124142      0.000044680924
    393.938688184677     41.855588911130     38.476390946292      0.000031997448
    393.960785404154     25.289157862216     25.773955540431      0.000020023081
    393.982882623632     13.134838298606     16.468567805192      0.000011156951
    394.004979843109      6.170761596356     11.753486340872      0.000008187036
```

In the strongest row the mean of xx, yy and zz is 43.1, so before any further broadening σ = 393.9 eV × (43.1/6000) × 554 Å³/(ħc = 1973.3 eV Å) = 79.5 Mb, as 1 Å² is 100 Mb. The table's scale differs from the bands' by a constant, and on theirs that row is at 9.15 eV.

With the PAW file's arbitrary constant, the hole changes the energy by (-490.119) − (-413.399) = -76.720 eV, and the lowest empty level is at 0.923 eV. So on the scale with that constant, which isn't the photon's energy, the transitions begin at -75.797 eV. This site stands for N1.

A hole in O1's 1s shell, on a 3×2×2 mesh. The settings with the hole are below, and then the last cycles without it and with it.

(This output is printed above, under “Core-level photoemission of Li4MgN2O8, polymorph F1”.)

The transitions use 464 bands on a 4×3×3 mesh, and are amplified 10000 times. These are VASP's rows round the strongest, with the energy in eV on its own scale and ε₂ along xx, yy and zz, cut of the off-diagonal columns, which aren't used:

```
    520.493865292694      0.017178291385      0.051538487693      0.000000148147
    520.516346760917      0.152111056771      0.456362937255      0.000001325111
    520.538828229141      0.914036400563      2.742272327944      0.000007969782
    520.561309697364      3.725769994956     11.177894490119      0.000032247714
    520.583791165587     10.297417166914     30.893581488812      0.000087829469
    520.606272633810     19.288180083231     57.866347273666      0.000161101769
    520.628754102033     24.472212999016     73.417841698517      0.000199112629
    520.651235570256     21.019182112507     63.057432762544      0.000165895178
    520.673717038479     12.213239419946     36.638857540271      0.000093211406
    520.696198506702      4.797342692744     14.391326951018      0.000035328269
    520.718679974926      1.272862536445      3.818292155073      0.000009033474
    520.741161443149      0.227934096410      0.683727583581      0.000001558346
    520.763642911372      0.027523820606      0.082559566335      0.000000181335
```

In the strongest row the mean of xx, yy and zz is 32.6, so before any further broadening σ = 520.6 eV × (32.6/10000) × 554 Å³/(ħc = 1973.3 eV Å) = 47.7 Mb, as 1 Å² is 100 Mb. The table's scale differs from the bands' by a constant, and on theirs that row is at 5.92 eV.

With the PAW file's arbitrary constant, the hole changes the energy by (-540.065) − (-413.438) = -126.627 eV, and the lowest empty level is at 1.408 eV. So on the scale with that constant, which isn't the photon's energy, the transitions begin at -125.219 eV. This site stands for O1.

### Li2O, a competing phase

Within 0.02 Å its space group is Fm-3m, and its cell of 3 atoms has these vectors in Å, which fix x, y and z: a₁ = (0.0000, 2.2863, 2.2863); a₂ = (2.2863, 0.0000, 2.2863); a₃ = (2.2863, 2.2863, 0.0000). Each atom's number in VASP's tables for this cell (a supercell has its own), its site and its fractional coordinates are:

```
  1 Li1   0.25000 0.25000 0.25000
  2 Li1   0.75000 0.75000 0.75000
  3 O1    0.50000 0.50000 0.50000
```

| Site | Atoms in the cell | Neighbours (within 1.2 times either atom's nearest, as they are or scaled by covalent radii, with no atom but hydrogen between; a cation among anions lists only those) |
| --- | --- | --- |
| Li1 | 2 | 4 O at 1.98 Å |
| O1 | 1 | 8 Li at 1.98 Å |

Its holes are made in a supercell of 60 atoms, in which a hole's images lie at least 8.6 Å away. The electron leaves the cell, whose charge a uniform background cancels.

With this electronic permittivity, from r²SCAN for independent particles, the images' energy is 0.986 eV.

(This output is printed above, under “Core-level photoemission of Li4MgN2O8, polymorph F1”.)

A hole in Li1's 1s shell, on a 3×3×3 mesh. The settings with the hole are below, and then the last cycles without it and with it.

(This output is printed above, under “Core-level photoemission of Li4MgN2O8, polymorph F1”.)

The transitions use 352 bands on a 4×4×4 mesh, and are amplified 80 times. These are VASP's rows round the strongest, with the energy in eV on its own scale and ε₂ along xx, yy and zz, cut of the off-diagonal columns, which aren't used:

```
     63.328241120355      3.790630518004      3.101910335849      3.101910335849
     63.345510072517      3.335834943406      3.297057593424      3.297057593424
     63.362779024679      3.020029151394      3.303150756994      3.303150756994
     63.380047976841      2.956975424568      3.181930695360      3.181930695360
     63.397316929003      3.153375919282      3.104136946198      3.104136946198
     63.414585881166      3.473279594712      3.131177060962      3.131177060962
     63.431854833328      3.702646889471      3.141066370639      3.141066370639
     63.449123785490      3.677564427493      2.981335007537      2.981335007537
     63.466392737652      3.346778742080      2.643694827876      2.643694827876
     63.483661689814      2.779155195078      2.259625132618      2.259625132618
     63.500930641976      2.164685145704      1.957138175249      1.957138175249
     63.518199594138      1.751111884860      1.761702551033      1.761702551033
     63.535468546300      1.687020429312      1.629612717158      1.629612717158
```

In the strongest row the mean of xx, yy and zz is 3.33, so before any further broadening σ = 63.3 eV × (3.33/80) × 478 Å³/(ħc = 1973.3 eV Å) = 63.9 Mb, as 1 Å² is 100 Mb. The table's scale differs from the bands' by a constant, and on theirs that row is at 11.12 eV.

With the PAW file's arbitrary constant, the hole changes the energy by (-328.474) − (-333.055) = 4.581 eV, and the lowest empty level is at 6.148 eV. So on the scale with that constant, which isn't the photon's energy, the transitions begin at 10.729 eV. This site stands for Li1.

A hole in O1's 1s shell, on a 3×3×3 mesh. The settings with the hole are below, and then the last cycles without it and with it.

(This output is printed above, under “Core-level photoemission of Li4MgN2O8, polymorph F1”.)

The transitions use 352 bands on a 4×4×4 mesh, and are amplified 10000 times. These are VASP's rows round the strongest, with the energy in eV on its own scale and ε₂ along xx, yy and zz, cut of the off-diagonal columns, which aren't used:

```
    522.475912783902      0.486587377217      2.951421552961      2.951421552961
    522.496743426327      0.629124716633      2.463259474617      2.463259474617
    522.517574068751      0.882888672264      2.084390429107      2.084390429107
    522.538404711176      1.370090474931      2.567491056551      2.567491056551
    522.559235353601      2.072150013006      3.869101614547      3.869101614547
    522.580065996025      2.919041246324      5.033513645652      5.033513645652
    522.600896638450      3.959575609867      5.083990846408      5.083990846408
    522.621727280874      5.119262243690      4.016072200049      4.016072200049
    522.642557923299      5.816199567295      2.675283457622      2.675283457622
    522.663388565723      5.399001642574      1.806914807547      1.806914807547
    522.684219208148      4.067302797098      1.543729460560      1.543729460560
    522.705049850573      2.749669139038      1.624153899833      1.624153899833
    522.725880492997      2.009035725724      1.752918900034      1.752918900034
```

In the strongest row the mean of xx, yy and zz is 4.71, so before any further broadening σ = 522.6 eV × (4.71/10000) × 478 Å³/(ħc = 1973.3 eV Å) = 5.96 Mb, as 1 Å² is 100 Mb. The table's scale differs from the bands' by a constant, and on theirs that row is at 7.90 eV.

With the PAW file's arbitrary constant, the hole changes the energy by (-462.915) − (-333.060) = -129.856 eV, and the lowest empty level is at 6.314 eV. So on the scale with that constant, which isn't the photon's energy, the transitions begin at -123.541 eV. This site stands for O1.

### MgO, a competing phase

Within 0.02 Å its space group is Fm-3m, and its cell of 2 atoms has these vectors in Å, which fix x, y and z: a₁ = (0.0000, 2.0935, 2.0935); a₂ = (2.0935, 0.0000, 2.0935); a₃ = (2.0935, 2.0935, 0.0000). Each atom's number in VASP's tables for this cell (a supercell has its own), its site and its fractional coordinates are:

```
  1 O1    0.00000 0.00000 0.00000
  2 Mg1   0.50000 0.50000 0.50000
```

| Site | Atoms in the cell | Neighbours (within 1.2 times either atom's nearest, as they are or scaled by covalent radii, with no atom but hydrogen between; a cation among anions lists only those) |
| --- | --- | --- |
| O1 | 1 | 6 Mg at 2.09 Å |
| Mg1 | 1 | 6 O at 2.09 Å |

Its holes are made in a supercell of 54 atoms, in which a hole's images lie at least 8.9 Å away. The electron leaves the cell, whose charge a uniform background cancels.

With this electronic permittivity, from r²SCAN for independent particles, the images' energy is 0.912 eV.

(This output is printed above, under “Core-level photoemission of Li4MgN2O8, polymorph F1”.)

A hole in O1's 1s shell, on a 3×3×3 mesh. The settings with the hole are below, and then the last cycles without it and with it.

(This output is printed above, under “Core-level photoemission of Li4MgN2O8, polymorph F1”.)

The transitions use 400 bands on a 4×4×4 mesh, and are amplified 10000 times. These are VASP's rows round the strongest, with the energy in eV on its own scale and ε₂ along xx, yy and zz, cut of the off-diagonal columns, which aren't used:

```
    527.637340026083      0.840291061908      0.840291061908      0.840291061908
    527.658291156303      0.912876944415      0.912876944415      0.912876944415
    527.679242286524      1.138679293829      1.138679293829      1.138679293829
    527.700193416744      1.698691096985      1.698691096985      1.698691096985
    527.721144546965      2.471289623326      2.471289623326      2.471289623326
    527.742095677185      3.040264947158      3.040264947158      3.040264947158
    527.763046807406      3.087573781035      3.087573781035      3.087573781035
    527.783997937626      2.715588204964      2.715588204964      2.715588204964
    527.804949067847      2.244343330358      2.244343330358      2.244343330358
    527.825900198067      1.856222704391      1.856222704391      1.856222704391
    527.846851328288      1.566564564815      1.566564564815      1.566564564815
    527.867802458508      1.324135575212      1.324135575212      1.324135575212
    527.888753588728      1.084233442930      1.084233442930      1.084233442930
```

In the strongest row the mean of xx, yy and zz is 3.09, so before any further broadening σ = 527.8 eV × (3.09/10000) × 495 Å³/(ħc = 1973.3 eV Å) = 4.09 Mb, as 1 Å² is 100 Mb. The table's scale differs from the bands' by a constant, and on theirs that row is at 13.06 eV.

With the PAW file's arbitrary constant, the hole changes the energy by (-568.141) − (-436.468) = -131.672 eV, and the lowest empty level is at 8.462 eV. So on the scale with that constant, which isn't the photon's energy, the transitions begin at -123.210 eV. This site stands for O1.

A hole in Mg1's 1s shell, on a 3×3×3 mesh. The settings with the hole are below, and then the last cycles without it and with it.

```
ENCUT = 450
LREAL = Auto
NBANDS = 121
ISMEAR = 0
SIGMA = 0.03
NELECT = 224.0
METAGGA = R2SCAN
ICORELEVEL = 2
CLNT = 2
CLN = 1
CLL = 0
CLZ = 1

       N       E                     dE             d eps       ncg     rms          rms(c)
DAV:   9    -0.450593571568E+03    0.25234E-03   -0.49619E-04  1448   0.106E-01    0.541E-02
DAV:  10    -0.450593562421E+03    0.91470E-05   -0.46024E-04  1836   0.794E-02
   1 F= -.45059356E+03 E0= -.45059356E+03  d E =-.177038E-15
the core state eigenenergies are
  28-  1s  -1270.2660

       N       E                     dE             d eps       ncg     rms          rms(c)
DAV:  17    -0.786867575503E+03    0.13046E-03   -0.11568E-03  1632   0.114E-01    0.642E-02
DAV:  18    -0.786867599913E+03   -0.24410E-04   -0.12058E-04  1000   0.409E-02
   1 F= -.78686760E+03 E0= -.78686760E+03  d E =-.993370E-13
```

The transitions use 400 bands on a 4×4×4 mesh, and are amplified 60000 times. These are VASP's rows round the strongest, with the energy in eV on its own scale and ε₂ along xx, yy and zz, cut of the off-diagonal columns, which aren't used:

```
   1291.728146692556      1.224326910041      1.224326910041      1.224326910041
   1291.760397375669      1.052953090744      1.052953090744      1.052953090744
   1291.792648058781      0.905959564272      0.905959564272      0.905959564272
   1291.824898741894      0.978819932951      0.978819932951      0.978819932951
   1291.857149425006      1.344715824575      1.344715824575      1.344715824575
   1291.889400108119      1.980776050293      1.980776050293      1.980776050293
   1291.921650791231      2.448211470151      2.448211470151      2.448211470151
   1291.953901474344      2.347819409551      2.347819409551      2.347819409551
   1291.986152157456      1.602639142947      1.602639142947      1.602639142947
   1292.018402840568      0.835282034304      0.835282034304      0.835282034304
   1292.050653523681      0.580929959709      0.580929959709      0.580929959709
   1292.082904206793      0.862398044709      0.862398044709      0.862398044709
   1292.115154889906      1.166636281138      1.166636281138      1.166636281138
```

In the strongest row the mean of xx, yy and zz is 2.45, so before any further broadening σ = 1291.9 eV × (2.45/60000) × 495 Å³/(ħc = 1973.3 eV Å) = 1.32 Mb, as 1 Å² is 100 Mb. The table's scale differs from the bands' by a constant, and on theirs that row is at 19.28 eV.

With the PAW file's arbitrary constant, the hole changes the energy by (-786.868) − (-450.594) = -336.274 eV, and the lowest empty level is at 8.436 eV. So on the scale with that constant, which isn't the photon's energy, the transitions begin at -327.838 eV. This site stands for Mg1.

### The spectra

Each is the mean over directions and sites, broadened by a Gaussian of 0.7 eV and a Lorentzian of 0.4 eV. Energies are counted from where the reference's curve first reaches half its greatest height. Two crystals' maxima need not be the same features. So the reference's whole curve is moved, in steps of 0.01 eV up to 4 either way, and scaled, until it fits the other best by least squares, leaving out the last 4 eV. The misfit is the root mean square of what is left, as a share of the curve's own, and the shift is given only where that is under 15%. Transitions are kept up to 20 eV above the lowest empty level, or until bands run out, so an edge with weak low states ends soon after its main peak. A charged cell's images would raise a tightly bound final state by their energy and lower a free one by as much, so they aren't corrected for. The error bar is the largest of the difference between two crystals' image energies, the fit's own uncertainty, taken as half the range of shifts whose misfit is within a tenth of the best, and the spectra's step of 0.05 eV. In F1-1 these sites' edges stand in for their element's other sites: Li2, Li3, Li4 and Li8 (of 8 sites); N1 (of 4 sites); O1, O2 and O16 (of 16 sites); Mg1 (of 2 sites). A hole on N closes or all but closes the gap in Li4MgN2O8, so its charge may spread there. A hole on O closes or all but closes the gap in Li4MgN2O8, so its charge may spread there.

#### Li

The curves' zero, the half height of LiNO3's, lies at 14.06 eV on the scale with the file's constant. The cross-sections are in Mb per atom.

| Energy (eV) | Li4MgN2O8 (F1) | LiNO3 | Li2O |
| --- | --- | --- | --- |
| -9.35 | 0 | 0 | 0 |
| -9.10 | 0 | 0 | 0 |
| -8.85 | 0 | 0 | 0 |
| -8.60 | 0 | 0 | 0 |
| -8.35 | 0 | 0 | 0 |
| -8.10 | 0.0115 | 0 | 0.0286 |
| -7.85 | 0.0194 | 0 | 0.033 |
| -7.60 | 0.0273 | 0 | 0.0374 |
| -7.35 | 0.0378 | 0 | 0.0439 |
| -7.10 | 0.0559 | 0 | 0.0513 |
| -6.85 | 0.0858 | 0 | 0.0599 |
| -6.60 | 0.135 | 0 | 0.0691 |
| -6.35 | 0.191 | 0.0306 | 0.0799 |
| -6.10 | 0.229 | 0.0402 | 0.0931 |
| -5.85 | 0.239 | 0.0552 | 0.109 |
| -5.60 | 0.236 | 0.0936 | 0.129 |
| -5.35 | 0.254 | 0.182 | 0.153 |
| -5.10 | 0.335 | 0.328 | 0.187 |
| -4.85 | 0.505 | 0.643 | 0.231 |
| -4.60 | 0.701 | 1.18 | 0.296 |
| -4.35 | 0.792 | 1.65 | 0.408 |
| -4.10 | 0.785 | 1.64 | 0.606 |
| -3.85 | 0.869 | 1.19 | 0.974 |
| -3.60 | 1.17 | 0.747 | 1.74 |
| -3.35 | 1.53 | 0.499 | 3.26 |
| -3.10 | 1.74 | 0.39 | 5.75 |
| -2.85 | 2.02 | 0.354 | 8.82 |
| -2.60 | 2.88 | 0.362 | 10.9 |
| -2.35 | 4.5 | 0.399 | 10.2 |
| -2.10 | 6.45 | 0.459 | 7.47 |
| -1.85 | 7.88 | 0.547 | 5.29 |
| -1.60 | 8.53 | 0.675 | 4.6 |
| -1.35 | 8.78 | 0.867 | 4.56 |
| -1.10 | 8.67 | 1.18 | 4.39 |
| -0.85 | 8.25 | 1.73 | 4.04 |
| -0.60 | 7.97 | 2.88 | 3.71 |
| -0.35 | 8.36 | 5.53 | 3.5 |
| -0.10 | 9.19 | 11.3 | 3.35 |
| +0.15 | 9.55 | 20.1 | 3.29 |
| +0.40 | 9.02 | 26.6 | 3.48 |
| +0.65 | 8.2 | 25 | 4.25 |
| +0.90 | 7.85 | 18 | 6.33 |
| +1.15 | 8.13 | 12.6 | 10.9 |
| +1.40 | 8.74 | 11.1 | 17.4 |
| +1.65 | 9.1 | 12 | 21.6 |
| +1.90 | 8.86 | 13.8 | 19.4 |
| +2.15 | 8.21 | 15 | 13 |
| +2.40 | 7.59 | 14 | 7.58 |
| +2.65 | 7.2 | 10.8 | 5.08 |
| +2.90 | 6.96 | 7.56 | 4.53 |
| +3.15 | 6.78 | 5.95 | 4.61 |
| +3.40 | 6.65 | 5.72 | 4.74 |
| +3.65 | 6.5 | 5.72 | 4.75 |
| +3.90 | 6.3 | 5.54 | 4.49 |
| +4.15 | 6.14 | 5.4 | 3.87 |
| +4.40 | 6 | 5.52 | 3.12 |
| +4.65 | 5.82 | 5.85 | 2.55 |
| +4.90 | 5.68 | 6.11 | 2.25 |
| +5.15 | 5.77 | 5.98 | 2.11 |
| +5.40 | 6.06 | 5.5 | 1.99 |
| +5.65 | 6.35 | 4.9 | 1.84 |
| +5.90 | 6.43 | 4.19 | 1.67 |
| +6.15 | 6.29 | 3.54 | 1.51 |
| +6.40 | 5.95 | 3.29 | 1.4 |
| +6.65 | 5.47 | 3.45 | 1.38 |
| +6.90 | 4.93 | 3.64 | 1.46 |
| +7.15 | 4.45 | 3.51 | 1.66 |
| +7.40 | 4.05 | 3.11 | 1.96 |
| +7.65 | 3.72 | 2.63 | 2.32 |
| +7.90 | 3.44 | 2.23 | 2.66 |
| +8.15 | 3.2 | 1.98 | 2.92 |
| +8.40 | 3 | 1.87 | 3.14 |
| +8.65 | 2.87 | 1.86 | 3.37 |
| +8.90 | 2.77 | 1.89 | 3.57 |
| +9.15 | 2.71 | 1.93 | 3.68 |
| +9.40 | 2.69 | 1.93 | 3.72 |
| +9.65 | 2.68 | 1.9 | 3.79 |
| +9.90 | 2.62 | 1.89 | 3.89 |
| +10.15 | 2.5 | 1.91 | 4 |
| +10.40 | 2.34 | 1.96 | 4.16 |
| +10.65 | 2.21 | 2.04 | 4.25 |
| +10.90 | 2.12 | 2.16 | 4.04 |
| +11.15 | 2.07 | 2.34 | 3.58 |
| +11.40 | 2.05 | 2.7 | 3.16 |
| +11.65 | 2.05 | 3.25 | 2.95 |
| +11.90 | 2.05 | 3.75 | 2.91 |
| +12.15 | 2.01 | 3.91 | 2.97 |
| +12.40 | 1.96 | 3.73 | 3.04 |
| +12.65 |  | 3.41 | 3.1 |
| +12.90 |  | 3.15 | 3.3 |
| +13.15 |  | 2.97 | 3.73 |
| +13.40 |  | 2.85 | 4.26 |
| +13.65 |  | 2.75 | 4.64 |
| +13.90 |  | 2.65 | 4.73 |
| +14.15 |  | 2.58 | 4.59 |
| +14.40 |  | 2.57 | 4.41 |
| +14.65 |  |  | 4.32 |
| +14.90 |  |  | 4.25 |
| +15.15 |  |  | 4.18 |
| +15.40 |  |  | 4.23 |

#### N

The curves' zero, the half height of LiNO3's, lies at -67.99 eV on the scale with the file's constant. The cross-sections are in Mb per atom.

| Energy (eV) | Li4MgN2O8 (F1) | LiNO3 |
| --- | --- | --- |
| -10.80 | 0.031 | 0.042 |
| -10.55 | 0.0365 | 0.0503 |
| -10.30 | 0.0437 | 0.0612 |
| -10.05 | 0.0532 | 0.0763 |
| -9.80 | 0.0664 | 0.0979 |
| -9.55 | 0.0852 | 0.131 |
| -9.30 | 0.114 | 0.184 |
| -9.05 | 0.161 | 0.283 |
| -8.80 | 0.247 | 0.499 |
| -8.55 | 0.439 | 1.04 |
| -8.30 | 0.917 | 2.24 |
| -8.05 | 1.97 | 3.96 |
| -7.80 | 3.44 | 4.86 |
| -7.55 | 4.19 | 3.96 |
| -7.30 | 3.39 | 2.24 |
| -7.05 | 1.92 | 1.04 |
| -6.80 | 0.894 | 0.499 |
| -6.55 | 0.431 | 0.283 |
| -6.30 | 0.247 | 0.184 |
| -6.05 | 0.165 | 0.131 |
| -5.80 | 0.126 | 0.0984 |
| -5.55 | 0.107 | 0.0863 |
| -5.30 | 0.102 | 0.0857 |
| -5.05 | 0.101 | 0.0826 |
| -4.80 | 0.0952 | 0.0832 |
| -4.55 | 0.0861 | 0.0852 |
| -4.30 | 0.08 | 0.0874 |
| -4.05 | 0.0791 | 0.0888 |
| -3.80 | 0.0823 | 0.0901 |
| -3.55 | 0.0888 | 0.0934 |
| -3.30 | 0.0989 | 0.0997 |
| -3.05 | 0.115 | 0.109 |
| -2.80 | 0.144 | 0.123 |
| -2.55 | 0.199 | 0.14 |
| -2.30 | 0.281 | 0.163 |
| -2.05 | 0.358 | 0.193 |
| -1.80 | 0.396 | 0.229 |
| -1.55 | 0.434 | 0.291 |
| -1.30 | 0.568 | 0.386 |
| -1.05 | 0.889 | 0.543 |
| -0.80 | 1.5 | 0.837 |
| -0.55 | 2.49 | 1.49 |
| -0.30 | 3.73 | 3.06 |
| -0.05 | 4.91 | 6.27 |
| +0.20 | 5.82 | 10.5 |
| +0.45 | 6.5 | 12.7 |
| +0.70 | 6.76 | 11.3 |
| +0.95 | 6.3 | 8.06 |
| +1.20 | 5.36 | 5.38 |
| +1.45 | 4.49 | 3.48 |
| +1.70 | 3.86 | 2.17 |
| +1.95 | 3.31 | 1.34 |
| +2.20 | 2.79 | 0.894 |
| +2.45 | 2.35 | 0.712 |
| +2.70 | 2.04 | 0.681 |
| +2.95 | 1.85 | 0.689 |
| +3.20 | 1.73 | 0.673 |
| +3.45 | 1.62 | 0.648 |
| +3.70 | 1.49 | 0.64 |
| +3.95 | 1.36 | 0.648 |
| +4.20 | 1.25 | 0.675 |
| +4.45 | 1.18 | 0.771 |
| +4.70 | 1.11 | 0.972 |
| +4.95 | 1.03 | 1.18 |
| +5.20 | 0.965 | 1.21 |
| +5.45 | 0.895 | 1.04 |
| +5.70 | 0.808 | 0.84 |
| +5.95 | 0.711 | 0.735 |
| +6.20 | 0.628 | 0.704 |
| +6.45 | 0.572 | 0.673 |
| +6.70 | 0.545 | 0.627 |
| +6.95 | 0.537 | 0.573 |
| +7.20 | 0.534 | 0.527 |
| +7.45 | 0.532 | 0.506 |
| +7.70 | 0.533 | 0.509 |
| +7.95 | 0.536 | 0.524 |
| +8.20 | 0.546 | 0.545 |
| +8.45 | 0.573 | 0.568 |
| +8.70 | 0.607 | 0.58 |
| +8.95 | 0.622 | 0.56 |
| +9.20 | 0.607 | 0.509 |
| +9.45 | 0.575 | 0.451 |
| +9.70 | 0.54 | 0.397 |
| +9.95 | 0.505 | 0.342 |
| +10.20 | 0.467 | 0.289 |
| +10.45 | 0.426 | 0.243 |
| +10.70 | 0.388 | 0.211 |
| +10.95 | 0.358 | 0.193 |
| +11.20 | 0.328 |  |

#### O

The curves' zero, the half height of LiNO3's, lies at -121.14 eV on the scale with the file's constant. The cross-sections are in Mb per atom.

| Energy (eV) | Li4MgN2O8 (F1) | LiNO3 | Li2O | MgO |
| --- | --- | --- | --- | --- |
| -9.15 | 0 | 0 | 0 | 0 |
| -8.90 | 0 | 0 | 0 | 0 |
| -8.65 | 0 | 0 | 0 | 0 |
| -8.40 | 0 | 0.0038 | 0 | 0 |
| -8.15 | 0 | 0.00428 | 0 | 0 |
| -7.90 | 0 | 0.00487 | 0 | 0 |
| -7.65 | 0.00295 | 0.00559 | 0 | 0 |
| -7.40 | 0.00359 | 0.00648 | 0 | 0 |
| -7.15 | 0.00442 | 0.00761 | 0 | 0 |
| -6.90 | 0.00577 | 0.00912 | 0 | 0 |
| -6.65 | 0.00814 | 0.0111 | 0.00321 | 0 |
| -6.40 | 0.0118 | 0.0137 | 0.00437 | 0 |
| -6.15 | 0.0153 | 0.0174 | 0.00532 | 0 |
| -5.90 | 0.0169 | 0.0229 | 0.00633 | 0 |
| -5.65 | 0.0168 | 0.0316 | 0.00741 | 0 |
| -5.40 | 0.0168 | 0.0532 | 0.00858 | 0 |
| -5.15 | 0.0197 | 0.087 | 0.00984 | 0 |
| -4.90 | 0.0277 | 0.165 | 0.0113 | 0.00243 |
| -4.65 | 0.0378 | 0.349 | 0.013 | 0.00377 |
| -4.40 | 0.0568 | 0.661 | 0.015 | 0.0049 |
| -4.15 | 0.101 | 0.919 | 0.0176 | 0.00611 |
| -3.90 | 0.206 | 0.86 | 0.0207 | 0.00795 |
| -3.65 | 0.4 | 0.552 | 0.0247 | 0.00973 |
| -3.40 | 0.593 | 0.28 | 0.0302 | 0.012 |
| -3.15 | 0.604 | 0.144 | 0.038 | 0.0145 |
| -2.90 | 0.43 | 0.0916 | 0.05 | 0.0174 |
| -2.65 | 0.255 | 0.0727 | 0.0703 | 0.0207 |
| -2.40 | 0.183 | 0.0674 | 0.107 | 0.0252 |
| -2.15 | 0.195 | 0.0699 | 0.175 | 0.0315 |
| -1.90 | 0.244 | 0.0808 | 0.305 | 0.0406 |
| -1.65 | 0.283 | 0.104 | 0.543 | 0.0529 |
| -1.40 | 0.292 | 0.143 | 0.921 | 0.0684 |
| -1.15 | 0.284 | 0.198 | 1.36 | 0.0885 |
| -0.90 | 0.278 | 0.265 | 1.63 | 0.118 |
| -0.65 | 0.286 | 0.373 | 1.57 | 0.171 |
| -0.40 | 0.332 | 0.645 | 1.28 | 0.27 |
| -0.15 | 0.453 | 1.33 | 1 | 0.415 |
| +0.10 | 0.727 | 2.56 | 0.816 | 0.575 |
| +0.35 | 1.29 | 3.61 | 0.677 | 0.744 |
| +0.60 | 2.09 | 3.42 | 0.556 | 0.963 |
| +0.85 | 2.55 | 2.2 | 0.459 | 1.25 |
| +1.10 | 2.18 | 1.08 | 0.388 | 1.5 |
| +1.35 | 1.38 | 0.513 | 0.334 | 1.6 |
| +1.60 | 0.806 | 0.286 | 0.285 | 1.64 |
| +1.85 | 0.57 | 0.192 | 0.236 | 1.73 |
| +2.10 | 0.532 | 0.15 | 0.199 | 1.8 |
| +2.35 | 0.579 | 0.138 | 0.19 | 1.82 |
| +2.60 | 0.645 | 0.154 | 0.22 | 1.77 |
| +2.85 | 0.691 | 0.202 | 0.295 | 1.65 |
| +3.10 | 0.703 | 0.278 | 0.445 | 1.48 |
| +3.35 | 0.683 | 0.365 | 0.729 | 1.34 |
| +3.60 | 0.651 | 0.449 | 1.14 | 1.28 |
| +3.85 | 0.639 | 0.526 | 1.56 | 1.28 |
| +4.10 | 0.655 | 0.579 | 1.83 | 1.31 |
| +4.35 | 0.673 | 0.6 | 1.95 | 1.33 |
| +4.60 | 0.673 | 0.623 | 2.02 | 1.31 |
| +4.85 | 0.679 | 0.686 | 2.11 | 1.22 |
| +5.10 | 0.721 | 0.79 | 2.12 | 1.05 |
| +5.35 | 0.798 | 0.903 | 1.94 | 0.83 |
| +5.60 | 0.883 | 0.988 | 1.62 | 0.647 |
| +5.85 | 0.961 | 1.06 | 1.33 | 0.527 |
| +6.10 | 1.03 | 1.14 | 1.1 | 0.441 |
| +6.35 | 1.07 | 1.23 | 0.884 | 0.37 |
| +6.60 | 1.08 | 1.27 | 0.693 | 0.313 |
| +6.85 | 1.05 | 1.25 | 0.539 | 0.271 |
| +7.10 | 1.02 | 1.18 | 0.424 | 0.234 |
| +7.35 | 0.996 | 1.12 | 0.34 | 0.202 |
| +7.60 | 0.987 | 1.12 | 0.276 | 0.181 |
| +7.85 | 0.994 | 1.17 | 0.226 | 0.17 |
| +8.10 | 1 | 1.23 | 0.183 | 0.165 |
| +8.35 | 0.986 | 1.28 | 0.142 | 0.162 |
| +8.60 | 0.942 | 1.28 | 0.111 | 0.159 |
| +8.85 | 0.882 | 1.22 | 0.0952 | 0.165 |
| +9.10 | 0.82 | 1.11 | 0.0933 | 0.187 |
| +9.35 | 0.759 | 1.01 | 0.101 | 0.228 |
| +9.60 | 0.703 | 0.903 | 0.111 | 0.288 |
| +9.85 | 0.652 | 0.796 | 0.121 | 0.37 |
| +10.10 | 0.609 | 0.697 | 0.136 | 0.482 |
| +10.35 | 0.575 | 0.619 | 0.16 | 0.621 |
| +10.60 | 0.547 | 0.565 | 0.193 | 0.748 |
| +10.85 | 0.521 | 0.533 | 0.235 | 0.799 |
| +11.10 | 0.496 | 0.516 | 0.285 | 0.754 |
| +11.35 | 0.479 | 0.5 | 0.343 | 0.668 |
| +11.60 | 0.471 | 0.474 | 0.398 | 0.601 |
| +11.85 | 0.471 | 0.438 | 0.415 | 0.568 |
| +12.10 | 0.475 | 0.4 | 0.388 | 0.564 |
| +12.35 | 0.477 | 0.373 | 0.348 | 0.569 |
| +12.60 | 0.467 | 0.359 | 0.316 | 0.551 |
| +12.85 |  | 0.348 | 0.287 | 0.507 |
| +13.10 |  | 0.324 | 0.26 | 0.448 |
| +13.35 |  | 0.278 | 0.234 | 0.375 |
| +13.60 |  | 0.22 | 0.207 | 0.305 |
| +13.85 |  | 0.169 | 0.187 | 0.262 |
| +14.10 |  | 0.134 | 0.188 | 0.252 |
| +14.35 |  | 0.113 | 0.215 | 0.257 |
| +14.60 |  | 0.103 | 0.264 | 0.258 |
| +14.85 |  |  | 0.342 | 0.261 |
| +15.10 |  |  | 0.46 | 0.283 |
| +15.35 |  |  | 0.614 | 0.33 |
| +15.60 |  |  | 0.78 | 0.385 |
| +15.85 |  |  | 0.91 | 0.424 |
| +16.10 |  |  | 0.947 | 0.429 |
| +16.35 |  |  | 0.883 | 0.405 |
| +16.60 |  |  |  | 0.368 |

#### Mg

The curves' zero, the half height of MgO's, lies at -325.23 eV on the scale with the file's constant. The cross-sections are in Mb per atom.

| Energy (eV) | Li4MgN2O8 (F1) | MgO |
| --- | --- | --- |
| -8.90 | 0 | 0 |
| -8.65 | 0 | 0 |
| -8.40 | 0 | 0 |
| -8.15 | 0.000512 | 0 |
| -7.90 | 0.000618 | 0 |
| -7.65 | 0.000804 | 0 |
| -7.40 | 0.00122 | 0 |
| -7.15 | 0.00169 | 0 |
| -6.90 | 0.00231 | 0 |
| -6.65 | 0.00349 | 0 |
| -6.40 | 0.00588 | 0 |
| -6.15 | 0.00941 | 0 |
| -5.90 | 0.0121 | 0 |
| -5.65 | 0.0119 | 0 |
| -5.40 | 0.00997 | 0.000708 |
| -5.15 | 0.00832 | 0.00109 |
| -4.90 | 0.00802 | 0.00144 |
| -4.65 | 0.0092 | 0.00183 |
| -4.40 | 0.0123 | 0.00217 |
| -4.15 | 0.0193 | 0.00251 |
| -3.90 | 0.036 | 0.00289 |
| -3.65 | 0.0697 | 0.00335 |
| -3.40 | 0.111 | 0.00395 |
| -3.15 | 0.127 | 0.00466 |
| -2.90 | 0.104 | 0.00554 |
| -2.65 | 0.0758 | 0.00671 |
| -2.40 | 0.076 | 0.00826 |
| -2.15 | 0.116 | 0.0103 |
| -1.90 | 0.188 | 0.0129 |
| -1.65 | 0.259 | 0.0166 |
| -1.40 | 0.28 | 0.0227 |
| -1.15 | 0.247 | 0.0346 |
| -0.90 | 0.201 | 0.0567 |
| -0.65 | 0.177 | 0.0915 |
| -0.40 | 0.177 | 0.141 |
| -0.15 | 0.191 | 0.211 |
| +0.10 | 0.209 | 0.311 |
| +0.35 | 0.222 | 0.415 |
| +0.60 | 0.226 | 0.474 |
| +0.85 | 0.224 | 0.463 |
| +1.10 | 0.223 | 0.4 |
| +1.35 | 0.219 | 0.322 |
| +1.60 | 0.209 | 0.257 |
| +1.85 | 0.198 | 0.224 |
| +2.10 | 0.192 | 0.222 |
| +2.35 | 0.196 | 0.232 |
| +2.60 | 0.205 | 0.236 |
| +2.85 | 0.212 | 0.227 |
| +3.10 | 0.21 | 0.21 |
| +3.35 | 0.201 | 0.191 |
| +3.60 | 0.194 | 0.176 |
| +3.85 | 0.189 | 0.175 |
| +4.10 | 0.187 | 0.196 |
| +4.35 | 0.191 | 0.241 |
| +4.60 | 0.201 | 0.295 |
| +4.85 | 0.214 | 0.336 |
| +5.10 | 0.224 | 0.359 |
| +5.35 | 0.23 | 0.379 |
| +5.60 | 0.239 | 0.408 |
| +5.85 | 0.261 | 0.442 |
| +6.10 | 0.301 | 0.46 |
| +6.35 | 0.356 | 0.452 |
| +6.60 | 0.409 | 0.431 |
| +6.85 | 0.452 | 0.414 |
| +7.10 | 0.478 | 0.408 |
| +7.35 | 0.483 | 0.408 |
| +7.60 | 0.47 | 0.414 |
| +7.85 | 0.444 | 0.443 |
| +8.10 | 0.398 | 0.491 |
| +8.35 | 0.337 | 0.512 |
| +8.60 | 0.278 | 0.48 |
| +8.85 | 0.234 | 0.42 |
| +9.10 | 0.208 | 0.358 |
| +9.35 | 0.195 | 0.302 |
| +9.60 | 0.189 | 0.252 |
| +9.85 | 0.18 | 0.209 |
| +10.10 | 0.165 | 0.17 |
| +10.35 | 0.148 | 0.137 |
| +10.60 | 0.135 | 0.111 |
| +10.85 | 0.125 | 0.0964 |
| +11.10 | 0.116 | 0.0922 |
| +11.35 | 0.109 | 0.0964 |
| +11.60 | 0.105 | 0.105 |
| +11.85 | 0.102 | 0.111 |
| +12.10 | 0.101 | 0.11 |
| +12.35 | 0.0999 | 0.103 |
| +12.60 | 0.102 | 0.0944 |
| +12.85 | 0.107 | 0.0865 |
| +13.10 |  | 0.0797 |
| +13.35 |  | 0.0745 |
| +13.60 |  | 0.0728 |
| +13.85 |  | 0.0734 |
| +14.10 |  | 0.0723 |
| +14.35 |  | 0.0698 |
| +14.60 |  | 0.0694 |
| +14.85 |  | 0.0733 |
| +15.10 |  | 0.081 |
| +15.35 |  | 0.0893 |
| +15.60 |  | 0.0951 |
| +15.85 |  | 0.0982 |
| +16.10 |  | 0.102 |

| Element | Phase | Reference | Up to five most prominent maxima, in eV (height in Mb) | Misfit to the reference (%) | Shift that aligns them (eV) |
| --- | --- | --- | --- | --- | --- |
| Li | Li4MgN2O8 (F1) | LiNO3 | -1.3 (8.79), +0.1 (9.55), +1.7 (9.1), +5.8 (6.43) | 52.7 | shapes differ |
| Li | LiNO3 | LiNO3 | -4.2 (1.72), +0.5 (27), +2.2 (15), +12.1 (3.91) | the reference |  |
| Li | Li2O | LiNO3 | -2.5 (11), +1.7 (21.7), +10.6 (4.25) | 53.3 | shapes differ |
| N | Li4MgN2O8 (F1) | LiNO3 | -7.5 (4.19), +0.7 (6.76) | 37.4 | shapes differ |
| N | LiNO3 | LiNO3 | -7.8 (4.86), +0.5 (12.7), +5.1 (1.22) | the reference |  |
| O | Li4MgN2O8 (F1) | LiNO3 | -3.2 (0.629), +0.9 (2.55), +6.5 (1.08) | 28.0 | shapes differ |
| O | LiNO3 | LiNO3 | -4.0 (0.939), +0.5 (3.72), +6.6 (1.27), +8.5 (1.29) | the reference |  |
| O | Li2O | LiNO3 | -0.8 (1.65), +5.0 (2.14), +11.8 (0.416), +16.0 (0.948) | 60.2 | shapes differ |
| O | MgO | LiNO3 | +2.2 (1.82), +4.3 (1.33), +10.8 (0.799), +16.0 (0.431) | 72.5 | shapes differ |
| Mg | Li4MgN2O8 (F1) | MgO | -3.2 (0.127), -1.4 (0.281), +0.6 (0.226), +2.9 (0.212), +7.3 (0.483) | 37.2 | shapes differ |
| Mg | MgO | MgO | +0.7 (0.478), +2.5 (0.236), +6.1 (0.46), +8.3 (0.512), +11.9 (0.112) | the reference |  |

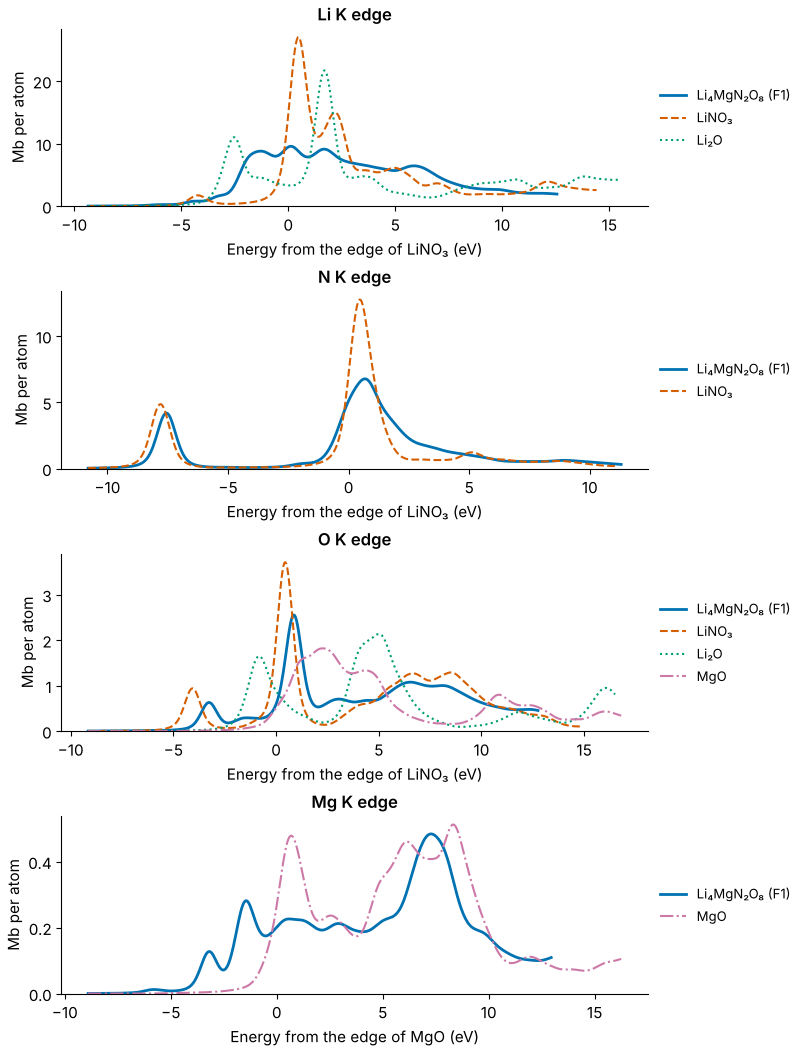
The K edges of a powder of Li4MgN2O8 (F1) and of its competing phases, with a whole core hole, in r²SCAN. Lines are broadened by a Gaussian of 0.7 eV and a Lorentzian of 0.4 eV. The hole's lifetime isn't included, and would blur a heavy element's edge much more.

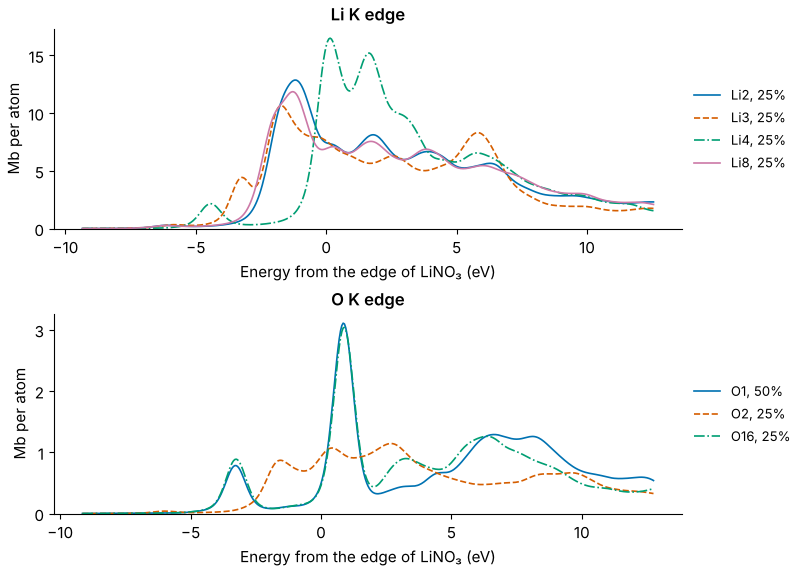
The K edges of single sites of Li4MgN2O8 (F1-1), each with the share of the element's atoms that it stands for.


Each is the whole time from the start to the converged result. Like runs can differ several times over from one machine to another.

```
```
